# Simulated properties of Na2Li3In2Cu3Ag2Sn4S2O12, polymorph F1 (part 1 of 3)

The nominal charges in Na2Li3In2Cu3Ag2Sn4S2O12 are Na +1, Li +1, In +1, Cu +1, Ag +1, Sn +4, S -2 and O -2. A structure search gave the polymorphs and their orderings their names. “The learned potential” is the interatomic potential of that search. PET-MAD and PET-OMat are open learned potentials, and are named wherever they're used. Our DFT code, like VASP, is a plane-wave DFT code. These logs supplement a report on the compound, whose other calculations supply the inputs that aren't derived here.

F1-1, one ordering of polymorph F1, as relaxed in r²SCAN+rVV10 with no U, in fractional coordinates:
P1; a 5.366, b 8.980, c 9.381, α 110.6, β 90.2, γ 91.8
Na 0.355 0.563 0.863
Na 0.817 0.887 0.128
Li 0.851 0.073 0.533
Li 0.848 0.401 0.674
Li 0.319 0.053 0.043
In 0.463 0.814 0.468
In 0.345 0.449 0.158
Cu 0.697 0.608 0.556
Cu 0.510 0.839 0.754
Cu 0.025 0.851 0.684
Ag 0.210 0.589 0.566
Ag 0.933 0.722 0.370
Sn 0.338 0.201 0.750
Sn 0.832 0.215 0.925
Sn 0.839 0.242 0.267
Sn 0.343 0.215 0.421
S 0.286 0.728 0.188
S 0.828 0.705 0.811
O 0.002 0.080 0.722
O 0.482 0.072 0.537
O 0.501 0.072 0.869
O 0.165 0.351 0.946
O 0.205 0.344 0.633
O 0.653 0.340 0.815
O 0.519 0.101 0.224
O 0.979 0.106 0.059
O 0.008 0.096 0.361
O 0.177 0.374 0.324
O 0.707 0.372 0.138
O 0.669 0.367 0.470
Na has 6 S/O at 2.42–3.28 Å; Li has 3 or 4 S/O at 1.89–2.58 Å; In has 2 or 4 S/O at 2.07–2.62 Å; Cu has 2 S/O at 1.96–2.34 Å; Ag has 1 or 3 S/O at 2.41–3.01 Å; Sn has 6 O at 2.02–2.16 Å; Cu–Cu contacts of 2.49 Å; Cu–Ag contacts of 2.46–2.63 Å.
By those neighbours, the Na polyhedra share corners and edges with one another and form chains; no two Li share an anion; the In polyhedra share corners with one another and form isolated groups; the Cu polyhedra share corners with one another and form isolated groups; no two Ag share an anion; the Sn polyhedra share edges with one another and form sheets. All the bonds between cations and anions together form a three-dimensional network.

A calculation below may use another cell or other axes, or relax the structure again.

## Charges and bonding of Na2Li3In2Cu3Ag2Sn4S2O12 in polymorph F1

Values are for ordering F1-1 (P1) alone. It stands for 100% of this polymorph's weight at 300 K, which includes any orderings that have no DFT of their own.

Bader's analysis divides space at the surfaces across which the electron density has no gradient, so that each nucleus has a basin. The basins were found in the density of all electrons, rebuilt from the projector-augmented waves, with the weights of Yu and Trinkle in critic2. The smooth valence density was then added up in them, since a grid can't resolve the cusps at the nuclei.

The cell has 30 atoms, and these vectors in Å, which fix the axes x, y and z and all fractional coordinates: a₁ = (5.3657, -0.0098, -0.0038); a₂ = (-0.2631, 8.9763, -0.0197); a₃ = (-0.0319, -3.2883, 8.7853). The density is that of r²SCAN+rVV10 in VASP at 600 eV, on a 3×2×2 mesh of k-points, and is tabulated on a grid of 90×150×160 points.

```
       N       E                     dE             d eps       ncg     rms          rms(c)
DAV:   1    -0.357912487751E+03   -0.35791E+03   -0.11280E+01  4480   0.459E+01    0.141E+01
DAV:   2    -0.357424362373E+03    0.48813E+00   -0.10077E+01  4176   0.560E+01    0.878E+00
DAV:   3    -0.357026884321E+03    0.39748E+00   -0.23268E+00  4320   0.189E+01    0.256E+00
DAV:   4    -0.357024655511E+03    0.22288E-02   -0.44136E-01  4512   0.694E+00    0.260E+00
DAV:   5    -0.357041152039E+03   -0.16497E-01   -0.19400E-01  4960   0.294E+00    0.225E+00
DAV:   6    -0.357041571826E+03   -0.41979E-03   -0.28207E-02  4824   0.209E+00    0.142E+00
DAV:   7    -0.357042391402E+03   -0.81958E-03   -0.19120E-02  4792   0.241E+00    0.497E-01
DAV:   8    -0.357041472554E+03    0.91885E-03   -0.85519E-03  4624   0.124E+00    0.164E-01
DAV:   9    -0.357041768282E+03   -0.29573E-03   -0.34151E-03  4528   0.399E-01    0.213E-01
DAV:  10    -0.357041803156E+03   -0.34875E-04   -0.65081E-04  3504   0.183E-01    0.180E-01
DAV:  11    -0.357041760538E+03    0.42619E-04   -0.21651E-04  3352   0.170E-01    0.817E-02
DAV:  12    -0.357041734317E+03    0.26221E-04   -0.12312E-04  3136   0.146E-01    0.315E-02
DAV:  13    -0.357041731692E+03    0.26247E-05   -0.48322E-05  2440   0.758E-02
   1 F= -.35704173E+03 E0= -.35704173E+03  d E =-.384645E-20
```

This is critic2's table, with the atoms in order of atomic number. Volumes are in bohr³, each of 0.14818 Å³. The last column has the valence electrons in each basin, and the columns cp, ncp and mult, which label the sites, aren't used. Nor are Pop and Lap, the sums of the whole density and its Laplacian, which the cusps spoil.

```
* Integrated atomic properties
# Integrable properties 1 to 4
# Id   cp   ncp   Name  Z   mult     Volume            Pop             Lap          electrons
  1    1    1      Li   3   --   2.22788179E+01  2.10901260E+00  2.39881701E-03  2.10924174E+00
  2    2    2      Li   3   --   2.20352683E+01  2.10973846E+00 -6.04902473E-02  2.10988166E+00
  3    3    3      Li   3   --   2.45719296E+01  2.10466395E+00 -6.62542674E-02  2.10418694E+00
  4    4    4      O    8   --   8.93086161E+01  9.32661987E+00  5.00255160E-01  7.32404478E+00
  5    5    5      O    8   --   9.51548234E+01  9.33906265E+00 -1.43887917E+00  7.34428769E+00
  6    6    6      O    8   --   9.40741908E+01  9.38124601E+00  1.24689054E-02  7.32471370E+00
  7    7    7      O    8   --   9.65328299E+01  9.30885425E+00  7.36875064E-01  7.31508989E+00
  8    8    8      O    8   --   9.63135563E+01  9.32418065E+00  3.73637438E-01  7.35223368E+00
  9    9    9      O    8   --   1.06884823E+02  9.34895190E+00 -8.01744487E-02  7.35258917E+00
  10   10   10     O    8   --   1.07252938E+02  9.36018543E+00  3.43635602E-01  7.35901379E+00
  11   11   11     O    8   --   1.04945072E+02  9.36801970E+00  1.19668250E+00  7.35973193E+00
  12   12   12     O    8   --   1.04033745E+02  9.35482228E+00  7.06899777E-02  7.36462942E+00
  13   13   13     O    8   --   8.44875020E+01  9.31607423E+00 -6.35196540E-01  7.28139478E+00
  14   14   14     O    8   --   1.01368302E+02  9.29186560E+00  3.22146409E-01  7.29400176E+00
  15   15   15     O    8   --   9.21497013E+01  9.36018982E+00 -1.70235405E-01  7.31016736E+00
  16   16   16     Na   11  --   6.15199406E+01  1.01793654E+01  9.65122946E-02  6.13908523E+00
  17   17   17     Na   11  --   6.48558259E+01  1.00499115E+01  1.56133036E-01  6.12984173E+00
  18   18   18     S    16  --   2.19147558E+02  1.70877784E+01  2.57066175E+00  6.99478308E+00
  19   19   19     S    16  --   2.03984615E+02  1.68710711E+01 -5.99384494E-01  7.03888974E+00
  20   20   20     Cu   29  --   8.54568581E+01  2.93821364E+01  2.64678683E-01  1.06717119E+01
  21   21   21     Cu   29  --   1.06691919E+02  3.00011520E+01 -3.51941444E+00  1.07164616E+01
  22   22   22     Cu   29  --   9.07585101E+01  2.75593984E+01 -1.11891337E+00  1.06179040E+01
  23   23   23     Ag   47  --   1.20487670E+02  4.53671486E+01 -1.39314299E+00  1.88471939E+01
  24   24   24     Ag   47  --   1.62023401E+02  4.88524381E+01  2.67965165E-01  1.91076068E+01
  25   25   25     In   49  --   1.22331199E+02  4.69826187E+01  4.46647290E+00  1.21440778E+01
  26   26   26     In   49  --   1.03414491E+02  4.71230521E+01 -2.94519795E+00  1.12885827E+01
  27   27   27     Sn   50  --   6.69026308E+01  4.60392385E+01  5.17558016E-01  1.15024626E+01
  28   28   28     Sn   50  --   6.85316915E+01  4.75764453E+01 -5.44965237E-01  1.14890137E+01
  29   29   29     Sn   50  --   6.69874203E+01  4.57908675E+01  1.92752687E-02  1.15005960E+01
  30   30   30     Sn   50  --   6.84605846E+01  4.66116234E+01  6.54201561E-01  1.15065811E+01
------------------------------------------------------------------------------------------------
  Sum                            2.85294643E+03  6.33877733E+02  4.63362682E-12  2.60000000E+02
```

critic2 took 7.7 s, reading the grids included, with 16 threads (AMD EPYC).

The basins hold 260.000 of the cell's 260 valence electrons, and fill 422.76 of its 422.76 Å³. An atom's charge is the valence count that the calculation gives it, less the electrons N in its basin. Its radius is that of a sphere of the basin's volume.

| Site | Atoms | Fractional position | Valence | N | Charge (e) | Volume (Å³) | Radius (Å) |
| --- | --- | --- | --- | --- | --- | --- | --- |
| Na1 | 1 | 0.355 0.562 0.863 | 7 | 6.139 | +0.861 | 9.12 | 1.30 |
| Na2 | 1 | 0.817 0.887 0.128 | 7 | 6.130 | +0.870 | 9.61 | 1.32 |
| Li1 | 1 | 0.851 0.073 0.533 | 3 | 2.109 | +0.891 | 3.30 | 0.92 |
| Li2 | 1 | 0.848 0.401 0.674 | 3 | 2.110 | +0.890 | 3.27 | 0.92 |
| Li3 | 1 | 0.319 0.053 0.043 | 3 | 2.104 | +0.896 | 3.64 | 0.95 |
| In1 | 1 | 0.463 0.814 0.468 | 13 | 12.144 | +0.856 | 18.13 | 1.63 |
| In2 | 1 | 0.345 0.449 0.158 | 13 | 11.289 | +1.711 | 15.32 | 1.54 |
| Cu1 | 1 | 0.697 0.608 0.556 | 11 | 10.672 | +0.328 | 12.66 | 1.45 |
| Cu2 | 1 | 0.510 0.839 0.754 | 11 | 10.716 | +0.284 | 15.81 | 1.56 |
| Cu3 | 1 | 0.025 0.851 0.684 | 11 | 10.618 | +0.382 | 13.45 | 1.48 |
| Ag1 | 1 | 0.210 0.589 0.566 | 19 | 18.847 | +0.153 | 17.85 | 1.62 |
| Ag2 | 1 | 0.933 0.722 0.370 | 19 | 19.108 | -0.108 | 24.01 | 1.79 |
| Sn1 | 1 | 0.338 0.201 0.750 | 14 | 11.502 | +2.498 | 9.91 | 1.33 |
| Sn2 | 1 | 0.832 0.215 0.925 | 14 | 11.489 | +2.511 | 10.16 | 1.34 |
| Sn3 | 1 | 0.839 0.242 0.267 | 14 | 11.501 | +2.499 | 9.93 | 1.33 |
| Sn4 | 1 | 0.343 0.215 0.421 | 14 | 11.507 | +2.493 | 10.14 | 1.34 |
| S1 | 1 | 0.286 0.728 0.188 | 6 | 6.995 | -0.995 | 32.47 | 1.98 |
| S2 | 1 | 0.828 0.705 0.811 | 6 | 7.039 | -1.039 | 30.23 | 1.93 |
| O1 | 1 | 0.002 0.080 0.722 | 6 | 7.324 | -1.324 | 13.23 | 1.47 |
| O2 | 1 | 0.482 0.072 0.537 | 6 | 7.344 | -1.344 | 14.10 | 1.50 |
| O3 | 1 | 0.501 0.072 0.869 | 6 | 7.325 | -1.325 | 13.94 | 1.49 |
| O4 | 1 | 0.165 0.351 0.946 | 6 | 7.315 | -1.315 | 14.30 | 1.51 |
| O5 | 1 | 0.205 0.344 0.633 | 6 | 7.352 | -1.352 | 14.27 | 1.50 |
| O6 | 1 | 0.653 0.340 0.815 | 6 | 7.353 | -1.353 | 15.84 | 1.56 |
| O7 | 1 | 0.519 0.101 0.224 | 6 | 7.359 | -1.359 | 15.89 | 1.56 |
| O8 | 1 | 0.979 0.106 0.059 | 6 | 7.360 | -1.360 | 15.55 | 1.55 |
| O9 | 1 | 0.008 0.096 0.361 | 6 | 7.365 | -1.365 | 15.42 | 1.54 |
| O10 | 1 | 0.177 0.374 0.324 | 6 | 7.281 | -1.281 | 12.52 | 1.44 |
| O11 | 1 | 0.707 0.372 0.138 | 6 | 7.294 | -1.294 | 15.02 | 1.53 |
| O12 | 1 | 0.669 0.367 0.470 | 6 | 7.310 | -1.310 | 13.66 | 1.48 |

For an error bar the charges were found again in r²SCAN with lighter settings: 500 eV, a 3×2×2 mesh, a grid of 80×128×144 points and no rVV10.

```
* Integrated atomic properties
# Integrable properties 1 to 4
# Id   cp   ncp   Name  Z   mult     Volume            Pop             Lap          electrons
  1    1    1      Li   3   --   2.24698908E+01  2.10933856E+00  1.07199290E-02  2.10958796E+00
  2    2    2      Li   3   --   2.21441368E+01  2.10987352E+00 -2.20628396E-02  2.10954814E+00
  3    3    3      Li   3   --   2.48031922E+01  2.10364235E+00  2.99797381E-01  2.10424665E+00
  4    4    4      O    8   --   8.91000284E+01  9.38566260E+00  5.66083141E-01  7.32261168E+00
  5    5    5      O    8   --   9.49370785E+01  9.32847561E+00  2.12874489E-01  7.34368160E+00
  6    6    6      O    8   --   9.39558820E+01  9.39617502E+00 -6.89394492E-01  7.32444681E+00
  7    7    7      O    8   --   9.65406230E+01  9.35658672E+00 -7.67130296E-01  7.31610015E+00
  8    8    8      O    8   --   9.61554981E+01  9.35074456E+00 -3.25184830E+00  7.35203744E+00
  9    9    9      O    8   --   1.06767403E+02  9.32669057E+00 -1.39192285E-01  7.35280879E+00
  10   10   10     O    8   --   1.07193628E+02  9.34364876E+00 -1.05082347E-03  7.35949817E+00
  11   11   11     O    8   --   1.04859241E+02  9.32879637E+00 -1.14383996E-01  7.36028719E+00
  12   12   12     O    8   --   1.03969132E+02  9.35705339E+00  1.28339117E+00  7.36544313E+00
  13   13   13     O    8   --   8.44257384E+01  9.29620755E+00 -1.12665642E-01  7.28241211E+00
  14   14   14     O    8   --   1.01371793E+02  9.26496635E+00  4.87421431E-01  7.29482180E+00
  15   15   15     O    8   --   9.20382792E+01  9.28926122E+00 -4.70898066E-01  7.30993853E+00
  16   16   16     Na   11  --   6.16504041E+01  1.01028557E+01  1.41494764E+00  6.13845446E+00
  17   17   17     Na   11  --   6.49694210E+01  9.97989069E+00  5.57297120E-01  6.12868714E+00
  18   18   18     S    16  --   2.19074665E+02  1.76827101E+01 -1.36115317E+00  6.99661187E+00
  19   19   19     S    16  --   2.04208454E+02  1.68500006E+01  3.34888455E-01  7.04358063E+00
  20   20   20     Cu   29  --   8.51579187E+01  2.93705611E+01  4.70330105E-01  1.06638129E+01
  21   21   21     Cu   29  --   1.06501595E+02  2.75325610E+01 -1.44447680E+00  1.07153619E+01
  22   22   22     Cu   29  --   9.05849811E+01  2.83230480E+01 -7.36325498E-01  1.06151850E+01
  23   23   23     Ag   47  --   1.20492457E+02  4.52208811E+01  3.10797578E+00  1.88514649E+01
  24   24   24     Ag   47  --   1.62190356E+02  4.53788524E+01 -2.04208149E+00  1.91125227E+01
  25   25   25     In   49  --   1.22284252E+02  4.89712731E+01  2.91460094E-01  1.21413385E+01
  26   26   26     In   49  --   1.03276598E+02  4.53802862E+01  1.49815032E+00  1.12854220E+01
  27   27   27     Sn   50  --   6.71106080E+01  5.25619342E+01 -3.35934628E-01  1.15027638E+01
  28   28   28     Sn   50  --   6.88179355E+01  4.55093211E+01 -5.48190751E-02  1.14893731E+01
  29   29   29     Sn   50  --   6.72143912E+01  4.62311097E+01  2.21736413E-01  1.15009750E+01
  30   30   30     Sn   50  --   6.86808491E+01  4.54668314E+01  7.86343940E-01  1.15069760E+01
------------------------------------------------------------------------------------------------
  Sum                            2.85294643E+03  6.32909240E+02  4.16511270E-12  2.60000000E+02
```

critic2 took 5.3 s, reading the grids included, with 16 threads (AMD EPYC).

Then they were found with those settings in the hybrid HSE06.

```
       N       E                     dE             d eps       ncg     rms          rms(c)
DAV:   1    -0.180419207916E+03   -0.18042E+03   -0.32264E+00  4024   0.230E+01    0.233E+00
DAV:   2    -0.180504086435E+03   -0.84879E-01   -0.16382E+00  3928   0.138E+01    0.306E+00
DAV:   3    -0.180531059077E+03   -0.26973E-01   -0.28851E-01  3888   0.441E+00    0.270E+00
DAV:   4    -0.180531894365E+03   -0.83529E-03   -0.69223E-02  3252   0.221E+00    0.160E+00
DAV:   5    -0.180531447361E+03    0.44700E-03   -0.18204E-02  3280   0.124E+00    0.135E+00
DAV:   6    -0.180531724429E+03   -0.27707E-03   -0.12286E-02  3056   0.815E-01    0.867E-01
DAV:   7    -0.180531534564E+03    0.18987E-03   -0.24209E-03  1876   0.604E-01    0.707E-01
DAV:   8    -0.180531295031E+03    0.23953E-03   -0.63842E-04  1404   0.482E-01    0.516E-01
DAV:   9    -0.180531163170E+03    0.13186E-03   -0.52367E-04  1396   0.454E-01    0.388E-01
DAV:  10    -0.180531096103E+03    0.67068E-04   -0.40904E-04  1360   0.458E-01    0.283E-01
DAV:  11    -0.180531076543E+03    0.19559E-04   -0.42232E-04  1328   0.399E-01    0.209E-01
DAV:  12    -0.180531077232E+03   -0.68843E-06   -0.35733E-04  1312   0.447E-01    0.154E-01
DAV:  13    -0.180531091926E+03   -0.14694E-04   -0.33882E-04  1312   0.364E-01    0.113E-01
DAV:  14    -0.180531111868E+03   -0.19942E-04   -0.30088E-04  1312   0.394E-01
   1 F= -.18053111E+03 E0= -.18053111E+03  d E =-.197185E-71
```

```
* Integrated atomic properties
# Integrable properties 1 to 4
# Id   cp   ncp   Name  Z   mult     Volume            Pop             Lap          electrons
  1    1    1      Li   3   --   2.26969555E+01  2.11258791E+00  1.02887449E-02  2.11273069E+00
  2    2    2      Li   3   --   2.23733244E+01  2.11351526E+00 -4.43888911E-02  2.11305958E+00
  3    3    3      Li   3   --   2.51744138E+01  2.10673695E+00  4.16618504E-01  2.10734928E+00
  4    4    4      O    8   --   8.93972399E+01  9.39189214E+00  6.55595226E-01  7.32847833E+00
  5    5    5      O    8   --   9.51329087E+01  9.33629046E+00  2.96744689E-01  7.35107498E+00
  6    6    6      O    8   --   9.44071760E+01  9.40397183E+00 -6.03583558E-01  7.33200992E+00
  7    7    7      O    8   --   9.66646947E+01  9.36399445E+00 -7.72658205E-01  7.32324348E+00
  8    8    8      O    8   --   9.62427283E+01  9.35729504E+00 -3.31424049E+00  7.35804868E+00
  9    9    9      O    8   --   1.06742473E+02  9.33196214E+00 -1.14238225E-01  7.35762722E+00
  10   10   10     O    8   --   1.07239080E+02  9.34931663E+00 -5.35363458E-02  7.36485008E+00
  11   11   11     O    8   --   1.04928501E+02  9.33387473E+00 -1.94479580E-01  7.36510478E+00
  12   12   12     O    8   --   1.04049871E+02  9.36295923E+00  1.29589329E+00  7.37094190E+00
  13   13   13     O    8   --   8.48584788E+01  9.30755411E+00 -6.26847681E-02  7.29341387E+00
  14   14   14     O    8   --   1.01813019E+02  9.27493932E+00  5.58375787E-01  7.30464360E+00
  15   15   15     O    8   --   9.24228273E+01  9.29788192E+00 -4.33485755E-01  7.31808142E+00
  16   16   16     Na   11  --   6.20280563E+01  1.01047053E+01  1.54327562E+00  6.14044703E+00
  17   17   17     Na   11  --   6.53575895E+01  9.98179549E+00  6.40550654E-01  6.13084229E+00
  18   18   18     S    16  --   2.19557645E+02  1.76809408E+01 -1.44798039E+00  6.99544865E+00
  19   19   19     S    16  --   2.05294275E+02  1.68436231E+01  3.66194989E-01  7.03779956E+00
  20   20   20     Cu   29  --   8.45102273E+01  2.93772933E+01  4.53034508E-01  1.06712402E+01
  21   21   21     Cu   29  --   1.04706709E+02  2.75232199E+01 -2.77018315E-01  1.07059043E+01
  22   22   22     Cu   29  --   9.00222104E+01  2.83370843E+01 -8.76597031E-01  1.06300496E+01
  23   23   23     Ag   47  --   1.20176614E+02  4.52071941E+01  2.66896719E+00  1.88378690E+01
  24   24   24     Ag   47  --   1.61461844E+02  4.53674162E+01 -2.15531532E+00  1.91016196E+01
  25   25   25     In   49  --   1.22656505E+02  4.89639838E+01 -7.28245752E-01  1.21341096E+01
  26   26   26     In   49  --   1.02394807E+02  4.53605210E+01  1.54690413E+00  1.12661677E+01
  27   27   27     Sn   50  --   6.68402594E+01  5.25497358E+01 -2.33708629E-01  1.14906001E+01
  28   28   28     Sn   50  --   6.84881067E+01  4.54949442E+01 -7.06892399E-02  1.14751921E+01
  29   29   29     Sn   50  --   6.69425104E+01  4.62188802E+01  2.33484108E-01  1.14889334E+01
  30   30   30     Sn   50  --   6.83653794E+01  4.54528508E+01  6.96923058E-01  1.14931190E+01
------------------------------------------------------------------------------------------------
  Sum                            2.85294643E+03  6.32908960E+02 -1.05259135E-11  2.60000000E+02
```

The error bar is the root of the sum of the squares of the two changes in each element's mean. It covers the settings and the choice between these two functionals, and not the choice of how to divide space. The runs have the same k-points, so it doesn't cover those either.

| Element | First run (e) | Lighter settings (e) | HSE06 (e) | ± |
| --- | --- | --- | --- | --- |
| Na | +0.866 | +0.866 | +0.864 | 0.002 |
| Li | +0.892 | +0.892 | +0.889 | 0.003 |
| In | +1.284 | +1.287 | +1.300 | 0.014 |
| Cu | +0.331 | +0.335 | +0.331 | 0.006 |
| Ag | +0.023 | +0.018 | +0.030 | 0.013 |
| Sn | +2.500 | +2.500 | +2.513 | 0.013 |
| S | -1.017 | -1.020 | -1.017 | 0.005 |
| O | -1.332 | -1.332 | -1.339 | 0.007 |

Hirshfeld's rule divides space otherwise. It shares the density at each point among the atoms in proportion to their free, neutral densities, and usually gives smaller charges. Here it was applied to the smooth valence density of the first run.

```
* Integrated atomic properties
# Integrable properties 1 to 4
# Id   cp   ncp   Name  Z   mult     Volume            Pop             Lap          electrons
  1    1    1      Li   3   --   6.68202605E+01  2.89748641E+00  2.14418319E+00  2.87245852E+00
  2    2    2      Li   3   --   6.97788393E+01  2.90488262E+00  2.17478681E+00  2.88136007E+00
  3    3    3      Li   3   --   8.33697873E+01  2.86572857E+00  2.08906095E+00  2.84201367E+00
  4    4    4      O    8   --   5.36492720E+01  8.34488503E+00 -2.40613883E+00  6.33847179E+00
  5    5    5      O    8   --   5.49725994E+01  8.32913815E+00 -2.58472198E+00  6.32981964E+00
  6    6    6      O    8   --   5.55544216E+01  8.40797879E+00 -2.39126947E+00  6.34797550E+00
  7    7    7      O    8   --   5.62077474E+01  8.32976665E+00 -2.52429342E+00  6.32855747E+00
  8    8    8      O    8   --   5.67966144E+01  8.33778545E+00 -2.47936232E+00  6.36398939E+00
  9    9    9      O    8   --   6.07859415E+01  8.37358446E+00 -2.41324988E+00  6.37508728E+00
  10   10   10     O    8   --   6.11280313E+01  8.38811159E+00 -2.40051891E+00  6.38482842E+00
  11   11   11     O    8   --   6.03249399E+01  8.39929903E+00 -2.38767219E+00  6.38907793E+00
  12   12   12     O    8   --   6.04786514E+01  8.37746929E+00 -2.41551218E+00  6.38555118E+00
  13   13   13     O    8   --   5.21510559E+01  8.35820377E+00 -2.48583753E+00  6.31639449E+00
  14   14   14     O    8   --   5.87485262E+01  8.33633793E+00 -2.43977604E+00  6.33055412E+00
  15   15   15     O    8   --   5.51357957E+01  8.39209788E+00 -2.42200663E+00  6.33813874E+00
  16   16   16     Na   11  --   1.19811616E+02  1.08379634E+01  1.33395500E+00  6.79305153E+00
  17   17   17     Na   11  --   1.30358532E+02  1.06975226E+01  1.32659561E+00  6.77482692E+00
  18   18   18     S    16  --   1.48600087E+02  1.62714161E+01 -7.57230927E-01  6.17986580E+00
  19   19   19     S    16  --   1.39017833E+02  1.60580932E+01 -3.00717644E-01  6.22902773E+00
  20   20   20     Cu   29  --   9.25812249E+01  2.95950656E+01 -4.85425509E-02  1.08966031E+01
  21   21   21     Cu   29  --   1.04532785E+02  3.01307726E+01 -2.32209920E-01  1.08544545E+01
  22   22   22     Cu   29  --   9.81191274E+01  2.77969862E+01 -2.69590362E-02  1.08663334E+01
  23   23   23     Ag   47  --   1.21143582E+02  4.53385912E+01 -1.60205866E-01  1.88090252E+01
  24   24   24     Ag   47  --   1.45007722E+02  4.86206208E+01 -7.18784911E-01  1.88673099E+01
  25   25   25     In   49  --   1.50806156E+02  4.76366352E+01  1.68067427E+00  1.28131511E+01
  26   26   26     In   49  --   1.61004648E+02  4.82888021E+01  2.47586456E+00  1.24726974E+01
  27   27   27     Sn   50  --   1.30513838E+02  4.79253269E+01  4.57514585E+00  1.34084377E+01
  28   28   28     Sn   50  --   1.38915081E+02  4.94552575E+01  4.59052669E+00  1.33858562E+01
  29   29   29     Sn   50  --   1.32750340E+02  4.77016356E+01  4.67340774E+00  1.34298472E+01
  30   30   30     Sn   50  --   1.33881375E+02  4.84802883E+01  4.53080956E+00  1.33952342E+01
------------------------------------------------------------------------------------------------
  Sum                            2.85294643E+03  6.33877733E+02 -3.51592533E-10  2.60000000E+02
```

critic2 took 27.9 s, reading the grids included, with 16 threads (AMD EPYC).

| Element | Valence | Mean N | Hirshfeld charge (e) | Bader charge (e) |
| --- | --- | --- | --- | --- |
| Na | 7 | 6.784 | +0.216 | +0.866 |
| Li | 3 | 2.865 | +0.135 | +0.892 |
| In | 13 | 12.643 | +0.357 | +1.284 |
| Cu | 11 | 10.872 | +0.128 | +0.331 |
| Ag | 19 | 18.838 | +0.162 | +0.023 |
| Sn | 14 | 13.405 | +0.595 | +2.500 |
| S | 6 | 6.204 | -0.204 | -1.017 |
| O | 6 | 6.352 | -0.352 | -1.332 |

The nominal charges are oxidation states that were assumed with the composition, and not calculated, so they need not be this structure's. Against them the mean Bader charges are Na +0.87 for +1 (87%), Li +0.89 for +1 (89%), In +1.28 for +1 (128%), Cu +0.33 for +1 (33%), Ag +0.02 for +1 (2%), Sn +2.50 for +4 (63%), S -1.02 for -2 (51%) and O -1.33 for -2 (67%).

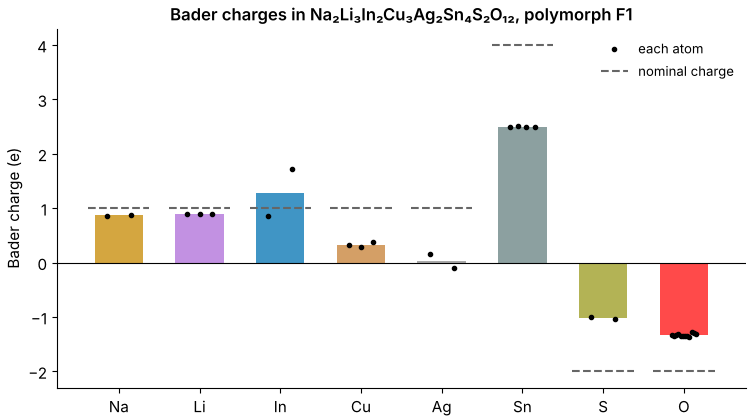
The Bader charge of each atom (dots) and each element's mean (bars), with the assumed nominal charges (dashed).

Neighbours are pairs with no third atom in the sphere that they span, and within 1.2 times either atom's nearest distance, with each distance scaled by the two covalent radii. A contact with under a fifth of the density of the densest one between the same elements is left out, as is one whose line dips twice. Along each pair's straight line the density of all electrons was interpolated, and its least value found. That lies close to the bond critical point of an unbent bond. It is low where closed shells touch, and higher where electrons are shared. Its place divides the distance into two radii.

| Pair | Distance (Å) | In the cell | Least density (e/Å³) | First radius (Å) | Second radius (Å) |
| --- | --- | --- | --- | --- | --- |
| Sn2–O8 | 2.018 | 1 | 0.761 | 1.03 | 0.99 |
| Sn4–O7 | 2.022 | 1 | 0.753 | 1.03 | 0.99 |
| Sn1–O6 | 2.026 | 1 | 0.748 | 1.03 | 0.99 |
| Sn4–O9 | 2.030 | 1 | 0.739 | 1.04 | 0.99 |
| Sn2–O6 | 2.032 | 1 | 0.736 | 1.04 | 1.00 |
| Sn1–O1 | 2.046 | 1 | 0.711 | 1.04 | 1.00 |
| Sn3–O7 | 2.051 | 1 | 0.705 | 1.05 | 1.00 |
| Sn3–O9 | 2.053 | 1 | 0.700 | 1.05 | 1.01 |
| Sn3–O8 | 2.059 | 1 | 0.691 | 1.05 | 1.01 |
| Sn3–O12 | 2.070 | 1 | 0.675 | 1.06 | 1.01 |
| Sn4–O5 | 2.072 | 1 | 0.674 | 1.06 | 1.02 |
| Sn1–O3 | 2.081 | 1 | 0.659 | 1.06 | 1.02 |
| Sn3–O11 | 2.087 | 1 | 0.641 | 1.06 | 1.02 |
| Sn1–O5 | 2.092 | 1 | 0.640 | 1.07 | 1.03 |
| Sn2–O1 | 2.094 | 1 | 0.634 | 1.07 | 1.03 |
| Sn1–O2 | 2.095 | 1 | 0.633 | 1.07 | 1.03 |
| Sn1–O4 | 2.098 | 1 | 0.623 | 1.07 | 1.03 |
| Sn3–O10 | 2.098 | 1 | 0.623 | 1.07 | 1.03 |
| Sn2–O4 | 2.101 | 1 | 0.619 | 1.07 | 1.03 |
| Sn4–O2 | 2.103 | 1 | 0.615 | 1.07 | 1.03 |
| Sn2–O3 | 2.112 | 1 | 0.613 | 1.08 | 1.03 |
| Sn2–O11 | 2.126 | 1 | 0.586 | 1.08 | 1.04 |
| Sn4–O12 | 2.131 | 1 | 0.588 | 1.09 | 1.04 |
| Sn4–O10 | 2.162 | 1 | 0.538 | 1.10 | 1.06 |
| In2–O11 | 2.068 | 1 | 0.645 | 1.08 | 0.99 |
| In2–O4 | 2.087 | 1 | 0.618 | 1.09 | 1.00 |
| In2–O10 | 2.094 | 1 | 0.609 | 1.07 | 1.03 |
| In1–O2 | 2.174 | 1 | 0.502 | 1.11 | 1.07 |
| Cu3–O1 | 1.962 | 1 | 0.596 | 0.96 | 1.00 |
| Cu2–O3 | 1.992 | 1 | 0.557 | 0.98 | 1.02 |
| Cu1–O12 | 2.022 | 1 | 0.518 | 0.99 | 1.03 |
| Cu2–S2 | 2.280 | 1 | 0.514 | 1.05 | 1.23 |
| Cu3–S2 | 2.299 | 1 | 0.498 | 1.06 | 1.24 |
| Cu1–S2 | 2.338 | 1 | 0.459 | 1.08 | 1.26 |
| In2–S1 | 2.456 | 1 | 0.499 | 1.18 | 1.28 |
| In1–S1 | 2.624 | 1 | 0.355 | 1.23 | 1.39 |
| Ag2–S1 | 2.564 | 1 | 0.379 | 1.26 | 1.31 |
| Ag1–O10 | 2.408 | 1 | 0.297 | 1.25 | 1.16 |
| Ag1–O5 | 2.498 | 1 | 0.247 | 1.30 | 1.20 |
| Cu3–Ag1 | 2.464 | 1 | 0.370 | 1.16 | 1.31 |
| Cu1–Ag1 | 2.616 | 1 | 0.279 | 1.23 | 1.39 |
| Cu1–Ag2 | 2.627 | 1 | 0.289 | 1.21 | 1.42 |
| Cu1–Ag1 | 2.768 | 1 | 0.211 | 1.33 | 1.44 |
| Cu2–Ag1 | 2.777 | 1 | 0.238 | 1.31 | 1.47 |
| Cu3–Ag2 | 2.795 | 1 | 0.212 | 1.31 | 1.48 |
| In1–Ag2 | 2.740 | 1 | 0.323 | 1.34 | 1.40 |
| In1–Ag1 | 2.811 | 1 | 0.271 | 1.38 | 1.43 |
| In1–Ag2 | 2.982 | 1 | 0.182 | 1.46 | 1.52 |
| In1–Cu1 | 2.628 | 1 | 0.294 | 1.37 | 1.26 |
| In1–Cu2 | 2.630 | 1 | 0.289 | 1.37 | 1.26 |
| In1–Cu3 | 3.054 | 1 | 0.179 | 1.59 | 1.47 |
| Cu1–Cu2 | 2.491 | 1 | 0.300 | 1.25 | 1.25 |
| Cu1–Cu3 | 2.688 | 1 | 0.217 | 1.34 | 1.34 |
| Cu2–Cu3 | 2.698 | 1 | 0.214 | 1.35 | 1.35 |
| Cu2–Cu3 | 2.853 | 1 | 0.171 | 1.43 | 1.43 |
| Li1–O9 | 1.891 | 1 | 0.239 | 0.72 | 1.17 |
| Li3–O8 | 1.898 | 1 | 0.229 | 0.72 | 1.18 |
| Li2–O6 | 1.908 | 1 | 0.223 | 0.73 | 1.18 |
| Li3–O7 | 1.915 | 1 | 0.219 | 0.73 | 1.19 |
| Li1–O1 | 1.932 | 1 | 0.211 | 0.73 | 1.20 |
| Li3–O3 | 1.958 | 1 | 0.195 | 0.72 | 1.23 |
| Li1–O2 | 1.976 | 1 | 0.188 | 0.73 | 1.24 |
| Li2–O5 | 2.000 | 1 | 0.176 | 0.74 | 1.26 |
| Li2–O12 | 2.057 | 1 | 0.151 | 0.76 | 1.30 |
| Ag1–Ag2 | 2.942 | 1 | 0.195 | 1.47 | 1.47 |
| Na2–O8 | 2.419 | 1 | 0.118 | 1.09 | 1.33 |
| Na1–O5 | 2.459 | 1 | 0.109 | 1.08 | 1.38 |
| Na2–O7 | 2.463 | 1 | 0.106 | 1.08 | 1.38 |
| Na1–O4 | 2.485 | 1 | 0.102 | 1.09 | 1.39 |
| Na1–O6 | 2.510 | 1 | 0.095 | 1.10 | 1.41 |
| Na2–O9 | 2.518 | 1 | 0.094 | 1.11 | 1.41 |
| Li2–S2 | 2.585 | 1 | 0.096 | 0.85 | 1.73 |
| Li2–Cu1 | 2.619 | 1 | 0.080 | 0.92 | 1.70 |
| Na2–S2 | 2.848 | 1 | 0.084 | 1.14 | 1.71 |
| Na1–S1 | 2.915 | 1 | 0.073 | 1.17 | 1.75 |
| Na1–S2 | 2.928 | 1 | 0.075 | 1.17 | 1.76 |
| Na2–S1 | 3.072 | 1 | 0.054 | 1.23 | 1.84 |
| Na2–Sn3 | 2.989 | 1 | 0.068 | 1.23 | 1.76 |
| Na1–Sn1 | 3.034 | 1 | 0.064 | 1.21 | 1.82 |
| Na1–Cu2 | 3.089 | 1 | 0.055 | 1.27 | 1.82 |
| Na1–Ag1 | 2.982 | 1 | 0.061 | 1.22 | 1.76 |
| Na2–Ag2 | 3.181 | 1 | 0.044 | 1.27 | 1.91 |
| Li2–Ag1 | 2.943 | 1 | 0.056 | 1.00 | 1.94 |
| Li1–Ag2 | 3.029 | 1 | 0.044 | 0.97 | 2.06 |
| Na1–Na2 | 3.902 | 1 | 0.024 | 2.34 | 1.56 |
| Li1–Li2 | 2.770 | 1 | 0.021 | 1.25 | 1.52 |

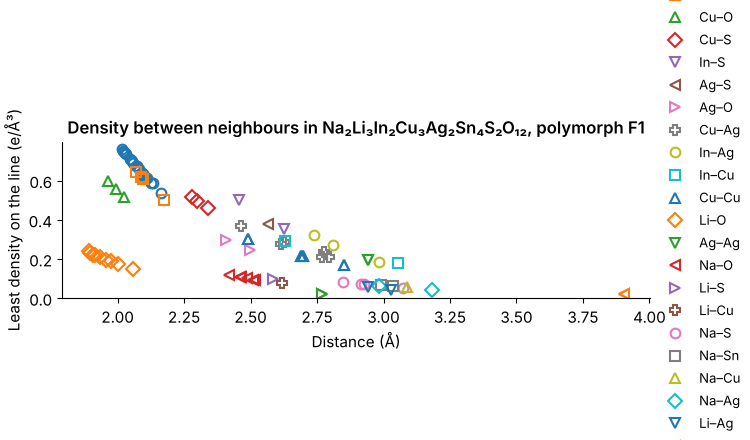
The least electron density on the straight line between each pair of neighbours, against their distance.

This is the density in e/Å³ along the densest contact of each pair of elements, against the share of the way from the first atom to the second.

| Share | Sn–O, 2.02 Å | In–O, 2.07 Å | Cu–O, 1.96 Å | Cu–S, 2.28 Å | In–S, 2.46 Å | Ag–S, 2.56 Å | Ag–O, 2.41 Å | Cu–Ag, 2.46 Å | In–Ag, 2.74 Å | In–Cu, 2.63 Å | Cu–Cu, 2.49 Å | Li–O, 1.89 Å | Ag–Ag, 2.94 Å | Na–O, 2.42 Å | Li–S, 2.58 Å | Li–Cu, 2.62 Å | Na–S, 2.85 Å | Na–Sn, 2.99 Å | Na–Cu, 3.09 Å | Na–Ag, 2.98 Å | Li–Ag, 2.94 Å | Na–Na, 3.90 Å | Li–Li, 2.77 Å |
| --- | --- | --- | --- | --- | --- | --- | --- | --- | --- | --- | --- | --- | --- | --- | --- | --- | --- | --- | --- | --- | --- | --- | --- |
| 0.15 | 33.6 | 30.1 | 39.3 | 28.8 | 23.1 | 18 | 19.6 | 23.2 | 19.6 | 20.9 | 22.7 | 4.46 | 14.4 | 10.2 | 1.6 | 1.53 | 6.22 | 5.27 | 4.69 | 5.32 | 0.968 | 1.79 | 1.22 |
| 0.20 | 22.1 | 19.6 | 19.8 | 11.6 | 13 | 10.5 | 12.3 | 8.46 | 8.99 | 10.4 | 8.18 | 1.77 | 6.79 | 3.98 | 0.492 | 0.464 | 2.03 | 1.62 | 1.39 | 1.64 | 0.265 | 0.4 | 0.338 |
| 0.25 | 12.3 | 11.1 | 8.62 | 4.42 | 5.72 | 4.88 | 6.28 | 3.09 | 3.44 | 4.19 | 2.96 | 0.755 | 2.73 | 1.53 | 0.179 | 0.167 | 0.674 | 0.514 | 0.429 | 0.522 | 0.0961 | 0.103 | 0.103 |
| 0.30 | 5.88 | 5.45 | 3.72 | 1.84 | 2.41 | 2.15 | 2.92 | 1.31 | 1.39 | 1.72 | 1.24 | 0.374 | 1.15 | 0.606 | 0.102 | 0.0911 | 0.244 | 0.184 | 0.15 | 0.184 | 0.0603 | 0.0392 | 0.0419 |
| 0.35 | 2.79 | 2.61 | 1.72 | 0.927 | 1.12 | 1.02 | 1.37 | 0.686 | 0.683 | 0.818 | 0.638 | 0.251 | 0.553 | 0.262 | 0.0994 | 0.0796 | 0.113 | 0.0882 | 0.0712 | 0.0836 | 0.0563 | 0.0267 | 0.0257 |
| 0.40 | 1.45 | 1.34 | 0.937 | 0.608 | 0.66 | 0.565 | 0.692 | 0.453 | 0.43 | 0.48 | 0.407 | 0.248 | 0.316 | 0.143 | 0.126 | 0.0876 | 0.0843 | 0.068 | 0.0553 | 0.0609 | 0.0621 | 0.0247 | 0.0214 |
| 0.45 | 0.92 | 0.819 | 0.651 | 0.517 | 0.514 | 0.405 | 0.403 | 0.374 | 0.341 | 0.347 | 0.32 | 0.315 | 0.223 | 0.118 | 0.174 | 0.106 | 0.0998 | 0.075 | 0.0605 | 0.0677 | 0.0749 | 0.0247 | 0.0206 |
| 0.50 | 0.765 | 0.653 | 0.6 | 0.539 | 0.507 | 0.382 | 0.304 | 0.385 | 0.324 | 0.299 | 0.3 | 0.441 | 0.195 | 0.146 | 0.247 | 0.135 | 0.144 | 0.096 | 0.0761 | 0.0933 | 0.0998 | 0.0246 | 0.0213 |
| 0.55 | 0.809 | 0.681 | 0.697 | 0.632 | 0.577 | 0.44 | 0.314 | 0.479 | 0.362 | 0.3 | 0.323 | 0.647 | 0.218 | 0.221 | 0.356 | 0.182 | 0.219 | 0.132 | 0.104 | 0.146 | 0.15 | 0.024 | 0.0227 |
| 0.60 | 1.01 | 0.859 | 0.946 | 0.776 | 0.707 | 0.566 | 0.417 | 0.725 | 0.484 | 0.355 | 0.413 | 0.98 | 0.308 | 0.357 | 0.516 | 0.269 | 0.34 | 0.201 | 0.152 | 0.252 | 0.255 | 0.0234 | 0.0253 |
| 0.65 | 1.39 | 1.22 | 1.39 | 0.958 | 0.886 | 0.756 | 0.647 | 1.3 | 0.8 | 0.523 | 0.643 | 1.51 | 0.541 | 0.604 | 0.736 | 0.464 | 0.527 | 0.35 | 0.241 | 0.486 | 0.5 | 0.0251 | 0.031 |
| 0.70 | 2.02 | 1.83 | 2.09 | 1.16 | 1.1 | 0.994 | 1.1 | 2.64 | 1.6 | 0.976 | 1.24 | 2.31 | 1.14 | 1.06 | 1 | 0.944 | 0.785 | 0.754 | 0.458 | 1.06 | 1.11 | 0.0375 | 0.0476 |
| 0.75 | 2.99 | 2.8 | 3.18 | 1.41 | 1.32 | 1.25 | 1.92 | 5.68 | 3.68 | 2.3 | 2.94 | 3.52 | 2.72 | 1.88 | 1.28 | 2.31 | 1.09 | 2.02 | 1.06 | 2.56 | 2.7 | 0.102 | 0.108 |
| 0.80 | 4.39 | 4.22 | 4.72 | 2.44 | 1.93 | 1.71 | 3.33 | 11.4 | 8.55 | 6.53 | 8.11 | 5.17 | 6.79 | 3.27 | 1.73 | 6.61 | 1.43 | 6.17 | 3.12 | 6.47 | 6.78 | 0.4 | 0.342 |
| 0.85 | 6.16 | 6.05 | 6.67 | 9.32 | 6.53 | 5.25 | 5.44 | 18.7 | 16.3 | 19.4 | 22.6 | 7.23 | 14.5 | 5.37 | 5.07 | 19.6 | 3.2 | 17.3 | 11.1 | 14.1 | 14.4 | 1.79 | 1.22 |

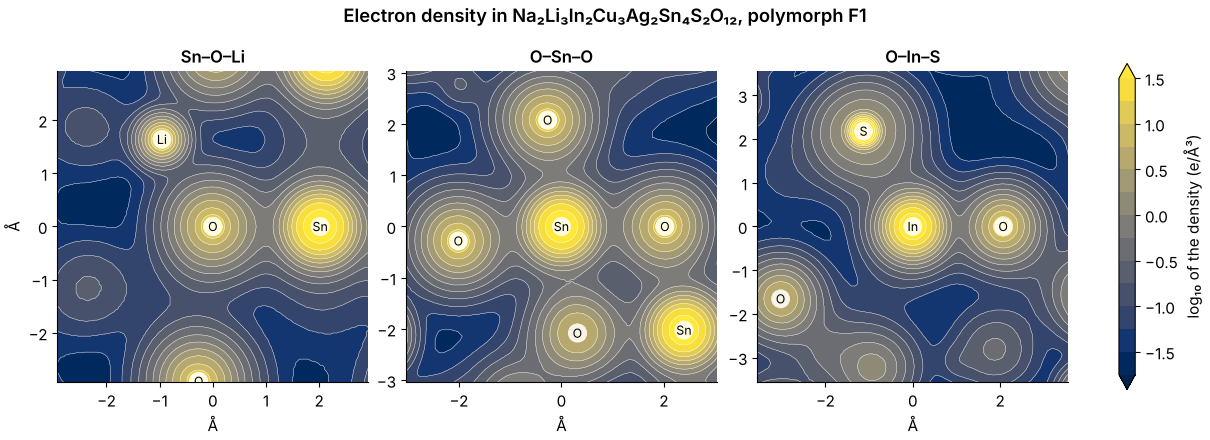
The density of all electrons in planes through Sn–O–Li, O–Sn–O and O–In–S, with contours a quarter of a decade apart. Atoms within 0.35 Å of a plane are labelled.

The electron localisation function, ELF, is near 1 where electrons pair, 0.5 in a uniform gas, and near 0 between closed shells. It was found from the smooth valence orbitals on a grid of 32×54×56 points, so it is only qualitative near a nucleus, and means nothing inside the cores. These are its values along the same lines.

| Share | Sn–O | In–O | Cu–O | Cu–S | In–S | Ag–S | Ag–O | Cu–Ag | In–Ag | In–Cu | Cu–Cu | Li–O | Ag–Ag | Na–O | Li–S | Li–Cu | Na–S | Na–Sn | Na–Cu | Na–Ag | Li–Ag | Na–Na | Li–Li |
| --- | --- | --- | --- | --- | --- | --- | --- | --- | --- | --- | --- | --- | --- | --- | --- | --- | --- | --- | --- | --- | --- | --- | --- |
| 0.25 | 0.04 | 0.04 | 0.05 | 0.12 | 0.10 | 0.58 | 0.61 | 0.17 | 0.17 | 0.15 | 0.18 | 0.52 | 0.52 | 0.34 | 0.10 | 0.03 | 0.32 | 0.27 | 0.27 | 0.30 | 0.02 | 0.05 | 0.05 |
| 0.30 | 0.11 | 0.10 | 0.10 | 0.17 | 0.19 | 0.45 | 0.53 | 0.21 | 0.25 | 0.25 | 0.22 | 0.09 | 0.38 | 0.27 | 0.00 | 0.01 | 0.13 | 0.08 | 0.07 | 0.10 | 0.01 | 0.01 | 0.01 |
| 0.35 | 0.19 | 0.16 | 0.13 | 0.17 | 0.22 | 0.28 | 0.38 | 0.20 | 0.25 | 0.27 | 0.19 | 0.00 | 0.26 | 0.10 | 0.06 | 0.03 | 0.02 | 0.01 | 0.01 | 0.01 | 0.02 | 0.01 | 0.00 |
| 0.40 | 0.24 | 0.18 | 0.12 | 0.17 | 0.21 | 0.17 | 0.22 | 0.19 | 0.25 | 0.24 | 0.18 | 0.07 | 0.20 | 0.02 | 0.30 | 0.06 | 0.03 | 0.02 | 0.03 | 0.02 | 0.05 | 0.03 | 0.01 |
| 0.45 | 0.27 | 0.17 | 0.10 | 0.27 | 0.27 | 0.15 | 0.11 | 0.21 | 0.31 | 0.25 | 0.21 | 0.33 | 0.16 | 0.03 | 0.66 | 0.10 | 0.16 | 0.03 | 0.08 | 0.05 | 0.07 | 0.04 | 0.01 |
| 0.50 | 0.31 | 0.18 | 0.19 | 0.48 | 0.48 | 0.27 | 0.08 | 0.22 | 0.34 | 0.28 | 0.24 | 0.64 | 0.14 | 0.15 | 0.79 | 0.12 | 0.53 | 0.06 | 0.16 | 0.11 | 0.09 | 0.04 | 0.01 |
| 0.55 | 0.45 | 0.34 | 0.44 | 0.68 | 0.70 | 0.51 | 0.14 | 0.22 | 0.29 | 0.25 | 0.22 | 0.81 | 0.14 | 0.44 | 0.85 | 0.14 | 0.77 | 0.09 | 0.19 | 0.17 | 0.12 | 0.04 | 0.01 |
| 0.60 | 0.64 | 0.59 | 0.68 | 0.79 | 0.81 | 0.73 | 0.38 | 0.27 | 0.24 | 0.19 | 0.19 | 0.86 | 0.18 | 0.68 | 0.88 | 0.14 | 0.84 | 0.11 | 0.19 | 0.21 | 0.17 | 0.03 | 0.01 |
| 0.65 | 0.78 | 0.76 | 0.82 | 0.81 | 0.84 | 0.83 | 0.68 | 0.37 | 0.28 | 0.18 | 0.20 | 0.87 | 0.24 | 0.80 | 0.90 | 0.17 | 0.88 | 0.17 | 0.18 | 0.28 | 0.26 | 0.01 | 0.01 |
| 0.70 | 0.82 | 0.83 | 0.85 | 0.79 | 0.83 | 0.84 | 0.83 | 0.49 | 0.40 | 0.21 | 0.22 | 0.87 | 0.37 | 0.85 | 0.89 | 0.21 | 0.89 | 0.23 | 0.19 | 0.39 | 0.38 | 0.01 | 0.00 |
| 0.75 | 0.80 | 0.82 | 0.83 | 0.70 | 0.77 | 0.80 | 0.86 | 0.58 | 0.54 | 0.19 | 0.17 | 0.85 | 0.52 | 0.86 | 0.86 | 0.19 | 0.87 | 0.19 | 0.23 | 0.52 | 0.53 | 0.06 | 0.07 |

| Pair | Mean ELF where the density is least |
| --- | --- |
| Sn–O | 0.29 |
| In–O | 0.20 |
| Cu–O | 0.16 |
| Cu–S | 0.30 |
| In–S | 0.33 |
| Ag–S | 0.23 |
| Ag–O | 0.09 |
| Cu–Ag | 0.19 |
| In–Ag | 0.26 |
| In–Cu | 0.30 |
| Cu–Cu | 0.21 |
| Li–O | 0.02 |
| Ag–Ag | 0.14 |
| Na–O | 0.02 |
| Li–S | 0.03 |
| Li–Cu | 0.03 |
| Na–S | 0.02 |
| Na–Sn | 0.02 |
| Na–Cu | 0.03 |
| Na–Ag | 0.02 |
| Li–Ag | 0.02 |
| Na–Na | 0.03 |
| Li–Li | 0.01 |

Its maxima above 0.6 that lie over 0.45 Å from every nucleus mark bonding pairs, lone pairs, or the closed outer shell of an anion or a cation. One this close to a heavy atom can lie inside its core. In a void with almost no density the function is unreliable. Those over 0.5 Å beyond the nearest atom's covalent radius aren't listed. This is the highest beside each site.

| Nearest site | ELF | Fractional position | Distance (Å) | Next nearest | Its distance (Å) |
| --- | --- | --- | --- | --- | --- |
| S1 | 0.90 | 0.375 0.759 0.125 | 0.87 | Na1 | 2.47 |
| S2 | 0.90 | 0.844 0.611 0.804 | 0.83 | Li2 | 1.85 |
| O11 | 0.88 | 0.781 0.426 0.143 | 0.61 | Sn2 | 2.27 |
| O1 | 0.88 | 0.938 0.093 0.679 | 0.58 | Li1 | 1.39 |
| O2 | 0.88 | 0.594 0.074 0.536 | 0.60 | Li1 | 1.38 |
| O4 | 0.88 | 0.156 0.407 0.929 | 0.59 | Na1 | 1.99 |
| O3 | 0.88 | 0.438 0.074 0.929 | 0.65 | Li3 | 1.31 |
| O12 | 0.88 | 0.719 0.352 0.518 | 0.58 | Li2 | 1.53 |
| O6 | 0.88 | 0.719 0.352 0.768 | 0.60 | Li2 | 1.31 |
| O5 | 0.88 | 0.094 0.333 0.625 | 0.60 | Li2 | 1.47 |
| O8 | 0.88 | 0.094 0.111 0.054 | 0.62 | Li3 | 1.32 |
| O9 | 0.88 | 0.938 0.093 0.411 | 0.61 | Li1 | 1.30 |
| O7 | 0.87 | 0.469 0.093 0.161 | 0.63 | Li3 | 1.30 |
| O10 | 0.86 | 0.156 0.426 0.375 | 0.55 | Ag1 | 1.89 |
| Ag1 | 0.63 | 0.250 0.556 0.518 | 0.50 | O10 | 2.00 |
| Ag2 | 0.62 | 0.969 0.685 0.321 | 0.50 | S1 | 2.22 |

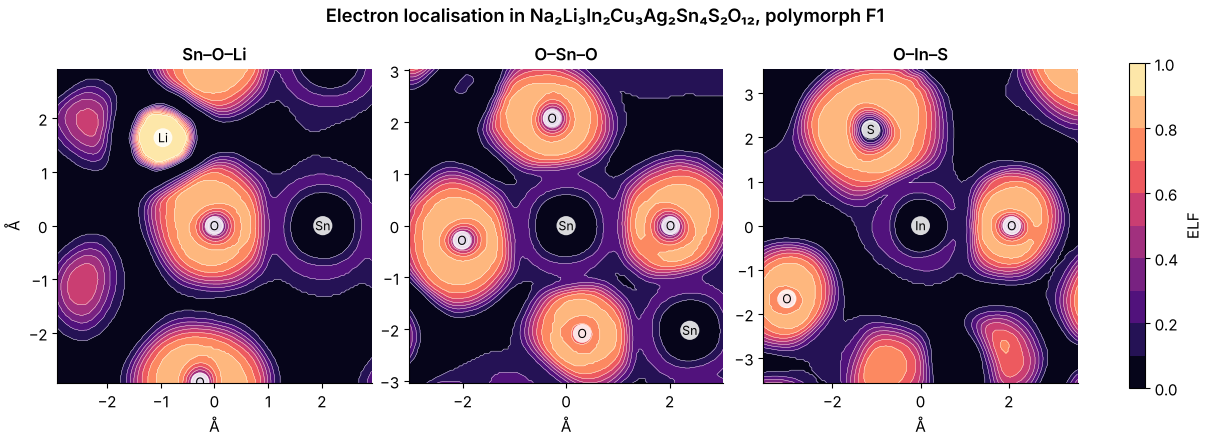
The electron localisation function of the valence electrons in planes through Sn–O–Li, O–Sn–O and O–In–S. Atoms within 0.35 Å of a plane are labelled, and values inside their cores mean nothing. Any specks or ragged edges where the density is low are numerical noise.

VASP averages an electron's electrostatic energy in the smooth density over a small sphere round each nucleus. Between atoms of one element, a lower energy tends to bind the core electrons more tightly. It isn't a core level, which also feels exchange and correlation, and the true shape of the atom's own shells inside its sphere. So calculated core levels can split by more or less. These are VASP's values in eV, with the atoms in order of atomic number.

```
 average (electrostatic) potential at core
       1 -39.9281       2 -39.7737       3 -39.7780       4-119.9051       5-120.0875
       6-119.7812       7-119.8686       8-119.4278       9-119.2441      10-119.1969
      11-119.1668      12-119.1181      13-120.2338      14-119.9912      15-119.7251
      16 -49.2451      17 -49.0738      18-140.0927      19-139.5336      20 -59.6455
      21 -59.5537      22 -59.3768      23 -94.8461      24 -95.0136      25 -79.3531
      26 -79.7529      27 -81.6748      28 -81.6161      29 -81.5093      30 -81.6504
```

| Site | Energy at the core (eV) | Below the element's mean (eV) | Madelung potential of the Bader charges (V) | Of the nominal charges (V) |
| --- | --- | --- | --- | --- |
| Na1 | -49.245 | +0.09 | -8.93 | -13.69 |
| Na2 | -49.074 | -0.09 | -9.85 | -15.01 |
| Li1 | -39.928 | +0.10 | -11.52 | -12.54 |
| Li2 | -39.774 | -0.05 | -12.48 | -15.36 |
| Li3 | -39.778 | -0.05 | -12.59 | -18.26 |
| In1 | -79.353 | -0.20 | -6.52 | -3.09 |
| In2 | -79.753 | +0.20 | -16.74 | -19.05 |
| Cu1 | -59.645 | +0.12 | -3.54 | -3.03 |
| Cu2 | -59.554 | +0.03 | -3.57 | -5.51 |
| Cu3 | -59.377 | -0.15 | -4.64 | -4.00 |
| Ag1 | -94.846 | -0.08 | -1.39 | -2.08 |
| Ag2 | -95.014 | +0.08 | +1.16 | -4.29 |
| Sn1 | -81.675 | +0.06 | -25.34 | -39.58 |
| Sn2 | -81.616 | 0.00 | -25.79 | -42.16 |
| Sn3 | -81.509 | -0.10 | -25.60 | -41.34 |
| Sn4 | -81.650 | +0.04 | -25.77 | -39.71 |
| S1 | -140.093 | +0.28 | +7.75 | +11.22 |
| S2 | -139.534 | -0.28 | +7.67 | +16.95 |
| O1 | -119.905 | +0.26 | +16.39 | +27.63 |
| O2 | -120.088 | +0.44 | +16.62 | +26.58 |
| O3 | -119.781 | +0.14 | +15.75 | +25.03 |
| O4 | -119.869 | +0.22 | +16.30 | +19.07 |
| O5 | -119.428 | -0.22 | +15.75 | +24.96 |
| O6 | -119.244 | -0.40 | +16.36 | +22.35 |
| O7 | -119.197 | -0.45 | +16.19 | +22.11 |
| O8 | -119.167 | -0.48 | +16.31 | +21.98 |
| O9 | -119.118 | -0.53 | +16.16 | +24.02 |
| O10 | -120.234 | +0.59 | +15.78 | +23.17 |
| O11 | -119.991 | +0.35 | +16.19 | +19.66 |
| O12 | -119.725 | +0.08 | +15.31 | +26.09 |

The Madelung potentials are Ewald sums over point charges at the other nuclei. A higher one binds electrons more tightly, but it leaves out the atom's own charge and the shapes of its neighbours, so it need not follow small shifts. Their energy, E = ½ Σ qV, is -10.28 eV per atom with the Bader charges and -23.15 with the nominal ones.

## Elastic constants of Na2Li3In2Cu3Ag2Sn4S2O12, polymorph F1

The elastic tensor says how hard the crystal is to deform in each way, and so whether it is mechanically stable, how stiff a polycrystal or a film of it would be, and how fast sound travels in it. It is found here by straining the cell a little, relaxing the atoms and reading the stress.

The values are for this polymorph's structure F1-1.

### The set-up

The calculations are in VASP, with the projector augmented-wave method, plane waves up to 600 eV and r²SCAN+rVV10. The cell has 30 atoms, and its k-mesh is 4×3×2, centred on Γ. There is no spin polarisation or spin–orbit coupling. Every distorted cell keeps that mesh and the same Fourier grids, of which the finer is 144×240×240, so that the errors of the grids cancel between cells. VASP calculates one fixed geometry at a time, which is called a point, and a quasi-Newton optimiser outside it moves the atoms between points, with a first guess at the curvatures that it corrects as it goes. The first point of a run starts from rough orbitals in PBE.

These settings move the minimum a little, so the cell was relaxed again, from where an earlier relaxation had ended, and then the atoms alone. The points' volumes were 422.76, 431.27, 422.70, 422.87, 422.74, 422.26, 422.44, 422.47, 422.47, 422.47, 422.47, 422.47, 422.47, 422.47, 422.47, 422.47, 422.47, 422.47, 422.47, 422.47, 422.47, 422.47, 422.47, 422.47, 422.47, 422.47, 422.47 and 422.47 Å³. The second is a deliberate change, which tests the stress against the energy. A soft crystal's stress depends strongly on where its atoms sit, so the limit on forces is 3 meV/Å, or 6 after eight points. A relaxation that never meets its limits ends by calculating its best geometry again. VASP's input for the last of these points was:

```
ENCUT = 600
PREC = Normal
LASPH = True
GGA_COMPAT = False
LMAXMIX = 6
LREAL = False
ISIF = 2
ALGO = Normal
EDIFF = 1.5e-06
NELM = 100
NELMIN = 14
NBANDS = 157
ISMEAR = 0
SIGMA = 0.03
NGXF = 144
NGYF = 240
NGZF = 240
NGX = 36
NGY = 60
NGZ = 60
AMIX = 0.4
AMIX_MAG = 0.6
BMIX_MAG = 0.3
AMIN = 0.1
METAGGA = R2SCAN
LUSE_VDW = True
IVDW_NL = 2
BPARAM = 11.95
CPARAM = 0.0093
```

At the first point the electrons settled in these cycles, whose columns are the step, the energy in eV, its change, the change of the band energy, the number of evaluations, and the residuals of the orbitals and of the density:

```
DAV:   1    -0.358343542270E+03   -0.35834E+03   -0.13384E+01  7848   0.521E+01    0.171E+01
DAV:   2    -0.357452088492E+03    0.89145E+00   -0.12773E+01  7456   0.647E+01    0.972E+00
DAV:   3    -0.357039822525E+03    0.41227E+00   -0.30965E+00  7776   0.206E+01    0.307E+00
DAV:   4    -0.357012192628E+03    0.27630E-01   -0.52413E-01  7856   0.811E+00    0.296E+00
DAV:   5    -0.357029606460E+03   -0.17414E-01   -0.22960E-01  8592   0.295E+00    0.287E+00
DAV:   6    -0.357032963700E+03   -0.33572E-02   -0.28288E-02  8824   0.108E+00    0.309E+00
DAV:   7    -0.357039470054E+03   -0.65064E-02   -0.36356E-02  7208   0.278E+00    0.266E+00
DAV:   8    -0.357035665260E+03    0.38048E-02   -0.20616E-02  8848   0.192E+00    0.166E+00
DAV:   9    -0.357033848358E+03    0.18169E-02   -0.10365E-02  8240   0.124E+00    0.138E+00
DAV:  10    -0.357031764461E+03    0.20839E-02   -0.41179E-03  7856   0.722E-01    0.123E+00
DAV:  11    -0.357030116647E+03    0.16478E-02   -0.19218E-03  8280   0.462E-01    0.100E+00
DAV:  12    -0.357029437872E+03    0.67878E-03   -0.12661E-03  8448   0.255E-01    0.799E-01
DAV:  13    -0.357029328532E+03    0.10934E-03   -0.61232E-04  7152   0.167E-01    0.682E-01
DAV:  14    -0.357029133827E+03    0.19470E-03   -0.10869E-04  7104   0.967E-02    0.579E-01
DAV:  15    -0.357028792013E+03    0.34181E-03   -0.32014E-04  6848   0.192E-01    0.366E-01
DAV:  16    -0.357028719788E+03    0.72225E-04   -0.25791E-04  7072   0.105E-01    0.267E-01
DAV:  17    -0.357028777980E+03   -0.58193E-04   -0.76447E-05  5648   0.928E-02    0.340E-01
DAV:  18    -0.357028747915E+03    0.30065E-04   -0.12030E-05  4912   0.450E-02    0.311E-01
DAV:  19    -0.357028650179E+03    0.97736E-04   -0.12050E-04  6600   0.137E-01    0.128E-01
DAV:  20    -0.357028632232E+03    0.17947E-04   -0.10198E-04  6896   0.917E-02    0.406E-02
DAV:  21    -0.357028634509E+03   -0.22774E-05   -0.35129E-05  7016   0.404E-02    0.402E-02
DAV:  22    -0.357028634580E+03   -0.70326E-07   -0.25368E-06  3576   0.207E-02
```

For each point the next listing has VASP's last cycle, its energy in eV and its stress, and then the largest force. The stress is in kbar, in the order xx, yy, zz, xy, yz, zx, and is positive in compression. Below, stresses are multiplied by −0.1, to be in GPa and positive in tension, and are put in the order xx, yy, zz, yz, xz, xy.

```
point 1
DAV:  22    -0.357028634580E+03   -0.70326E-07   -0.25368E-06  3576   0.207E-02
   1 F= -.35702863E+03 E0= -.35702863E+03  d E =-.160565E-61
  in kB      -3.29935    -3.93988    -2.86748     0.04297    -0.18861    -0.29742
  largest force 58.5 meV/Å
point 2
DAV:  17    -0.356989984139E+03   -0.11088E-05   -0.14362E-06  3392   0.239E-02
   1 F= -.35698998E+03 E0= -.35698998E+03  d E =-.621657E-27
  in kB     -18.14177   -17.80006   -17.78527     0.06392    -0.10173    -0.21380
  largest force 61.8 meV/Å
point 3
DAV:  20    -0.357030614562E+03    0.27474E-07   -0.86170E-06  5336   0.346E-02
   1 F= -.35703061E+03 E0= -.35703061E+03  d E =-.462112E-24
  in kB      -3.03542    -3.28262    -3.15585    -0.04479     0.00937     0.07776
  largest force 42.4 meV/Å
point 4
DAV:  17    -0.357030775661E+03    0.75632E-06   -0.32461E-06  3800   0.232E-02
   1 F= -.35703078E+03 E0= -.35703078E+03  d E =-.331020E-15
  in kB      -3.88862    -3.70484    -3.93233    -0.00712     0.06740     0.01893
  largest force 34.5 meV/Å
point 5
DAV:  13    -0.357031096915E+03    0.95904E-06   -0.14879E-05  5168   0.341E-02
   1 F= -.35703110E+03 E0= -.35703110E+03  d E =-.449514E-11
  in kB      -3.96379    -3.86982    -3.90435     0.03979     0.00985    -0.00441
  largest force 32.1 meV/Å
point 6
DAV:  18    -0.357028460840E+03   -0.63998E-06   -0.34240E-06  3752   0.203E-02
   1 F= -.35702846E+03 E0= -.35702846E+03  d E =-.149344E-20
  in kB      -2.87170    -3.15584    -2.70846     0.08729    -0.21028    -0.09094
  largest force 67.5 meV/Å
point 7
DAV:  15    -0.357031003910E+03   -0.75586E-06   -0.64235E-06  4816   0.262E-02
   1 F= -.35703100E+03 E0= -.35703100E+03  d E =-.200727E-13
  in kB      -3.29472    -3.34935    -3.25457    -0.00530    -0.01570    -0.01275
  largest force 34.0 meV/Å
point 8
DAV:  12    -0.357031061728E+03    0.11914E-05   -0.92592E-06  5168   0.365E-02
   1 F= -.35703106E+03 E0= -.35703106E+03  d E =-.282407E-53
  in kB      -3.31740    -3.30608    -3.31169     0.00829    -0.01436    -0.00930
  largest force 11.0 meV/Å
point 9
DAV:   5    -0.357031061621E+03   -0.18601E-07   -0.52929E-07  2896   0.139E-02
   1 F= -.35703106E+03 E0= -.35703106E+03  d E =-.948240E-56
  in kB      -3.31850    -3.31722    -3.31180     0.00498    -0.01331    -0.00581
  largest force 11.2 meV/Å
point 10
DAV:  14    -0.357031012232E+03    0.14213E-05   -0.39728E-06  3912   0.274E-02
   1 F= -.35703101E+03 E0= -.35703101E+03  d E =-.946291E-62
  in kB      -3.26004    -3.40050    -3.24610    -0.04824     0.05517     0.04780
  largest force 9.8 meV/Å
point 11
DAV:  17    -0.357030316823E+03    0.25309E-06   -0.11529E-06  3216   0.169E-02
   1 F= -.35703032E+03 E0= -.35703032E+03  d E =-.126099E-66
  in kB      -3.07761    -3.39662    -3.02382    -0.08151     0.20559     0.17353
  largest force 35.8 meV/Å
point 12
DAV:  16    -0.357030962493E+03   -0.43742E-06   -0.52236E-06  3776   0.223E-02
   1 F= -.35703096E+03 E0= -.35703096E+03  d E =-.165815E-66
  in kB      -3.25501    -3.39885    -3.22424    -0.02037     0.06803     0.05340
  largest force 4.3 meV/Å
point 13
DAV:  14    -0.357030988961E+03   -0.73374E-07   -0.53027E-07  2600   0.150E-02
   1 F= -.35703099E+03 E0= -.35703099E+03  d E =-.843604E-65
  in kB      -3.24835    -3.38064    -3.21776    -0.03060     0.06129     0.04749
  largest force 30.9 meV/Å
point 14
DAV:  14    -0.357030995198E+03    0.49247E-07   -0.80390E-07  2672   0.167E-02
   1 F= -.35703100E+03 E0= -.35703100E+03  d E =-.970120E-65
  in kB      -3.30131    -3.32160    -3.22308     0.01766     0.04190     0.02879
  largest force 19.5 meV/Å
point 15
DAV:  14    -0.357031014916E+03   -0.10324E-06   -0.63854E-07  2912   0.173E-02
   1 F= -.35703101E+03 E0= -.35703101E+03  d E =-.110384E-64
  in kB      -3.25970    -3.22765    -3.23574     0.02483     0.02614    -0.00518
  largest force 20.3 meV/Å
point 16
DAV:  14    -0.357031012973E+03    0.47585E-06   -0.71674E-06  3960   0.330E-02
   1 F= -.35703101E+03 E0= -.35703101E+03  d E =-.656380E-64
  in kB      -3.27757    -3.26284    -3.40715    -0.03216     0.01264    -0.05285
  largest force 46.2 meV/Å
point 17
DAV:  14    -0.357031079129E+03    0.66228E-06   -0.10600E-06  2992   0.263E-02
   1 F= -.35703108E+03 E0= -.35703108E+03  d E =-.576151E-64
  in kB      -3.21871    -3.30791    -3.28776    -0.03529     0.02783    -0.00390
  largest force 15.2 meV/Å
point 18
DAV:  15    -0.357030872980E+03   -0.12523E-06   -0.12023E-05  4824   0.298E-02
   1 F= -.35703087E+03 E0= -.35703087E+03  d E =-.605743E-66
  in kB      -3.37580    -3.20480    -3.22442     0.05674     0.00436    -0.01296
  largest force 31.3 meV/Å
point 19
DAV:  14    -0.357031085352E+03    0.10416E-05   -0.13506E-06  3016   0.224E-02
   1 F= -.35703109E+03 E0= -.35703109E+03  d E =-.170999E-64
  in kB      -3.37028    -3.32322    -3.33557    -0.02152     0.03140    -0.01497
  largest force 16.6 meV/Å
point 20
DAV:  14    -0.357031109228E+03   -0.30705E-07   -0.66282E-07  2576   0.140E-02
   1 F= -.35703111E+03 E0= -.35703111E+03  d E =-.258216E-64
  in kB      -3.34808    -3.32143    -3.34248    -0.00834     0.00404    -0.01494
  largest force 8.5 meV/Å
point 21
DAV:  14    -0.357031105063E+03    0.89967E-08   -0.43383E-07  2576   0.148E-02
   1 F= -.35703111E+03 E0= -.35703111E+03  d E =-.280038E-64
  in kB      -3.34026    -3.31570    -3.35655    -0.01395     0.02867    -0.02043
  largest force 4.3 meV/Å
point 22
DAV:  14    -0.357030761243E+03    0.98149E-07   -0.31045E-06  3808   0.259E-02
   1 F= -.35703076E+03 E0= -.35703076E+03  d E =-.109374E-63
  in kB      -3.00387    -2.97394    -3.13429    -0.04688     0.17900    -0.08764
  largest force 16.2 meV/Å
point 23
DAV:  14    -0.357031073855E+03   -0.18616E-06   -0.16015E-06  3016   0.273E-02
   1 F= -.35703107E+03 E0= -.35703107E+03  d E =-.330466E-64
  in kB      -3.06581    -3.02820    -3.06535    -0.01930     0.05554    -0.02849
  largest force 39.0 meV/Å
point 24
DAV:  14    -0.357031099159E+03   -0.35539E-07   -0.71674E-07  2640   0.169E-02
   1 F= -.35703110E+03 E0= -.35703110E+03  d E =-.327241E-64
  in kB      -3.29814    -3.25571    -3.29910    -0.01716     0.03572    -0.03269
  largest force 6.7 meV/Å
point 25
DAV:  14    -0.357031100791E+03    0.96610E-07   -0.46761E-07  2576   0.144E-02
   1 F= -.35703110E+03 E0= -.35703110E+03  d E =-.379103E-64
  in kB      -3.33185    -3.32289    -3.35551    -0.03824     0.04106    -0.01421
  largest force 9.2 meV/Å
point 26
DAV:  14    -0.357030935144E+03   -0.63022E-06   -0.13384E-05  4648   0.326E-02
   1 F= -.35703094E+03 E0= -.35703094E+03  d E =-.155270E-63
  in kB      -3.21912    -3.30142    -3.35251    -0.09931     0.00795     0.00672
  largest force 25.2 meV/Å
point 27
DAV:  15    -0.357031104062E+03   -0.19768E-06   -0.64672E-06  3840   0.295E-02
   1 F= -.35703110E+03 E0= -.35703110E+03  d E =-.284412E-64
  in kB      -3.23460    -3.21237    -3.25118    -0.01286     0.02893    -0.02100
  largest force 28.2 meV/Å
point 28
DAV:  14    -0.357031104875E+03   -0.21235E-07   -0.20601E-07  2576   0.917E-03
   1 F= -.35703110E+03 E0= -.35703110E+03  d E =-.283993E-64
  in kB      -3.33112    -3.30780    -3.34623    -0.01377     0.02848    -0.02334
  largest force 4.8 meV/Å
```

The last point's cell, and its atoms' positions in Å and forces in eV/Å, follow. The atoms are in the order 3 Li, 12 O, 2 Na, 2 S, 3 Cu, 2 Ag, 2 In and 4 Sn.

```
  volume of cell :      422.47
      direct lattice vectors                 reciprocal lattice vectors
     5.364080102 -0.000947280 -0.000725060     0.186426677  0.005840724  0.002888326
    -0.280991491  8.966680584  0.004293916     0.000025355  0.111504718  0.041903749
    -0.032662519 -3.300273148  8.781955438     0.000015379 -0.000054038  0.113849606

 POSITION                                       TOTAL-FORCE (eV/Angst)
 -----------------------------------------------------------------------------------
      4.52204     -1.10064      4.68766         0.000928      0.000337      0.001170
      4.40986      1.37442      5.91317        -0.000323      0.000736      0.000447
      1.69923      0.34219      0.38118         0.000195      0.000188     -0.000267
     -0.03344     -1.67543      6.34760        -0.000694      0.000261      0.000154
      2.54664     -1.12799      4.71613        -0.000368     -0.000086     -0.000075
      2.63887     -2.22654      7.63256        -0.000363     -0.000197      0.000055
      0.75771      0.02325      8.31390        -0.000782     -0.000063     -0.000526
      0.98031      0.99204      5.56562        -0.000355      0.000818     -0.000570
      3.38003      0.35962      7.15555        -0.000307      0.000233     -0.000567
      2.74622      0.16066      1.97384        -0.000344      0.000433     -0.000086
      5.21546      0.75214      0.52216        -0.000362     -0.000023     -0.000562
      0.00396     -0.33485      3.18060        -0.000794      0.000345     -0.000027
      0.83385      2.28470      2.83729        -0.000193      0.000451     -0.000419
      3.67819      2.87154      1.21358         0.000065      0.000255      0.000096
      3.46480      1.74523      4.12476        -0.000232      0.000167     -0.000181
      1.70408      2.20131      7.56857        -0.000642      0.000561      0.000128
      4.12286      7.52334      1.12169        -0.000542      0.000554     -0.000029
      1.32909      5.92073      1.64537        -0.000826      0.000175      0.000008
      4.21291      3.63862      7.13111         0.000219      0.000667     -0.000216
      3.55916      3.62003      4.87963         0.000162      0.000866     -0.000013
      2.48511      5.03071      6.62846         0.000697      0.000343     -0.000173
     -0.12297      5.36557      6.01079         0.001942     -0.000342     -0.001490
      0.94851      3.41746      4.94603         0.003044     -0.002231      0.003003
      4.80486      5.27121      3.26304         0.001515      0.000429      0.000951
      2.24170      5.75699      4.10866         0.000773     -0.000106      0.000191
      1.72086      3.51276      1.39002        -0.000922     -0.000900      0.000230
      1.73104     -0.67031      6.59010        -0.000632     -0.001156      0.000074
      4.37283     -1.12510      8.12494        -0.000806     -0.001488     -0.001313
      4.42040      1.28365      2.34584         0.000284     -0.001045     -0.000219
      1.76249      0.53405      3.70027        -0.000338     -0.000183      0.000228
 -----------------------------------------------------------------------------------
    total drift:                                0.009246     -0.001204     -0.029018
```

This is the unstrained structure of polymorph F1. Reduced by its symmetry, with the conventional cell in Å and degrees and one atom of each site, it is:

```
P1; a 5.364, b 8.971, c 9.382, α 110.6, β 90.2, γ 91.8
Na 0.352 0.563 0.862
Na 0.816 0.886 0.127
Li 0.850 0.074 0.534
Li 0.847 0.401 0.673
Li 0.320 0.054 0.043
In 0.463 0.814 0.467
In 0.345 0.450 0.158
Cu 0.699 0.608 0.555
Cu 0.512 0.839 0.754
Cu 0.026 0.850 0.684
Ag 0.211 0.588 0.563
Ag 0.936 0.725 0.371
Sn 0.338 0.201 0.750
Sn 0.832 0.215 0.925
Sn 0.838 0.242 0.267
Sn 0.342 0.215 0.421
S 0.287 0.729 0.187
S 0.827 0.705 0.812
O 0.002 0.079 0.723
O 0.482 0.072 0.537
O 0.501 0.072 0.869
O 0.165 0.351 0.947
O 0.205 0.344 0.634
O 0.653 0.340 0.815
O 0.519 0.101 0.225
O 0.978 0.106 0.059
O 0.008 0.096 0.362
O 0.177 0.374 0.323
O 0.706 0.371 0.138
O 0.668 0.368 0.470
Na has 6 S/O at 2.42–3.26 Å; Li has 3 or 4 S/O at 1.89–2.58 Å; In has 2 or 4 S/O at 2.07–2.63 Å; Cu has 2 S/O at 1.97–2.34 Å; Ag has 1 or 3 S/O at 2.40–3.04 Å; Sn has 6 O at 2.02–2.16 Å; Cu–Cu contacts of 2.49 Å; Cu–Ag contacts of 2.47–2.63 Å.
```

Tensors and directions refer to the frame that has x along a and y in the plane of a and b. In it the conventional cell's vectors, in Å, are:

```
a = 5.3641 -0.0009 -0.0007
b = -0.2810 8.9667 0.0043
c = -0.0327 -3.3003 8.7820
```

### The strained cells

Hooke's law in Voigt's notation is σ = C ε, where the indices 1 to 6 stand for xx, yy, zz, yz, xz and xy, and a shear is the engineering strain, twice the tensor's entry. The symmetry of this cell leaves 21 independent constants. Each strain gives six stresses, and 6 strains fix them all. Each is taken with both signs, and half the difference of the two stresses is used, which cancels the stress at rest and the term of second order. In each run the first point has the atoms carried along by the strain, and the later ones relax them at a fixed cell. The last geometry is calculated again, from its own orbitals, since the stress settles later than the energy. The forces' change between such repeats is their noise, and can take them a little over the limit.

Strain 1 is ε₁ = 1%.

```
point 1
DAV:  37    -0.357003543370E+03   -0.62801E-06   -0.16561E-06  2936   0.203E-02
   1 F= -.35700354E+03 E0= -.35700354E+03  d E =-.365596E-59
  in kB     -25.27615   -10.34928   -11.15998    -0.32886     0.64488     0.05511
  largest force 160.8 meV/Å
point 2
DAV:  15    -0.357011423130E+03   -0.18089E-06   -0.44694E-06  3960   0.250E-02
   1 F= -.35701142E+03 E0= -.35701142E+03  d E =-.289276E-66
  in kB     -18.97146    -6.97556    -9.20554     0.38500     1.08044     0.31804
  largest force 22.7 meV/Å
point 3
DAV:  16    -0.357011267767E+03    0.21611E-06   -0.17772E-06  3496   0.198E-02
   1 F= -.35701127E+03 E0= -.35701127E+03  d E =-.409618E-63
  in kB     -18.57445    -7.15063    -9.01837     0.42077     1.21345     0.50532
  largest force 26.5 meV/Å
point 4
DAV:  14    -0.357011567495E+03   -0.46295E-06   -0.10543E-05  5416   0.308E-02
   1 F= -.35701157E+03 E0= -.35701157E+03  d E =-.147283E-60
  in kB     -19.03473    -7.16145    -9.17560     0.42419     1.09626     0.39202
  largest force 41.6 meV/Å
point 5
DAV:  14    -0.357011420038E+03    0.25729E-06   -0.11385E-06  3024   0.283E-02
   1 F= -.35701142E+03 E0= -.35701142E+03  d E =-.730942E-59
  in kB     -19.33385    -7.52393    -9.35210     0.50404     1.03763     0.41680
  largest force 25.9 meV/Å
point 6
DAV:  14    -0.357011591622E+03    0.38615E-06   -0.80010E-07  2928   0.201E-02
   1 F= -.35701159E+03 E0= -.35701159E+03  d E =-.924464E-59
  in kB     -19.18791    -7.31943    -9.32889     0.40994     1.08292     0.38645
  largest force 14.4 meV/Å
point 7
DAV:  14    -0.357011594251E+03    0.13474E-06   -0.97474E-07  2584   0.203E-02
   1 F= -.35701159E+03 E0= -.35701159E+03  d E =-.105637E-57
  in kB     -19.22524    -7.37382    -9.34447     0.43773     1.02374     0.38062
  largest force 28.6 meV/Å
point 8
DAV:  14    -0.357011602246E+03    0.71243E-07   -0.88610E-07  2576   0.170E-02
   1 F= -.35701160E+03 E0= -.35701160E+03  d E =-.606130E-58
  in kB     -19.26794    -7.41605    -9.36585     0.42024     1.06155     0.40068
  largest force 18.3 meV/Å
point 9
DAV:  14    -0.357011618683E+03    0.14144E-07   -0.79759E-07  2656   0.180E-02
   1 F= -.35701162E+03 E0= -.35701162E+03  d E =-.695045E-58
  in kB     -19.24738    -7.44335    -9.35189     0.45117     1.03581     0.39926
  largest force 18.6 meV/Å
point 10
DAV:  15    -0.357010967742E+03   -0.50371E-06   -0.62792E-06  4416   0.255E-02
   1 F= -.35701097E+03 E0= -.35701097E+03  d E =-.864174E-58
  in kB     -19.24603    -7.66224    -9.33515     0.54800     0.90996     0.42924
  largest force 25.6 meV/Å
point 11
DAV:  16    -0.357011595376E+03   -0.26777E-06   -0.17741E-06  3088   0.239E-02
   1 F= -.35701160E+03 E0= -.35701160E+03  d E =-.162761E-57
  in kB     -19.18210    -7.41429    -9.24707     0.47348     1.01842     0.41609
  largest force 35.3 meV/Å
point 12
DAV:  14    -0.357011622074E+03   -0.64188E-07   -0.78769E-07  2680   0.183E-02
   1 F= -.35701162E+03 E0= -.35701162E+03  d E =-.240952E-57
  in kB     -19.26222    -7.48347    -9.33856     0.47319     1.00716     0.40508
  largest force 14.0 meV/Å
point 13
DAV:  14    -0.357011611929E+03   -0.45042E-06   -0.22298E-06  2792   0.177E-02
   1 F= -.35701161E+03 E0= -.35701161E+03  d E =-.134567E-57
  in kB     -19.27382    -7.49784    -9.37461     0.48329     1.01109     0.39530
  largest force 27.4 meV/Å
point 14
DAV:  15    -0.357011051799E+03   -0.12205E-05   -0.75960E-06  4320   0.241E-02
   1 F= -.35701105E+03 E0= -.35701105E+03  d E =-.362967E-59
  in kB     -19.27516    -7.50556    -9.39385     0.47567     1.04538     0.37280
  largest force 70.8 meV/Å
point 15
DAV:  15    -0.357011571855E+03    0.30802E-06   -0.96789E-06  4392   0.279E-02
   1 F= -.35701157E+03 E0= -.35701157E+03  d E =-.474112E-58
  in kB     -19.20054    -7.44075    -9.25484     0.46749     1.03994     0.40445
  largest force 15.0 meV/Å
point 16
DAV:  14    -0.357011443297E+03   -0.15383E-06   -0.10452E-06  2888   0.211E-02
   1 F= -.35701144E+03 E0= -.35701144E+03  d E =-.215490E-58
  in kB     -19.31125    -7.47178    -9.31201     0.48767     1.06284     0.39945
  largest force 7.6 meV/Å
point 17
DAV:  14    -0.357011514893E+03    0.76201E-07   -0.67306E-07  2584   0.165E-02
   1 F= -.35701151E+03 E0= -.35701151E+03  d E =-.324753E-58
  in kB     -19.30600    -7.51384    -9.32656     0.45654     1.06278     0.41042
  largest force 36.4 meV/Å
point 18
DAV:  14    -0.357011570708E+03    0.11281E-05   -0.17329E-06  2688   0.234E-02
   1 F= -.35701157E+03 E0= -.35701157E+03  d E =-.607220E-58
  in kB     -19.33734    -7.53723    -9.36738     0.46999     1.04993     0.40444
  largest force 9.7 meV/Å
point 19
DAV:  14    -0.357011569991E+03   -0.13319E-07   -0.13431E-07  2552   0.606E-03
   1 F= -.35701157E+03 E0= -.35701157E+03  d E =-.588613E-58
  in kB     -19.31518    -7.51104    -9.34229     0.47371     1.04985     0.40492
  largest force 23.2 meV/Å
point 20
DAV:  14    -0.357011570333E+03   -0.76679E-06   -0.76273E-07  3630   0.176E-02
   1 F= -.35701157E+03 E0= -.35701157E+03  d E =-.349497E-20
  in kB     -19.31346    -7.50715    -9.33724     0.47384     1.04866     0.40492
  largest force 15.8 meV/Å
point 21
DAV:  14    -0.357011570204E+03   -0.56207E-08   -0.98685E-08  2940   0.650E-03
   1 F= -.35701157E+03 E0= -.35701157E+03  d E =-.183549E-52
  in kB     -19.30681    -7.50357    -9.33381     0.47473     1.04983     0.40497
  largest force 12.8 meV/Å
```

The last point's cell, positions and forces are:

```
  volume of cell :      426.69
      direct lattice vectors                 reciprocal lattice vectors
     5.417720900 -0.000947300 -0.000725100     0.184580868  0.005840724  0.002888325
    -0.283801400  8.966680600  0.004293900     0.000025105  0.111504718  0.041903749
    -0.032989100 -3.300273100  8.781955400     0.000015228 -0.000054038  0.113849606

 POSITION                                       TOTAL-FORCE (eV/Angst)
 -----------------------------------------------------------------------------------
      4.56011     -1.09858      4.68768         0.003138      0.003916     -0.000281
      4.45998      1.37071      5.91077         0.000827     -0.005403     -0.003001
      1.71241      0.35043      0.38595         0.000353     -0.001094      0.002445
     -0.02718     -1.67212      6.34761        -0.000490     -0.000736      0.000252
      2.56542     -1.12795      4.71297        -0.000854     -0.000762      0.000683
      2.67029     -2.22716      7.63116        -0.000600     -0.000192      0.001026
      0.76570      0.01515      8.31248        -0.000380     -0.000004      0.001055
      0.99897      0.99294      5.56714         0.000205     -0.001039      0.000791
      3.41097      0.35164      7.14782        -0.000864      0.000069      0.001168
      2.77685      0.16636      1.97724        -0.000824     -0.000238      0.000876
      5.26326      0.75715      0.52413        -0.000505      0.000009      0.000687
      0.00690     -0.32608      3.18433        -0.000883     -0.000834      0.000304
      0.83563      2.28421      2.83701        -0.001025      0.000236      0.001356
      3.70612      2.86568      1.20842        -0.000923      0.000038      0.000826
      3.49435      1.74598      4.12215        -0.000853      0.000157      0.000226
      1.73545      2.19866      7.56632        -0.001415      0.000063     -0.000582
      4.16431      7.52754      1.11867         0.000185     -0.000475     -0.000000
      1.33675      5.90658      1.64929        -0.001026     -0.000385      0.000582
      4.24669      3.63828      7.12626        -0.000228     -0.000638      0.000500
      3.59065      3.61862      4.87923        -0.000901     -0.000179      0.001195
      2.51154      5.03316      6.62092         0.000288      0.000019      0.001789
     -0.13688      5.36336      6.02723         0.000803      0.000164      0.000598
      0.96302      3.42938      4.95189         0.001104      0.008975     -0.009109
      4.86193      5.27910      3.28252         0.003609     -0.006697     -0.005499
      2.27909      5.75568      4.09586         0.000960      0.001285      0.001092
      1.74134      3.49812      1.38668         0.000591     -0.000875      0.000185
      1.74893     -0.67535      6.59085         0.000363      0.001197     -0.000589
      4.41635     -1.12399      8.11999         0.000518      0.001254      0.000059
      4.46199      1.28564      2.34994        -0.000525      0.001345      0.000688
      1.77709      0.53822      3.69760        -0.000649      0.000825      0.000676
 -----------------------------------------------------------------------------------
    total drift:                                0.008747     -0.003500     -0.029636
```

Strain 1 reversed is ε₁ = −1%.

```
point 1
DAV:  27    -0.356998605441E+03   -0.27347E-06   -0.23617E-06  3176   0.235E-02
   1 F= -.35699861E+03 E0= -.35699861E+03  d E =-.913268E-22
  in kB      20.26895     4.32461     4.96724     0.54571    -0.58487    -0.03158
  largest force 184.4 meV/Å
point 2
DAV:  14    -0.357007277230E+03   -0.18395E-06   -0.42382E-06  3936   0.229E-02
   1 F= -.35700728E+03 E0= -.35700728E+03  d E =-.764706E-14
  in kB      13.16593     0.72850     2.88121    -0.33453    -1.25331    -0.41592
  largest force 27.2 meV/Å
point 3
DAV:  14    -0.357007375116E+03   -0.12604E-06   -0.10626E-05  4504   0.381E-02
   1 F= -.35700738E+03 E0= -.35700738E+03  d E =-.977720E-11
  in kB      13.13706     0.95115     2.95805    -0.46701    -1.34446    -0.55502
  largest force 28.9 meV/Å
point 4
DAV:  17    -0.357007056356E+03    0.83228E-06   -0.11524E-06  2952   0.211E-02
   1 F= -.35700706E+03 E0= -.35700706E+03  d E =-.469124E-53
  in kB      13.06177     1.07207     2.94788    -0.45668    -1.57235    -0.65997
  largest force 23.2 meV/Å
point 5
DAV:  14    -0.357007470528E+03    0.33641E-06   -0.35567E-06  3928   0.266E-02
   1 F= -.35700747E+03 E0= -.35700747E+03  d E =-.657112E-55
  in kB      13.33395     1.09206     3.06435    -0.42773    -1.39760    -0.53519
  largest force 12.6 meV/Å
point 6
DAV:  14    -0.357007503161E+03    0.57629E-07   -0.12391E-06  2776   0.195E-02
   1 F= -.35700750E+03 E0= -.35700750E+03  d E =-.158413E-56
  in kB      13.41079     1.07895     3.10852    -0.41137    -1.41183    -0.53695
  largest force 35.2 meV/Å
point 7
DAV:  15    -0.357007444855E+03    0.23080E-06   -0.75122E-07  2896   0.164E-02
   1 F= -.35700744E+03 E0= -.35700744E+03  d E =-.155661E-57
  in kB      13.50214     1.05717     3.16004    -0.37539    -1.39348    -0.51458
  largest force 11.0 meV/Å
point 8
DAV:  14    -0.357007292063E+03   -0.16149E-06   -0.79098E-07  2912   0.163E-02
   1 F= -.35700729E+03 E0= -.35700729E+03  d E =-.189238E-58
  in kB      13.21418     0.95998     3.01090    -0.42043    -1.31645    -0.52600
  largest force 34.2 meV/Å
point 9
DAV:  14    -0.357007505144E+03    0.75546E-07   -0.94227E-07  2912   0.153E-02
   1 F= -.35700751E+03 E0= -.35700751E+03  d E =-.863163E-59
  in kB      13.32361     0.95912     3.06692    -0.41379    -1.35595    -0.52027
  largest force 39.9 meV/Å
point 10
DAV:  14    -0.357007455731E+03   -0.25454E-06   -0.87161E-07  2680   0.195E-02
   1 F= -.35700746E+03 E0= -.35700746E+03  d E =-.305940E-59
  in kB      13.17425     0.85188     3.01317    -0.46758    -1.33249    -0.52013
  largest force 32.7 meV/Å
point 11
DAV:  14    -0.357007513067E+03    0.11663E-06   -0.43302E-07  2712   0.122E-02
   1 F= -.35700751E+03 E0= -.35700751E+03  d E =-.952365E-60
  in kB      13.36419     0.95354     3.07256    -0.40468    -1.35075    -0.51326
  largest force 8.8 meV/Å
point 12
DAV:  14    -0.357007519474E+03   -0.64949E-07   -0.51053E-07  2576   0.125E-02
   1 F= -.35700752E+03 E0= -.35700752E+03  d E =-.372395E-60
  in kB      13.32825     0.93382     3.05187    -0.41082    -1.37954    -0.50477
  largest force 17.4 meV/Å
point 13
DAV:  14    -0.357006826697E+03    0.23294E-06   -0.12139E-06  3072   0.223E-02
   1 F= -.35700683E+03 E0= -.35700683E+03  d E =-.289832E-61
  in kB      13.35824     1.14318     3.17947    -0.40199    -1.54922    -0.46163
  largest force 37.6 meV/Å
point 14
DAV:  14    -0.357007503940E+03    0.46053E-06   -0.22633E-06  3264   0.251E-02
   1 F= -.35700750E+03 E0= -.35700750E+03  d E =-.203740E-60
  in kB      13.28265     0.96143     3.04262    -0.39745    -1.40342    -0.50813
  largest force 23.0 meV/Å
point 15
DAV:  14    -0.357007523592E+03   -0.84536E-07   -0.50714E-07  2584   0.138E-02
   1 F= -.35700752E+03 E0= -.35700752E+03  d E =-.169964E-60
  in kB      13.29014     0.96176     3.04372    -0.41681    -1.37375    -0.51595
  largest force 7.9 meV/Å
point 16
DAV:  14    -0.357007492700E+03   -0.14285E-06   -0.53733E-07  2672   0.106E-02
   1 F= -.35700749E+03 E0= -.35700749E+03  d E =-.887742E-61
  in kB      13.34337     0.99634     3.07516    -0.47390    -1.34005    -0.50945
  largest force 11.9 meV/Å
point 17
DAV:  14    -0.357007452319E+03    0.25679E-06   -0.86035E-07  2624   0.228E-02
   1 F= -.35700745E+03 E0= -.35700745E+03  d E =-.781490E-61
  in kB      13.36603     1.03373     3.07036    -0.48853    -1.32025    -0.50854
  largest force 33.1 meV/Å
point 18
DAV:  14    -0.357007513190E+03    0.29053E-07   -0.79982E-07  2624   0.163E-02
   1 F= -.35700751E+03 E0= -.35700751E+03  d E =-.127917E-60
  in kB      13.36769     0.99506     3.05276    -0.42726    -1.35816    -0.51020
  largest force 26.6 meV/Å
point 19
DAV:  14    -0.357007523581E+03    0.61184E-07   -0.77359E-07  2600   0.200E-02
   1 F= -.35700752E+03 E0= -.35700752E+03  d E =-.113723E-60
  in kB      13.31186     0.98322     3.06500    -0.41681    -1.37604    -0.51381
  largest force 15.3 meV/Å
point 20
DAV:  14    -0.357007523917E+03   -0.90549E-08   -0.80242E-08  2576   0.559E-03
   1 F= -.35700752E+03 E0= -.35700752E+03  d E =-.106298E-60
  in kB      13.28708     0.95895     3.04172    -0.41753    -1.37584    -0.51545
  largest force 3.9 meV/Å
```

The last point's cell, positions and forces are:

```
  volume of cell :      418.24
      direct lattice vectors                 reciprocal lattice vectors
     5.310439300 -0.000947300 -0.000725100     0.188309775  0.005840725  0.002888326
    -0.278181600  8.966680600  0.004293900     0.000025612  0.111504718  0.041903749
    -0.032335900 -3.300273100  8.781955400     0.000015536 -0.000054038  0.113849606

 POSITION                                       TOTAL-FORCE (eV/Angst)
 -----------------------------------------------------------------------------------
      4.48072     -1.10070      4.68760         0.000819      0.001074     -0.003687
      4.35857      1.37892      5.91615         0.001025     -0.000486      0.001030
      1.68812      0.33235      0.37186        -0.000460     -0.000032      0.000729
     -0.04057     -1.67694      6.34570        -0.000068      0.000485     -0.000734
      2.52549     -1.12858      4.71747         0.000459      0.000398      0.000130
      2.60717     -2.22548      7.63114        -0.000055      0.000191      0.000144
      0.75077      0.03101      8.31497         0.000117      0.000410     -0.000879
      0.96281      0.99286      5.56360         0.000922      0.000123      0.000143
      3.34965      0.36771      7.16216        -0.000263      0.000221     -0.000019
      2.71468      0.15647      1.96838         0.000223     -0.000168      0.000665
      5.16758      0.74685      0.51853         0.000036     -0.000047      0.000492
     -0.00006     -0.34329      3.17638         0.000233      0.000064      0.000026
      0.83181      2.28582      2.83846         0.000405     -0.000728     -0.001521
      3.65096      2.87814      1.21745        -0.000475     -0.000379     -0.000519
      3.43595      1.74408      4.12640        -0.000145     -0.000309     -0.000040
      1.68020      2.20490      7.58224        -0.001547      0.000617     -0.000057
      4.08138      7.51956      1.12607        -0.000023     -0.000354      0.000575
      1.32272      5.93377      1.64256         0.000057     -0.000359      0.000193
      4.17944      3.63943      7.13670        -0.000596      0.000081     -0.000302
      3.52711      3.61994      4.87891         0.001681      0.000734      0.000983
      2.45956      5.02887      6.63465         0.000311     -0.001096     -0.000072
     -0.11737      5.37002      5.98985         0.000967     -0.001807     -0.000972
      0.93581      3.40200      4.95304         0.001246      0.001882      0.002199
      4.74965      5.25993      3.24593        -0.000916      0.000584     -0.000998
      2.20466      5.75626      4.12146        -0.000794      0.000515     -0.000138
      1.69970      3.52559      1.39409         0.000817     -0.000387     -0.000529
      1.71287     -0.66412      6.58785        -0.000873     -0.001036      0.000732
      4.32933     -1.12626      8.12869        -0.000650     -0.000113      0.000722
      4.37912      1.28202      2.34026        -0.001685      0.000459      0.000570
      1.74746      0.53022      3.70159        -0.000767     -0.000538      0.001132
 -----------------------------------------------------------------------------------
    total drift:                                0.005233      0.007891     -0.012605
```

Strain 2 is ε₂ = 1%.

```
point 1
DAV:  18    -0.357004109087E+03    0.13665E-05   -0.64698E-06  4368   0.294E-02
   1 F= -.35700411E+03 E0= -.35700411E+03  d E =-.129506E-11
  in kB     -10.27092   -24.14212   -10.85100     0.81802    -0.28031    -0.01939
  largest force 188.7 meV/Å
point 2
DAV:  16    -0.357018223656E+03    0.14571E-05   -0.95207E-06  4808   0.304E-02
   1 F= -.35701822E+03 E0= -.35701822E+03  d E =-.127865E-62
  in kB      -7.08644   -12.85064    -7.88689     0.08028    -0.71985     0.32644
  largest force 18.8 meV/Å
point 3
DAV:  12    -0.357018275693E+03   -0.23863E-06   -0.38217E-06  3328   0.236E-02
   1 F= -.35701828E+03 E0= -.35701828E+03  d E =-.401417E-57
  in kB      -7.20353   -13.13038    -8.10389    -0.06997    -0.81627     0.24581
  largest force 25.2 meV/Å
point 4
DAV:  14    -0.357018355995E+03   -0.38539E-06   -0.54016E-06  3952   0.255E-02
   1 F= -.35701836E+03 E0= -.35701836E+03  d E =-.785986E-55
  in kB      -7.29220   -13.21613    -8.19342    -0.02512    -0.78138     0.17241
  largest force 17.8 meV/Å
point 5
DAV:  15    -0.357017621235E+03   -0.75339E-07   -0.40981E-06  4072   0.236E-02
   1 F= -.35701762E+03 E0= -.35701762E+03  d E =-.166821E-55
  in kB      -7.55966   -13.38004    -8.39986     0.12196    -0.87893     0.14205
  largest force 34.6 meV/Å
point 6
DAV:  14    -0.357018363417E+03    0.13768E-05   -0.10575E-05  4608   0.360E-02
   1 F= -.35701836E+03 E0= -.35701836E+03  d E =-.125123E-53
  in kB      -7.41665   -13.20098    -8.29166    -0.01818    -0.80459     0.17105
  largest force 30.0 meV/Å
point 7
DAV:  14    -0.357018227005E+03    0.13834E-05   -0.51754E-06  3936   0.303E-02
   1 F= -.35701823E+03 E0= -.35701823E+03  d E =-.159593E-53
  in kB      -7.32822   -13.01597    -8.15566    -0.04242    -0.75148     0.27973
  largest force 39.1 meV/Å
point 8
DAV:  14    -0.357018413585E+03    0.14492E-05   -0.13204E-05  5224   0.355E-02
   1 F= -.35701841E+03 E0= -.35701841E+03  d E =-.463398E-53
  in kB      -7.43435   -13.21144    -8.28242    -0.00258    -0.81512     0.19664
  largest force 31.2 meV/Å
point 9
DAV:  14    -0.357018390475E+03   -0.37387E-06   -0.13655E-06  2880   0.235E-02
   1 F= -.35701839E+03 E0= -.35701839E+03  d E =-.839031E-53
  in kB      -7.37672   -13.19227    -8.21056     0.01821    -0.83507     0.18953
  largest force 38.7 meV/Å
point 10
DAV:  15    -0.357018310465E+03    0.74560E-06   -0.59002E-06  3936   0.236E-02
   1 F= -.35701831E+03 E0= -.35701831E+03  d E =-.616907E-53
  in kB      -7.30950   -13.22247    -8.11745     0.01119    -0.84206     0.19349
  largest force 20.7 meV/Å
point 11
DAV:  14    -0.357018387692E+03   -0.66255E-06   -0.47063E-06  3408   0.263E-02
   1 F= -.35701839E+03 E0= -.35701839E+03  d E =-.783045E-53
  in kB      -7.52648   -13.36950    -8.34657     0.00334    -0.83634     0.18749
  largest force 26.3 meV/Å
point 12
DAV:  14    -0.357018332469E+03    0.18001E-07   -0.69367E-07  2576   0.205E-02
   1 F= -.35701833E+03 E0= -.35701833E+03  d E =-.659805E-53
  in kB      -7.42283   -13.30353    -8.22095     0.02470    -0.84853     0.19737
  largest force 39.2 meV/Å
point 13
DAV:  14    -0.357018361863E+03    0.21367E-06   -0.24543E-06  3016   0.169E-02
   1 F= -.35701836E+03 E0= -.35701836E+03  d E =-.325855E-53
  in kB      -7.41469   -13.33740    -8.25445     0.00296    -0.85872     0.19612
  largest force 38.5 meV/Å
point 14
DAV:  14    -0.357018293382E+03   -0.27395E-06   -0.14244E-06  3248   0.192E-02
   1 F= -.35701829E+03 E0= -.35701829E+03  d E =-.289943E-52
  in kB      -7.35864   -13.14178    -8.22674     0.03161    -0.94256     0.15707
  largest force 12.8 meV/Å
point 15
DAV:  14    -0.357018426562E+03    0.27339E-07   -0.95635E-07  2912   0.238E-02
   1 F= -.35701843E+03 E0= -.35701843E+03  d E =-.576268E-53
  in kB      -7.43882   -13.30647    -8.27618     0.00945    -0.86519     0.19870
  largest force 25.3 meV/Å
point 16
DAV:  14    -0.357018428874E+03   -0.17302E-07   -0.72387E-07  2576   0.187E-02
   1 F= -.35701843E+03 E0= -.35701843E+03  d E =-.182604E-52
  in kB      -7.40728   -13.21466    -8.26251     0.01892    -0.89242     0.18406
  largest force 13.7 meV/Å
point 17
DAV:  14    -0.357018431748E+03   -0.20124E-06   -0.71476E-07  2576   0.158E-02
   1 F= -.35701843E+03 E0= -.35701843E+03  d E =-.113708E-52
  in kB      -7.43902   -13.23842    -8.28343    -0.00559    -0.84683     0.19509
  largest force 25.3 meV/Å
point 18
DAV:  14    -0.357018278861E+03   -0.82726E-06   -0.43437E-06  3864   0.317E-02
   1 F= -.35701828E+03 E0= -.35701828E+03  d E =-.131976E-53
  in kB      -7.39906   -13.18617    -8.18794    -0.11493    -0.71389     0.23856
  largest force 20.3 meV/Å
point 19
DAV:  14    -0.357018430183E+03   -0.34777E-06   -0.21953E-06  3296   0.248E-02
   1 F= -.35701843E+03 E0= -.35701843E+03  d E =-.187570E-52
  in kB      -7.43125   -13.23630    -8.27711     0.02117    -0.89211     0.18430
  largest force 15.2 meV/Å
point 20
DAV:  14    -0.357018429711E+03   -0.18292E-07   -0.17562E-07  2576   0.858E-03
   1 F= -.35701843E+03 E0= -.35701843E+03  d E =-.183334E-52
  in kB      -7.43810   -13.24480    -8.28944     0.01990    -0.89398     0.18380
  largest force 10.0 meV/Å
```

The last point's cell, positions and forces are:

```
  volume of cell :      426.69
      direct lattice vectors                 reciprocal lattice vectors
     5.364080100 -0.000956800 -0.000725100     0.186426677  0.005782895  0.002888326
    -0.280991500  9.056347400  0.004293900     0.000025357  0.110400711  0.041903748
    -0.032662500 -3.333275800  8.781955400     0.000015380 -0.000053502  0.113849606

 POSITION                                       TOTAL-FORCE (eV/Angst)
 -----------------------------------------------------------------------------------
      4.52171     -1.11477      4.68605         0.000043     -0.000733      0.001043
      4.41310      1.38531      5.90953         0.000211     -0.000892      0.000932
      1.70431      0.37144      0.37481        -0.000121     -0.001196      0.000342
     -0.02579     -1.69873      6.34644         0.000096     -0.002732      0.000027
      2.54114     -1.13673      4.70648         0.000225     -0.000268     -0.000313
      2.64733     -2.24420      7.62129         0.000192     -0.001622     -0.000141
      0.76571      0.00465      8.31696         0.000846     -0.001817     -0.000290
      0.98616      0.99163      5.57494        -0.000732      0.001063      0.000854
      3.39008      0.34714      7.14746         0.000720     -0.001937     -0.000857
      2.74340      0.17664      1.97615        -0.000885      0.000197      0.000758
      5.21620      0.77076      0.52522        -0.001127     -0.001467      0.000247
     -0.00125     -0.31781      3.18522        -0.000238     -0.000424      0.000290
      0.83063      2.30443      2.84750         0.000972     -0.003576     -0.004135
      3.67359      2.88800      1.21141         0.000693     -0.000824     -0.000772
      3.45874      1.77050      4.12640        -0.000586      0.000084      0.000424
      1.73356      2.19921      7.56695        -0.000655     -0.000770     -0.001527
      4.13042      7.62744      1.12971        -0.000126     -0.000280     -0.000651
      1.31731      5.94838      1.64966         0.001023      0.000098     -0.001760
      4.21232      3.69044      7.12556        -0.000114      0.000346     -0.000697
      3.54499      3.65282      4.88148         0.001456      0.001199      0.000128
      2.48962      5.09016      6.62671        -0.000154     -0.000536      0.000204
     -0.11073      5.42707      5.99837        -0.000387     -0.001538      0.000403
      0.93496      3.45522      4.94609        -0.000061     -0.001017      0.003903
      4.78275      5.30802      3.25768         0.003799      0.007925      0.004674
      2.22669      5.82030      4.11871         0.001442      0.000761     -0.000673
      1.71773      3.53670      1.40025         0.000458      0.000833     -0.002408
      1.73538     -0.68217      6.58636        -0.001413      0.004186     -0.000559
      4.37759     -1.14059      8.12188        -0.000884      0.003705     -0.000916
      4.41776      1.30254      2.34886        -0.002971      0.001771     -0.000326
      1.76123      0.54475      3.70598        -0.001721     -0.000539      0.001795
 -----------------------------------------------------------------------------------
    total drift:                                0.000104      0.004093     -0.032287
```

Strain 2 reversed is ε₂ = −1%.

```
point 1
DAV:  14    -0.357000181231E+03    0.43195E-06   -0.47119E-06  4136   0.279E-02
   1 F= -.35700018E+03 E0= -.35700018E+03  d E =-.163257E-26
  in kB       4.35891    19.22655     4.89352    -0.98391     0.25451     0.02714
  largest force 198.1 meV/Å
point 2
DAV:  15    -0.357014778055E+03    0.11728E-05   -0.24825E-06  3616   0.333E-02
   1 F= -.35701478E+03 E0= -.35701478E+03  d E =-.762233E-23
  in kB       0.70533     6.94570     1.47361    -0.09788     0.74210    -0.17119
  largest force 24.3 meV/Å
point 3
DAV:  15    -0.357014624197E+03    0.49731E-07   -0.76047E-06  4768   0.349E-02
   1 F= -.35701462E+03 E0= -.35701462E+03  d E =-.260485E-16
  in kB       0.93556     7.11911     1.65083     0.05172     0.76762    -0.49664
  largest force 32.2 meV/Å
point 4
DAV:  15    -0.357015191967E+03   -0.31863E-06   -0.61525E-06  3784   0.269E-02
   1 F= -.35701519E+03 E0= -.35701519E+03  d E =-.104378E-14
  in kB       0.98540     7.35839     1.83702     0.06910     0.81909    -0.26471
  largest force 27.7 meV/Å
point 5
DAV:  14    -0.357015173162E+03   -0.83846E-06   -0.45506E-06  3472   0.299E-02
   1 F= -.35701517E+03 E0= -.35701517E+03  d E =-.808631E-13
  in kB       1.25290     7.79814     2.05142     0.03036     0.82627    -0.36563
  largest force 25.7 meV/Å
point 6
DAV:  15    -0.357013431633E+03   -0.69949E-06   -0.90647E-06  5304   0.376E-02
   1 F= -.35701343E+03 E0= -.35701343E+03  d E =-.210550E-11
  in kB       1.51910     8.71529     2.11571    -0.17568     0.91735    -0.64066
  largest force 57.3 meV/Å
point 7
DAV:  15    -0.357015052345E+03   -0.24949E-06   -0.94796E-06  5352   0.284E-02
   1 F= -.35701505E+03 E0= -.35701505E+03  d E =-.338921E-11
  in kB       1.54740     8.17801     2.25787    -0.07493     0.83580    -0.40358
  largest force 54.9 meV/Å
point 8
DAV:  14    -0.357015206752E+03    0.84600E-06   -0.15805E-06  3024   0.244E-02
   1 F= -.35701521E+03 E0= -.35701521E+03  d E =-.375136E-11
  in kB       1.22976     7.76136     1.97772    -0.03754     0.82150    -0.36765
  largest force 32.1 meV/Å
point 9
DAV:  14    -0.357015245604E+03   -0.21343E-06   -0.13318E-06  3056   0.224E-02
   1 F= -.35701525E+03 E0= -.35701525E+03  d E =-.498208E-11
  in kB       1.10679     7.62790     1.83635    -0.04783     0.78768    -0.39045
  largest force 34.7 meV/Å
point 10
DAV:  14    -0.357015262615E+03   -0.24924E-06   -0.20575E-06  3128   0.249E-02
   1 F= -.35701526E+03 E0= -.35701526E+03  d E =-.686638E-11
  in kB       1.10962     7.65204     1.85495    -0.06849     0.78094    -0.38904
  largest force 37.4 meV/Å
point 11
DAV:  15    -0.357014941044E+03   -0.41427E-06   -0.32700E-06  3448   0.227E-02
   1 F= -.35701494E+03 E0= -.35701494E+03  d E =-.800510E-11
  in kB       1.12798     7.70640     1.97766    -0.08944     0.93684    -0.29008
  largest force 36.5 meV/Å
point 12
DAV:  14    -0.357015277093E+03    0.30468E-06   -0.86561E-06  4368   0.306E-02
   1 F= -.35701528E+03 E0= -.35701528E+03  d E =-.877535E-11
  in kB       1.08676     7.63348     1.85029    -0.03159     0.77365    -0.39106
  largest force 21.9 meV/Å
point 13
DAV:  14    -0.357015199062E+03   -0.28664E-07   -0.71206E-07  2720   0.168E-02
   1 F= -.35701520E+03 E0= -.35701520E+03  d E =-.589292E-11
  in kB       1.15537     7.70716     1.90334    -0.02557     0.76593    -0.41472
  largest force 6.1 meV/Å
point 14
DAV:  14    -0.357015210507E+03   -0.50029E-07   -0.73470E-07  2624   0.120E-02
   1 F= -.35701521E+03 E0= -.35701521E+03  d E =-.430936E-11
  in kB       1.11712     7.64762     1.84902    -0.09296     0.81599    -0.39287
  largest force 28.0 meV/Å
point 15
DAV:  14    -0.357015214754E+03    0.21097E-07   -0.69307E-07  2624   0.193E-02
   1 F= -.35701521E+03 E0= -.35701521E+03  d E =-.490593E-11
  in kB       1.06703     7.64874     1.85720    -0.09364     0.84031    -0.36336
  largest force 25.4 meV/Å
point 16
DAV:  14    -0.357015265557E+03    0.24830E-06   -0.52756E-07  2576   0.141E-02
   1 F= -.35701527E+03 E0= -.35701527E+03  d E =-.557104E-11
  in kB       1.09228     7.67117     1.87647    -0.03833     0.80269    -0.39176
  largest force 14.6 meV/Å
point 17
DAV:  15    -0.357015219570E+03   -0.34908E-06   -0.42257E-06  3752   0.221E-02
   1 F= -.35701522E+03 E0= -.35701522E+03  d E =-.106321E-10
  in kB       1.12078     7.64683     1.81609     0.03218     0.71924    -0.45401
  largest force 15.3 meV/Å
point 18
DAV:  16    -0.357014905370E+03    0.97549E-06   -0.51075E-06  3816   0.263E-02
   1 F= -.35701491E+03 E0= -.35701491E+03  d E =-.297735E-61
  in kB       1.16841     7.62230     1.72850     0.16258     0.60253    -0.54720
  largest force 40.8 meV/Å
point 19
DAV:  15    -0.357015198828E+03   -0.11776E-05   -0.11104E-05  4896   0.283E-02
   1 F= -.35701520E+03 E0= -.35701520E+03  d E =-.586706E-11
  in kB       1.28858     7.83564     2.03923    -0.02922     0.76968    -0.40894
  largest force 21.5 meV/Å
point 20
DAV:  14    -0.357015199119E+03   -0.18546E-07   -0.14821E-07  2576   0.668E-03
   1 F= -.35701520E+03 E0= -.35701520E+03  d E =-.598620E-11
  in kB       1.12747     7.67617     1.87848    -0.02625     0.76969    -0.41074
  largest force 19.2 meV/Å
point 21
DAV:  14    -0.357015199361E+03    0.25502E-08   -0.40649E-08  2552   0.403E-03
   1 F= -.35701520E+03 E0= -.35701520E+03  d E =-.598726E-11
  in kB       1.12625     7.67557     1.87628    -0.02576     0.76929    -0.41152
  largest force 14.9 meV/Å
```

The last point's cell, positions and forces are:

```
  volume of cell :      418.24
      direct lattice vectors                 reciprocal lattice vectors
     5.364080100 -0.000937800 -0.000725100     0.186426677  0.005899722  0.002888326
    -0.280991500  8.877013800  0.004293900     0.000025356  0.112631028  0.041903749
    -0.032662500 -3.267270400  8.781955400     0.000015380 -0.000054583  0.113849606

 POSITION                                       TOTAL-FORCE (eV/Angst)
 -----------------------------------------------------------------------------------
      4.52404     -1.08522      4.68939        -0.002603      0.003128      0.000517
      4.40743      1.36247      5.91730         0.001630      0.000030     -0.000190
      1.69517      0.30884      0.38102        -0.000269      0.000075     -0.001033
     -0.04044     -1.64958      6.34759         0.000176     -0.002295      0.000652
      2.55289     -1.11930      4.72417        -0.000062      0.000079      0.001147
      2.63224     -2.20766      7.64273        -0.001148     -0.000152      0.000399
      0.75164      0.04174      8.31007        -0.001274     -0.000455      0.000342
      0.97553      0.99159      5.55548        -0.000485      0.000377     -0.000065
      3.37097      0.37283      7.16390        -0.000233     -0.000615      0.000460
      2.74958      0.14872      1.96850        -0.001279     -0.000626      0.001513
      5.21719      0.73503      0.51861        -0.000831      0.000178      0.001134
      0.01011     -0.35141      3.17450        -0.000655     -0.000164      0.000906
      0.83766      2.26610      2.82949         0.000079     -0.001598     -0.002765
      3.68617      2.85754      1.21571        -0.001500     -0.000928      0.000065
      3.47226      1.71825      4.12312        -0.000433      0.000643      0.000241
      1.67949      2.20216      7.58102        -0.000415      0.000747     -0.001771
      4.11355      7.42449      1.11850        -0.001523      0.001092      0.000763
      1.33460      5.88816      1.64342         0.000139      0.000870     -0.001590
      4.21360      3.59070      7.13834        -0.001361      0.000294     -0.001041
      3.56820      3.58346      4.88073         0.003183      0.002624     -0.000339
      2.48126      4.97305      6.62843        -0.001003     -0.000496      0.000465
     -0.13550      5.30779      6.01860         0.001632     -0.003245      0.000500
      0.95703      3.37912      4.94916         0.003616     -0.006954      0.010308
      4.81780      5.22601      3.26663         0.008890     -0.005915     -0.010401
      2.25050      5.69199      4.09866         0.003369      0.003597     -0.001806
      1.72526      3.48486      1.37955        -0.000491      0.001999     -0.000602
      1.72845     -0.65803      6.59250        -0.001329      0.003973      0.000768
      4.36983     -1.10909      8.12723        -0.002163      0.002201      0.000390
      4.42502      1.26620      2.34239        -0.002772      0.001262     -0.000210
      1.76514      0.52333      3.69336        -0.000887      0.000273      0.001245
 -----------------------------------------------------------------------------------
    total drift:                                0.006941      0.003953      0.009013
```

Strain 3 is ε₃ = 1%.

```
point 1
DAV:  18    -0.357003310681E+03    0.58698E-06   -0.38172E-06  4008   0.265E-02
   1 F= -.35700331E+03 E0= -.35700331E+03  d E =-.684021E-27
  in kB     -11.17845   -10.92249   -24.91351     0.27852     0.77854     0.22371
  largest force 173.6 meV/Å
point 2
DAV:  14    -0.357012472902E+03   -0.22754E-06   -0.12551E-05  5488   0.268E-02
   1 F= -.35701247E+03 E0= -.35701247E+03  d E =-.593665E-11
  in kB      -9.33471    -7.96277   -17.51137    -0.02703     1.68533    -0.04163
  largest force 21.0 meV/Å
point 3
DAV:  13    -0.357012577287E+03   -0.16453E-06   -0.93416E-06  4736   0.233E-02
   1 F= -.35701258E+03 E0= -.35701258E+03  d E =-.611497E-13
  in kB      -8.97026    -7.87740   -17.24354    -0.08416     1.68471    -0.15304
  largest force 13.0 meV/Å
point 4
DAV:  17    -0.357011880256E+03   -0.21385E-06   -0.31523E-06  3584   0.198E-02
   1 F= -.35701188E+03 E0= -.35701188E+03  d E =-.503170E-60
  in kB      -9.05839    -8.36051   -17.50404    -0.09841     1.62199    -0.13552
  largest force 59.2 meV/Å
point 5
DAV:  17    -0.357012592538E+03    0.65727E-07   -0.21921E-06  3280   0.177E-02
   1 F= -.35701259E+03 E0= -.35701259E+03  d E =-.224730E-56
  in kB      -9.26894    -8.30129   -17.73874    -0.04581     1.60393    -0.12928
  largest force 18.8 meV/Å
point 6
DAV:  14    -0.357012640496E+03   -0.14027E-06   -0.58054E-07  2688   0.163E-02
   1 F= -.35701264E+03 E0= -.35701264E+03  d E =-.935653E-51
  in kB      -9.34141    -8.36077   -17.89978    -0.05474     1.54916    -0.17475
  largest force 25.9 meV/Å
point 7
DAV:  16    -0.357012556629E+03   -0.47581E-06   -0.61639E-06  3896   0.195E-02
   1 F= -.35701256E+03 E0= -.35701256E+03  d E =-.267046E-48
  in kB      -9.49043    -8.44023   -18.17718    -0.06899     1.44842    -0.23596
  largest force 37.3 meV/Å
point 8
DAV:  14    -0.357012502765E+03    0.57385E-06   -0.16487E-06  3376   0.234E-02
   1 F= -.35701250E+03 E0= -.35701250E+03  d E =-.114042E-48
  in kB      -9.23880    -8.10216   -17.54252    -0.13515     1.73718    -0.05652
  largest force 14.3 meV/Å
point 9
DAV:  14    -0.357012658853E+03    0.87120E-06   -0.28285E-06  3320   0.276E-02
   1 F= -.35701266E+03 E0= -.35701266E+03  d E =-.114193E-47
  in kB      -9.29168    -8.22486   -17.88695    -0.06200     1.47843    -0.22642
  largest force 20.6 meV/Å
point 10
DAV:  14    -0.357012713009E+03    0.65844E-06   -0.14100E-06  2776   0.243E-02
   1 F= -.35701271E+03 E0= -.35701271E+03  d E =-.101441E-47
  in kB      -9.38672    -8.22793   -17.84762    -0.06890     1.56894    -0.19761
  largest force 11.0 meV/Å
point 11
DAV:  14    -0.357012747958E+03   -0.30099E-06   -0.23788E-06  3304   0.210E-02
   1 F= -.35701275E+03 E0= -.35701275E+03  d E =-.154586E-48
  in kB      -9.39904    -8.21563   -17.87911    -0.06199     1.55273    -0.21227
  largest force 20.2 meV/Å
point 12
DAV:  14    -0.357012297585E+03    0.16869E-06   -0.11596E-05  5424   0.358E-02
   1 F= -.35701230E+03 E0= -.35701230E+03  d E =-.959807E-51
  in kB      -9.53687    -8.27169   -18.03066    -0.07431     1.56347    -0.20254
  largest force 41.5 meV/Å
point 13
DAV:  14    -0.357012725445E+03    0.79473E-06   -0.10248E-05  4592   0.345E-02
   1 F= -.35701273E+03 E0= -.35701273E+03  d E =-.147560E-48
  in kB      -9.35596    -8.18699   -17.85160    -0.07963     1.57688    -0.18739
  largest force 29.7 meV/Å
point 14
DAV:  14    -0.357012749601E+03   -0.64825E-07   -0.50890E-07  2576   0.134E-02
   1 F= -.35701275E+03 E0= -.35701275E+03  d E =-.536368E-48
  in kB      -9.43879    -8.28058   -17.92294    -0.06508     1.58655    -0.18580
  largest force 5.3 meV/Å
point 15
DAV:  14    -0.357012749950E+03   -0.19405E-07   -0.94830E-08  2576   0.568E-03
   1 F= -.35701275E+03 E0= -.35701275E+03  d E =-.649408E-48
  in kB      -9.44671    -8.28773   -17.92891    -0.06545     1.58591    -0.18845
  largest force 6.2 meV/Å
```

The last point's cell, positions and forces are:

```
  volume of cell :      426.69
      direct lattice vectors                 reciprocal lattice vectors
     5.364080100 -0.000947300 -0.000732400     0.186426677  0.005840724  0.002859728
    -0.280991500  8.966680600  0.004336800     0.000025357  0.111504718  0.041488860
    -0.032662500 -3.300273100  8.869775000     0.000015381 -0.000054037  0.112722382

 POSITION                                       TOTAL-FORCE (eV/Angst)
 -----------------------------------------------------------------------------------
      4.52652     -1.09168      4.74211         0.002342     -0.000997     -0.001915
      4.40959      1.37208      5.96856        -0.001777     -0.001789      0.000506
      1.70383      0.34639      0.38723         0.002178      0.003994      0.004133
     -0.03313     -1.67600      6.42034        -0.000930      0.000838      0.000527
      2.54368     -1.12420      4.76803        -0.001033     -0.000225      0.000447
      2.63894     -2.22973      7.70481        -0.000480      0.000195     -0.000318
      0.76138      0.01825      8.39006        -0.000005     -0.000599      0.000311
      0.98286      0.98968      5.61726        -0.000364     -0.001039     -0.000413
      3.38456      0.35333      7.22244        -0.000876     -0.001100      0.000007
      2.74048      0.16475      2.00502        -0.001380      0.000337      0.000544
      5.21448      0.75506      0.53606        -0.002207      0.000054      0.000324
      0.00051     -0.32566      3.21802        -0.001005      0.000442     -0.000247
      0.82894      2.29041      2.86339        -0.000845      0.000631      0.000728
      3.66986      2.86346      1.21134        -0.000193     -0.000475     -0.000677
      3.46367      1.75201      4.15404        -0.000686     -0.001149     -0.001096
      1.69859      2.19994      7.64577         0.000084     -0.000658      0.001712
      4.12635      7.52046      1.13469        -0.000976     -0.000381      0.000761
      1.33073      5.90817      1.67600        -0.000927     -0.000821      0.001448
      4.20934      3.64249      7.19149        -0.000529      0.000064      0.000505
      3.56504      3.61827      4.93398        -0.001702     -0.000448      0.000028
      2.48251      5.03421      6.68246        -0.000080     -0.000000      0.001081
     -0.12340      5.36564      6.06338         0.000434      0.000493     -0.000115
      0.95335      3.41514      4.99543         0.002793      0.002614     -0.004228
      4.81534      5.27674      3.31753         0.003072     -0.002174     -0.002968
      2.24809      5.75798      4.15241         0.000473     -0.000088     -0.000569
      1.70891      3.50066      1.39241        -0.001081      0.000004      0.000153
      1.73363     -0.67131      6.65235         0.001228      0.001759      0.000330
      4.37338     -1.13076      8.20697         0.000962      0.002307     -0.000417
      4.41730      1.28794      2.36549         0.000481     -0.000793      0.000853
      1.76134      0.53766      3.74123         0.003029     -0.000996     -0.001434
 -----------------------------------------------------------------------------------
    total drift:                                0.006507     -0.005016     -0.053096
```

Strain 3 reversed is ε₃ = −1%.

```
point 1
DAV:  19    -0.356999019669E+03   -0.14419E-05   -0.17539E-06  3352   0.260E-02
   1 F= -.35699902E+03 E0= -.35699902E+03  d E =-.582404E-59
  in kB       4.96338     4.78364    19.88212    -0.40728    -0.68274    -0.45372
  largest force 188.1 meV/Å
point 2
DAV:  13    -0.357009566452E+03   -0.19561E-06   -0.66081E-06  4680   0.322E-02
   1 F= -.35700957E+03 E0= -.35700957E+03  d E =-.102028E-24
  in kB       2.84082     1.40088    11.41167    -0.02859    -1.76399    -0.05874
  largest force 20.9 meV/Å
point 3
DAV:  13    -0.357009614446E+03    0.80733E-06   -0.79972E-06  4536   0.280E-02
   1 F= -.35700961E+03 E0= -.35700961E+03  d E =-.142106E-11
  in kB       3.00852     1.86087    11.41207     0.03872    -1.88573     0.00586
  largest force 48.9 meV/Å
point 4
DAV:  14    -0.357009659066E+03   -0.53584E-07   -0.48196E-06  4440   0.256E-02
   1 F= -.35700966E+03 E0= -.35700966E+03  d E =-.284502E-23
  in kB       3.20408     1.96085    11.72442     0.02813    -1.80009     0.08203
  largest force 22.1 meV/Å
point 5
DAV:  14    -0.357009599029E+03    0.93854E-06   -0.12484E-06  3136   0.233E-02
   1 F= -.35700960E+03 E0= -.35700960E+03  d E =-.311001E-20
  in kB       3.12910     1.71086    11.70575     0.08170    -1.78313     0.04130
  largest force 20.4 meV/Å
point 6
DAV:  15    -0.357009730424E+03   -0.54292E-06   -0.48227E-06  3720   0.228E-02
   1 F= -.35700973E+03 E0= -.35700973E+03  d E =-.956704E-17
  in kB       3.07248     1.67355    11.61698     0.05557    -1.82727     0.01130
  largest force 14.1 meV/Å
point 7
DAV:  14    -0.357009648221E+03   -0.51710E-07   -0.58706E-07  2912   0.160E-02
   1 F= -.35700965E+03 E0= -.35700965E+03  d E =-.173113E-14
  in kB       3.07351     1.64690    11.57518     0.02181    -1.82884     0.06426
  largest force 13.8 meV/Å
point 8
DAV:  14    -0.357009710701E+03   -0.47581E-07   -0.59778E-07  2672   0.129E-02
   1 F= -.35700971E+03 E0= -.35700971E+03  d E =-.102757E-12
  in kB       3.10768     1.72109    11.63055     0.07743    -1.82087     0.04683
  largest force 9.6 meV/Å
point 9
DAV:  14    -0.357009724344E+03    0.12564E-06   -0.64562E-07  2632   0.157E-02
   1 F= -.35700972E+03 E0= -.35700972E+03  d E =-.606337E-12
  in kB       3.03405     1.65846    11.57834     0.04305    -1.85441     0.02837
  largest force 19.0 meV/Å
point 10
DAV:  14    -0.357009743549E+03   -0.10170E-06   -0.68144E-07  2608   0.162E-02
   1 F= -.35700974E+03 E0= -.35700974E+03  d E =-.734733E-12
  in kB       3.01056     1.65724    11.54105     0.02305    -1.84420     0.01069
  largest force 25.3 meV/Å
point 11
DAV:  19    -0.356973696105E+03   -0.97818E-06   -0.57490E-06  4688   0.222E-02
   1 F= -.35697370E+03 E0= -.35697370E+03  d E =-.523430E-16
  in kB       2.15426     2.09562     9.84893    -0.90497    -1.60213    -0.71283
  largest force 237.4 meV/Å
point 12
DAV:  19    -0.357009652319E+03   -0.85887E-06   -0.56259E-06  4640   0.259E-02
   1 F= -.35700965E+03 E0= -.35700965E+03  d E =-.731232E-12
  in kB       3.20027     2.00600    11.70657    -0.01311    -1.80764    -0.03488
  largest force 35.1 meV/Å
point 13
DAV:  14    -0.357009781810E+03    0.85933E-07   -0.18540E-06  3200   0.192E-02
   1 F= -.35700978E+03 E0= -.35700978E+03  d E =-.106998E-11
  in kB       3.15827     1.83400    11.65692     0.02358    -1.84309     0.00396
  largest force 22.4 meV/Å
point 14
DAV:  14    -0.357009809957E+03   -0.12411E-06   -0.86646E-07  2768   0.171E-02
   1 F= -.35700981E+03 E0= -.35700981E+03  d E =-.147809E-11
  in kB       3.07737     1.73612    11.55085     0.08425    -1.87252    -0.00751
  largest force 35.7 meV/Å
point 15
DAV:  14    -0.357009793757E+03    0.16435E-06   -0.74831E-07  2608   0.164E-02
   1 F= -.35700979E+03 E0= -.35700979E+03  d E =-.120146E-11
  in kB       3.05960     1.72275    11.56611     0.07201    -1.84868     0.01520
  largest force 8.4 meV/Å
point 16
DAV:  14    -0.357009798798E+03   -0.32815E-07   -0.36984E-07  2576   0.131E-02
   1 F= -.35700980E+03 E0= -.35700980E+03  d E =-.114557E-11
  in kB       3.05719     1.68373    11.54563     0.07893    -1.86189     0.00123
  largest force 8.1 meV/Å
point 17
DAV:  14    -0.357009805745E+03   -0.66924E-07   -0.54095E-07  2576   0.176E-02
   1 F= -.35700981E+03 E0= -.35700981E+03  d E =-.122510E-11
  in kB       3.05469     1.71576    11.57723     0.07242    -1.85925    -0.00037
  largest force 5.9 meV/Å
point 18
DAV:  14    -0.357009806265E+03   -0.14134E-07   -0.69696E-08  2576   0.494E-03
   1 F= -.35700981E+03 E0= -.35700981E+03  d E =-.123712E-11
  in kB       3.04437     1.70254    11.56602     0.07049    -1.85938    -0.00082
  largest force 10.1 meV/Å
```

The last point's cell, positions and forces are:

```
  volume of cell :      418.24
      direct lattice vectors                 reciprocal lattice vectors
     5.364080100 -0.000947300 -0.000717800     0.186426677  0.005840724  0.002917501
    -0.280991500  8.966680600  0.004251000     0.000025356  0.111504718  0.042327019
    -0.032662500 -3.300273100  8.694135800     0.000015379 -0.000054038  0.114999603

 POSITION                                       TOTAL-FORCE (eV/Angst)
 -----------------------------------------------------------------------------------
      4.51534     -1.10264      4.63334        -0.000171     -0.001132     -0.001045
      4.41543      1.38119      5.87301        -0.001493     -0.001379      0.001114
      1.69213      0.32867      0.36667        -0.001170      0.001055     -0.000017
     -0.03558     -1.67408      6.27313         0.000734      0.000075     -0.000074
      2.54839     -1.13105      4.66320         0.000537      0.000614     -0.000444
      2.63730     -2.22423      7.55725         0.000769      0.000004     -0.000302
      0.75081      0.02835      8.23654         0.000812      0.000721     -0.000624
      0.97719      0.99563      5.51390         0.000708      0.000112     -0.000150
      3.37269      0.36582      7.09095         0.001461     -0.000037     -0.000996
      2.75049      0.15759      1.94075         0.001137      0.000212     -0.001015
      5.21537      0.74786      0.50691         0.001501      0.000591     -0.000560
      0.00728     -0.34380      3.14212         0.000694      0.000768     -0.000127
      0.83733      2.27944      2.80998         0.000551      0.001192      0.000635
      3.68551      2.87902      1.21512         0.000366     -0.000310     -0.000604
      3.46615      1.73759      4.09642         0.000250      0.000041     -0.000344
      1.71585      2.20349      7.49399         0.000394      0.000713     -0.000770
      4.11873      7.52471      1.11708         0.000677      0.000059      0.000609
      1.32952      5.93264      1.61397        -0.000357      0.000235     -0.000063
      4.21768      3.63705      7.07194        -0.000072      0.000634     -0.000077
      3.55622      3.61983      4.82444        -0.001872     -0.000659      0.000015
      2.48805      5.02686      6.57119         0.000194      0.000212      0.000463
     -0.12490      5.36662      5.95486         0.000088      0.001549     -0.000093
      0.94672      3.41961      4.89975        -0.004715     -0.004493      0.007709
      4.79969      5.26537      3.21127        -0.003196     -0.005305      0.001960
      2.23970      5.75635      4.06353        -0.001198      0.001026      0.000375
      1.73123      3.52301      1.38561         0.001033      0.000818     -0.000374
      1.72651     -0.66915      6.52691         0.000687     -0.000427     -0.003853
      4.37014     -1.12132      8.04222         0.001290      0.001043     -0.002903
      4.42264      1.27926      2.32557         0.001281      0.001374      0.000664
      1.76304      0.53165      3.65830        -0.000920      0.000695      0.000890
 -----------------------------------------------------------------------------------
    total drift:                                0.016404     -0.002902      0.027935
```

Strain 4 is ε₄ = 1.5%.

```
point 1
DAV:  27    -0.357008652505E+03   -0.73915E-06   -0.67345E-06  3856   0.294E-02
   1 F= -.35700865E+03 E0= -.35700865E+03  d E =-.136851E-17
  in kB      -2.37178    -3.49357    -2.05093    -0.01745   -11.12617     0.60722
  largest force 141.8 meV/Å
point 2
DAV:  14    -0.357018574860E+03    0.13167E-05   -0.14464E-05  5656   0.334E-02
   1 F= -.35701857E+03 E0= -.35701857E+03  d E =-.115597E-16
  in kB      -1.68643    -4.72372    -0.62436     0.32129    -5.34603     0.41194
  largest force 26.0 meV/Å
point 3
DAV:  15    -0.357018288528E+03    0.57780E-06   -0.56855E-06  4256   0.267E-02
   1 F= -.35701829E+03 E0= -.35701829E+03  d E =-.877453E-11
  in kB      -1.51283    -4.45909    -0.73640     0.51452    -5.19490    -0.02648
  largest force 40.7 meV/Å
point 4
DAV:  15    -0.357019087298E+03    0.10560E-05   -0.36104E-06  3872   0.251E-02
   1 F= -.35701909E+03 E0= -.35701909E+03  d E =-.217367E-59
  in kB      -1.66965    -4.81910    -0.71932     0.48465    -5.51207     0.26041
  largest force 28.6 meV/Å
point 5
DAV:  14    -0.357019047313E+03   -0.25280E-06   -0.20344E-06  3392   0.200E-02
   1 F= -.35701905E+03 E0= -.35701905E+03  d E =-.613094E-61
  in kB      -1.53634    -4.63721    -0.61774     0.46652    -5.54546     0.22999
  largest force 12.3 meV/Å
point 6
DAV:  14    -0.357019057584E+03    0.25789E-06   -0.18733E-06  3232   0.223E-02
   1 F= -.35701906E+03 E0= -.35701906E+03  d E =-.184070E-61
  in kB      -1.61133    -4.64205    -0.58013     0.49825    -5.57716     0.27268
  largest force 34.1 meV/Å
point 7
DAV:  14    -0.357019106520E+03   -0.13693E-06   -0.95424E-07  2880   0.223E-02
   1 F= -.35701911E+03 E0= -.35701911E+03  d E =-.801826E-62
  in kB      -1.55796    -4.60428    -0.54894     0.46522    -5.49139     0.29184
  largest force 28.8 meV/Å
point 8
DAV:  18    -0.357014867726E+03   -0.43659E-06   -0.72084E-06  4000   0.249E-02
   1 F= -.35701487E+03 E0= -.35701487E+03  d E =-.236699E-62
  in kB      -1.30808    -4.41863    -0.72507     0.16608    -5.14086     0.23702
  largest force 140.7 meV/Å
point 9
DAV:  18    -0.357019033951E+03    0.27102E-06   -0.65520E-06  4688   0.257E-02
   1 F= -.35701903E+03 E0= -.35701903E+03  d E =-.211689E-63
  in kB      -1.20161    -4.37707    -0.34577     0.41668    -5.51201     0.23255
  largest force 50.1 meV/Å
point 10
DAV:  14    -0.357019153430E+03   -0.40726E-06   -0.25601E-06  3480   0.223E-02
   1 F= -.35701915E+03 E0= -.35701915E+03  d E =-.333974E-63
  in kB      -1.57819    -4.62777    -0.70161     0.43040    -5.49779     0.22576
  largest force 33.1 meV/Å
point 11
DAV:  16    -0.357018219981E+03   -0.38489E-06   -0.27442E-06  3576   0.207E-02
   1 F= -.35701822E+03 E0= -.35701822E+03  d E =-.192381E-62
  in kB      -1.80004    -4.25040    -0.92149     0.39296    -5.46759     0.11631
  largest force 34.8 meV/Å
point 12
DAV:  15    -0.357019130414E+03   -0.59219E-06   -0.14415E-05  5096   0.425E-02
   1 F= -.35701913E+03 E0= -.35701913E+03  d E =-.998559E-64
  in kB      -1.59090    -4.48038    -0.70085     0.41031    -5.53858     0.18815
  largest force 12.5 meV/Å
point 13
DAV:  14    -0.357019145325E+03    0.22021E-07   -0.97501E-07  2784   0.177E-02
   1 F= -.35701915E+03 E0= -.35701915E+03  d E =-.148362E-63
  in kB      -1.67932    -4.57911    -0.75591     0.45397    -5.55451     0.19986
  largest force 21.0 meV/Å
point 14
DAV:  17    -0.357017305329E+03    0.11535E-05   -0.35941E-06  3672   0.232E-02
   1 F= -.35701731E+03 E0= -.35701731E+03  d E =-.152041E-62
  in kB      -1.71033    -4.64095    -0.46685     0.65910    -5.71878     0.27685
  largest force 47.8 meV/Å
point 15
DAV:  17    -0.357019071161E+03   -0.68314E-06   -0.90845E-06  4080   0.387E-02
   1 F= -.35701907E+03 E0= -.35701907E+03  d E =-.118423E-63
  in kB      -1.41198    -4.33791    -0.41546     0.48188    -5.59624     0.22358
  largest force 51.3 meV/Å
point 16
DAV:  14    -0.357019169873E+03    0.20636E-06   -0.67227E-07  2904   0.170E-02
   1 F= -.35701917E+03 E0= -.35701917E+03  d E =-.448387E-64
  in kB      -1.68427    -4.65352    -0.71185     0.43090    -5.56462     0.24308
  largest force 12.6 meV/Å
point 17
DAV:  14    -0.357019186736E+03   -0.24742E-07   -0.81642E-07  2880   0.172E-02
   1 F= -.35701919E+03 E0= -.35701919E+03  d E =-.677071E-64
  in kB      -1.65593    -4.63671    -0.74798     0.47482    -5.57302     0.20961
  largest force 28.4 meV/Å
point 18
DAV:  14    -0.357018297794E+03    0.53893E-06   -0.13238E-05  5792   0.341E-02
   1 F= -.35701830E+03 E0= -.35701830E+03  d E =-.272549E-63
  in kB      -1.18182    -4.37850    -0.44244     0.58779    -5.61172     0.16755
  largest force 36.0 meV/Å
point 19
DAV:  15    -0.357019131477E+03   -0.87085E-06   -0.57990E-06  4680   0.246E-02
   1 F= -.35701913E+03 E0= -.35701913E+03  d E =-.341517E-64
  in kB      -1.41449    -4.30991    -0.52750     0.40847    -5.52937     0.18753
  largest force 26.0 meV/Å
point 20
DAV:  14    -0.357019130508E+03   -0.15105E-07   -0.18721E-07  2624   0.731E-03
   1 F= -.35701913E+03 E0= -.35701913E+03  d E =-.326269E-64
  in kB      -1.67347    -4.56483    -0.78536     0.41077    -5.53202     0.19104
  largest force 24.9 meV/Å
point 21
DAV:  14    -0.357019130685E+03   -0.57626E-08   -0.34089E-08  2576   0.376E-03
   1 F= -.35701913E+03 E0= -.35701913E+03  d E =-.311005E-64
  in kB      -1.67095    -4.56266    -0.78319     0.41088    -5.53309     0.19061
  largest force 14.2 meV/Å
```

The last point's cell, positions and forces are:

```
  volume of cell :      422.44
      direct lattice vectors                 reciprocal lattice vectors
     5.364080100 -0.000952700 -0.000732200     0.186426677  0.005819389  0.002844680
    -0.280991500  8.966712800  0.071544000     0.000025355  0.111196695  0.041069773
    -0.032662500 -3.234408400  8.757203400     0.000015380 -0.000907961  0.113856415

 POSITION                                       TOTAL-FORCE (eV/Angst)
 -----------------------------------------------------------------------------------
      4.51717     -1.07704      4.69773         0.000721     -0.004066      0.000228
      4.41487      1.41324      5.91295         0.001021     -0.000642     -0.002399
      1.69753      0.34332      0.39724         0.000025      0.000390     -0.000560
     -0.02768     -1.63958      6.34830        -0.000522      0.000062     -0.000555
      2.54624     -1.09243      4.71612        -0.000216     -0.000803     -0.000074
      2.64572     -2.18614      7.62203        -0.000400      0.000695      0.000448
      0.76276      0.07527      8.30916        -0.000345      0.000609      0.000088
      0.98159      1.03542      5.57208        -0.001018      0.000518     -0.000795
      3.38236      0.40375      7.14363        -0.000666      0.000149      0.000144
      2.74424      0.18451      1.98913        -0.000409     -0.000277     -0.000799
      5.21479      0.74828      0.54480        -0.000316     -0.000051     -0.000620
      0.00418     -0.30828      3.20109        -0.000490      0.000581     -0.000671
      0.82938      2.31432      2.85127        -0.000244      0.000042     -0.000710
      3.67869      2.88115      1.22069        -0.000117      0.001232      0.000037
      3.46214      1.78764      4.13391        -0.000795     -0.000594     -0.000236
      1.70024      2.25053      7.56936        -0.001514      0.001641     -0.000430
      4.10571      7.54358      1.17441        -0.000390      0.000736     -0.000507
      1.32859      5.94133      1.66867        -0.002614     -0.000206      0.000248
      4.21496      3.67810      7.15614        -0.000380      0.001508     -0.001144
      3.55362      3.65926      4.90848        -0.001818      0.000092     -0.000216
      2.49108      5.07782      6.66677        -0.000167     -0.000057     -0.000931
     -0.10709      5.40447      6.05235        -0.000472      0.000600     -0.001240
      0.94092      3.46035      4.95356         0.005663     -0.002596      0.012741
      4.80199      5.32032      3.29900         0.011530      0.001272      0.005492
      2.23850      5.80119      4.14290        -0.004897      0.000763     -0.000286
      1.72578      3.53392      1.40668         0.000322      0.001355     -0.002816
      1.73281     -0.62972      6.58911         0.000222     -0.000628     -0.001662
      4.37472     -1.07263      8.11690        -0.000629     -0.001057     -0.001589
      4.41985      1.30340      2.36277        -0.001008     -0.000679     -0.000537
      1.76096      0.57115      3.71076        -0.000075     -0.000590     -0.000651
 -----------------------------------------------------------------------------------
    total drift:                                0.007675     -0.018740      0.010888
```

Strain 4 reversed is ε₄ = −1.5%.

```
point 1
DAV:  19    -0.357009048166E+03   -0.33433E-08   -0.12052E-05  4576   0.303E-02
   1 F= -.35700905E+03 E0= -.35700905E+03  d E =-.631357E-21
  in kB       0.37530     1.74991     0.24235    -0.11269    11.04779    -0.58711
  largest force 139.5 meV/Å
point 2
DAV:  15    -0.357019696417E+03    0.65849E-06   -0.24619E-06  3808   0.229E-02
   1 F= -.35701970E+03 E0= -.35701970E+03  d E =-.519903E-23
  in kB      -5.04997    -2.27160    -5.86885    -0.30168     5.31562    -0.21270
  largest force 16.5 meV/Å
point 3
DAV:  14    -0.357019979348E+03   -0.10391E-05   -0.11490E-05  4784   0.336E-02
   1 F= -.35701998E+03 E0= -.35701998E+03  d E =-.200712E-11
  in kB      -4.99977    -1.99172    -5.84376    -0.43164     5.25807    -0.16927
  largest force 30.8 meV/Å
point 4
DAV:  17    -0.357013215547E+03   -0.50512E-06   -0.46927E-06  4304   0.226E-02
   1 F= -.35701322E+03 E0= -.35701322E+03  d E =-.118193E-51
  in kB      -5.37563    -1.57113    -6.45815    -0.78382     5.14156    -0.27132
  largest force 89.2 meV/Å
point 5
DAV:  17    -0.357019797091E+03   -0.58340E-06   -0.25754E-06  3864   0.220E-02
   1 F= -.35701980E+03 E0= -.35701980E+03  d E =-.465278E-62
  in kB      -4.91215    -1.83296    -5.80393    -0.46538     5.37279    -0.22409
  largest force 38.1 meV/Å
point 6
DAV:  14    -0.357020020268E+03    0.31240E-06   -0.21268E-06  3440   0.217E-02
   1 F= -.35702002E+03 E0= -.35702002E+03  d E =-.214649E-62
  in kB      -4.88828    -1.95470    -5.78228    -0.43112     5.35716    -0.19589
  largest force 34.9 meV/Å
point 7
DAV:  14    -0.357020138554E+03   -0.90626E-07   -0.90545E-07  2912   0.222E-02
   1 F= -.35702014E+03 E0= -.35702014E+03  d E =-.274398E-58
  in kB      -5.00533    -2.16914    -5.94878    -0.48222     5.55541    -0.18954
  largest force 23.4 meV/Å
point 8
DAV:  15    -0.357020113590E+03   -0.51950E-07   -0.14458E-05  4832   0.443E-02
   1 F= -.35702011E+03 E0= -.35702011E+03  d E =-.223399E-55
  in kB      -4.94515    -2.22204    -5.91334    -0.51310     5.73976    -0.19941
  largest force 20.0 meV/Å
point 9
DAV:  14    -0.357019966329E+03    0.95712E-07   -0.33207E-06  3608   0.244E-02
   1 F= -.35701997E+03 E0= -.35701997E+03  d E =-.564810E-57
  in kB      -5.05551    -2.19423    -5.84790    -0.37744     5.32474    -0.22051
  largest force 25.9 meV/Å
point 10
DAV:  14    -0.357020245514E+03   -0.41689E-06   -0.30679E-06  3240   0.208E-02
   1 F= -.35702025E+03 E0= -.35702025E+03  d E =-.211716E-53
  in kB      -5.01392    -2.14481    -5.87775    -0.53681     5.53920    -0.18480
  largest force 27.1 meV/Å
point 11
DAV:  14    -0.357020236775E+03    0.20585E-06   -0.13630E-06  2928   0.241E-02
   1 F= -.35702024E+03 E0= -.35702024E+03  d E =-.258138E-52
  in kB      -5.07837    -2.21305    -5.91991    -0.51603     5.45793    -0.16602
  largest force 35.4 meV/Å
point 12
DAV:  14    -0.357020247802E+03   -0.15802E-06   -0.12033E-06  2888   0.160E-02
   1 F= -.35702025E+03 E0= -.35702025E+03  d E =-.206156E-52
  in kB      -5.02397    -2.26986    -5.92674    -0.45963     5.55209    -0.15685
  largest force 26.5 meV/Å
point 13
DAV:  14    -0.357020177271E+03    0.27704E-06   -0.12370E-06  3008   0.231E-02
   1 F= -.35702018E+03 E0= -.35702018E+03  d E =-.216388E-52
  in kB      -4.98180    -2.23279    -5.91904    -0.52241     5.59297    -0.18254
  largest force 14.0 meV/Å
point 14
DAV:  14    -0.357020175619E+03   -0.48374E-07   -0.77417E-07  2672   0.185E-02
   1 F= -.35702018E+03 E0= -.35702018E+03  d E =-.892615E-53
  in kB      -4.99061    -2.13198    -5.86064    -0.56748     5.59024    -0.17566
  largest force 30.4 meV/Å
point 15
DAV:  14    -0.357020218189E+03    0.98735E-08   -0.76937E-07  2648   0.114E-02
   1 F= -.35702022E+03 E0= -.35702022E+03  d E =-.473759E-53
  in kB      -5.02340    -2.09689    -5.85461    -0.54571     5.53232    -0.16418
  largest force 15.0 meV/Å
point 16
DAV:  14    -0.357020240022E+03    0.13852E-06   -0.95727E-07  2912   0.202E-02
   1 F= -.35702024E+03 E0= -.35702024E+03  d E =-.479480E-53
  in kB      -5.04332    -2.18074    -5.78282    -0.49206     5.47907    -0.10981
  largest force 21.1 meV/Å
point 17
DAV:  18    -0.357013182450E+03    0.85406E-06   -0.46360E-06  4136   0.258E-02
   1 F= -.35701318E+03 E0= -.35701318E+03  d E =-.749566E-52
  in kB      -5.50970    -3.22279    -5.42304    -0.06443     4.86706     0.28795
  largest force 138.3 meV/Å
point 18
DAV:  18    -0.357020143586E+03    0.47573E-06   -0.83023E-06  4128   0.244E-02
   1 F= -.35702014E+03 E0= -.35702014E+03  d E =-.211698E-52
  in kB      -4.89422    -2.18814    -5.65030    -0.44629     5.43550    -0.08038
  largest force 13.9 meV/Å
point 19
DAV:  14    -0.357020176323E+03   -0.19226E-06   -0.19202E-06  3400   0.251E-02
   1 F= -.35702018E+03 E0= -.35702018E+03  d E =-.222745E-52
  in kB      -4.83106    -2.08087    -5.76663    -0.52225     5.59406    -0.18204
  largest force 12.9 meV/Å
point 20
DAV:  14    -0.357020177279E+03   -0.31883E-07   -0.13377E-07  2576   0.695E-03
   1 F= -.35702018E+03 E0= -.35702018E+03  d E =-.223690E-52
  in kB      -4.98247    -2.23012    -5.91494    -0.52191     5.59434    -0.18341
  largest force 14.4 meV/Å
point 21
DAV:  14    -0.357020177504E+03   -0.88476E-08   -0.38851E-08  2576   0.448E-03
   1 F= -.35702018E+03 E0= -.35702018E+03  d E =-.224701E-52
  in kB      -4.98549    -2.23335    -5.91784    -0.52118     5.59428    -0.18416
  largest force 14.6 meV/Å
```

The last point's cell, positions and forces are:

```
  volume of cell :      422.44
      direct lattice vectors                 reciprocal lattice vectors
     5.364080100 -0.000941900 -0.000718000     0.186426677  0.005862717  0.002932296
    -0.280991500  8.966648400 -0.062956200     0.000025357  0.111825287  0.042742439
    -0.032662500 -3.366137800  8.806707400     0.000015380  0.000799879  0.113855606

 POSITION                                       TOTAL-FORCE (eV/Angst)
 -----------------------------------------------------------------------------------
      4.52471     -1.11872      4.68840         0.003598     -0.002643     -0.003171
      4.41073      1.34055      5.92630         0.000538     -0.003537     -0.003358
      1.70309      0.34051      0.36361        -0.001728      0.001541     -0.001430
     -0.03652     -1.71263      6.34835        -0.001139     -0.001356     -0.000195
      2.54785     -1.16342      4.71723        -0.002472      0.001790     -0.000110
      2.63356     -2.26729      7.64206        -0.000975      0.003861     -0.000255
      0.75333     -0.02867      8.31879        -0.000775      0.000107      0.000042
      0.98056      0.94975      5.56034         0.001052      0.000728      0.002177
      3.37974      0.31501      7.16895         0.001043     -0.002670      0.001335
      2.74872      0.13557      1.95830        -0.000590     -0.001126     -0.001989
      5.21788      0.75447      0.50023        -0.000317      0.001396     -0.002079
      0.00423     -0.36277      3.16402        -0.001663      0.001801     -0.000963
      0.83978      2.25323      2.82165         0.001745      0.000896     -0.002263
      3.67961      2.86012      1.20643        -0.000950     -0.000745      0.000108
      3.46877      1.70135      4.11587         0.001186      0.000724      0.000329
      1.70191      2.15890      7.57499        -0.000681      0.001087     -0.002254
      4.13079      7.50115      1.06893        -0.000208      0.001930     -0.002533
      1.32670      5.89836      1.62138        -0.001307      0.001856     -0.001103
      4.20989      3.60168      7.10428         0.002657      0.002208      0.000605
      3.56481      3.57996      4.84818         0.004195      0.002870     -0.002569
      2.47919      4.98403      6.58737        -0.000920      0.001303     -0.000884
     -0.13551      5.32655      5.96113        -0.001182      0.002054      0.000217
      0.95593      3.37637      4.92852        -0.009222     -0.010707      0.003557
      4.79727      5.21961      3.21537         0.008351     -0.004511      0.007084
      2.24080      5.71418      4.07430         0.003706      0.001250     -0.001640
      1.71816      3.48982      1.37226        -0.002231     -0.001096      0.002769
      1.73063     -0.70914      6.59196         0.000389     -0.002882      0.000797
      4.37256     -1.17959      8.13307        -0.001063     -0.002486      0.003321
      4.42227      1.26123      2.32951         0.001047      0.003448      0.000328
      1.76521      0.49607      3.69042        -0.002084      0.002910      0.004127
 -----------------------------------------------------------------------------------
    total drift:                                0.009709      0.014038      0.016403
```

Strain 5 is ε₅ = 1.5%.

```
point 1
DAV:  37    -0.357010176628E+03   -0.24476E-05   -0.19034E-05  3560   0.582E-02
   1 F= -.35701018E+03 E0= -.35701018E+03  d E =-.122849E-21
  in kB       0.41671     0.21190     0.71364     0.57464     0.63330   -10.58101
  largest force 222.2 meV/Å
point 2
DAV:  13    -0.357018203117E+03    0.46987E-06   -0.63695E-06  4248   0.274E-02
   1 F= -.35701820E+03 E0= -.35701820E+03  d E =-.342767E-11
  in kB      -2.69921    -2.88462    -3.35447     1.09070     0.23729    -6.06868
  largest force 25.8 meV/Å
point 3
DAV:  13    -0.357018534225E+03    0.12676E-05   -0.45802E-06  3984   0.255E-02
   1 F= -.35701853E+03 E0= -.35701853E+03  d E =-.219837E-17
  in kB      -2.44902    -2.59187    -3.39174     1.10927     0.08342    -6.10031
  largest force 32.2 meV/Å
point 4
DAV:  18    -0.357014454547E+03    0.14638E-05   -0.19353E-06  3440   0.230E-02
   1 F= -.35701445E+03 E0= -.35701445E+03  d E =-.284249E-11
  in kB      -2.33145    -2.68025    -3.63540     1.18200    -0.32825    -5.94002
  largest force 128.5 meV/Å
point 5
DAV:  15    -0.357018474670E+03    0.15404E-06   -0.11399E-05  5704   0.324E-02
   1 F= -.35701847E+03 E0= -.35701847E+03  d E =-.326571E-62
  in kB      -2.38893    -2.56437    -3.29948     1.14113     0.06996    -6.13570
  largest force 56.1 meV/Å
point 6
DAV:  14    -0.357018538666E+03    0.41991E-06   -0.10479E-06  3008   0.211E-02
   1 F= -.35701854E+03 E0= -.35701854E+03  d E =-.622931E-63
  in kB      -2.70340    -2.83628    -3.57043     1.14040     0.09473    -6.15091
  largest force 12.2 meV/Å
point 7
DAV:  14    -0.357018555733E+03    0.96050E-07   -0.82247E-07  2880   0.202E-02
   1 F= -.35701856E+03 E0= -.35701856E+03  d E =-.129892E-62
  in kB      -2.63838    -2.83285    -3.52268     1.12101     0.15634    -6.12224
  largest force 9.4 meV/Å
point 8
DAV:  14    -0.357018563704E+03   -0.66590E-07   -0.10485E-06  2576   0.156E-02
   1 F= -.35701856E+03 E0= -.35701856E+03  d E =-.135076E-62
  in kB      -2.68315    -2.84404    -3.53832     1.15217     0.13117    -6.13040
  largest force 18.0 meV/Å
point 9
DAV:  20    -0.357012440746E+03    0.10104E-05   -0.11465E-06  3120   0.230E-02
   1 F= -.35701244E+03 E0= -.35701244E+03  d E =-.109017E-61
  in kB      -3.05947    -2.69029    -3.53776     1.75749    -0.56803    -6.26575
  largest force 116.8 meV/Å
point 10
DAV:  17    -0.357018426394E+03    0.11834E-05   -0.28880E-06  3952   0.239E-02
   1 F= -.35701843E+03 E0= -.35701843E+03  d E =-.205680E-63
  in kB      -2.63882    -2.71084    -3.46480     1.19468     0.01695    -6.16429
  largest force 17.4 meV/Å
point 11
DAV:  14    -0.357018556658E+03   -0.52700E-07   -0.12943E-06  3104   0.233E-02
   1 F= -.35701856E+03 E0= -.35701856E+03  d E =-.425601E-63
  in kB      -2.68793    -2.83445    -3.53777     1.15788     0.10709    -6.13490
  largest force 28.2 meV/Å
point 12
DAV:  14    -0.357018565417E+03    0.65265E-07   -0.48988E-07  2608   0.156E-02
   1 F= -.35701857E+03 E0= -.35701857E+03  d E =-.259131E-63
  in kB      -2.69306    -2.86076    -3.55041     1.14905     0.12151    -6.13666
  largest force 6.6 meV/Å
point 13
DAV:  14    -0.357018563620E+03   -0.24746E-07   -0.42065E-07  2576   0.137E-02
   1 F= -.35701856E+03 E0= -.35701856E+03  d E =-.259379E-63
  in kB      -2.70375    -2.88845    -3.58467     1.15279     0.11102    -6.14410
  largest force 7.7 meV/Å
point 14
DAV:  14    -0.357018560404E+03   -0.33862E-07   -0.30705E-07  2576   0.118E-02
   1 F= -.35701856E+03 E0= -.35701856E+03  d E =-.263179E-63
  in kB      -2.70132    -2.88083    -3.58520     1.13038     0.11805    -6.14451
  largest force 9.8 meV/Å
point 15
DAV:  14    -0.357018567748E+03    0.98953E-08   -0.36866E-07  2576   0.117E-02
   1 F= -.35701857E+03 E0= -.35701857E+03  d E =-.296205E-63
  in kB      -2.68085    -2.84950    -3.54729     1.13653     0.12812    -6.14435
  largest force 10.5 meV/Å
point 16
DAV:  14    -0.357018571404E+03   -0.41706E-07   -0.39737E-07  2576   0.128E-02
   1 F= -.35701857E+03 E0= -.35701857E+03  d E =-.203638E-63
  in kB      -2.69157    -2.85605    -3.55003     1.15177     0.12298    -6.13940
  largest force 16.0 meV/Å
point 17
DAV:  14    -0.357018566108E+03   -0.23534E-07   -0.43929E-07  2576   0.152E-02
   1 F= -.35701857E+03 E0= -.35701857E+03  d E =-.215950E-63
  in kB      -2.69479    -2.89847    -3.56497     1.16905     0.10037    -6.13470
  largest force 8.8 meV/Å
point 18
DAV:  14    -0.357018562584E+03   -0.11267E-07   -0.61319E-07  2576   0.167E-02
   1 F= -.35701856E+03 E0= -.35701856E+03  d E =-.491879E-63
  in kB      -2.71006    -2.88994    -3.58274     1.15115     0.11782    -6.13437
  largest force 15.4 meV/Å
point 19
DAV:  14    -0.357018565536E+03    0.74480E-07   -0.34884E-07  2560   0.150E-02
   1 F= -.35701857E+03 E0= -.35701857E+03  d E =-.212316E-63
  in kB      -2.67784    -2.84571    -3.53447     1.15200     0.12139    -6.13897
  largest force 6.4 meV/Å
point 20
DAV:  14    -0.357018565614E+03   -0.45584E-08   -0.50044E-08  2552   0.481E-03
   1 F= -.35701857E+03 E0= -.35701857E+03  d E =-.210555E-63
  in kB      -2.69597    -2.86531    -3.55458     1.15152     0.12081    -6.13735
  largest force 3.3 meV/Å
```

The last point's cell, positions and forces are:

```
  volume of cell :      422.44
      direct lattice vectors                 reciprocal lattice vectors
     5.364074700 -0.000947300  0.039505500     0.186415499  0.005840724  0.001490209
    -0.280959300  8.966680600  0.002186500    -0.000288938  0.111504718  0.041905916
     0.033202200 -3.300273100  8.781710400    -0.000838539 -0.000054038  0.113855895

 POSITION                                       TOTAL-FORCE (eV/Angst)
 -----------------------------------------------------------------------------------
      4.56100     -1.10945      4.72980        -0.000662     -0.002806     -0.001318
      4.44397      1.37469      5.94078         0.000347      0.000161     -0.000231
      1.70867      0.33787      0.40567        -0.001862      0.000490     -0.000642
      0.02378     -1.67588      6.34861         0.000528      0.000693      0.000666
      2.58660     -1.12568      4.73101        -0.000107      0.001049      0.000440
      2.69496     -2.22387      7.65515        -0.000021      0.000263      0.000434
      0.80966      0.02885      8.32244         0.000082     -0.000165      0.000485
      1.01744      0.99113      5.58038        -0.000229     -0.000100      0.000617
      3.43205      0.35683      7.18431         0.000680      0.000172      0.000031
      2.77122      0.15691      1.99484        -0.000208     -0.000121      0.000158
      5.22397      0.74970      0.55258        -0.000565     -0.000618      0.000067
      0.02932     -0.33271      3.18371        -0.000238      0.000086      0.000717
      0.85354      2.28218      2.83789         0.000192      0.000100     -0.000141
      3.68450      2.86723      1.24424        -0.000318     -0.000825     -0.000013
      3.48622      1.74772      4.15033        -0.000366      0.000474     -0.000590
      1.72703      2.20916      7.57689         0.000114     -0.000294      0.000444
      4.12818      7.51645      1.15173         0.000188      0.000027      0.000037
      1.36776      5.92778      1.65256         0.000020      0.000140      0.000509
      4.24904      3.63807      7.15666         0.000369      0.000356      0.000229
      3.59577      3.62077      4.90577        -0.000488      0.000276     -0.000142
      2.52989      5.03539      6.64614         0.000167     -0.000091     -0.000041
     -0.06646      5.36520      6.01459         0.000060      0.000035      0.000181
      0.98624      3.41358      4.94739         0.001348     -0.000396      0.000775
      4.84720      5.27781      3.30505        -0.001937      0.002406     -0.001141
      2.27842      5.75695      4.12332         0.000279     -0.000273      0.000247
      1.72817      3.51637      1.38967         0.000273     -0.000250     -0.000350
      1.78622     -0.66860      6.60659         0.000621      0.001174     -0.000833
      4.42860     -1.12757      8.15972         0.000856      0.000429     -0.001077
      4.44365      1.28144      2.37820         0.000786     -0.001236      0.000449
      1.78518      0.53306      3.71510         0.000092     -0.001156      0.000031
 -----------------------------------------------------------------------------------
    total drift:                               -0.025879     -0.014875     -0.028154
```

Strain 5 reversed is ε₅ = −1.5%.

```
point 1
DAV:  18    -0.357010322704E+03   -0.95130E-06   -0.21612E-06  3632   0.264E-02
   1 F= -.35701032E+03 E0= -.35701032E+03  d E =-.664682E-19
  in kB      -3.03011    -3.07007    -3.53972    -0.64970    -0.56335    10.43619
  largest force 215.1 meV/Å
point 2
DAV:  14    -0.357018488470E+03    0.12180E-05   -0.69973E-06  4744   0.275E-02
   1 F= -.35701849E+03 E0= -.35701849E+03  d E =-.141926E-22
  in kB      -3.69708    -3.56606    -3.42576    -1.08246    -0.25292     5.94996
  largest force 15.4 meV/Å
point 3
DAV:  14    -0.357018583133E+03    0.42221E-06   -0.15398E-06  3232   0.238E-02
   1 F= -.35701858E+03 E0= -.35701858E+03  d E =-.228443E-14
  in kB      -4.02715    -3.97932    -3.35993    -1.21813    -0.17949     6.00403
  largest force 14.0 meV/Å
point 4
DAV:  11    -0.357018677802E+03   -0.98526E-06   -0.27928E-06  3584   0.296E-02
   1 F= -.35701868E+03 E0= -.35701868E+03  d E =-.705998E-48
  in kB      -4.01876    -3.87653    -3.39987    -1.12864    -0.22844     6.12007
  largest force 29.0 meV/Å
point 5
DAV:  15    -0.357018477816E+03   -0.20460E-06   -0.11371E-05  4504   0.337E-02
   1 F= -.35701848E+03 E0= -.35701848E+03  d E =-.167701E-56
  in kB      -3.73685    -3.67119    -3.25800    -1.01219    -0.23910     6.42373
  largest force 41.3 meV/Å
point 6
DAV:  14    -0.357018734069E+03   -0.15902E-06   -0.34726E-06  3736   0.275E-02
   1 F= -.35701873E+03 E0= -.35701873E+03  d E =-.803198E-63
  in kB      -3.97170    -3.82925    -3.37962    -1.10702    -0.24053     6.15726
  largest force 19.2 meV/Å
point 7
DAV:  14    -0.357018704530E+03   -0.17988E-06   -0.10835E-06  2696   0.197E-02
   1 F= -.35701870E+03 E0= -.35701870E+03  d E =-.496935E-62
  in kB      -3.86452    -3.69154    -3.30594    -1.11861    -0.25422     6.13865
  largest force 40.0 meV/Å
point 8
DAV:  14    -0.357018714426E+03   -0.71566E-07   -0.58264E-07  2752   0.169E-02
   1 F= -.35701871E+03 E0= -.35701871E+03  d E =-.286869E-58
  in kB      -3.87291    -3.71256    -3.35222    -1.16874    -0.18524     6.11070
  largest force 19.0 meV/Å
point 9
DAV:  14    -0.357018734461E+03   -0.12579E-06   -0.14249E-06  2744   0.229E-02
   1 F= -.35701873E+03 E0= -.35701873E+03  d E =-.617940E-57
  in kB      -3.87346    -3.78189    -3.32126    -1.14900    -0.19512     6.11844
  largest force 42.3 meV/Å
point 10
DAV:  18    -0.357017739196E+03    0.13839E-05   -0.25117E-06  3200   0.246E-02
   1 F= -.35701774E+03 E0= -.35701774E+03  d E =-.325730E-54
  in kB      -3.75047    -4.10797    -3.14176    -1.05819    -0.23436     6.20174
  largest force 43.3 meV/Å
point 11
DAV:  15    -0.357018713912E+03   -0.58124E-07   -0.14414E-05  5256   0.349E-02
   1 F= -.35701871E+03 E0= -.35701871E+03  d E =-.208672E-56
  in kB      -3.80112    -3.80804    -3.23475    -1.11507    -0.21239     6.18392
  largest force 17.3 meV/Å
point 12
DAV:  14    -0.357018442315E+03    0.12265E-06   -0.70025E-07  2960   0.313E-02
   1 F= -.35701844E+03 E0= -.35701844E+03  d E =-.799023E-56
  in kB      -3.81490    -3.92843    -3.20315    -1.07370    -0.29548     6.18632
  largest force 24.1 meV/Å
point 13
DAV:  14    -0.357018686879E+03    0.60179E-06   -0.65380E-06  4128   0.305E-02
   1 F= -.35701869E+03 E0= -.35701869E+03  d E =-.206759E-56
  in kB      -3.84059    -3.88179    -3.26027    -1.11537    -0.22093     6.18856
  largest force 41.4 meV/Å
point 14
DAV:  14    -0.357018728242E+03   -0.22039E-07   -0.62069E-07  2576   0.159E-02
   1 F= -.35701873E+03 E0= -.35701873E+03  d E =-.188602E-56
  in kB      -3.88931    -3.89299    -3.29906    -1.14354    -0.22666     6.16151
  largest force 36.2 meV/Å
point 15
DAV:  14    -0.357018686599E+03    0.17288E-06   -0.83421E-07  2904   0.224E-02
   1 F= -.35701869E+03 E0= -.35701869E+03  d E =-.102712E-56
  in kB      -3.88888    -3.81506    -3.28316    -1.20810    -0.19543     6.13167
  largest force 26.7 meV/Å
point 16
DAV:  14    -0.357018765843E+03    0.81302E-07   -0.58208E-07  2656   0.189E-02
   1 F= -.35701877E+03 E0= -.35701877E+03  d E =-.137937E-56
  in kB      -3.89021    -3.87759    -3.29812    -1.14890    -0.21400     6.16959
  largest force 10.3 meV/Å
point 17
DAV:  14    -0.357018761772E+03    0.59237E-07   -0.55799E-07  2624   0.154E-02
   1 F= -.35701876E+03 E0= -.35701876E+03  d E =-.888733E-57
  in kB      -3.88820    -3.88208    -3.30072    -1.11878    -0.22753     6.18738
  largest force 7.4 meV/Å
point 18
DAV:  14    -0.357018763231E+03    0.79090E-08   -0.48225E-07  2592   0.146E-02
   1 F= -.35701876E+03 E0= -.35701876E+03  d E =-.329715E-56
  in kB      -3.90738    -3.88429    -3.29597    -1.12693    -0.22441     6.17635
  largest force 6.9 meV/Å
point 19
DAV:  14    -0.357018763598E+03   -0.43474E-08   -0.60640E-08  2576   0.492E-03
   1 F= -.35701876E+03 E0= -.35701876E+03  d E =-.335321E-56
  in kB      -3.90740    -3.88796    -3.29710    -1.12499    -0.22616     6.17603
  largest force 7.5 meV/Å
```

The last point's cell, positions and forces are:

```
  volume of cell :      422.44
      direct lattice vectors                 reciprocal lattice vectors
     5.364085500 -0.000947300 -0.040955700     0.186458829  0.005840724  0.004286768
    -0.281023700  8.966680600  0.006401300     0.000339653  0.111504718  0.041906296
    -0.098527200 -3.300273100  8.782200400     0.000869301 -0.000054037  0.113856126

 POSITION                                       TOTAL-FORCE (eV/Angst)
 -----------------------------------------------------------------------------------
      4.48227     -1.09399      4.64600         0.001283     -0.002746     -0.000629
      4.37382      1.37597      5.89092        -0.001129      0.000220      0.002046
      1.68974      0.34464      0.35649        -0.000140     -0.000871      0.001724
     -0.09102     -1.67446      6.34583        -0.000153      0.000423     -0.000214
      2.50641     -1.13009      4.70069        -0.000589     -0.000159     -0.000252
      2.58226     -2.22832      7.60915        -0.000312     -0.000352     -0.000219
      0.70461      0.01913      8.30445         0.000202     -0.000523      0.000261
      0.94260      0.99438      5.55073         0.000569     -0.000382      0.000690
      3.32675      0.36310      7.12827        -0.000284      0.000104      0.000126
      2.72151      0.16533      1.95217        -0.000103     -0.000414      0.000256
      5.20751      0.75545      0.49115        -0.000026     -0.000423      0.000110
     -0.02143     -0.33662      3.17727         0.000019      0.000645      0.000267
      0.81446      2.28760      2.83581        -0.000833      0.000627      0.002121
      3.67212      2.87690      1.18294        -0.000427     -0.000214      0.000192
      3.44351      1.74270      4.09932        -0.000512      0.000377      0.000234
      1.68071      2.19364      7.56889         0.000208      0.000065      0.001004
      4.11708      7.53189      1.09081        -0.002185     -0.000765      0.000318
      1.29078      5.91330      1.63743        -0.000763     -0.000322      0.000191
      4.17696      3.64204      7.10514        -0.000041      0.000433      0.000444
      3.52364      3.61890      4.85315         0.000710     -0.000365     -0.001479
      2.44042      5.02764      6.60930         0.000025     -0.000483      0.001910
     -0.17840      5.36716      6.00119        -0.001044      0.000454      0.000489
      0.91372      3.41762      4.95003        -0.002318      0.003520     -0.003182
      4.76443      5.25450      3.21850        -0.005413      0.005155     -0.000690
      2.20469      5.75625      4.09301         0.005442     -0.000894      0.000534
      1.71349      3.50850      1.38935         0.000489     -0.000393     -0.001279
      1.67499     -0.67083      6.57311         0.003191     -0.001866     -0.003723
      4.31656     -1.12270      8.08958         0.002153     -0.002514     -0.001660
      4.39752      1.28643      2.31338         0.000288      0.000207      0.000860
      1.73979      0.53526      3.68504         0.001697      0.001456     -0.000450
 -----------------------------------------------------------------------------------
    total drift:                                0.018577     -0.014291      0.025081
```

Strain 6 is ε₆ = 1.5%.

```
point 1
DAV:  16    -0.357010411767E+03   -0.28346E-06   -0.12811E-05  5944   0.262E-02
   1 F= -.35701041E+03 E0= -.35701041E+03  d E =-.178367E-62
  in kB      -6.53078    -4.58796    -5.47378   -10.44748    -0.05071     0.65082
  largest force 178.7 meV/Å
point 2
DAV:  14    -0.357021966239E+03    0.52687E-06   -0.72804E-06  4608   0.295E-02
   1 F= -.35702197E+03 E0= -.35702197E+03  d E =-.873080E-50
  in kB      -2.93965    -3.12172    -3.35874    -3.89141     0.14110     1.07553
  largest force 32.0 meV/Å
point 3
DAV:  16    -0.357022360746E+03   -0.72327E-06   -0.87055E-06  5000   0.288E-02
   1 F= -.35702236E+03 E0= -.35702236E+03  d E =-.934828E-30
  in kB      -2.66108    -3.35437    -3.32011    -3.86531     0.38684     1.23091
  largest force 36.5 meV/Å
point 4
DAV:  21    -0.357006750813E+03    0.14290E-05   -0.11733E-06  3240   0.244E-02
   1 F= -.35700675E+03 E0= -.35700675E+03  d E =-.462708E-12
  in kB      -0.50075    -3.33077    -2.80102    -4.01519     1.25586     1.49610
  largest force 160.7 meV/Å
point 5
DAV:  20    -0.357022340740E+03    0.78928E-06   -0.13099E-06  3320   0.229E-02
   1 F= -.35702234E+03 E0= -.35702234E+03  d E =-.701330E-15
  in kB      -2.04033    -2.84125    -3.00743    -4.17708     0.53983     1.09462
  largest force 18.8 meV/Å
point 6
DAV:  14    -0.357022284820E+03    0.13920E-05   -0.13199E-06  3144   0.336E-02
   1 F= -.35702228E+03 E0= -.35702228E+03  d E =-.492691E-13
  in kB      -2.42446    -3.36341    -3.08508    -4.22187     0.51631     1.29864
  largest force 19.1 meV/Å
point 7
DAV:  14    -0.357022613798E+03   -0.30653E-06   -0.17756E-06  3368   0.230E-02
   1 F= -.35702261E+03 E0= -.35702261E+03  d E =-.267568E-12
  in kB      -2.57470    -3.27626    -3.20141    -4.20064     0.46836     1.20816
  largest force 27.4 meV/Å
point 8
DAV:  20    -0.357011851923E+03    0.59749E-06   -0.42344E-06  3640   0.226E-02
   1 F= -.35701185E+03 E0= -.35701185E+03  d E =-.289802E-60
  in kB      -3.18761    -1.88518    -3.54158    -4.02342    -0.24454     0.45248
  largest force 171.2 meV/Å
point 9
DAV:  19    -0.357022637026E+03   -0.88353E-06   -0.39923E-06  4032   0.218E-02
   1 F= -.35702264E+03 E0= -.35702264E+03  d E =-.254790E-61
  in kB      -2.58169    -3.01412    -3.24769    -4.19015     0.42526     1.09584
  largest force 27.3 meV/Å
point 10
DAV:  14    -0.357022697682E+03    0.54395E-07   -0.10096E-06  3000   0.213E-02
   1 F= -.35702270E+03 E0= -.35702270E+03  d E =-.200639E-65
  in kB      -2.55967    -3.14155    -3.22146    -4.16760     0.44618     1.14632
  largest force 4.5 meV/Å
point 11
DAV:  14    -0.357022697477E+03   -0.14006E-07   -0.12666E-07  2576   0.727E-03
   1 F= -.35702270E+03 E0= -.35702270E+03  d E =-.805304E-69
  in kB      -2.63947    -3.22257    -3.30376    -4.16725     0.44819     1.14493
  largest force 5.3 meV/Å
```

The last point's cell, positions and forces are:

```
  volume of cell :      422.44
      direct lattice vectors                 reciprocal lattice vectors
     5.364073000  0.039283300 -0.000725100     0.186393356  0.004442774  0.002888325
    -0.213741400  8.964573200  0.004293900    -0.000810975  0.111510800  0.041903749
    -0.057414500 -3.300518100  8.781955400     0.000015786 -0.000054156  0.113849606

 POSITION                                       TOTAL-FORCE (eV/Angst)
 -----------------------------------------------------------------------------------
      4.51684     -1.07461      4.68073        -0.000776      0.001422     -0.001368
      4.40830      1.40130      5.91632         0.001638      0.000026      0.001143
      1.71485      0.35622      0.37689         0.000296      0.000264      0.000643
     -0.04116     -1.66912      6.34618        -0.000189     -0.000258     -0.000390
      2.54440     -1.11354      4.71826         0.000210      0.000261      0.000064
      2.63142     -2.20178      7.63320        -0.000490     -0.000142      0.000303
      0.73781      0.03037      8.31329        -0.000044      0.000870     -0.000078
      0.98024      1.00662      5.56246        -0.000164     -0.000803     -0.000032
      3.36241      0.38964      7.15633         0.000302      0.000591     -0.000194
      2.75894      0.18026      1.97321         0.000329     -0.000619      0.000062
      5.22929      0.78830      0.52166         0.000454      0.000871      0.000416
      0.01558     -0.33540      3.18381         0.000279     -0.000292     -0.000904
      0.83498      2.29025      2.83474         0.000471     -0.000351     -0.000262
      3.68285      2.89831      1.21306        -0.000097     -0.000463     -0.000112
      3.46712      1.76844      4.12479         0.000696     -0.001009      0.000236
      1.72628      2.22044      7.57557        -0.003351      0.004076     -0.000879
      4.20316      7.55777      1.11699         0.000595      0.000454      0.000188
      1.36317      5.93370      1.64685         0.000490     -0.000229      0.000071
      4.25798      3.66735      7.12734        -0.000512     -0.000335      0.000010
      3.59640      3.64461      4.87848         0.000623     -0.000056     -0.000017
      2.52764      5.05233      6.62786        -0.000017      0.000024     -0.000111
     -0.08011      5.36716      6.01706         0.000854     -0.001839      0.001510
      0.98924      3.42198      4.95167         0.001340     -0.001079      0.002054
      4.84802      5.30030      3.26837        -0.002043     -0.003175     -0.003175
      2.28257      5.77148      4.10609        -0.000945      0.000179      0.000389
      1.71997      3.52144      1.39007         0.000467      0.000063     -0.001228
      1.71924     -0.65300      6.58949        -0.000383      0.000379      0.000003
      4.36104     -1.09045      8.12481         0.000103     -0.001354     -0.000478
      4.42670      1.31539      2.34562         0.000439      0.000950     -0.000154
      1.76937      0.54660      3.69890        -0.000575      0.001577      0.002291
 -----------------------------------------------------------------------------------
    total drift:                               -0.029833      0.014130     -0.012026
```

Strain 6 reversed is ε₆ = −1.5%.

```
point 1
DAV:  19    -0.357010041889E+03   -0.13745E-05   -0.34478E-06  3912   0.307E-02
   1 F= -.35701004E+03 E0= -.35701004E+03  d E =-.286111E-34
  in kB      -3.66838    -5.67757    -5.00028    10.47022    -0.05337    -0.60157
  largest force 182.7 meV/Å
point 2
DAV:  14    -0.357022702624E+03   -0.12710E-05   -0.38006E-06  3904   0.225E-02
   1 F= -.35702270E+03 E0= -.35702270E+03  d E =-.233556E-17
  in kB      -3.69159    -3.28363    -3.36934     3.80360    -0.24397    -1.07932
  largest force 16.3 meV/Å
point 3
DAV:  14    -0.357022859381E+03   -0.37438E-07   -0.12217E-05  4992   0.322E-02
   1 F= -.35702286E+03 E0= -.35702286E+03  d E =-.426554E-23
  in kB      -3.89667    -3.21136    -3.11436     3.86988    -0.50863    -1.11940
  largest force 28.6 meV/Å
point 4
DAV:  19    -0.357017823780E+03   -0.84568E-06   -0.10782E-05  4688   0.266E-02
   1 F= -.35701782E+03 E0= -.35701782E+03  d E =-.241732E-14
  in kB      -4.85136    -3.19323    -3.06865     4.08971    -1.27230    -1.39853
  largest force 83.1 meV/Å
point 5
DAV:  16    -0.357022751944E+03    0.39583E-06   -0.70141E-06  4976   0.286E-02
   1 F= -.35702275E+03 E0= -.35702275E+03  d E =-.278346E-11
  in kB      -3.94089    -3.12827    -3.08193     3.95017    -0.54896    -1.16438
  largest force 46.5 meV/Å
point 6
DAV:  14    -0.357022896265E+03    0.51133E-06   -0.11972E-06  3056   0.227E-02
   1 F= -.35702290E+03 E0= -.35702290E+03  d E =-.575622E-51
  in kB      -3.83527    -3.19108    -3.06078     3.89367    -0.46871    -1.12230
  largest force 13.4 meV/Å
point 7
DAV:  14    -0.357022915857E+03   -0.14825E-07   -0.50015E-07  2664   0.143E-02
   1 F= -.35702292E+03 E0= -.35702292E+03  d E =-.158078E-54
  in kB      -3.98164    -3.34965    -3.24728     3.85812    -0.43298    -1.12850
  largest force 6.2 meV/Å
point 8
DAV:  14    -0.357022930025E+03    0.68500E-07   -0.40172E-07  2576   0.135E-02
   1 F= -.35702293E+03 E0= -.35702293E+03  d E =-.182184E-57
  in kB      -3.94595    -3.31549    -3.24679     3.82717    -0.41309    -1.12384
  largest force 4.1 meV/Å
point 9
DAV:  14    -0.357022930325E+03    0.70831E-07   -0.54556E-07  2576   0.132E-02
   1 F= -.35702293E+03 E0= -.35702293E+03  d E =-.668455E-60
  in kB      -3.92260    -3.27945    -3.24072     3.81921    -0.40160    -1.12439
  largest force 9.3 meV/Å
point 10
DAV:  15    -0.357022064676E+03   -0.63696E-06   -0.12833E-05  4944   0.368E-02
   1 F= -.35702206E+03 E0= -.35702206E+03  d E =-.261977E-62
  in kB      -3.73360    -3.00146    -3.21569     3.76516    -0.34851    -1.12684
  largest force 33.8 meV/Å
point 11
DAV:  16    -0.357022919263E+03    0.43181E-06   -0.11196E-06  2976   0.210E-02
   1 F= -.35702292E+03 E0= -.35702292E+03  d E =-.138043E-63
  in kB      -3.88815    -3.23667    -3.21128     3.83150    -0.41060    -1.12240
  largest force 8.7 meV/Å
point 12
DAV:  14    -0.357022930946E+03   -0.55246E-07   -0.45155E-07  2576   0.147E-02
   1 F= -.35702293E+03 E0= -.35702293E+03  d E =-.155403E-64
  in kB      -3.91531    -3.28761    -3.24777     3.80564    -0.40884    -1.12531
  largest force 3.5 meV/Å
point 13
DAV:  14    -0.357022931283E+03   -0.60027E-08   -0.62392E-08  2576   0.501E-03
   1 F= -.35702293E+03 E0= -.35702293E+03  d E =-.571709E-64
  in kB      -3.92756    -3.29866    -3.25954     3.80483    -0.40863    -1.12529
  largest force 5.4 meV/Å
```

The last point's cell, positions and forces are:

```
  volume of cell :      422.44
      direct lattice vectors                 reciprocal lattice vectors
     5.364087200 -0.041177900 -0.000725100     0.186480972  0.007239332  0.002888327
    -0.348241600  8.968788000  0.004293900     0.000861690  0.111511181  0.041903748
    -0.007910500 -3.300028100  8.781955400     0.000014976 -0.000053925  0.113849606

 POSITION                                       TOTAL-FORCE (eV/Angst)
 -----------------------------------------------------------------------------------
      4.52353     -1.10923      4.71149         0.000915     -0.000458     -0.002604
      4.40746      1.35348      5.91168        -0.000310      0.000476      0.002283
      1.67985      0.32660      0.37819         0.001016     -0.001502      0.000981
     -0.02409     -1.68422      6.35064         0.000015      0.000201     -0.000167
      2.54803     -1.14237      4.71285         0.000808      0.000114     -0.000341
      2.64709     -2.25223      7.62925        -0.000284     -0.000636      0.000812
      0.77869      0.01363      8.31488        -0.000224     -0.000269      0.000009
      0.97785      0.97592      5.56829        -0.000305     -0.001030      0.000055
      3.40010      0.32697      7.15126        -0.000277     -0.000788     -0.000420
      2.72946      0.14261      1.97165         0.000181      0.000053      0.000404
      5.19906      0.71287      0.52248         0.000556     -0.000109      0.000336
     -0.01206     -0.33525      3.18024         0.000454      0.000199     -0.000536
      0.83096      2.27782      2.83926         0.000063      0.000281      0.000017
      3.67423      2.84424      1.21276         0.000044     -0.000275     -0.000502
      3.46040      1.72142      4.12386         0.000317     -0.000179      0.000014
      1.67789      2.18533      7.56621         0.000542     -0.000097     -0.000102
      4.03278      7.48851      1.13112         0.000058     -0.000226     -0.000290
      1.30055      5.90645      1.64267         0.000284     -0.000212      0.000154
      4.16878      3.61033      7.13534         0.000141     -0.000207      0.000362
      3.52740      3.59574      4.87798         0.000031     -0.000569     -0.000056
      2.44436      5.00827      6.62629         0.000229     -0.000104      0.000146
     -0.16363      5.36265      6.00187        -0.000197      0.000331     -0.000384
      0.91423      3.41206      4.94103        -0.001006     -0.000146     -0.003536
      4.77110      5.24271      3.25874        -0.000928      0.004361      0.002967
      2.20953      5.74322      4.10910        -0.002270     -0.000969      0.000084
      1.72214      3.50167      1.39045         0.000072      0.000143     -0.000075
      1.74303     -0.68785      6.59020         0.000321      0.001493     -0.000639
      4.38493     -1.16179      8.12478         0.000578      0.001469     -0.000423
      4.41217      1.25064      2.34538        -0.000973     -0.000696      0.001745
      1.75290      0.52014      3.70017         0.000149     -0.000648     -0.000294
 -----------------------------------------------------------------------------------
    total drift:                                0.000817      0.004477     -0.013649
```

### From the stresses to their changes

With a finite basis, VASP's normal stresses carry an offset, which its energies don't, and which falls as one over the volume. It can be read from any strain that changes the volume, provided that both its cells settled and stayed in the same state. Between the two signs, Simpson's rule gives the work per volume as (σ₊ + 4σ₀ + σ₋)·ε/3, and the excess of that over the rise in energy per volume, divided by the change in relative volume, is the offset.

| strain | work (MPa) | rise in energy (MPa) | change in relative volume | offset (GPa) |
| --- | --- | --- | --- | --- |
| 1 | 6.45 | -1.53 | 0.020 | 0.399 |
| 2 | 6.27 | -1.23 | 0.020 | 0.375 |
| 3 | 6.58 | -1.12 | 0.020 | 0.385 |

Their median, 0.385 GPa, times the unstrained volume over the cell's own, is taken off every normal stress from here on. The values span 0.025 GPa. That leaves the unstrained cell with a stress of -0.052 -0.054 -0.050 -0.003 0.002 0.001 GPa.

Strain 1. Less the offset, the relaxed stress is 1.550 0.369 0.552 -0.105 -0.040 -0.047 GPa, and the opposite strain's -1.718 -0.485 -0.693 0.138 0.052 0.042. Half their difference is 1.634 0.427 0.623 -0.121 -0.046 -0.045 GPa. From the first points, with the atoms clamped, it is 2.281 0.738 0.810 -0.061 -0.004 0.044 GPa. The atoms relaxed away from where the strain put them. Taking half the difference between the two signs, the root mean square and the largest shift of each element are, in mÅ: Li 9.2 and 12.4; O 8.2 and 12.0; Na 10.4 and 13.6; S 12.9 and 15.3; Cu 12.9 and 20.8; Ag 18.7 and 22.2; In 17.3 and 19.6; Sn 5.4 and 5.9.

Strain 2. Less the offset, the relaxed stress is 0.363 0.943 0.448 0.089 -0.018 -0.002 GPa, and the opposite strain's -0.501 -1.156 -0.576 -0.077 0.041 0.003. Half their difference is 0.432 1.050 0.512 0.083 -0.030 -0.002 GPa. From the first points, with the atoms clamped, it is 0.735 2.172 0.791 0.027 0.002 -0.090 GPa. The atoms relaxed away from where the strain put them. Taking half the difference between the two signs, the root mean square and the largest shift of each element are, in mÅ: Li 16.9 and 28.4; O 15.0 and 21.6; Na 32.6 and 36.5; S 24.0 and 30.5; Cu 13.1 and 17.1; Ag 17.4 and 21.5; In 15.7 and 16.9; Sn 7.4 and 8.5.

Strain 3. Less the offset, the relaxed stress is 0.564 0.448 1.412 -0.159 0.019 0.007 GPa, and the opposite strain's -0.693 -0.559 -1.545 0.186 0.000 -0.007. Half their difference is 0.628 0.503 1.479 -0.172 0.009 0.007 GPa. From the first points, with the atoms clamped, it is 0.811 0.789 2.244 -0.073 -0.034 -0.034 GPa. The atoms relaxed away from where the strain put them. Taking half the difference between the two signs, the root mean square and the largest shift of each element are, in mÅ: Li 12.0 and 12.6; O 10.8 and 17.8; Na 7.2 and 8.8; S 16.1 and 19.0; Cu 8.7 and 11.6; Ag 16.3 and 22.7; In 13.9 and 19.0; Sn 5.4 and 6.2.

Strain 4. Less the offset, the relaxed stress is -0.218 0.071 -0.307 0.553 -0.019 -0.041 GPa, and the opposite strain's 0.114 -0.162 0.207 -0.559 0.018 0.052. Half their difference is -0.166 0.116 -0.257 0.556 -0.019 -0.047 GPa. From the first points, with the atoms clamped, it is 0.137 0.262 0.115 1.109 -0.060 -0.005 GPa. The atoms relaxed away from where the strain put them. Taking half the difference between the two signs, the root mean square and the largest shift of each element are, in mÅ: Li 17.8 and 19.6; O 15.3 and 21.3; Na 20.4 and 22.2; S 19.5 and 22.7; Cu 11.0 and 16.4; Ag 21.6 and 26.1; In 15.4 and 15.5; Sn 9.6 and 11.8.

Strain 5. Less the offset, the relaxed stress is -0.115 -0.098 -0.030 -0.012 0.614 -0.115 GPa, and the opposite strain's 0.006 0.004 -0.055 0.023 -0.618 0.112. Half their difference is -0.061 -0.051 0.013 -0.017 0.616 -0.114 GPa. From the first points, with the atoms clamped, it is -0.172 -0.164 -0.213 -0.060 1.051 -0.061 GPa. The atoms relaxed away from where the strain put them. Taking half the difference between the two signs, the root mean square and the largest shift of each element are, in mÅ: Li 12.8 and 14.0; O 8.1 and 11.5; Na 25.8 and 35.6; S 23.3 and 27.2; Cu 8.5 and 13.3; Ag 16.6 and 21.8; In 10.7 and 13.7; Sn 6.2 and 7.3.

Strain 6. Less the offset, the relaxed stress is -0.121 -0.063 -0.055 -0.045 -0.114 0.417 GPa, and the opposite strain's 0.008 -0.055 -0.059 0.041 0.113 -0.380. Half their difference is -0.064 -0.004 0.002 -0.043 -0.114 0.399 GPa. From the first points, with the atoms clamped, it is 0.143 -0.054 0.024 0.000 -0.063 1.046 GPa. The atoms relaxed away from where the strain put them. Taking half the difference between the two signs, the root mean square and the largest shift of each element are, in mÅ: Li 17.8 and 23.2; O 14.4 and 22.5; Na 22.3 and 29.8; S 16.0 and 18.0; Cu 7.2 and 8.4; Ag 11.2 and 13.2; In 20.2 and 27.6; Sn 5.3 and 8.2.

### Checks

The energies give a second estimate of each strain's stiffness, ε·Cε/|ε|², which owes nothing to the stresses. It can be much noisier, since the number of plane waves changes in steps with the cell, and so is only a check against gross errors. The sag is the work done on a cell, by the trapezoid rule, less its rise in energy, as a mean over the two signs. It is near zero if the response is linear, and large if the atoms or electrons fell into another state.

| strain | stiffness from the stresses (GPa) | from the energies (GPa) | mean sag (meV/atom) | largest shift of an atom (mÅ) | largest stress that the fit misses (GPa) |
| --- | --- | --- | --- | --- | --- |
| 1 | 163.4 | 163.5 | -0.001 | 22.9 | 0.007 |
| 2 | 105.0 | 108.4 | -0.015 | 38.1 | 0.004 |
| 3 | 147.9 | 150.4 | -0.011 | 24.9 | 0.004 |
| 4 | 37.1 | 38.6 | -0.015 | 29.3 | 0.005 |
| 5 | 41.0 | 41.9 | -0.009 | 36.7 | 0.003 |
| 6 | 26.6 | 27.9 | -0.014 | 35.4 | 0.002 |

To test the k-mesh, strain 1's relaxed cells were calculated again on a 5×3×3 mesh, without relaxing further. Less the offset, the stress came out, in GPa, as:

```
strain 1          1.5445 0.3711 0.5546 -0.1052 -0.0429 -0.0475
strain 1 reversed -1.7232 -0.4826 -0.6928 0.1374 0.0506 0.0416
```

Divided by the strain's smallest component, 1%, the change in half their difference moves a constant by at most 0.11 GPa.

To test the strain's size, strain 6 was repeated at half of it.

For ε₆ = 0.75%, the points were:

```
point 1
DAV:  17    -0.357025960825E+03   -0.10478E-06   -0.79133E-06  4232   0.243E-02
   1 F= -.35702596E+03 E0= -.35702596E+03  d E =-.593880E-12
  in kB      -3.56694    -2.53760    -3.03663    -5.24861     0.05268     0.29454
  largest force 90.1 meV/Å
point 2
DAV:  13    -0.357028882253E+03    0.65324E-06   -0.49846E-06  4128   0.289E-02
   1 F= -.35702888E+03 E0= -.35702888E+03  d E =-.100385E-13
  in kB      -3.08073    -3.30574    -3.36543    -1.98827     0.14095     0.54221
  largest force 22.8 meV/Å
point 3
DAV:  14    -0.357028853750E+03    0.52885E-06   -0.25534E-06  3368   0.267E-02
   1 F= -.35702885E+03 E0= -.35702885E+03  d E =-.100275E-56
  in kB      -2.78530    -3.18075    -3.32672    -1.91835     0.21172     0.48047
  largest force 24.0 meV/Å
point 4
DAV:  12    -0.357029034614E+03    0.33322E-06   -0.43919E-06  3608   0.261E-02
   1 F= -.35702903E+03 E0= -.35702903E+03  d E =-.189110E-63
  in kB      -3.01060    -3.33297    -3.38125    -2.12936     0.20972     0.53589
  largest force 20.4 meV/Å
point 5
DAV:  15    -0.357028892668E+03   -0.29428E-06   -0.32530E-06  3456   0.212E-02
   1 F= -.35702889E+03 E0= -.35702889E+03  d E =-.330324E-68
  in kB      -3.14167    -3.38647    -3.45376    -2.14255     0.04720     0.49580
  largest force 35.2 meV/Å
point 6
DAV:  14    -0.357029001852E+03   -0.44908E-06   -0.35596E-06  3464   0.251E-02
   1 F= -.35702900E+03 E0= -.35702900E+03  d E =-.802074E-67
  in kB      -3.04012    -3.40211    -3.42127    -2.09841     0.11719     0.52989
  largest force 35.4 meV/Å
point 7
DAV:  14    -0.357028947637E+03    0.81513E-07   -0.82639E-07  2832   0.224E-02
   1 F= -.35702895E+03 E0= -.35702895E+03  d E =-.499882E-66
  in kB      -3.00472    -3.44979    -3.38203    -2.04889     0.06231     0.53493
  largest force 22.7 meV/Å
point 8
DAV:  14    -0.357028865922E+03   -0.41215E-07   -0.16276E-06  3024   0.212E-02
   1 F= -.35702887E+03 E0= -.35702887E+03  d E =-.414155E-66
  in kB      -2.94088    -3.45120    -3.28822    -2.01684     0.06139     0.58194
  largest force 24.1 meV/Å
point 9
DAV:  14    -0.357028948018E+03   -0.25087E-06   -0.16808E-06  2648   0.243E-02
   1 F= -.35702895E+03 E0= -.35702895E+03  d E =-.597949E-66
  in kB      -3.01102    -3.48466    -3.39182    -2.04473     0.09004     0.56887
  largest force 50.5 meV/Å
point 10
DAV:  14    -0.357028921904E+03   -0.63625E-07   -0.67276E-07  2856   0.182E-02
   1 F= -.35702892E+03 E0= -.35702892E+03  d E =-.347973E-67
  in kB      -2.97343    -3.39770    -3.37873    -2.08041     0.22016     0.65357
  largest force 22.6 meV/Å
point 11
DAV:  14    -0.357029001668E+03   -0.62377E-07   -0.92136E-07  2816   0.199E-02
   1 F= -.35702900E+03 E0= -.35702900E+03  d E =-.895340E-66
  in kB      -3.06359    -3.47002    -3.43626    -2.08314     0.11606     0.54375
  largest force 15.1 meV/Å
point 12
DAV:  14    -0.357028886697E+03   -0.78689E-07   -0.93623E-07  2912   0.197E-02
   1 F= -.35702889E+03 E0= -.35702889E+03  d E =-.197621E-65
  in kB      -3.07246    -3.49798    -3.38217    -2.08737     0.08412     0.53113
  largest force 42.8 meV/Å
point 13
DAV:  14    -0.357029004961E+03   -0.36994E-06   -0.24112E-06  2928   0.253E-02
   1 F= -.35702900E+03 E0= -.35702900E+03  d E =-.356661E-66
  in kB      -3.09290    -3.50576    -3.41096    -2.09127     0.14457     0.56080
  largest force 51.6 meV/Å
point 14
DAV:  14    -0.357028875630E+03   -0.45332E-06   -0.24859E-06  3208   0.192E-02
   1 F= -.35702888E+03 E0= -.35702888E+03  d E =-.212307E-67
  in kB      -3.11306    -3.53507    -3.29122    -2.10067     0.22378     0.61067
  largest force 26.6 meV/Å
point 15
DAV:  14    -0.357029014132E+03   -0.39407E-07   -0.59532E-07  2680   0.149E-02
   1 F= -.35702901E+03 E0= -.35702901E+03  d E =-.163358E-66
  in kB      -3.05700    -3.46183    -3.35463    -2.10600     0.17876     0.57545
  largest force 23.9 meV/Å
point 16
DAV:  14    -0.357028999137E+03    0.13421E-07   -0.65722E-07  2904   0.196E-02
   1 F= -.35702900E+03 E0= -.35702900E+03  d E =-.348883E-66
  in kB      -2.97532    -3.35267    -3.36188    -2.15251     0.20578     0.59202
  largest force 8.4 meV/Å
point 17
DAV:  14    -0.357029021555E+03   -0.11038E-07   -0.37507E-07  2576   0.114E-02
   1 F= -.35702902E+03 E0= -.35702902E+03  d E =-.246726E-66
  in kB      -2.97606    -3.32868    -3.37391    -2.14415     0.21840     0.56182
  largest force 9.5 meV/Å
point 18
DAV:  14    -0.357029036182E+03   -0.11896E-08   -0.79367E-07  2576   0.134E-02
   1 F= -.35702904E+03 E0= -.35702904E+03  d E =-.257518E-66
  in kB      -3.03810    -3.38065    -3.37004    -2.14312     0.21829     0.56499
  largest force 20.9 meV/Å
point 19
DAV:  14    -0.357028999370E+03   -0.95788E-07   -0.61884E-07  2624   0.131E-02
   1 F= -.35702900E+03 E0= -.35702900E+03  d E =-.360627E-66
  in kB      -3.00709    -3.39163    -3.39201    -2.15046     0.20465     0.59526
  largest force 10.9 meV/Å
point 20
DAV:  14    -0.357028999557E+03   -0.56862E-08   -0.56852E-08  2576   0.455E-03
   1 F= -.35702900E+03 E0= -.35702900E+03  d E =-.366143E-66
  in kB      -3.00039    -3.38586    -3.38671    -2.15090     0.20467     0.59477
  largest force 6.4 meV/Å
```

For ε₆ = −0.75%, the points were:

```
point 1
DAV:  19    -0.357025653042E+03   -0.11089E-06   -0.84766E-06  4704   0.263E-02
   1 F= -.35702565E+03 E0= -.35702565E+03  d E =-.110917E-51
  in kB      -2.23702    -3.19382    -2.88609     5.22806     0.00834    -0.32306
  largest force 90.9 meV/Å
point 2
DAV:  12    -0.357028574325E+03   -0.46129E-06   -0.74455E-06  4704   0.341E-02
   1 F= -.35702857E+03 E0= -.35702857E+03  d E =-.104200E-11
  in kB      -3.67804    -3.44121    -3.43039     1.95754    -0.23195    -0.57994
  largest force 18.6 meV/Å
point 3
DAV:  15    -0.357028693628E+03   -0.33424E-06   -0.35299E-06  3800   0.225E-02
   1 F= -.35702869E+03 E0= -.35702869E+03  d E =-.309902E-52
  in kB      -3.77816    -3.36476    -3.29413     2.07946    -0.35867    -0.60607
  largest force 10.2 meV/Å
point 4
DAV:  11    -0.357028700851E+03   -0.91579E-06   -0.71318E-06  4744   0.317E-02
   1 F= -.35702870E+03 E0= -.35702870E+03  d E =-.658274E-59
  in kB      -3.76418    -3.29369    -3.35089     2.08693    -0.35238    -0.66116
  largest force 13.1 meV/Å
point 5
DAV:  19    -0.357000157087E+03    0.16063E-06   -0.14791E-06  3360   0.222E-02
   1 F= -.35700016E+03 E0= -.35700016E+03  d E =-.636862E-62
  in kB      -2.78845    -0.47514    -4.25223     2.39924    -0.17473    -2.14713
  largest force 184.9 meV/Å
point 6
DAV:  19    -0.357028542445E+03   -0.12079E-05   -0.14349E-05  4288   0.326E-02
   1 F= -.35702854E+03 E0= -.35702854E+03  d E =-.816746E-65
  in kB      -3.74849    -3.18203    -3.49170     2.05477    -0.30878    -0.71990
  largest force 10.5 meV/Å
point 7
DAV:  14    -0.357028686963E+03    0.48356E-06   -0.78721E-07  2912   0.178E-02
   1 F= -.35702869E+03 E0= -.35702869E+03  d E =-.144202E-63
  in kB      -3.70324    -3.21931    -3.34955     2.09404    -0.33345    -0.67028
  largest force 8.9 meV/Å
point 8
DAV:  14    -0.357028674643E+03   -0.15531E-06   -0.17634E-06  2880   0.179E-02
   1 F= -.35702867E+03 E0= -.35702867E+03  d E =-.544222E-62
  in kB      -3.77355    -3.30472    -3.53104     2.11961    -0.34924    -0.69831
  largest force 36.4 meV/Å
point 9
DAV:  14    -0.357028710346E+03   -0.83804E-07   -0.80622E-07  2576   0.183E-02
   1 F= -.35702871E+03 E0= -.35702871E+03  d E =-.859454E-62
  in kB      -3.75073    -3.27696    -3.47295     2.10071    -0.30182    -0.66478
  largest force 34.0 meV/Å
point 10
DAV:  14    -0.357028693154E+03   -0.98953E-09   -0.34824E-06  3704   0.216E-02
   1 F= -.35702869E+03 E0= -.35702869E+03  d E =-.278852E-62
  in kB      -3.72218    -3.19151    -3.28568     2.04919    -0.26955    -0.61132
  largest force 15.4 meV/Å
point 11
DAV:  14    -0.357028343177E+03    0.12495E-05   -0.35846E-06  4040   0.281E-02
   1 F= -.35702834E+03 E0= -.35702834E+03  d E =-.224150E-64
  in kB      -3.52905    -3.14778    -3.11496     2.03396    -0.04350    -0.42717
  largest force 19.8 meV/Å
point 12
DAV:  15    -0.357028658490E+03   -0.59307E-06   -0.37829E-06  3544   0.253E-02
   1 F= -.35702866E+03 E0= -.35702866E+03  d E =-.340217E-62
  in kB      -3.71526    -3.20878    -3.25008     2.04559    -0.24144    -0.59497
  largest force 16.0 meV/Å
point 13
DAV:  14    -0.357028571232E+03    0.28473E-06   -0.92449E-07  2744   0.225E-02
   1 F= -.35702857E+03 E0= -.35702857E+03  d E =-.131407E-62
  in kB      -3.66924    -3.21099    -3.19744     2.04668    -0.20202    -0.56046
  largest force 9.9 meV/Å
point 14
DAV:  14    -0.357028640971E+03   -0.11310E-06   -0.60716E-07  2576   0.154E-02
   1 F= -.35702864E+03 E0= -.35702864E+03  d E =-.222006E-62
  in kB      -3.64905    -3.24584    -3.25674     2.07098    -0.22255    -0.58859
  largest force 11.6 meV/Å
point 15
DAV:  14    -0.357028646868E+03    0.12055E-06   -0.68824E-07  2624   0.166E-02
   1 F= -.35702865E+03 E0= -.35702865E+03  d E =-.221940E-62
  in kB      -3.68271    -3.35953    -3.33019     2.11558    -0.22094    -0.57385
  largest force 14.3 meV/Å
point 16
DAV:  14    -0.357028627088E+03    0.29981E-07   -0.12070E-06  2912   0.212E-02
   1 F= -.35702863E+03 E0= -.35702863E+03  d E =-.113112E-61
  in kB      -3.67385    -3.37816    -3.24677     2.11744    -0.23317    -0.52499
  largest force 21.3 meV/Å
point 17
DAV:  15    -0.357028308451E+03    0.27226E-06   -0.66597E-06  3784   0.335E-02
   1 F= -.35702831E+03 E0= -.35702831E+03  d E =-.873259E-61
  in kB      -3.66637    -3.45028    -3.17971     2.11609    -0.29497    -0.47991
  largest force 53.4 meV/Å
point 18
DAV:  14    -0.357028662665E+03    0.74771E-06   -0.86679E-06  4560   0.336E-02
   1 F= -.35702866E+03 E0= -.35702866E+03  d E =-.563283E-61
  in kB      -3.57175    -3.28946    -3.14798     2.07545    -0.30940    -0.55096
  largest force 40.4 meV/Å
point 19
DAV:  14    -0.357028687455E+03    0.46702E-06   -0.65543E-06  4752   0.299E-02
   1 F= -.35702869E+03 E0= -.35702869E+03  d E =-.453744E-61
  in kB      -3.78787    -3.30609    -3.44030     2.08836    -0.32721    -0.67425
  largest force 16.0 meV/Å
point 20
DAV:  14    -0.357028686900E+03   -0.19485E-07   -0.17137E-07  2576   0.828E-03
   1 F= -.35702869E+03 E0= -.35702869E+03  d E =-.428645E-61
  in kB      -3.74598    -3.26284    -3.39828     2.09144    -0.33145    -0.67174
  largest force 24.8 meV/Å
point 21
DAV:  14    -0.357028687150E+03   -0.67372E-07   -0.72501E-07  3630   0.170E-02
   1 F= -.35702869E+03 E0= -.35702869E+03  d E =-.334672E-13
  in kB      -3.75222    -3.26897    -3.40351     2.09256    -0.33385    -0.67123
  largest force 12.7 meV/Å
point 22
DAV:  14    -0.357028687223E+03   -0.14454E-07   -0.92316E-08  2940   0.564E-03
   1 F= -.35702869E+03 E0= -.35702869E+03  d E =-.141523E-59
  in kB      -3.73587    -3.25362    -3.38892     2.09242    -0.33169    -0.67169
  largest force 11.5 meV/Å
```

Less the offset, the relaxed stress is -0.085 -0.046 -0.046 -0.020 -0.059 0.215 GPa, and the opposite strain's -0.011 -0.060 -0.046 0.033 0.067 -0.209. Half their difference is -0.037 0.007 0.000 -0.027 -0.063 0.212 GPa. Doubled, that is -0.074 0.013 0.000 -0.054 -0.127 0.424 GPa, against the whole strain's -0.064 -0.004 0.002 -0.043 -0.114 0.399. The difference has a part of 0.0018 GPa that is common to the three normal stresses, and at most 0.0257 GPa besides. The first is read as noise in the pressure, which any strain would have, and over a normal strain of 1% it is 0.18 GPa in a constant. The second holds noise as well as any curvature, and over the whole strain's smallest component, 1.5%, it is 1.72 GPa.

### The tensor

A least-squares fit of a tensor with the crystal's symmetry to all these stresses has 15 to spare. It leaves at most 0.75 GPa unexplained in a constant, and a standard deviation of 0.37 GPa. With the atoms relaxed it is, in GPa:

```
   163.4     43.0     62.6    -11.4     -4.2     -4.3
    43.0    105.0     50.8      7.9     -3.3     -0.2
    62.6     50.8    147.9    -17.1      0.9      0.3
   -11.4      7.9    -17.1     37.1     -1.2     -3.0
    -4.2     -3.3      0.9     -1.2     41.0     -7.6
    -4.3     -0.2      0.3     -3.0     -7.6     26.6
```

With the atoms clamped it is:

```
   228.1     73.6     81.1      4.4     -8.1      8.0
    73.6    217.2     79.0     12.9     -7.5     -5.3
    81.1     79.0    224.4      3.0    -10.9      0.0
     4.4     12.9      3.0     73.9     -4.0     -0.2
    -8.1     -7.5    -10.9     -4.0     70.1     -4.1
     8.0     -5.3      0.0     -0.2     -4.1     69.7
```

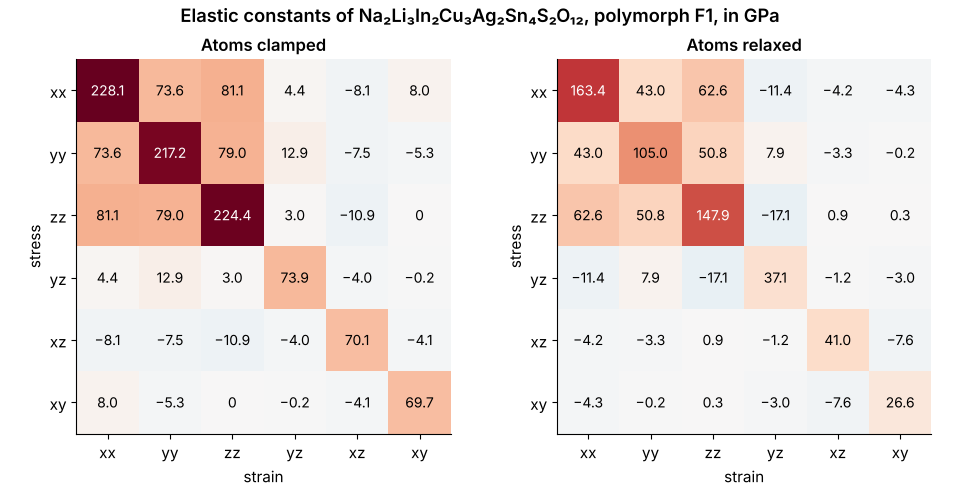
The elastic constants of polymorph F1 in GPa, with the atoms carried along by the strain (left) and after they relax (right). The atoms' own relaxation lowers the six diagonal constants by 28 to 62%.

The error bar of a constant is taken as the root of the summed squares of the fit's scatter, the change with the mesh and the change with the size of the strain, which is √(0.37² + 0.11² + 1.72²) = 1.76 GPa. A constant with an index of 1, 2 or 3 also has the noise in the pressure, which makes √(1.76² + 0.18²) = 1.77 GPa. It covers those alone, as far as the runs here test them. It leaves out the cutoff, the Fourier grids, the limit on forces, the stress left in the unstrained cell, the functional's error and the effect of temperature.

A crystal is mechanically stable if every strain costs energy, which needs all six eigenvalues to be positive in Kelvin's form, where each shear's row and column is multiplied by √2. They are 42.8, 50.7, 87.3, 96.2, 97.0 and 251.6 GPa. It is mechanically stable, since the tensor's least eigenvalue is 42.8 GPa, for a strain in the proportions ε₁ = 0.12, ε₂ = −0.24, ε₃ = 0.13, ε₄ = 0.57, ε₅ = 0.4, ε₆ = 1. This tests uniform strains only. The atoms relax within each strained cell's own size and symmetry, so an unstable vibration need not show.

In 7 of the 15 cells the relaxation stopped above the limit on forces, at up to 15 meV/Å.

### A polycrystal's moduli

The compliance is the tensor's inverse. In 1/TPa it is:

```
    7.80    -2.17    -2.34     1.96     1.07     1.81
   -2.17    12.82    -4.11    -5.34     0.62    -0.61
   -2.34    -4.11     9.70     4.61    -0.68    -0.21
    1.96    -5.34     4.61    31.21     1.35     4.10
    1.07     0.62    -0.68     1.35    26.01     7.76
    1.81    -0.61    -0.21     4.10     7.76    40.60
```

Voigt's bound gives every grain the same strain. With A = C₁₁ + C₂₂ + C₃₃ = 416.2, B = C₁₂ + C₁₃ + C₂₃ = 156.3 and D = C₄₄ + C₅₅ + C₆₆ = 104.7 GPa, the bulk modulus is (A + 2B)/9 = 81.0 GPa and the shear modulus (A − B + 3D)/15 = 38.3 GPa. Reuss's bound gives every grain the same stress. The same sums of the compliance are A′ = 30.32, B′ = -8.61 and D′ = 97.81 per TPa, so the bulk modulus is 1/(A′ + 2B′) = 76.4 GPa and the shear modulus 15/(4A′ − 4B′ + 3D′) = 33.4 GPa.

Hill's means of the two bounds are K = 78.7 GPa and G = 35.8 GPa. Young's modulus is then 9KG/(3K + G) = 93.3 GPa, and Poisson's ratio (3K − 2G)/(6K + 2G) = 0.302. The universal index of anisotropy comes from the ratios of the bounds, as 5 × 38.270/33.395 + 80.973/76.376 − 6 = 0.79, where an isotropic solid has 0.

Pugh's ratio K/G is 2.20. The larger it is, the more easily the crystal shears for its resistance to compression.

### How it depends on direction

Written with four indices, C_ijkl is the entry of Voigt's matrix, and S_ijkl is that of the compliance above, halved for each of its two pairs of indices that is a shear. Along a unit vector n, Young's modulus is 1/(S_ijkl n_i n_j n_k n_l), and the linear compressibility, by which a pressure shortens that direction, is S_ijkk n_i n_j. The shear modulus and Poisson's ratio also depend on a second direction at right angles, so the table has their ranges. The squares of the three sound speeds are the eigenvalues of C_ijkl n_j n_l over the density. The directions are those of the conventional cell.

| direction | Young's modulus (GPa) | linear compressibility (1/TPa) | shear modulus (GPa) | Poisson's ratio | sound speeds (km/s) |
| --- | --- | --- | --- | --- | --- |
| [1 0 0] | 128.2 | 3.29 | 22.8 to 44.1 | 0.16 to 0.41 | 2.02, 2.80, 5.39 |
| [0 1 0] | 77.7 | 6.51 | 24.2 to 33.3 | 0.18 to 0.32 | 2.17, 2.55, 4.34 |
| [0 0 1] | 126.3 | 3.26 | 24.5 to 44.2 | 0.15 to 0.44 | 2.10, 2.80, 5.34 |
| [1 1 0] | 69.2 | 6.18 | 24.6 to 46.0 | 0.13 to 0.44 | 2.20, 2.93, 4.28 |
| [1 −1 0] | 69.0 | 5.18 | 30.3 to 46.5 | 0.13 to 0.51 | 2.41, 2.95, 4.41 |
| [1 0 1] | 125.9 | 3.52 | 22.3 to 45.2 | 0.18 to 0.38 | 2.00, 2.84, 5.31 |
| [1 0 −1] | 121.6 | 3.01 | 25.7 to 47.0 | 0.21 to 0.42 | 2.15, 2.91, 5.33 |
| [0 1 1] | 82.0 | 4.74 | 26.7 to 43.2 | 0.11 to 0.50 | 2.30, 2.90, 4.56 |
| [0 1 −1] | 72.5 | 4.85 | 35.5 to 40.6 | 0.21 to 0.44 | 2.60, 2.68, 4.72 |
| [1 1 1] | 68.4 | 5.04 | 30.1 to 48.5 | 0.14 to 0.51 | 2.41, 2.96, 4.46 |
| [1 1 −1] | 81.4 | 4.75 | 32.6 to 36.7 | 0.21 to 0.40 | 2.53, 2.61, 4.84 |
| [1 −1 1] | 71.6 | 4.59 | 38.0 to 41.0 | 0.23 to 0.44 | 2.60, 2.74, 4.75 |
| [1 −1 −1] | 78.6 | 3.86 | 34.1 to 46.2 | 0.20 to 0.50 | 2.64, 2.92, 4.65 |

Over all directions, given as Cartesian unit vectors, Young's modulus runs from 60.7 GPa along (0.68, 0.60, 0.41) to 131.4 GPa along (0.99, -0.03, -0.12), and the linear compressibility runs from 2.77 per TPa along (-0.68, -0.03, 0.73) to 6.75 per TPa along (0.17, 0.97, 0.19). The shear modulus runs from 21.5 to 49.6 GPa, and Poisson's ratio from 0.09 to 0.57.

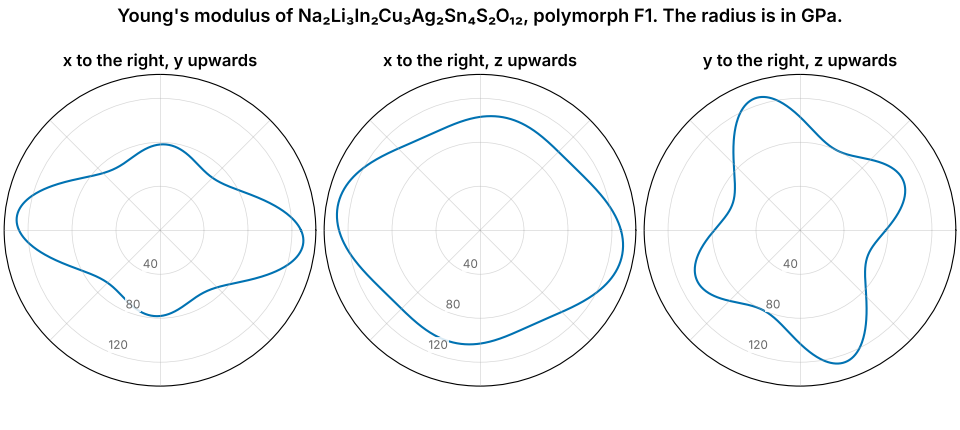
Young's modulus of polymorph F1 along each direction in the three Cartesian planes. An isotropic solid would give three equal circles. Over all directions, in these planes or not, it runs from 60.7 to 131.4 GPa.

### Sound and the Debye temperature

With the standard atomic masses, the cell's 1433.76 u in 422.47 Å³ make a density ρ of 5.635 g/cm³. In a polycrystal the longitudinal speed is √((K + 4G/3)/ρ) = 4.737 km/s and the transverse √(G/ρ) = 2.522 km/s. With these as v_l and v_t, Debye's mean speed is v = [(2/v_t³ + 1/v_l³)/3]^(−1/3) = 2.817 km/s. Averaging the single crystal's own 1/v³ over directions gives 2.776 km/s instead. With 30 atoms in the cell, Debye's wave number is k_D = (6π² N/V)^(1/3) = 1.6141 per Å, and the Debye temperature is ħ k_D v/k_B = 347 K. It governs the lattice's heat capacity at low temperatures, and ignores the optical branches.

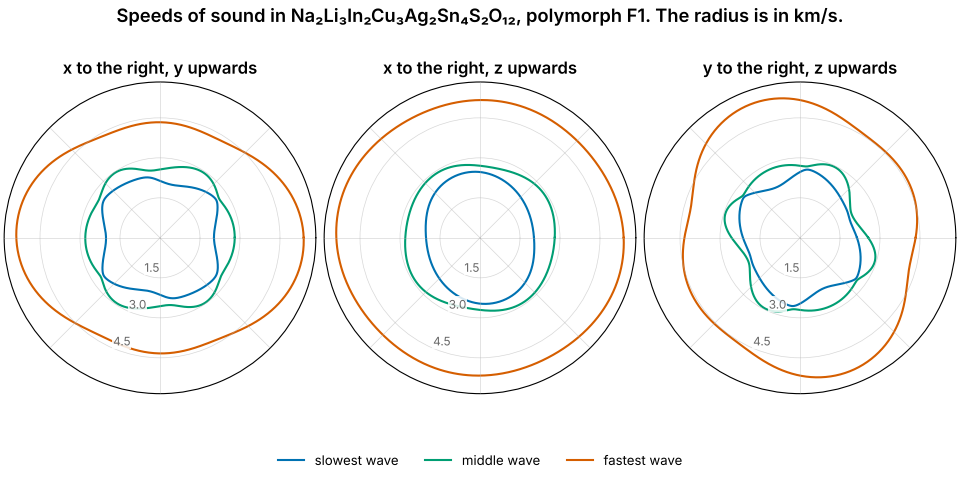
The phase speeds of the three sound waves of polymorph F1 along each direction in the three Cartesian planes. In these planes the slowest falls to 1.98 km/s, and the fastest reaches 5.41 km/s.

For error bars, the working above was repeated on 1,000 tensors. In each, every independent constant was shifted by a Gaussian draw with a standard deviation of 1.76 GPa. The noise in the pressure, 0.18 GPa, was drawn once for all the constants whose indices are both at most 3, and separately for each that has one such index. Half the range that holds the middle 68% of the results gives K = 78.7 ± 0.8 GPa, G = 35.8 ± 0.8 GPa, a Young's modulus of 93.3 ± 1.9 GPa, a Poisson's ratio of 0.302 ± 0.005, a longitudinal speed of 4.74 ± 0.03 km/s, a transverse speed of 2.52 ± 0.03 km/s and a Debye temperature of 347 ± 4 K. These leave out the uncertainty of Hill's mean itself, which the bounds put within ±2.3 GPa for K and ±2.4 GPa for G.

### Films

A film that is held to a substrate has an equal strain e in its plane and no stress on its faces. Its energy per volume is M e², where M is the plane's biaxial modulus, and its strain along the normal is proportional to e. The tensor gives these for the low-index planes:

| plane | biaxial modulus (GPa) | normal strain over e | energy at a misfit of 2% (meV/atom) |
| --- | --- | --- | --- |
| (1 0 0) | 142.2 | -0.66 | 5.0 |
| (0 1 0) | 204.3 | -0.66 | 7.2 |
| (0 0 1) | 131.6 | -0.80 | 4.6 |
| (1 1 0) | 116.6 | -1.09 | 4.1 |
| (1 0 1) | 131.9 | -0.83 | 4.6 |
| (1 0 −1) | 130.2 | -0.72 | 4.6 |
| (1 −1 0) | 129.5 | -0.87 | 4.6 |
| (0 1 1) | 143.3 | -0.88 | 5.0 |
| (0 1 −1) | 124.0 | -1.05 | 4.4 |
| (1 1 1) | 115.1 | -1.12 | 4.0 |
| (1 1 −1) | 133.8 | -0.83 | 4.7 |
| (1 −1 1) | 133.9 | -0.81 | 4.7 |
| (1 −1 −1) | 118.5 | -0.93 | 4.2 |

### How far to trust it

These are the constants of a perfect crystal at 0 K without vibrations. Warming usually softens a crystal, and pores soften a polycrystal much more. No error bar here covers the functional's own error. The cell has no centre of inversion, so a strain may polarise it. These constants are at zero electric field, and the sound speeds leave out the stiffening that such a polarisation would bring.

## Compression and biaxial strain of Na2Li3In2Cu3Ag2Sn4S2O12, polymorph F1

The elastic constants hold for small strains. These calculations go further, to see how the crystal stiffens under pressure, which of its bonds give way, and what it would cost to hold it to a substrate. They also follow its gap.

The values are for this polymorph's structure F1-1.

### The set-up

The settings and the unstrained structure are those of the elastic constants: VASP with plane waves up to 600 eV and r²SCAN+rVV10, in a cell of 30 atoms with a 4×3×2 k-mesh. There is no spin polarisation or spin–orbit coupling. Normal stresses first have the finite basis's offset taken off, which the strained cells put at 0.385 GPa, with tension positive, times the unstrained volume over the cell's own. The unstrained cell keeps a stress of -0.052 -0.054 -0.050 -0.003 0.002 0.001 GPa, with tension positive and in the order xx, yy, zz, yz, xz, xy. All pressures, stresses and energies here are counted from the unstrained cell's. A gap is the least over the k-mesh and the two k-points at which an earlier k-mesh had its band edges, so an edge that moved elsewhere, or to another k-point that was equivalent before the strain, would be missed. The k-points are in the calculated cell's reciprocal vectors. A relaxation starts from a guess in the open learned potential PET-OMat, as far as that stays near the start, and DFT takes it to forces under 10 meV/Å, or 20 after eight points. One that doesn't get there may end by repeating its best geometry. For each point the listings have VASP's last cycle, its energy in eV and its stress, and then the largest force. The stress is in kbar, in the order xx, yy, zz, xy, yz, zx, and is positive in compression, so a tenth of the mean of the first three is a pressure in GPa. The unstrained cell's last point was:

```
DAV:  14    -0.357031104875E+03   -0.21235E-07   -0.20601E-07  2576   0.917E-03
   1 F= -.35703110E+03 E0= -.35703110E+03  d E =-.283993E-64
  in kB      -3.33112    -3.30780    -3.34623    -0.01377     0.02848    -0.02334
```

The levels, in eV, are:

```
on the mesh  k = 0.0000 0.0000 0.0000  highest filled 4.7113  lowest empty 5.6265
on the mesh  k = 0.0000 0.3333 0.0000  highest filled 4.6716  lowest empty 5.4454
at an edge   k = 0.0000 0.0000 0.0000  highest filled 4.7112  lowest empty 5.6265
at an edge   k = 0.0000 -0.5000 0.0000  highest filled 4.6582  lowest empty 5.4066
```

The gap is 5.4066 − 4.7113 = 0.6953 eV.

### Under pressure

At each pressure the cell and the atoms relax to the least enthalpy, E + PV. The cell keeps its atoms and whatever symmetry it has, so a transition that needs a larger or less symmetric one would not show. Space groups are those found within 0.01 Å.

At a target of -1.50 GPa the points were:

```
point 1
DAV:  23    -0.356993912853E+03   -0.54695E-06   -0.16170E-06  3264   0.234E-02
   1 F= -.35699391E+03 E0= -.35699391E+03  d E =-.342717E-14
  in kB     -17.17304   -16.74022   -17.24748    -0.09568     0.00514     0.03508
  largest force 22.8 meV/Å
point 2
DAV:  13    -0.356990789413E+03    0.68293E-06   -0.17599E-06  3296   0.251E-02
   1 F= -.35699079E+03 E0= -.35699079E+03  d E =-.400054E-44
  in kB     -18.54380   -18.45243   -18.55196    -0.01074     0.05788    -0.03357
  largest force 27.2 meV/Å
point 3
DAV:  13    -0.356989711598E+03   -0.78166E-07   -0.15467E-06  3352   0.257E-02
   1 F= -.35698971E+03 E0= -.35698971E+03  d E =-.522958E-60
  in kB     -18.50726   -18.50638   -18.52518    -0.00583     0.03024    -0.03874
  largest force 17.1 meV/Å
point 4
DAV:  11    -0.356991122379E+03    0.62318E-06   -0.79985E-06  4936   0.395E-02
   1 F= -.35699112E+03 E0= -.35699112E+03  d E =-.208332E-53
  in kB     -18.33512   -18.30568   -18.36886    -0.00094     0.00481    -0.02335
  largest force 26.8 meV/Å
point 5
DAV:  13    -0.356990665581E+03    0.46702E-06   -0.44907E-06  3760   0.304E-02
   1 F= -.35699067E+03 E0= -.35699067E+03  d E =-.544152E-52
  in kB     -18.34006   -18.32434   -18.36424    -0.00320    -0.00515    -0.03834
  largest force 25.6 meV/Å
point 6
DAV:  10    -0.356991723462E+03    0.26466E-07   -0.17532E-06  3136   0.242E-02
   1 F= -.35699172E+03 E0= -.35699172E+03  d E =-.142713E-51
  in kB     -18.04987   -18.01469   -18.08448     0.04304    -0.05561    -0.03519
  largest force 18.2 meV/Å
point 7
DAV:  10    -0.356991382139E+03   -0.37775E-06   -0.36320E-06  3664   0.237E-02
   1 F= -.35699138E+03 E0= -.35699138E+03  d E =-.828725E-51
  in kB     -18.30026   -18.28627   -18.32888    -0.00447     0.01135    -0.01706
  largest force 21.5 meV/Å
point 8
DAV:  11    -0.356990152098E+03    0.49720E-07   -0.92279E-06  4728   0.366E-02
   1 F= -.35699015E+03 E0= -.35699015E+03  d E =-.124621E-49
  in kB     -18.46212   -18.47489   -18.44439    -0.11739     0.18003     0.01186
  largest force 36.1 meV/Å
point 9
DAV:  11    -0.356990814830E+03    0.42487E-06   -0.15351E-06  3096   0.223E-02
   1 F= -.35699081E+03 E0= -.35699081E+03  d E =-.142403E-48
  in kB     -18.41933   -18.38515   -18.41377    -0.03476     0.05634    -0.03035
  largest force 18.7 meV/Å
```

The last point's cell, positions and forces are:

```
  volume of cell :      431.40
      direct lattice vectors                 reciprocal lattice vectors
     5.392108548  0.002953928  0.003429873     0.185451382  0.005642517  0.002726560
    -0.275929188  9.063551786  0.011076746    -0.000086882  0.110278524  0.041611297
    -0.028424395 -3.329171018  8.822930784    -0.000071984 -0.000140643  0.113287722

 POSITION                                       TOTAL-FORCE (eV/Angst)
 -----------------------------------------------------------------------------------
      4.54943     -1.10463      4.71766         0.001113     -0.004590     -0.001332
      4.44239      1.38984      5.94031         0.000773     -0.000107     -0.000840
      1.71288      0.38260      0.39153        -0.000019     -0.000542     -0.000164
     -0.01756     -1.69745      6.38346         0.001404      0.001853      0.000958
      2.55353     -1.12985      4.73322         0.000592      0.000625      0.000139
      2.66736     -2.24308      7.65872         0.000886      0.001403      0.000384
      0.77362      0.00108      8.35487         0.000137      0.001129      0.000300
      0.99944      0.99436      5.60476         0.000511      0.000514      0.000241
      3.41109      0.34427      7.17885         0.000759      0.001141     -0.000218
      2.75914      0.18465      2.00051         0.000897      0.000406      0.000129
      5.23980      0.77700      0.53963         0.000444      0.001012      0.000132
      0.00179     -0.30487      3.20840         0.000252      0.000659      0.001246
      0.83004      2.31096      2.86053         0.000403     -0.000265      0.000085
      3.68228      2.88295      1.21122         0.000710      0.000398      0.001062
      3.47448      1.78409      4.14377         0.000303     -0.000644      0.000513
      1.75021      2.20413      7.60027         0.000818      0.000701      0.000550
      4.16280      7.64034      1.14140         0.000949     -0.000191      0.000713
      1.33431      5.94333      1.66709         0.000111      0.000651      0.000439
      4.23477      3.70180      7.15614         0.001093      0.000877      0.000515
      3.57435      3.66217      4.91192         0.000796      0.000056      0.000365
      2.50894      5.10398      6.65435         0.000859      0.000610      0.000346
     -0.10510      5.43205      6.04263         0.000696     -0.000211      0.000798
      0.95446      3.47438      4.96273        -0.005328      0.001051     -0.003391
      4.83530      5.34045      3.30705        -0.014385     -0.007446     -0.009320
      2.26529      5.83445      4.13635         0.000169     -0.000480      0.000080
      1.72237      3.52985      1.40080         0.001178      0.000608      0.001429
      1.74932     -0.68227      6.61994        -0.000125      0.002400      0.001303
      4.40349     -1.13774      8.16288         0.000705      0.002061      0.002384
      4.43885      1.31146      2.36672         0.001040     -0.000682      0.001057
      1.76997      0.55445      3.72972         0.002257     -0.002996      0.000097
 -----------------------------------------------------------------------------------
    total drift:                               -0.006425     -0.003404     -0.047002
```

The levels, in eV, are:

```
on the mesh  k = 0.0000 0.0000 0.0000  highest filled 4.4978  lowest empty 5.3797
on the mesh  k = 0.0000 0.3333 0.0000  highest filled 4.4604  lowest empty 5.1987
at an edge   k = 0.0000 0.0000 0.0000  highest filled 4.4978  lowest empty 5.3797
at an edge   k = 0.0000 -0.5000 0.0000  highest filled 4.4477  lowest empty 5.1594
```

The gap is 5.1594 − 4.4978 = 0.6616 eV.

At a target of 1.50 GPa the points were:

```
point 1
DAV:  24    -0.356993476565E+03    0.64526E-06   -0.42229E-06  3736   0.339E-02
   1 F= -.35699348E+03 E0= -.35699348E+03  d E =-.500656E-44
  in kB      10.86153    10.55999    10.85959     0.04477    -0.00694    -0.01307
  largest force 20.0 meV/Å
point 2
DAV:  13    -0.356992513541E+03    0.72880E-06   -0.65386E-06  4640   0.360E-02
   1 F= -.35699251E+03 E0= -.35699251E+03  d E =-.828719E-24
  in kB      11.58535    11.47744    11.61118     0.06088     0.08195    -0.09559
  largest force 34.0 meV/Å
point 3
DAV:  13    -0.356991483678E+03    0.58398E-06   -0.11256E-06  3248   0.248E-02
   1 F= -.35699148E+03 E0= -.35699148E+03  d E =-.474160E-14
  in kB      11.73789    11.82684    11.72391    -0.04392     0.00515    -0.00290
  largest force 9.3 meV/Å
```

The last point's cell, positions and forces are:

```
  volume of cell :      414.56
      direct lattice vectors                 reciprocal lattice vectors
     5.338278023 -0.004543648 -0.004420516     0.187333968  0.006024886  0.003037591
    -0.285673293  8.884378514 -0.003640226     0.000130773  0.112578613  0.042208764
    -0.036342411 -3.277826401  8.742684326     0.000094775  0.000049921  0.114400456

 POSITION                                       TOTAL-FORCE (eV/Angst)
 -----------------------------------------------------------------------------------
      4.49693     -1.09808      4.66045         0.005920      0.003506     -0.006317
      4.38034      1.35949      5.88940        -0.000698      0.001610     -0.001390
      1.68461      0.30347      0.36870         0.003124     -0.000620     -0.001290
     -0.04780     -1.65900      6.31313        -0.004109      0.002389     -0.001908
      2.53981     -1.12755      4.69836         0.000545      0.000316      0.002258
      2.61211     -2.21379      7.60587        -0.000185     -0.003462      0.000417
      0.74192      0.03998      8.27398         0.000574      0.000466     -0.000341
      0.96274      0.98702      5.52898        -0.002453      0.001823     -0.000480
      3.35093      0.37125      7.13342         0.001620      0.001099     -0.001046
      2.73333      0.14064      1.94815        -0.001936      0.001070     -0.002280
      5.19190      0.73032      0.50581         0.001222     -0.002314     -0.000996
      0.00463     -0.36136      3.15430        -0.002258     -0.000242      0.000106
      0.83756      2.26088      2.81440        -0.001505      0.001928      0.003272
      3.67442      2.86219      1.21505         0.000795      0.002113      0.001840
      3.45528      1.71018      4.10630         0.000135      0.002967      0.004210
      1.66284      2.19888      7.54363         0.003559     -0.005437      0.001841
      4.08622      7.42729      1.10873         0.001185     -0.000867     -0.000846
      1.32394      5.89967      1.62350         0.000383      0.001617      0.001753
      4.19234      3.58683      7.10582         0.000306     -0.001696      0.000422
      3.54623      3.58146      4.84829         0.001131     -0.000123      0.001634
      2.46357      4.96740      6.59980        -0.000719      0.000762     -0.000114
     -0.13411      5.30749      5.97770        -0.004127      0.005262     -0.001921
      0.94476      3.36919      4.92372         0.001166     -0.000870     -0.003446
      4.77842      5.20968      3.21990        -0.000403     -0.000265      0.002518
      2.22263      5.69032      4.07979         0.002195     -0.002136     -0.001976
      1.71927      3.49672      1.37809        -0.002051     -0.000879      0.005441
      1.71386     -0.66159      6.56063         0.000027     -0.002740     -0.001868
      4.34396     -1.11725      8.08763         0.001820     -0.003717     -0.003670
      4.40271      1.25987      2.32607         0.000196     -0.000954      0.002635
      1.75516      0.51488      3.67241        -0.005457     -0.000603      0.001539
 -----------------------------------------------------------------------------------
    total drift:                                0.010023      0.003482     -0.003276
```

The levels, in eV, are:

```
on the mesh  k = 0.0000 0.0000 0.0000  highest filled 4.9091  lowest empty 5.8546
on the mesh  k = 0.0000 0.3333 0.0000  highest filled 4.8670  lowest empty 5.6725
at an edge   k = 0.0000 0.0000 0.0000  highest filled 4.9091  lowest empty 5.8546
at an edge   k = 0.0000 -0.5000 0.0000  highest filled 4.8530  lowest empty 5.6343
```

The gap is 5.6343 − 4.9091 = 0.7252 eV.

At a target of 3.00 GPa the points were:

```
point 1
DAV:  16    -0.356894690390E+03   -0.22770E-06   -0.67543E-07  3480   0.178E-02
   1 F= -.35689469E+03 E0= -.35689469E+03  d E =-.647000E-52
  in kB      25.14318    24.60180    25.16680     0.22911     0.04617     0.10020
  largest force 37.2 meV/Å
point 2
DAV:  14    -0.356893217133E+03   -0.12074E-07   -0.10104E-05  4960   0.300E-02
   1 F= -.35689322E+03 E0= -.35689322E+03  d E =-.735102E-34
  in kB      26.43667    26.35616    26.36402    -0.02119     0.06951     0.02562
  largest force 24.1 meV/Å
point 3
DAV:  13    -0.356890462976E+03    0.11826E-05   -0.76027E-06  4448   0.298E-02
   1 F= -.35689046E+03 E0= -.35689046E+03  d E =-.765829E-26
  in kB      26.75075    26.84940    26.71691    -0.02786     0.03617    -0.04680
  largest force 12.7 meV/Å
point 4
DAV:  11    -0.356890523036E+03    0.25850E-06   -0.53837E-06  3960   0.291E-02
   1 F= -.35689052E+03 E0= -.35689052E+03  d E =-.814598E-24
  in kB      26.70896    26.72273    26.65608     0.00816     0.02905    -0.02993
  largest force 15.4 meV/Å
point 5
DAV:  15    -0.356891314914E+03    0.33126E-06   -0.51024E-06  3648   0.246E-02
   1 F= -.35689131E+03 E0= -.35689131E+03  d E =-.958281E-21
  in kB      26.24886    26.18615    26.25171     0.03344    -0.00089     0.00183
  largest force 24.7 meV/Å
point 6
DAV:  12    -0.356891714636E+03   -0.55719E-06   -0.10615E-05  4824   0.316E-02
   1 F= -.35689171E+03 E0= -.35689171E+03  d E =-.119988E-18
  in kB      26.48556    26.52240    26.48187    -0.01459     0.02480    -0.02916
  largest force 28.9 meV/Å
point 7
DAV:  12    -0.356892807865E+03   -0.11614E-05   -0.13555E-05  4712   0.314E-02
   1 F= -.35689281E+03 E0= -.35689281E+03  d E =-.351307E-16
  in kB      26.46307    26.53553    26.44827    -0.03638    -0.00264    -0.05178
  largest force 9.3 meV/Å
```

The last point's cell, positions and forces are:

```
  volume of cell :      407.62
      direct lattice vectors                 reciprocal lattice vectors
     5.315616945 -0.009080244 -0.008888351     0.188140954  0.006239582  0.003216225
    -0.292118717  8.813972972 -0.011198108     0.000264989  0.113518999  0.042505145
    -0.040716437 -3.259368953  8.705089474     0.000192443  0.000152400  0.114933289

 POSITION                                       TOTAL-FORCE (eV/Angst)
 -----------------------------------------------------------------------------------
      4.47425     -1.09287      4.63167         0.000893     -0.001843      0.001086
      4.36023      1.34382      5.87043        -0.001744     -0.003101     -0.000094
      1.66492      0.26766      0.35388         0.000011      0.000823      0.000653
      5.25104     -1.65202      6.27080         0.001587      0.000666     -0.000300
      2.53255     -1.12816      4.68049        -0.001043     -0.001225     -0.001613
      2.58594     -2.20566      7.57949         0.002375      0.002653     -0.000768
      0.72708      0.05181      8.23657         0.001022     -0.001066      0.000643
      0.94622      0.98047      5.49528         0.001096     -0.001871      0.001438
      3.32337      0.37987      7.11187         0.000462     -0.001184     -0.000907
      2.71755      0.12591      1.92261         0.001085      0.001084      0.000256
      5.16718      0.70884      0.48992        -0.000884      0.001364      0.001071
      0.00286     -0.38506      3.12845         0.000192      0.002133     -0.000846
      0.83815      2.24097      2.79582         0.000859     -0.001020     -0.001269
      3.67112      2.85508      1.21710         0.000118     -0.001017     -0.000604
      3.44638      1.67658      4.09066        -0.000994     -0.001624     -0.000483
      1.63855      2.19060      7.51303        -0.000206     -0.002289      0.000359
      4.04305      7.34217      1.08978        -0.001190      0.001747      0.000910
      1.31922      5.88149      1.60146        -0.004089     -0.002316      0.002633
      4.17490      3.54097      7.07903        -0.001082      0.002368      0.000710
      3.53399      3.54399      4.81823        -0.007201     -0.000062      0.001922
      2.44376      4.91253      6.56988        -0.000351     -0.001560     -0.000582
     -0.15271      5.26142      5.94535         0.001946     -0.000947     -0.003153
      0.93935      3.33132      4.90564         0.002397      0.003088      0.001355
      4.75615      5.15553      3.17994        -0.000217     -0.003931     -0.008391
      2.20941      5.63242      4.04931        -0.007546     -0.000596      0.003522
      1.71691      3.48238      1.36911         0.001236     -0.000910     -0.003607
      1.69718     -0.65717      6.53180         0.002071      0.004610      0.002757
      4.31620     -1.11233      8.05184         0.002056      0.003419      0.000648
      4.38458      1.23804      2.30774         0.003801      0.001274      0.000297
      1.74599      0.49779      3.64639         0.003342      0.001335      0.002356
 -----------------------------------------------------------------------------------
    total drift:                                0.002825      0.007074      0.015062
```

The levels, in eV, are:

```
on the mesh  k = 0.0000 0.0000 0.0000  highest filled 5.0905  lowest empty 6.0622
on the mesh  k = 0.0000 0.3333 0.0000  highest filled 5.0466  lowest empty 5.8789
at an edge   k = 0.0000 0.0000 0.0000  highest filled 5.0905  lowest empty 6.0622
at an edge   k = 0.0000 -0.5000 0.0000  highest filled 5.0322  lowest empty 5.8410
```

The gap is 5.8410 − 5.0905 = 0.7505 eV.

At a target of 5.00 GPa the points were:

```
point 1
DAV:  18    -0.356686984585E+03   -0.10209E-05   -0.35662E-06  3928   0.223E-02
   1 F= -.35668698E+03 E0= -.35668698E+03  d E =-.741357E-80
  in kB      44.13182    43.15543    44.43622     0.30916     0.11279     0.11679
  largest force 56.2 meV/Å
point 2
DAV:  15    -0.356684415051E+03   -0.27312E-06   -0.54763E-06  3920   0.262E-02
   1 F= -.35668442E+03 E0= -.35668442E+03  d E =-.341577E-50
  in kB      46.17841    46.44541    46.09491     0.04083     0.08319     0.01390
  largest force 19.7 meV/Å
point 3
DAV:  10    -0.356678831422E+03    0.16632E-06   -0.88517E-06  4672   0.313E-02
   1 F= -.35667883E+03 E0= -.35667883E+03  d E =-.144685E-40
  in kB      46.78386    46.80429    46.71259    -0.04058     0.06057    -0.00760
  largest force 14.3 meV/Å
point 4
DAV:  13    -0.356679050176E+03    0.22429E-06   -0.59488E-06  4400   0.267E-02
   1 F= -.35667905E+03 E0= -.35667905E+03  d E =-.644999E-33
  in kB      46.49075    46.47744    46.51426    -0.04029    -0.00692    -0.05813
  largest force 28.8 meV/Å
point 5
DAV:  20    -0.356664337190E+03    0.31274E-06   -0.15737E-06  3376   0.191E-02
   1 F= -.35666434E+03 E0= -.35666434E+03  d E =-.110591E-18
  in kB      44.65029    44.28841    44.94562    -0.00216    -0.49170    -0.30265
  largest force 119.8 meV/Å
point 6
DAV:  20    -0.356680776012E+03    0.30207E-06   -0.14530E-05  5048   0.341E-02
   1 F= -.35668078E+03 E0= -.35668078E+03  d E =-.881900E-26
  in kB      46.20924    46.23714    46.30837    -0.01841    -0.02919    -0.07071
  largest force 15.7 meV/Å
point 7
DAV:  17    -0.356681286465E+03    0.94224E-06   -0.15147E-06  3416   0.246E-02
   1 F= -.35668129E+03 E0= -.35668129E+03  d E =-.378564E-22
  in kB      45.67966    45.72024    45.78197    -0.02383    -0.07636    -0.10029
  largest force 41.9 meV/Å
point 8
DAV:  16    -0.356680707267E+03   -0.60996E-06   -0.70587E-06  4096   0.242E-02
   1 F= -.35668071E+03 E0= -.35668071E+03  d E =-.569654E-24
  in kB      46.02386    46.04167    46.07984    -0.01243    -0.02116    -0.05403
  largest force 13.3 meV/Å
point 9
DAV:  10    -0.356678846308E+03   -0.13768E-05   -0.51387E-06  3720   0.342E-02
   1 F= -.35667885E+03 E0= -.35667885E+03  d E =-.657200E-24
  in kB      46.21707    46.24002    46.24882    -0.01995    -0.01524    -0.06546
  largest force 31.1 meV/Å
point 10
DAV:  12    -0.356669705339E+03   -0.89020E-06   -0.48268E-06  4272   0.301E-02
   1 F= -.35666971E+03 E0= -.35666971E+03  d E =-.555559E-25
  in kB      47.08171    47.08925    46.92343    -0.02420     0.07476    -0.02723
  largest force 29.4 meV/Å
point 11
DAV:  12    -0.356676179947E+03    0.68868E-06   -0.40143E-06  3896   0.244E-02
   1 F= -.35667618E+03 E0= -.35667618E+03  d E =-.339974E-24
  in kB      46.83806    46.83407    46.79717    -0.01200     0.02414    -0.04167
  largest force 23.3 meV/Å
point 12
DAV:  12    -0.356678065030E+03   -0.58966E-06   -0.78677E-06  4840   0.296E-02
   1 F= -.35667807E+03 E0= -.35667807E+03  d E =-.213951E-24
  in kB      46.56368    46.60987    46.51944     0.00800     0.05498    -0.02045
  largest force 23.5 meV/Å
point 13
DAV:  13    -0.356680240701E+03   -0.60620E-06   -0.81527E-06  5000   0.241E-02
   1 F= -.35668024E+03 E0= -.35668024E+03  d E =-.914367E-25
  in kB      46.52007    46.56018    46.46101     0.02465     0.10282     0.01843
  largest force 23.0 meV/Å
point 14
DAV:  15    -0.356684472700E+03    0.88911E-06   -0.43119E-06  3824   0.234E-02
   1 F= -.35668447E+03 E0= -.35668447E+03  d E =-.375759E-25
  in kB      46.14901    46.12530    46.11671     0.05975     0.16690     0.06425
  largest force 28.7 meV/Å
point 15
DAV:  10    -0.356687395776E+03    0.81808E-06   -0.55017E-06  4136   0.345E-02
   1 F= -.35668740E+03 E0= -.35668740E+03  d E =-.131617E-24
  in kB      45.81559    45.69402    45.85663     0.04603     0.14382     0.07034
  largest force 12.3 meV/Å
```

The last point's cell, positions and forces are:

```
  volume of cell :      399.39
      direct lattice vectors                 reciprocal lattice vectors
     5.285496690 -0.014038456 -0.014784810     0.189223871  0.006480583  0.003460770
    -0.298819620  8.739215525 -0.026412337     0.000424506  0.114571133  0.042971387
    -0.047137735 -3.246929054  8.657489953     0.000324442  0.000360602  0.115643928

 POSITION                                       TOTAL-FORCE (eV/Angst)
 -----------------------------------------------------------------------------------
      4.44816     -1.11713      4.57771        -0.005029     -0.000497      0.005888
      4.32478      1.31230      5.83099         0.002087      0.002618     -0.011856
      1.64914      0.22784      0.33824        -0.001265      0.000027      0.000725
      5.20106     -1.64022      6.21916         0.003392     -0.002483      0.003655
      2.52367     -1.13245      4.65650        -0.000168      0.000537      0.000818
      2.55379     -2.19675      7.54645        -0.000063      0.001426     -0.000828
      0.70992      0.06228      8.18853        -0.004436     -0.002258     -0.000841
      0.92874      0.97051      5.45187        -0.000748     -0.003323      0.000444
      3.28886      0.38929      7.08580        -0.002537     -0.003150      0.002395
      2.70318      0.10652      1.89046        -0.000917      0.002124      0.001813
      5.14030      0.68899      0.46754        -0.001051      0.001791      0.003716
      0.00396     -0.41304      3.09338        -0.000635      0.004908      0.001420
      0.84355      2.21614      2.77073        -0.003328     -0.002204     -0.005133
      3.66930      2.85023      1.21893        -0.002202     -0.002034      0.001154
      3.43438      1.63836      4.06654        -0.002839     -0.002451     -0.001912
      1.61019      2.17871      7.47746         0.000530     -0.001953     -0.001973
      4.00463      7.25246      1.06866        -0.000957     -0.000513     -0.001921
      1.29858      5.85873      1.57678         0.004114     -0.006816      0.000020
      4.15275      3.49344      7.03839        -0.001281      0.002208     -0.002883
      3.50481      3.50179      4.78077         0.004537     -0.002049     -0.000830
      2.41957      4.85237      6.53292         0.000603     -0.002921     -0.003178
     -0.16642      5.21322      5.88989        -0.000162     -0.005174      0.005293
      0.92311      3.28046      4.88225        -0.007218      0.001927     -0.003116
      4.70316      5.08313      3.11746        -0.000612     -0.008348     -0.001598
      2.16698      5.56489      4.01605         0.009081      0.000632     -0.000227
      1.71644      3.46727      1.35690        -0.000591     -0.000421     -0.003019
      1.67722     -0.65333      6.49406        -0.001383      0.007608      0.002919
      4.28253     -1.11000      8.00392         0.005813      0.008587      0.006052
      4.36440      1.21391      2.28232         0.004489      0.006190      0.001010
      1.73825      0.47495      3.61290         0.002775      0.006010      0.001994
 -----------------------------------------------------------------------------------
    total drift:                                0.014434     -0.024270      0.006528
```

The levels, in eV, are:

```
on the mesh  k = 0.0000 0.0000 0.0000  highest filled 5.3149  lowest empty 6.3204
on the mesh  k = 0.0000 0.3333 0.0000  highest filled 5.2656  lowest empty 6.1351
at an edge   k = 0.0000 0.0000 0.0000  highest filled 5.3149  lowest empty 6.3204
at an edge   k = 0.0000 -0.5000 0.0000  highest filled 5.2496  lowest empty 6.0984
```

The gap is 6.0984 − 5.3149 = 0.7835 eV.

At a target of 10.00 GPa the points were:

```
point 1
DAV:  28    -0.355894418229E+03    0.10919E-06   -0.91849E-07  2936   0.168E-02
   1 F= -.35589442E+03 E0= -.35589442E+03  d E =-.215867E-12
  in kB      92.27311    89.28516    93.05558     0.31121    -0.28854     0.60106
  largest force 114.5 meV/Å
point 2
DAV:  14    -0.355868884330E+03   -0.13030E-05   -0.76281E-06  4392   0.273E-02
   1 F= -.35586888E+03 E0= -.35586888E+03  d E =-.240264E-13
  in kB      96.21057    95.58388    96.62452     0.02669     0.06678     0.27377
  largest force 39.4 meV/Å
point 3
DAV:  14    -0.355859506110E+03    0.43070E-06   -0.26686E-06  3696   0.244E-02
   1 F= -.35585951E+03 E0= -.35585951E+03  d E =-.537550E-12
  in kB      96.65417    96.67507    96.84733     0.02556     0.05115     0.08917
  largest force 17.9 meV/Å
point 4
DAV:  14    -0.355859917040E+03    0.10193E-06   -0.38059E-06  3912   0.289E-02
   1 F= -.35585992E+03 E0= -.35585992E+03  d E =-.416567E-84
  in kB      96.45379    96.62074    96.46272     0.02239     0.01830    -0.03230
  largest force 8.8 meV/Å
```

The last point's cell, positions and forces are:

```
  volume of cell :      381.51
      direct lattice vectors                 reciprocal lattice vectors
     5.220693616 -0.024977317 -0.026135809     0.191598911  0.007044594  0.003950743
    -0.314155843  8.570177256 -0.045940978     0.000779003  0.116947287  0.043844312
    -0.058432622 -3.203669734  8.546285438     0.000590125  0.000650199  0.117257669

 POSITION                                       TOTAL-FORCE (eV/Angst)
 -----------------------------------------------------------------------------------
      4.38705     -1.13018      4.48977        -0.004532      0.000808      0.001716
      4.25505      1.26416      5.75458         0.001180     -0.000761     -0.000004
      1.60066      0.13011      0.30186         0.003487      0.004053     -0.002918
      5.09443     -1.61382      6.11545         0.001276     -0.000408      0.001594
      2.50488     -1.13348      4.60559        -0.003393      0.000774     -0.000060
      2.48492     -2.17195      7.47474        -0.000942      0.000536      0.000242
      0.67033      0.09458      8.07885        -0.001810      0.002852     -0.000328
      0.88537      0.94706      5.35743         0.001201      0.001760      0.000044
      3.21420      0.41411      7.02312        -0.001564     -0.000653      0.001741
      2.66414      0.07575      1.82181        -0.000183      0.000835      0.000427
      5.07693      0.64212      0.42878         0.002870      0.000629      0.002154
     -0.00099     -0.46843      3.02604        -0.000042      0.001095      0.000088
      0.85099      2.16609      2.71604        -0.002307     -0.000004      0.002064
      3.66349      2.83800      1.22705        -0.002128      0.001504     -0.000324
      3.40415      1.56054      4.01857         0.000197     -0.000774      0.001639
      1.55376      2.15801      7.37467         0.004563     -0.001343      0.002888
      3.91197      7.05908      1.02356        -0.000850     -0.002314      0.002077
      1.26772      5.80493      1.51991        -0.000868      0.000568      0.000575
      4.10684      3.39204      6.95287         0.000463     -0.002932      0.000220
      3.45181      3.41338      4.70227        -0.001396     -0.001543     -0.003168
      2.37308      4.72841      6.44945        -0.001167      0.001644      0.000821
     -0.18721      5.10550      5.79714         0.000953      0.004012      0.000484
      0.89264      3.18921      4.81497         0.000635     -0.001889     -0.005243
      4.61305      4.93933      2.99751        -0.001647     -0.008131     -0.002800
      2.10696      5.42773      3.93598         0.002893      0.002270     -0.000069
      1.71378      3.43172      1.32807         0.003630      0.000077     -0.001185
      1.63354     -0.64296      6.41165         0.002090     -0.002997      0.000887
      4.20861     -1.09531      7.90116        -0.001020     -0.000789     -0.001541
      4.31613      1.16433      2.23455        -0.001043      0.001170     -0.000690
      1.71615      0.43086      3.54198        -0.000548     -0.000051     -0.001331
 -----------------------------------------------------------------------------------
    total drift:                               -0.024509     -0.015990     -0.006848
```

The levels, in eV, are:

```
on the mesh  k = 0.0000 0.0000 0.0000  highest filled 5.8398  lowest empty 6.9170
on the mesh  k = 0.0000 0.3333 0.0000  highest filled 5.7803  lowest empty 6.7277
at an edge   k = 0.0000 0.0000 0.0000  highest filled 5.8398  lowest empty 6.9170
at an edge   k = 0.0000 -0.5000 0.0000  highest filled 5.7613  lowest empty 6.6925
```

The gap is 6.6925 − 5.8398 = 0.8527 eV.

Together, the points are:

| pressure (GPa) | volume (Å³/atom) | energy (meV/atom) | a, b, c (Å) | space group | gap (eV) | Ag–O (Å) | Ag–S (Å) | Cu–O (Å) | Cu–S (Å) | In–O (Å) | In–S (Å) | Li–O (Å) | Na–O (Å) | Na–S (Å) | Sn–O (Å) |
| --- | --- | --- | --- | --- | --- | --- | --- | --- | --- | --- | --- | --- | --- | --- | --- |
| -1.516 | 14.380 | 1.34 | 5.3921, 9.0678, 9.4302 | P1 | 0.662 | 2.4840 | 2.5733 | 2.0014 | 2.3103 | 2.1129 | 2.5501 | 1.9644 | 2.4922 | 2.9208 | 2.0835 |
| 0.000 | 14.082 | 0.00 | 5.3641, 8.9711, 9.3817 | P1 | 0.695 | 2.4500 | 2.5701 | 1.9923 | 2.3068 | 2.1047 | 2.5425 | 1.9482 | 2.4783 | 2.8928 | 2.0772 |
| 1.516 | 13.819 | 1.32 | 5.3383, 8.8890, 9.3370 | P1 | 0.725 | 2.4215 | 2.5654 | 1.9842 | 2.3031 | 2.0972 | 2.5357 | 1.9342 | 2.4649 | 2.8677 | 2.0713 |
| 2.995 | 13.587 | 4.61 | 5.3156, 8.8188, 9.2954 | P1 | 0.750 | 2.4004 | 2.5619 | 1.9757 | 2.2997 | 2.0910 | 2.5298 | 1.9217 | 2.4523 | 2.8434 | 2.0662 |
| 4.934 | 13.313 | 11.46 | 5.2855, 8.7444, 9.2465 | P1 | 0.783 | 2.3725 | 2.5568 | 1.9665 | 2.2960 | 2.0836 | 2.5217 | 1.9062 | 2.4351 | 2.8175 | 2.0597 |
| 10.025 | 12.717 | 39.04 | 5.2208, 8.5761, 9.1272 | P1 | 0.853 | 2.3211 | 2.5465 | 1.9460 | 2.2833 | 2.0663 | 2.5039 | 1.8733 | 2.3970 | 2.7620 | 2.0449 |

By 10.03 GPa the crystal's lengths have changed by -3.34% on average, and its mean bond lengths by -5.26% for Ag–O, -0.92% for Ag–S, -2.32% for Cu–O, -1.02% for Cu–S, -1.83% for In–O, -1.52% for In–S, -3.84% for Li–O, -3.28% for Na–O, -4.52% for Na–S and -1.55% for Sn–O. The columns of bonds follow the same pairs of atoms at every pressure, those that at rest are within 1.2 times an atom's nearest distance and under 1 Å longer than the sum of the covalent radii, or else under 1.1 times that sum, counting only a cation's distances to anions.

The Birch–Murnaghan equation of third order is P = (3K/2)(x⁷ − x⁵)[1 + (3/4)(K′ − 4)(x² − 1)], with x = (V₀/V)^(1/3). With V₀ held at 14.082 Å³/atom, a fit to 6 points gives K = 76.5 ± 0.1 GPa and K′ = 4.89 ± 0.03, where the error bars are the standard errors of the fit. It returns the pressures -1.522 0.000 1.515 2.989 4.935 10.026 GPa, and misses none by more than 0.006. The same equation fitted to the energies, with V₀ free, gives V₀ = 14.092 Å³/atom, K = 76.1 GPa and K′ = 4.90. A single crystal under pressure has the same stress everywhere, so K should equal Reuss's bound from the elastic tensor, which is 76.4 GPa.

The parabola through the three points nearest to zero pressure gives the gap a slope of +21.0 ± 0.6 meV/GPa. Against the logarithm of the volume the slope, which is the gap's deformation potential, is -1.60 ± 0.01 eV. The error bar is the largest change as further points join the fit.

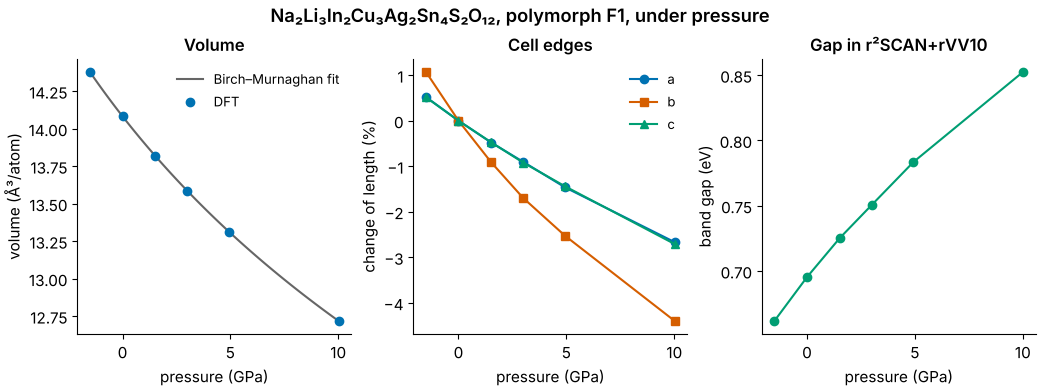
The volume of polymorph F1 against pressure (left), and the change in its cell's edges (middle) and its gap in DFT (right). That is the conventional P1 cell of these runs, whose a, b and c at rest are 5.36, 8.97 and 9.38 Å. At 10.03 GPa the volume is 9.7% smaller than at rest.

### As a strained film

The (0 0 1) planes are the lattice's most widely spaced, with the normal (0.00, 0.00, 1.00), and are the one orientation tried for a film. That plane is stretched or squeezed equally in all directions, as a substrate would hold it, with a positive misfit for a stretch, while the atoms, the thickness and the tilt of the cell's third axis relax. The cell is bulk crystal, with no surface or interface.

At a misfit of -3.0% the points were:

```
point 1
DAV:  22    -0.356687236084E+03   -0.13895E-05   -0.28943E-06  3888   0.212E-02
   1 F= -.35668724E+03 E0= -.35668724E+03  d E =-.163187E-22
  in kB      43.62362    28.46980    -8.88636    -2.12627     0.34254    -0.01210
  largest force 40.3 meV/Å
point 2
DAV:  13    -0.356688349752E+03   -0.67951E-06   -0.96474E-06  4488   0.260E-02
   1 F= -.35668835E+03 E0= -.35668835E+03  d E =-.453888E-32
  in kB      48.73788    33.90651    -1.51705    -1.65684    -0.03266    -0.00836
  largest force 54.9 meV/Å
point 3
DAV:  12    -0.356689274816E+03    0.45053E-06   -0.68966E-06  4336   0.298E-02
   1 F= -.35668927E+03 E0= -.35668927E+03  d E =-.135683E-23
  in kB      48.43660    33.74094    -2.63530    -1.59033    -0.02286     0.00275
  largest force 14.9 meV/Å
point 4
DAV:  10    -0.356689444785E+03    0.50521E-06   -0.14080E-05  5056   0.348E-02
   1 F= -.35668944E+03 E0= -.35668944E+03  d E =-.187371E-21
  in kB      47.70752    33.14730    -3.89346    -1.66872     0.07150    -0.05373
  largest force 31.5 meV/Å
point 5
DAV:  11    -0.356689448399E+03   -0.79933E-06   -0.14689E-06  3256   0.211E-02
   1 F= -.35668945E+03 E0= -.35668945E+03  d E =-.108478E-21
  in kB      48.10535    33.43255    -3.20102    -1.62109     0.01483    -0.03559
  largest force 6.0 meV/Å
```

The last point's cell, positions and forces are:

```
  volume of cell :      407.65
      direct lattice vectors                 reciprocal lattice vectors
     5.203152547 -0.000910247 -0.014008523     0.192201021  0.006005728  0.003266893
    -0.272546462  8.697653784  0.045292565     0.000128688  0.114767493  0.040341090
    -0.054077247 -3.160596927  8.991843041     0.000298785 -0.000568736  0.111013794

 POSITION                                       TOTAL-FORCE (eV/Angst)
 -----------------------------------------------------------------------------------
      4.41200     -1.02540      4.83261         0.001320      0.005848     -0.000309
      4.23148      1.36567      6.04892         0.000698      0.001888      0.003901
      1.66358      0.24478      0.40120        -0.000051     -0.000683     -0.001744
      5.11117     -1.59105      6.52483        -0.001028      0.000731      0.000456
      2.48661     -1.07265      4.88106        -0.000243     -0.000502      0.000645
      2.50835     -2.15657      7.84345        -0.000596     -0.000310     -0.000268
      0.71673      0.10710      8.50388         0.000452     -0.000262      0.000240
      0.90320      0.99627      5.66606         0.000588     -0.000150     -0.000773
      3.25937      0.43181      7.35548        -0.000206     -0.000257      0.001492
      2.63610      0.13539      2.03712        -0.000456      0.000381      0.000020
      5.06590      0.68809      0.55047        -0.000097      0.000218      0.000105
     -0.01015     -0.37249      3.26692         0.000060     -0.000022     -0.000984
      0.81995      2.26309      2.89648         0.000252      0.000451     -0.000172
      3.59553      2.83368      1.22593         0.000262     -0.000056     -0.000325
      3.38663      1.70888      4.20226         0.000629     -0.001350     -0.000236
      1.54106      2.23180      7.79727         0.000535     -0.000186      0.001943
      3.96480      7.23147      1.15128        -0.001010     -0.000155     -0.001109
      1.30980      5.84169      1.70545         0.000536     -0.000266      0.001143
      4.09072      3.53536      7.31959         0.001121      0.001721      0.000058
      3.48759      3.54217      5.01665         0.000083     -0.001135      0.000448
      2.37262      4.89009      6.79939         0.001307      0.000810     -0.000678
     -0.13912      5.22837      6.14027        -0.001071      0.002049     -0.000152
      0.93235      3.29473      5.08075        -0.000559     -0.001774      0.001334
      4.68451      5.15785      3.34793        -0.002947     -0.000130     -0.002815
      2.16295      5.60183      4.23318         0.002724     -0.000673      0.001521
      1.64101      3.45459      1.39290        -0.002503     -0.005015     -0.002267
      1.65899     -0.60306      6.75279         0.000798     -0.000171     -0.000113
      4.21643     -1.06327      8.34468        -0.000047     -0.000354      0.000359
      4.29201      1.24865      2.37696        -0.000658     -0.000016     -0.000760
      1.71197      0.52022      3.79949         0.000104     -0.000633     -0.000965
 -----------------------------------------------------------------------------------
    total drift:                               -0.000911      0.024788      0.006343
```

The levels, in eV, are:

```
on the mesh  k = 0.0000 0.0000 0.0000  highest filled 5.1923  lowest empty 6.0622
on the mesh  k = 0.0000 0.3333 0.0000  highest filled 5.1612  lowest empty 5.8960
at an edge   k = 0.0000 0.0000 0.0000  highest filled 5.1922  lowest empty 6.0622
at an edge   k = 0.0000 -0.5000 0.0000  highest filled 5.1511  lowest empty 5.8601
```

The gap is 5.8601 − 5.1923 = 0.6678 eV.

At a misfit of -1.5% the points were:

```
point 1
DAV:  20    -0.356945972276E+03   -0.23356E-08   -0.10964E-06  3296   0.200E-02
   1 F= -.35694597E+03 E0= -.35694597E+03  d E =-.122244E-35
  in kB      18.23268    10.13474    -7.04460    -1.11329     0.12261     0.01965
  largest force 25.9 meV/Å
point 2
DAV:  13    -0.356946149607E+03   -0.33644E-06   -0.43343E-06  4040   0.253E-02
   1 F= -.35694615E+03 E0= -.35694615E+03  d E =-.329219E-27
  in kB      21.95816    14.30003    -1.54944    -0.81445     0.01017    -0.06950
  largest force 14.5 meV/Å
point 3
DAV:  11    -0.356946522108E+03    0.44396E-06   -0.83509E-06  4288   0.369E-02
   1 F= -.35694652E+03 E0= -.35694652E+03  d E =-.128611E-20
  in kB      21.77281    14.12902    -2.47001    -0.77335     0.01942    -0.04662
  largest force 12.2 meV/Å
point 4
DAV:  11    -0.356946817313E+03    0.12097E-05   -0.88586E-06  4368   0.361E-02
   1 F= -.35694682E+03 E0= -.35694682E+03  d E =-.583477E-16
  in kB      21.07385    13.65050    -3.93016    -0.80279     0.06025    -0.02464
  largest force 7.3 meV/Å
point 5
DAV:   8    -0.356946756315E+03   -0.81446E-06   -0.73830E-06  4384   0.375E-02
   1 F= -.35694676E+03 E0= -.35694676E+03  d E =-.469177E-14
  in kB      21.05775    13.58206    -3.75018    -0.79850     0.03589    -0.00621
  largest force 6.8 meV/Å
```

The last point's cell, positions and forces are:

```
  volume of cell :      415.01
      direct lattice vectors                 reciprocal lattice vectors
     5.283617954 -0.000926704 -0.007851793     0.189269887  0.005923179  0.003092720
    -0.276774287  8.832162209  0.022815615     0.000081003  0.113118777  0.041157608
    -0.044016459 -3.232792306  8.885187845     0.000167049 -0.000285235  0.112443908

 POSITION                                       TOTAL-FORCE (eV/Angst)
 -----------------------------------------------------------------------------------
      4.46555     -1.07077      4.75329        -0.000256      0.001141     -0.001673
      4.31670      1.36531      5.97401         0.001470     -0.001091      0.001038
      1.68376      0.29490      0.38563        -0.003175      0.000797     -0.005543
      5.22126     -1.63357      6.43193        -0.000743     -0.000597      0.000135
      2.51603     -1.10165      4.79594        -0.000319      0.000486      0.000261
      2.57395     -2.19067      7.73365        -0.000142     -0.000875      0.001673
      0.73594      0.06704      8.40565        -0.000015     -0.000282      0.000270
      0.94191      0.99700      5.61270         0.000008      0.000113      0.000203
      3.31835      0.39615      7.25413         0.000232      0.000124     -0.001010
      2.69220      0.14693      2.00208        -0.000578     -0.000726     -0.000859
      5.14259      0.72197      0.53332        -0.000304     -0.000299      0.000555
     -0.00256     -0.35448      3.22052        -0.000556      0.000146     -0.000134
      0.82666      2.27350      2.86484         0.000543      0.000058     -0.000633
      3.63682      2.85312      1.21879         0.000146     -0.000708     -0.000895
      3.42504      1.72540      4.16038         0.000122      0.000068      0.000172
      1.61233      2.21606      7.68572         0.005996     -0.003109      0.000780
      4.04314      7.37550      1.13870        -0.000381     -0.000047      0.000488
      1.32165      5.88280      1.67764        -0.000330     -0.000930      0.000769
      4.15133      3.58275      7.22451         0.003033      0.002555     -0.000143
      3.52513      3.57896      4.94914        -0.000016     -0.001049      0.001147
      2.42932      4.95806      6.71380         0.000918     -0.000022      0.000602
     -0.13229      5.29435      6.07376        -0.000666      0.002256     -0.001448
      0.94135      3.35048      5.01760        -0.000493      0.001177      0.003296
      4.74596      5.20749      3.30514        -0.000272      0.004098      0.004071
      2.20097      5.67505      4.17183         0.000201      0.000629      0.000702
      1.68149      3.48443      1.39050        -0.001592     -0.002345     -0.000943
      1.69426     -0.63514      6.66836        -0.000107     -0.001369     -0.001410
      4.29460     -1.09411      8.23127        -0.000795      0.000140      0.000261
      4.35669      1.26592      2.35877        -0.002053      0.000681     -0.000751
      1.73745      0.52597      3.74649         0.000122     -0.001020     -0.000983
 -----------------------------------------------------------------------------------
    total drift:                                0.002406      0.000822     -0.027150
```

The levels, in eV, are:

```
on the mesh  k = 0.0000 0.0000 0.0000  highest filled 4.9483  lowest empty 5.8426
on the mesh  k = 0.0000 0.3333 0.0000  highest filled 4.9123  lowest empty 5.6690
at an edge   k = 0.0000 0.0000 0.0000  highest filled 4.9482  lowest empty 5.8426
at an edge   k = 0.0000 -0.5000 0.0000  highest filled 4.9003  lowest empty 5.6317
```

The gap is 5.6317 − 4.9483 = 0.6834 eV.

At a misfit of +1.5% the points were:

```
point 1
DAV:  35    -0.356955528332E+03    0.67939E-07   -0.17970E-06  3168   0.222E-02
   1 F= -.35695553E+03 E0= -.35695553E+03  d E =-.600540E-22
  in kB     -23.82313   -15.22354    -0.58739     0.79003     0.06226     0.41021
  largest force 64.1 meV/Å
point 2
DAV:  14    -0.356959336278E+03   -0.13710E-06   -0.31421E-06  3800   0.229E-02
   1 F= -.35695934E+03 E0= -.35695934E+03  d E =-.942350E-23
  in kB     -26.00336   -17.41282    -3.69861     0.71192    -0.03414     0.20856
  largest force 23.6 meV/Å
point 3
DAV:  12    -0.356959551926E+03   -0.40943E-06   -0.13886E-06  3232   0.232E-02
   1 F= -.35695955E+03 E0= -.35695955E+03  d E =-.314291E-15
  in kB     -25.97828   -17.46395    -3.50346     0.74973    -0.00442    -0.00490
  largest force 12.6 meV/Å
point 4
DAV:  13    -0.356959481748E+03   -0.92853E-06   -0.18798E-06  3488   0.230E-02
   1 F= -.35695948E+03 E0= -.35695948E+03  d E =-.830923E-11
  in kB     -25.99096   -17.31736    -3.26294     0.90751     0.02363    -0.12476
  largest force 10.2 meV/Å
point 5
DAV:  11    -0.356959575270E+03   -0.47585E-06   -0.12752E-05  4632   0.347E-02
   1 F= -.35695958E+03 E0= -.35695958E+03  d E =-.302462E-61
  in kB     -25.96055   -17.32442    -3.19713     0.87026     0.05055    -0.05050
  largest force 18.2 meV/Å
point 6
DAV:  11    -0.356959573778E+03   -0.39270E-06   -0.31068E-06  3808   0.297E-02
   1 F= -.35695957E+03 E0= -.35695957E+03  d E =-.112283E-65
  in kB     -25.93999   -17.24723    -3.18977     0.86156     0.03174    -0.02161
  largest force 35.3 meV/Å
point 7
DAV:  11    -0.356959573729E+03   -0.78981E-08   -0.17129E-06  3080   0.245E-02
   1 F= -.35695957E+03 E0= -.35695957E+03  d E =-.142974E-68
  in kB     -25.87050   -17.18542    -3.18878     0.82216     0.04502     0.09344
  largest force 11.7 meV/Å
point 8
DAV:   8    -0.356959611125E+03    0.78783E-06   -0.48871E-06  4088   0.331E-02
   1 F= -.35695961E+03 E0= -.35695961E+03  d E =-.306445E-68
  in kB     -26.05037   -17.39844    -3.41647     0.87528     0.03324    -0.02821
  largest force 5.5 meV/Å
```

The last point's cell, positions and forces are:

```
  volume of cell :      430.06
      direct lattice vectors                 reciprocal lattice vectors
     5.444544413 -0.000962803  0.006183966     0.183668045  0.005761551  0.002703734
    -0.285225610  9.101176766 -0.018517826    -0.000029033  0.109961835  0.042681979
    -0.022102090 -3.371401869  8.685747601    -0.000130827  0.000230334  0.115220209

 POSITION                                       TOTAL-FORCE (eV/Angst)
 -----------------------------------------------------------------------------------
      4.58154     -1.12770      4.62557         0.002771     -0.001922      0.000460
      4.50027      1.37896      5.85868        -0.000039     -0.001801     -0.003166
      1.71891      0.38800      0.37197        -0.000850     -0.000695     -0.000738
     -0.00766     -1.71658      6.25889        -0.000634     -0.000180      0.000981
      2.57679     -1.15516      4.63938         0.000105      0.000686      0.000399
      2.70324     -2.26450      7.53583        -0.000622     -0.000925      0.000713
      0.78190     -0.03097      8.23062         0.000072     -0.001178     -0.001133
      1.01858      0.97977      5.52326        -0.000700      0.000895     -0.001062
      3.44240      0.32082      7.06455        -0.000585      0.001413     -0.001114
      2.79776      0.17809      1.94579        -0.000371     -0.000873      0.001475
      5.28762      0.78104      0.51137         0.000049     -0.001104     -0.000101
      0.00900     -0.31610      3.14261        -0.000520      0.000168      0.000129
      0.84102      2.29510      2.81524        -0.000259      0.001376      0.000908
      3.72280      2.89130      1.20876        -0.000894     -0.000468     -0.000822
      3.50568      1.76221      4.09228        -0.000225     -0.000131     -0.000169
      1.82429      2.18327      7.46698        -0.001512      0.000088     -0.001061
      4.20550      7.67270      1.10295        -0.000552      0.001010      0.001360
      1.32638      5.94953      1.61077         0.000264     -0.000181      0.000749
      4.27393      3.70431      7.03621         0.000363     -0.000170     -0.001034
      3.58445      3.65696      4.80866         0.001091     -0.000083      0.001440
      2.53760      5.10492      6.53828         0.000653      0.000032     -0.000232
     -0.11432      5.44450      5.93688        -0.001030     -0.001176      0.001733
      0.95157      3.48326      4.88620         0.002709      0.001194     -0.004654
      4.85099      5.31796      3.20883         0.001708      0.002724      0.003358
      2.27640      5.83844      4.04189         0.000068      0.000954      0.000490
      1.75989      3.53440      1.39163        -0.000307      0.000046     -0.000665
      1.76816     -0.70832      6.51621        -0.000750      0.000790      0.001005
      4.45125     -1.16067      8.02487         0.000775      0.001120      0.000114
      4.48433      1.30091      2.33355        -0.002470     -0.000342      0.000878
      1.78684      0.54076      3.65675         0.001693     -0.001267     -0.000240
 -----------------------------------------------------------------------------------
    total drift:                                0.032073     -0.015631      0.004906
```

The levels, in eV, are:

```
on the mesh  k = 0.0000 0.0000 0.0000  highest filled 4.4844  lowest empty 5.4153
on the mesh  k = 0.0000 0.3333 0.0000  highest filled 4.4408  lowest empty 5.2272
at an edge   k = 0.0000 0.0000 0.0000  highest filled 4.4844  lowest empty 5.4153
at an edge   k = 0.0000 -0.5000 0.0000  highest filled 4.4260  lowest empty 5.1870
```

The gap is 5.1870 − 4.4844 = 0.7026 eV.

At a misfit of +3.0% the points were:

```
point 1
DAV:  18    -0.356745429849E+03   -0.44222E-06   -0.41636E-06  4064   0.262E-02
   1 F= -.35674543E+03 E0= -.35674543E+03  d E =-.889413E-19
  in kB     -42.60033   -25.64801     0.68490     1.85102     0.09627     0.28047
  largest force 67.6 meV/Å
point 2
DAV:  15    -0.356753397954E+03   -0.10280E-05   -0.49735E-06  4080   0.245E-02
   1 F= -.35675340E+03 E0= -.35675340E+03  d E =-.128238E-19
  in kB     -46.01902   -29.17320    -3.52116     1.57339    -0.01790     0.15636
  largest force 22.6 meV/Å
point 3
DAV:  13    -0.356753719913E+03   -0.30676E-06   -0.21130E-06  3384   0.235E-02
   1 F= -.35675372E+03 E0= -.35675372E+03  d E =-.995519E-55
  in kB     -45.79056   -28.77256    -3.26902     1.57702     0.01787    -0.02482
  largest force 30.7 meV/Å
point 4
DAV:  16    -0.356753315036E+03    0.79331E-06   -0.36613E-06  3832   0.262E-02
   1 F= -.35675332E+03 E0= -.35675332E+03  d E =-.666233E-53
  in kB     -45.99308   -28.73433    -3.21867     1.70163     0.03838    -0.09968
  largest force 34.7 meV/Å
point 5
DAV:  15    -0.356753724810E+03    0.22485E-06   -0.22516E-06  3304   0.246E-02
   1 F= -.35675372E+03 E0= -.35675372E+03  d E =-.140569E-49
  in kB     -45.65512   -28.64588    -3.03989     1.61228     0.04489     0.01162
  largest force 13.3 meV/Å
point 6
DAV:  12    -0.356753796480E+03    0.73255E-06   -0.36933E-06  3616   0.276E-02
   1 F= -.35675380E+03 E0= -.35675380E+03  d E =-.461739E-49
  in kB     -45.94878   -28.83717    -3.35681     1.66203     0.00071     0.01580
  largest force 15.8 meV/Å
point 7
DAV:  13    -0.356753806962E+03    0.87109E-06   -0.11915E-05  4856   0.333E-02
   1 F= -.35675381E+03 E0= -.35675381E+03  d E =-.873641E-48
  in kB     -45.80674   -28.74342    -3.27046     1.62969    -0.00034    -0.01236
  largest force 27.3 meV/Å
point 8
DAV:  11    -0.356753658443E+03   -0.40534E-06   -0.65674E-06  4376   0.349E-02
   1 F= -.35675366E+03 E0= -.35675366E+03  d E =-.418839E-48
  in kB     -45.94263   -28.81152    -3.53246     1.65667    -0.02493    -0.04293
  largest force 16.9 meV/Å
point 9
DAV:  11    -0.356753734157E+03   -0.79407E-06   -0.53231E-06  3864   0.290E-02
   1 F= -.35675373E+03 E0= -.35675373E+03  d E =-.598613E-48
  in kB     -45.85470   -28.76862    -3.38862     1.65749    -0.01566    -0.02053
  largest force 20.7 meV/Å
point 10
DAV:  11    -0.356753527209E+03   -0.36334E-06   -0.54700E-06  4704   0.259E-02
   1 F= -.35675353E+03 E0= -.35675353E+03  d E =-.140917E-46
  in kB     -45.55007   -28.60939    -2.81884     1.62065     0.04079     0.02395
  largest force 17.7 meV/Å
```

The last point's cell, positions and forces are:

```
  volume of cell :      437.75
      direct lattice vectors                 reciprocal lattice vectors
     5.525006390 -0.000966092  0.012797316     0.180990392  0.005682483  0.002532971
    -0.289435772  9.235632350 -0.037989961    -0.000081568  0.108452267  0.043402780
    -0.012287990 -3.438816494  8.592685542    -0.000269914  0.000471026  0.116566171

 POSITION                                       TOTAL-FORCE (eV/Angst)
 -----------------------------------------------------------------------------------
      4.63861     -1.13873      4.58323        -0.006353      0.003689     -0.011417
      4.58967      1.38118      5.80344         0.007017     -0.004436     -0.009875
      1.73221      0.42954      0.36321        -0.001399     -0.009393     -0.002496
      0.01621     -1.76060      6.17788        -0.000090      0.001334     -0.000127
      2.60486     -1.18137      4.56544         0.002190      0.004547     -0.001816
      2.76586     -2.30719      7.44353         0.002745      0.001485      0.000919
      0.80734     -0.09488      8.15493         0.002206      0.000136      0.002487
      1.05437      0.95727      5.48762         0.000019      0.002584      0.002901
      3.50747      0.27708      6.97243         0.000114      0.002679     -0.001202
      2.84121      0.20121      1.92245         0.003695      0.000231     -0.001660
      5.35331      0.80318      0.50632         0.000685      0.001547     -0.002007
      0.00696     -0.29480      3.11426         0.001952      0.001725     -0.000340
      0.84544      2.30895      2.79917        -0.000047      0.000636      0.006162
      3.76746      2.90998      1.20411         0.002123      0.003520      0.001322
      3.54483      1.78486      4.06393         0.001490     -0.002523      0.006914
      1.93563      2.16854      7.35114        -0.000497     -0.000239      0.008958
      4.28354      7.82736      1.08119         0.000028     -0.000543      0.003673
      1.33487      5.97746      1.56836         0.001291      0.001899      0.000487
      4.33333      3.76330      6.94538        -0.001305     -0.001493      0.003546
      3.61842      3.69910      4.73587        -0.008757     -0.004724     -0.002292
      2.59257      5.18187      6.44299        -0.001844      0.001190      0.002609
     -0.13317      5.52266      5.88742         0.001179      0.001228     -0.005019
      0.96568      3.58044      4.81690         0.005142      0.001936     -0.013321
      4.91808      5.38723      3.16144         0.009306      0.004323      0.000578
      2.33971      5.93107      3.96263        -0.014051     -0.006805      0.008260
      1.79833      3.55432      1.39526        -0.001074      0.001451      0.005349
      1.80535     -0.75142      6.44706        -0.004428     -0.004614     -0.000249
      4.52805     -1.19823      7.93159         0.000728     -0.000270      0.002304
      4.54405      1.31945      2.32578         0.002251     -0.000939     -0.003469
      1.80619      0.55060      3.61888        -0.004316     -0.000162     -0.001177
 -----------------------------------------------------------------------------------
    total drift:                               -0.005286     -0.029687     -0.001855
```

The levels, in eV, are:

```
on the mesh  k = -0.2500 0.3333 0.5000  highest filled 4.2877  lowest empty 5.6446
on the mesh  k = 0.0000 0.3333 0.0000  highest filled 4.2267  lowest empty 5.0132
at an edge   k = 0.0000 0.0000 0.0000  highest filled 4.2690  lowest empty 5.2091
at an edge   k = 0.0000 -0.5000 0.0000  highest filled 4.2126  lowest empty 4.9710
```

The gap is 4.9710 − 4.2877 = 0.6833 eV.

The stress that the unstrained cell keeps does work on any strain, which would favour one sign. So the strain energy is the energy less V₀ σ₀:ε, where ε is the whole strain of the relaxed cell. Together, the points are:

| misfit (%) | energy (meV/atom) | strain energy (meV/atom) | from the elastic tensor (meV/atom) | mean tension in the plane (GPa) | strain along the normal (%) | space group | gap (eV) |
| --- | --- | --- | --- | --- | --- | --- | --- |
| -3.0 | 11.39 | 11.23 | 10.41 | -4.423 | 2.55 | P1 | 0.668 |
| -1.5 | 2.81 | 2.73 | 2.60 | -2.071 | 1.25 | P1 | 0.683 |
| 0.0 | 0.00 | 0.00 | 0.00 | 0.000 | 0.00 | P1 | 0.695 |
| 1.5 | 2.38 | 2.47 | 2.60 | 1.847 | -1.19 | P1 | 0.703 |
| 3.0 | 9.25 | 9.43 | 10.41 | 3.389 | -2.33 | P1 | 0.683 |

The elastic tensor gives this plane a biaxial modulus M of 131.6 GPa, an energy of M e² per volume, and a strain along the normal of -0.80 e. The strain energies depart from that as the response stops being linear.

A strain can split a band edge or change which band it is, so the gap's slope is given for each side, from the unstrained point and the nearest other. For each 1% by which the misfit rises it is +8 ± 1 meV when squeezed and +5 ± 9 meV when stretched. The error bar is the change when the further point is used instead.

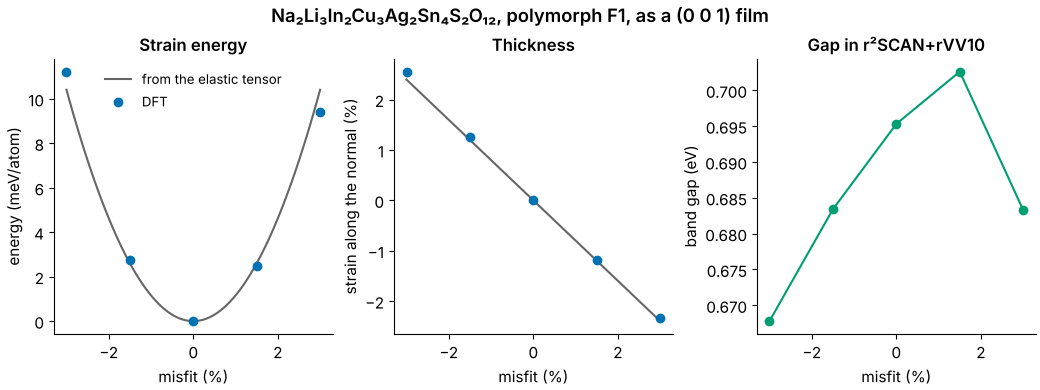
The strain energy of polymorph F1 when its (0 0 1) plane is stretched or squeezed equally in all directions (left), and its strain along the normal (middle) and its gap in DFT (right). The grey lines are what the elastic tensor predicts.

### How far to trust it

The error bars are those of the fits, and leave out the functional's error and the effect of temperature. These runs follow this polymorph alone, in its own cell and symmetry, so they would miss most transitions. These gaps are those of r²SCAN+rVV10, which are usually too small, so their changes mean more than their sizes.

## Ideal strength of Na2Li3In2Cu3Ag2Sn4S2O12, polymorph F1

The ideal strength is the highest stress that a perfect crystal bears before it gives way. A real one fails at its flaws far sooner, but the ideal strength sets the limit, and shows which bonds go first and whether shear or tension is the easier way to fail.

The values are for this polymorph's structure F1-1.

The settings and the unstrained structure are those of the elastic constants: VASP with plane waves up to 600 eV and r²SCAN+rVV10, in a cell of 30 atoms with a 4×3×2 k-mesh. There is no spin polarisation or spin–orbit coupling. A load is applied in steps, each to the last one's relaxed cell. One strain is imposed, and the other five and the atoms relax until those stresses match the unstrained cell's, to forces under 10 meV/Å, or 20 after eight points. A relaxation starts from a guess in the open learned potential PET-OMat, where that stays near the start. That guess could break a bond too soon, so where the stress falls by over 3% straight after its highest, the step is done again without it. A load ends once its stress has fallen by about 2% from its highest, or after twelve steps, or at a step that doesn't settle. So only the first peak is found, which may be a slip or a change of structure rather than a fracture. The first pull is across the most widely spaced planes. The shear slides the most widely spaced planes along their shortest repeat, in one sense only. The cell keeps whatever symmetry the load leaves it, so a weaker way of failing that breaks that symmetry, or needs a larger cell, would be missed. The numbers of k-points and of points in the Fourier grids stay as they were, so along a stretch the k-mesh gets finer and the grids coarser.

For each point the listings have VASP's last cycle, its energy in eV and its stress, and then the largest force. The stress is in kbar, in the order xx, yy, zz, xy, yz, zx, and is positive in compression. In the tables it is multiplied by −0.1 and resolved on the load. It is the true stress, and the strain is the engineering one. Normal stresses first have the finite basis's offset taken off, which is 0.385 GPa, with tension positive, times the unstrained volume over the cell's own. The unstrained cell keeps a stress of -0.052 -0.054 -0.050 -0.003 0.002 0.001 GPa, with tension positive and in the order xx, yy, zz, yz, xz, xy. Indices are the conventional cell's, and Cartesian directions refer to the frame that has x along a and y in the plane of a and b. The unstrained cell's last point was:

```
DAV:  14    -0.357031104875E+03   -0.21235E-07   -0.20601E-07  2576   0.917E-03
   1 F= -.35703110E+03 E0= -.35703110E+03  d E =-.283993E-64
  in kB      -3.33112    -3.30780    -3.34623    -0.01377     0.02848    -0.02334
```

Gaps are followed on the k-mesh alone, whose points are in the calculated cell's reciprocal vectors, so the true one may be smaller.

The levels, in eV, are:

```
on the mesh  k = 0.0000 0.0000 0.0000  highest filled 4.7113  lowest empty 5.6265
on the mesh  k = 0.0000 0.3333 0.0000  highest filled 4.6716  lowest empty 5.4454
```

The gap is 5.4454 − 4.7113 = 0.7341 eV.

### The pull across (0 0 1)

In Cartesian axes the pull is along (0.00, 0.00, 1.00). Each step adds a strain of 3% to the last cell.

Step 1:

```
point 1
DAV:  37    -0.356912557075E+03   -0.10005E-06   -0.37152E-06  3936   0.227E-02
   1 F= -.35691256E+03 E0= -.35691256E+03  d E =-.288201E-11
  in kB      -3.35387    -2.43095   -32.20049    -0.55475     0.05221     0.28858
  largest force 36.7 meV/Å
point 2
DAV:  14    -0.356914105270E+03   -0.13905E-06   -0.37360E-06  3816   0.213E-02
   1 F= -.35691411E+03 E0= -.35691411E+03  d E =-.220451E-11
  in kB      -2.78206    -2.78521   -32.87985    -0.02215     0.07553    -0.12034
  largest force 22.5 meV/Å
point 3
DAV:  13    -0.356913992275E+03   -0.52457E-06   -0.88540E-06  5128   0.290E-02
   1 F= -.35691399E+03 E0= -.35691399E+03  d E =-.667557E-11
  in kB      -3.12756    -3.37978   -33.37383     0.06135     0.04949    -0.06690
  largest force 20.3 meV/Å
point 4
DAV:  11    -0.356914117885E+03    0.21343E-06   -0.31054E-06  3864   0.247E-02
   1 F= -.35691412E+03 E0= -.35691412E+03  d E =-.312103E-37
  in kB      -3.42091    -3.51130   -33.36244     0.01029     0.03794    -0.00239
  largest force 18.2 meV/Å
point 5
DAV:  13    -0.356914405585E+03    0.41466E-06   -0.27597E-06  3544   0.276E-02
   1 F= -.35691441E+03 E0= -.35691441E+03  d E =-.418561E-38
  in kB      -3.58767    -3.44192   -33.25808    -0.04437     0.06430     0.00917
  largest force 26.4 meV/Å
point 6
DAV:  21    -0.356878475821E+03    0.14297E-05   -0.63467E-06  4040   0.292E-02
   1 F= -.35687848E+03 E0= -.35687848E+03  d E =-.825808E-45
  in kB      -1.06059     2.11466   -27.35635    -0.68784     0.07553     0.20193
  largest force 195.5 meV/Å
point 7
DAV:  24    -0.356914418004E+03    0.56323E-06   -0.43181E-06  3896   0.346E-02
   1 F= -.35691442E+03 E0= -.35691442E+03  d E =-.126898E-38
  in kB      -3.09034    -2.83534   -32.62827    -0.07980     0.10550    -0.04444
  largest force 14.1 meV/Å
point 8
DAV:   8    -0.356914500185E+03    0.27551E-06   -0.30750E-06  3544   0.348E-02
   1 F= -.35691450E+03 E0= -.35691450E+03  d E =-.642841E-39
  in kB      -3.33363    -3.09998   -32.83938    -0.05364     0.08122    -0.04085
  largest force 10.7 meV/Å
point 9
DAV:  11    -0.356914542174E+03    0.35075E-06   -0.36081E-06  3880   0.267E-02
   1 F= -.35691454E+03 E0= -.35691454E+03  d E =-.357923E-39
  in kB      -3.73851    -3.66794   -33.27461     0.00159     0.02846    -0.02015
  largest force 9.4 meV/Å
```

The last point's cell, positions and forces are:

```
  volume of cell :      427.02
      direct lattice vectors                 reciprocal lattice vectors
     5.326917752 -0.002662251 -0.004180229     0.187731054  0.005949646  0.002880956
    -0.281896628  8.861409811  0.068899494     0.000087538  0.112541598  0.039876264
    -0.037141597 -3.196600442  9.021752312     0.000086317 -0.000856728  0.110540010

 POSITION                                       TOTAL-FORCE (eV/Angst)
 -----------------------------------------------------------------------------------
      4.51031     -1.03158      4.86691         0.000377     -0.005830      0.001739
      4.35701      1.39422      6.07355         0.002252     -0.004419     -0.003114
      1.70216      0.32841      0.43402         0.001358     -0.000507      0.000151
     -0.04214     -1.61849      6.56971        -0.000616      0.001647     -0.001308
      2.53316     -1.07144      4.88702         0.000598     -0.000803     -0.001551
      2.61154     -2.17816      7.85520        -0.000087     -0.000955     -0.000495
      0.75788      0.08029      8.53999        -0.001431      0.001318     -0.000260
      0.96397      1.02210      5.71564        -0.003027     -0.003408      0.000210
      3.36124      0.40129      7.35888         0.000378      0.000343     -0.000352
      2.71070      0.17091      2.08021         0.000595     -0.002128      0.000645
      5.17709      0.72662      0.57878        -0.000335     -0.001386     -0.000556
     -0.00146     -0.30759      3.30848        -0.000492     -0.002325      0.000440
      0.81918      2.30619      2.91653        -0.000738     -0.001130      0.000096
      3.64169      2.83760      1.21831        -0.000738     -0.000325      0.002200
      3.44413      1.77668      4.21839         0.001174     -0.001591      0.002560
      1.60686      2.24984      7.80518         0.007783      0.002000      0.004797
      4.06535      7.41062      1.18905         0.000009      0.000050      0.000361
      1.33114      5.88023      1.74578        -0.001657     -0.001541      0.000692
      4.17131      3.62494      7.33466        -0.000062      0.001091     -0.001099
      3.55845      3.61850      5.05692        -0.001811      0.000063      0.000377
      2.45234      5.01564      6.83143        -0.000453      0.001315      0.001434
     -0.12286      5.33548      6.20614         0.000803      0.000307     -0.001226
      0.95662      3.40360      5.09482        -0.003843      0.004594      0.000751
      4.81250      5.28268      3.43872        -0.001282      0.003990      0.003734
      2.24507      5.73363      4.26540         0.002102      0.002936     -0.001839
      1.68352      3.48112      1.40740        -0.002159     -0.000578     -0.003419
      1.72116     -0.61858      6.78180        -0.000771      0.002105     -0.002984
      4.33875     -1.07618      8.36896         0.001378      0.003130     -0.000998
      4.38702      1.28841      2.41309         0.000157      0.002395     -0.000880
      1.74995      0.56500      3.83041         0.000538     -0.000353     -0.000106
 -----------------------------------------------------------------------------------
    total drift:                               -0.017012     -0.003666     -0.005943
```

The levels, in eV, are:

```
on the mesh  k = 0.0000 0.0000 0.0000  highest filled 4.6609  lowest empty 5.4912
on the mesh  k = 0.0000 0.3333 0.0000  highest filled 4.6299  lowest empty 5.3373
```

The gap is 5.3373 − 4.6609 = 0.6764 eV.

Step 2:

```
point 1
DAV:  21    -0.356564666442E+03   -0.65444E-06   -0.64888E-06  4248   0.288E-02
   1 F= -.35656467E+03 E0= -.35656467E+03  d E =-.493561E-19
  in kB      -2.68552    -2.18776   -59.09373    -0.57023    -0.23941    -0.35148
  largest force 45.3 meV/Å
point 2
DAV:  16    -0.356567236832E+03    0.41879E-06   -0.11122E-06  3376   0.235E-02
   1 F= -.35656724E+03 E0= -.35656724E+03  d E =-.441663E-16
  in kB      -3.21153    -3.18843   -61.44210    -0.04350     0.04346    -0.17982
  largest force 27.4 meV/Å
point 3
DAV:  11    -0.356567581480E+03    0.33664E-06   -0.11149E-05  5480   0.382E-02
   1 F= -.35656758E+03 E0= -.35656758E+03  d E =-.293969E-26
  in kB      -3.23155    -3.17069   -61.26019    -0.00641     0.09593     0.00920
  largest force 13.1 meV/Å
point 4
DAV:  12    -0.356567560855E+03    0.45893E-06   -0.41343E-06  4024   0.256E-02
   1 F= -.35656756E+03 E0= -.35656756E+03  d E =-.121800E-36
  in kB      -3.26383    -3.21413   -61.29080    -0.01896     0.13512     0.08057
  largest force 29.0 meV/Å
point 5
DAV:  12    -0.356567637337E+03    0.20553E-06   -0.61340E-06  4488   0.323E-02
   1 F= -.35656764E+03 E0= -.35656764E+03  d E =-.407548E-45
  in kB      -3.34601    -3.31010   -61.33976    -0.02188     0.11380    -0.00940
  largest force 21.0 meV/Å
point 6
DAV:  11    -0.356567557737E+03    0.11918E-05   -0.62554E-06  4248   0.354E-02
   1 F= -.35656756E+03 E0= -.35656756E+03  d E =-.938897E-46
  in kB      -3.37073    -3.27463   -61.31918    -0.05026     0.06250    -0.05716
  largest force 27.3 meV/Å
point 7
DAV:  10    -0.356567636370E+03    0.84097E-06   -0.64795E-06  4496   0.342E-02
   1 F= -.35656764E+03 E0= -.35656764E+03  d E =-.189078E-42
  in kB      -3.21981    -3.19103   -61.24640    -0.04382     0.08100    -0.04625
  largest force 4.7 meV/Å
```

The last point's cell, positions and forces are:

```
  volume of cell :      431.74
      direct lattice vectors                 reciprocal lattice vectors
     5.286806742 -0.000852207 -0.009221182     0.189156164  0.005931158  0.002931304
    -0.276901624  8.765260968  0.132877408     0.000084451  0.113514435  0.037927714
    -0.046537080 -3.097295410  9.270046458     0.000186949 -0.001621223  0.107333582

 POSITION                                       TOTAL-FORCE (eV/Angst)
 -----------------------------------------------------------------------------------
      4.48980     -0.96569      5.03292         0.003152     -0.002506      0.000695
      4.31799      1.41408      6.25687         0.000313     -0.000125      0.000488
      1.70177      0.31233      0.48867        -0.000487     -0.000481      0.001527
      5.22748     -1.55907      6.78264        -0.001748      0.000169      0.000360
      2.51565     -1.01288      5.06024        -0.000916     -0.002412     -0.002196
      2.57903     -2.12864      8.08236        -0.000470     -0.000969      0.000157
      0.74915      0.13413      8.77441        -0.000351     -0.000536      0.000613
      0.94432      1.05047      5.86956        -0.000339      0.000690     -0.000812
      3.33058      0.44879      7.57244        -0.000322     -0.000291     -0.000351
      2.67381      0.18092      2.19015        -0.000704     -0.000873     -0.001818
      5.13249      0.70652      0.63157         0.000829      0.000317     -0.000920
     -0.00831     -0.27726      3.43774         0.000132     -0.000995     -0.001901
      0.79907      2.32848      2.99275        -0.001181     -0.001368      0.002337
      3.59652      2.80664      1.22220         0.001110      0.000708      0.000829
      3.41624      1.81365      4.31339        -0.003402      0.001425     -0.002943
      1.58077      2.28725      8.03985         0.001763     -0.000289      0.002649
      4.02179      7.30773      1.28751         0.000507      0.001710     -0.000720
      1.31910      5.84173      1.84424         0.000065      0.000398      0.000144
      4.14168      3.62283      7.52770         0.000588     -0.000014     -0.000249
      3.54522      3.61657      5.23383         0.001240     -0.000536     -0.000523
      2.42920      5.01231      7.04435        -0.000754      0.000106      0.000925
     -0.12058      5.32486      6.39575        -0.002322      0.000053      0.001834
      0.95548      3.39444      5.26299         0.001021      0.002112      0.002365
      4.80832      5.29430      3.61320         0.002341      0.003776     -0.001198
      2.24150      5.71968      4.43115        -0.003438      0.000117      0.000903
      1.63744      3.45417      1.42681         0.001071      0.003166     -0.002863
      1.70430     -0.56887      6.97603         0.000868     -0.002260      0.002485
      4.29587     -1.02337      8.61937         0.002267     -0.001316     -0.001069
      4.34802      1.29889      2.47904        -0.000177     -0.001274      0.001022
      1.73459      0.60062      3.96225        -0.000655      0.001498     -0.001769
 -----------------------------------------------------------------------------------
    total drift:                               -0.012648     -0.001314     -0.000538
```

The levels, in eV, are:

```
on the mesh  k = 0.0000 0.0000 0.0000  highest filled 4.5971  lowest empty 5.3453
on the mesh  k = 0.0000 0.3333 0.0000  highest filled 4.5755  lowest empty 5.2133
```

The gap is 5.2133 − 4.5971 = 0.6162 eV.

Step 3:

```
point 1
DAV:  19    -0.356003926684E+03    0.19962E-06   -0.14666E-06  3448   0.218E-02
   1 F= -.35600393E+03 E0= -.35600393E+03  d E =-.110647E-25
  in kB      -2.60734    -1.81508   -82.95836    -0.28474     0.11989    -0.23328
  largest force 51.8 meV/Å
point 2
DAV:  14    -0.356005141528E+03    0.32739E-06   -0.53553E-06  4408   0.255E-02
   1 F= -.35600514E+03 E0= -.35600514E+03  d E =-.789858E-36
  in kB      -2.53861    -2.93788   -84.65406    -0.13106    -0.13852    -0.23233
  largest force 50.4 meV/Å
point 3
DAV:  13    -0.356006708896E+03   -0.14415E-05   -0.22412E-06  3504   0.237E-02
   1 F= -.35600671E+03 E0= -.35600671E+03  d E =-.663745E-22
  in kB      -3.18863    -3.40508   -84.64829    -0.00930    -0.10720    -0.09414
  largest force 20.0 meV/Å
point 4
DAV:  13    -0.356006909789E+03   -0.93552E-06   -0.24201E-06  3632   0.252E-02
   1 F= -.35600691E+03 E0= -.35600691E+03  d E =-.524897E-13
  in kB      -3.26399    -3.28920   -84.93032    -0.03909    -0.07174    -0.06391
  largest force 15.3 meV/Å
point 5
DAV:  12    -0.356006924181E+03    0.58935E-07   -0.17289E-06  3288   0.237E-02
   1 F= -.35600692E+03 E0= -.35600692E+03  d E =-.324091E-23
  in kB      -3.21081    -3.15439   -84.95189    -0.05357     0.04720    -0.06736
  largest force 23.7 meV/Å
point 6
DAV:  11    -0.356006917125E+03   -0.79129E-06   -0.52197E-06  4464   0.292E-02
   1 F= -.35600692E+03 E0= -.35600692E+03  d E =-.387843E-19
  in kB      -3.17372    -3.17367   -84.92658    -0.01358    -0.01274    -0.05587
  largest force 28.3 meV/Å
point 7
DAV:  10    -0.356006917602E+03   -0.14695E-05   -0.12418E-05  4672   0.352E-02
   1 F= -.35600692E+03 E0= -.35600692E+03  d E =-.834288E-17
  in kB      -3.02185    -3.10565   -84.87534    -0.00429    -0.01355    -0.07269
  largest force 26.5 meV/Å
point 8
DAV:  10    -0.356006950807E+03   -0.40213E-06   -0.93732E-06  4888   0.339E-02
   1 F= -.35600695E+03 E0= -.35600695E+03  d E =-.142540E-16
  in kB      -3.26945    -3.20743   -85.13648    -0.01543     0.12052    -0.04178
  largest force 11.0 meV/Å
point 9
DAV:  12    -0.356006940074E+03   -0.63884E-06   -0.61267E-06  4032   0.293E-02
   1 F= -.35600694E+03 E0= -.35600694E+03  d E =-.283587E-16
  in kB      -3.39926    -3.33531   -85.27541    -0.01798     0.11834    -0.03492
  largest force 32.8 meV/Å
point 10
DAV:  13    -0.356006979669E+03   -0.72605E-06   -0.12589E-05  4128   0.289E-02
   1 F= -.35600698E+03 E0= -.35600698E+03  d E =-.316287E-16
  in kB      -3.19767    -3.19419   -85.05885    -0.01107     0.07162    -0.04216
  largest force 36.6 meV/Å
point 11
DAV:  11    -0.356006891745E+03    0.37636E-06   -0.13452E-05  4496   0.390E-02
   1 F= -.35600689E+03 E0= -.35600689E+03  d E =-.511474E-16
  in kB      -3.03917    -3.15266   -85.01878    -0.02124     0.05846    -0.02958
  largest force 8.9 meV/Å
```

The last point's cell, positions and forces are:

```
  volume of cell :      436.94
      direct lattice vectors                 reciprocal lattice vectors
     5.248176650  0.003209895 -0.010925121     0.190544743  0.005819322  0.002851146
    -0.268078532  8.677256666  0.205253240     0.000004829  0.114394056  0.035929798
    -0.051151516 -2.991401510  9.524094684     0.000218470 -0.002458625  0.104225806

 POSITION                                       TOTAL-FORCE (eV/Angst)
 -----------------------------------------------------------------------------------
      4.47944     -0.87710      5.22043        -0.000857      0.004952     -0.004652
      4.28605      1.44503      6.47378         0.000051      0.003010     -0.007350
      1.69700      0.29927      0.55460        -0.000426      0.001514     -0.006615
      5.17882     -1.49202      7.00888        -0.001414      0.001953      0.001128
      2.50843     -0.94193      5.24109        -0.001379      0.002824      0.003158
      2.55412     -2.07508      8.31390         0.001277     -0.001978     -0.001418
      0.74111      0.18808      9.02080         0.000851      0.000873     -0.002123
      0.92297      1.08185      6.03065         0.001200      0.001035      0.004107
      3.30138      0.50284      7.80047         0.002799     -0.002398      0.003657
      2.63912      0.18933      2.30893         0.000561     -0.000731      0.001543
      5.08374      0.68014      0.68646         0.000486      0.000743      0.002293
     -0.01452     -0.24172      3.57640         0.000137      0.002568      0.001794
      0.77666      2.35023      3.05997         0.001426      0.002448      0.000724
      3.54910      2.77198      1.22739        -0.002065      0.000233     -0.000349
      3.38177      1.86761      4.40227         0.000362      0.002676     -0.000525
      1.55480      2.33204      8.29454        -0.001694     -0.000446     -0.001800
      3.97667      7.21043      1.41937         0.003554     -0.005436     -0.000521
      1.30853      5.81015      1.92948         0.000747      0.000846      0.000944
      4.11724      3.62835      7.70618         0.000780     -0.001632      0.001516
      3.54891      3.62057      5.40061        -0.001818     -0.000554      0.000097
      2.41457      5.02311      7.27386        -0.001043      0.001217      0.001495
     -0.11776      5.33343      6.58890         0.000741      0.000022      0.000267
      0.97153      3.40402      5.45350         0.004312     -0.005222      0.005425
      4.83179      5.32650      3.79772         0.002322     -0.002185     -0.006846
      2.26395      5.72769      4.61327         0.000102      0.001632      0.000676
      1.59325      3.43421      1.44954        -0.002634      0.000653      0.002681
      1.69329     -0.51472      7.17759        -0.006002      0.002603     -0.000284
      4.25738     -0.96650      8.88050        -0.003284      0.003562      0.000449
      4.30974      1.31020      2.54770        -0.001748     -0.006292      0.000717
      1.71874      0.64660      4.09820         0.002656     -0.008492     -0.000184
 -----------------------------------------------------------------------------------
    total drift:                                0.005052      0.005967     -0.005867
```

The levels, in eV, are:

```
on the mesh  k = 0.0000 0.0000 0.0000  highest filled 4.5105  lowest empty 5.1851
on the mesh  k = 0.0000 0.3333 0.0000  highest filled 4.5008  lowest empty 5.0643
```

The gap is 5.0643 − 4.5105 = 0.5538 eV.

Step 4:

```
point 1
DAV:  17    -0.355152485357E+03    0.92539E-06   -0.64887E-06  4320   0.275E-02
   1 F= -.35515249E+03 E0= -.35515249E+03  d E =-.314359E-18
  in kB     -23.52726   -21.80546  -129.24555    -0.72011     2.27312    -1.12844
  largest force 407.9 meV/Å
point 2
DAV:  17    -0.355268304263E+03   -0.13556E-06   -0.64263E-06  4584   0.250E-02
   1 F= -.35526830E+03 E0= -.35526830E+03  d E =-.812070E-21
  in kB      -2.34298    -3.27636   -99.89178    -0.15584    -0.18051     0.13140
  largest force 227.2 meV/Å
point 3
DAV:  17    -0.355267700088E+03    0.37488E-06   -0.29319E-06  3984   0.252E-02
   1 F= -.35526770E+03 E0= -.35526770E+03  d E =-.610367E-16
  in kB      -0.60214     0.21911   -97.99203     0.31575     0.35835     0.21757
  largest force 232.4 meV/Å
point 4
DAV:  14    -0.355286611927E+03   -0.13941E-05   -0.10994E-05  4616   0.291E-02
   1 F= -.35528661E+03 E0= -.35528661E+03  d E =-.120583E-11
  in kB      -2.84911    -2.77239   -99.04006    -0.11988    -0.11706     0.00141
  largest force 75.3 meV/Å
point 5
DAV:  16    -0.355289950652E+03   -0.49273E-06   -0.10817E-05  4696   0.362E-02
   1 F= -.35528995E+03 E0= -.35528995E+03  d E =-.743043E-12
  in kB      -3.82810    -3.74022   -96.73821    -0.10803    -0.27135    -0.04080
  largest force 43.3 meV/Å
point 6
DAV:  18    -0.355292140621E+03    0.37167E-06   -0.12663E-06  3248   0.213E-02
   1 F= -.35529214E+03 E0= -.35529214E+03  d E =-.500046E-14
  in kB      -3.56823    -3.79596   -93.53644    -0.12954    -0.05666    -0.13507
  largest force 82.9 meV/Å
point 7
DAV:  14    -0.355293899037E+03    0.14524E-05   -0.12828E-05  5384   0.394E-02
   1 F= -.35529390E+03 E0= -.35529390E+03  d E =-.141925E-15
  in kB      -3.11905    -3.45636   -93.28747    -0.25378     0.11963    -0.10632
  largest force 45.2 meV/Å
point 8
DAV:  14    -0.355295891217E+03   -0.32629E-06   -0.16647E-06  3408   0.211E-02
   1 F= -.35529589E+03 E0= -.35529589E+03  d E =-.191271E-14
  in kB      -2.68971    -2.76953   -92.10841    -0.00164    -0.10350    -0.12693
  largest force 63.2 meV/Å
point 9
DAV:  12    -0.355297532202E+03   -0.83317E-06   -0.93589E-06  4976   0.311E-02
   1 F= -.35529753E+03 E0= -.35529753E+03  d E =-.734093E-15
  in kB      -3.31140    -3.19800   -92.29497     0.06186    -0.25313    -0.15686
  largest force 33.0 meV/Å
point 10
DAV:  16    -0.355299294484E+03    0.93451E-06   -0.19565E-06  3560   0.235E-02
   1 F= -.35529929E+03 E0= -.35529929E+03  d E =-.293320E-14
  in kB      -4.07634    -3.65291   -91.07362     0.14168    -0.49265    -0.25990
  largest force 113.9 meV/Å
point 11
DAV:  15    -0.355303933616E+03   -0.10268E-05   -0.74343E-06  4576   0.256E-02
   1 F= -.35530393E+03 E0= -.35530393E+03  d E =-.380589E-15
  in kB      -4.31874    -3.77722   -90.45726     0.41584    -0.48006    -0.04920
  largest force 129.6 meV/Å
point 12
DAV:  17    -0.355311975125E+03   -0.14135E-05   -0.63276E-06  4040   0.364E-02
   1 F= -.35531198E+03 E0= -.35531198E+03  d E =-.150985E-14
  in kB      -3.32072    -3.44436   -88.38022     0.25231    -0.47484     0.07139
  largest force 58.4 meV/Å
point 13
DAV:  16    -0.355316090706E+03    0.51996E-06   -0.87334E-06  4272   0.245E-02
   1 F= -.35531609E+03 E0= -.35531609E+03  d E =-.126298E-11
  in kB      -3.30886    -3.52820   -86.38727    -0.03067    -0.10902     0.34393
  largest force 112.4 meV/Å
point 14
DAV:  16    -0.355308701733E+03   -0.76161E-06   -0.12818E-05  5256   0.277E-02
   1 F= -.35530870E+03 E0= -.35530870E+03  d E =-.595323E-14
  in kB      -2.03336    -2.78580   -84.19790    -0.59991     0.07671     0.08686
  largest force 138.6 meV/Å
point 15
DAV:  14    -0.355321926498E+03   -0.20391E-06   -0.96160E-06  4536   0.268E-02
   1 F= -.35532193E+03 E0= -.35532193E+03  d E =-.722020E-11
  in kB      -2.77275    -3.00099   -86.12286    -0.02063    -0.67814    -0.22979
  largest force 51.6 meV/Å
point 16
DAV:  17    -0.355322350071E+03    0.43802E-06   -0.17869E-06  3200   0.189E-02
   1 F= -.35532235E+03 E0= -.35532235E+03  d E =-.657679E-12
  in kB      -2.99069    -3.03101   -85.12800    -0.06234    -0.32490    -0.10700
  largest force 60.7 meV/Å
point 17
DAV:  14    -0.355322895537E+03    0.27279E-06   -0.12849E-05  5088   0.317E-02
   1 F= -.35532290E+03 E0= -.35532290E+03  d E =-.124351E-11
  in kB      -3.23995    -3.26264   -85.05537    -0.13233    -0.52034    -0.06910
  largest force 38.7 meV/Å
point 18
DAV:  13    -0.355322862114E+03   -0.93914E-07   -0.34356E-06  3832   0.285E-02
   1 F= -.35532286E+03 E0= -.35532286E+03  d E =-.897975E-11
  in kB      -3.19428    -3.43692   -85.68815    -0.07080    -0.45039    -0.09073
  largest force 36.0 meV/Å
```

The last point's cell, positions and forces are:

```
  volume of cell :      441.32
      direct lattice vectors                 reciprocal lattice vectors
     5.223482777  0.029451815 -0.004148546     0.191417496  0.004894715  0.002446934
    -0.222826182  8.552206132  0.323759495    -0.000625557  0.115648875  0.033381536
    -0.052778685 -2.820644210  9.771009898     0.000101999 -0.003829913  0.101238518

 POSITION                                       TOTAL-FORCE (eV/Angst)
 -----------------------------------------------------------------------------------
      4.39701     -0.22270      5.47912        -0.012320     -0.009943     -0.004918
      4.71095      1.53904      7.53497        -0.017093      0.000337     -0.000897
      1.63682      0.15664      0.61041        -0.004986      0.005920     -0.004022
      5.09626     -1.34445      7.18615        -0.000079      0.003485     -0.001570
      2.49676     -0.78848      5.38140         0.002098     -0.001735     -0.000996
      2.46726     -1.95948      8.50208         0.001376      0.001272     -0.003792
      0.61124      0.38444      9.11901         0.001208     -0.003616     -0.009229
      0.79484      1.10881      6.12088         0.000741     -0.000044      0.002441
      3.21340      0.60324      8.02157         0.004723     -0.007469      0.004284
      2.56151      0.18919      2.37114         0.000504     -0.001536      0.002578
      5.02196      0.66789      0.70026         0.004672     -0.002025      0.001247
      5.12047     -0.13273      3.64829         0.001635     -0.000907      0.003358
      0.66816      2.38563      3.01906         0.000883      0.000567      0.002979
      3.42154      2.72172      1.13065         0.001929      0.000019     -0.005095
      3.23510      1.99555      4.33234         0.001043      0.017309      0.024906
      1.95226      2.42684      8.80669        -0.011905      0.001419      0.024607
      3.99523      7.08691      1.89415         0.009018     -0.004110      0.011699
      1.34494      5.74201      1.89384         0.002270      0.000481     -0.004899
      4.17322      3.78839      7.90948         0.014190      0.004744      0.005232
      3.70671      3.33913      5.68176        -0.004992     -0.020477     -0.029217
      2.36243      5.05309      7.56402        -0.000354      0.000381     -0.003060
     -0.14118      5.42084      6.65361         0.004079     -0.002840     -0.016926
      1.13857      3.40408      5.89278        -0.004935      0.001974     -0.005824
     -0.06293      5.19123      4.02437        -0.008546      0.013086      0.014880
      2.59827      5.72042      4.93070         0.005081      0.002166      0.005632
      1.45682      3.37559      1.36476         0.002942      0.003677     -0.011126
      1.65784     -0.41989      7.29192        -0.003957     -0.003191     -0.001714
      4.17950     -0.90082      9.07838         0.001895      0.003966      0.002283
      4.19948      1.37044      2.54462         0.001084     -0.001476      0.001634
      1.63118      0.71506      4.14544         0.007798     -0.001433     -0.004474
 -----------------------------------------------------------------------------------
    total drift:                               -0.016122     -0.009340     -0.010531
```

The levels, in eV, are:

```
on the mesh  k = 0.0000 0.3333 0.0000  highest filled 4.4109  lowest empty 4.9546
```

The gap is 4.9546 − 4.4109 = 0.5437 eV.

Step 5:

```
point 1
DAV:  15    -0.354456099795E+03   -0.39324E-06   -0.12245E-05  4536   0.400E-02
   1 F= -.35445610E+03 E0= -.35445610E+03  d E =-.292087E-19
  in kB     -22.94381   -22.20576  -129.39676    -1.51685     1.05583    -0.85715
  largest force 375.0 meV/Å
point 2
DAV:  17    -0.354596673330E+03   -0.14423E-06   -0.20384E-06  3560   0.254E-02
   1 F= -.35459667E+03 E0= -.35459667E+03  d E =-.226339E-13
  in kB      -3.19894    -3.43542  -101.32693     0.08419     1.12762    -0.23537
  largest force 79.4 meV/Å
point 3
DAV:  16    -0.354611811086E+03   -0.29134E-06   -0.81166E-06  4544   0.297E-02
   1 F= -.35461181E+03 E0= -.35461181E+03  d E =-.970999E-23
  in kB      -2.87508    -2.53509   -95.87994     0.31368     0.02513    -0.10902
  largest force 73.3 meV/Å
point 4
DAV:  15    -0.354617574179E+03   -0.30352E-07   -0.10755E-05  4960   0.302E-02
   1 F= -.35461757E+03 E0= -.35461757E+03  d E =-.131378E-27
  in kB      -3.05701    -2.38704   -93.26217     0.39069    -0.64723     0.00619
  largest force 70.9 meV/Å
point 5
DAV:  17    -0.354621940509E+03   -0.17941E-06   -0.81927E-06  4192   0.271E-02
   1 F= -.35462194E+03 E0= -.35462194E+03  d E =-.263258E-14
  in kB      -3.17540    -2.74228   -93.17188     0.28144    -0.66813     0.19576
  largest force 42.9 meV/Å
point 6
DAV:  19    -0.354630787191E+03   -0.10107E-05   -0.20446E-06  3568   0.199E-02
   1 F= -.35463079E+03 E0= -.35463079E+03  d E =-.946498E-12
  in kB      -3.85691    -3.29532   -91.75812     0.40905    -0.57221     0.06216
  largest force 54.1 meV/Å
point 7
DAV:  23    -0.354636955474E+03   -0.50042E-06   -0.45856E-06  3816   0.282E-02
   1 F= -.35463696E+03 E0= -.35463696E+03  d E =-.646899E-20
  in kB      -3.73567    -3.35271   -91.18039     0.49258    -0.57327    -0.35298
  largest force 93.0 meV/Å
point 8
DAV:  19    -0.354631478779E+03   -0.24317E-06   -0.35543E-06  3856   0.237E-02
   1 F= -.35463148E+03 E0= -.35463148E+03  d E =-.248033E-14
  in kB      -4.53728    -3.94593   -89.62173     0.75229    -1.07581    -0.47918
  largest force 98.1 meV/Å
point 9
DAV:  18    -0.354639808316E+03   -0.42219E-06   -0.19306E-06  3680   0.209E-02
   1 F= -.35463981E+03 E0= -.35463981E+03  d E =-.832775E-15
  in kB      -2.97669    -3.42935   -91.47130    -0.13000    -1.06594    -0.46424
  largest force 65.1 meV/Å
point 10
DAV:  14    -0.354642378894E+03    0.82803E-06   -0.49343E-06  4240   0.303E-02
   1 F= -.35464238E+03 E0= -.35464238E+03  d E =-.494232E-18
  in kB      -3.11253    -3.30577   -90.62704     0.22963    -1.27003    -0.24353
  largest force 43.5 meV/Å
point 11
DAV:  15    -0.354642737190E+03    0.10438E-05   -0.22052E-06  3560   0.251E-02
   1 F= -.35464274E+03 E0= -.35464274E+03  d E =-.104567E-16
  in kB      -3.17715    -3.09925   -91.05504    -0.01147    -1.47709    -0.53560
  largest force 39.7 meV/Å
point 12
DAV:  12    -0.354643625143E+03    0.15196E-06   -0.37798E-06  3728   0.309E-02
   1 F= -.35464363E+03 E0= -.35464363E+03  d E =-.236664E-14
  in kB      -3.14694    -2.97802   -91.20568     0.03154    -1.29012    -0.46563
  largest force 23.3 meV/Å
point 13
DAV:  15    -0.354643784657E+03   -0.56510E-06   -0.62063E-06  3856   0.279E-02
   1 F= -.35464378E+03 E0= -.35464378E+03  d E =-.196839E-13
  in kB      -3.17869    -3.14192   -91.18441     0.09162    -1.27601    -0.32460
  largest force 27.3 meV/Å
point 14
DAV:  19    -0.354629342906E+03   -0.99786E-06   -0.11916E-05  4920   0.300E-02
   1 F= -.35462934E+03 E0= -.35462934E+03  d E =-.319150E-13
  in kB      -3.29853    -3.76816   -90.65808     0.54177    -1.08560     0.53273
  largest force 197.1 meV/Å
point 15
DAV:  19    -0.354643443890E+03   -0.66984E-06   -0.28783E-06  3656   0.234E-02
   1 F= -.35464344E+03 E0= -.35464344E+03  d E =-.523657E-12
  in kB      -3.07297    -3.26883   -91.24630    -0.00620    -1.36313    -0.27147
  largest force 26.7 meV/Å
point 16
DAV:  12    -0.354643719056E+03    0.80350E-06   -0.40352E-06  4000   0.246E-02
   1 F= -.35464372E+03 E0= -.35464372E+03  d E =-.613133E-12
  in kB      -3.07995    -3.13753   -90.98123     0.01418    -1.33817    -0.31007
  largest force 34.5 meV/Å
point 17
DAV:  12    -0.354643432869E+03   -0.52066E-06   -0.26820E-06  3488   0.251E-02
   1 F= -.35464343E+03 E0= -.35464343E+03  d E =-.718778E-11
  in kB      -3.18276    -3.12838   -91.12386     0.08830    -1.32299    -0.36489
  largest force 28.0 meV/Å
point 18
DAV:  12    -0.354643781739E+03    0.34273E-06   -0.25782E-06  3336   0.266E-02
   1 F= -.35464378E+03 E0= -.35464378E+03  d E =-.251681E-11
  in kB      -3.16455    -3.22500   -91.19956     0.02982    -1.36601    -0.34237
  largest force 24.2 meV/Å
```

The last point's cell, positions and forces are:

```
  volume of cell :      450.38
      direct lattice vectors                 reciprocal lattice vectors
     5.219106057  0.106205334  0.042142452     0.191556585  0.002060558  0.000641232
    -0.093492209  8.500468981  0.613415117    -0.002582415  0.115546691  0.028622542
    -0.006806970 -2.470109875  9.971002592    -0.000650744 -0.007117130  0.098527251

 POSITION                                       TOTAL-FORCE (eV/Angst)
 -----------------------------------------------------------------------------------
      4.46116      0.07878      5.81864        -0.002648      0.000460     -0.003165
      4.81148      1.82401      7.93624        -0.000642     -0.002817     -0.005481
      1.61194      0.09667      0.84000        -0.001577      0.002281     -0.000881
      5.17642     -0.99672      7.52827        -0.002402      0.001001      0.002025
      2.59897     -0.49173      5.70172        -0.001025     -0.002088     -0.002206
      2.53366     -1.63423      8.80858        -0.000134     -0.003207     -0.003328
      0.64280      0.68819      9.40549         0.000812      0.001022      0.001301
      0.83282      1.38237      6.34613        -0.000349      0.001230     -0.001492
      3.25576      0.93904      8.33993         0.000430      0.002109      0.001041
      2.60037      0.17728      2.62588        -0.000878     -0.000413     -0.001053
      4.98839      0.63283      0.84511        -0.000596     -0.001054     -0.000206
      5.17619      0.03621      3.97549        -0.001836     -0.000865     -0.001908
      0.67405      2.37619      3.05936        -0.000683     -0.002776      0.003533
      3.39942      2.69631      1.24387         0.000632      0.000863      0.001440
      3.24011      2.18076      4.39509        -0.003442     -0.009864     -0.013617
      2.00637      2.77692      9.07534        -0.002431      0.001833     -0.003524
      3.92565      6.99825      2.07361        -0.001733     -0.003709      0.000739
      1.32204      5.81584      1.86041         0.000498     -0.001418      0.001378
      4.17823      4.05757      7.86221         0.005865     -0.002979     -0.012201
      3.82657      3.17794      5.86596         0.003655      0.011050      0.021163
      2.48972      5.43000      8.07860         0.001697      0.004894      0.006288
      0.12046      5.74407      7.05199        -0.004912     -0.002863     -0.003617
      1.29884      3.76160      6.09517        -0.000030      0.004852      0.002559
      0.35599      5.78892      4.36638         0.008634      0.008317      0.009046
      2.97742      6.00554      5.34959         0.002946     -0.000273      0.004515
      1.45669      3.43248      1.46507         0.001335     -0.000527      0.002017
      1.72793     -0.10629      7.57146        -0.003463      0.001996      0.001529
      4.22711     -0.55788      9.41465         0.002502      0.000513     -0.003511
      4.22731      1.38322      2.68354         0.001522     -0.002725      0.000156
      1.66362      0.88011      4.36447        -0.001746     -0.004843     -0.002539
 -----------------------------------------------------------------------------------
    total drift:                                0.028779      0.034637     -0.001447
```

The levels, in eV, are:

```
on the mesh  k = 0.0000 0.3333 0.0000  highest filled 4.2106  lowest empty 4.8085
on the mesh  k = 0.0000 0.0000 0.0000  highest filled 4.1981  lowest empty 4.7996
```

The gap is 4.7996 − 4.2106 = 0.5890 eV.

Step 6:

```
point 1
DAV:  14    -0.353716378255E+03   -0.13903E-05   -0.90102E-06  4552   0.350E-02
   1 F= -.35371638E+03 E0= -.35371638E+03  d E =-.357935E-11
  in kB     -22.01896   -21.58539  -133.72969    -1.58152    -1.38646    -1.84637
  largest force 402.4 meV/Å
point 2
DAV:  16    -0.353840576388E+03   -0.62741E-06   -0.54247E-06  4304   0.270E-02
   1 F= -.35384058E+03 E0= -.35384058E+03  d E =-.388060E-25
  in kB      -4.25752    -3.81533  -107.99793     0.34382     0.94661    -0.17901
  largest force 152.4 meV/Å
point 3
DAV:  16    -0.353852602157E+03   -0.14181E-06   -0.16500E-06  3424   0.233E-02
   1 F= -.35385260E+03 E0= -.35385260E+03  d E =-.342330E-16
  in kB      -3.37906    -3.15105  -103.97500     0.14943    -0.54136     0.12254
  largest force 58.1 meV/Å
point 4
DAV:  14    -0.353854860083E+03   -0.10782E-05   -0.78050E-06  4184   0.296E-02
   1 F= -.35385486E+03 E0= -.35385486E+03  d E =-.477371E-19
  in kB      -3.32048    -3.17158  -101.93841     0.17471    -0.40892     0.43345
  largest force 71.7 meV/Å
point 5
DAV:  17    -0.353854131901E+03    0.14131E-05   -0.27315E-06  3464   0.266E-02
   1 F= -.35385413E+03 E0= -.35385413E+03  d E =-.143987E-19
  in kB      -2.65378    -2.60900  -100.82589    -0.06377    -0.14621     0.14850
  largest force 72.6 meV/Å
point 6
DAV:  15    -0.353855405681E+03    0.17129E-06   -0.13079E-06  3064   0.227E-02
   1 F= -.35385541E+03 E0= -.35385541E+03  d E =-.725409E-21
  in kB      -2.91653    -2.91467  -100.98170     0.06654    -0.14881     0.30323
  largest force 15.5 meV/Å
point 7
DAV:  13    -0.353855973274E+03    0.25613E-06   -0.50170E-06  4312   0.273E-02
   1 F= -.35385597E+03 E0= -.35385597E+03  d E =-.708626E-22
  in kB      -3.31133    -3.33039  -101.08139     0.02392    -0.34925     0.24822
  largest force 23.8 meV/Å
point 8
DAV:  14    -0.353856676074E+03    0.96360E-06   -0.31751E-06  3856   0.240E-02
   1 F= -.35385668E+03 E0= -.35385668E+03  d E =-.581856E-23
  in kB      -3.41696    -3.45455  -101.59989     0.05644    -0.58656     0.19632
  largest force 35.5 meV/Å
point 9
DAV:  16    -0.353859496715E+03    0.79410E-07   -0.57066E-06  4336   0.282E-02
   1 F= -.35385950E+03 E0= -.35385950E+03  d E =-.985344E-23
  in kB      -3.58034    -3.65857  -101.22499     0.37715    -0.73481     0.37668
  largest force 89.4 meV/Å
point 10
DAV:  30    -0.353871936213E+03   -0.87770E-06   -0.50379E-06  4392   0.211E-02
   1 F= -.35387194E+03 E0= -.35387194E+03  d E =-.182777E-11
  in kB      -1.59029    -2.23599   -99.82373     0.76778    -0.46315     0.58978
  largest force 244.8 meV/Å
point 11
DAV:  21    -0.353872505965E+03   -0.36941E-06   -0.46789E-06  4144   0.218E-02
   1 F= -.35387251E+03 E0= -.35387251E+03  d E =-.220180E-06
  in kB      -1.69432    -1.64319   -99.97869     1.04413     0.19684     0.76332
  largest force 208.4 meV/Å
point 12
DAV:  34    -0.353889736279E+03    0.70009E-06   -0.35948E-06  3088   0.209E-02
   1 F= -.35388974E+03 E0= -.35388974E+03  d E =-.311185E-08
  in kB      -3.50273    -5.26966   -99.66476     1.07989    -1.63692     1.36862
  largest force 395.0 meV/Å
point 13
DAV:  21    -0.353806284298E+03   -0.12324E-05   -0.31702E-06  3672   0.231E-02
   1 F= -.35380628E+03 E0= -.35380628E+03  d E =-.283187E-11
  in kB      -6.67167    -3.94808  -105.57643    -1.93079    -0.32206    -1.68904
  largest force 748.4 meV/Å
point 14
DAV:  22    -0.353903834361E+03    0.10947E-05   -0.46122E-06  4008   0.340E-02
   1 F= -.35390383E+03 E0= -.35390383E+03  d E =-.223618E-08
  in kB      -3.18453    -4.47901  -101.93331     0.45271    -0.96201    -0.14556
  largest force 128.2 meV/Å
point 15
DAV:  15    -0.353909701246E+03   -0.55918E-06   -0.33036E-06  4000   0.267E-02
   1 F= -.35390970E+03 E0= -.35390970E+03  d E =-.390466E-08
  in kB      -3.53618    -2.49902  -101.26123    -0.29413    -1.49068    -0.57862
  largest force 246.5 meV/Å
point 16
DAV:  15    -0.353914360885E+03   -0.45569E-06   -0.74927E-06  4608   0.281E-02
   1 F= -.35391436E+03 E0= -.35391436E+03  d E =-.699230E-08
  in kB      -2.91850    -2.32304  -100.79552    -0.30048    -1.83169    -0.38105
  largest force 130.3 meV/Å
point 17
DAV:  18    -0.353918727242E+03    0.27062E-06   -0.54744E-06  3760   0.225E-02
   1 F= -.35391873E+03 E0= -.35391873E+03  d E =-.172900E-07
  in kB      -2.26142    -2.54940   -99.38708    -0.17227    -1.22565    -0.40911
  largest force 72.7 meV/Å
point 18
DAV:  13    -0.353922906069E+03    0.87287E-06   -0.73362E-06  4504   0.373E-02
   1 F= -.35392291E+03 E0= -.35392291E+03  d E =-.724947E-07
  in kB      -2.63536    -3.04989   -99.00206    -0.05609    -1.26305    -0.25289
  largest force 121.7 meV/Å
```

The last point's cell, positions and forces are:

```
  volume of cell :      459.23
      direct lattice vectors                 reciprocal lattice vectors
     5.240209126  0.172615440  0.071609879     0.190847598 -0.000359677 -0.000268659
     0.017140471  8.413807039  0.911818654    -0.004157355  0.116262809  0.023972332
     0.010384426 -2.100490577 10.188917239    -0.000969271 -0.010401973  0.096002431

 POSITION                                       TOTAL-FORCE (eV/Angst)
 -----------------------------------------------------------------------------------
      4.52010      0.21671      6.07308         0.002360     -0.003640     -0.007171
      4.85655      2.10880      8.07698         0.009592      0.002058      0.000628
      1.64746      0.11244      1.08193         0.016592     -0.012499     -0.002845
      0.08643     -0.90812      7.81540         0.006058     -0.015325     -0.018619
      2.64080     -0.31944      5.95114         0.001489      0.011480      0.005068
      2.65227     -1.26981      9.23508         0.007898     -0.057469     -0.042258
      0.71009      1.01250      9.66830         0.007763      0.005101      0.000906
      0.89011      1.58011      6.55170        -0.003886      0.003608      0.009643
      3.33432      1.23154      8.57031        -0.001580      0.024180     -0.008198
      2.65529      0.25328      2.87592        -0.015508     -0.004780     -0.003382
      5.04942      0.69600      1.03609        -0.011015      0.000345      0.000712
      0.01348      0.06281      4.17369         0.002935      0.007034      0.000781
      0.69675      2.43827      3.14860        -0.000868     -0.001000     -0.010302
      3.44392      2.74247      1.35561         0.002966     -0.003482      0.005507
      3.27749      2.35916      4.51638        -0.000777     -0.000455     -0.006200
      1.96538      3.10102      9.24851        -0.001304     -0.023014      0.000750
      4.07780      6.91655      2.24602         0.012013     -0.013233     -0.009218
      1.45779      5.88206      1.78797         0.009405     -0.000606     -0.020257
      4.14430      4.28758      7.94530         0.022308     -0.043678     -0.010043
      3.74176      3.54230      5.89693         0.004542      0.006415     -0.000577
      3.07892      5.75356      8.99554        -0.043065      0.094341      0.063716
      0.34846      5.81887      7.76042        -0.023028      0.036202      0.017504
      1.18090      3.94255      6.19487         0.007003     -0.011259      0.002364
      0.24611      6.08745      4.86195        -0.034523      0.016444      0.020069
      2.88383      6.19923      5.56334         0.009598     -0.001217     -0.020317
      1.50277      3.49564      1.55614        -0.002197      0.007522     -0.006885
      1.81552      0.15347      7.83696         0.002887     -0.011955      0.025453
      4.33219     -0.14170      9.78407         0.004164     -0.008508      0.005418
      4.27796      1.47502      2.84692         0.009022      0.003240      0.002717
      1.70575      1.06881      4.57361        -0.000845     -0.005851      0.005037
 -----------------------------------------------------------------------------------
    total drift:                                0.003428     -0.003740     -0.002554
```

The levels, in eV, are:

```
on the mesh  k = 0.0000 0.0000 0.0000  highest filled 4.3441  lowest empty 4.5329
```

The gap is 4.5329 − 4.3441 = 0.1888 eV.

The table follows the longest of each kind of bond that the unstrained crystal has, which are the contacts within 1.2 times an atom's nearest distance and under 1 Å longer than the sum of the covalent radii, or else under 1.1 times that sum, counting only a cation's distances to anions. Together, the steps are:

| strain (%) | stress (GPa) | energy (meV/atom) | volume (Å³/atom) | space group | gap on the mesh (eV) | longest Ag–O (Å) | longest Ag–S (Å) | longest Cu–O (Å) | longest Cu–S (Å) | longest In–O (Å) | longest In–S (Å) | longest Li–O (Å) | longest Na–O (Å) | longest Na–S (Å) | longest Sn–O (Å) |
| --- | --- | --- | --- | --- | --- | --- | --- | --- | --- | --- | --- | --- | --- | --- | --- |
| 0.00 | -0.050 | 0.00 | 14.082 | P1 | 0.734 | 2.504 | 2.570 | 2.023 | 2.345 | 2.170 | 2.632 | 2.056 | 2.532 | 2.924 | 2.161 |
| 3.00 | 2.947 | 3.89 | 14.234 | P1 | 0.676 | 2.461 | 2.577 | 2.027 | 2.359 | 2.169 | 2.684 | 2.103 | 2.651 | 3.010 | 2.176 |
| 6.09 | 5.748 | 15.45 | 14.391 | P1 | 0.616 | 2.513 | 2.587 | 2.028 | 2.370 | 2.171 | 2.749 | 2.179 | 2.743 | 3.123 | 2.191 |
| 9.29 | 8.130 | 34.14 | 14.565 | P1 | 0.554 | 2.622 | 2.597 | 2.024 | 2.375 | 2.174 | 2.850 | 2.299 | 2.831 | 3.296 | 2.206 |
| 12.59 | 8.200 | 56.94 | 14.711 | P1 | 0.544 | 3.085 | 2.612 | 1.994 | 2.320 | 2.209 | 3.285 | 3.556 | 3.208 | 3.793 | 2.254 |
| 16.10 | 8.759 | 79.58 | 15.013 | P1 | 0.589 | 3.395 | 2.686 | 1.974 | 2.270 | 2.273 | 3.867 | 3.891 | 3.282 | 4.217 | 2.274 |
| 19.83 | 9.546 | 103.61 | 15.308 | P1 | 0.189 | 3.432 | 3.311 | 1.960 | 2.237 | 2.309 | 4.048 | 3.903 | 3.592 | 4.521 | 2.305 |

At step 6 the atoms were still moving when the relaxation stopped, with a force of 122 meV/Å, so that row is no relaxed state. In the relaxed steps the other five stresses stay within 0.144 GPa of the unstrained cell's. The first step's rise in stress over its strain is 99.9 GPa, where the elastic tensor, calculated separately, gives 103.1 for a very small one. The work of a step is the mean of stress times volume at its two ends, times its logarithmic strain, summed over the components. Up to step 5 that comes to 79.6 meV per atom, against a rise in energy of 79.6.

The stress was at its highest in the last relaxed step, and the next step did not settle, so that stress, 8.76 GPa at a strain of 16.1%, is only a lower bound on this path's strength. By the last relaxed step a new bond has formed, Ag–O, from 3.37 Å at rest to 2.69, so the structure is rearranging and not only stretching. A contact that was no bond at rest counts as a new one once it comes from beyond 1.25 to within 1.15 times its atom's nearest distance at rest, or from beyond 1.5 to within 1.2, if it is then under 1 Å longer than the sum of the covalent radii.

### The pull along [0 1 0]

In Cartesian axes the pull is along (-0.03, 1.00, 0.00). Each step adds a strain of 3% to the last cell. At step 4 the stress fell when the relaxation started from the guess, so that run is set aside, and from that step on the listings are of runs without one.

Step 1:

```
point 1
DAV:  17    -0.356940272292E+03    0.87298E-06   -0.44784E-06  4176   0.223E-02
   1 F= -.35694027E+03 E0= -.35694027E+03  d E =-.247539E-23
  in kB      -1.49126   -22.93916    -1.00712     0.31828     0.23549     0.32632
  largest force 60.6 meV/Å
point 2
DAV:  14    -0.356945701996E+03   -0.78463E-06   -0.67939E-06  4312   0.276E-02
   1 F= -.35694570E+03 E0= -.35694570E+03  d E =-.226351E-22
  in kB      -3.84073   -25.00413    -3.82669     0.69745    -0.27684     0.10986
  largest force 26.3 meV/Å
point 3
DAV:  13    -0.356946152798E+03    0.86276E-06   -0.21507E-06  3624   0.258E-02
   1 F= -.35694615E+03 E0= -.35694615E+03  d E =-.881791E-12
  in kB      -3.59845   -24.90185    -3.64674     0.67742     0.01800     0.00801
  largest force 10.4 meV/Å
point 4
DAV:  11    -0.356945791838E+03   -0.11857E-05   -0.11510E-05  5264   0.377E-02
   1 F= -.35694579E+03 E0= -.35694579E+03  d E =-.549674E-39
  in kB      -3.18887   -24.66273    -3.20457     0.66900     0.03863    -0.03121
  largest force 36.1 meV/Å
point 5
DAV:  13    -0.356946022767E+03    0.35866E-06   -0.47352E-06  4072   0.258E-02
   1 F= -.35694602E+03 E0= -.35694602E+03  d E =-.859008E-51
  in kB      -3.01541   -24.54022    -2.99678     0.65283     0.02139    -0.01536
  largest force 22.0 meV/Å
point 6
DAV:  11    -0.356946029293E+03   -0.23553E-06   -0.49388E-06  4016   0.273E-02
   1 F= -.35694603E+03 E0= -.35694603E+03  d E =-.316498E-52
  in kB      -3.05036   -24.65991    -3.01636     0.67205    -0.00811    -0.03714
  largest force 16.1 meV/Å
point 7
DAV:  10    -0.356946113981E+03   -0.16001E-06   -0.83749E-06  4632   0.317E-02
   1 F= -.35694611E+03 E0= -.35694611E+03  d E =-.250581E-49
  in kB      -3.26936   -24.71738    -3.25409     0.66250     0.00492    -0.02259
  largest force 20.0 meV/Å
point 8
DAV:  11    -0.356946153691E+03   -0.51186E-08   -0.15469E-06  2936   0.221E-02
   1 F= -.35694615E+03 E0= -.35694615E+03  d E =-.356738E-48
  in kB      -3.38081   -24.76738    -3.35523     0.67779     0.03984    -0.00161
  largest force 10.8 meV/Å
point 9
DAV:  11    -0.356946217517E+03   -0.47739E-06   -0.72249E-06  3952   0.250E-02
   1 F= -.35694622E+03 E0= -.35694622E+03  d E =-.667033E-48
  in kB      -3.38559   -24.78085    -3.37931     0.67671     0.02280    -0.00794
  largest force 17.0 meV/Å
point 10
DAV:  13    -0.356946095685E+03   -0.13520E-06   -0.51553E-06  3944   0.215E-02
   1 F= -.35694610E+03 E0= -.35694610E+03  d E =-.526620E-48
  in kB      -3.32233   -24.80068    -3.30931     0.65882     0.02986    -0.00811
  largest force 20.7 meV/Å
point 11
DAV:  12    -0.356946190677E+03   -0.10710E-05   -0.60801E-06  3848   0.243E-02
   1 F= -.35694619E+03 E0= -.35694619E+03  d E =-.285497E-47
  in kB      -3.39714   -24.86785    -3.39752     0.64845     0.01188    -0.02180
  largest force 11.6 meV/Å
```

The last point's cell, positions and forces are:

```
  volume of cell :      429.20
      direct lattice vectors                 reciprocal lattice vectors
     5.342010258 -0.009649084  0.002124679     0.187205125  0.005986066  0.002854086
    -0.294534427  9.235468186 -0.051073379     0.000178933  0.108521487  0.042958533
    -0.022565925 -3.451412432  8.719023169    -0.000044571  0.000634227  0.114942690

 POSITION                                       TOTAL-FORCE (eV/Angst)
 -----------------------------------------------------------------------------------
      4.50498     -1.16416      4.63143        -0.001095     -0.000099      0.002251
      4.40356      1.36712      5.86505        -0.002092     -0.000638     -0.002001
      1.69978      0.40896      0.35607        -0.000454     -0.000122      0.000904
     -0.01711     -1.77656      6.27495         0.000028     -0.000100     -0.000677
      2.52793     -1.18778      4.64230         0.000201     -0.000515     -0.000634
      2.64557     -2.32004      7.54307         0.000497     -0.000387     -0.000264
      0.77380     -0.07329      8.25745         0.000184     -0.000355     -0.000514
      0.98727      0.95100      5.54451        -0.000795     -0.000815     -0.000440
      3.39505      0.28391      7.08484        -0.000018     -0.000309     -0.000858
      2.73120      0.17411      1.94568        -0.000559      0.000101     -0.001396
      5.19295      0.79072      0.50148         0.000198     -0.000433     -0.000567
     -0.00862     -0.31733      3.14398        -0.000463     -0.000817     -0.000542
      0.83274      2.31185      2.82915        -0.000509      0.000098      0.000447
      3.65650      2.91059      1.20708         0.000275     -0.000488     -0.001022
      3.44090      1.77551      4.09977        -0.000485     -0.000631     -0.000030
      1.77533      2.16156      7.48105        -0.000317     -0.001832     -0.001739
      4.12407      7.80164      1.08414        -0.000917     -0.002300     -0.001810
      1.29543      6.00464      1.59495         0.001453     -0.000625     -0.000785
      4.18636      3.74814      7.03796        -0.000232     -0.002215     -0.000388
      3.50483      3.68536      4.80472         0.000136     -0.000855     -0.000128
      2.47775      5.16383      6.53547        -0.000498     -0.001336     -0.000437
     -0.11180      5.51869      5.89027         0.000114     -0.001172      0.000739
      0.90135      3.51002      4.87662        -0.000215     -0.001784      0.001548
      4.72345      5.36201      3.17523         0.005714      0.007343      0.006874
      2.19099      5.91706      4.06111         0.002524     -0.000864     -0.000885
      1.70995      3.58305      1.40314        -0.003177      0.000789     -0.001086
      1.73552     -0.74276      6.52409        -0.000999      0.001932      0.001890
      4.36906     -1.22212      8.05091         0.000570      0.003275      0.000138
      4.39799      1.30889      2.32394         0.001104      0.002245      0.000120
      1.75471      0.53126      3.67702        -0.000171      0.002911      0.001289
 -----------------------------------------------------------------------------------
    total drift:                                0.024446      0.015424      0.015326
```

The levels, in eV, are:

```
on the mesh  k = 0.0000 0.0000 0.0000  highest filled 4.5628  lowest empty 5.4494
on the mesh  k = 0.0000 0.3333 0.0000  highest filled 4.5188  lowest empty 5.2206
```

The gap is 5.2206 − 4.5628 = 0.6578 eV.

Step 2:

```
point 1
DAV:  18    -0.356704645318E+03    0.98853E-06   -0.29318E-06  3824   0.365E-02
   1 F= -.35670465E+03 E0= -.35670465E+03  d E =-.146897E-29
  in kB      -1.28856   -39.96696    -2.20658     1.05924     0.06988     0.00767
  largest force 54.7 meV/Å
point 2
DAV:  13    -0.356706759613E+03    0.10842E-05   -0.64007E-06  4248   0.299E-02
   1 F= -.35670676E+03 E0= -.35670676E+03  d E =-.803297E-34
  in kB      -3.25100   -41.34656    -3.16415     1.17493     0.03033     0.07517
  largest force 15.7 meV/Å
point 3
DAV:  11    -0.356706922492E+03   -0.39527E-06   -0.34291E-06  3816   0.277E-02
   1 F= -.35670692E+03 E0= -.35670692E+03  d E =-.413893E-30
  in kB      -3.42739   -41.20896    -3.37446     1.18220     0.06303     0.02584
  largest force 19.0 meV/Å
point 4
DAV:  11    -0.356706892292E+03   -0.93321E-06   -0.10981E-05  4800   0.370E-02
   1 F= -.35670689E+03 E0= -.35670689E+03  d E =-.292960E-29
  in kB      -3.29099   -41.31492    -3.30106     1.20176     0.02352     0.01532
  largest force 24.4 meV/Å
point 5
DAV:  11    -0.356706865464E+03   -0.35163E-06   -0.68855E-06  4520   0.345E-02
   1 F= -.35670687E+03 E0= -.35670687E+03  d E =-.172404E-29
  in kB      -3.22849   -41.41180    -3.28200     1.19246    -0.04036    -0.02441
  largest force 20.9 meV/Å
point 6
DAV:  15    -0.356705397568E+03    0.77896E-06   -0.82163E-06  4712   0.245E-02
   1 F= -.35670540E+03 E0= -.35670540E+03  d E =-.398693E-30
  in kB      -2.72844   -41.40980    -2.83140     1.17331    -0.19476    -0.13474
  largest force 51.1 meV/Å
point 7
DAV:  14    -0.356706861491E+03   -0.21288E-06   -0.85900E-06  4424   0.338E-02
   1 F= -.35670686E+03 E0= -.35670686E+03  d E =-.916864E-29
  in kB      -2.96462   -41.09698    -2.90970     1.16137    -0.02349    -0.04610
  largest force 11.1 meV/Å
point 8
DAV:   9    -0.356706915100E+03    0.59783E-06   -0.47511E-06  4312   0.271E-02
   1 F= -.35670692E+03 E0= -.35670692E+03  d E =-.401760E-28
  in kB      -3.39407   -41.30659    -3.32193     1.18335     0.00973    -0.02802
  largest force 11.1 meV/Å
point 9
DAV:  12    -0.356706901225E+03   -0.49916E-06   -0.45207E-06  3424   0.216E-02
   1 F= -.35670690E+03 E0= -.35670690E+03  d E =-.126299E-27
  in kB      -3.28947   -41.17032    -3.27906     1.17307     0.01598    -0.02176
  largest force 25.3 meV/Å
point 10
DAV:  11    -0.356706902817E+03   -0.38453E-06   -0.11462E-06  2896   0.224E-02
   1 F= -.35670690E+03 E0= -.35670690E+03  d E =-.834011E-28
  in kB      -3.24526   -41.26243    -3.25998     1.16892    -0.00474    -0.01591
  largest force 25.2 meV/Å
point 11
DAV:  11    -0.356706847394E+03   -0.37338E-06   -0.13430E-05  4656   0.442E-02
   1 F= -.35670685E+03 E0= -.35670685E+03  d E =-.637648E-28
  in kB      -3.18840   -41.36849    -3.23684     1.15707     0.00528    -0.01760
  largest force 12.6 meV/Å
```

The last point's cell, positions and forces are:

```
  volume of cell :      436.48
      direct lattice vectors                 reciprocal lattice vectors
     5.327627811 -0.022475038  0.002205861     0.187726012  0.006262632  0.002914724
    -0.315780873  9.512446576 -0.100408700     0.000427302  0.105603470  0.043944741
    -0.014227124 -3.600214083  8.651801571    -0.000042904  0.001223987  0.116092122

 POSITION                                       TOTAL-FORCE (eV/Angst)
 -----------------------------------------------------------------------------------
      4.48908     -1.21868      4.58368         0.005938      0.004588     -0.002055
      4.41791      1.33909      5.81285        -0.002964     -0.007079      0.008864
      1.69505      0.48243      0.33713         0.002394      0.003490     -0.001197
     -0.00459     -1.87410      6.20378        -0.001323      0.001895     -0.000183
      2.51078     -1.24698      4.56648         0.002847      0.001642      0.001239
      2.65524     -2.41950      7.45392         0.001267      0.000487     -0.001158
      0.79385     -0.18451      8.20523         0.000265      0.000492     -0.000846
      0.99570      0.89516      5.53052        -0.000096      0.001441     -0.001669
      3.41568      0.20041      7.01046        -0.001945      0.000853      0.002277
      2.71475      0.19712      1.92147         0.000799      0.000909     -0.000666
      5.17227      0.82316      0.48796         0.001543      0.000823      0.001330
     -0.02481     -0.29400      3.11753         0.001768      0.000497     -0.002771
      0.83013      2.34364      2.83069         0.001276      0.000824     -0.001892
      3.64176      2.94925      1.20450         0.001120      0.000816      0.000079
      3.42158      1.80214      4.08294         0.002590     -0.000384      0.000673
      1.86331      2.12174      7.37688        -0.000255     -0.001704      0.001828
      4.10722      8.09696      1.03321        -0.000820     -0.000758     -0.000910
      1.24982      6.08193      1.52964         0.001007     -0.000424     -0.001726
      4.14946      3.87256      6.94341         0.000592     -0.001252      0.000456
      3.45372      3.74549      4.73432        -0.002773     -0.000814     -0.001868
      2.46231      5.30960      6.42564        -0.001385      0.001796     -0.003029
     -0.11910      5.68949      5.77422         0.001051      0.001353     -0.005314
      0.84949      3.64697      4.78317        -0.008107     -0.002812      0.009187
      4.63432      5.45592      3.07499         0.006563     -0.002746      0.003509
      2.14341      6.09636      3.98903        -0.006713      0.000794     -0.000319
      1.70504      3.65092      1.42089         0.000009      0.000169      0.001612
      1.74301     -0.82376      6.45975        -0.000677     -0.004743     -0.004183
      4.36989     -1.32364      7.97734        -0.001957     -0.000984      0.000989
      4.37990      1.33444      2.30888        -0.001750      0.002189     -0.000770
      1.74676      0.53185      3.65888        -0.000263     -0.001358     -0.001490
 -----------------------------------------------------------------------------------
    total drift:                                0.025144     -0.002059      0.027265
```

The levels, in eV, are:

```
on the mesh  k = 0.0000 0.0000 0.0000  highest filled 4.4176  lowest empty 5.2572
on the mesh  k = 0.0000 0.3333 0.0000  highest filled 4.3708  lowest empty 4.9850
```

The gap is 4.9850 − 4.4176 = 0.5674 eV.

Step 3:

```
point 1
DAV:  59    -0.356338394514E+03    0.80698E-06   -0.87744E-06  4248   0.302E-02
   1 F= -.35633839E+03 E0= -.35633839E+03  d E =-.629457E-20
  in kB      -1.55610   -50.12036    -1.12370     1.86425    -0.64943    -0.32797
  largest force 60.4 meV/Å
point 2
DAV:  21    -0.356343524003E+03   -0.10657E-06   -0.84362E-07  3232   0.180E-02
   1 F= -.35634352E+03 E0= -.35634352E+03  d E =-.982510E-35
  in kB      -3.39134   -53.04812    -3.33886     1.36905     0.16497     0.04614
  largest force 97.7 meV/Å
point 3
DAV:  16    -0.356349768648E+03   -0.11526E-05   -0.65646E-06  4376   0.268E-02
   1 F= -.35634977E+03 E0= -.35634977E+03  d E =-.853023E-27
  in kB      -3.32643   -52.42785    -3.27621     1.55535     0.12906     0.14814
  largest force 25.3 meV/Å
point 4
DAV:  13    -0.356350147374E+03    0.11314E-05   -0.74847E-06  4752   0.372E-02
   1 F= -.35635015E+03 E0= -.35635015E+03  d E =-.148532E-25
  in kB      -2.91261   -51.19849    -2.80654     1.38996    -0.08209    -0.08824
  largest force 30.0 meV/Å
point 5
DAV:  14    -0.356350296743E+03    0.70609E-06   -0.67922E-06  4400   0.314E-02
   1 F= -.35635030E+03 E0= -.35635030E+03  d E =-.813316E-23
  in kB      -3.18109   -51.72642    -3.07991     1.48561    -0.04711    -0.11710
  largest force 18.2 meV/Å
point 6
DAV:  12    -0.356350242692E+03    0.10124E-05   -0.73660E-06  4360   0.320E-02
   1 F= -.35635024E+03 E0= -.35635024E+03  d E =-.555814E-22
  in kB      -3.33323   -51.80420    -3.28060     1.51942     0.01892    -0.05000
  largest force 22.9 meV/Å
point 7
DAV:  13    -0.356350432644E+03   -0.83741E-06   -0.12285E-05  5248   0.296E-02
   1 F= -.35635043E+03 E0= -.35635043E+03  d E =-.575904E-21
  in kB      -3.34830   -51.49744    -3.40351     1.49423     0.02108     0.01703
  largest force 51.9 meV/Å
point 8
DAV:  17    -0.356340332434E+03   -0.55865E-07   -0.57325E-06  4616   0.291E-02
   1 F= -.35634033E+03 E0= -.35634033E+03  d E =-.204704E-19
  in kB      -2.86152   -49.89276    -3.39880     1.28136    -0.02023     0.24771
  largest force 88.8 meV/Å
point 9
DAV:  18    -0.356349780111E+03    0.55981E-06   -0.20348E-06  3656   0.244E-02
   1 F= -.35634978E+03 E0= -.35634978E+03  d E =-.106545E-17
  in kB      -2.94804   -50.76684    -2.97263     1.46148    -0.11141    -0.03787
  largest force 28.0 meV/Å
point 10
DAV:  11    -0.356350231599E+03   -0.66379E-06   -0.81060E-06  4760   0.325E-02
   1 F= -.35635023E+03 E0= -.35635023E+03  d E =-.549311E-18
  in kB      -2.99216   -51.00860    -2.95348     1.45654    -0.05122     0.00282
  largest force 32.7 meV/Å
point 11
DAV:  17    -0.356342433161E+03    0.13092E-05   -0.31190E-06  3968   0.226E-02
   1 F= -.35634243E+03 E0= -.35634243E+03  d E =-.126013E-22
  in kB      -4.41819   -53.72108    -3.92844     1.57676     0.48477     0.29926
  largest force 106.4 meV/Å
point 12
DAV:  15    -0.356350361101E+03   -0.85203E-06   -0.13915E-05  5576   0.288E-02
   1 F= -.35635036E+03 E0= -.35635036E+03  d E =-.400526E-18
  in kB      -3.66496   -52.16398    -3.63697     1.48611     0.03876     0.00573
  largest force 39.5 meV/Å
point 13
DAV:  11    -0.356350497411E+03   -0.45908E-06   -0.11722E-05  5120   0.417E-02
   1 F= -.35635050E+03 E0= -.35635050E+03  d E =-.107202E-17
  in kB      -3.25317   -51.65473    -3.23470     1.52292     0.03476     0.00198
  largest force 12.9 meV/Å
```

The last point's cell, positions and forces are:

```
  volume of cell :      444.66
      direct lattice vectors                 reciprocal lattice vectors
     5.319689426 -0.045065294  0.000951138     0.188038507  0.006864019  0.003021330
    -0.355355111  9.797369088 -0.141953069     0.000862416  0.102748606  0.044800363
    -0.001301488 -3.744778514  8.588588669    -0.000006570  0.001697479  0.117173696

 POSITION                                       TOTAL-FORCE (eV/Angst)
 -----------------------------------------------------------------------------------
      4.47248     -1.30525      4.51511         0.002454      0.002023      0.003380
      4.44678      1.25339      5.73684        -0.000580     -0.001993     -0.005956
      1.68906      0.53775      0.30618         0.002002      0.006392      0.003471
      0.00602     -1.95421      6.13135        -0.000123     -0.004149     -0.002306
      2.49313     -1.29140      4.48883         0.000875     -0.001672     -0.000904
      2.66904     -2.51631      7.36242         0.000392     -0.001902     -0.002240
      0.81828     -0.29789      8.15578        -0.000441     -0.002807      0.001200
      1.01577      0.84704      5.52082        -0.001006     -0.000113      0.001804
      3.44078      0.11663      6.94564        -0.000281     -0.002270     -0.002438
      2.69741      0.22908      1.89689        -0.001422      0.003154     -0.000332
      5.15668      0.85183      0.47722         0.000275     -0.000789     -0.000118
      5.27323     -0.30515      3.09974         0.000194     -0.002876      0.000079
      0.82603      2.38472      2.84393        -0.002401      0.000836      0.001537
      3.63191      2.98663      1.20414         0.001217      0.001141     -0.000372
      3.41125      1.81767      4.07137        -0.000349     -0.001024      0.000887
      1.96485      2.08253      7.29250         0.001776      0.000890      0.001725
      4.04555      8.39950      1.00547        -0.001183      0.002480     -0.003418
      1.17942      6.13783      1.45976         0.000930     -0.000580     -0.000028
      4.09195      4.05162      6.87812         0.004113     -0.000438      0.002023
      3.41660      3.74286      4.72407         0.001147     -0.000789     -0.001931
      2.42469      5.47289      6.29580        -0.001476      0.001034     -0.001030
     -0.13813      5.88575      5.65967        -0.002690      0.001461      0.003320
      0.80529      3.80455      4.70577         0.001123     -0.003342      0.000978
      4.53617      5.55435      3.01583         0.007359      0.007715      0.007310
      2.07959      6.29979      3.89890         0.000919      0.003347      0.001879
      1.70101      3.70952      1.43617        -0.004001     -0.005491     -0.004889
      1.75530     -0.90090      6.39678        -0.000822     -0.000682      0.000081
      4.37731     -1.42838      7.90623        -0.002321     -0.001226     -0.001498
      4.36795      1.36141      2.29396        -0.001511     -0.000210     -0.002393
      1.73786      0.53721      3.64043        -0.004170      0.001880      0.000178
 -----------------------------------------------------------------------------------
    total drift:                                0.010023      0.015726     -0.017906
```

The levels, in eV, are:

```
on the mesh  k = 0.0000 0.0000 0.0000  highest filled 4.2536  lowest empty 5.0527
on the mesh  k = 0.0000 0.3333 0.0000  highest filled 4.2074  lowest empty 4.7460
```

The gap is 4.7460 − 4.2536 = 0.4924 eV.

Step 4:

```
point 1
DAV:  16    -0.355740966255E+03   -0.38505E-06   -0.27950E-06  4000   0.228E-02
   1 F= -.35574097E+03 E0= -.35574097E+03  d E =-.588740E-12
  in kB     -20.08189   -99.74891   -22.35169     4.46001    -1.52748    -0.24911
  largest force 511.1 meV/Å
point 2
DAV:  18    -0.355931906176E+03   -0.67844E-06   -0.51677E-06  3864   0.252E-02
   1 F= -.35593191E+03 E0= -.35593191E+03  d E =-.131955E-25
  in kB      -2.61917   -58.72261    -5.16754     1.26640     0.17365    -0.11739
  largest force 143.1 meV/Å
point 3
DAV:  20    -0.355969596182E+03   -0.22808E-06   -0.27241E-06  3768   0.204E-02
   1 F= -.35596960E+03 E0= -.35596960E+03  d E =-.941067E-18
  in kB      -2.39157   -51.14309    -2.86500     1.43452    -0.14693    -0.87635
  largest force 259.6 meV/Å
point 4
DAV:  42    -0.355999775011E+03   -0.54191E-06   -0.52092E-06  3560   0.232E-02
   1 F= -.35599978E+03 E0= -.35599978E+03  d E =-.139950E-47
  in kB      -0.42860   -44.65819     0.66608     1.76634    -0.28945    -0.97520
  largest force 173.7 meV/Å
point 5
DAV:  19    -0.356014111349E+03    0.11608E-05   -0.14070E-06  3248   0.241E-02
   1 F= -.35601411E+03 E0= -.35601411E+03  d E =-.326118E-42
  in kB      -3.50734   -41.45954    -3.14451     1.34295    -0.35186    -1.20369
  largest force 182.1 meV/Å
point 6
DAV:  19    -0.355956744025E+03    0.46686E-07   -0.77414E-06  4744   0.276E-02
   1 F= -.35595674E+03 E0= -.35595674E+03  d E =-.109220E-21
  in kB      -8.34096   -41.95585    -3.26305     1.22903     4.57136     2.31349
  largest force 1168.6 meV/Å
point 7
DAV:  16    -0.356023240238E+03   -0.97274E-06   -0.13215E-05  5232   0.360E-02
   1 F= -.35602324E+03 E0= -.35602324E+03  d E =-.107396E-39
  in kB      -3.98522   -42.00244    -3.42964     1.31785    -0.36335    -0.61728
  largest force 91.0 meV/Å
point 8
DAV:  16    -0.356030000508E+03    0.12873E-05   -0.68703E-06  4448   0.318E-02
   1 F= -.35603000E+03 E0= -.35603000E+03  d E =-.259159E-40
  in kB      -3.52832   -41.18451    -2.56252     1.12942     0.04526    -0.10473
  largest force 60.2 meV/Å
point 9
DAV:  17    -0.356035406954E+03    0.33410E-06   -0.34816E-06  4168   0.225E-02
   1 F= -.35603541E+03 E0= -.35603541E+03  d E =-.252769E-42
  in kB      -3.03632   -40.38766    -3.02195     1.02111    -0.31551     0.06430
  largest force 100.3 meV/Å
point 10
DAV:  16    -0.356037782120E+03   -0.29097E-06   -0.90254E-06  5184   0.302E-02
   1 F= -.35603778E+03 E0= -.35603778E+03  d E =-.621364E-43
  in kB      -3.31157   -39.92738    -3.17753     1.62898     0.04081     0.28876
  largest force 59.7 meV/Å
point 11
DAV:  18    -0.356032919558E+03    0.49100E-06   -0.23241E-06  3616   0.286E-02
   1 F= -.35603292E+03 E0= -.35603292E+03  d E =-.134977E-48
  in kB      -4.30636   -38.96601    -3.99573     1.11474    -0.30382     0.14028
  largest force 80.6 meV/Å
point 12
DAV:  17    -0.356040455778E+03   -0.10361E-05   -0.12041E-05  5088   0.345E-02
   1 F= -.35604046E+03 E0= -.35604046E+03  d E =-.153408E-43
  in kB      -3.35564   -39.36241    -3.07159     1.28711    -0.13969    -0.00332
  largest force 40.7 meV/Å
point 13
DAV:  15    -0.356039520781E+03    0.27232E-06   -0.98826E-06  4816   0.360E-02
   1 F= -.35603952E+03 E0= -.35603952E+03  d E =-.186781E-39
  in kB      -3.20309   -39.94738    -2.83473     0.98242    -0.18623    -0.15626
  largest force 51.1 meV/Å
point 14
DAV:  14    -0.356040786580E+03   -0.55738E-06   -0.10375E-05  5312   0.288E-02
   1 F= -.35604079E+03 E0= -.35604079E+03  d E =-.903788E-38
  in kB      -3.16702   -39.62503    -3.09698     1.29464    -0.09262    -0.04640
  largest force 24.7 meV/Å
point 15
DAV:  12    -0.356040835956E+03    0.80273E-06   -0.27506E-06  3664   0.248E-02
   1 F= -.35604084E+03 E0= -.35604084E+03  d E =-.813792E-36
  in kB      -3.09537   -39.71424    -3.06484     1.24227    -0.01501    -0.00649
  largest force 22.3 meV/Å
point 16
DAV:  12    -0.356040841805E+03    0.54256E-06   -0.23462E-06  3328   0.264E-02
   1 F= -.35604084E+03 E0= -.35604084E+03  d E =-.120900E-35
  in kB      -3.15452   -39.64834    -3.07432     1.25417    -0.06466    -0.01967
  largest force 13.2 meV/Å
```

The last point's cell, positions and forces are:

```
  volume of cell :      456.78
      direct lattice vectors                 reciprocal lattice vectors
     5.311703182 -0.077336620 -0.004341810     0.188379056  0.007754618  0.003204970
    -0.413056003 10.089946900 -0.134971677     0.001489191  0.099768408  0.044771049
     0.012528471 -3.850298147  8.579639572     0.000118758  0.001573444  0.117260956

 POSITION                                       TOTAL-FORCE (eV/Angst)
 -----------------------------------------------------------------------------------
      4.47224     -1.43768      4.43127         0.000733      0.003201      0.001244
      4.46308      0.97981      5.67103        -0.003684      0.003036      0.000726
      1.65603      0.59016      0.29709        -0.000879      0.001876     -0.002570
     -0.01776     -1.96938      6.10817         0.000388     -0.001450     -0.001317
      2.47685     -1.27021      4.46430         0.000236     -0.000689     -0.000637
      2.64138     -2.57239      7.33858         0.000754     -0.001338     -0.002433
      0.80505     -0.37201      8.15629        -0.000690     -0.000659     -0.001276
      1.02441      0.82123      5.54515        -0.001600     -0.000322     -0.000275
      3.42347      0.05940      6.97437        -0.000375     -0.000028     -0.002666
      2.65944      0.28046      1.89928        -0.002124      0.001755     -0.001106
      5.11901      0.87039      0.47946        -0.000891     -0.001170     -0.000991
      5.23029     -0.28929      3.09728        -0.001346      0.000066      0.000250
      0.80892      2.45449      2.89388        -0.002164      0.000746      0.000027
      3.60381      3.01225      1.22749        -0.002432      0.001179     -0.001297
      3.40942      1.76473      4.10465        -0.002403      0.003572      0.002756
      1.98432      2.02369      7.29494        -0.003497     -0.000906      0.001033
      3.88365      8.71655      1.03040        -0.000157     -0.000129     -0.000172
      1.20748      6.17658      1.38064         0.001111     -0.000927     -0.001577
      3.98521      4.46637      6.85694         0.002875      0.000213      0.005666
      3.50358      3.35891      5.10521        -0.002866     -0.003283     -0.000142
      2.24443      5.70166      6.21546         0.005327     -0.003550     -0.001670
     -0.18542      6.15138      5.56285         0.000214     -0.000885      0.001626
      0.87498      4.05536      4.63207         0.006522     -0.004982      0.003133
      4.57676      6.00260      2.96265         0.008769      0.002739      0.009517
      2.11720      6.60562      3.83225         0.003678     -0.000445     -0.001285
      1.67005      3.74688      1.43732         0.001516     -0.000278      0.001447
      1.74257     -0.94955      6.38566        -0.000362     -0.000723     -0.002917
      4.35402     -1.51361      7.89475        -0.000763     -0.001684     -0.001842
      4.34987      1.39207      2.29397        -0.003038      0.001751     -0.001447
      1.71025      0.54696      3.65419        -0.002853      0.003315     -0.001805
 -----------------------------------------------------------------------------------
    total drift:                               -0.032028      0.018497     -0.009481
```

The levels, in eV, are:

```
on the mesh  k = 0.0000 0.0000 0.0000  highest filled 3.9096  lowest empty 4.8037
on the mesh  k = 0.0000 0.3333 0.0000  highest filled 3.8789  lowest empty 4.6471
```

The gap is 4.6471 − 3.9096 = 0.7375 eV.

The table follows the longest of each kind of bond that the unstrained crystal has, which are the contacts within 1.2 times an atom's nearest distance and under 1 Å longer than the sum of the covalent radii, or else under 1.1 times that sum, counting only a cation's distances to anions. Together, the steps are:

| strain (%) | stress (GPa) | energy (meV/atom) | volume (Å³/atom) | space group | gap on the mesh (eV) | longest Ag–O (Å) | longest Ag–S (Å) | longest Cu–O (Å) | longest Cu–S (Å) | longest In–O (Å) | longest In–S (Å) | longest Li–O (Å) | longest Na–O (Å) | longest Na–S (Å) | longest Sn–O (Å) |
| --- | --- | --- | --- | --- | --- | --- | --- | --- | --- | --- | --- | --- | --- | --- | --- |
| 0.00 | -0.054 | 0.00 | 14.082 | P1 | 0.734 | 2.504 | 2.570 | 2.023 | 2.345 | 2.170 | 2.632 | 2.056 | 2.532 | 2.924 | 2.161 |
| 3.00 | 2.110 | 2.83 | 14.307 | P1 | 0.658 | 2.646 | 2.560 | 2.037 | 2.346 | 2.196 | 2.625 | 2.052 | 2.569 | 2.920 | 2.177 |
| 6.09 | 3.768 | 10.81 | 14.549 | P1 | 0.567 | 2.855 | 2.554 | 2.050 | 2.388 | 2.222 | 2.617 | 2.049 | 2.674 | 2.912 | 2.193 |
| 9.28 | 4.805 | 22.69 | 14.822 | P1 | 0.492 | 3.075 | 2.562 | 2.034 | 2.423 | 2.252 | 2.605 | 2.041 | 2.780 | 2.928 | 2.209 |
| 12.56 | 3.613 | 33.01 | 15.226 | P1 | 0.738 | 3.364 | 2.510 | 2.067 | 2.361 | 2.270 | 2.650 | 2.044 | 2.806 | 3.188 | 2.243 |

In the relaxed steps the other five stresses stay within 0.012 GPa of the unstrained cell's. The first step's rise in stress over its strain is 72.2 GPa, where the elastic tensor, calculated separately, gives 77.7 for a very small one. The work of a step is the mean of stress times volume at its two ends, times its logarithmic strain, summed over the components. Up to step 3 that comes to 22.3 meV per atom, against a rise in energy of 22.7.

The highest stress is 4.80 GPa, at step 3, so the peak lies at a strain between 6.1 and 12.6%. If the curve bends downwards, no step rises by more than the one before it, so the peak is at most 2 × 4.805 − 3.768 = 5.84 GPa. The strength is then 4.80 to 5.84 GPa. At step 4 the bond that has stretched most in proportion, which need not be the longest, is Ag–O, from 2.50 Å at rest to 3.36.

### The pull along [1 0 0]

In Cartesian axes the pull is along (1.00, 0.00, 0.00). Each step adds a strain of 3% to the last cell.

Step 1:

```
point 1
DAV:  26    -0.356883311230E+03   -0.66702E-07   -0.87671E-06  5184   0.329E-02
   1 F= -.35688331E+03 E0= -.35688331E+03  d E =-.990506E-41
  in kB     -38.60093    -0.63189    -1.19843     0.62784    -0.21561     0.06187
  largest force 43.9 meV/Å
point 2
DAV:  14    -0.356886132563E+03   -0.10967E-05   -0.74710E-06  4560   0.278E-02
   1 F= -.35688613E+03 E0= -.35688613E+03  d E =-.842000E-25
  in kB     -41.21480    -4.10569    -4.25231    -0.07112     0.13842     0.04975
  largest force 21.2 meV/Å
point 3
DAV:  13    -0.356886674993E+03   -0.87265E-06   -0.46140E-06  3952   0.293E-02
   1 F= -.35688667E+03 E0= -.35688667E+03  d E =-.507038E-20
  in kB     -40.94698    -4.02345    -3.97045    -0.16208     0.05025    -0.03760
  largest force 17.1 meV/Å
point 4
DAV:  13    -0.356886674560E+03   -0.13389E-06   -0.15109E-06  3072   0.239E-02
   1 F= -.35688667E+03 E0= -.35688667E+03  d E =-.218437E-15
  in kB     -40.25285    -3.13449    -3.03918    -0.03853    -0.00588    -0.08069
  largest force 31.9 meV/Å
point 5
DAV:  13    -0.356886465973E+03   -0.11233E-06   -0.99153E-06  4544   0.427E-02
   1 F= -.35688647E+03 E0= -.35688647E+03  d E =-.791944E-25
  in kB     -39.99580    -2.74676    -2.78291     0.06217     0.00471    -0.04054
  largest force 21.9 meV/Å
point 6
DAV:  11    -0.356886773428E+03   -0.17208E-08   -0.63942E-06  4896   0.256E-02
   1 F= -.35688677E+03 E0= -.35688677E+03  d E =-.837718E-15
  in kB     -40.21264    -3.19277    -3.27433    -0.01938     0.03851     0.00652
  largest force 15.3 meV/Å
point 7
DAV:  15    -0.356886858562E+03    0.68991E-06   -0.23847E-06  3392   0.199E-02
   1 F= -.35688686E+03 E0= -.35688686E+03  d E =-.461040E-70
  in kB     -40.38112    -3.50024    -3.51622    -0.05493     0.02960    -0.00410
  largest force 15.3 meV/Å
point 8
DAV:  14    -0.356886567749E+03    0.70459E-06   -0.28673E-06  3672   0.305E-02
   1 F= -.35688657E+03 E0= -.35688657E+03  d E =-.126844E-67
  in kB     -40.28113    -3.57616    -3.58184    -0.06464    -0.00374    -0.05410
  largest force 14.0 meV/Å
point 9
DAV:  12    -0.356886720431E+03   -0.58787E-06   -0.42005E-06  3592   0.284E-02
   1 F= -.35688672E+03 E0= -.35688672E+03  d E =-.326552E-69
  in kB     -40.25461    -3.51926    -3.47339    -0.00751     0.03682    -0.02148
  largest force 8.8 meV/Å
```

The last point's cell, positions and forces are:

```
  volume of cell :      427.83
      direct lattice vectors                 reciprocal lattice vectors
     5.525006451  0.016658072  0.007795902     0.180975589  0.005301199  0.002616384
    -0.260903540  8.892856126  0.028425993    -0.000397808  0.112304012  0.041961251
    -0.030541010 -3.249387581  8.696287679    -0.000160938 -0.000371846  0.114852090

 POSITION                                       TOTAL-FORCE (eV/Angst)
 -----------------------------------------------------------------------------------
      4.63984     -1.05883      4.65528        -0.004219      0.004889     -0.003550
      4.57476      1.38265      5.87149         0.000766      0.004550      0.007448
      1.73199      0.33804      0.39401         0.000200     -0.000203      0.000349
     -0.01318     -1.62967      6.28386         0.000552     -0.002224     -0.000201
      2.61469     -1.10578      4.67055        -0.000595     -0.000781     -0.001755
      2.73497     -2.18810      7.57603        -0.000417     -0.000299      0.000215
      0.78051      0.03597      8.24271         0.000370      0.000162     -0.000605
      1.04056      1.01695      5.52544        -0.000557      0.000963      0.000368
      3.46695      0.37631      7.08051         0.000986      0.000241     -0.002345
      2.84892      0.18619      1.96365        -0.000601     -0.000810     -0.001031
      5.36112      0.76117      0.52860        -0.000692     -0.000751      0.000417
      0.02839     -0.31686      3.16631        -0.001781      0.000425      0.000588
      0.84701      2.28078      2.81426        -0.002111     -0.000614     -0.001047
      3.78041      2.86739      1.21260         0.000024      0.000723      0.001000
      3.56665      1.74571      4.10297        -0.001292      0.000271      0.000115
      1.80476      2.21151      7.49883         0.002620      0.001670     -0.001611
      4.26666      7.47409      1.12694         0.001538     -0.000609      0.000183
      1.38948      5.88268      1.63300        -0.000122      0.000274     -0.001577
      4.34864      3.60113      7.08737         0.001845      0.000831     -0.001134
      3.68069      3.61238      4.84439         0.002378     -0.001194     -0.000904
      2.60946      5.01564      6.57768         0.001533     -0.002510      0.000528
     -0.20354      5.32870      6.04105        -0.002445     -0.004260      0.006293
      1.02482      3.46951      4.93388         0.001151     -0.003574     -0.007699
      5.01653      5.27669      3.28240         0.000135      0.001506      0.002744
      2.40272      5.72657      4.03033        -0.001669     -0.001380      0.001913
      1.79911      3.47045      1.37820         0.000774     -0.000838      0.002516
      1.78676     -0.65684      6.54218         0.000536      0.001777     -0.002341
      4.50610     -1.07009      8.04776         0.000876      0.001062      0.001543
      4.55613      1.29375      2.35266        -0.000346      0.000456     -0.001132
      1.81361      0.55862      3.66073         0.000561      0.000245      0.000712
 -----------------------------------------------------------------------------------
    total drift:                                0.003374     -0.013238      0.004555
```

The levels, in eV, are:

```
on the mesh  k = 0.0000 0.0000 0.0000  highest filled 4.5175  lowest empty 5.4515
on the mesh  k = 0.0000 0.3333 0.0000  highest filled 4.4818  lowest empty 5.3133
```

The gap is 5.3133 − 4.5175 = 0.7958 eV.

Step 2:

```
point 1
DAV:  25    -0.356458790346E+03    0.14882E-05   -0.31326E-06  3832   0.256E-02
   1 F= -.35645879E+03 E0= -.35645879E+03  d E =-.154519E-19
  in kB     -71.00589     0.90292     0.47336     0.23412     0.11221    -0.31263
  largest force 85.2 meV/Å
point 2
DAV:  15    -0.356464220105E+03   -0.88986E-06   -0.57501E-06  4288   0.233E-02
   1 F= -.35646422E+03 E0= -.35646422E+03  d E =-.963502E-73
  in kB     -74.94460    -5.67425    -5.62604     0.05159     0.09423     0.16643
  largest force 42.9 meV/Å
point 3
DAV:  14    -0.356465471053E+03   -0.31047E-06   -0.25738E-06  3600   0.258E-02
   1 F= -.35646547E+03 E0= -.35646547E+03  d E =-.154874E-65
  in kB     -73.95802    -4.68152    -4.51220    -0.14019     0.08215     0.04110
  largest force 15.5 meV/Å
point 4
DAV:  13    -0.356465331755E+03   -0.42068E-06   -0.24728E-06  3440   0.314E-02
   1 F= -.35646533E+03 E0= -.35646533E+03  d E =-.180448E-63
  in kB     -73.06806    -3.00119    -2.97336     0.07656     0.01582     0.05651
  largest force 14.0 meV/Å
point 5
DAV:  11    -0.356465491522E+03    0.32020E-06   -0.34702E-06  3872   0.307E-02
   1 F= -.35646549E+03 E0= -.35646549E+03  d E =-.870261E-63
  in kB     -73.05830    -2.91934    -2.96693     0.04401    -0.00644     0.01151
  largest force 16.7 meV/Å
point 6
DAV:  14    -0.356465488143E+03   -0.66526E-06   -0.77245E-06  4368   0.261E-02
   1 F= -.35646549E+03 E0= -.35646549E+03  d E =-.435731E-60
  in kB     -73.01522    -3.14098    -3.20036     0.02709    -0.00467    -0.01874
  largest force 21.5 meV/Å
point 7
DAV:  18    -0.356462165311E+03   -0.67825E-06   -0.65499E-06  4088   0.257E-02
   1 F= -.35646217E+03 E0= -.35646217E+03  d E =-.418727E-55
  in kB     -73.84661    -4.65126    -4.67479     0.06790     0.07143     0.02349
  largest force 71.0 meV/Å
point 8
DAV:  17    -0.356465425114E+03   -0.31527E-06   -0.10941E-06  3328   0.217E-02
   1 F= -.35646543E+03 E0= -.35646543E+03  d E =-.532968E-57
  in kB     -73.17784    -3.46861    -3.47645    -0.01169     0.06109     0.03252
  largest force 8.4 meV/Å
```

The last point's cell, positions and forces are:

```
  volume of cell :      433.68
      direct lattice vectors                 reciprocal lattice vectors
     5.690789248  0.032318316  0.015589855     0.175688495  0.004844980  0.002387317
    -0.244021256  8.829362645  0.039223866    -0.000757595  0.113050097  0.042189350
    -0.028397606 -3.215333663  8.615261076    -0.000314470 -0.000523466  0.115876692

 POSITION                                       TOTAL-FORCE (eV/Angst)
 -----------------------------------------------------------------------------------
      4.76262     -1.02554      4.61285        -0.000018     -0.003780     -0.001990
      4.74598      1.38210      5.82679         0.004627     -0.003697      0.000369
      1.75787      0.33309      0.40193         0.002600      0.001620      0.007320
     -0.00003     -1.59287      6.21526         0.001201     -0.000976     -0.000136
      2.67386     -1.09684      4.62091        -0.001949      0.000849      0.001570
      2.82492     -2.16292      7.52529         0.000919      0.000238      0.000033
      0.81587      0.02451      8.17760        -0.001513     -0.000928      0.000908
      1.11222      1.03237      5.49033         0.000726      0.000280      0.000305
      3.56465      0.37690      7.00143        -0.000830     -0.000259      0.000209
      2.94279      0.21604      1.95034         0.001368     -0.000211      0.001094
      5.49564      0.76496      0.52945         0.000209      0.000753      0.000313
      0.04480     -0.29771      3.15041         0.000334      0.001290      0.000608
      0.86266      2.27531      2.79035        -0.001659     -0.000607     -0.000198
      3.89295      2.87139      1.21208        -0.001049     -0.000852      0.000314
      3.67634      1.73713      4.08335        -0.002068      0.000063      0.000393
      1.94246      2.20785      7.42496         0.001256      0.000567     -0.001178
      4.40864      7.43254      1.12225        -0.002496     -0.000479      0.000181
      1.44947      5.84141      1.61940        -0.000021     -0.001043      0.001668
      4.52367      3.54849      7.03313         0.001420      0.003027     -0.001789
      3.78796      3.59322      4.80465        -0.000409     -0.001151      0.000069
      2.78514      4.99865      6.54159        -0.002506     -0.000680      0.000051
      5.34059      5.34646      6.02984         0.001101      0.001090     -0.000524
      1.09859      3.53979      4.94636         0.000206     -0.002350     -0.008097
      5.20718      5.25976      3.26704        -0.003387      0.000558     -0.002262
      2.55839      5.69163      3.95599        -0.001584      0.000139      0.000708
      1.88177      3.42566      1.37138         0.000267      0.000069     -0.000396
      1.84441     -0.65755      6.49215         0.000369      0.002708      0.000902
      4.64477     -1.02722      7.97362         0.000244      0.002347      0.000436
      4.69214      1.30374      2.35569         0.001026      0.001004     -0.000706
      1.86167      0.57846      3.62262         0.001616      0.000412     -0.000174
 -----------------------------------------------------------------------------------
    total drift:                               -0.001270     -0.004196      0.014134
```

The levels, in eV, are:

```
on the mesh  k = 0.5000 0.0000 0.0000  highest filled 4.3893  lowest empty 6.3285
on the mesh  k = 0.0000 0.3333 0.0000  highest filled 4.2928  lowest empty 5.1656
```

The gap is 5.1656 − 4.3893 = 0.7763 eV.

Step 3:

```
point 1
DAV:  16    -0.355777194066E+03    0.18959E-06   -0.99590E-06  5016   0.259E-02
   1 F= -.35577719E+03 E0= -.35577719E+03  d E =-.981982E-43
  in kB    -102.88817    -1.05538    -2.43626     0.46478     0.53557     0.29497
  largest force 46.9 meV/Å
point 2
DAV:  14    -0.355778894591E+03   -0.13404E-05   -0.12508E-05  4960   0.310E-02
   1 F= -.35577889E+03 E0= -.35577889E+03  d E =-.166282E-36
  in kB    -103.91410    -3.50420    -3.43305    -0.30578     0.04081     0.36290
  largest force 76.2 meV/Å
point 3
DAV:  14    -0.355778645659E+03    0.47342E-06   -0.39297E-06  3984   0.283E-02
   1 F= -.35577865E+03 E0= -.35577865E+03  d E =-.311896E-29
  in kB    -104.29321    -4.26457    -3.95448    -0.04502    -0.06740    -0.57982
  largest force 91.2 meV/Å
point 4
DAV:  13    -0.355780278146E+03   -0.13658E-05   -0.54928E-06  4264   0.256E-02
   1 F= -.35578028E+03 E0= -.35578028E+03  d E =-.293277E-30
  in kB    -103.73399    -3.37678    -3.23024    -0.04706     0.05454     0.14688
  largest force 19.2 meV/Å
point 5
DAV:  13    -0.355780342537E+03    0.12110E-05   -0.49586E-06  4272   0.342E-02
   1 F= -.35578034E+03 E0= -.35578034E+03  d E =-.237834E-28
  in kB    -103.37752    -2.97707    -2.96497     0.11379     0.00801    -0.05392
  largest force 14.6 meV/Å
point 6
DAV:  15    -0.355780006993E+03   -0.14347E-06   -0.19083E-06  3424   0.233E-02
   1 F= -.35578001E+03 E0= -.35578001E+03  d E =-.118252E-25
  in kB    -103.12393    -2.78631    -2.97653     0.06503     0.02486    -0.11701
  largest force 35.6 meV/Å
point 7
DAV:  15    -0.355780471791E+03   -0.33200E-06   -0.10613E-05  4296   0.323E-02
   1 F= -.35578047E+03 E0= -.35578047E+03  d E =-.552538E-27
  in kB    -103.31249    -3.01923    -3.12528     0.00233     0.03347    -0.05051
  largest force 8.9 meV/Å
point 8
DAV:  12    -0.355780474401E+03    0.12046E-05   -0.22419E-06  3384   0.265E-02
   1 F= -.35578047E+03 E0= -.35578047E+03  d E =-.159294E-25
  in kB    -103.44402    -3.32760    -3.48511    -0.06851    -0.00039    -0.03828
  largest force 11.5 meV/Å
point 9
DAV:   8    -0.355780542065E+03    0.94095E-06   -0.41087E-06  3920   0.340E-02
   1 F= -.35578054E+03 E0= -.35578054E+03  d E =-.218463E-25
  in kB    -103.41636    -3.23886    -3.38966    -0.01947     0.02797    -0.04034
  largest force 13.6 meV/Å
```

The last point's cell, positions and forces are:

```
  volume of cell :      440.62
      direct lattice vectors                 reciprocal lattice vectors
     5.861684931  0.053587911  0.028742622     0.170550735  0.004243378  0.002015610
    -0.219079812  8.783876640  0.045104271    -0.001246747  0.113595780  0.042469217
    -0.021480848 -3.192555617  8.538750863    -0.000567512 -0.000614331  0.116882029

 POSITION                                       TOTAL-FORCE (eV/Angst)
 -----------------------------------------------------------------------------------
      4.90794     -1.00724      4.57280         0.006891     -0.002515     -0.003323
      4.90082      1.39014      5.77897        -0.000070     -0.001284      0.001623
      1.79876      0.33927      0.40774        -0.002267     -0.005012      0.002071
      0.01899     -1.56513      6.15233        -0.001118      0.000891      0.001161
      2.72770     -1.08815      4.57634        -0.000223     -0.000061      0.001205
      2.92013     -2.13872      7.47976        -0.001013      0.001386      0.000683
      0.86492      0.00145      8.12435        -0.000395     -0.001347      0.001474
      1.19775      1.04628      5.46240        -0.000471     -0.000384     -0.000473
      3.67716      0.37669      6.93038        -0.000603     -0.001203      0.000197
      3.03553      0.24947      1.94186        -0.001646      0.000789      0.000441
      5.62915      0.77604      0.53722         0.000056      0.000759      0.000538
      0.05713     -0.27508      3.13874        -0.000759      0.000056     -0.000122
      0.88730      2.27040      2.76711        -0.000484      0.000725      0.000901
      4.01183      2.88394      1.21583        -0.000153      0.000035      0.000721
      3.79317      1.73918      4.06913         0.001254     -0.000623     -0.000173
      2.11534      2.20511      7.35667         0.001438      0.002046      0.001002
      4.58524      7.41204      1.11559         0.000450     -0.000034     -0.000187
      1.49728      5.80256      1.61552         0.000642     -0.000493      0.000425
      4.70954      3.53854      6.96833        -0.001746     -0.000547     -0.002630
      3.89131      3.59121      4.77161         0.001108      0.000384      0.001660
      2.94715      4.99595      6.50565        -0.000118     -0.002642     -0.001015
      5.46805      5.36153      6.01028         0.000603     -0.002318      0.002418
      1.18466      3.59230      4.94262        -0.001355      0.000291     -0.006438
      5.37796      5.23867      3.24666         0.004524      0.012815      0.000493
      2.69999      5.67525      3.89260         0.000053      0.001695     -0.000041
      1.97013      3.38817      1.37045        -0.002661     -0.001339     -0.003154
      1.90907     -0.65779      6.44958        -0.000671     -0.001107      0.000393
      4.79487     -0.98801      7.90764        -0.000844     -0.000794      0.000224
      4.83011      1.32091      2.36339         0.000034      0.000119      0.000047
      1.90993      0.59349      3.58898        -0.000459     -0.000287     -0.000119
 -----------------------------------------------------------------------------------
    total drift:                               -0.011455      0.011639     -0.008543
```

The levels, in eV, are:

```
on the mesh  k = 0.5000 0.0000 0.0000  highest filled 4.3149  lowest empty 6.1965
on the mesh  k = 0.0000 0.3333 0.0000  highest filled 4.0635  lowest empty 4.9775
```

The gap is 4.9775 − 4.3149 = 0.6626 eV.

Step 4:

```
point 1
DAV:  14    -0.354852492270E+03   -0.51029E-06   -0.10551E-05  4952   0.245E-02
   1 F= -.35485249E+03 E0= -.35485249E+03  d E =-.223983E-22
  in kB    -125.81211    -1.19639    -2.42401     0.90247     0.04573     0.34333
  largest force 55.5 meV/Å
point 2
DAV:  16    -0.354856815397E+03    0.19884E-06   -0.66517E-06  4696   0.264E-02
   1 F= -.35485682E+03 E0= -.35485682E+03  d E =-.365580E-19
  in kB    -126.96422    -3.52271    -3.07015    -0.15203     0.09370    -0.07598
  largest force 27.0 meV/Å
point 3
DAV:  15    -0.354857774639E+03    0.83676E-06   -0.86351E-06  4272   0.306E-02
   1 F= -.35485777E+03 E0= -.35485777E+03  d E =-.518658E-16
  in kB    -126.82791    -3.16242    -3.17287    -0.09677     0.04425    -0.11308
  largest force 27.5 meV/Å
point 4
DAV:  15    -0.354855293299E+03    0.76689E-08   -0.71442E-06  4808   0.349E-02
   1 F= -.35485529E+03 E0= -.35485529E+03  d E =-.507769E-22
  in kB    -126.55249    -2.84051    -3.32347     0.04524    -0.05316    -0.00351
  largest force 37.5 meV/Å
point 5
DAV:  15    -0.354857784558E+03    0.55923E-07   -0.11511E-05  5352   0.312E-02
   1 F= -.35485778E+03 E0= -.35485778E+03  d E =-.944105E-23
  in kB    -126.54950    -2.95869    -3.04183    -0.03396     0.01990    -0.05968
  largest force 30.8 meV/Å
point 6
DAV:  14    -0.354857905200E+03    0.22027E-06   -0.11796E-06  3048   0.211E-02
   1 F= -.35485791E+03 E0= -.35485791E+03  d E =-.943223E-23
  in kB    -126.89829    -3.10129    -3.11582    -0.00646     0.02443    -0.03027
  largest force 31.7 meV/Å
point 7
DAV:  16    -0.354857738019E+03   -0.70947E-06   -0.55619E-06  3904   0.249E-02
   1 F= -.35485774E+03 E0= -.35485774E+03  d E =-.395709E-23
  in kB    -126.85977    -3.07305    -3.03209    -0.03935     0.03158    -0.08237
  largest force 55.4 meV/Å
point 8
DAV:  12    -0.354858114006E+03    0.14049E-06   -0.14796E-05  5592   0.415E-02
   1 F= -.35485811E+03 E0= -.35485811E+03  d E =-.235512E-23
  in kB    -127.00548    -3.19484    -3.26968    -0.04439     0.03320    -0.08179
  largest force 15.1 meV/Å
point 9
DAV:  11    -0.354857860823E+03   -0.63518E-06   -0.13560E-05  5056   0.430E-02
   1 F= -.35485786E+03 E0= -.35485786E+03  d E =-.156680E-23
  in kB    -126.95860    -3.11712    -3.16401    -0.02723     0.03162    -0.12609
  largest force 29.4 meV/Å
point 10
DAV:  11    -0.354858059631E+03   -0.36741E-06   -0.12706E-05  4968   0.361E-02
   1 F= -.35485806E+03 E0= -.35485806E+03  d E =-.148776E-23
  in kB    -126.88449    -3.03701    -3.06331    -0.04752     0.04390    -0.07705
  largest force 15.9 meV/Å
point 11
DAV:  12    -0.354857994934E+03   -0.36539E-06   -0.64463E-06  3872   0.305E-02
   1 F= -.35485799E+03 E0= -.35485799E+03  d E =-.109973E-23
  in kB    -126.96476    -3.12881    -3.07812    -0.05630     0.08733    -0.05258
  largest force 32.8 meV/Å
point 12
DAV:  11    -0.354858008319E+03   -0.52908E-06   -0.59471E-06  4160   0.260E-02
   1 F= -.35485801E+03 E0= -.35485801E+03  d E =-.120148E-23
  in kB    -126.91987    -3.04533    -3.01989    -0.03781     0.05388    -0.08666
  largest force 28.3 meV/Å
point 13
DAV:  10    -0.354857973372E+03   -0.13387E-05   -0.83715E-06  4144   0.249E-02
   1 F= -.35485797E+03 E0= -.35485797E+03  d E =-.144000E-23
  in kB    -126.86667    -2.95327    -2.93421    -0.04141     0.04377    -0.08661
  largest force 24.7 meV/Å
point 14
DAV:  10    -0.354858038768E+03    0.17641E-07   -0.67668E-06  4176   0.234E-02
   1 F= -.35485804E+03 E0= -.35485804E+03  d E =-.101412E-23
  in kB    -126.96035    -3.07699    -3.11722    -0.04243     0.01698    -0.10510
  largest force 31.8 meV/Å
point 15
DAV:  11    -0.354858005703E+03   -0.44899E-06   -0.62112E-06  4472   0.268E-02
   1 F= -.35485801E+03 E0= -.35485801E+03  d E =-.102755E-23
  in kB    -126.93585    -3.12264    -3.22624    -0.03944    -0.00184    -0.11681
  largest force 29.7 meV/Å
point 16
DAV:  13    -0.354857991849E+03   -0.22582E-06   -0.34786E-06  3672   0.202E-02
   1 F= -.35485799E+03 E0= -.35485799E+03  d E =-.129096E-23
  in kB    -126.79470    -3.04045    -3.23088    -0.02883    -0.03480    -0.11030
  largest force 12.6 meV/Å
```

The last point's cell, positions and forces are:

```
  volume of cell :      448.68
      direct lattice vectors                 reciprocal lattice vectors
     6.037871224  0.079175175  0.043109542     0.165563100  0.003549990  0.001629569
    -0.188155171  8.752622655  0.048991346    -0.001799777  0.113973491  0.042750402
    -0.015239093 -3.177033160  8.469397228    -0.000832311 -0.000677351  0.117816572

 POSITION                                       TOTAL-FORCE (eV/Angst)
 -----------------------------------------------------------------------------------
      5.08765     -1.01079      4.53581         0.000408      0.001056     -0.000730
      5.05944      1.39957      5.72217         0.000644      0.002153      0.001609
      1.87851      0.34205      0.40919         0.004817     -0.006649      0.006982
      0.03779     -1.54416      6.10015        -0.000475     -0.001020     -0.000445
      2.75626     -1.08047      4.53103        -0.000370      0.000541      0.000747
      3.01524     -2.11394      7.43522         0.001381      0.000695      0.000451
      0.92200     -0.02876      8.08096        -0.001871     -0.001483      0.000774
      1.28523      1.06081      5.44297         0.001067      0.000472      0.000749
      3.80134      0.37831      6.85940        -0.000829      0.000188     -0.000715
      3.11156      0.29841      1.93889        -0.000548      0.002566     -0.000288
      5.75357      0.79660      0.54857        -0.000399      0.001532      0.000065
      0.05664     -0.24955      3.12615         0.000401      0.001912     -0.000612
      0.91065      2.27453      2.75293        -0.001195      0.001355      0.001769
      4.13034      2.90815      1.21920        -0.000302      0.000092     -0.000040
      3.91956      1.75004      4.06111        -0.000931      0.001891      0.001639
      2.29480      2.21517      7.29211        -0.000405     -0.001859     -0.004127
      4.85921      7.39006      1.11462         0.000504      0.003741     -0.002330
      1.53357      5.76479      1.61759         0.001008      0.000009     -0.000555
      4.89972      3.54269      6.89732         0.000092      0.001608     -0.000422
      3.97802      3.59441      4.74298         0.002580      0.001181      0.000400
      3.11347      5.01237      6.46476        -0.000249      0.001279     -0.000609
      5.63805      5.38863      6.02140         0.000961      0.000022     -0.001102
      1.27578      3.65502      4.93732        -0.003577      0.001410     -0.000363
      5.54179      5.21366      3.23045        -0.009038     -0.008808     -0.000347
      2.84359      5.67888      3.82734         0.002496      0.001354     -0.001028
      2.05509      3.35267      1.37487         0.002530      0.002647      0.000397
      1.97644     -0.65496      6.41243        -0.000730     -0.001372      0.000257
      4.94794     -0.94524      7.84926         0.001221      0.000946      0.004350
      4.95684      1.34405      2.37067         0.000403     -0.003659     -0.004333
      1.94241      0.60952      3.56010         0.000407     -0.003800     -0.002144
 -----------------------------------------------------------------------------------
    total drift:                                0.006334     -0.007361     -0.002754
```

The levels, in eV, are:

```
on the mesh  k = 0.5000 0.0000 0.0000  highest filled 4.2176  lowest empty 6.0094
on the mesh  k = 0.0000 0.3333 0.0000  highest filled 3.8173  lowest empty 4.7630
```

The gap is 4.7630 − 4.2176 = 0.5454 eV.

Step 5:

```
point 1
DAV:  16    -0.353643139166E+03    0.13776E-05   -0.21850E-06  3736   0.213E-02
   1 F= -.35364314E+03 E0= -.35364314E+03  d E =-.458931E-11
  in kB    -167.54793   -18.54350   -20.79298     5.68715     1.29353     2.76811
  largest force 337.0 meV/Å
point 2
DAV:  17    -0.353768464289E+03    0.35472E-06   -0.76903E-06  4400   0.337E-02
   1 F= -.35376846E+03 E0= -.35376846E+03  d E =-.127149E-10
  in kB    -135.99248    -2.67537    -2.46113     0.08361    -0.64534    -0.34988
  largest force 75.4 meV/Å
point 3
DAV:  17    -0.353780327730E+03    0.43782E-06   -0.71236E-07  3248   0.192E-02
   1 F= -.35378033E+03 E0= -.35378033E+03  d E =-.579416E-13
  in kB    -134.87645    -2.25701    -2.56841    -0.47345     0.11467    -0.21324
  largest force 48.7 meV/Å
point 4
DAV:  16    -0.353783678984E+03    0.38661E-06   -0.86139E-06  4552   0.250E-02
   1 F= -.35378368E+03 E0= -.35378368E+03  d E =-.130151E-21
  in kB    -132.53515    -3.22543    -3.52380    -0.20906     0.32051     0.17870
  largest force 82.9 meV/Å
point 5
DAV:  14    -0.353786296967E+03    0.77926E-06   -0.86664E-06  4904   0.283E-02
   1 F= -.35378630E+03 E0= -.35378630E+03  d E =-.743354E-25
  in kB    -132.66699    -4.02316    -4.37075     0.22771     0.52007    -0.03373
  largest force 72.0 meV/Å
point 6
DAV:  12    -0.353789958494E+03   -0.13333E-05   -0.12503E-05  5304   0.384E-02
   1 F= -.35378996E+03 E0= -.35378996E+03  d E =-.451139E-24
  in kB    -130.76883    -3.52269    -3.38614    -0.12822    -0.02795    -0.10817
  largest force 42.2 meV/Å
point 7
DAV:  15    -0.353793202004E+03    0.24406E-06   -0.11928E-05  5112   0.307E-02
   1 F= -.35379320E+03 E0= -.35379320E+03  d E =-.619281E-22
  in kB    -129.36584    -3.33844    -3.15004    -0.19252    -0.07120    -0.04966
  largest force 60.2 meV/Å
point 8
DAV:  16    -0.353801910815E+03   -0.10660E-05   -0.99641E-06  4984   0.267E-02
   1 F= -.35380191E+03 E0= -.35380191E+03  d E =-.453562E-18
  in kB    -125.96132    -2.62618    -2.34784    -0.19993    -0.09325     0.30152
  largest force 138.3 meV/Å
point 9
DAV:  16    -0.353817648684E+03    0.84181E-06   -0.87778E-06  4944   0.305E-02
   1 F= -.35381765E+03 E0= -.35381765E+03  d E =-.826307E-16
  in kB    -121.54129    -1.62559    -1.72744    -0.13870    -0.17359     0.84565
  largest force 225.6 meV/Å
point 10
DAV:  16    -0.353799314550E+03    0.12300E-05   -0.11981E-05  5296   0.338E-02
   1 F= -.35379931E+03 E0= -.35379931E+03  d E =-.392863E-17
  in kB    -116.03071     2.70611    -0.42485    -0.15314    -0.01182     1.95087
  largest force 515.2 meV/Å
point 11
DAV:  16    -0.353839626933E+03   -0.70451E-06   -0.91980E-06  4968   0.284E-02
   1 F= -.35383963E+03 E0= -.35383963E+03  d E =-.160308E-16
  in kB    -121.81513    -2.86209    -1.76024     0.76280     0.62226     0.77190
  largest force 216.5 meV/Å
point 12
DAV:  16    -0.353858197295E+03   -0.34272E-06   -0.23859E-06  3704   0.253E-02
   1 F= -.35385820E+03 E0= -.35385820E+03  d E =-.659487E-16
  in kB    -119.45865    -3.71700    -3.48626     0.31470     0.35585     0.42869
  largest force 117.0 meV/Å
point 13
DAV:  15    -0.353859870949E+03    0.28961E-06   -0.12723E-05  5136   0.351E-02
   1 F= -.35385987E+03 E0= -.35385987E+03  d E =-.210258E-19
  in kB    -115.66059    -1.96212    -4.01019    -0.09109    -0.61656     0.11693
  largest force 176.5 meV/Å
point 14
DAV:  17    -0.353853281262E+03    0.82302E-06   -0.13445E-06  3576   0.245E-02
   1 F= -.35385328E+03 E0= -.35385328E+03  d E =-.839337E-15
  in kB    -111.27889    -1.81335    -3.30591    -0.46045    -0.35803     1.08168
  largest force 365.7 meV/Å
point 15
DAV:  17    -0.353868719962E+03    0.33331E-07   -0.11612E-06  3504   0.249E-02
   1 F= -.35386872E+03 E0= -.35386872E+03  d E =-.104707E-15
  in kB    -117.85571    -2.62273    -2.43856    -1.16282     0.21843    -0.33404
  largest force 90.2 meV/Å
point 16
DAV:  14    -0.353874778207E+03   -0.14511E-06   -0.58378E-06  4376   0.253E-02
   1 F= -.35387478E+03 E0= -.35387478E+03  d E =-.130379E-17
  in kB    -115.45254    -3.33005    -2.87970     0.18256    -0.07845     0.39748
  largest force 46.9 meV/Å
point 17
DAV:  14    -0.353877951006E+03   -0.11872E-05   -0.24024E-06  3768   0.263E-02
   1 F= -.35387795E+03 E0= -.35387795E+03  d E =-.163357E-17
  in kB    -113.88550    -3.08049    -3.50861    -0.04622    -0.25475     0.37651
  largest force 51.8 meV/Å
point 18
DAV:  14    -0.353879040088E+03   -0.11316E-05   -0.13892E-06  3496   0.274E-02
   1 F= -.35387904E+03 E0= -.35387904E+03  d E =-.125891E-16
  in kB    -111.86799    -2.82449    -3.25182    -0.27621    -0.07457     0.05199
  largest force 62.4 meV/Å
```

The last point's cell, positions and forces are:

```
  volume of cell :      457.63
      direct lattice vectors                 reciprocal lattice vectors
     6.219280001  0.101579166  0.039718732     0.160730774  0.002970291  0.001726935
    -0.162407107  8.772701792  0.026837066    -0.002137149  0.113817152  0.043558220
    -0.030740897 -3.205618582  8.374737956    -0.000755447 -0.000378817  0.119258947

 POSITION                                       TOTAL-FORCE (eV/Angst)
 -----------------------------------------------------------------------------------
      5.35635     -1.10411      4.41766        -0.010369     -0.017898     -0.021985
      5.20532      1.36734      5.59868         0.009020     -0.000983      0.011563
      1.70346      0.61341      0.18448        -0.002337     -0.004796      0.012527
      0.05836     -1.56815      6.00504         0.008198     -0.002507      0.011535
      2.68255     -1.06616      4.35264        -0.003297     -0.007705     -0.001116
      3.17419     -2.11622      7.28408         0.009115     -0.004053     -0.013050
      1.05571     -0.32669      8.06210         0.004184     -0.018832     -0.014509
      1.33799      1.05268      5.47561         0.005250      0.005615     -0.008855
      3.95496      0.34723      6.70543        -0.002097      0.001979     -0.004080
      2.74897      0.91017      1.77880        -0.019319     -0.051416      0.029700
      5.79672      0.78003      0.55409        -0.013815      0.011927      0.001925
     -0.00986     -0.19518      3.08650         0.011609      0.009790     -0.002866
      0.70354      2.41577      2.90948         0.014442     -0.000579      0.002592
      4.38637      3.03792      1.17385         0.004383      0.006627      0.009898
      3.99816      1.69726      4.00843         0.005955      0.002525     -0.008894
      2.60892      2.18711      7.28676        -0.021142      0.005410     -0.002499
      5.58635      7.34214      1.09944         0.003589      0.011301      0.000970
      1.59600      5.51827      1.63317         0.005261     -0.002263      0.006521
      5.17025      3.53023      6.74763        -0.001124     -0.000423     -0.000244
      3.95303      3.50611      4.71477        -0.014356      0.011175      0.007201
      3.27489      5.04306      6.32066        -0.002871      0.003420      0.005609
      5.78707      5.43978      6.00019         0.002254      0.003079     -0.001952
      1.34089      3.73780      5.02726         0.005027      0.000750      0.023132
      5.67960      5.04638      3.15911        -0.007712     -0.014890     -0.011729
      3.03003      5.68793      3.72406        -0.000530      0.014420     -0.011353
      2.20504      3.07213      1.46000        -0.003594      0.043649     -0.002875
      2.07740     -0.67996      6.31007         0.009664      0.007526     -0.001432
      5.09494     -0.95770      7.72261        -0.010856     -0.008513      0.002388
      5.13406      1.50128      2.36470         0.017164     -0.002103     -0.007488
      1.84496      0.68047      3.54950        -0.001694     -0.002234     -0.010634
 -----------------------------------------------------------------------------------
    total drift:                               -0.038104     -0.020393      0.006114
```

The levels, in eV, are:

```
on the mesh  k = 0.5000 0.0000 0.0000  highest filled 4.1368  lowest empty 5.8348
on the mesh  k = 0.0000 0.3333 0.0000  highest filled 3.5231  lowest empty 4.6046
```

The gap is 4.6046 − 4.1368 = 0.4678 eV.

The table follows the longest of each kind of bond that the unstrained crystal has, which are the contacts within 1.2 times an atom's nearest distance and under 1 Å longer than the sum of the covalent radii, or else under 1.1 times that sum, counting only a cation's distances to anions. Together, the steps are:

| strain (%) | stress (GPa) | energy (meV/atom) | volume (Å³/atom) | space group | gap on the mesh (eV) | longest Ag–O (Å) | longest Ag–S (Å) | longest Cu–O (Å) | longest Cu–S (Å) | longest In–O (Å) | longest In–S (Å) | longest Li–O (Å) | longest Na–O (Å) | longest Na–S (Å) | longest Sn–O (Å) |
| --- | --- | --- | --- | --- | --- | --- | --- | --- | --- | --- | --- | --- | --- | --- | --- |
| 0.00 | -0.052 | 0.00 | 14.082 | P1 | 0.734 | 2.504 | 2.570 | 2.023 | 2.345 | 2.170 | 2.632 | 2.056 | 2.532 | 2.924 | 2.161 |
| 3.00 | 3.645 | 4.81 | 14.261 | P1 | 0.796 | 2.523 | 2.585 | 2.012 | 2.340 | 2.167 | 2.607 | 2.068 | 2.571 | 2.928 | 2.163 |
| 6.09 | 6.943 | 18.86 | 14.456 | P1 | 0.776 | 2.566 | 2.603 | 1.994 | 2.347 | 2.163 | 2.591 | 2.106 | 2.606 | 2.935 | 2.202 |
| 9.28 | 9.973 | 41.69 | 14.687 | P1 | 0.663 | 2.599 | 2.622 | 1.983 | 2.345 | 2.156 | 2.578 | 2.197 | 2.647 | 2.943 | 2.256 |
| 12.56 | 12.317 | 72.44 | 14.956 | P1 | 0.545 | 2.643 | 2.642 | 1.967 | 2.353 | 2.148 | 2.570 | 2.332 | 2.746 | 2.950 | 2.337 |
| 15.94 | 10.831 | 105.07 | 15.254 | P1 | 0.468 | 2.722 | 2.664 | 1.942 | 2.462 | 2.200 | 2.541 | 2.675 | 3.870 | 2.942 | 2.526 |

At step 5 the atoms were still moving when the relaxation stopped, with a force of 62 meV/Å, so that row is no relaxed state. In the relaxed steps the other five stresses stay within 0.026 GPa of the unstrained cell's. The first step's rise in stress over its strain is 123.2 GPa, where the elastic tensor, calculated separately, gives 128.2 for a very small one. The work of a step is the mean of stress times volume at its two ends, times its logarithmic strain, summed over the components. Up to step 4 that comes to 72.2 meV per atom, against a rise in energy of 72.4.

The stress was at its highest in the last relaxed step, and the next step did not settle, so that stress, 12.32 GPa at a strain of 12.6%, is only a lower bound on this path's strength.

### The shear on (0 0 −1) along [1 0 0]

In Cartesian axes the plane's normal is (0.00, 0.00, -1.00), and the side that it faces slides along (1.00, 0.00, 0.00). Each step adds a strain of 4% to the last cell.

Step 1:

```
point 1
DAV:  28    -0.356948425486E+03    0.38588E-06   -0.25314E-06  3632   0.250E-02
   1 F= -.35694843E+03 E0= -.35694843E+03  d E =-.389069E-33
  in kB     -10.65775   -10.16690    -9.49538    -0.18805     0.73577    14.62265
  largest force 65.9 meV/Å
point 2
DAV:  16    -0.356940429750E+03    0.47718E-06   -0.98292E-07  3272   0.223E-02
   1 F= -.35694043E+03 E0= -.35694043E+03  d E =-.243187E-52
  in kB       3.62133     2.78441     3.62045     0.01674    -0.51004    15.14303
  largest force 61.0 meV/Å
point 3
DAV:  13    -0.356947563529E+03   -0.68165E-06   -0.78428E-06  4512   0.337E-02
   1 F= -.35694756E+03 E0= -.35694756E+03  d E =-.210388E-57
  in kB       0.42986     0.16833     0.39561    -0.02985    -0.23277    15.29887
  largest force 25.2 meV/Å
point 4
DAV:  15    -0.356949139438E+03   -0.80638E-06   -0.12292E-06  3256   0.256E-02
   1 F= -.35694914E+03 E0= -.35694914E+03  d E =-.264939E-52
  in kB      -4.76329    -4.39583    -4.78479     0.00518     0.11033    15.47267
  largest force 54.7 meV/Å
point 5
DAV:  14    -0.356950191304E+03   -0.52514E-06   -0.11338E-06  3224   0.214E-02
   1 F= -.35695019E+03 E0= -.35695019E+03  d E =-.107509E-51
  in kB      -3.84803    -3.88824    -3.87873    -0.02156     0.06342    15.32292
  largest force 20.4 meV/Å
point 6
DAV:  17    -0.356949298427E+03   -0.46341E-07   -0.35820E-06  3672   0.231E-02
   1 F= -.35694930E+03 E0= -.35694930E+03  d E =-.151400E-51
  in kB      -2.90603    -3.05043    -2.93055     0.03559    -0.06645    15.18157
  largest force 33.6 meV/Å
point 7
DAV:  14    -0.356950154672E+03    0.47232E-06   -0.13587E-05  5688   0.337E-02
   1 F= -.35695015E+03 E0= -.35695015E+03  d E =-.245928E-49
  in kB      -2.99331    -2.96144    -3.02714    -0.01883     0.02288    15.34614
  largest force 25.8 meV/Å
point 8
DAV:  11    -0.356950225141E+03    0.95333E-06   -0.57658E-06  4512   0.322E-02
   1 F= -.35695023E+03 E0= -.35695023E+03  d E =-.861430E-48
  in kB      -3.19274    -3.22145    -3.21406    -0.03588     0.02104    15.34264
  largest force 5.3 meV/Å
```

The last point's cell, positions and forces are:

```
  volume of cell :      421.73
      direct lattice vectors                 reciprocal lattice vectors
     5.355861619 -0.032336063 -0.000740957     0.186754699  0.006947447  0.010351964
    -0.333044432  8.963969961 -0.007640652     0.000679715  0.111618801  0.042038766
    -0.364129022 -3.308030290  8.789170378     0.000016335  0.000097619  0.113813799

 POSITION                                       TOTAL-FORCE (eV/Angst)
 -----------------------------------------------------------------------------------
      4.32109     -1.09576      4.67813        -0.001461     -0.002653     -0.001118
      4.17671      1.34919      5.93830        -0.000638     -0.000860     -0.002576
      1.64975      0.32956      0.34182         0.000132      0.000479      0.000392
      5.04779     -1.71515      6.34694        -0.000084      0.000946     -0.000002
      2.34578     -1.14847      4.72846         0.000202      0.000250     -0.000098
      2.33790     -2.25659      7.62640         0.000023      0.000398      0.000630
      0.46647     -0.00212      8.31154         0.000137      0.000354     -0.000813
      0.76403      0.97770      5.54901        -0.000703      0.000488     -0.000488
      3.10488      0.33980      7.15842         0.000294     -0.000013     -0.001024
      2.62435      0.15220      1.96856        -0.000036      0.000349      0.000108
      5.16496      0.72875      0.54133        -0.000026      0.000738      0.000120
     -0.13779     -0.34578      3.16856        -0.000546      0.000638      0.000312
      0.72406      2.28125      2.85123        -0.000504      0.000223      0.000507
      3.62986      2.86090      1.20722         0.000507      0.000596      0.000210
      3.31909      1.71189      4.12633         0.000144     -0.000093      0.000392
      1.45692      2.16525      7.59259        -0.000979      0.000031      0.000337
      4.02040      7.51042      1.11561         0.002083      0.000081      0.001262
      1.16853      5.88679      1.64511         0.000511      0.000009      0.000953
      3.93823      3.61584      7.14572        -0.000665      0.001005      0.001206
      3.33491      3.59008      4.87422        -0.000591     -0.000039      0.000678
      2.20346      4.99570      6.62508        -0.000812      0.000352      0.000726
     -0.41728      5.36093      5.97308        -0.000378      0.000348     -0.000044
      0.72141      3.40743      4.96036        -0.000399     -0.002880      0.001516
      4.59007      5.20688      3.23005         0.003692     -0.003512     -0.001619
      2.02767      5.73594      4.11198        -0.000198     -0.000528      0.000102
      1.67061      3.49220      1.42226        -0.000849     -0.000628     -0.000971
      1.45811     -0.68972      6.58354        -0.000121      0.000453     -0.000401
      4.06491     -1.15421      8.12544         0.000634      0.000731      0.000020
      4.30052      1.26030      2.34445         0.000403      0.001730      0.000263
      1.61981      0.51951      3.69625         0.000227      0.001006     -0.000581
 -----------------------------------------------------------------------------------
    total drift:                               -0.007222     -0.007720      0.012833
```

The levels, in eV, are:

```
on the mesh  k = 0.0000 0.0000 0.0000  highest filled 4.7826  lowest empty 5.6327
on the mesh  k = 0.0000 0.3333 0.0000  highest filled 4.7335  lowest empty 5.4549
```

The gap is 5.4549 − 4.7826 = 0.6723 eV.

Step 2:

```
point 1
DAV:  18    -0.356706754858E+03   -0.12466E-05   -0.95942E-06  4488   0.316E-02
   1 F= -.35670675E+03 E0= -.35670675E+03  d E =-.283008E-21
  in kB      -3.41586    -3.64662    -2.57239     0.25516     0.31854    30.13218
  largest force 60.4 meV/Å
point 2
DAV:  12    -0.356708634520E+03    0.18375E-06   -0.65625E-06  4280   0.344E-02
   1 F= -.35670863E+03 E0= -.35670863E+03  d E =-.182971E-20
  in kB      -3.73014    -3.76064    -3.77394    -0.04623     0.03478    30.54818
  largest force 27.7 meV/Å
point 3
DAV:  14    -0.356708511877E+03    0.82976E-06   -0.34126E-06  3944   0.347E-02
   1 F= -.35670851E+03 E0= -.35670851E+03  d E =-.259121E-29
  in kB      -3.39972    -3.25111    -3.55078    -0.04765    -0.00306    30.58540
  largest force 29.7 meV/Å
point 4
DAV:  13    -0.356708760941E+03   -0.11918E-05   -0.95973E-06  5040   0.293E-02
   1 F= -.35670876E+03 E0= -.35670876E+03  d E =-.522003E-44
  in kB      -3.25257    -3.28820    -3.30103    -0.04862     0.03196    30.56279
  largest force 48.0 meV/Å
point 5
DAV:  12    -0.356708393898E+03   -0.14327E-05   -0.30930E-06  3712   0.299E-02
   1 F= -.35670839E+03 E0= -.35670839E+03  d E =-.206005E-41
  in kB      -2.74138    -2.75716    -2.79123    -0.12510     0.05762    30.58968
  largest force 40.1 meV/Å
point 6
DAV:  10    -0.356708719800E+03   -0.64673E-06   -0.12757E-05  4872   0.354E-02
   1 F= -.35670872E+03 E0= -.35670872E+03  d E =-.811380E-40
  in kB      -2.94881    -2.94200    -2.95993    -0.06610     0.05688    30.52028
  largest force 8.8 meV/Å
```

The last point's cell, positions and forces are:

```
  volume of cell :      420.68
      direct lattice vectors                 reciprocal lattice vectors
     5.346670239 -0.067483031 -0.000695917     0.187138158  0.008203565  0.017847305
    -0.390823863  8.965228663 -0.022904266     0.001415474  0.111711773  0.042279828
    -0.692826235 -3.317886291  8.789714887     0.000018505  0.000291748  0.113880919

 POSITION                                       TOTAL-FORCE (eV/Angst)
 -----------------------------------------------------------------------------------
      4.11695     -1.09901      4.65880         0.002707     -0.002676     -0.007962
      3.95095      1.31563      5.94681        -0.002226      0.001089      0.001103
      1.59924      0.32455      0.30156        -0.000206      0.001262      0.000046
      4.76713     -1.75746      6.33982        -0.000078      0.003431      0.001041
      2.14375     -1.17135      4.73574        -0.000272      0.001659      0.001738
      2.03948     -2.28619      7.61379         0.001668     -0.000527     -0.000020
      0.18094     -0.02717      8.30684         0.000671     -0.001126      0.000571
      0.54939      0.96257      5.52921        -0.000933      0.002386      0.001432
      2.83539      0.31974      7.15547        -0.001785      0.000686     -0.000719
      2.49928      0.14033      1.96007        -0.000514     -0.001385      0.000638
      5.11165      0.70349      0.55811         0.000802      0.000019     -0.000804
     -0.28250     -0.35610      3.15401        -0.000837      0.000701      0.001421
      0.61247      2.27570      2.86274        -0.002385     -0.000007      0.001848
      3.57637      2.84808      1.20301         0.000281     -0.000331     -0.000123
      3.17146      1.67493      4.12528         0.001755      0.000982     -0.001241
      1.20370      2.12793      7.61039        -0.000705      0.000337     -0.000081
      3.91851      7.48795      1.10205        -0.000869      0.000641     -0.000455
      0.99881      5.85365      1.64133         0.001331      0.000404      0.000633
      3.66122      3.59449      7.15122         0.000283     -0.000754      0.000966
      3.10164      3.55529      4.86334         0.002549     -0.000393     -0.000945
      1.92360      4.96398      6.62181        -0.001343     -0.000433      0.000140
     -0.70086      5.36036      5.92968        -0.001986     -0.001978      0.001540
      0.48637      3.39549      4.96231         0.001944      0.001309     -0.002551
      4.36594      5.13528      3.19167         0.004678      0.007467      0.000628
      1.80152      5.71419      4.11445        -0.000473      0.000072     -0.002617
      1.61799      3.47806      1.45863        -0.001885      0.002114      0.001189
      1.18903     -0.70802      6.57193         0.002490     -0.002482      0.003510
      3.76095     -1.18513      8.11980        -0.002409     -0.002208      0.003253
      4.17748      1.23311      2.33806        -0.001799     -0.004808     -0.003556
      1.47488      0.50179      3.68849        -0.000455     -0.005451     -0.000624
 -----------------------------------------------------------------------------------
    total drift:                                0.021289      0.010951     -0.032063
```

The levels, in eV, are:

```
on the mesh  k = 0.0000 0.0000 0.0000  highest filled 4.8641  lowest empty 5.6375
on the mesh  k = 0.0000 0.3333 0.0000  highest filled 4.8031  lowest empty 5.4610
```

The gap is 5.4610 − 4.8641 = 0.5969 eV.

Step 3:

```
point 1
DAV:  33    -0.356310225812E+03    0.81896E-06   -0.24975E-06  3368   0.421E-02
   1 F= -.35631023E+03 E0= -.35631023E+03  d E =-.407253E-26
  in kB      -6.05283    -6.21484    -5.56338    -0.39403     0.33921    44.98440
  largest force 100.3 meV/Å
point 2
DAV:  15    -0.356307395582E+03    0.11091E-05   -0.68609E-06  4296   0.301E-02
   1 F= -.35630740E+03 E0= -.35630740E+03  d E =-.219834E-30
  in kB      -0.54618    -0.70004    -1.12110    -0.00285    -0.42690    45.36327
  largest force 107.6 meV/Å
point 3
DAV:  13    -0.356310571197E+03   -0.81622E-06   -0.99805E-06  4800   0.373E-02
   1 F= -.35631057E+03 E0= -.35631057E+03  d E =-.137502E-34
  in kB      -1.71872    -1.75448    -1.86392    -0.06068    -0.06118    45.18581
  largest force 46.6 meV/Å
point 4
DAV:  13    -0.356311778105E+03   -0.28602E-07   -0.64300E-06  4192   0.268E-02
   1 F= -.35631178E+03 E0= -.35631178E+03  d E =-.218260E-31
  in kB      -3.88300    -3.79038    -3.67983    -0.16996     0.14086    45.15545
  largest force 18.1 meV/Å
point 5
DAV:  10    -0.356311905513E+03   -0.14815E-05   -0.56488E-06  4360   0.278E-02
   1 F= -.35631191E+03 E0= -.35631191E+03  d E =-.326751E-30
  in kB      -3.72913    -3.68947    -3.68203    -0.08386     0.07223    45.08940
  largest force 14.9 meV/Å
point 6
DAV:  11    -0.356311982824E+03   -0.12920E-05   -0.87354E-06  5136   0.361E-02
   1 F= -.35631198E+03 E0= -.35631198E+03  d E =-.521107E-30
  in kB      -3.06924    -3.12716    -3.15207    -0.06310     0.00229    45.02196
  largest force 25.5 meV/Å
point 7
DAV:  12    -0.356311915516E+03    0.43187E-06   -0.50497E-06  3992   0.242E-02
   1 F= -.35631192E+03 E0= -.35631192E+03  d E =-.274183E-28
  in kB      -3.30709    -3.29219    -3.30835    -0.09397     0.03019    45.05896
  largest force 8.7 meV/Å
```

The last point's cell, positions and forces are:

```
  volume of cell :      419.70
      direct lattice vectors                 reciprocal lattice vectors
     5.337551546 -0.110822856 -0.000552853     0.187557197  0.009764895  0.025388140
    -0.461572677  8.976116867 -0.042522403     0.002324215  0.111728246  0.042636409
    -1.015774482 -3.331486832  8.785497459     0.000023052  0.000541387  0.114031908

 POSITION                                       TOTAL-FORCE (eV/Angst)
 -----------------------------------------------------------------------------------
      3.92171     -1.08833      4.65022        -0.000422      0.000509     -0.002358
      3.71343      1.28903      5.96888         0.001220     -0.001610     -0.000096
      1.54255      0.31089      0.26638        -0.000125     -0.002837     -0.000412
      4.49212     -1.81323      6.33100         0.000105      0.000365      0.001122
      1.94740     -1.19503      4.74237         0.000796      0.000708      0.000383
      1.74626     -2.32543      7.59436        -0.000033      0.000197      0.000336
     -0.09748     -0.05874      8.30598         0.000502     -0.000083      0.000881
      0.33239      0.94092      5.51210        -0.000156     -0.000646      0.000205
      2.57179      0.29149      7.15642         0.000781      0.000565     -0.000122
      2.37187      0.11771      1.95273        -0.000046      0.000281     -0.000096
      5.05429      0.66424      0.57260        -0.000375     -0.000201      0.000534
      4.90970     -0.47877      3.13848        -0.000130      0.000190      0.000030
      0.50070      2.26580      2.87115         0.000643      0.000218      0.000289
      3.51823      2.82197      1.19932         0.001318      0.000554      0.000433
      3.02451      1.63342      4.12386         0.000283     -0.000141      0.000565
      0.94865      2.08301      7.61163        -0.000177     -0.000118      0.000821
      3.80371      7.46391      1.07505        -0.000788      0.000748     -0.000325
      0.81939      5.82567      1.62470        -0.000030      0.000568      0.000383
      3.37301      3.57707      7.13972         0.000605      0.000551      0.000588
      2.85924      3.52248      4.82896        -0.000111      0.000009      0.000283
      1.63467      4.93601      6.60464         0.000004     -0.000150      0.000598
     -0.97995      5.36678      5.87512         0.000398      0.000854      0.000162
      0.23833      3.38538      4.94388         0.000969      0.000558     -0.001454
      4.13256      5.07141      3.14199        -0.001521     -0.006591     -0.005464
      1.56233      5.70342      4.10630        -0.003007     -0.001352      0.000199
      1.56781      3.47332      1.50152         0.000296      0.000222      0.000358
      0.92573     -0.73169      6.56125        -0.001359      0.002218      0.000467
      3.46365     -1.22941      8.11284         0.000299      0.002006      0.000770
      4.05338      1.19411      2.32749        -0.000704      0.000649      0.000251
      1.32919      0.47989      3.68078         0.000767      0.001759      0.000672
 -----------------------------------------------------------------------------------
    total drift:                               -0.021488     -0.002402      0.006302
```

The levels, in eV, are:

```
on the mesh  k = 0.0000 0.0000 0.0000  highest filled 4.9370  lowest empty 5.6329
on the mesh  k = 0.0000 0.3333 0.0000  highest filled 4.8618  lowest empty 5.4510
```

The gap is 5.4510 − 4.9370 = 0.5140 eV.

Step 4:

```
point 1
DAV:  16    -0.355769325455E+03    0.19653E-06   -0.60630E-06  4552   0.309E-02
   1 F= -.35576933E+03 E0= -.35576933E+03  d E =-.547954E-20
  in kB      -3.57412    -3.53922    -2.74444    -0.29798     0.34322    57.31421
  largest force 66.4 meV/Å
point 2
DAV:  16    -0.355775386206E+03   -0.64075E-06   -0.73470E-06  4504   0.260E-02
   1 F= -.35577539E+03 E0= -.35577539E+03  d E =-.733314E-14
  in kB      -3.06110    -3.46466    -2.85289    -0.38658     0.20937    57.68736
  largest force 63.4 meV/Å
point 3
DAV:  17    -0.355771927236E+03   -0.98834E-06   -0.13694E-05  4888   0.266E-02
   1 F= -.35577193E+03 E0= -.35577193E+03  d E =-.284214E-23
  in kB      -2.64509    -3.18255    -3.29376    -0.44969     0.08531    57.19941
  largest force 82.3 meV/Å
point 4
DAV:  16    -0.355777012065E+03   -0.47059E-06   -0.97518E-06  5224   0.350E-02
   1 F= -.35577701E+03 E0= -.35577701E+03  d E =-.104375E-22
  in kB      -3.42094    -3.18918    -3.40614    -0.12039     0.15223    57.39784
  largest force 42.6 meV/Å
point 5
DAV:  15    -0.355776832157E+03   -0.31505E-08   -0.33229E-06  3464   0.298E-02
   1 F= -.35577683E+03 E0= -.35577683E+03  d E =-.684884E-23
  in kB      -3.37915    -3.08648    -3.44812     0.00152     0.07681    57.20992
  largest force 23.1 meV/Å
point 6
DAV:  11    -0.355776885652E+03    0.47898E-06   -0.87871E-06  5056   0.354E-02
   1 F= -.35577689E+03 E0= -.35577689E+03  d E =-.673604E-24
  in kB      -3.30176    -3.30843    -3.34335    -0.01876     0.04950    57.21269
  largest force 29.6 meV/Å
point 7
DAV:  12    -0.355777130385E+03    0.11250E-05   -0.80825E-06  4552   0.386E-02
   1 F= -.35577713E+03 E0= -.35577713E+03  d E =-.134480E-25
  in kB      -3.38719    -3.44966    -3.39710    -0.06123     0.04417    57.15204
  largest force 8.2 meV/Å
```

The last point's cell, positions and forces are:

```
  volume of cell :      418.53
      direct lattice vectors                 reciprocal lattice vectors
     5.327791664 -0.170193389  0.000004852     0.188076483  0.011942168  0.033112544
    -0.557565697  9.020200416 -0.086243763     0.003561711  0.111498243  0.043488512
    -1.327839056 -3.373847456  8.758806087     0.000034966  0.001097863  0.114599004

 POSITION                                       TOTAL-FORCE (eV/Angst)
 -----------------------------------------------------------------------------------
      3.71787     -1.10135      4.63205        -0.000558     -0.000866      0.001786
      3.47891      1.24364      5.96895        -0.002109      0.002324      0.001154
      1.49842      0.31357      0.22722        -0.002742     -0.000999      0.001333
      4.22784     -1.90385      6.30084        -0.000677      0.000478      0.001090
      1.74932     -1.23423      4.73326        -0.000486     -0.002703     -0.001897
      1.46467     -2.38861      7.54716         0.001390     -0.001581     -0.001336
     -0.35631     -0.11468      8.30210        -0.001015      0.000209     -0.000669
      0.12262      0.90990      5.49261        -0.000319     -0.000054      0.001661
      2.32807      0.23789      7.14251         0.000721     -0.000372     -0.000222
      2.23923      0.07495      1.93871         0.001286      0.003049     -0.002130
      4.99788      0.60489      0.57654         0.001214     -0.001262     -0.002924
      4.74889     -0.55639      3.11915         0.001164     -0.000259      0.000893
      0.38643      2.24591      2.87380         0.000804     -0.001140     -0.001090
      3.45867      2.76804      1.18345         0.001425      0.000772      0.004048
      2.87663      1.57923      4.11240        -0.000188      0.002345     -0.000192
      0.71928      2.01375      7.59746        -0.000779     -0.003065     -0.002177
      3.71696      7.45935      1.00102        -0.001138      0.002801      0.001071
      0.57643      5.80251      1.57657         0.001040      0.002153     -0.000019
      3.06315      3.55942      7.06593        -0.002143      0.000305      0.000030
      2.58523      3.49600      4.73949         0.001384     -0.000397      0.001668
      1.33631      4.91997      6.54798         0.002220      0.001158      0.000840
     -1.25200      5.39198      5.77253         0.000920      0.001830     -0.000228
     -0.03988      3.36781      4.89616         0.000589      0.000182     -0.003906
      3.83908      4.98059      3.02805        -0.001130     -0.002700     -0.003532
      1.24271      5.70669      4.06417         0.006619      0.004744      0.001266
      1.53034      3.48894      1.56800         0.002527     -0.001221      0.000331
      0.67269     -0.76938      6.54000        -0.000985     -0.001682      0.000700
      3.18211     -1.30528      8.09086        -0.004545     -0.000075      0.002184
      3.92706      1.13078      2.30444        -0.001391     -0.002425     -0.000652
      1.18094      0.44682      3.66326        -0.003099     -0.001548      0.000919
 -----------------------------------------------------------------------------------
    total drift:                                0.006872      0.012194     -0.007529
```

The levels, in eV, are:

```
on the mesh  k = 0.0000 0.0000 0.0000  highest filled 4.9577  lowest empty 5.6312
on the mesh  k = 0.0000 0.3333 0.0000  highest filled 4.8573  lowest empty 5.4367
```

The gap is 5.4367 − 4.9577 = 0.4790 eV.

Step 5:

```
point 1
DAV:  19    -0.355115609870E+03   -0.91968E-07   -0.10193E-06  3272   0.220E-02
   1 F= -.35511561E+03 E0= -.35511561E+03  d E =-.122700E-13
  in kB      -3.51038    -3.19612    -2.87919    -0.59575     0.02964    68.42771
  largest force 73.8 meV/Å
point 2
DAV:  15    -0.355121313839E+03   -0.64651E-06   -0.74129E-06  4624   0.310E-02
   1 F= -.35512131E+03 E0= -.35512131E+03  d E =-.321260E-22
  in kB      -2.90251    -3.19837    -3.20489    -0.24603    -0.10948    68.64924
  largest force 37.1 meV/Å
point 3
DAV:  13    -0.355121888381E+03   -0.38799E-06   -0.38436E-06  3960   0.229E-02
   1 F= -.35512189E+03 E0= -.35512189E+03  d E =-.653983E-23
  in kB      -3.20978    -3.21112    -3.52279    -0.17865    -0.05089    68.09341
  largest force 13.7 meV/Å
point 4
DAV:  11    -0.355122105550E+03    0.11092E-05   -0.29909E-06  3824   0.330E-02
   1 F= -.35512211E+03 E0= -.35512211E+03  d E =-.662222E-20
  in kB      -3.25463    -3.19667    -3.36641    -0.09415     0.00729    67.99948
  largest force 10.8 meV/Å
point 5
DAV:  12    -0.355122128791E+03   -0.10925E-05   -0.38497E-06  3704   0.255E-02
   1 F= -.35512213E+03 E0= -.35512213E+03  d E =-.933537E-19
  in kB      -3.43068    -3.39570    -3.39009    -0.08380     0.03705    68.02257
  largest force 41.7 meV/Å
point 6
DAV:  12    -0.355122166579E+03   -0.88133E-06   -0.71192E-06  4328   0.252E-02
   1 F= -.35512217E+03 E0= -.35512217E+03  d E =-.193044E-18
  in kB      -3.37941    -3.37394    -3.43661    -0.10202     0.00848    67.98592
  largest force 30.9 meV/Å
point 7
DAV:  10    -0.355122167537E+03   -0.32162E-06   -0.10562E-05  4712   0.419E-02
   1 F= -.35512217E+03 E0= -.35512217E+03  d E =-.486486E-18
  in kB      -3.60593    -3.66093    -3.58265    -0.12957     0.04528    67.97258
  largest force 44.9 meV/Å
point 8
DAV:   9    -0.355122125901E+03   -0.10169E-05   -0.74403E-06  4248   0.334E-02
   1 F= -.35512213E+03 E0= -.35512213E+03  d E =-.711466E-18
  in kB      -3.35175    -3.40087    -3.36885    -0.11898     0.02391    67.98375
  largest force 30.9 meV/Å
point 9
DAV:  11    -0.355122072094E+03   -0.39543E-06   -0.81329E-06  4552   0.370E-02
   1 F= -.35512207E+03 E0= -.35512207E+03  d E =-.144081E-17
  in kB      -3.44592    -3.46503    -3.52216    -0.09765     0.01218    67.99913
  largest force 6.0 meV/Å
```

The last point's cell, positions and forces are:

```
  volume of cell :      417.88
      direct lattice vectors                 reciprocal lattice vectors
     5.317141345 -0.253289642  0.001124004     0.188777816  0.015019503  0.040885513
    -0.691413633  9.074857056 -0.141279475     0.005292071  0.111290337  0.044485501
    -1.622208187 -3.418872891  8.746048625     0.000061225  0.001795800  0.115050690

 POSITION                                       TOTAL-FORCE (eV/Angst)
 -----------------------------------------------------------------------------------
      3.51945     -1.01449      4.67009         0.002689     -0.000879     -0.002298
      3.21610      1.21156      5.98918         0.001188      0.003374      0.002142
      1.43603      0.29339      0.17719         0.000886     -0.001598     -0.002236
      3.94909     -2.02371      6.27724        -0.001052      0.001765      0.000036
      1.54774     -1.27370      4.72761         0.000838      0.002151      0.000864
      1.17317     -2.47278      7.49988        -0.000702      0.003697      0.001699
     -0.62536     -0.17801      8.30526         0.000219      0.000382      0.001182
     -0.12534      0.84918      5.47835        -0.000589      0.000417      0.000007
      2.07535      0.16471      7.13688        -0.000386      0.001007     -0.000460
      2.06291      0.03086      1.92182        -0.000501     -0.000453     -0.000548
      4.91947      0.51526      0.56545         0.000176     -0.000401     -0.000079
      4.56191     -0.66489      3.09557        -0.001532     -0.001415      0.001154
      0.24504      2.21603      2.88142        -0.000353     -0.000676     -0.000266
      3.38216      2.67819      1.15348        -0.000039     -0.001115     -0.000731
      2.71511      1.50367      4.10364         0.000102     -0.002886     -0.000939
      0.46538      1.92416      7.60076        -0.000772      0.000763      0.000134
      3.70532      7.40825      0.92084        -0.001551     -0.001683      0.000060
      0.38368      5.76947      1.52395         0.003159      0.000571     -0.001392
      2.72586      3.51831      6.99021         0.001166     -0.000975     -0.001119
      2.32196      3.45030      4.62931         0.002190      0.001938     -0.000795
      1.02123      4.89776      6.49352         0.001377     -0.000710     -0.001155
     -1.55755      5.42077      5.69218        -0.000114     -0.000929     -0.001231
     -0.31340      3.37499      4.82843        -0.002270      0.000076      0.002591
      3.61928      4.92112      2.95420        -0.002220     -0.004595     -0.003251
      0.98195      5.72547      4.02082        -0.000264     -0.002763     -0.000844
      1.47183      3.47024      1.62101         0.000644      0.002515      0.002208
      0.41247     -0.82489      6.52394        -0.001844     -0.000294      0.002693
      2.88834     -1.40408      8.08236         0.000687     -0.000258      0.001728
      3.77814      1.03091      2.26519         0.000252      0.000503     -0.001249
      1.00762      0.40568      3.65003        -0.001385      0.002473      0.002094
 -----------------------------------------------------------------------------------
    total drift:                                0.006996     -0.003048      0.009709
```

The levels, in eV, are:

```
on the mesh  k = 0.0000 0.0000 0.0000  highest filled 4.9679  lowest empty 5.6297
on the mesh  k = 0.0000 0.3333 0.0000  highest filled 4.8487  lowest empty 5.4215
```

The gap is 5.4215 − 4.9679 = 0.4536 eV.

Step 6:

```
point 1
DAV:  19    -0.354278793900E+03   -0.72489E-06   -0.77562E-06  4720   0.236E-02
   1 F= -.35427879E+03 E0= -.35427879E+03  d E =-.133870E-18
  in kB       0.69416    -2.06920    -2.85903    -3.83155     0.10547    93.76669
  largest force 538.5 meV/Å
point 2
DAV:  15    -0.354356064707E+03   -0.10552E-05   -0.92468E-06  4672   0.324E-02
   1 F= -.35435606E+03 E0= -.35435606E+03  d E =-.164634E-15
  in kB      -1.62077    -1.65685    -1.05658    -1.07490    -1.10415    78.81866
  largest force 123.1 meV/Å
point 3
DAV:  14    -0.354363927793E+03    0.14845E-05   -0.94392E-06  4808   0.381E-02
   1 F= -.35436393E+03 E0= -.35436393E+03  d E =-.334743E-18
  in kB      -4.01022    -2.94077    -3.86683    -0.68213    -1.36561    76.67588
  largest force 93.9 meV/Å
point 4
DAV:  15    -0.354376367142E+03    0.11122E-05   -0.22041E-06  3648   0.256E-02
   1 F= -.35437637E+03 E0= -.35437637E+03  d E =-.303979E-16
  in kB      -4.21217    -4.24302    -4.78948    -0.89354    -1.20525    75.63634
  largest force 140.8 meV/Å
point 5
DAV:  15    -0.354388896850E+03    0.28755E-06   -0.70927E-06  4456   0.262E-02
   1 F= -.35438890E+03 E0= -.35438890E+03  d E =-.106671E-14
  in kB      -3.62887    -4.41313    -4.58546    -0.51692    -0.88808    73.82849
  largest force 108.6 meV/Å
point 6
DAV:  16    -0.354403216236E+03    0.93384E-06   -0.10242E-06  3264   0.221E-02
   1 F= -.35440322E+03 E0= -.35440322E+03  d E =-.561550E-13
  in kB      -3.29099    -4.11116    -4.53939    -0.44773    -1.07523    72.18409
  largest force 105.3 meV/Å
point 7
DAV:  17    -0.354412435039E+03    0.14424E-05   -0.77540E-07  3288   0.196E-02
   1 F= -.35441244E+03 E0= -.35441244E+03  d E =-.182774E-18
  in kB      -2.65971    -2.10074    -3.14111    -0.60420    -1.43976    70.45644
  largest force 97.7 meV/Å
point 8
DAV:  15    -0.354407480505E+03    0.15074E-06   -0.40122E-06  4152   0.231E-02
   1 F= -.35440748E+03 E0= -.35440748E+03  d E =-.716172E-22
  in kB      -3.01666    -3.73751    -4.08523     0.26993    -0.90526    69.24280
  largest force 214.5 meV/Å
point 9
DAV:  16    -0.354415509500E+03    0.13861E-05   -0.91380E-07  3304   0.180E-02
   1 F= -.35441551E+03 E0= -.35441551E+03  d E =-.649584E-21
  in kB      -3.67753    -3.70671    -3.62940    -0.90765    -0.91739    70.46074
  largest force 101.9 meV/Å
point 10
DAV:  14    -0.354422577867E+03    0.71899E-06   -0.30925E-06  3720   0.289E-02
   1 F= -.35442258E+03 E0= -.35442258E+03  d E =-.813753E-22
  in kB      -3.37228    -3.46597    -3.43756    -0.57264    -1.01112    70.22168
  largest force 47.8 meV/Å
point 11
DAV:  17    -0.354427050440E+03    0.44062E-06   -0.59126E-06  4336   0.220E-02
   1 F= -.35442705E+03 E0= -.35442705E+03  d E =-.970018E-12
  in kB      -3.34770    -3.24927    -3.27589    -0.39389    -0.86433    70.08374
  largest force 63.5 meV/Å
point 12
DAV:  15    -0.354430496433E+03   -0.12756E-05   -0.67767E-06  4288   0.271E-02
   1 F= -.35443050E+03 E0= -.35443050E+03  d E =-.210531E-13
  in kB      -3.54387    -3.36759    -2.94554    -0.63631    -0.96349    70.79358
  largest force 57.7 meV/Å
point 13
DAV:  15    -0.354432391042E+03   -0.52559E-06   -0.80204E-06  4896   0.263E-02
   1 F= -.35443239E+03 E0= -.35443239E+03  d E =-.618772E-17
  in kB      -3.59153    -3.97297    -3.13431    -0.70895    -0.86938    70.97523
  largest force 64.4 meV/Å
point 14
DAV:  17    -0.354432666782E+03    0.22086E-06   -0.54803E-06  4120   0.220E-02
   1 F= -.35443267E+03 E0= -.35443267E+03  d E =-.990458E-21
  in kB      -3.86947    -4.73190    -4.06417    -0.73000    -0.90208    71.38990
  largest force 92.9 meV/Å
point 15
DAV:  14    -0.354435766887E+03   -0.10498E-05   -0.12568E-05  4736   0.339E-02
   1 F= -.35443577E+03 E0= -.35443577E+03  d E =-.106852E-17
  in kB      -3.41158    -3.66259    -3.54197    -0.54301    -0.86460    70.86494
  largest force 55.9 meV/Å
point 16
DAV:  17    -0.354435887224E+03    0.14895E-05   -0.21978E-06  3576   0.245E-02
   1 F= -.35443589E+03 E0= -.35443589E+03  d E =-.584763E-19
  in kB      -2.76614    -3.40793    -2.90459    -0.56572    -0.30509    70.63867
  largest force 74.1 meV/Å
point 17
DAV:  13    -0.354438233427E+03    0.59106E-07   -0.47810E-06  4080   0.257E-02
   1 F= -.35443823E+03 E0= -.35443823E+03  d E =-.160692E-19
  in kB      -3.01737    -2.89412    -3.11377    -0.76728    -0.74549    70.95203
  largest force 21.2 meV/Å
point 18
DAV:  13    -0.354438169501E+03    0.99757E-07   -0.34663E-06  3904   0.243E-02
   1 F= -.35443817E+03 E0= -.35443817E+03  d E =-.193698E-17
  in kB      -3.43193    -3.49362    -3.62431    -0.65754    -0.76418    70.88486
  largest force 19.6 meV/Å
```

The last point's cell, positions and forces are:

```
  volume of cell :      422.73
      direct lattice vectors                 reciprocal lattice vectors
     5.310771849 -0.368677361  0.005244965     0.189592967  0.019372307  0.049025899
    -0.872329127  9.273465073 -0.290885973     0.007591177  0.110015799  0.046773201
    -1.897025874 -3.591422096  8.755309033     0.000138631  0.003643555  0.115741035

 POSITION                                       TOTAL-FORCE (eV/Angst)
 -----------------------------------------------------------------------------------
      3.31413     -1.16138      4.60589        -0.010737     -0.000813     -0.001391
      2.99424      1.06085      5.97362         0.000644      0.002109      0.008766
      1.55258      0.81642      0.21626        -0.006741      0.010223     -0.008694
      3.66893     -2.25293      6.22373        -0.002236     -0.000895     -0.000321
      1.32364     -1.37838      4.69484         0.001736     -0.000515      0.002750
      0.88268     -2.64595      7.38622         0.005786     -0.003718      0.000249
     -0.89469     -0.35641      8.29949        -0.001074      0.005929     -0.000075
     -0.36884      0.73057      5.45317        -0.001177     -0.000857     -0.003711
      1.82397      0.00201      7.14138        -0.003641     -0.000596      0.000066
      1.83565     -0.09184      1.90179        -0.011899     -0.006191     -0.003490
      4.89955      0.48007      0.50968         0.000359     -0.012220      0.006703
      4.40152     -0.87317      3.01128         0.006050     -0.003891     -0.006989
      0.04542      2.15590      2.89937        -0.000137     -0.000611      0.001418
      3.10789      2.38071      1.04809        -0.000087     -0.000879      0.001063
      2.55652      1.38587      4.05998         0.000111     -0.000952      0.000402
      0.34497      1.74013      7.80101         0.002283      0.000790     -0.003015
     -0.83053      7.99588      0.71780         0.003098      0.019340      0.001430
     -0.09205      5.57452      1.39987         0.006788     -0.002257     -0.007424
      2.29110      3.44246      6.80450        -0.002603      0.003677     -0.008849
      2.00566      3.38884      4.48284        -0.003056      0.006593     -0.000592
      0.65757      4.88980      6.39011        -0.000299     -0.002214     -0.002520
     -1.89972      5.48333      5.61783        -0.000578     -0.000814     -0.005041
     -0.66983      3.41378      4.69752         0.009471      0.000769     -0.000894
      3.19918      5.05490      2.91089        -0.011384     -0.015434      0.004066
      0.54264      5.78398      3.91081        -0.006806     -0.007525      0.000228
      1.35186      3.43784      1.68155         0.013376      0.006080      0.010263
      0.14364     -0.93988      6.47959        -0.005148      0.001854      0.010315
      2.58238     -1.61831      8.04302         0.005513     -0.002039      0.001770
      3.62214      0.81045      2.18984         0.011228      0.002561      0.002609
      0.82113      0.34880      3.66354         0.001160      0.002497      0.000910
 -----------------------------------------------------------------------------------
    total drift:                                0.039707     -0.007179      0.023341
```

The levels, in eV, are:

```
on the mesh  k = 0.0000 0.0000 0.0000  highest filled 4.7555  lowest empty 5.5510
on the mesh  k = 0.0000 0.3333 0.0000  highest filled 4.6136  lowest empty 5.2885
```

The gap is 5.2885 − 4.7555 = 0.5330 eV.

Step 7:

```
point 1
DAV:  26    -0.353557493686E+03   -0.40153E-06   -0.11549E-05  4832   0.260E-02
   1 F= -.35355749E+03 E0= -.35355749E+03  d E =-.149984E-31
  in kB       2.06736    -0.95466    -1.29115    -4.66489    -0.38774    95.99824
  largest force 484.5 meV/Å
point 2
DAV:  16    -0.353634213942E+03   -0.10822E-06   -0.14611E-05  5616   0.434E-02
   1 F= -.35363421E+03 E0= -.35363421E+03  d E =-.122567E-29
  in kB      -2.91862    -2.94906    -1.84191     0.34491    -0.20033    79.68179
  largest force 129.6 meV/Å
point 3
DAV:  16    -0.353637856336E+03    0.94579E-06   -0.51077E-06  4224   0.292E-02
   1 F= -.35363786E+03 E0= -.35363786E+03  d E =-.328074E-23
  in kB      -3.57042    -1.84629    -3.01441    -0.51360    -0.72674    79.99198
  largest force 102.4 meV/Å
point 4
DAV:  13    -0.353644890208E+03    0.14225E-06   -0.95335E-06  4728   0.382E-02
   1 F= -.35364489E+03 E0= -.35364489E+03  d E =-.347587E-22
  in kB      -3.54843    -3.71326    -3.58405    -0.27714    -0.42045    80.38554
  largest force 39.9 meV/Å
point 5
DAV:  15    -0.353647037925E+03   -0.46000E-06   -0.89666E-06  5016   0.260E-02
   1 F= -.35364704E+03 E0= -.35364704E+03  d E =-.104363E-23
  in kB      -2.64811    -4.13434    -2.94587     0.47438     0.37058    79.05460
  largest force 113.0 meV/Å
point 6
DAV:  14    -0.353655642797E+03   -0.31882E-06   -0.10329E-05  4808   0.309E-02
   1 F= -.35365564E+03 E0= -.35365564E+03  d E =-.284801E-22
  in kB      -2.56632    -4.55073    -2.95696     0.35613     0.50969    77.66257
  largest force 106.1 meV/Å
point 7
DAV:  16    -0.353677691208E+03   -0.41956E-06   -0.87201E-06  4744   0.356E-02
   1 F= -.35367769E+03 E0= -.35367769E+03  d E =-.146493E-17
  in kB      -2.56912    -4.51035    -2.66032    -0.16226     0.19195    73.97909
  largest force 100.7 meV/Å
point 8
DAV:  16    -0.353701632519E+03   -0.68827E-07   -0.23771E-06  3744   0.282E-02
   1 F= -.35370163E+03 E0= -.35370163E+03  d E =-.526232E-19
  in kB      -2.25551    -4.38994    -2.15778    -0.48638    -0.04323    70.09628
  largest force 192.1 meV/Å
point 9
DAV:  15    -0.353727452507E+03    0.46068E-06   -0.12681E-05  4912   0.323E-02
   1 F= -.35372745E+03 E0= -.35372745E+03  d E =-.456814E-15
  in kB      -2.43307    -1.93563    -1.05680    -0.08227    -1.24461    66.19250
  largest force 253.0 meV/Å
point 10
DAV:  16    -0.353733198230E+03    0.76227E-07   -0.67643E-06  4360   0.282E-02
   1 F= -.35373320E+03 E0= -.35373320E+03  d E =-.216575E-20
  in kB      -0.58665    -4.40742    -0.57422    -1.42808     0.28456    59.28503
  largest force 901.7 meV/Å
point 11
DAV:  16    -0.353751255587E+03   -0.86446E-07   -0.31572E-06  4016   0.248E-02
   1 F= -.35375126E+03 E0= -.35375126E+03  d E =-.710676E-12
  in kB      -2.76292    -4.52995    -0.95329     0.78421     0.95193    64.56740
  largest force 286.2 meV/Å
point 12
DAV:  15    -0.353782740987E+03   -0.24219E-06   -0.80861E-06  4456   0.256E-02
   1 F= -.35378274E+03 E0= -.35378274E+03  d E =-.355289E-12
  in kB      -2.51288    -5.81758    -2.06063     0.80247     0.93023    62.86743
  largest force 315.2 meV/Å
point 13
DAV:  16    -0.353833505434E+03   -0.79301E-06   -0.57918E-06  4368   0.247E-02
   1 F= -.35383351E+03 E0= -.35383351E+03  d E =-.146972E-11
  in kB      -1.57607    -6.67795    -2.87786     1.16124     0.38286    60.35162
  largest force 387.0 meV/Å
point 14
DAV:  17    -0.353906092321E+03    0.15774E-06   -0.64777E-06  4344   0.324E-02
   1 F= -.35390609E+03 E0= -.35390609E+03  d E =-.637394E-23
  in kB      -0.51337    -5.52135    -2.04648     3.19191    -0.21958    57.11950
  largest force 535.4 meV/Å
point 15
DAV:  21    -0.353933883105E+03    0.34683E-06   -0.18110E-06  3360   0.262E-02
   1 F= -.35393388E+03 E0= -.35393388E+03  d E =-.284893E-11
  in kB       1.02806     1.95555     1.34885     6.28766     0.39681    53.60037
  largest force 1113.3 meV/Å
point 16
DAV:  17    -0.353947936677E+03   -0.71141E-06   -0.12771E-05  5432   0.291E-02
   1 F= -.35394794E+03 E0= -.35394794E+03  d E =-.282648E-16
  in kB      -0.81180    -4.27198     0.82048     3.12688    -1.35355    56.25972
  largest force 795.1 meV/Å
point 17
DAV:  14    -0.354007865574E+03   -0.12008E-05   -0.10383E-05  4560   0.281E-02
   1 F= -.35400787E+03 E0= -.35400787E+03  d E =-.173805E-19
  in kB       0.00973    -4.48278     0.21975     3.40925     1.45904    50.60327
  largest force 249.1 meV/Å
point 18
DAV:  16    -0.354085746710E+03   -0.12220E-05   -0.45693E-06  4256   0.278E-02
   1 F= -.35408575E+03 E0= -.35408575E+03  d E =-.675680E-29
  in kB      -1.68320    -2.12002     0.81639     3.10441     0.45837    47.76402
  largest force 378.0 meV/Å
```

The last point's cell, positions and forces are:

```
  volume of cell :      438.17
      direct lattice vectors                 reciprocal lattice vectors
     5.418234427 -0.242654821  0.002561385     0.185226800  0.015414174  0.053915601
    -0.679311216  8.963813233 -0.228934427     0.005042862  0.113067009  0.044055736
    -2.373540901 -3.456433075  9.142464128     0.000074383  0.002826968  0.110467787

 POSITION                                       TOTAL-FORCE (eV/Angst)
 -----------------------------------------------------------------------------------
      3.18913     -1.23055      4.58649         0.011553     -0.090754     -0.019945
      2.91707      1.11860      6.27455         0.000830      0.004590     -0.002613
      1.91366      0.94968      0.26959         0.023712      0.034402     -0.012496
      3.65402     -2.08117      6.32121         0.067849     -0.008705     -0.097183
      1.10881     -1.36645      4.89579         0.001209      0.003058      0.022449
      0.74215     -2.40884      7.75289        -0.021394     -0.068309     -0.067648
     -1.15418     -0.08139      8.31667         0.058443      0.003722     -0.029857
     -0.58249      0.73283      5.49468        -0.037780      0.055430      0.014836
      1.66799      0.12737      7.33377         0.029143      0.000357     -0.006427
      1.75581     -0.04416      2.10515        -0.043610      0.021105      0.035405
     -0.12734      1.43040      0.58686         0.187617     -0.323388      0.055559
      4.33329     -0.68316      2.98986        -0.015391     -0.069387      0.048241
     -0.21297      2.15052      3.14424        -0.020145      0.048588     -0.048664
      2.76059      2.47404      1.35700        -0.123160      0.068705      0.054640
      2.32756      1.38138      4.36182        -0.011088     -0.013708     -0.007566
      0.59543      1.55307      8.71629        -0.007761      0.007792      0.021669
     -0.68414      7.96165      0.78648         0.005981      0.080553     -0.007377
     -0.39953      5.34487      1.64808        -0.046379      0.040503     -0.017555
      2.23903      3.56150      7.28557         0.021183      0.050385     -0.001137
      1.90358      3.31316      5.00176        -0.002646      0.045067      0.036283
      0.43390      4.74610      6.73264         0.044635     -0.005899      0.012781
     -1.90722      5.20489      5.83353         0.007666      0.003901     -0.007672
     -0.74150      3.10858      5.17930         0.030324     -0.005339      0.031353
      2.96492      4.70813      3.11106         0.053273      0.039938      0.067809
      0.42510      5.45750      4.16383         0.008043     -0.034804      0.014361
      0.79924      3.18027      1.51670         0.045924     -0.080023     -0.062065
     -0.02437     -0.77286      6.69422        -0.023137     -0.052193     -0.006483
      2.58985     -1.52490      7.96351        -0.065670      0.206322     -0.086507
      3.40707      1.06542      2.58447        -0.176263      0.062547      0.119805
      0.62377      0.32554      3.80179        -0.002960     -0.024454     -0.053994
 -----------------------------------------------------------------------------------
    total drift:                               -0.001120     -0.008697      0.003005
```

The levels, in eV, are:

```
on the mesh  k = 0.0000 0.0000 0.0000  highest filled 4.5403  lowest empty 5.1729
on the mesh  k = 0.0000 0.3333 0.0000  highest filled 4.4503  lowest empty 5.1291
```

The gap is 5.1291 − 4.5403 = 0.5888 eV.

The table follows the longest of each kind of bond that the unstrained crystal has, which are the contacts within 1.2 times an atom's nearest distance and under 1 Å longer than the sum of the covalent radii, or else under 1.1 times that sum, counting only a cation's distances to anions. Together, the steps are:

| strain (%) | stress (GPa) | energy (meV/atom) | volume (Å³/atom) | space group | gap on the mesh (eV) | longest Ag–O (Å) | longest Ag–S (Å) | longest Cu–O (Å) | longest Cu–S (Å) | longest In–O (Å) | longest In–S (Å) | longest Li–O (Å) | longest Na–O (Å) | longest Na–S (Å) | longest Sn–O (Å) |
| --- | --- | --- | --- | --- | --- | --- | --- | --- | --- | --- | --- | --- | --- | --- | --- |
| 0.00 | -0.002 | 0.00 | 14.082 | P1 | 0.734 | 2.504 | 2.570 | 2.023 | 2.345 | 2.170 | 2.632 | 2.056 | 2.532 | 2.924 | 2.161 |
| 3.99 | 1.534 | 2.70 | 14.058 | P1 | 0.672 | 2.500 | 2.584 | 2.022 | 2.350 | 2.167 | 2.617 | 2.037 | 2.507 | 2.945 | 2.154 |
| 7.98 | 3.052 | 10.75 | 14.023 | P1 | 0.597 | 2.499 | 2.598 | 2.021 | 2.356 | 2.165 | 2.604 | 2.034 | 2.567 | 2.988 | 2.188 |
| 11.96 | 4.506 | 23.97 | 13.990 | P1 | 0.514 | 2.511 | 2.611 | 2.023 | 2.368 | 2.162 | 2.593 | 2.061 | 2.634 | 3.052 | 2.224 |
| 15.91 | 5.715 | 41.80 | 13.951 | P1 | 0.479 | 2.534 | 2.607 | 2.038 | 2.376 | 2.160 | 2.577 | 2.090 | 2.746 | 3.135 | 2.241 |
| 19.83 | 6.800 | 63.63 | 13.929 | P1 | 0.454 | 2.615 | 2.594 | 2.054 | 2.396 | 2.160 | 2.568 | 2.131 | 3.011 | 3.195 | 2.240 |
| 23.72 | 7.089 | 86.43 | 14.091 | P1 | 0.533 | 2.804 | 2.524 | 2.120 | 2.340 | 2.198 | 2.598 | 2.132 | 3.946 | 3.324 | 2.269 |
| 28.30 | 4.776 | 98.18 | 14.606 | P1 | 0.589 | 2.402 | 2.551 | 2.079 | 2.383 | 2.388 | 2.650 | 2.163 | 4.000 | 3.970 | 3.403 |

At step 7 the atoms were still moving when the relaxation stopped, with a force of 378 meV/Å, so that row is no relaxed state. In the relaxed steps the other five stresses stay within 0.078 GPa of the unstrained cell's. The first step's rise in stress over its strain is 38.5 GPa, where the elastic tensor, calculated separately, gives 38.5 for a very small one. The work of a step is the mean of stress times volume at its two ends, times its logarithmic strain, summed over the components. Up to step 6 that comes to 87.9 meV per atom, against a rise in energy of 86.4.

The stress was at its highest in the last relaxed step, and the next step did not settle, so that stress, 7.09 GPa at a strain of 23.7%, is only a lower bound on this path's strength. By the last relaxed step a new bond has formed, Na–O, from 4.13 Å at rest to 2.33, so the structure is rearranging and not only stretching. A contact that was no bond at rest counts as a new one once it comes from beyond 1.25 to within 1.15 times its atom's nearest distance at rest, or from beyond 1.5 to within 1.2, if it is then under 1 Å longer than the sum of the covalent radii.

### All the loads

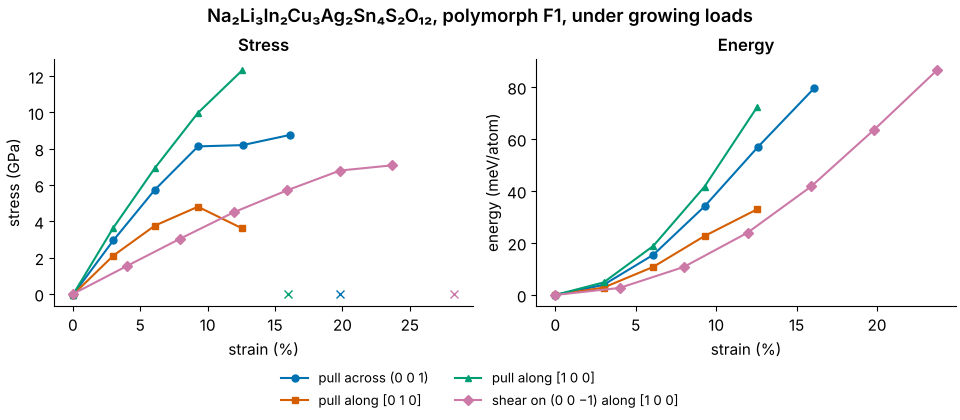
The stress (left) and the energy (right) of polymorph F1 along each load, with the other strains and the atoms relaxed at every step. A curve's peak, which lies near its highest point, is its ideal strength. A curve that ends without a peak gives only a lower bound on its strength. A cross at zero stress marks the strain of a further step, which isn't drawn since its atoms didn't settle.

In the pull across (0 0 1), step 4 stopped short of the limits, with a force of 36 meV/Å. In the pull across (0 0 1), step 5 stopped short of the limits, with a force of 24 meV/Å. In the pull across (0 0 1), the atoms were still moving when the last step stopped, with a force of 122 meV/Å. By then one Ag–O contact had come from 3.37 Å at rest to a bond's 2.41, so the structure may have been changing into another. In the pull along [1 0 0], the atoms were still moving when the last step stopped, with a force of 62 meV/Å. By then one In–O contact had come from 3.55 Å at rest to a bond's 2.25, so the structure may have been changing into another. In the shear on (0 0 −1) along [1 0 0], the atoms were still moving when the last step stopped, with a force of 378 meV/Å. By then the volume had changed by +3.7% in that step and one Na–O contact had come from 4.13 Å at rest to a bond's 2.28, so the structure may have been changing into another. These strengths are for a perfect crystal at 0 K, with its symmetry kept, and along these loads alone. The weakest direction may be another, and vibrations and flaws would lower them all. Their ranges come from the steps' size alone, and leave out the k-mesh and the functional's error.

## Vibrations at the zone centre, in DFT: polymorph F1 of Na2Li3In2Cu3Ag2Sn4S2O12

The state of this polymorph that was run is F1-1.

### The relaxed cell

Frequencies are curvatures of the energy at its minimum, and a low one moves a lot with a small error in the structure. So the cell and the atoms were relaxed again with the settings that give the forces: r²SCAN+rVV10 in our DFT code, with projector-augmented waves up to 500 eV and a mesh of 6×4×4 k-points through Γ. All the runs here are without spin polarisation or spin–orbit coupling. Our DFT code's steps follow, between which the energy can also shift slightly as the basis follows the cell. The aim was forces under 0.004 eV/Å and stresses under 0.01 GPa.

| Step | Energy above the lowest (meV/atom) | Largest force component (eV/Å) | Pressure (GPa) |
| --- | --- | --- | --- |
| 1 | 0.124 | 0.0641 | -0.169 |
| 2 | 0.042 | 0.0370 | -0.003 |
| 3 | 0.012 | 0.0177 | 0.048 |
| 4 | 0.004 | 0.0114 | 0.014 |
| 5 | 0.002 | 0.0053 | -0.005 |
| 6 | 0.001 | 0.0033 | -0.005 |
| 7 | 0.000 | 0.0033 | -0.002 |
| 8 | 0.005 | 0.0033 | -0.002 |

The volume went from 14.092 to 14.077 Å³ per atom. The total energy at rest is -2756.4598 eV per atom, which compares only with runs of the same build and settings. The space group is P1 and the point group 1. The gap on this mesh is 0.69 eV. The primitive cell that it returned, averaged over that symmetry, has these vectors, as rows in Å. They fix the Cartesian axes x, y and z of every tensor below:

```
 5.3613  -0.0020  -0.0009
-0.2825   8.9700   0.0054
-0.0324  -3.3004   8.7799
```

| Atom | Fractional coordinates in the primitive cell |
| --- | --- |
| Li1 | 0.85021 0.07484 0.53427 |
| Li2 | 0.84711 0.40114 0.67380 |
| Li3 | 0.31971 0.05438 0.04344 |
| O1 | 0.00238 0.07905 0.72267 |
| O2 | 0.48173 0.07199 0.53683 |
| O3 | 0.50098 0.07157 0.86907 |
| O4 | 0.16568 0.35048 0.94645 |
| O5 | 0.20462 0.34367 0.63369 |
| O6 | 0.65349 0.33939 0.81430 |
| O7 | 0.51798 0.10117 0.22465 |
| O8 | 0.97858 0.10609 0.05968 |
| O9 | 0.00738 0.09644 0.36259 |
| O10 | 0.17682 0.37358 0.32299 |
| O11 | 0.70603 0.37075 0.13776 |
| O12 | 0.66771 0.36759 0.46943 |
| Na1 | 0.35231 0.56321 0.86204 |
| Na2 | 0.81512 0.88604 0.12787 |
| S1 | 0.28729 0.72885 0.18703 |
| S2 | 0.82697 0.70497 0.81208 |
| Cu1 | 0.69904 0.60803 0.55550 |
| Cu2 | 0.51184 0.83892 0.75384 |
| Cu3 | 0.02561 0.85001 0.68326 |
| Ag1 | 0.21127 0.58834 0.56279 |
| Ag2 | 0.93662 0.72430 0.37144 |
| In1 | 0.46415 0.81426 0.46746 |
| In2 | 0.34533 0.44966 0.15809 |
| Sn1 | 0.33796 0.20130 0.75021 |
| Sn2 | 0.83227 0.21477 0.92505 |
| Sn3 | 0.83817 0.24163 0.26707 |
| Sn4 | 0.34216 0.21479 0.42135 |

### Displaced cells and force constants

Each atom that symmetry doesn't relate to an earlier one was moved by 0.015 Å, in as many directions as its site's symmetry needs, and in both senses unless symmetry turns one into the other. That takes 180 cells, where there would be 180 without symmetry. Our DFT code returned these energies in eV (at zero smearing) and forces along x, y and z in eV/Å, with the shifts in Å:

```
at rest; energy -82693.794539
Li1 -0.00026 0.00053 0.00060
Li2 -0.00068 0.00067 0.00078
Li3 -0.00022 -0.00060 -0.00023
O1 0.00101 -0.00082 -0.00110
O2 0.00028 -0.00121 -0.00004
O3 -0.00001 0.00074 0.00047
O4 0.00107 -0.00025 0.00075
O5 -0.00008 -0.00094 -0.00126
O6 -0.00086 -0.00223 -0.00012
O7 -0.00034 0.00123 0.00093
O8 -0.00013 0.00090 0.00019
O9 -0.00065 0.00041 -0.00013
O10 0.00000 -0.00084 -0.00026
O11 0.00035 -0.00082 0.00056
O12 0.00056 -0.00049 -0.00062
Na1 -0.00063 0.00055 -0.00035
Na2 0.00024 -0.00034 0.00018
S1 -0.00090 0.00053 -0.00030
S2 0.00333 0.00116 -0.00111
Cu1 0.00009 0.00076 -0.00146
Cu2 -0.00092 0.00006 0.00087
Cu3 -0.00084 -0.00253 -0.00085
Ag1 0.00067 0.00215 -0.00060
Ag2 -0.00189 -0.00006 0.00129
In1 -0.00049 -0.00062 0.00136
In2 0.00048 -0.00016 0.00031
Sn1 0.00117 0.00110 0.00048
Sn2 -0.00091 0.00094 -0.00062
Sn3 0.00150 -0.00077 -0.00058
Sn4 -0.00102 0.00098 0.00092

Li1 moved by 0.01500 -0.00001 0.00000; energy -82693.793985
Li1 -0.07319 -0.00908 0.00227
Li2 -0.00334 -0.00005 0.00049
Li3 0.00040 -0.00061 -0.00031
O1 0.01137 -0.00459 0.00942
O2 0.01723 -0.00138 -0.00002
O3 0.00029 0.00014 0.00181
O4 0.00021 -0.00118 -0.00022
O5 -0.00588 -0.00367 -0.00234
O6 -0.00064 -0.00143 0.00339
O7 0.00002 0.00248 -0.00073
O8 0.00019 0.00063 0.00057
O9 0.01355 0.00757 -0.01531
O10 -0.00104 -0.00254 0.00000
O11 0.00062 -0.00083 0.00065
O12 0.00120 0.00168 -0.00195
Na1 -0.00040 0.00065 -0.00017
Na2 -0.00047 -0.00059 0.00015
S1 -0.00064 0.00031 -0.00100
S2 0.00375 0.00138 -0.00087
Cu1 -0.00013 0.00097 -0.00200
Cu2 -0.00109 0.00015 0.00116
Cu3 -0.00083 -0.00542 -0.00107
Ag1 0.00067 0.00287 -0.00053
Ag2 -0.00189 -0.00231 0.00056
In1 0.00680 0.01099 0.00500
In2 0.00114 0.00015 0.00030
Sn1 0.02131 -0.00008 0.00042
Sn2 -0.00548 0.00335 -0.00039
Sn3 -0.00336 0.00104 0.00022
Sn4 0.01990 -0.00058 0.00053

Li1 moved by -0.01500 0.00001 0.00000; energy -82693.793976
Li1 0.07601 0.01009 -0.00096
Li2 0.00198 0.00130 0.00103
Li3 -0.00085 -0.00058 -0.00015
O1 -0.00930 0.00277 -0.01107
O2 -0.01985 -0.00109 -0.00003
O3 -0.00030 0.00135 -0.00090
O4 0.00194 0.00071 0.00173
O5 0.00576 0.00173 -0.00021
O6 -0.00112 -0.00304 -0.00365
O7 -0.00071 -0.00005 0.00262
O8 -0.00047 0.00117 -0.00019
O9 -0.01479 -0.00638 0.01435
O10 0.00105 0.00088 -0.00052
O11 0.00007 -0.00080 0.00047
O12 -0.00012 -0.00267 0.00071
Na1 -0.00086 0.00044 -0.00053
Na2 0.00095 -0.00009 0.00022
S1 -0.00117 0.00077 0.00040
S2 0.00291 0.00094 -0.00136
Cu1 0.00031 0.00055 -0.00092
Cu2 -0.00076 -0.00003 0.00058
Cu3 -0.00087 0.00039 -0.00063
Ag1 0.00066 0.00143 -0.00067
Ag2 -0.00189 0.00222 0.00202
In1 -0.00782 -0.01249 -0.00235
In2 -0.00017 -0.00049 0.00032
Sn1 -0.01902 0.00231 0.00088
Sn2 0.00372 -0.00149 -0.00092
Sn3 0.00644 -0.00266 -0.00134
Sn4 -0.02199 0.00283 0.00108

Li1 moved by -0.00047 0.01499 0.00001; energy -82693.794264
Li1 -0.00765 -0.03743 0.02648
Li2 -0.00117 0.01274 0.00805
Li3 -0.00022 -0.00083 -0.00149
O1 -0.00262 0.00854 -0.00980
O2 0.00051 0.00794 -0.00223
O3 0.00067 0.00282 0.00164
O4 0.00158 0.00082 0.00066
O5 -0.00715 -0.00489 -0.00421
O6 0.00060 -0.00063 -0.00607
O7 -0.00008 0.00115 0.00322
O8 -0.00015 0.00020 0.00292
O9 0.00504 0.01052 -0.01219
O10 0.00026 -0.00493 0.00083
O11 0.00041 -0.00244 0.00024
O12 0.00290 -0.01055 0.00191
Na1 -0.00069 0.00193 0.00040
Na2 0.00010 -0.00177 -0.00053
S1 -0.00119 0.00124 -0.00091
S2 0.00293 0.00003 -0.00033
Cu1 0.00088 0.00494 -0.00156
Cu2 -0.00147 -0.00068 0.00026
Cu3 -0.00129 -0.00005 -0.00244
Ag1 -0.00022 0.00495 -0.00012
Ag2 -0.00262 0.00135 0.00283
In1 0.00741 0.00239 0.00400
In2 0.00033 0.00252 0.00109
Sn1 -0.00080 -0.00832 0.00522
Sn2 0.00063 -0.00327 -0.00167
Sn3 0.00210 0.00772 -0.01150
Sn4 0.00090 0.00402 -0.00468

Li1 moved by 0.00047 -0.01499 -0.00001; energy -82693.794246
Li1 0.00682 0.03888 -0.02479
Li2 -0.00020 -0.01121 -0.00631
Li3 -0.00023 -0.00036 0.00103
O1 0.00471 -0.01013 0.00776
O2 0.00021 -0.01038 0.00214
O3 -0.00069 -0.00137 -0.00069
O4 0.00057 -0.00128 0.00086
O5 0.00686 0.00306 0.00166
O6 -0.00230 -0.00376 0.00580
O7 -0.00060 0.00134 -0.00136
O8 -0.00012 0.00160 -0.00254
O9 -0.00610 -0.00971 0.01148
O10 -0.00025 0.00329 -0.00134
O11 0.00028 0.00081 0.00092
O12 -0.00169 0.00945 -0.00304
Na1 -0.00057 -0.00085 -0.00110
Na2 0.00038 0.00111 0.00092
S1 -0.00062 -0.00018 0.00031
S2 0.00374 0.00227 -0.00190
Cu1 -0.00069 -0.00339 -0.00134
Cu2 -0.00038 0.00083 0.00150
Cu3 -0.00035 -0.00505 0.00083
Ag1 0.00157 -0.00065 -0.00108
Ag2 -0.00111 -0.00159 -0.00034
In1 -0.00858 -0.00362 -0.00132
In2 0.00063 -0.00287 -0.00050
Sn1 0.00310 0.01035 -0.00440
Sn2 -0.00240 0.00510 0.00030
Sn3 0.00097 -0.00934 0.01016
Sn4 -0.00303 -0.00230 0.00642

Li1 moved by -0.00005 -0.00528 0.01404; energy -82693.793842
Li1 0.00307 0.03787 -0.08540
Li2 -0.00056 0.00325 -0.00218
Li3 -0.00020 -0.00123 0.00210
O1 0.01008 -0.01068 0.02828
O2 0.00005 -0.00617 0.01257
O3 -0.00022 0.00280 -0.00211
O4 0.00052 -0.00230 -0.00368
O5 -0.00018 -0.00316 0.00531
O6 0.00287 -0.00502 -0.00301
O7 -0.00053 0.00333 -0.00242
O8 0.00001 0.00313 -0.00626
O9 -0.01368 -0.01468 0.03375
O10 0.00107 0.00447 -0.00147
O11 0.00045 0.00039 -0.00232
O12 -0.00202 0.00465 0.00166
Na1 -0.00086 0.00109 -0.00034
Na2 0.00034 0.00098 0.00371
S1 -0.00040 -0.00029 0.00034
S2 0.00333 0.00118 -0.00020
Cu1 0.00011 -0.00034 -0.00256
Cu2 -0.00132 -0.00102 0.00030
Cu3 0.00035 -0.00911 -0.00116
Ag1 0.00078 0.00166 -0.00151
Ag2 -0.00169 0.00144 0.00183
In1 -0.00207 0.00008 -0.00192
In2 0.00042 -0.00123 0.00387
Sn1 0.00464 0.00765 0.00059
Sn2 -0.00199 0.00081 0.01650
Sn3 0.00258 -0.01436 0.01110
Sn4 -0.00504 -0.00514 -0.00535

Li1 moved by 0.00005 0.00528 -0.01404; energy -82693.793829
Li1 -0.00721 -0.03755 0.08672
Li2 -0.00080 -0.00199 0.00369
Li3 -0.00026 0.00003 -0.00256
O1 -0.00662 0.00814 -0.02780
O2 0.00061 0.00374 -0.01266
O3 0.00023 -0.00130 0.00304
O4 0.00162 0.00181 0.00517
O5 0.00005 0.00133 -0.00783
O6 -0.00455 0.00052 0.00278
O7 -0.00011 -0.00091 0.00430
O8 -0.00029 -0.00133 0.00664
O9 0.01424 0.01706 -0.03684
O10 -0.00108 -0.00617 0.00094
O11 0.00024 -0.00204 0.00344
O12 0.00316 -0.00565 -0.00295
Na1 -0.00040 0.00000 -0.00037
Na2 0.00014 -0.00168 -0.00341
S1 -0.00141 0.00137 -0.00095
S2 0.00333 0.00114 -0.00200
Cu1 0.00007 0.00188 -0.00037
Cu2 -0.00053 0.00113 0.00143
Cu3 -0.00201 0.00400 -0.00052
Ag1 0.00056 0.00263 0.00031
Ag2 -0.00208 -0.00154 0.00076
In1 0.00116 -0.00122 0.00466
In2 0.00054 0.00092 -0.00325
Sn1 -0.00233 -0.00542 0.00025
Sn2 0.00021 0.00108 -0.01756
Sn3 0.00048 0.01300 -0.01237
Sn4 0.00296 0.00706 0.00731

Li2 moved by 0.01500 -0.00001 0.00000; energy -82693.794064
Li1 -0.00293 -0.00001 0.00052
Li2 -0.06310 -0.00667 0.01395
Li3 -0.00009 -0.00063 -0.00033
O1 0.00282 0.00137 -0.00265
O2 -0.00315 -0.00011 -0.00039
O3 -0.00122 -0.00230 0.00043
O4 0.00036 0.00152 -0.00171
O5 0.01284 -0.00293 -0.00200
O6 0.01439 0.00690 -0.01219
O7 -0.00101 0.00003 0.00011
O8 0.00024 0.00112 0.00039
O9 0.00112 0.00087 0.00248
O10 0.00039 -0.00150 0.00115
O11 0.00019 -0.00061 0.00128
O12 0.00618 -0.00119 -0.00003
Na1 0.00674 0.00081 -0.00006
Na2 0.00021 -0.00032 -0.00001
S1 -0.00110 0.00038 -0.00041
S2 0.00675 0.00117 -0.00093
Cu1 0.00014 -0.00562 0.00033
Cu2 -0.00095 0.00041 0.00092
Cu3 -0.00087 -0.00325 -0.00056
Ag1 0.00368 0.00776 -0.00327
Ag2 -0.00196 0.00001 0.00118
In1 -0.00006 0.00004 0.00135
In2 0.00237 -0.00012 0.00027
Sn1 0.01665 -0.00236 0.00375
Sn2 -0.00654 0.00263 -0.00061
Sn3 -0.00261 0.00145 0.00016
Sn4 0.01048 0.00118 -0.00312

Li2 moved by -0.01500 0.00001 0.00000; energy -82693.794094
Li1 0.00239 0.00115 0.00072
Li2 0.05969 0.00914 -0.01236
Li3 -0.00035 -0.00056 -0.00014
O1 -0.00076 -0.00298 0.00044
O2 0.00369 -0.00230 0.00031
O3 0.00119 0.00376 0.00050
O4 0.00177 -0.00198 0.00317
O5 -0.01051 0.00056 -0.00099
O6 -0.01651 -0.01205 0.01275
O7 0.00032 0.00241 0.00174
O8 -0.00050 0.00068 0.00000
O9 -0.00239 -0.00005 -0.00272
O10 -0.00041 -0.00018 -0.00166
O11 0.00052 -0.00103 -0.00015
O12 -0.00524 0.00027 -0.00160
Na1 -0.00800 0.00034 -0.00052
Na2 0.00027 -0.00036 0.00036
S1 -0.00071 0.00069 -0.00020
S2 -0.00007 0.00110 -0.00132
Cu1 0.00011 0.00712 -0.00325
Cu2 -0.00089 -0.00029 0.00082
Cu3 -0.00082 -0.00182 -0.00114
Ag1 -0.00232 -0.00336 0.00203
Ag2 -0.00181 -0.00012 0.00138
In1 -0.00090 -0.00129 0.00137
In2 -0.00138 -0.00022 0.00035
Sn1 -0.01424 0.00431 -0.00268
Sn2 0.00467 -0.00068 -0.00068
Sn3 0.00557 -0.00298 -0.00126
Sn4 -0.01245 0.00075 0.00477

Li2 moved by -0.00047 0.01499 0.00001; energy -82693.794059
Li1 -0.00083 0.01240 0.00779
Li2 -0.00629 -0.06506 0.01779
Li3 -0.00031 0.00047 0.00003
O1 0.00364 -0.00887 -0.00031
O2 -0.00196 -0.00635 -0.00321
O3 -0.00019 -0.00497 0.00071
O4 0.00143 -0.00034 0.00469
O5 -0.00189 0.00884 -0.00369
O6 0.00730 0.01149 -0.01021
O7 -0.00013 0.00176 0.00123
O8 -0.00015 -0.00063 0.00020
O9 -0.00024 0.00023 -0.00396
O10 0.00025 0.00058 0.00030
O11 0.00026 -0.00105 0.00344
O12 0.00086 0.00901 -0.00193
Na1 -0.00051 -0.00240 0.00074
Na2 0.00036 0.00053 0.00142
S1 -0.00086 0.00104 0.00105
S2 0.00313 0.00756 0.00297
Cu1 -0.00455 0.01080 -0.00886
Cu2 -0.00187 0.00244 0.00131
Cu3 -0.00049 0.00090 -0.00083
Ag1 0.00466 0.00328 -0.00341
Ag2 -0.00162 -0.00026 0.00074
In1 -0.00087 0.00419 0.00125
In2 0.00055 -0.00203 -0.00351
Sn1 0.00200 0.00968 -0.00118
Sn2 -0.00102 0.01153 -0.01101
Sn3 0.00260 -0.00266 -0.00053
Sn4 -0.00334 -0.00206 0.00698

Li2 moved by 0.00047 -0.01499 -0.00001; energy -82693.794043
Li1 0.00033 -0.01155 -0.00678
Li2 0.00569 0.06562 -0.01715
Li3 -0.00013 -0.00166 -0.00049
O1 -0.00169 0.00734 -0.00197
O2 0.00260 0.00391 0.00314
O3 0.00015 0.00642 0.00020
O4 0.00069 -0.00019 -0.00319
O5 0.00181 -0.01071 0.00114
O6 -0.00964 -0.01633 0.01075
O7 -0.00057 0.00067 0.00063
O8 -0.00011 0.00242 0.00017
O9 -0.00109 0.00054 0.00373
O10 -0.00026 -0.00224 -0.00084
O11 0.00044 -0.00059 -0.00231
O12 0.00027 -0.00992 0.00067
Na1 -0.00076 0.00344 -0.00147
Na2 0.00011 -0.00121 -0.00106
S1 -0.00094 0.00003 -0.00164
S2 0.00346 -0.00451 -0.00482
Cu1 0.00453 -0.00895 0.00567
Cu2 0.00002 -0.00230 0.00044
Cu3 -0.00120 -0.00598 -0.00089
Ag1 -0.00324 0.00101 0.00217
Ag2 -0.00215 0.00015 0.00182
In1 -0.00010 -0.00542 0.00146
In2 0.00043 0.00167 0.00411
Sn1 0.00043 -0.00735 0.00222
Sn2 -0.00088 -0.00963 0.00995
Sn3 0.00038 0.00117 -0.00055
Sn4 0.00133 0.00414 -0.00507

Li2 moved by -0.00005 -0.00528 0.01404; energy -82693.794050
Li1 -0.00027 0.00308 -0.00235
Li2 0.01592 0.04114 -0.05479
Li3 -0.00011 -0.00124 0.00094
O1 -0.00145 0.00233 0.00133
O2 0.00006 -0.00187 0.00396
O3 0.00094 0.00657 -0.00015
O4 -0.00016 0.00223 -0.00425
O5 -0.00095 -0.00588 0.01226
O6 -0.01520 -0.01938 0.02572
O7 -0.00056 -0.00048 -0.00261
O8 0.00006 0.00232 -0.00260
O9 0.00151 -0.00149 -0.00173
O10 -0.00017 0.00124 -0.00315
O11 0.00033 0.00100 -0.00535
O12 -0.00061 -0.00293 0.00598
Na1 -0.00005 0.00372 0.00028
Na2 0.00019 0.00006 0.00081
S1 -0.00090 -0.00008 -0.00161
S2 0.00347 0.00095 0.00388
Cu1 0.00269 -0.01088 -0.00106
Cu2 -0.00141 -0.00110 -0.00028
Cu3 -0.00045 -0.00387 -0.00190
Ag1 -0.00164 -0.00155 -0.00094
Ag2 -0.00202 -0.00003 0.00177
In1 -0.00008 -0.00186 0.00205
In2 0.00076 -0.00101 0.00689
Sn1 -0.00173 -0.00389 -0.00797
Sn2 0.00001 -0.01307 0.01030
Sn3 -0.00073 -0.00097 0.01309
Sn4 0.00250 0.00696 0.00150

Li2 moved by 0.00005 0.00528 -0.01404; energy -82693.794038
Li1 -0.00025 -0.00194 0.00360
Li2 -0.01471 -0.03869 0.05621
Li3 -0.00033 0.00003 -0.00141
O1 0.00347 -0.00397 -0.00351
O2 0.00052 -0.00060 -0.00406
O3 -0.00097 -0.00509 0.00108
O4 0.00222 -0.00267 0.00571
O5 0.00077 0.00401 -0.01482
O6 0.01183 0.01338 -0.02438
O7 -0.00013 0.00293 0.00448
O8 -0.00032 -0.00052 0.00299
O9 -0.00284 0.00232 0.00146
O10 0.00015 -0.00292 0.00262
O11 0.00037 -0.00262 0.00647
O12 0.00107 0.00224 -0.00858
Na1 -0.00120 -0.00261 -0.00103
Na2 0.00029 -0.00074 -0.00046
S1 -0.00091 0.00114 0.00099
S2 0.00318 0.00134 -0.00615
Cu1 -0.00259 0.01262 -0.00186
Cu2 -0.00043 0.00122 0.00204
Cu3 -0.00124 -0.00120 0.00020
Ag1 0.00302 0.00586 -0.00021
Ag2 -0.00175 -0.00008 0.00081
In1 -0.00089 0.00063 0.00067
In2 0.00023 0.00069 -0.00625
Sn1 0.00411 0.00613 0.00882
Sn2 -0.00190 0.01475 -0.01146
Sn3 0.00370 -0.00060 -0.01436
Sn4 -0.00452 -0.00503 0.00042

Li3 moved by 0.01500 -0.00001 0.00000; energy -82693.793891
Li1 0.00036 0.00056 0.00064
Li2 -0.00056 0.00058 0.00087
Li3 -0.08563 0.00620 -0.00108
O1 0.00185 -0.00025 -0.00329
O2 0.00062 -0.00059 -0.00028
O3 0.01111 0.00422 -0.00793
O4 0.00301 0.00214 -0.00091
O5 0.00031 -0.00073 -0.00126
O6 -0.00168 -0.00395 -0.00037
O7 0.01522 -0.00165 0.01483
O8 0.03365 -0.00544 -0.00196
O9 -0.00042 0.00001 0.00315
O10 0.00208 -0.00024 0.00241
O11 -0.00449 0.00012 0.00149
O12 -0.00074 -0.00232 -0.00234
Na1 -0.00084 0.00035 -0.00023
Na2 0.00788 0.00002 0.00013
S1 -0.00074 0.00054 0.00018
S2 0.00179 0.00122 -0.00137
Cu1 0.00021 0.00099 -0.00127
Cu2 -0.00028 -0.00259 -0.00220
Cu3 -0.00066 -0.00202 -0.00010
Ag1 0.00057 0.00200 -0.00096
Ag2 -0.00187 0.00004 0.00126
In1 -0.00076 -0.00111 0.00057
In2 -0.00204 -0.00037 -0.00024
Sn1 -0.00369 0.00354 0.00136
Sn2 0.01567 -0.00203 0.00301
Sn3 0.01707 -0.00148 -0.00615
Sn4 -0.00705 0.00227 0.00206

Li3 moved by -0.01500 0.00001 0.00000; energy -82693.793880
Li1 -0.00088 0.00051 0.00056
Li2 -0.00081 0.00075 0.00069
Li3 0.08880 -0.00878 -0.00023
O1 0.00018 -0.00140 0.00111
O2 -0.00006 -0.00182 0.00020
O3 -0.01087 -0.00240 0.00822
O4 -0.00091 -0.00266 0.00241
O5 -0.00046 -0.00113 -0.00126
O6 -0.00003 -0.00049 0.00013
O7 -0.01546 0.00401 -0.01191
O8 -0.03811 0.00831 0.00270
O9 -0.00088 0.00081 -0.00345
O10 -0.00212 -0.00147 -0.00296
O11 0.00520 -0.00177 -0.00037
O12 0.00187 0.00136 0.00112
Na1 -0.00042 0.00075 -0.00047
Na2 -0.00741 -0.00082 0.00030
S1 -0.00106 0.00052 -0.00079
S2 0.00488 0.00112 -0.00082
Cu1 -0.00002 0.00054 -0.00166
Cu2 -0.00159 0.00273 0.00395
Cu3 -0.00102 -0.00304 -0.00162
Ag1 0.00078 0.00230 -0.00024
Ag2 -0.00190 -0.00016 0.00131
In1 -0.00021 -0.00014 0.00214
In2 0.00301 -0.00001 0.00084
Sn1 0.00608 -0.00139 -0.00036
Sn2 -0.01756 0.00413 -0.00440
Sn3 -0.01414 0.00001 0.00521
Sn4 0.00507 -0.00032 -0.00031

Li3 moved by -0.00047 0.01499 0.00001; energy -82693.794266
Li1 -0.00029 0.00030 -0.00017
Li2 -0.00072 0.00173 0.00050
Li3 0.00997 -0.03557 0.00906
O1 0.00104 0.00029 0.00174
O2 0.00017 -0.00038 0.00169
O3 0.00312 0.01098 -0.00315
O4 0.00242 -0.00490 0.00223
O5 0.00006 -0.00197 -0.00013
O6 -0.00081 -0.00371 0.00119
O7 -0.00234 0.00904 -0.00354
O8 -0.00822 0.01037 -0.00161
O9 -0.00108 0.00215 0.00063
O10 0.00015 -0.00201 -0.00391
O11 -0.00134 -0.00302 -0.00198
O12 0.00062 -0.00019 -0.00066
Na1 -0.00063 0.00304 0.00035
Na2 0.00061 0.00097 -0.00201
S1 -0.00048 -0.00327 0.00054
S2 0.00360 0.00045 -0.00260
Cu1 0.00011 0.00124 -0.00068
Cu2 -0.00232 -0.00234 0.00113
Cu3 -0.00091 -0.00386 -0.00159
Ag1 0.00039 0.00314 0.00054
Ag2 -0.00166 0.00040 0.00105
In1 -0.00049 -0.00205 0.00062
In2 0.00023 0.01556 0.00780
Sn1 0.00194 0.00529 -0.00949
Sn2 -0.00241 0.00482 -0.00579
Sn3 -0.00059 -0.00447 0.00689
Sn4 -0.00021 -0.00200 0.00136

Li3 moved by 0.00047 -0.01499 -0.00001; energy -82693.794284
Li1 -0.00022 0.00077 0.00136
Li2 -0.00065 -0.00040 0.00106
Li3 -0.01043 0.03433 -0.00898
O1 0.00100 -0.00190 -0.00397
O2 0.00039 -0.00206 -0.00176
O3 -0.00298 -0.00945 0.00374
O4 -0.00022 0.00436 -0.00065
O5 -0.00021 0.00011 -0.00237
O6 -0.00090 -0.00071 -0.00141
O7 0.00154 -0.00649 0.00530
O8 0.00790 -0.00866 0.00198
O9 -0.00021 -0.00136 -0.00085
O10 -0.00014 0.00039 0.00333
O11 0.00194 0.00144 0.00310
O12 0.00052 -0.00073 -0.00054
Na1 -0.00062 -0.00197 -0.00108
Na2 -0.00014 -0.00161 0.00239
S1 -0.00133 0.00439 -0.00121
S2 0.00307 0.00188 0.00040
Cu1 0.00007 0.00027 -0.00225
Cu2 0.00046 0.00253 0.00066
Cu3 -0.00077 -0.00118 -0.00010
Ag1 0.00095 0.00115 -0.00174
Ag2 -0.00212 -0.00051 0.00153
In1 -0.00048 0.00084 0.00214
In2 0.00076 -0.01570 -0.00706
Sn1 0.00047 -0.00317 0.01032
Sn2 0.00049 -0.00313 0.00449
Sn3 0.00354 0.00273 -0.00813
Sn4 -0.00177 0.00388 0.00033

Li3 moved by -0.00005 -0.00528 0.01404; energy -82693.793972
Li1 -0.00033 -0.00057 0.00276
Li2 -0.00076 0.00054 0.00215
Li3 -0.00468 0.01960 -0.07338
O1 0.00096 0.00024 -0.00363
O2 0.00019 0.00157 -0.00542
O3 -0.00717 -0.00849 0.02003
O4 -0.00061 0.00286 0.00286
O5 -0.00014 -0.00032 -0.00440
O6 -0.00061 0.00131 -0.00116
O7 0.01222 -0.00534 0.02863
O8 -0.00036 -0.00412 0.01374
O9 0.00031 0.00060 -0.00486
O10 0.00176 -0.00457 -0.00158
O11 0.00021 -0.00262 0.00442
O12 0.00001 -0.00459 -0.00567
Na1 -0.00055 0.00016 -0.00069
Na2 -0.00010 -0.00322 -0.00120
S1 -0.00135 0.00255 -0.00171
S2 0.00344 0.00044 -0.00174
Cu1 0.00003 0.00178 -0.00062
Cu2 -0.00262 0.00517 0.00627
Cu3 -0.00081 -0.00108 0.00004
Ag1 0.00055 0.00294 0.00046
Ag2 -0.00218 -0.00008 0.00188
In1 0.00005 -0.00186 0.00345
In2 0.00039 -0.00004 -0.00530
Sn1 0.00253 -0.00973 0.01192
Sn2 -0.00339 -0.00507 -0.00672
Sn3 0.00439 0.00849 -0.00099
Sn4 -0.00145 0.00348 0.02048

Li3 moved by 0.00005 0.00528 -0.01404; energy -82693.793971
Li1 -0.00019 0.00163 -0.00155
Li2 -0.00061 0.00080 -0.00058
Li3 0.00079 -0.02177 0.07276
O1 0.00109 -0.00189 0.00142
O2 0.00037 -0.00398 0.00533
O3 0.00852 0.01097 -0.02106
O4 0.00278 -0.00336 -0.00139
O5 -0.00001 -0.00156 0.00187
O6 -0.00110 -0.00576 0.00092
O7 -0.01128 0.00771 -0.02458
O8 0.00034 0.00589 -0.01338
O9 -0.00154 0.00019 0.00455
O10 -0.00175 0.00287 0.00108
O11 0.00047 0.00103 -0.00327
O12 0.00112 0.00362 0.00444
Na1 -0.00071 0.00094 -0.00001
Na2 0.00057 0.00255 0.00151
S1 -0.00047 -0.00146 0.00111
S2 0.00323 0.00189 -0.00050
Cu1 0.00016 -0.00026 -0.00230
Cu2 0.00081 -0.00508 -0.00460
Cu3 -0.00089 -0.00399 -0.00175
Ag1 0.00080 0.00136 -0.00166
Ag2 -0.00160 -0.00004 0.00069
In1 -0.00102 0.00061 -0.00072
In2 0.00059 -0.00039 0.00589
Sn1 -0.00012 0.01204 -0.01108
Sn2 0.00151 0.00691 0.00558
Sn3 -0.00143 -0.01000 -0.00028
Sn4 -0.00051 -0.00146 -0.01842

O1 moved by 0.01500 -0.00001 0.00000; energy -82693.792971
Li1 0.01007 -0.00275 0.00807
Li2 0.00110 0.00339 -0.00082
Li3 0.00063 -0.00055 -0.00029
O1 -0.21159 -0.04524 0.00861
O2 0.01587 -0.00179 -0.00589
O3 0.03653 0.00057 0.00418
O4 -0.00164 0.00680 0.01258
O5 -0.00045 0.00843 -0.00494
O6 0.01605 -0.01395 -0.00436
O7 -0.00006 0.00188 -0.00003
O8 -0.00072 0.00210 -0.00489
O9 -0.00195 0.00025 -0.00106
O10 -0.00065 -0.00159 -0.00221
O11 0.00156 -0.00124 -0.00213
O12 0.00169 0.00009 -0.00067
Na1 -0.00186 0.00082 -0.00056
Na2 -0.00002 -0.00057 0.00048
S1 0.00008 0.00118 -0.00027
S2 0.00461 0.00265 -0.00125
Cu1 0.00036 0.00152 -0.00147
Cu2 0.00202 -0.00047 0.00035
Cu3 0.00144 -0.01250 -0.00108
Ag1 0.00193 0.00041 -0.00075
Ag2 -0.00149 -0.00013 0.00170
In1 0.00009 0.00051 0.00067
In2 -0.00254 -0.00008 -0.00010
Sn1 0.10362 0.05959 0.01096
Sn2 0.02550 -0.00867 -0.02261
Sn3 0.00093 -0.00053 0.00270
Sn4 -0.00117 -0.00012 0.00512

O1 moved by -0.01500 0.00001 0.00000; energy -82693.792982
Li1 -0.01061 0.00395 -0.00727
Li2 -0.00248 -0.00206 0.00238
Li3 -0.00104 -0.00064 -0.00019
O1 0.20519 0.03600 -0.01396
O2 -0.01512 -0.00052 0.00534
O3 -0.03648 0.00063 -0.00272
O4 0.00355 -0.00732 -0.01110
O5 0.00017 -0.01020 0.00240
O6 -0.01792 0.00973 0.00418
O7 -0.00062 0.00059 0.00188
O8 0.00052 -0.00030 0.00518
O9 0.00063 0.00058 0.00077
O10 0.00063 -0.00009 0.00167
O11 -0.00085 -0.00041 0.00323
O12 -0.00056 -0.00104 -0.00057
Na1 0.00060 0.00027 -0.00015
Na2 0.00049 -0.00011 -0.00012
S1 -0.00188 -0.00013 -0.00037
S2 0.00210 -0.00029 -0.00098
Cu1 -0.00019 0.00001 -0.00146
Cu2 -0.00386 0.00067 0.00144
Cu3 -0.00329 0.00807 -0.00050
Ag1 -0.00056 0.00389 -0.00044
Ag2 -0.00228 0.00003 0.00090
In1 -0.00105 -0.00163 0.00210
In2 0.00354 -0.00026 0.00076
Sn1 -0.09209 -0.05140 -0.00862
Sn2 -0.02787 0.01109 0.02328
Sn3 0.00203 -0.00102 -0.00380
Sn4 -0.00079 0.00194 -0.00324

O1 moved by -0.00047 0.01499 0.00001; energy -82693.792982
Li1 -0.00427 0.00978 -0.00629
Li2 0.00145 -0.00749 0.00119
Li3 0.00032 0.00051 0.00133
O1 -0.03470 -0.20666 -0.05336
O2 0.00225 -0.00622 -0.00467
O3 0.00026 -0.00827 -0.00152
O4 0.01106 0.01087 0.03088
O5 0.00922 0.02285 -0.01440
O6 -0.01612 0.00562 0.00694
O7 -0.00016 0.00104 -0.00018
O8 0.00083 -0.00228 -0.00617
O9 -0.00193 0.00049 -0.00464
O10 -0.00065 0.00221 0.00121
O11 0.00091 -0.00102 0.00473
O12 0.00239 0.00474 -0.00087
Na1 -0.00093 -0.00422 -0.00084
Na2 0.00033 0.00063 0.00113
S1 -0.00032 0.00165 0.00395
S2 0.00558 0.01095 -0.00163
Cu1 -0.00016 -0.00051 -0.00270
Cu2 -0.00315 0.00421 0.00148
Cu3 -0.00979 0.07206 0.01153
Ag1 0.00261 -0.00203 0.00007
Ag2 -0.00123 0.00131 0.00252
In1 -0.00264 0.00719 0.00226
In2 -0.00268 -0.00287 -0.01082
Sn1 0.05289 0.05317 0.01075
Sn2 -0.00756 0.03262 0.01596
Sn3 0.00106 -0.00075 0.00105
Sn4 -0.00496 0.00041 0.01115

O1 moved by 0.00047 -0.01499 -0.00001; energy -82693.792966
Li1 0.00372 -0.00886 0.00733
Li2 -0.00278 0.00875 0.00038
Li3 -0.00077 -0.00171 -0.00178
O1 0.03338 0.21321 0.05206
O2 -0.00164 0.00369 0.00458
O3 -0.00027 0.00976 0.00246
O4 -0.00877 -0.01126 -0.02887
O5 -0.00915 -0.02420 0.01162
O6 0.01411 -0.01002 -0.00708
O7 -0.00052 0.00140 0.00203
O8 -0.00108 0.00406 0.00651
O9 0.00061 0.00028 0.00438
O10 0.00063 -0.00392 -0.00178
O11 -0.00018 -0.00066 -0.00364
O12 -0.00124 -0.00575 -0.00040
Na1 -0.00033 0.00530 0.00013
Na2 0.00015 -0.00134 -0.00077
S1 -0.00151 -0.00055 -0.00454
S2 0.00095 -0.00888 -0.00050
Cu1 0.00032 0.00200 -0.00023
Cu2 0.00129 -0.00411 0.00025
Cu3 0.00907 -0.08548 -0.01500
Ag1 -0.00122 0.00617 -0.00131
Ag2 -0.00254 -0.00142 0.00004
In1 0.00169 -0.00849 0.00035
In2 0.00363 0.00254 0.01145
Sn1 -0.04804 -0.05044 -0.00944
Sn2 0.00560 -0.03097 -0.01681
Sn3 0.00194 -0.00073 -0.00213
Sn4 0.00289 0.00166 -0.00928

O1 moved by -0.00005 -0.00528 0.01404; energy -82693.793357
Li1 0.00989 -0.01020 0.02667
Li2 -0.00289 0.00421 0.00334
Li3 -0.00251 0.00163 -0.00233
O1 0.02920 0.02318 -0.15899
O2 -0.00584 -0.00034 0.00601
O3 -0.00108 -0.00058 -0.00148
O4 0.01095 0.01748 0.01130
O5 -0.00696 -0.01736 0.00005
O6 -0.00211 0.00052 -0.00902
O7 -0.00186 -0.00010 0.00580
O8 -0.00321 -0.00324 0.02391
O9 -0.00005 -0.00465 0.01049
O10 0.00065 -0.00145 0.00504
O11 -0.00195 0.00219 0.00627
O12 -0.00004 -0.00131 0.00150
Na1 -0.00034 -0.00051 0.00109
Na2 0.00073 0.00120 -0.00096
S1 -0.00087 0.00138 0.00210
S2 0.00093 -0.00413 -0.00170
Cu1 0.00085 -0.00008 0.00040
Cu2 -0.00029 0.00313 0.00261
Cu3 0.00243 -0.01890 -0.00208
Ag1 -0.00076 0.00402 -0.00168
Ag2 -0.00143 0.00164 0.00315
In1 -0.00195 -0.00426 -0.00037
In2 -0.00074 -0.00238 -0.00772
Sn1 0.00080 -0.00618 0.03059
Sn2 -0.02714 0.00820 0.07240
Sn3 0.00443 -0.00017 -0.01589
Sn4 0.00112 0.00710 -0.01047

O1 moved by 0.00005 0.00528 -0.01404; energy -82693.793382
Li1 -0.01184 0.01217 -0.02810
Li2 0.00154 -0.00289 -0.00181
Li3 0.00202 -0.00281 0.00187
O1 -0.02189 -0.02788 0.15506
O2 0.00654 -0.00205 -0.00608
O3 0.00092 0.00212 0.00231
O4 -0.00871 -0.01778 -0.00994
O5 0.00689 0.01565 -0.00246
O6 0.00046 -0.00501 0.00875
O7 0.00115 0.00255 -0.00393
O8 0.00289 0.00493 -0.02300
O9 -0.00125 0.00552 -0.01081
O10 -0.00063 -0.00017 -0.00554
O11 0.00264 -0.00380 -0.00520
O12 0.00116 0.00035 -0.00272
Na1 -0.00092 0.00162 -0.00180
Na2 -0.00024 -0.00186 0.00133
S1 -0.00094 -0.00032 -0.00270
S2 0.00572 0.00644 -0.00051
Cu1 -0.00066 0.00160 -0.00333
Cu2 -0.00159 -0.00299 -0.00087
Cu3 -0.00426 0.01439 0.00022
Ag1 0.00212 0.00027 0.00047
Ag2 -0.00234 -0.00175 -0.00056
In1 0.00096 0.00308 0.00312
In2 0.00173 0.00203 0.00840
Sn1 0.00061 0.00779 -0.02979
Sn2 0.02245 -0.00439 -0.06931
Sn3 -0.00136 -0.00149 0.01469
Sn4 -0.00322 -0.00525 0.01227

O2 moved by 0.01500 -0.00001 0.00000; energy -82693.793620
Li1 0.01994 0.00127 0.00062
Li2 -0.00411 -0.00173 -0.00039
Li3 0.00011 -0.00070 -0.00036
O1 0.01645 0.00160 -0.00659
O2 -0.12344 0.04576 0.01991
O3 -0.00054 0.00112 0.00216
O4 0.00144 -0.00062 -0.00132
O5 0.00830 -0.02135 -0.00744
O6 -0.00272 0.00100 0.00714
O7 -0.00121 0.00279 -0.00141
O8 0.00009 0.00042 0.00056
O9 0.01645 -0.00466 0.00554
O10 0.00065 -0.00324 0.00143
O11 0.00072 -0.00181 -0.00018
O12 -0.00061 0.00299 -0.00206
Na1 0.00009 0.00113 0.00063
Na2 -0.00017 -0.00089 0.00024
S1 -0.00022 0.00168 -0.00080
S2 0.00410 0.00103 -0.00118
Cu1 0.00079 0.00261 -0.00361
Cu2 -0.00147 -0.00031 0.00127
Cu3 0.00110 -0.00368 -0.00288
Ag1 0.00015 0.00437 -0.00119
Ag2 -0.00113 -0.00295 0.00057
In1 0.00606 0.00445 0.00377
In2 0.00198 0.00083 0.00122
Sn1 0.03378 -0.01069 -0.02949
Sn2 -0.00505 0.00395 -0.00001
Sn3 -0.00275 0.00267 0.00097
Sn4 0.03145 -0.02700 0.01290

O2 moved by -0.01500 0.00001 0.00000; energy -82693.793627
Li1 -0.01720 -0.00019 0.00053
Li2 0.00274 0.00303 0.00192
Li3 -0.00057 -0.00050 -0.00010
O1 -0.01454 -0.00328 0.00469
O2 0.12075 -0.05043 -0.02091
O3 0.00049 0.00038 -0.00125
O4 0.00073 0.00014 0.00279
O5 -0.00845 0.01981 0.00504
O6 0.00093 -0.00542 -0.00740
O7 0.00046 -0.00036 0.00331
O8 -0.00036 0.00138 -0.00018
O9 -0.01786 0.00567 -0.00605
O10 -0.00063 0.00155 -0.00194
O11 -0.00003 0.00016 0.00129
O12 0.00169 -0.00396 0.00084
Na1 -0.00135 -0.00003 -0.00133
Na2 0.00065 0.00020 0.00014
S1 -0.00159 -0.00060 0.00019
S2 0.00256 0.00129 -0.00104
Cu1 -0.00059 -0.00109 0.00068
Cu2 -0.00037 0.00046 0.00044
Cu3 -0.00278 -0.00135 0.00119
Ag1 0.00119 -0.00009 -0.00001
Ag2 -0.00263 0.00281 0.00199
In1 -0.00686 -0.00502 -0.00085
In2 -0.00102 -0.00115 -0.00059
Sn1 -0.03141 0.01315 0.03166
Sn2 0.00330 -0.00213 -0.00130
Sn3 0.00582 -0.00429 -0.00209
Sn4 -0.03337 0.02989 -0.01164

O2 moved by -0.00047 0.01499 0.00001; energy -82693.792834
Li1 -0.00111 0.00965 -0.00128
Li2 0.00051 -0.00434 -0.00179
Li3 0.00038 0.00025 0.00306
O1 -0.00006 -0.00584 -0.00194
O2 0.05405 -0.22441 -0.00208
O3 -0.00099 -0.00367 -0.00657
O4 0.00163 0.00002 0.00496
O5 -0.02356 0.02873 0.01316
O6 0.00425 -0.00271 0.01526
O7 0.00206 0.00372 -0.01094
O8 0.00038 0.00142 -0.00368
O9 -0.00640 -0.00042 -0.00624
O10 -0.00065 0.00959 -0.00195
O11 -0.00028 0.00222 0.00112
O12 0.00719 0.02673 -0.00309
Na1 -0.00088 -0.00348 -0.00273
Na2 -0.00015 0.00275 0.00228
S1 -0.00120 0.00206 0.00381
S2 0.00120 0.00582 -0.00342
Cu1 0.00243 -0.01133 -0.00238
Cu2 0.00095 0.00647 -0.00318
Cu3 0.00187 0.00091 -0.00163
Ag1 -0.00042 -0.00784 -0.00084
Ag2 -0.00265 0.00392 0.00202
In1 -0.00128 0.07154 0.01743
In2 0.00053 -0.00774 -0.00306
Sn1 -0.00666 0.03412 0.00866
Sn2 -0.00067 0.00926 -0.00003
Sn3 -0.00290 -0.00915 0.00709
Sn4 -0.02765 0.06174 -0.02198

O2 moved by 0.00047 -0.01499 -0.00001; energy -82693.792863
Li1 0.00035 -0.00861 0.00241
Li2 -0.00188 0.00570 0.00331
Li3 -0.00083 -0.00147 -0.00351
O1 0.00220 0.00427 -0.00038
O2 -0.04970 0.22360 0.00804
O3 0.00095 0.00527 0.00747
O4 0.00051 -0.00057 -0.00355
O5 0.02277 -0.03014 -0.01522
O6 -0.00597 -0.00189 -0.01551
O7 -0.00270 -0.00135 0.01269
O8 -0.00065 0.00036 0.00403
O9 0.00506 0.00108 0.00601
O10 0.00065 -0.01138 0.00141
O11 0.00099 -0.00389 -0.00006
O12 -0.00586 -0.02732 0.00176
Na1 -0.00040 0.00460 0.00202
Na2 0.00063 -0.00346 -0.00193
S1 -0.00063 -0.00102 -0.00457
S2 0.00543 -0.00348 0.00121
Cu1 -0.00223 0.01279 -0.00056
Cu2 -0.00279 -0.00642 0.00496
Cu3 -0.00360 -0.00607 -0.00006
Ag1 0.00178 0.01212 -0.00036
Ag2 -0.00108 -0.00413 0.00052
In1 0.00026 -0.08013 -0.01704
In2 0.00043 0.00748 0.00377
Sn1 0.00886 -0.03204 -0.00759
Sn2 -0.00111 -0.00735 -0.00102
Sn3 0.00591 0.00772 -0.00817
Sn4 0.02259 -0.05427 0.01994

O2 moved by -0.00005 -0.00528 0.01404; energy -82693.793056
Li1 -0.00039 -0.00474 0.01309
Li2 -0.00139 -0.00051 0.00459
Li3 -0.00065 0.00072 -0.00615
O1 -0.00415 -0.00360 0.00360
O2 0.00570 0.06912 -0.18578
O3 0.00174 -0.00779 0.01766
O4 -0.00025 0.00259 0.00787
O5 0.00042 0.00346 -0.01570
O6 0.00419 0.00686 0.01051
O7 -0.00469 -0.01194 0.02277
O8 -0.00087 -0.00211 0.00901
O9 0.00613 -0.00573 0.00414
O10 0.00107 -0.00881 0.00075
O11 -0.00012 -0.00396 0.00720
O12 -0.00218 -0.01492 -0.00532
Na1 0.00026 -0.00025 -0.00080
Na2 0.00123 -0.00261 -0.00296
S1 -0.00168 0.00538 0.00019
S2 0.00399 0.00081 -0.00263
Cu1 -0.00083 0.00400 0.00140
Cu2 -0.00085 -0.00001 0.00608
Cu3 -0.00288 -0.00003 0.00113
Ag1 0.00127 0.00422 0.00097
Ag2 -0.00260 0.00053 0.00223
In1 0.00092 -0.01483 0.00935
In2 0.00081 0.00080 -0.00460
Sn1 -0.02203 0.00248 0.07833
Sn2 -0.00760 0.00185 -0.01811
Sn3 0.00867 0.01411 -0.00869
Sn4 0.01668 -0.03507 0.04988

O2 moved by 0.00005 0.00528 -0.01404; energy -82693.793048
Li1 -0.00038 0.00581 -0.01190
Li2 0.00000 0.00185 -0.00301
Li3 0.00023 -0.00190 0.00570
O1 0.00602 0.00192 -0.00579
O2 0.00049 -0.07905 0.18221
O3 -0.00169 0.00907 -0.01624
O4 0.00241 -0.00307 -0.00641
O5 -0.00051 -0.00542 0.01314
O6 -0.00578 -0.01109 -0.01067
O7 0.00411 0.01467 -0.02144
O8 0.00064 0.00391 -0.00863
O9 -0.00756 0.00655 -0.00440
O10 -0.00107 0.00714 -0.00123
O11 0.00082 0.00239 -0.00604
O12 0.00338 0.01413 0.00420
Na1 -0.00152 0.00133 0.00011
Na2 -0.00078 0.00195 0.00335
S1 -0.00016 -0.00433 -0.00082
S2 0.00267 0.00153 0.00037
Cu1 0.00103 -0.00256 -0.00429
Cu2 -0.00098 0.00021 -0.00431
Cu3 0.00118 -0.00499 -0.00282
Ag1 0.00007 0.00005 -0.00219
Ag2 -0.00118 -0.00059 0.00035
In1 -0.00193 0.01413 -0.00658
In2 0.00016 -0.00118 0.00517
Sn1 0.02146 0.00162 -0.07170
Sn2 0.00571 -0.00008 0.01681
Sn3 -0.00574 -0.01579 0.00746
Sn4 -0.02119 0.04182 -0.05037

O3 moved by 0.01500 -0.00001 0.00000; energy -82693.793292
Li1 0.00005 0.00122 0.00063
Li2 -0.00188 0.00046 0.00171
Li3 0.01066 0.00267 -0.00700
O1 0.03752 0.00071 -0.00176
O2 -0.00021 -0.00221 0.00145
O3 -0.16716 -0.00670 -0.02830
O4 0.01137 -0.00849 -0.00366
O5 0.00015 -0.00198 -0.00092
O6 -0.00705 0.01175 -0.00527
O7 -0.00187 0.00049 0.00183
O8 0.01887 -0.00095 0.00927
O9 -0.00065 -0.00056 0.00161
O10 0.00083 0.00112 0.00159
O11 -0.00158 0.00235 0.00557
O12 0.00031 -0.00011 -0.00037
Na1 0.00025 0.00058 -0.00105
Na2 0.00040 0.00125 -0.00057
S1 -0.00116 0.00004 0.00046
S2 0.00756 -0.00253 -0.00202
Cu1 0.00057 -0.00033 -0.00131
Cu2 0.00330 -0.00496 -0.00553
Cu3 0.00212 -0.00321 0.00026
Ag1 0.00139 0.00183 0.00021
Ag2 -0.00228 -0.00031 0.00064
In1 -0.00058 0.00024 0.00297
In2 0.00393 -0.00064 0.00338
Sn1 0.03199 -0.02306 0.01716
Sn2 0.05169 0.03060 0.01591
Sn3 0.00304 -0.00114 -0.00656
Sn4 -0.00167 0.00188 -0.00029

O3 moved by -0.01500 0.00001 0.00000; energy -82693.793317
Li1 -0.00054 -0.00016 0.00059
Li2 0.00053 0.00087 -0.00017
Li3 -0.01131 -0.00413 0.00709
O1 -0.03550 -0.00213 -0.00096
O2 0.00083 -0.00024 -0.00148
O3 0.16216 0.00221 0.02756
O4 -0.00928 0.00816 0.00521
O5 -0.00028 0.00011 -0.00159
O6 0.00509 -0.01621 0.00501
O7 0.00117 0.00196 0.00005
O8 -0.01894 0.00265 -0.00841
O9 -0.00065 0.00136 -0.00183
O10 -0.00083 -0.00277 -0.00208
O11 0.00220 -0.00393 -0.00439
O12 0.00080 -0.00085 -0.00084
Na1 -0.00152 0.00051 0.00035
Na2 0.00009 -0.00191 0.00092
S1 -0.00065 0.00103 -0.00105
S2 -0.00093 0.00483 -0.00019
Cu1 -0.00035 0.00185 -0.00164
Cu2 -0.00526 0.00551 0.00758
Cu3 -0.00375 -0.00176 -0.00191
Ag1 -0.00006 0.00246 -0.00141
Ag2 -0.00149 0.00019 0.00193
In1 -0.00040 -0.00146 -0.00027
In2 -0.00299 0.00029 -0.00277
Sn1 -0.03000 0.02673 -0.01730
Sn2 -0.04785 -0.02477 -0.01531
Sn3 0.00004 -0.00046 0.00528
Sn4 -0.00041 0.00009 0.00208

O3 moved by -0.00047 0.01499 0.00001; energy -82693.792740
Li1 -0.00087 0.00260 0.00356
Li2 -0.00368 -0.00512 0.00480
Li3 0.00267 0.00959 -0.00638
O1 -0.00022 -0.00995 -0.00590
O2 0.00068 -0.00566 -0.01077
O3 0.00103 -0.24122 0.02224
O4 -0.00857 0.00882 0.00883
O5 -0.00264 0.00627 -0.00762
O6 0.01408 0.04061 -0.01206
O7 -0.00061 -0.00027 -0.00348
O8 -0.00203 -0.00618 -0.00092
O9 -0.00152 0.00000 -0.00155
O10 0.00073 0.00017 0.00319
O11 0.00303 -0.00025 0.01340
O12 0.00004 0.00323 0.00032
Na1 0.00108 -0.00530 -0.00031
Na2 0.00114 -0.00041 0.00175
S1 -0.00086 0.00181 0.00446
S2 -0.00451 0.01414 0.00316
Cu1 0.00157 -0.00014 -0.00470
Cu2 -0.00379 0.04321 0.02708
Cu3 0.00026 0.00175 0.00191
Ag1 0.00030 -0.00056 -0.00131
Ag2 -0.00198 -0.00106 -0.00059
In1 -0.00154 0.00809 -0.00002
In2 0.00234 -0.00582 -0.01305
Sn1 -0.02238 0.08223 -0.02947
Sn2 0.02694 0.05644 0.00024
Sn3 0.00054 0.00466 -0.00316
Sn4 -0.00131 -0.00165 0.00638

O3 moved by 0.00047 -0.01499 -0.00001; energy -82693.792730
Li1 0.00035 -0.00151 -0.00237
Li2 0.00230 0.00645 -0.00321
Li3 -0.00325 -0.01083 0.00612
O1 0.00213 0.00816 0.00373
O2 -0.00009 0.00319 0.01065
O3 -0.00038 0.24032 -0.01453
O4 0.01041 -0.00920 -0.00717
O5 0.00250 -0.00820 0.00509
O6 -0.01518 -0.04370 0.01149
O7 -0.00008 0.00275 0.00530
O8 0.00171 0.00800 0.00119
O9 0.00021 0.00081 0.00126
O10 -0.00075 -0.00189 -0.00376
O11 -0.00229 -0.00145 -0.01220
O12 0.00109 -0.00424 -0.00160
Na1 -0.00233 0.00638 -0.00040
Na2 -0.00069 -0.00029 -0.00141
S1 -0.00095 -0.00073 -0.00508
S2 0.01134 -0.01200 -0.00545
Cu1 -0.00134 0.00163 0.00175
Cu2 0.00216 -0.04769 -0.02857
Cu3 -0.00187 -0.00684 -0.00361
Ag1 0.00102 0.00483 0.00010
Ag2 -0.00178 0.00095 0.00316
In1 0.00058 -0.00939 0.00271
In2 -0.00139 0.00555 0.01362
Sn1 0.02146 -0.07507 0.02648
Sn2 -0.02666 -0.05349 -0.00095
Sn3 0.00246 -0.00615 0.00215
Sn4 -0.00073 0.00367 -0.00449

O3 moved by -0.00005 -0.00528 0.01404; energy -82693.793343
Li1 0.00121 0.00093 -0.00260
Li2 0.00036 0.00294 -0.00119
Li3 -0.00966 -0.00822 0.02223
O1 0.00403 0.00058 -0.00190
O2 0.00174 -0.00610 0.01797
O3 -0.02145 0.09996 -0.13277
O4 0.00133 0.00354 -0.00728
O5 0.00160 -0.00535 0.00225
O6 -0.00960 -0.02255 -0.00568
O7 -0.00103 -0.00126 0.01597
O8 0.00658 0.00306 0.00797
O9 0.00034 -0.00151 0.00464
O10 0.00056 0.00113 0.00367
O11 0.00212 0.00828 0.00571
O12 0.00039 0.00062 0.00332
Na1 -0.00162 0.00187 0.00026
Na2 -0.00056 0.00316 -0.00119
S1 -0.00076 0.00007 0.00163
S2 0.00742 -0.00357 -0.00311
Cu1 -0.00024 0.00067 -0.00016
Cu2 -0.00447 0.01223 0.01310
Cu3 0.00022 -0.00409 -0.00066
Ag1 0.00025 0.00227 -0.00127
Ag2 -0.00214 0.00008 0.00017
In1 0.00010 -0.00430 0.00117
In2 0.00400 -0.00750 -0.00044
Sn1 0.02739 -0.05929 0.05477
Sn2 -0.00568 -0.02154 0.02956
Sn3 -0.00069 -0.00270 -0.01427
Sn4 -0.00181 0.00659 -0.01183

O3 moved by 0.00005 0.00528 -0.01404; energy -82693.793329
Li1 -0.00176 0.00014 0.00379
Li2 -0.00171 -0.00161 0.00272
Li3 0.00788 0.00605 -0.02080
O1 -0.00219 -0.00223 -0.00021
O2 -0.00119 0.00384 -0.01853
O3 0.02656 -0.10271 0.13405
O4 0.00083 -0.00409 0.00876
O5 -0.00174 0.00346 -0.00471
O6 0.00803 0.01826 0.00569
O7 0.00034 0.00371 -0.01393
O8 -0.00676 -0.00118 -0.00763
O9 -0.00166 0.00233 -0.00490
O10 -0.00058 -0.00279 -0.00420
O11 -0.00138 -0.00983 -0.00460
O12 0.00075 -0.00154 -0.00451
Na1 0.00035 -0.00077 -0.00096
Na2 0.00100 -0.00381 0.00153
S1 -0.00105 0.00099 -0.00224
S2 -0.00080 0.00593 0.00090
Cu1 0.00044 0.00085 -0.00279
Cu2 0.00252 -0.01189 -0.01089
Cu3 -0.00190 -0.00097 -0.00103
Ag1 0.00108 0.00201 0.00006
Ag2 -0.00163 -0.00020 0.00241
In1 -0.00108 0.00315 0.00155
In2 -0.00303 0.00714 0.00110
Sn1 -0.02824 0.06639 -0.05641
Sn2 0.00338 0.02307 -0.03088
Sn3 0.00363 0.00107 0.01310
Sn4 -0.00016 -0.00477 0.01360

O4 moved by 0.01500 -0.00001 0.00000; energy -82693.793096
Li1 -0.00113 0.00102 0.00019
Li2 -0.00140 0.00100 -0.00034
Li3 0.00174 0.00078 -0.00152
O1 -0.00145 0.00897 0.01303
O2 0.00063 -0.00065 -0.00125
O3 0.01034 -0.00854 -0.00270
O4 -0.19263 -0.04557 -0.01893
O5 -0.00124 -0.00102 -0.00234
O6 0.04819 -0.00270 -0.00204
O7 0.00069 0.00190 0.00015
O8 0.00116 0.01235 -0.00831
O9 -0.00128 0.00091 -0.00187
O10 -0.00079 -0.00234 -0.00053
O11 0.02558 -0.00359 -0.00412
O12 0.00051 -0.00058 -0.00128
Na1 0.00225 0.00050 0.00026
Na2 -0.00022 -0.00148 0.00039
S1 -0.00220 0.00345 0.00412
S2 0.00411 0.00050 -0.00063
Cu1 0.00000 0.00088 -0.00141
Cu2 -0.00095 0.00184 0.00157
Cu3 -0.00060 -0.00484 -0.00113
Ag1 0.00081 0.00219 -0.00040
Ag2 -0.00149 0.00041 0.00137
In1 -0.00126 -0.00066 0.00032
In2 0.02991 0.00753 0.04715
Sn1 0.03512 -0.01278 -0.02763
Sn2 0.04657 0.03743 0.00001
Sn3 0.00001 0.00179 0.00517
Sn4 -0.00103 0.00133 0.00273

O4 moved by -0.01500 0.00001 0.00000; energy -82693.793036
Li1 0.00060 0.00007 0.00101
Li2 0.00001 0.00030 0.00194
Li3 -0.00217 -0.00198 0.00106
O1 0.00373 -0.01067 -0.01532
O2 -0.00008 -0.00179 0.00117
O3 -0.01030 0.00980 0.00358
O4 0.20028 0.05046 0.02151
O5 0.00104 -0.00085 -0.00007
O6 -0.04982 -0.00157 0.00115
O7 -0.00139 0.00051 0.00172
O8 -0.00124 -0.01068 0.00876
O9 -0.00001 -0.00011 0.00162
O10 0.00079 0.00068 -0.00001
O11 -0.02503 0.00184 0.00569
O12 0.00060 -0.00040 0.00005
Na1 -0.00345 0.00068 -0.00100
Na2 0.00069 0.00080 -0.00003
S1 0.00034 -0.00242 -0.00481
S2 0.00257 0.00184 -0.00160
Cu1 0.00019 0.00063 -0.00151
Cu2 -0.00089 -0.00169 0.00019
Cu3 -0.00109 -0.00022 -0.00058
Ag1 0.00054 0.00211 -0.00080
Ag2 -0.00229 -0.00052 0.00120
In1 0.00030 -0.00059 0.00242
In2 -0.02887 -0.00770 -0.04474
Sn1 -0.03232 0.01431 0.02676
Sn2 -0.05475 -0.04021 -0.00203
Sn3 0.00294 -0.00323 -0.00638
Sn4 -0.00096 0.00062 -0.00093

O4 moved by -0.00047 0.01499 0.00001; energy -82693.793641
Li1 -0.00117 0.00154 -0.00121
Li2 0.00109 0.00065 0.00342
Li3 0.00210 -0.00518 0.00142
O1 0.00808 0.01009 0.02133
O2 -0.00011 -0.00093 0.00316
O3 -0.00852 0.00973 0.00784
O4 -0.03954 -0.12061 -0.05190
O5 0.00161 -0.00336 -0.01214
O6 0.00287 -0.01262 -0.00387
O7 0.00130 0.00227 -0.00177
O8 0.01123 0.01835 -0.01456
O9 -0.00221 0.00126 -0.00322
O10 -0.00126 -0.00318 -0.00213
O11 0.00367 -0.00767 -0.00076
O12 0.00092 -0.00084 -0.00166
Na1 -0.00138 0.00180 0.00077
Na2 -0.00016 -0.00365 0.00052
S1 0.00178 0.00839 0.01364
S2 0.00235 0.00366 -0.00076
Cu1 0.00017 0.00135 -0.00153
Cu2 -0.00125 -0.00337 -0.00135
Cu3 -0.00030 -0.00708 -0.00191
Ag1 0.00068 0.00180 0.00018
Ag2 -0.00104 0.00047 0.00017
In1 -0.00216 -0.00074 -0.00381
In2 0.00130 0.00896 0.00230
Sn1 -0.01108 0.03775 0.02789
Sn2 0.03460 0.05417 0.00484
Sn3 -0.00206 0.00431 0.01017
Sn4 -0.00159 0.00267 0.00493

O4 moved by 0.00047 -0.01499 -0.00001; energy -82693.793647
Li1 0.00066 -0.00048 0.00239
Li2 -0.00245 0.00071 -0.00187
Li3 -0.00257 0.00402 -0.00190
O1 -0.00622 -0.01187 -0.02398
O2 0.00067 -0.00146 -0.00318
O3 0.00877 -0.00835 -0.00701
O4 0.04414 0.12076 0.05566
O5 -0.00176 0.00146 0.00964
O6 -0.00460 0.00814 0.00369
O7 -0.00201 0.00020 0.00366
O8 -0.01177 -0.01696 0.01524
O9 0.00091 -0.00045 0.00299
O10 0.00127 0.00152 0.00158
O11 -0.00296 0.00607 0.00183
O12 0.00020 -0.00014 0.00042
Na1 0.00044 -0.00005 -0.00170
Na2 0.00064 0.00295 -0.00017
S1 -0.00357 -0.00721 -0.01409
S2 0.00431 -0.00133 -0.00147
Cu1 0.00002 0.00018 -0.00139
Cu2 -0.00059 0.00350 0.00309
Cu3 -0.00139 0.00203 0.00020
Ag1 0.00066 0.00251 -0.00137
Ag2 -0.00272 -0.00058 0.00239
In1 0.00118 -0.00051 0.00651
In2 -0.00076 -0.00939 -0.00249
Sn1 0.01372 -0.03531 -0.02776
Sn2 -0.03893 -0.05323 -0.00640
Sn3 0.00509 -0.00596 -0.01136
Sn4 -0.00044 -0.00075 -0.00315

O4 moved by -0.00005 -0.00528 0.01404; energy -82693.792917
Li1 -0.00084 0.00006 -0.00325
Li2 -0.00355 0.00429 -0.00377
Li3 -0.00263 0.00231 0.00183
O1 0.00955 0.02335 0.01207
O2 -0.00151 0.00260 0.00751
O3 -0.00130 0.00510 -0.00734
O4 -0.00379 -0.00785 -0.23528
O5 -0.00428 -0.01072 0.03130
O6 -0.00690 0.00147 -0.00026
O7 -0.00059 0.00024 0.00416
O8 -0.00909 -0.01654 0.00187
O9 0.00075 -0.00040 0.00620
O10 -0.00089 -0.00910 0.01754
O11 -0.00119 -0.00355 0.00390
O12 -0.00137 -0.00178 0.00497
Na1 -0.00062 0.00179 0.00394
Na2 0.00064 0.00069 0.00052
S1 0.00107 0.00824 0.00688
S2 0.00390 -0.00065 -0.00036
Cu1 0.00014 0.00079 -0.00154
Cu2 -0.00167 -0.00032 -0.00030
Cu3 0.00036 -0.00732 -0.00172
Ag1 0.00054 0.00418 -0.00376
Ag2 -0.00135 0.00001 -0.00011
In1 -0.00120 -0.00179 -0.00345
In2 0.04532 0.00338 0.09883
Sn1 -0.01866 0.00730 0.05232
Sn2 -0.00626 -0.01580 0.03798
Sn3 0.00514 0.00596 -0.01313
Sn4 0.00022 0.00409 -0.01755

O4 moved by 0.00005 0.00528 -0.01404; energy -82693.792906
Li1 0.00032 0.00102 0.00442
Li2 0.00224 -0.00296 0.00533
Li3 0.00218 -0.00348 -0.00225
O1 -0.00768 -0.02527 -0.01419
O2 0.00207 -0.00504 -0.00750
O3 0.00122 -0.00353 0.00833
O4 -0.00092 0.00753 0.23415
O5 0.00421 0.00912 -0.03447
O6 0.00536 -0.00597 0.00017
O7 -0.00009 0.00220 -0.00230
O8 0.00870 0.01811 -0.00164
O9 -0.00209 0.00115 -0.00649
O10 0.00083 0.00727 -0.01776
O11 0.00190 0.00189 -0.00280
O12 0.00252 0.00082 -0.00619
Na1 -0.00050 -0.00042 -0.00472
Na2 -0.00017 -0.00138 -0.00015
S1 -0.00288 -0.00704 -0.00750
S2 0.00276 0.00298 -0.00185
Cu1 0.00004 0.00072 -0.00139
Cu2 -0.00018 0.00042 0.00202
Cu3 -0.00205 0.00225 0.00001
Ag1 0.00080 0.00005 0.00253
Ag2 -0.00242 -0.00012 0.00267
In1 0.00022 0.00054 0.00616
In2 -0.04041 -0.00228 -0.09171
Sn1 0.02349 -0.00715 -0.05502
Sn2 0.00484 0.01804 -0.03923
Sn3 -0.00207 -0.00741 0.01203
Sn4 -0.00232 -0.00201 0.01937

O5 moved by 0.01500 -0.00001 0.00000; energy -82693.793598
Li1 -0.00609 -0.00661 -0.00222
Li2 0.00979 -0.00056 -0.00043
Li3 0.00017 -0.00045 -0.00024
O1 0.00074 0.00835 -0.00506
O2 0.00865 -0.02428 -0.00819
O3 0.00019 -0.00182 0.00128
O4 -0.00004 0.00142 -0.00320
O5 -0.12507 0.05157 0.02369
O6 0.01994 -0.00902 0.00988
O7 -0.00037 0.00092 -0.00008
O8 0.00044 0.00031 0.00034
O9 -0.00073 0.00468 0.01226
O10 -0.00024 -0.00183 0.00264
O11 0.00001 -0.00103 0.00102
O12 0.02234 0.00369 -0.00878
Na1 0.00357 0.00123 0.00134
Na2 -0.00006 -0.00055 0.00022
S1 -0.00107 0.00038 -0.00055
S2 0.00632 -0.00114 -0.00156
Cu1 0.00081 0.00010 -0.00280
Cu2 -0.00124 0.00072 0.00102
Cu3 -0.00045 -0.00403 -0.00184
Ag1 0.00213 0.00576 -0.00184
Ag2 -0.00179 -0.00054 0.00114
In1 0.00079 0.00529 0.00251
In2 0.00197 0.00028 0.00035
Sn1 0.03454 -0.02843 0.01331
Sn2 -0.00619 0.00466 0.00076
Sn3 -0.00370 0.00398 -0.00026
Sn4 0.03458 -0.01303 -0.03468

O5 moved by -0.01500 0.00001 0.00000; energy -82693.793588
Li1 0.00556 0.00776 0.00347
Li2 -0.01357 0.00243 0.00246
Li3 -0.00060 -0.00075 -0.00022
O1 0.00137 -0.01000 0.00283
O2 -0.00810 0.02156 0.00799
O3 -0.00023 0.00331 -0.00037
O4 0.00223 -0.00189 0.00464
O5 0.12723 -0.05254 -0.02599
O6 -0.02150 0.00438 -0.00980
O7 -0.00033 0.00151 0.00196
O8 -0.00070 0.00149 0.00005
O9 -0.00043 -0.00392 -0.01251
O10 0.00026 0.00011 -0.00315
O11 0.00069 -0.00061 0.00011
O12 -0.02106 -0.00451 0.00721
Na1 -0.00485 -0.00010 -0.00200
Na2 0.00053 -0.00015 0.00013
S1 -0.00074 0.00068 -0.00006
S2 0.00032 0.00352 -0.00064
Cu1 -0.00064 0.00139 -0.00013
Cu2 -0.00061 -0.00060 0.00073
Cu3 -0.00125 -0.00104 0.00015
Ag1 -0.00086 -0.00164 0.00068
Ag2 -0.00198 0.00043 0.00142
In1 -0.00176 -0.00655 0.00020
In2 -0.00097 -0.00060 0.00027
Sn1 -0.03236 0.02972 -0.01176
Sn2 0.00431 -0.00270 -0.00202
Sn3 0.00665 -0.00544 -0.00082
Sn4 -0.03670 0.01475 0.03522

O5 moved by -0.00047 0.01499 0.00001; energy -82693.793331
Li1 -0.00277 -0.00334 -0.00322
Li2 -0.00280 0.01045 -0.00077
Li3 -0.00003 -0.00164 0.00003
O1 0.01018 0.02250 -0.00951
O2 -0.02025 0.02807 0.01548
O3 -0.00107 0.00807 -0.00156
O4 0.00100 -0.00267 -0.01060
O5 0.05421 -0.15781 0.00838
O6 -0.00764 -0.00590 -0.00588
O7 0.00003 -0.00080 0.00147
O8 -0.00031 0.00109 -0.00200
O9 0.00503 -0.00250 0.01322
O10 -0.00087 -0.00008 -0.01483
O11 0.00082 -0.00088 -0.00331
O12 0.00394 -0.00439 -0.00725
Na1 -0.00053 0.00524 0.00036
Na2 -0.00010 -0.00189 -0.00099
S1 -0.00133 0.00059 -0.00208
S2 -0.00053 0.00579 0.00001
Cu1 0.00093 0.00068 -0.00088
Cu2 0.00042 -0.00112 0.00000
Cu3 -0.00024 -0.00734 -0.00317
Ag1 0.00304 0.00897 0.00215
Ag2 -0.00204 0.00035 0.00312
In1 -0.00293 -0.01505 -0.00037
In2 0.00006 -0.00012 0.00757
Sn1 -0.02259 0.07070 -0.02255
Sn2 -0.00360 -0.00106 0.01090
Sn3 0.00223 0.00802 0.00485
Sn4 -0.01235 0.03609 0.02149

O5 moved by 0.00047 -0.01499 -0.00001; energy -82693.793334
Li1 0.00227 0.00433 0.00445
Li2 0.00140 -0.00908 0.00239
Li3 -0.00041 0.00044 -0.00051
O1 -0.00848 -0.02456 0.00752
O2 0.02141 -0.03095 -0.01599
O3 0.00102 -0.00649 0.00249
O4 0.00111 0.00225 0.01210
O5 -0.05776 0.16073 -0.01478
O6 0.00593 0.00163 0.00558
O7 -0.00072 0.00326 0.00043
O8 0.00004 0.00070 0.00242
O9 -0.00628 0.00346 -0.01341
O10 0.00085 -0.00172 0.01421
O11 -0.00011 -0.00077 0.00443
O12 -0.00293 0.00321 0.00606
Na1 -0.00066 -0.00401 -0.00081
Na2 0.00057 0.00118 0.00133
S1 -0.00048 0.00048 0.00143
S2 0.00713 -0.00344 -0.00217
Cu1 -0.00076 0.00089 -0.00201
Cu2 -0.00226 0.00125 0.00175
Cu3 -0.00148 0.00234 0.00148
Ag1 -0.00167 -0.00342 -0.00361
Ag2 -0.00172 -0.00047 -0.00052
In1 0.00195 0.01382 0.00309
In2 0.00091 -0.00014 -0.00694
Sn1 0.02804 -0.07439 0.02770
Sn2 0.00180 0.00282 -0.01220
Sn3 0.00077 -0.00952 -0.00614
Sn4 0.01043 -0.03380 -0.01975

O5 moved by -0.00005 -0.00528 0.01404; energy -82693.792902
Li1 -0.00030 -0.00083 0.00749
Li2 -0.00051 -0.00505 0.01404
Li3 -0.00030 0.00082 -0.00306
O1 -0.00578 -0.02163 -0.00149
O2 0.00159 0.00197 -0.01493
O3 0.00065 -0.00772 0.00239
O4 0.00001 -0.00975 0.03417
O5 0.00236 0.06959 -0.20594
O6 0.01302 -0.00934 0.00877
O7 -0.00090 0.00170 0.00538
O8 -0.00052 -0.00324 0.00886
O9 0.00989 0.01231 0.01542
O10 0.00017 -0.01407 0.02181
O11 0.00016 -0.00355 0.00970
O12 -0.01045 -0.00652 0.00432
Na1 -0.00069 -0.00350 0.00320
Na2 -0.00008 -0.00136 -0.00202
S1 -0.00096 0.00175 0.00260
S2 0.00300 0.00222 -0.00326
Cu1 0.00016 0.00312 0.00073
Cu2 -0.00053 0.00180 0.00215
Cu3 -0.00203 0.00220 0.00130
Ag1 -0.00039 -0.00090 0.00190
Ag2 -0.00170 -0.00041 0.00033
In1 -0.00014 0.00202 0.00053
In2 -0.00022 0.00266 -0.01701
Sn1 0.02001 -0.04219 0.04970
Sn2 0.00392 0.01566 -0.01576
Sn3 -0.00343 0.00421 -0.01878
Sn4 -0.02608 0.00807 0.08750

O5 moved by 0.00005 0.00528 -0.01404; energy -82693.792923
Li1 -0.00025 0.00183 -0.00633
Li2 -0.00072 0.00636 -0.01248
Li3 -0.00015 -0.00200 0.00261
O1 0.00766 0.01979 -0.00084
O2 -0.00115 -0.00415 0.01494
O3 -0.00070 0.00922 -0.00150
O4 0.00205 0.00907 -0.03201
O5 -0.00836 -0.06433 0.20711
O6 -0.01453 0.00494 -0.00902
O7 0.00018 0.00074 -0.00343
O8 0.00023 0.00497 -0.00849
O9 -0.01139 -0.01179 -0.01573
O10 -0.00024 0.01268 -0.02286
O11 0.00054 0.00192 -0.00858
O12 0.01179 0.00562 -0.00550
Na1 -0.00045 0.00479 -0.00357
Na2 0.00055 0.00067 0.00239
S1 -0.00083 -0.00063 -0.00317
S2 0.00370 0.00007 0.00102
Cu1 0.00002 -0.00162 -0.00365
Cu2 -0.00133 -0.00166 -0.00042
Cu3 0.00035 -0.00724 -0.00301
Ag1 0.00173 0.00548 -0.00321
Ag2 -0.00207 0.00031 0.00223
In1 -0.00085 -0.00333 0.00215
In2 0.00110 -0.00308 0.01760
Sn1 -0.01510 0.03905 -0.04606
Sn2 -0.00567 -0.01368 0.01459
Sn3 0.00651 -0.00567 0.01763
Sn4 0.02733 -0.00829 -0.09238

O6 moved by 0.01500 -0.00001 0.00000; energy -82693.792775
Li1 0.00000 0.00199 0.00511
Li2 0.01493 0.00994 -0.01058
Li3 -0.00106 -0.00058 0.00005
O1 0.01809 -0.01556 -0.00798
O2 -0.00147 0.00383 0.00717
O3 -0.00594 0.01524 -0.00353
O4 0.04999 0.00499 -0.00331
O5 0.02052 -0.00695 0.01098
O6 -0.23318 -0.03326 -0.06117
O7 -0.00072 0.00032 0.00139
O8 0.00006 0.00125 0.00075
O9 0.00048 0.00109 0.00099
O10 -0.00001 -0.00188 0.00110
O11 -0.00171 -0.00220 0.00698
O12 -0.00072 -0.00130 -0.00033
Na1 0.00007 0.00156 0.00065
Na2 0.00036 -0.00063 -0.00003
S1 -0.00095 0.00105 -0.00051
S2 0.00248 0.00399 -0.00178
Cu1 0.00012 0.00076 -0.00109
Cu2 -0.00045 -0.00138 -0.00026
Cu3 -0.00100 0.00074 -0.00015
Ag1 0.00035 0.00363 -0.00098
Ag2 -0.00204 0.00000 0.00114
In1 -0.00020 -0.00311 0.00095
In2 0.00210 -0.00080 0.00313
Sn1 0.09901 0.05791 0.03499
Sn2 0.03973 -0.04431 0.02429
Sn3 0.00027 0.00180 -0.00272
Sn4 0.00083 0.00189 -0.00519

O6 moved by -0.01500 0.00001 0.00000; energy -82693.792762
Li1 -0.00047 -0.00092 -0.00392
Li2 -0.01596 -0.00799 0.01141
Li3 0.00059 -0.00061 -0.00048
O1 -0.01587 0.01362 0.00561
O2 0.00219 -0.00626 -0.00726
O3 0.00620 -0.01362 0.00448
O4 -0.04803 -0.00559 0.00546
O5 -0.02093 0.00533 -0.01399
O6 0.23911 0.03675 0.06341
O7 0.00004 0.00214 0.00047
O8 -0.00036 0.00054 -0.00038
O9 -0.00180 -0.00029 -0.00128
O10 0.00000 0.00021 -0.00163
O11 0.00234 0.00062 -0.00596
O12 0.00185 0.00032 -0.00090
Na1 -0.00159 -0.00027 -0.00133
Na2 0.00012 -0.00006 0.00040
S1 -0.00085 0.00004 -0.00007
S2 0.00414 -0.00169 -0.00042
Cu1 0.00006 0.00076 -0.00184
Cu2 -0.00139 0.00147 0.00198
Cu3 -0.00067 -0.00577 -0.00156
Ag1 0.00099 0.00062 -0.00020
Ag2 -0.00173 -0.00012 0.00143
In1 -0.00078 0.00186 0.00175
In2 -0.00125 0.00045 -0.00259
Sn1 -0.10522 -0.06190 -0.03753
Sn2 -0.04064 0.04365 -0.02371
Sn3 0.00279 -0.00339 0.00159
Sn4 -0.00295 0.00013 0.00710

O6 moved by -0.00047 0.01499 0.00001; energy -82693.792754
Li1 0.00055 0.00205 -0.00192
Li2 0.00863 0.01477 -0.01135
Li3 -0.00192 -0.00216 0.00293
O1 -0.01122 0.00706 0.00474
O2 0.00356 -0.00161 0.00921
O3 0.01388 0.04220 -0.00503
O4 -0.00097 -0.01077 0.00089
O5 -0.00743 -0.00477 -0.01077
O6 -0.02939 -0.23584 0.05713
O7 -0.00057 0.00056 -0.00108
O8 -0.00069 0.00133 -0.00260
O9 -0.00085 -0.00077 -0.00149
O10 -0.00015 -0.00043 -0.00155
O11 0.00142 -0.00403 -0.00604
O12 0.00050 0.00094 -0.00647
Na1 0.00171 -0.00088 -0.00175
Na2 0.00044 -0.00169 -0.00021
S1 -0.00127 0.00033 0.00152
S2 0.00592 0.01377 -0.00375
Cu1 0.00069 -0.00056 -0.00114
Cu2 0.00055 -0.00681 -0.00344
Cu3 -0.00109 -0.00673 -0.00014
Ag1 0.00054 0.00050 0.00054
Ag2 -0.00192 0.00026 0.00106
In1 -0.00108 -0.00320 -0.00039
In2 0.00077 0.00381 -0.00146
Sn1 0.06738 0.07848 0.01883
Sn2 -0.04765 0.10794 -0.04876
Sn3 0.00169 -0.00078 0.00540
Sn4 -0.00213 0.00704 0.00712

O6 moved by 0.00047 -0.01499 -0.00001; energy -82693.792788
Li1 -0.00105 -0.00104 0.00309
Li2 -0.00933 -0.01307 0.01212
Li3 0.00149 0.00095 -0.00343
O1 0.01352 -0.00875 -0.00709
O2 -0.00298 -0.00068 -0.00930
O3 -0.01448 -0.04208 0.00618
O4 0.00326 0.01037 0.00050
O5 0.00726 0.00279 0.00829
O6 0.02576 0.23772 -0.06035
O7 -0.00012 0.00190 0.00297
O8 0.00039 0.00055 0.00296
O9 -0.00046 0.00158 0.00125
O10 0.00014 -0.00125 0.00102
O11 -0.00075 0.00250 0.00713
O12 0.00063 -0.00195 0.00522
Na1 -0.00332 0.00236 0.00111
Na2 0.00003 0.00099 0.00055
S1 -0.00054 0.00073 -0.00213
S2 0.00080 -0.01133 0.00148
Cu1 -0.00049 0.00210 -0.00177
Cu2 -0.00242 0.00701 0.00527
Cu3 -0.00058 0.00168 -0.00155
Ag1 0.00079 0.00381 -0.00172
Ag2 -0.00186 -0.00036 0.00151
In1 0.00011 0.00190 0.00311
In2 0.00020 -0.00410 0.00217
Sn1 -0.06784 -0.07694 -0.01875
Sn2 0.05031 -0.11147 0.05211
Sn3 0.00133 -0.00081 -0.00656
Sn4 0.00010 -0.00509 -0.00537

O6 moved by -0.00005 -0.00528 0.01404; energy -82693.793163
Li1 0.00274 -0.00545 -0.00352
Li2 -0.01494 -0.01383 0.02550
Li3 0.00015 0.00116 -0.00193
O1 0.00110 0.00309 -0.00958
O2 0.00594 0.01341 0.01270
O3 -0.00982 -0.02556 -0.00756
O4 -0.00029 -0.00015 -0.00091
O5 0.01133 -0.00461 0.00894
O6 -0.04928 0.13683 -0.14606
O7 -0.00123 -0.00070 0.00536
O8 0.00088 -0.00257 0.00201
O9 0.00005 0.00041 0.00447
O10 0.00042 -0.00396 0.00519
O11 0.00150 -0.01017 0.02962
O12 -0.00044 -0.00619 0.01117
Na1 -0.00163 0.00036 0.00520
Na2 0.00024 -0.00020 -0.00017
S1 -0.00133 0.00225 0.00185
S2 0.00274 -0.00414 -0.00197
Cu1 -0.00010 0.00229 -0.00061
Cu2 -0.00206 0.00441 0.00312
Cu3 -0.00098 -0.00197 -0.00172
Ag1 0.00041 0.00470 -0.00198
Ag2 -0.00193 0.00000 0.00060
In1 -0.00008 -0.00555 -0.00039
In2 0.00829 -0.00314 -0.01118
Sn1 0.00435 -0.01204 0.03171
Sn2 0.04741 -0.08078 0.06910
Sn3 -0.00059 0.00883 -0.01420
Sn4 -0.00293 0.00331 -0.01478

O6 moved by 0.00005 0.00528 -0.01404; energy -82693.793157
Li1 -0.00328 0.00658 0.00471
Li2 0.01520 0.01665 -0.02544
Li3 -0.00061 -0.00236 0.00149
O1 0.00087 -0.00466 0.00735
O2 -0.00544 -0.01600 -0.01280
O3 0.00962 0.02687 0.00820
O4 0.00262 -0.00026 0.00223
O5 -0.01165 0.00271 -0.01145
O6 0.04102 -0.13744 0.14414
O7 0.00052 0.00311 -0.00350
O8 -0.00116 0.00440 -0.00173
O9 -0.00135 0.00038 -0.00473
O10 -0.00041 0.00228 -0.00570
O11 -0.00074 0.00840 -0.02779
O12 0.00156 0.00528 -0.01250
Na1 0.00036 0.00076 -0.00592
Na2 0.00024 -0.00049 0.00053
S1 -0.00048 -0.00117 -0.00246
S2 0.00391 0.00646 -0.00023
Cu1 0.00028 -0.00080 -0.00233
Cu2 0.00020 -0.00430 -0.00138
Cu3 -0.00070 -0.00311 0.00001
Ag1 0.00093 -0.00042 0.00077
Ag2 -0.00184 -0.00012 0.00196
In1 -0.00090 0.00430 0.00309
In2 -0.00719 0.00276 0.01181
Sn1 -0.00118 0.01477 -0.03035
Sn2 -0.04497 0.07698 -0.06766
Sn3 0.00353 -0.01026 0.01307
Sn4 0.00096 -0.00128 0.01662

O7 moved by 0.01500 -0.00001 0.00000; energy -82693.792818
Li1 0.00012 0.00081 0.00047
Li2 -0.00134 0.00086 0.00063
Li3 0.01492 -0.00201 0.01135
O1 0.00129 -0.00063 -0.00266
O2 -0.00051 0.00116 -0.00390
O3 -0.00153 0.00043 -0.00039
O4 0.00211 0.00146 0.00111
O5 -0.00008 -0.00056 -0.00171
O6 -0.00124 -0.00247 -0.00115
O7 -0.23039 -0.05432 0.02937
O8 0.02424 0.00540 -0.01043
O9 0.04808 0.00021 0.00489
O10 0.01365 -0.01268 -0.00344
O11 -0.00283 0.00862 -0.00301
O12 -0.00516 0.00524 0.01034
Na1 -0.00049 0.00029 -0.00053
Na2 0.00328 -0.00125 -0.00114
S1 -0.00161 0.00261 -0.00027
S2 0.00342 0.00132 -0.00148
Cu1 -0.00027 -0.00069 -0.00163
Cu2 -0.00051 0.00043 0.00123
Cu3 -0.00101 -0.00231 -0.00073
Ag1 0.00078 0.00256 0.00101
Ag2 -0.00211 -0.00005 0.00133
In1 -0.00028 -0.00183 0.00178
In2 0.00465 0.00294 -0.00413
Sn1 0.00040 0.00135 0.00303
Sn2 0.00069 -0.00258 0.00530
Sn3 0.08922 0.05792 0.01510
Sn4 0.04242 -0.01221 -0.05034

O7 moved by -0.01500 0.00001 0.00000; energy -82693.792863
Li1 -0.00061 0.00026 0.00071
Li2 -0.00001 0.00046 0.00095
Li3 -0.01575 0.00092 -0.01273
O1 0.00074 -0.00101 0.00042
O2 0.00116 -0.00356 0.00373
O3 0.00150 0.00104 0.00133
O4 0.00004 -0.00192 0.00037
O5 -0.00004 -0.00131 -0.00083
O6 -0.00048 -0.00200 0.00090
O7 0.22277 0.05028 -0.03144
O8 -0.02422 -0.00341 0.01029
O9 -0.04929 0.00033 -0.00465
O10 -0.01379 0.01125 0.00299
O11 0.00337 -0.01022 0.00414
O12 0.00604 -0.00630 -0.01164
Na1 -0.00078 0.00079 -0.00017
Na2 -0.00245 0.00028 0.00133
S1 -0.00017 -0.00151 -0.00034
S2 0.00324 0.00099 -0.00076
Cu1 0.00046 0.00225 -0.00128
Cu2 -0.00134 -0.00030 0.00051
Cu3 -0.00068 -0.00274 -0.00096
Ag1 0.00055 0.00173 -0.00222
Ag2 -0.00166 -0.00006 0.00125
In1 -0.00071 0.00056 0.00093
In2 -0.00373 -0.00326 0.00473
Sn1 0.00190 0.00086 -0.00203
Sn2 -0.00241 0.00435 -0.00650
Sn3 -0.07850 -0.05352 -0.01435
Sn4 -0.04526 0.01477 0.05536

O7 moved by -0.00047 0.01499 0.00001; energy -82693.793659
Li1 0.00099 0.00046 0.00286
Li2 -0.00185 0.00117 -0.00084
Li3 -0.00345 0.00706 -0.00461
O1 0.00165 -0.00098 -0.00252
O2 0.00188 0.00134 -0.01312
O3 -0.00069 -0.00079 -0.00272
O4 0.00173 0.00074 0.00007
O5 -0.00037 -0.00299 -0.00152
O6 -0.00176 -0.00292 -0.00240
O7 -0.04747 -0.12026 -0.04995
O8 0.00133 -0.00556 -0.00200
O9 -0.00157 -0.00865 -0.00539
O10 -0.01021 0.00834 0.00532
O11 0.00702 0.01718 -0.00914
O12 0.00763 0.00813 0.02138
Na1 -0.00050 -0.00032 -0.00106
Na2 0.00034 0.00175 -0.00115
S1 -0.00070 0.00915 -0.00197
S2 0.00315 0.00215 0.00046
Cu1 -0.00028 -0.00364 -0.00262
Cu2 -0.00061 0.00055 0.00108
Cu3 -0.00091 -0.00248 -0.00065
Ag1 0.00090 0.00081 -0.00298
Ag2 -0.00260 -0.00044 0.00202
In1 0.00015 -0.00553 0.00401
In2 0.00722 -0.01422 0.00176
Sn1 0.00001 0.00408 0.00597
Sn2 -0.00350 0.00426 0.00842
Sn3 0.05837 0.06766 0.01571
Sn4 -0.01597 0.03396 0.03562

O7 moved by 0.00047 -0.01499 -0.00001; energy -82693.793624
Li1 -0.00151 0.00059 -0.00164
Li2 0.00048 0.00017 0.00242
Li3 0.00315 -0.00839 0.00430
O1 0.00037 -0.00065 0.00031
O2 -0.00132 -0.00368 0.01306
O3 0.00067 0.00226 0.00367
O4 0.00041 -0.00127 0.00138
O5 0.00022 0.00110 -0.00105
O6 0.00004 -0.00154 0.00213
O7 0.04279 0.12216 0.05117
O8 -0.00158 0.00727 0.00242
O9 0.00028 0.00950 0.00510
O10 0.00991 -0.01000 -0.00573
O11 -0.00609 -0.01840 0.01003
O12 -0.00642 -0.00911 -0.02222
Na1 -0.00076 0.00141 0.00037
Na2 0.00053 -0.00278 0.00130
S1 -0.00113 -0.00816 0.00138
S2 0.00352 0.00018 -0.00268
Cu1 0.00047 0.00516 -0.00029
Cu2 -0.00124 -0.00043 0.00065
Cu3 -0.00077 -0.00259 -0.00106
Ag1 0.00043 0.00348 0.00178
Ag2 -0.00117 0.00031 0.00053
In1 -0.00113 0.00428 -0.00135
In2 -0.00619 0.01386 -0.00113
Sn1 0.00233 -0.00185 -0.00496
Sn2 0.00165 -0.00225 -0.00964
Sn3 -0.05217 -0.06809 -0.01619
Sn4 0.01419 -0.03254 -0.03404

O7 moved by -0.00005 -0.00528 0.01404; energy -82693.793060
Li1 -0.00229 0.00265 -0.00277
Li2 -0.00102 0.00074 -0.00208
Li3 0.01245 -0.00702 0.02537
O1 -0.00012 -0.00184 0.00388
O2 -0.00250 -0.01344 0.02279
O3 0.00109 -0.00279 0.01495
O4 0.00008 -0.00319 0.00325
O5 -0.00092 0.00024 0.00336
O6 -0.00009 -0.00385 0.00443
O7 0.05082 -0.00278 -0.21271
O8 -0.01056 -0.00488 0.00615
O9 -0.00117 0.00327 -0.00263
O10 0.00023 0.00277 -0.00973
O11 -0.00431 -0.01848 0.00075
O12 0.00998 0.02246 0.01182
Na1 -0.00068 0.00066 -0.00126
Na2 0.00123 -0.00388 0.00491
S1 -0.00046 -0.00086 -0.00198
S2 0.00299 0.00255 0.00200
Cu1 -0.00006 -0.00297 -0.00424
Cu2 -0.00079 -0.00278 -0.00018
Cu3 -0.00101 -0.00310 -0.00114
Ag1 0.00129 0.00131 -0.00064
Ag2 -0.00182 0.00019 0.00197
In1 -0.00018 0.00603 0.00272
In2 -0.00514 0.00861 0.00458
Sn1 0.00277 0.00392 -0.01550
Sn2 0.00164 0.01019 -0.01518
Sn3 0.00491 -0.00785 0.03683
Sn4 -0.05643 0.01415 0.12034

O7 moved by 0.00005 0.00528 -0.01404; energy -82693.793066
Li1 0.00173 -0.00159 0.00397
Li2 -0.00033 0.00058 0.00366
Li3 -0.01449 0.00590 -0.02789
O1 0.00212 0.00019 -0.00608
O2 0.00302 0.01070 -0.02236
O3 -0.00111 0.00431 -0.01416
O4 0.00205 0.00270 -0.00173
O5 0.00078 -0.00210 -0.00597
O6 -0.00160 -0.00057 -0.00464
O7 -0.04443 0.00308 0.20973
O8 0.01042 0.00668 -0.00569
O9 -0.00037 -0.00244 0.00222
O10 -0.00021 -0.00449 0.00913
O11 0.00510 0.01695 0.00051
O12 -0.00865 -0.02309 -0.01309
Na1 -0.00058 0.00043 0.00055
Na2 -0.00077 0.00317 -0.00458
S1 -0.00134 0.00194 0.00136
S2 0.00367 -0.00023 -0.00423
Cu1 0.00026 0.00450 0.00132
Cu2 -0.00106 0.00294 0.00194
Cu3 -0.00068 -0.00195 -0.00055
Ag1 0.00005 0.00299 -0.00054
Ag2 -0.00195 -0.00030 0.00061
In1 -0.00079 -0.00721 0.00003
In2 0.00610 -0.00894 -0.00403
Sn1 -0.00036 -0.00182 0.01640
Sn2 -0.00354 -0.00837 0.01388
Sn3 -0.00263 0.00579 -0.03814
Sn4 0.04951 -0.00975 -0.11160

O8 moved by 0.01500 -0.00001 0.00000; energy -82693.793263
Li1 0.00006 0.00053 0.00076
Li2 -0.00031 0.00066 0.00098
Li3 0.03770 -0.00809 -0.00328
O1 0.00036 0.00013 -0.00399
O2 0.00050 -0.00068 -0.00065
O3 0.01885 -0.00050 0.00703
O4 0.00220 0.01130 -0.00441
O5 0.00049 -0.00110 -0.00172
O6 -0.00064 -0.00276 0.00078
O7 0.02379 0.00340 -0.00915
O8 -0.17063 0.08451 0.01733
O9 -0.00223 -0.00064 0.00471
O10 0.00117 0.00444 0.00977
O11 0.01730 -0.02514 -0.00808
O12 0.00090 -0.00117 -0.00277
Na1 -0.00107 0.00042 -0.00032
Na2 0.00542 0.00236 -0.00074
S1 -0.00008 -0.00037 -0.00006
S2 0.00239 0.00119 -0.00115
Cu1 0.00022 0.00101 -0.00133
Cu2 -0.00105 -0.00094 0.00001
Cu3 -0.00037 -0.00199 -0.00027
Ag1 0.00056 0.00194 -0.00153
Ag2 -0.00175 0.00015 0.00153
In1 -0.00076 -0.00119 0.00147
In2 -0.01126 -0.00688 -0.00277
Sn1 -0.00369 0.00333 0.00405
Sn2 0.04645 -0.04900 0.03347
Sn3 0.04163 -0.01898 -0.04065
Sn4 -0.00621 0.00408 0.00098

O8 moved by -0.01500 0.00001 0.00000; energy -82693.793286
Li1 -0.00060 0.00053 0.00044
Li2 -0.00106 0.00068 0.00059
Li3 -0.03405 0.00582 0.00244
O1 0.00160 -0.00176 0.00182
O2 0.00006 -0.00174 0.00057
O3 -0.01896 0.00205 -0.00640
O4 -0.00020 -0.01178 0.00590
O5 -0.00065 -0.00078 -0.00081
O6 -0.00106 -0.00170 -0.00100
O7 -0.02466 -0.00106 0.01142
O8 0.16652 -0.08371 -0.01698
O9 0.00083 0.00149 -0.00505
O10 -0.00130 -0.00612 -0.01030
O11 -0.01656 0.02391 0.00935
O12 0.00025 0.00021 0.00151
Na1 -0.00018 0.00069 -0.00039
Na2 -0.00493 -0.00315 0.00112
S1 -0.00173 0.00143 -0.00055
S2 0.00428 0.00114 -0.00106
Cu1 -0.00004 0.00051 -0.00159
Cu2 -0.00081 0.00110 0.00174
Cu3 -0.00131 -0.00308 -0.00143
Ag1 0.00078 0.00237 0.00035
Ag2 -0.00202 -0.00027 0.00103
In1 -0.00021 -0.00005 0.00125
In2 0.01224 0.00648 0.00337
Sn1 0.00609 -0.00122 -0.00307
Sn2 -0.04810 0.05237 -0.03604
Sn3 -0.03854 0.01782 0.04101
Sn4 0.00425 -0.00215 0.00077

O8 moved by -0.00047 0.01499 0.00001; energy -82693.793070
Li1 -0.00054 -0.00018 0.00271
Li2 -0.00047 -0.00085 0.00173
Li3 -0.00818 0.00897 -0.00202
O1 0.00224 -0.00400 -0.00656
O2 -0.00020 -0.00070 -0.00305
O3 -0.00241 -0.00641 -0.00014
O4 0.01270 0.01762 -0.01091
O5 -0.00068 -0.00076 -0.00558
O6 -0.00048 -0.00185 -0.00371
O7 0.00334 -0.00508 -0.00731
O8 0.09151 -0.19476 0.04725
O9 -0.00296 0.00096 -0.01858
O10 0.00295 -0.00375 0.01152
O11 -0.02933 0.02165 0.01538
O12 0.00072 -0.00214 0.00023
Na1 -0.00105 -0.00233 0.00021
Na2 0.00050 0.00274 -0.00034
S1 -0.00204 0.00494 0.00112
S2 0.00457 0.00465 0.00485
Cu1 -0.00019 0.00086 -0.00237
Cu2 -0.00167 0.00093 0.00085
Cu3 -0.00094 -0.00123 -0.00139
Ag1 0.00118 0.00120 -0.00240
Ag2 -0.00198 -0.00080 0.00077
In1 -0.00039 -0.00060 0.00075
In2 0.00314 -0.00805 -0.00813
Sn1 -0.00204 0.00527 0.01183
Sn2 -0.05148 0.11161 -0.06759
Sn3 -0.01734 0.04263 0.03251
Sn4 0.00148 0.00951 0.00841

O8 moved by 0.00047 -0.01499 -0.00001; energy -82693.793066
Li1 0.00002 0.00124 -0.00150
Li2 -0.00089 0.00219 -0.00015
Li3 0.00778 -0.01006 0.00153
O1 -0.00019 0.00233 0.00430
O2 0.00077 -0.00170 0.00294
O3 0.00237 0.00781 0.00114
O4 -0.01024 -0.01769 0.01212
O5 0.00053 -0.00112 0.00302
O6 -0.00118 -0.00268 0.00348
O7 -0.00392 0.00761 0.00907
O8 -0.08715 0.19223 -0.04204
O9 0.00164 -0.00008 0.01836
O10 -0.00300 0.00193 -0.01202
O11 0.02932 -0.02276 -0.01382
O12 0.00042 0.00113 -0.00152
Na1 -0.00022 0.00342 -0.00090
Na2 -0.00045 -0.00453 0.00103
S1 0.00022 -0.00385 -0.00170
S2 0.00208 -0.00234 -0.00712
Cu1 0.00038 0.00067 -0.00054
Cu2 -0.00018 -0.00082 0.00089
Cu3 -0.00075 -0.00383 -0.00030
Ag1 0.00016 0.00310 0.00123
Ag2 -0.00179 0.00068 0.00178
In1 -0.00059 -0.00067 0.00194
In2 -0.00215 0.00779 0.00867
Sn1 0.00436 -0.00295 -0.01081
Sn2 0.04589 -0.10487 0.06074
Sn3 0.02020 -0.04462 -0.03336
Sn4 -0.00351 -0.00752 -0.00644

O8 moved by -0.00005 -0.00528 0.01404; energy -82693.792507
Li1 0.00020 0.00336 -0.00561
Li2 -0.00058 0.00122 -0.00234
Li3 -0.00032 -0.00556 0.01334
O1 -0.00405 -0.00577 0.02170
O2 0.00082 -0.00500 0.00848
O3 0.00875 0.00247 0.00814
O4 -0.01085 -0.02068 0.00133
O5 0.00027 -0.00304 0.00816
O6 -0.00043 -0.00499 0.00207
O7 -0.01175 0.00104 0.00891
O8 -0.00888 0.10519 -0.24940
O9 0.00530 -0.01136 0.03412
O10 0.00909 0.01599 0.01014
O11 0.00191 0.00375 -0.01704
O12 -0.00089 0.00444 0.00638
Na1 -0.00041 0.00225 -0.00068
Na2 -0.00045 -0.00178 0.00623
S1 -0.00057 -0.00178 -0.00051
S2 0.00362 0.00324 0.00067
Cu1 0.00033 -0.00082 -0.00290
Cu2 -0.00180 -0.00383 -0.00163
Cu3 -0.00007 -0.00725 -0.00271
Ag1 0.00101 0.00089 -0.00384
Ag2 -0.00176 0.00023 0.00098
In1 -0.00103 0.00085 0.00015
In2 0.00122 -0.00275 0.01380
Sn1 0.00766 0.01171 -0.01569
Sn2 0.04255 -0.08182 0.08825
Sn3 -0.02930 0.00268 0.08976
Sn4 -0.00965 -0.00288 -0.02024

O8 moved by 0.00005 0.00528 -0.01404; energy -82693.792500
Li1 -0.00070 -0.00229 0.00683
Li2 -0.00078 0.00010 0.00390
Li3 -0.00055 0.00445 -0.01379
O1 0.00622 0.00424 -0.02450
O2 -0.00021 0.00257 -0.00859
O3 -0.00894 -0.00111 -0.00723
O4 0.01325 0.02050 0.00029
O5 -0.00041 0.00123 -0.01067
O6 -0.00123 0.00047 -0.00224
O7 0.01090 0.00139 -0.00714
O8 0.01707 -0.11348 0.24845
O9 -0.00647 0.01182 -0.03364
O10 -0.00899 -0.01750 -0.01071
O11 -0.00097 -0.00562 0.01818
O12 0.00204 -0.00543 -0.00769
Na1 -0.00085 -0.00116 -0.00003
Na2 0.00077 0.00071 -0.00578
S1 -0.00122 0.00286 -0.00010
S2 0.00304 -0.00092 -0.00285
Cu1 -0.00014 0.00235 -0.00004
Cu2 -0.00006 0.00398 0.00338
Cu3 -0.00161 0.00227 0.00104
Ag1 0.00034 0.00340 0.00265
Ag2 -0.00201 -0.00034 0.00160
In1 0.00005 -0.00208 0.00258
In2 -0.00031 0.00254 -0.01318
Sn1 -0.00541 -0.00962 0.01662
Sn2 -0.04932 0.09158 -0.09497
Sn3 0.02892 -0.00160 -0.08445
Sn4 0.00752 0.00473 0.02211

O9 moved by 0.01500 -0.00001 0.00000; energy -82693.792763
Li1 0.01390 0.00641 -0.01169
Li2 0.00106 0.00115 0.00330
Li3 0.00003 -0.00103 0.00061
O1 -0.00028 -0.00213 -0.00094
O2 0.01753 -0.00654 0.00559
O3 0.00000 -0.00013 0.00122
O4 0.00043 -0.00184 0.00167
O5 -0.00032 0.00473 0.01228
O6 0.00029 -0.00238 0.00058
O7 0.04833 0.00194 0.00061
O8 -0.00161 -0.00151 0.00567
O9 -0.23783 -0.02759 -0.05181
O10 -0.00298 0.01245 -0.00517
O11 0.00161 -0.00243 0.00204
O12 0.01476 -0.01328 -0.00738
Na1 -0.00108 -0.00026 -0.00079
Na2 0.00226 -0.00145 -0.00179
S1 -0.00058 -0.00044 -0.00038
S2 0.00320 0.00139 -0.00148
Cu1 0.00068 0.00312 0.00008
Cu2 -0.00103 0.00004 0.00091
Cu3 -0.00102 -0.00211 -0.00050
Ag1 0.00082 0.00073 -0.00074
Ag2 -0.00157 -0.00006 0.00098
In1 -0.00158 0.00266 0.00104
In2 -0.00174 0.00043 0.00100
Sn1 0.00065 0.00536 -0.00478
Sn2 -0.00179 0.00392 -0.00297
Sn3 0.03653 -0.03612 0.01422
Sn4 0.11128 0.05497 0.03866

O9 moved by -0.01500 0.00001 0.00000; energy -82693.792830
Li1 -0.01444 -0.00565 0.01344
Li2 -0.00244 0.00020 -0.00172
Li3 -0.00044 -0.00017 -0.00105
O1 0.00230 0.00049 -0.00124
O2 -0.01678 0.00386 -0.00526
O3 0.00000 0.00161 -0.00026
O4 0.00170 0.00133 -0.00016
O5 -0.00003 -0.00655 -0.01469
O6 -0.00199 -0.00206 -0.00080
O7 -0.04904 0.00071 0.00065
O8 0.00144 0.00319 -0.00513
O9 0.22710 0.02058 0.04868
O10 0.00270 -0.01416 0.00464
O11 -0.00089 0.00077 -0.00090
O12 -0.01369 0.01250 0.00626
Na1 -0.00018 0.00135 0.00009
Na2 -0.00187 0.00070 0.00205
S1 -0.00123 0.00150 -0.00023
S2 0.00347 0.00094 -0.00074
Cu1 -0.00051 -0.00161 -0.00300
Cu2 -0.00081 0.00008 0.00083
Cu3 -0.00067 -0.00295 -0.00120
Ag1 0.00054 0.00357 -0.00044
Ag2 -0.00220 -0.00007 0.00159
In1 0.00061 -0.00378 0.00169
In2 0.00273 -0.00073 -0.00043
Sn1 0.00177 -0.00323 0.00562
Sn2 -0.00009 -0.00199 0.00167
Sn3 -0.03414 0.03682 -0.01664
Sn4 -0.10298 -0.04722 -0.03328

O9 moved by -0.00047 0.01499 0.00001; energy -82693.793001
Li1 0.00612 0.01069 -0.01175
Li2 -0.00029 0.00053 -0.00137
Li3 -0.00062 0.00116 0.00059
O1 0.00088 -0.00066 -0.00649
O2 -0.00541 -0.00189 -0.00713
O3 -0.00096 0.00034 -0.00176
O4 0.00159 0.00066 0.00019
O5 0.00422 -0.00404 0.01010
O6 -0.00020 -0.00338 -0.00057
O7 -0.00201 -0.00794 0.00060
O8 -0.00113 0.00138 -0.01217
O9 -0.01590 -0.20738 0.05067
O10 0.01524 0.03733 -0.00948
O11 -0.00094 0.00363 -0.00221
O12 -0.01084 0.00988 0.00663
Na1 -0.00090 -0.00055 -0.00137
Na2 -0.00109 0.00182 -0.00246
S1 -0.00323 0.00738 -0.00006
S2 0.00346 0.00235 -0.00178
Cu1 -0.00084 -0.00456 -0.00139
Cu2 -0.00043 0.00083 0.00122
Cu3 -0.00101 -0.00268 -0.00110
Ag1 0.00129 -0.00130 -0.00425
Ag2 -0.00179 -0.00223 0.00058
In1 0.00147 -0.00436 0.00223
In2 -0.00310 -0.01072 0.00681
Sn1 -0.00001 0.00825 0.00635
Sn2 0.00079 -0.00104 0.00627
Sn3 -0.04331 0.10506 -0.04162
Sn4 0.05891 0.06145 0.01477

O9 moved by 0.00047 -0.01499 -0.00001; energy -82693.793026
Li1 -0.00691 -0.00960 0.01344
Li2 -0.00110 0.00085 0.00296
Li3 0.00018 -0.00235 -0.00110
O1 0.00113 -0.00095 0.00428
O2 0.00599 -0.00039 0.00704
O3 0.00095 0.00115 0.00271
O4 0.00053 -0.00118 0.00124
O5 -0.00440 0.00200 -0.01270
O6 -0.00151 -0.00108 0.00030
O7 0.00117 0.01025 0.00134
O8 0.00090 0.00026 0.01252
O9 0.01758 0.20085 -0.04747
O10 -0.01470 -0.03799 0.00875
O11 0.00172 -0.00539 0.00334
O12 0.01168 -0.01085 -0.00772
Na1 -0.00035 0.00166 0.00069
Na2 0.00149 -0.00262 0.00266
S1 0.00149 -0.00635 -0.00058
S2 0.00320 -0.00004 -0.00043
Cu1 0.00103 0.00608 -0.00153
Cu2 -0.00143 -0.00072 0.00050
Cu3 -0.00067 -0.00240 -0.00059
Ag1 0.00005 0.00561 0.00300
Ag2 -0.00199 0.00224 0.00200
In1 -0.00247 0.00308 0.00044
In2 0.00403 0.01042 -0.00609
Sn1 0.00236 -0.00611 -0.00530
Sn2 -0.00262 0.00298 -0.00751
Sn3 0.04174 -0.09992 0.03625
Sn4 -0.05915 -0.05946 -0.01241

O9 moved by -0.00005 -0.00528 0.01404; energy -82693.793167
Li1 -0.01760 -0.01545 0.03752
Li2 0.00158 -0.00283 -0.00140
Li3 0.00298 -0.00042 -0.00494
O1 0.00023 -0.00511 0.00986
O2 0.00752 -0.00643 0.00456
O3 0.00192 -0.00038 0.00554
O4 -0.00072 -0.00348 0.00615
O5 0.01008 0.01300 0.01498
O6 -0.00005 -0.00307 0.00416
O7 0.00387 -0.00038 -0.00308
O8 0.00477 -0.01628 0.03154
O9 -0.03543 0.11559 -0.15180
O10 -0.00920 -0.02197 -0.00553
O11 0.00276 -0.00669 0.00195
O12 0.00091 0.00168 -0.00976
Na1 -0.00082 0.00003 -0.00177
Na2 -0.00052 -0.00438 0.00197
S1 -0.00070 0.00019 -0.00156
S2 0.00279 0.00154 0.00043
Cu1 0.00014 0.00236 -0.00259
Cu2 -0.00095 -0.00076 0.00080
Cu3 -0.00095 -0.00151 -0.00045
Ag1 0.00082 0.00117 0.00259
Ag2 -0.00200 0.00050 0.00239
In1 -0.00121 0.00460 0.00368
In2 0.00111 0.00558 -0.00330
Sn1 -0.00138 0.00602 -0.01513
Sn2 -0.00534 0.01150 -0.01559
Sn3 0.03389 -0.06388 0.05368
Sn4 0.00141 -0.01074 0.03512

O9 moved by 0.00005 0.00528 -0.01404; energy -82693.793170
Li1 0.01522 0.01499 -0.03354
Li2 -0.00295 0.00413 0.00297
Li3 -0.00347 -0.00077 0.00447
O1 0.00181 0.00346 -0.01202
O2 -0.00683 0.00403 -0.00467
O3 -0.00197 0.00185 -0.00461
O4 0.00290 0.00305 -0.00464
O5 -0.01010 -0.01461 -0.01748
O6 -0.00168 -0.00138 -0.00439
O7 -0.00476 0.00277 0.00507
O8 -0.00512 0.01839 -0.03191
O9 0.04001 -0.11795 0.15126
O10 0.00928 0.02031 0.00524
O11 -0.00207 0.00501 -0.00074
O12 0.00028 -0.00278 0.00848
Na1 -0.00044 0.00107 0.00107
Na2 0.00089 0.00356 -0.00183
S1 -0.00111 0.00090 0.00095
S2 0.00388 0.00077 -0.00266
Cu1 0.00005 -0.00080 -0.00033
Cu2 -0.00090 0.00089 0.00095
Cu3 -0.00074 -0.00352 -0.00123
Ag1 0.00052 0.00314 -0.00377
Ag2 -0.00177 -0.00058 0.00020
In1 0.00023 -0.00583 -0.00094
In2 -0.00012 -0.00588 0.00386
Sn1 0.00367 -0.00393 0.01605
Sn2 0.00358 -0.00971 0.01429
Sn3 -0.03404 0.06722 -0.05644
Sn4 -0.00429 0.01223 -0.03361

O10 moved by 0.01500 -0.00001 0.00000; energy -82693.793199
Li1 -0.00131 0.00076 0.00184
Li2 -0.00030 0.00094 0.00069
Li3 0.00189 -0.00038 0.00173
O1 0.00038 -0.00148 -0.00068
O2 0.00091 -0.00184 0.00087
O3 0.00081 0.00150 0.00135
O4 0.00029 -0.00152 -0.00065
O5 -0.00034 -0.00177 -0.00140
O6 -0.00087 -0.00237 0.00026
O7 0.01343 -0.00851 -0.00245
O8 0.00117 0.00387 0.01092
O9 -0.00337 0.01523 -0.00440
O10 -0.17776 -0.05793 0.00379
O11 0.02754 -0.00643 0.00258
O12 0.03466 0.00066 -0.00007
Na1 -0.00077 0.00041 -0.00001
Na2 -0.00096 -0.00084 -0.00010
S1 -0.00079 0.00161 -0.00073
S2 0.00253 0.00148 -0.00040
Cu1 0.00277 0.00091 -0.00116
Cu2 -0.00076 -0.00027 0.00077
Cu3 0.00025 -0.00354 -0.00146
Ag1 0.00145 0.00424 -0.00105
Ag2 -0.00100 -0.00020 0.00085
In1 -0.00173 -0.00068 0.00169
In2 0.02408 0.02986 -0.02986
Sn1 0.00118 0.00222 0.00036
Sn2 -0.00216 0.00535 -0.00225
Sn3 0.05555 0.03081 0.01652
Sn4 0.02317 -0.01205 0.00246

O10 moved by -0.01500 0.00001 0.00000; energy -82693.793167
Li1 0.00078 0.00031 -0.00062
Li2 -0.00109 0.00040 0.00084
Li3 -0.00232 -0.00081 -0.00220
O1 0.00166 -0.00015 -0.00154
O2 -0.00037 -0.00056 -0.00096
O3 -0.00084 -0.00004 -0.00044
O4 0.00186 0.00104 0.00216
O5 0.00015 -0.00004 -0.00118
O6 -0.00086 -0.00209 -0.00052
O7 -0.01401 0.01076 0.00423
O8 -0.00130 -0.00215 -0.01065
O9 0.00231 -0.01451 0.00416
O10 0.18404 0.06115 -0.00147
O11 -0.02699 0.00493 -0.00190
O12 -0.03355 -0.00184 -0.00060
Na1 -0.00049 0.00068 -0.00070
Na2 0.00144 0.00015 0.00046
S1 -0.00105 -0.00056 0.00011
S2 0.00414 0.00085 -0.00181
Cu1 -0.00260 0.00054 -0.00179
Cu2 -0.00106 0.00041 0.00099
Cu3 -0.00196 -0.00151 -0.00026
Ag1 -0.00011 -0.00010 -0.00031
Ag2 -0.00276 0.00005 0.00172
In1 0.00078 -0.00056 0.00102
In2 -0.02314 -0.02923 0.02935
Sn1 0.00121 -0.00005 0.00060
Sn2 0.00027 -0.00341 0.00111
Sn3 -0.05930 -0.03661 -0.01974
Sn4 -0.02489 0.01298 -0.00004

O10 moved by -0.00047 0.01499 0.00001; energy -82693.793062
Li1 -0.00193 -0.00364 0.00466
Li2 -0.00135 0.00204 0.00353
Li3 0.00034 -0.00180 -0.00470
O1 0.00028 0.00225 -0.00064
O2 -0.00213 0.00925 -0.00467
O3 0.00192 0.00182 0.00296
O4 -0.00042 -0.00261 -0.00885
O5 -0.00105 -0.00008 -0.01517
O6 -0.00190 -0.00185 -0.00331
O7 -0.01259 0.01030 0.00810
O8 0.00511 -0.00183 0.01673
O9 0.01249 0.03746 -0.00812
O10 -0.05505 -0.19724 0.05604
O11 0.00370 -0.00906 -0.00331
O12 0.00014 -0.00870 -0.00667
Na1 -0.00067 0.00166 0.00134
Na2 0.00010 -0.00532 -0.00247
S1 -0.00003 0.00914 -0.00101
S2 0.00350 0.00112 -0.00075
Cu1 0.00084 0.00449 0.00236
Cu2 -0.00314 -0.00229 -0.00153
Cu3 0.00062 -0.00473 -0.00090
Ag1 0.00247 0.01372 0.01022
Ag2 -0.00358 0.00046 0.00076
In1 -0.00034 -0.00409 -0.00054
In2 0.02638 0.04674 -0.04852
Sn1 0.00154 -0.00257 0.00882
Sn2 -0.00240 0.01045 -0.00084
Sn3 0.03430 0.05105 -0.00055
Sn4 -0.00725 0.04387 -0.00297

O10 moved by 0.00047 -0.01499 -0.00001; energy -82693.793066
Li1 0.00142 0.00470 -0.00349
Li2 -0.00001 -0.00071 -0.00195
Li3 -0.00076 0.00057 0.00425
O1 0.00174 -0.00388 -0.00154
O2 0.00268 -0.01161 0.00461
O3 -0.00193 -0.00032 -0.00201
O4 0.00256 0.00210 0.01033
O5 0.00088 -0.00172 0.01277
O6 0.00019 -0.00261 0.00309
O7 0.01218 -0.00789 -0.00637
O8 -0.00538 0.00372 -0.01639
O9 -0.01432 -0.03777 0.00804
O10 0.05258 0.19980 -0.05644
O11 -0.00288 0.00732 0.00447
O12 0.00104 0.00787 0.00537
Na1 -0.00059 -0.00056 -0.00204
Na2 0.00038 0.00461 0.00286
S1 -0.00175 -0.00782 0.00038
S2 0.00317 0.00120 -0.00147
Cu1 -0.00065 -0.00294 -0.00526
Cu2 0.00129 0.00241 0.00327
Cu3 -0.00232 -0.00032 -0.00079
Ag1 -0.00104 -0.00934 -0.01093
Ag2 -0.00021 -0.00059 0.00179
In1 -0.00062 0.00289 0.00321
In2 -0.02365 -0.04567 0.04641
Sn1 0.00081 0.00473 -0.00792
Sn2 0.00056 -0.00857 -0.00052
Sn3 -0.03310 -0.05320 -0.00101
Sn4 0.00765 -0.04639 0.00731

O10 moved by -0.00005 -0.00528 0.01404; energy -82693.793021
Li1 0.00058 0.00302 -0.00165
Li2 0.00088 0.00075 -0.00284
Li3 0.00207 -0.00348 -0.00126
O1 -0.00055 -0.00059 0.00450
O2 0.00270 -0.00639 0.00196
O3 0.00103 0.00364 0.00476
O4 0.00133 -0.00115 0.02095
O5 0.00300 -0.01489 0.02117
O6 0.00080 -0.00353 0.00602
O7 0.00076 0.00330 -0.00909
O8 0.00736 0.01303 0.00895
O9 -0.01000 -0.02178 -0.00602
O10 0.02096 0.12124 -0.16992
O11 0.00025 0.00121 0.00613
O12 0.00336 -0.00042 -0.00030
Na1 -0.00076 0.00154 -0.00365
Na2 0.00015 0.00008 0.00192
S1 -0.00239 -0.00744 -0.00199
S2 0.00261 0.00254 -0.00024
Cu1 0.00045 -0.00136 -0.00303
Cu2 -0.00222 -0.00208 -0.00027
Cu3 0.00098 -0.00391 -0.00012
Ag1 0.00086 0.01214 0.01133
Ag2 -0.00225 0.00136 0.00289
In1 -0.00057 0.00028 0.00716
In2 -0.03549 -0.05515 0.07212
Sn1 0.00073 0.00654 -0.01626
Sn2 -0.00595 -0.00128 -0.01650
Sn3 0.00199 -0.01897 0.03406
Sn4 0.00725 -0.02825 0.02924

O10 moved by 0.00005 0.00528 -0.01404; energy -82693.792998
Li1 -0.00111 -0.00195 0.00289
Li2 -0.00221 0.00057 0.00441
Li3 -0.00251 0.00232 0.00078
O1 0.00254 -0.00113 -0.00675
O2 -0.00213 0.00399 -0.00211
O3 -0.00104 -0.00219 -0.00383
O4 0.00074 0.00066 -0.01983
O5 -0.00311 0.01272 -0.02320
O6 -0.00249 -0.00093 -0.00626
O7 -0.00154 -0.00075 0.01098
O8 -0.00771 -0.01146 -0.00851
O9 0.00854 0.02247 0.00549
O10 -0.02723 -0.12600 0.17279
O11 0.00053 -0.00294 -0.00499
O12 -0.00209 -0.00055 -0.00104
Na1 -0.00051 -0.00049 0.00295
Na2 0.00033 -0.00080 -0.00157
S1 0.00061 0.00869 0.00139
S2 0.00404 -0.00020 -0.00198
Cu1 -0.00025 0.00288 0.00009
Cu2 0.00037 0.00221 0.00201
Cu3 -0.00265 -0.00113 -0.00157
Ag1 0.00052 -0.00731 -0.01181
Ag2 -0.00149 -0.00151 -0.00035
In1 -0.00043 -0.00153 -0.00447
In2 0.04055 0.06012 -0.07680
Sn1 0.00153 -0.00421 0.01730
Sn2 0.00420 0.00332 0.01525
Sn3 0.00157 0.01785 -0.03504
Sn4 -0.00764 0.02729 -0.02619

O11 moved by 0.01500 -0.00001 0.00000; energy -82693.792874
Li1 0.00002 0.00061 0.00074
Li2 -0.00083 0.00058 0.00073
Li3 -0.00507 -0.00237 -0.00106
O1 0.00220 -0.00025 -0.00333
O2 0.00066 -0.00182 -0.00077
O3 -0.00186 0.00335 0.00333
O4 0.02636 0.00388 0.00045
O5 -0.00040 -0.00048 -0.00129
O6 -0.00283 -0.00123 0.00151
O7 -0.00337 0.00772 -0.00170
O8 0.01677 -0.02816 -0.00913
O9 0.00058 -0.00088 0.00196
O10 0.02724 0.00316 0.00151
O11 -0.22056 0.10310 0.02500
O12 -0.00060 0.00009 0.00004
Na1 -0.00066 0.00039 -0.00111
Na2 0.00103 0.00211 -0.00075
S1 0.00451 -0.00268 -0.00223
S2 0.00298 0.00087 -0.00224
Cu1 -0.00009 0.00015 -0.00157
Cu2 -0.00054 -0.00007 0.00134
Cu3 -0.00094 -0.00197 -0.00042
Ag1 0.00059 0.00181 -0.00077
Ag2 -0.00276 -0.00146 0.00128
In1 -0.00005 -0.00016 0.00351
In2 0.10977 -0.04532 -0.01148
Sn1 -0.00001 0.00147 0.00063
Sn2 0.02276 -0.01673 -0.01115
Sn3 0.02758 -0.02776 0.00496
Sn4 -0.00254 0.00208 0.00203

O11 moved by -0.01500 0.00001 0.00000; energy -82693.792807
Li1 -0.00053 0.00045 0.00046
Li2 -0.00050 0.00076 0.00084
Li3 0.00462 0.00122 0.00060
O1 -0.00021 -0.00141 0.00113
O2 -0.00009 -0.00057 0.00069
O3 0.00192 -0.00185 -0.00234
O4 -0.02426 -0.00435 0.00046
O5 0.00028 -0.00139 -0.00123
O6 0.00122 -0.00327 -0.00163
O7 0.00284 -0.00520 0.00350
O8 -0.01708 0.02946 0.00933
O9 -0.00192 0.00170 -0.00224
O10 -0.02730 -0.00515 -0.00152
O11 0.23252 -0.10779 -0.02480
O12 0.00176 -0.00106 -0.00137
Na1 -0.00061 0.00069 0.00043
Na2 -0.00054 -0.00282 0.00111
S1 -0.00642 0.00391 0.00168
S2 0.00368 0.00145 0.00002
Cu1 0.00029 0.00139 -0.00135
Cu2 -0.00131 0.00017 0.00038
Cu3 -0.00074 -0.00309 -0.00128
Ag1 0.00075 0.00247 -0.00046
Ag2 -0.00099 0.00134 0.00127
In1 -0.00094 -0.00110 -0.00083
In2 -0.12013 0.04959 0.01335
Sn1 0.00222 0.00078 0.00041
Sn2 -0.02447 0.01837 0.00900
Sn3 -0.02451 0.02534 -0.00539
Sn4 0.00038 -0.00001 -0.00019

O11 moved by -0.00047 0.01499 0.00001; energy -82693.793220
Li1 -0.00028 -0.00110 0.00127
Li2 -0.00046 0.00046 0.00262
Li3 0.00088 -0.00275 -0.00296
O1 0.00055 -0.00101 0.00211
O2 -0.00072 0.00185 -0.00224
O3 0.00319 0.00139 0.01031
O4 -0.00249 -0.00734 -0.00475
O5 -0.00027 -0.00101 -0.00418
O6 -0.00218 -0.00561 -0.01127
O7 0.00905 0.01890 -0.01096
O8 -0.02483 0.02295 0.01323
O9 -0.00231 0.00494 -0.00477
O10 -0.00653 -0.00931 -0.00127
O11 0.11145 -0.17063 0.02164
O12 0.00139 -0.00340 -0.00912
Na1 -0.00011 -0.00010 0.00142
Na2 0.00046 -0.00604 0.00011
S1 -0.00521 0.00756 0.00360
S2 0.00356 0.00169 0.00036
Cu1 0.00015 0.00328 0.00019
Cu2 -0.00147 -0.00256 -0.00066
Cu3 -0.00066 -0.00369 -0.00233
Ag1 0.00062 0.00323 0.00056
Ag2 -0.00243 -0.00097 -0.00116
In1 -0.00076 -0.00203 -0.00189
In2 -0.04015 0.02444 -0.00015
Sn1 0.00201 0.00770 0.00288
Sn2 -0.01404 0.04081 0.01486
Sn3 -0.02271 0.07599 -0.03083
Sn4 -0.00575 0.00237 0.01339

O11 moved by 0.00047 -0.01499 -0.00001; energy -82693.793214
Li1 -0.00023 0.00216 -0.00009
Li2 -0.00089 0.00090 -0.00107
Li3 -0.00132 0.00154 0.00252
O1 0.00146 -0.00059 -0.00429
O2 0.00128 -0.00424 0.00221
O3 -0.00321 0.00016 -0.00940
O4 0.00454 0.00682 0.00629
O5 0.00013 -0.00087 0.00169
O6 0.00051 0.00107 0.01111
O7 -0.00999 -0.01687 0.01304
O8 0.02526 -0.02174 -0.01327
O9 0.00096 -0.00407 0.00451
O10 0.00654 0.00770 0.00072
O11 -0.11343 0.17504 -0.02412
O12 -0.00029 0.00247 0.00792
Na1 -0.00114 0.00121 -0.00209
Na2 0.00002 0.00533 0.00025
S1 0.00334 -0.00633 -0.00415
S2 0.00311 0.00062 -0.00258
Cu1 0.00004 -0.00175 -0.00310
Cu2 -0.00038 0.00267 0.00238
Cu3 -0.00103 -0.00138 0.00062
Ag1 0.00073 0.00108 -0.00175
Ag2 -0.00137 0.00082 0.00366
In1 -0.00023 0.00079 0.00458
In2 0.04028 -0.02515 0.00097
Sn1 0.00029 -0.00558 -0.00204
Sn2 0.01263 -0.03892 -0.01682
Sn3 0.02860 -0.08235 0.03398
Sn4 0.00373 -0.00052 -0.01165

O11 moved by -0.00005 -0.00528 0.01404; energy -82693.793130
Li1 -0.00017 0.00080 -0.00264
Li2 -0.00010 0.00346 -0.00476
Li3 0.00035 -0.00218 0.00370
O1 -0.00136 0.00308 0.00500
O2 -0.00006 -0.00177 0.00755
O3 0.00352 0.01255 0.00669
O4 -0.00258 0.00084 0.00555
O5 0.00040 -0.00453 0.00756
O6 0.00564 -0.00697 0.02992
O7 -0.00708 -0.01436 0.00182
O8 0.00022 0.00693 -0.01694
O9 0.00127 -0.00370 0.00184
O10 0.00410 -0.00144 0.00427
O11 -0.01553 0.08487 -0.17008
O12 -0.00303 -0.00622 0.02064
Na1 -0.00178 0.00394 -0.00133
Na2 -0.00066 0.00136 0.00161
S1 0.00040 -0.00232 -0.00384
S2 0.00289 0.00070 0.00091
Cu1 -0.00002 -0.00310 -0.00246
Cu2 -0.00095 -0.00320 -0.00086
Cu3 -0.00035 -0.00445 -0.00184
Ag1 0.00097 0.00109 -0.00374
Ag2 -0.00234 -0.00062 0.00189
In1 0.00066 -0.00018 0.00201
In2 0.00393 -0.00772 0.02259
Sn1 -0.00700 -0.00400 -0.01603
Sn2 -0.00785 -0.00323 0.05145
Sn3 0.02067 -0.05957 0.06132
Sn4 0.00579 0.00999 -0.01176

O11 moved by 0.00005 0.00528 -0.01404; energy -82693.793115
Li1 -0.00035 0.00029 0.00385
Li2 -0.00130 -0.00214 0.00631
Li3 -0.00076 0.00096 -0.00417
O1 0.00337 -0.00473 -0.00716
O2 0.00062 -0.00070 -0.00767
O3 -0.00362 -0.01121 -0.00576
O4 0.00487 -0.00131 -0.00399
O5 -0.00060 0.00267 -0.01008
O6 -0.00749 0.00270 -0.03087
O7 0.00624 0.01658 -0.00009
O8 -0.00061 -0.00503 0.01732
O9 -0.00260 0.00454 -0.00216
O10 -0.00390 -0.00015 -0.00483
O11 0.01050 -0.07824 0.17236
O12 0.00405 0.00507 -0.02136
Na1 0.00054 -0.00288 0.00061
Na2 0.00112 -0.00206 -0.00124
S1 -0.00215 0.00333 0.00321
S2 0.00378 0.00165 -0.00312
Cu1 0.00020 0.00456 -0.00049
Cu2 -0.00089 0.00334 0.00261
Cu3 -0.00134 -0.00061 0.00015
Ag1 0.00038 0.00318 0.00253
Ag2 -0.00143 0.00049 0.00069
In1 -0.00163 -0.00104 0.00075
In2 -0.00191 0.00691 -0.02201
Sn1 0.00946 0.00629 0.01699
Sn2 0.00789 0.00309 -0.05687
Sn3 -0.01480 0.05241 -0.05914
Sn4 -0.00772 -0.00794 0.01365

O12 moved by 0.01500 -0.00001 0.00000; energy -82693.793429
Li1 0.00042 0.00285 -0.00129
Li2 0.00511 0.00111 0.00023
Li3 -0.00154 -0.00058 -0.00083
O1 0.00213 0.00101 -0.00104
O2 -0.00082 0.00523 -0.00057
O3 -0.00026 0.00020 0.00008
O4 0.00102 0.00011 -0.00119
O5 0.02151 0.00307 -0.01127
O6 -0.00213 -0.00234 -0.00123
O7 -0.00584 0.00808 0.01343
O8 0.00018 0.00105 -0.00131
O9 0.01361 -0.01052 -0.00384
O10 0.03405 -0.00010 0.00275
O11 -0.00084 -0.00002 -0.00289
O12 -0.14797 -0.02241 0.03361
Na1 -0.00036 0.00131 0.00063
Na2 0.00137 -0.00068 0.00073
S1 -0.00081 0.00007 -0.00043
S2 0.00396 0.00215 0.00168
Cu1 0.00465 0.00019 -0.00437
Cu2 -0.00029 -0.00083 -0.00098
Cu3 -0.00127 -0.00208 0.00046
Ag1 0.00150 0.00222 -0.00129
Ag2 -0.00195 0.00175 0.00117
In1 0.00090 -0.00323 0.00018
In2 0.00178 0.00094 0.00042
Sn1 0.00255 -0.00286 0.00438
Sn2 -0.00122 0.00118 0.00154
Sn3 0.03612 -0.01045 -0.03563
Sn4 0.03435 0.02361 0.00689

O12 moved by -0.01500 0.00001 0.00000; energy -82693.793391
Li1 -0.00090 -0.00179 0.00249
Li2 -0.00630 0.00016 0.00165
Li3 0.00107 -0.00060 0.00035
O1 -0.00013 -0.00269 -0.00116
O2 0.00147 -0.00773 0.00048
O3 0.00024 0.00127 0.00086
O4 0.00111 -0.00061 0.00270
O5 -0.02189 -0.00520 0.00922
O6 0.00044 -0.00213 0.00099
O7 0.00535 -0.00560 -0.01154
O8 -0.00047 0.00073 0.00171
O9 -0.01485 0.01113 0.00351
O10 -0.03416 -0.00135 -0.00380
O11 0.00152 -0.00164 0.00409
O12 0.15324 0.02645 -0.03144
Na1 -0.00091 -0.00023 -0.00135
Na2 -0.00089 -0.00001 -0.00037
S1 -0.00100 0.00103 -0.00017
S2 0.00266 0.00014 -0.00395
Cu1 -0.00441 0.00104 0.00134
Cu2 -0.00157 0.00095 0.00272
Cu3 -0.00039 -0.00297 -0.00216
Ag1 -0.00015 0.00199 0.00003
Ag2 -0.00183 -0.00188 0.00140
In1 -0.00190 0.00198 0.00252
In2 -0.00090 -0.00133 0.00025
Sn1 -0.00029 0.00518 -0.00347
Sn2 -0.00055 0.00072 -0.00282
Sn3 -0.03257 0.00843 0.03224
Sn4 -0.04113 -0.02541 -0.00629

O12 moved by -0.00047 0.01499 0.00001; energy -82693.793389
Li1 0.00185 -0.00944 0.00242
Li2 -0.00160 0.01012 0.00162
Li3 -0.00202 -0.00038 -0.00454
O1 0.00154 0.00441 0.00001
O2 0.00371 0.02557 -0.00525
O3 0.00038 0.00452 0.00306
O4 0.00098 -0.00061 -0.00070
O5 0.00331 -0.00467 -0.00877
O6 -0.00163 -0.00078 -0.00566
O7 0.00557 0.00981 0.02796
O8 -0.00083 -0.00076 0.00491
O9 -0.01384 0.01069 0.00599
O10 0.00017 -0.00914 -0.00338
O11 0.00097 -0.00378 -0.00643
O12 -0.01815 -0.15412 -0.07130
Na1 -0.00043 0.00252 0.00033
Na2 0.00117 -0.00389 -0.00204
S1 -0.00139 -0.00005 -0.00300
S2 0.00379 0.00499 0.00689
Cu1 0.00079 0.04633 0.01276
Cu2 0.00137 -0.00065 -0.00086
Cu3 -0.00142 -0.00553 -0.00251
Ag1 0.00054 0.00592 -0.00002
Ag2 -0.00185 0.00348 0.00262
In1 0.00241 -0.00734 0.00191
In2 0.00249 0.00181 0.00299
Sn1 -0.00116 -0.00376 0.00799
Sn2 -0.00147 0.00137 -0.00019
Sn3 -0.00316 0.03393 0.01854
Sn4 0.01784 0.03947 0.01466

O12 moved by 0.00047 -0.01499 -0.00001; energy -82693.793425
Li1 -0.00244 0.01056 -0.00125
Li2 0.00021 -0.00874 -0.00001
Li3 0.00158 -0.00081 0.00405
O1 0.00048 -0.00601 -0.00218
O2 -0.00332 -0.02830 0.00532
O3 -0.00039 -0.00300 -0.00209
O4 0.00116 0.00012 0.00221
O5 -0.00350 0.00292 0.00626
O6 -0.00008 -0.00364 0.00545
O7 -0.00634 -0.00735 -0.02656
O8 0.00056 0.00257 -0.00448
O9 0.01282 -0.00991 -0.00638
O10 -0.00017 0.00739 0.00288
O11 -0.00026 0.00210 0.00757
O12 0.02126 0.14907 0.06872
Na1 -0.00083 -0.00142 -0.00103
Na2 -0.00069 0.00318 0.00241
S1 -0.00042 0.00107 0.00237
S2 0.00286 -0.00263 -0.00898
Cu1 -0.00020 -0.03986 -0.01340
Cu2 -0.00322 0.00079 0.00262
Cu3 -0.00026 0.00048 0.00081
Ag1 0.00082 -0.00159 -0.00116
Ag2 -0.00192 -0.00355 -0.00004
In1 -0.00341 0.00624 0.00084
In2 -0.00153 -0.00207 -0.00242
Sn1 0.00355 0.00584 -0.00711
Sn2 -0.00035 0.00048 -0.00114
Sn3 0.00616 -0.03513 -0.01987
Sn4 -0.02218 -0.03878 -0.01340

O12 moved by -0.00005 -0.00528 0.01404; energy -82693.793441
Li1 -0.00227 0.00631 0.00316
Li2 0.00065 -0.00399 0.00801
Li3 -0.00120 -0.00077 -0.00382
O1 0.00077 -0.00292 0.00052
O2 -0.00231 -0.01313 -0.00384
O3 0.00007 0.00030 0.00381
O4 0.00048 -0.00112 0.00648
O5 -0.00914 -0.00615 0.00395
O6 -0.00030 -0.00825 0.01168
O7 0.00786 0.01869 0.01145
O8 -0.00190 0.00222 0.00591
O9 -0.00257 0.00346 -0.00892
O10 -0.00025 -0.00360 -0.00090
O11 0.00082 -0.00769 0.02084
O12 0.03781 -0.00985 -0.15912
Na1 -0.00023 -0.00008 -0.00279
Na2 0.00113 -0.00219 -0.00145
S1 -0.00082 0.00106 -0.00097
S2 0.00466 0.00535 0.00532
Cu1 -0.00213 -0.00035 0.00006
Cu2 -0.00021 -0.00005 0.00226
Cu3 -0.00120 -0.00260 -0.00030
Ag1 0.00147 0.00094 0.00207
Ag2 -0.00215 -0.00180 0.00213
In1 -0.00146 -0.00099 0.00428
In2 -0.00449 0.00744 -0.00483
Sn1 0.00312 0.00962 -0.00771
Sn2 -0.00028 0.00240 -0.01502
Sn3 -0.02851 0.00872 0.08128
Sn4 0.00251 -0.00095 0.03646

O12 moved by 0.00005 0.00528 -0.01404; energy -82693.793439
Li1 0.00174 -0.00522 -0.00192
Li2 -0.00132 0.00507 -0.00510
Li3 0.00074 -0.00041 0.00334
O1 0.00127 0.00126 -0.00275
O2 0.00285 0.01064 0.00369
O3 -0.00011 0.00112 -0.00290
O4 0.00166 0.00062 -0.00500
O5 0.00885 0.00424 -0.00654
O6 -0.00142 0.00371 -0.01182
O7 -0.00871 -0.01653 -0.00957
O8 0.00162 -0.00045 -0.00546
O9 0.00123 -0.00265 0.00872
O10 0.00037 0.00186 0.00048
O11 -0.00011 0.00620 -0.02020
O12 -0.04129 0.01175 0.16202
Na1 -0.00101 0.00115 0.00206
Na2 -0.00064 0.00149 0.00180
S1 -0.00099 0.00003 0.00038
S2 0.00203 -0.00297 -0.00756
Cu1 0.00241 0.00131 -0.00317
Cu2 -0.00165 0.00019 -0.00050
Cu3 -0.00049 -0.00244 -0.00138
Ag1 -0.00012 0.00332 -0.00327
Ag2 -0.00163 0.00167 0.00043
In1 0.00047 -0.00026 -0.00159
In2 0.00558 -0.00783 0.00545
Sn1 -0.00072 -0.00736 0.00873
Sn2 -0.00160 -0.00039 0.01383
Sn3 0.03503 -0.01229 -0.08768
Sn4 -0.00414 0.00321 -0.03449

Na1 moved by 0.01500 -0.00001 0.00000; energy -82693.794420
Li1 -0.00003 0.00048 0.00034
Li2 0.00669 0.00099 0.00148
Li3 -0.00043 -0.00061 -0.00015
O1 -0.00022 -0.00116 -0.00093
O2 0.00101 -0.00142 0.00084
O3 0.00088 0.00248 0.00007
O4 0.00389 -0.00114 0.00040
O5 0.00413 -0.00076 -0.00134
O6 0.00012 0.00019 -0.00025
O7 -0.00020 0.00136 0.00093
O8 -0.00058 0.00046 0.00026
O9 -0.00111 0.00011 -0.00045
O10 -0.00014 -0.00089 -0.00041
O11 0.00032 -0.00030 -0.00049
O12 0.00084 -0.00027 -0.00011
Na1 -0.01543 -0.00638 -0.00249
Na2 0.00143 0.00026 0.00070
S1 0.00023 0.00044 -0.00127
S2 0.00885 0.00555 -0.00137
Cu1 0.00018 0.00122 -0.00218
Cu2 -0.00081 0.00161 0.00006
Cu3 -0.00092 -0.00215 -0.00136
Ag1 0.00028 0.00049 0.00295
Ag2 -0.00182 -0.00034 0.00150
In1 -0.00090 -0.00084 0.00050
In2 -0.00328 -0.00068 0.00021
Sn1 -0.00675 0.00136 0.00033
Sn2 0.00366 -0.00009 0.00098
Sn3 0.00228 -0.00117 -0.00047
Sn4 -0.00221 0.00123 0.00175

Na1 moved by -0.01500 0.00001 0.00000; energy -82693.794441
Li1 -0.00048 0.00059 0.00086
Li2 -0.00806 0.00028 -0.00006
Li3 -0.00001 -0.00058 -0.00031
O1 0.00224 -0.00049 -0.00129
O2 -0.00043 -0.00099 -0.00091
O3 -0.00089 -0.00099 0.00087
O4 -0.00181 0.00051 0.00113
O5 -0.00429 -0.00115 -0.00125
O6 -0.00154 -0.00489 -0.00003
O7 -0.00049 0.00109 0.00094
O8 0.00031 0.00132 0.00012
O9 -0.00021 0.00069 0.00018
O10 0.00013 -0.00080 -0.00012
O11 0.00038 -0.00133 0.00161
O12 0.00029 -0.00070 -0.00111
Na1 0.01361 0.00741 0.00209
Na2 -0.00095 -0.00093 -0.00031
S1 -0.00202 0.00062 0.00064
S2 -0.00186 -0.00287 -0.00095
Cu1 0.00000 0.00031 -0.00077
Cu2 -0.00107 -0.00148 0.00167
Cu3 -0.00076 -0.00290 -0.00035
Ag1 0.00112 0.00379 -0.00412
Ag2 -0.00194 0.00022 0.00108
In1 -0.00008 -0.00041 0.00221
In2 0.00423 0.00040 0.00034
Sn1 0.00906 0.00101 0.00067
Sn2 -0.00545 0.00194 -0.00223
Sn3 0.00074 -0.00038 -0.00068
Sn4 0.00015 0.00074 0.00011

Na1 moved by -0.00047 0.01499 0.00001; energy -82693.794196
Li1 -0.00016 0.00193 0.00171
Li2 -0.00068 -0.00224 0.00305
Li3 -0.00041 0.00191 0.00030
O1 0.00133 -0.00555 -0.00403
O2 0.00084 -0.00522 -0.00241
O3 -0.00001 -0.00515 -0.00030
O4 0.00076 0.00039 0.00237
O5 0.00043 0.00364 -0.00402
O6 0.00015 -0.00408 -0.00094
O7 -0.00060 0.00034 0.00072
O8 -0.00026 -0.00197 0.00092
O9 -0.00145 -0.00072 -0.00111
O10 -0.00013 0.00027 0.00123
O11 0.00020 -0.00150 0.00398
O12 0.00132 0.00150 -0.00054
Na1 -0.00714 -0.04638 -0.00003
Na2 0.00075 0.00107 0.00176
S1 -0.00113 0.00236 0.00316
S2 0.00638 0.00443 0.00043
Cu1 -0.00018 0.00002 -0.00323
Cu2 0.00093 0.00793 0.00009
Cu3 -0.00054 -0.00058 -0.00023
Ag1 0.00011 0.00007 -0.00656
Ag2 -0.00192 -0.00033 0.00081
In1 -0.00054 0.00263 0.00082
In2 0.00017 0.00071 -0.01362
Sn1 0.00167 0.03145 0.01511
Sn2 0.00092 0.01084 -0.00216
Sn3 0.00157 0.00046 -0.00196
Sn4 -0.00245 0.00176 0.00472

Na1 moved by 0.00047 -0.01499 -0.00001; energy -82693.794172
Li1 -0.00036 -0.00086 -0.00052
Li2 -0.00068 0.00361 -0.00147
Li3 -0.00003 -0.00308 -0.00075
O1 0.00071 0.00392 0.00182
O2 -0.00027 0.00281 0.00235
O3 -0.00002 0.00664 0.00124
O4 0.00112 -0.00150 -0.00070
O5 -0.00064 -0.00564 0.00132
O6 -0.00162 -0.00073 0.00066
O7 -0.00009 0.00211 0.00114
O8 -0.00001 0.00376 -0.00054
O9 0.00014 0.00153 0.00084
O10 0.00013 -0.00195 -0.00177
O11 0.00050 -0.00014 -0.00287
O12 -0.00020 -0.00248 -0.00070
Na1 0.00577 0.04891 -0.00025
Na2 -0.00027 -0.00177 -0.00139
S1 -0.00067 -0.00132 -0.00378
S2 0.00037 -0.00203 -0.00269
Cu1 0.00037 0.00151 0.00031
Cu2 -0.00268 -0.00756 0.00155
Cu3 -0.00114 -0.00449 -0.00146
Ag1 0.00123 0.00419 0.00532
Ag2 -0.00185 0.00022 0.00176
In1 -0.00044 -0.00389 0.00187
In2 0.00079 -0.00103 0.01437
Sn1 0.00066 -0.02991 -0.01450
Sn2 -0.00272 -0.00899 0.00091
Sn3 0.00144 -0.00202 0.00083
Sn4 0.00040 0.00021 -0.00287

Na1 moved by -0.00005 -0.00528 0.01404; energy -82693.794205
Li1 -0.00013 0.00075 0.00049
Li2 -0.00057 0.00273 0.00105
Li3 -0.00004 -0.00081 -0.00051
O1 0.00073 0.00039 0.00119
O2 0.00100 -0.00200 -0.00050
O3 -0.00069 0.00280 0.00136
O4 0.00162 0.00047 0.00505
O5 0.00118 -0.00210 0.00310
O6 -0.00025 -0.00301 0.00525
O7 -0.00043 0.00086 -0.00015
O8 -0.00005 0.00243 -0.00019
O9 -0.00078 -0.00017 -0.00158
O10 0.00037 0.00038 -0.00350
O11 -0.00033 0.00105 -0.00098
O12 0.00121 -0.00052 -0.00283
Na1 -0.00009 0.01757 -0.04051
Na2 0.00051 0.00089 0.00051
S1 -0.00185 0.00270 0.00260
S2 0.00034 0.00007 -0.00093
Cu1 0.00021 -0.00024 -0.00046
Cu2 -0.00139 -0.00436 0.00232
Cu3 -0.00115 -0.00290 -0.00080
Ag1 0.00434 -0.00283 0.01133
Ag2 -0.00255 -0.00066 0.00318
In1 0.00030 -0.00205 0.00524
In2 0.00031 -0.01079 0.01418
Sn1 0.00104 0.00225 -0.00964
Sn2 -0.00331 -0.00368 -0.00287
Sn3 0.00153 -0.00181 0.00272
Sn4 -0.00116 0.00263 0.00592

Na1 moved by 0.00005 0.00528 -0.01404; energy -82693.794221
Li1 -0.00039 0.00032 0.00071
Li2 -0.00078 -0.00141 0.00056
Li3 -0.00040 -0.00039 0.00004
O1 0.00130 -0.00203 -0.00340
O2 -0.00043 -0.00044 0.00040
O3 0.00066 -0.00134 -0.00042
O4 0.00040 -0.00124 -0.00342
O5 -0.00144 -0.00001 -0.00601
O6 -0.00145 -0.00149 -0.00547
O7 -0.00027 0.00159 0.00203
O8 -0.00022 -0.00064 0.00059
O9 -0.00053 0.00098 0.00130
O10 -0.00037 -0.00204 0.00296
O11 0.00101 -0.00266 0.00212
O12 -0.00009 -0.00045 0.00160
Na1 -0.00075 -0.01629 0.03968
Na2 -0.00003 -0.00157 -0.00016
S1 -0.00004 -0.00153 -0.00264
S2 0.00636 0.00228 -0.00130
Cu1 0.00000 0.00179 -0.00248
Cu2 -0.00041 0.00459 -0.00059
Cu3 -0.00054 -0.00216 -0.00089
Ag1 -0.00317 0.00733 -0.01298
Ag2 -0.00123 0.00056 -0.00061
In1 -0.00127 0.00082 -0.00252
In2 0.00064 0.01020 -0.01331
Sn1 0.00131 0.00013 0.01064
Sn2 0.00149 0.00559 0.00157
Sn3 0.00149 0.00024 -0.00387
Sn4 -0.00090 -0.00071 -0.00406

Na2 moved by 0.01500 -0.00001 0.00000; energy -82693.794411
Li1 -0.00097 0.00038 0.00064
Li2 -0.00071 0.00079 0.00077
Li3 0.00742 0.00010 -0.00035
O1 0.00075 -0.00073 -0.00056
O2 -0.00012 -0.00162 0.00087
O3 0.00014 0.00166 -0.00001
O4 0.00062 -0.00065 0.00103
O5 -0.00037 -0.00128 -0.00172
O6 -0.00074 -0.00203 -0.00004
O7 0.00233 0.00138 0.00210
O8 0.00505 0.00160 -0.00022
O9 0.00145 -0.00079 -0.00129
O10 -0.00120 -0.00100 -0.00044
O11 0.00113 -0.00057 -0.00029
O12 0.00169 0.00047 0.00069
Na1 0.00056 0.00108 0.00013
Na2 -0.01738 0.00096 0.00048
S1 0.00277 -0.00127 0.00091
S2 0.00408 0.00091 -0.00187
Cu1 0.00005 0.00071 -0.00178
Cu2 -0.00096 0.00024 0.00126
Cu3 -0.00077 -0.00274 -0.00102
Ag1 0.00063 0.00222 -0.00036
Ag2 -0.00196 -0.00202 0.00216
In1 0.00007 0.00057 0.00096
In2 0.00017 -0.00073 0.00031
Sn1 0.00204 0.00057 0.00003
Sn2 -0.00268 0.00161 -0.00178
Sn3 -0.00738 -0.00072 0.00031
Sn4 0.00421 0.00093 -0.00091

Na2 moved by -0.01500 0.00001 0.00000; energy -82693.794403
Li1 0.00045 0.00069 0.00055
Li2 -0.00065 0.00055 0.00079
Li3 -0.00786 -0.00113 -0.00016
O1 0.00127 -0.00089 -0.00165
O2 0.00069 -0.00080 -0.00097
O3 -0.00017 -0.00018 0.00096
O4 0.00153 0.00018 0.00048
O5 0.00023 -0.00059 -0.00079
O6 -0.00098 -0.00244 -0.00020
O7 -0.00341 0.00139 -0.00005
O8 -0.00529 0.00033 0.00057
O9 -0.00268 0.00166 0.00112
O10 0.00120 -0.00065 -0.00010
O11 -0.00045 -0.00106 0.00142
O12 -0.00057 -0.00146 -0.00194
Na1 -0.00182 -0.00001 -0.00087
Na2 0.01803 -0.00194 -0.00039
S1 -0.00446 0.00213 -0.00148
S2 0.00257 0.00144 -0.00030
Cu1 0.00014 0.00082 -0.00114
Cu2 -0.00088 -0.00012 0.00049
Cu3 -0.00092 -0.00233 -0.00068
Ag1 0.00071 0.00208 -0.00083
Ag2 -0.00184 0.00192 0.00041
In1 -0.00102 -0.00183 0.00180
In2 0.00080 0.00035 0.00029
Sn1 0.00030 0.00163 0.00091
Sn2 0.00088 0.00025 0.00055
Sn3 0.01041 -0.00103 -0.00155
Sn4 -0.00627 0.00106 0.00277

Na2 moved by -0.00047 0.01499 0.00001; energy -82693.794168
Li1 -0.00049 -0.00091 0.00146
Li2 -0.00066 0.00154 0.00153
Li3 -0.00005 0.00067 -0.00282
O1 0.00079 0.00016 0.00089
O2 -0.00025 0.00190 -0.00134
O3 0.00157 0.00070 0.00421
O4 -0.00006 -0.00356 0.00058
O5 -0.00027 -0.00247 -0.00291
O6 -0.00114 -0.00358 -0.00047
O7 -0.00134 0.00363 -0.00194
O8 0.00263 0.00512 0.00014
O9 -0.00177 0.00267 -0.00348
O10 -0.00047 -0.00582 -0.00167
O11 0.00279 -0.00643 0.00032
O12 0.00019 -0.00406 -0.00396
Na1 -0.00007 0.00198 0.00148
Na2 0.00210 -0.04950 -0.00932
S1 -0.00243 0.00032 0.00221
S2 0.00340 0.00220 0.00261
Cu1 0.00046 0.00290 -0.00106
Cu2 -0.00146 -0.00184 -0.00066
Cu3 -0.00073 -0.00409 -0.00207
Ag1 0.00032 0.00363 0.00063
Ag2 -0.00313 0.00365 -0.00368
In1 -0.00078 -0.00301 -0.00155
In2 0.00046 0.00759 0.00108
Sn1 0.00114 0.00230 0.00005
Sn2 -0.00232 0.00954 -0.00618
Sn3 0.00219 0.03082 0.01720
Sn4 -0.00068 0.00398 0.00874

Na2 moved by 0.00047 -0.01499 -0.00001; energy -82693.794188
Li1 -0.00003 0.00198 -0.00029
Li2 -0.00070 -0.00020 0.00002
Li3 -0.00041 -0.00189 0.00236
O1 0.00123 -0.00179 -0.00308
O2 0.00081 -0.00431 0.00127
O3 -0.00157 0.00078 -0.00325
O4 0.00220 0.00308 0.00091
O5 0.00012 0.00059 0.00040
O6 -0.00056 -0.00088 0.00025
O7 0.00037 -0.00086 0.00397
O8 -0.00256 -0.00229 -0.00004
O9 0.00051 -0.00178 0.00329
O10 0.00045 0.00414 0.00113
O11 -0.00208 0.00480 0.00080
O12 0.00094 0.00309 0.00271
Na1 -0.00119 -0.00087 -0.00220
Na2 -0.00186 0.04682 0.00914
S1 0.00070 0.00065 -0.00280
S2 0.00327 0.00017 -0.00482
Cu1 -0.00027 -0.00138 -0.00185
Cu2 -0.00039 0.00195 0.00240
Cu3 -0.00095 -0.00098 0.00037
Ag1 0.00102 0.00066 -0.00182
Ag2 -0.00060 -0.00385 0.00638
In1 -0.00019 0.00177 0.00426
In2 0.00049 -0.00791 -0.00044
Sn1 0.00120 -0.00010 0.00089
Sn2 0.00054 -0.00760 0.00490
Sn3 0.00084 -0.03176 -0.01792
Sn4 -0.00137 -0.00203 -0.00691

Na2 moved by -0.00005 -0.00528 0.01404; energy -82693.794337
Li1 -0.00019 0.00037 0.00362
Li2 -0.00086 0.00152 0.00158
Li3 -0.00048 -0.00312 -0.00142
O1 0.00137 -0.00027 -0.00263
O2 0.00053 -0.00033 -0.00200
O3 -0.00125 0.00219 -0.00165
O4 0.00167 0.00126 0.00125
O5 0.00004 -0.00147 -0.00328
O6 -0.00096 -0.00212 -0.00048
O7 -0.00123 -0.00074 0.00627
O8 -0.00192 -0.00088 0.00586
O9 -0.00202 -0.00275 0.00218
O10 -0.00010 -0.00158 0.00104
O11 -0.00139 0.00107 0.00205
O12 0.00119 -0.00130 -0.00185
Na1 -0.00037 0.00152 -0.00010
Na2 0.00002 0.00798 -0.02606
S1 -0.00062 0.00056 -0.00110
S2 0.00336 0.00485 0.00697
Cu1 0.00008 -0.00029 0.00061
Cu2 0.00072 0.00031 0.00206
Cu3 -0.00147 -0.00288 0.00061
Ag1 0.00031 0.00218 0.00007
Ag2 -0.00029 -0.00472 0.00580
In1 -0.00039 -0.00243 0.00387
In2 0.00064 -0.00250 -0.00111
Sn1 0.00161 -0.00041 0.00309
Sn2 -0.00074 -0.00472 0.00132
Sn3 0.00160 0.00479 -0.00947
Sn4 0.00107 0.00393 0.00293

Na2 moved by 0.00005 0.00528 -0.01404; energy -82693.794326
Li1 -0.00031 0.00071 -0.00237
Li2 -0.00050 -0.00019 -0.00003
Li3 0.00003 0.00192 0.00101
O1 0.00065 -0.00137 0.00041
O2 0.00005 -0.00210 0.00192
O3 0.00125 -0.00074 0.00259
O4 0.00048 -0.00175 0.00022
O5 -0.00019 -0.00039 0.00077
O6 -0.00075 -0.00235 0.00024
O7 0.00056 0.00321 -0.00437
O8 0.00179 0.00308 -0.00559
O9 0.00083 0.00369 -0.00218
O10 0.00007 -0.00009 -0.00156
O11 0.00209 -0.00270 -0.00092
O12 -0.00006 0.00034 0.00063
Na1 -0.00089 -0.00044 -0.00059
Na2 0.00010 -0.00865 0.02686
S1 -0.00117 0.00046 0.00052
S2 0.00333 -0.00274 -0.00995
Cu1 0.00011 0.00179 -0.00351
Cu2 -0.00259 -0.00018 -0.00035
Cu3 -0.00022 -0.00218 -0.00233
Ag1 0.00103 0.00211 -0.00127
Ag2 -0.00341 0.00443 -0.00311
In1 -0.00060 0.00116 -0.00115
In2 0.00032 0.00218 0.00173
Sn1 0.00071 0.00263 -0.00213
Sn2 -0.00105 0.00666 -0.00253
Sn3 0.00140 -0.00654 0.00821
Sn4 -0.00312 -0.00196 -0.00115

S1 moved by 0.01500 -0.00001 0.00000; energy -82693.794167
Li1 0.00001 0.00027 0.00104
Li2 -0.00087 0.00070 0.00080
Li3 -0.00006 -0.00017 -0.00053
O1 0.00200 -0.00019 -0.00083
O2 0.00098 -0.00149 -0.00096
O3 -0.00026 0.00078 0.00063
O4 -0.00018 0.00241 0.00386
O5 -0.00024 -0.00137 -0.00149
O6 -0.00091 -0.00260 -0.00071
O7 -0.00106 0.00141 0.00148
O8 0.00069 -0.00020 0.00012
O9 -0.00034 -0.00192 -0.00078
O10 0.00014 0.00004 -0.00155
O11 0.00582 -0.00496 0.00040
O12 0.00065 -0.00097 -0.00071
Na1 0.00048 0.00035 -0.00137
Na2 0.00381 -0.00168 -0.00011
S1 -0.04843 0.01541 -0.00099
S2 0.00814 0.00095 -0.00058
Cu1 0.00031 0.00066 -0.00124
Cu2 -0.00065 0.00061 -0.00104
Cu3 -0.00224 -0.00274 -0.00215
Ag1 0.00069 0.00343 -0.00076
Ag2 0.02130 0.00439 -0.00839
In1 0.00448 -0.00209 0.01660
In2 0.00513 -0.01584 -0.00103
Sn1 0.00212 0.00084 0.00040
Sn2 -0.00206 0.00082 0.00110
Sn3 0.00046 0.00150 -0.00256
Sn4 0.00002 0.00167 0.00138

S1 moved by -0.01500 0.00001 0.00000; energy -82693.794186
Li1 -0.00052 0.00082 0.00017
Li2 -0.00049 0.00064 0.00076
Li3 -0.00039 -0.00104 0.00008
O1 0.00003 -0.00144 -0.00138
O2 -0.00039 -0.00095 0.00087
O3 0.00024 0.00070 0.00030
O4 0.00237 -0.00285 -0.00232
O5 0.00009 -0.00051 -0.00103
O6 -0.00080 -0.00187 0.00047
O7 0.00038 0.00104 0.00040
O8 -0.00095 0.00201 0.00025
O9 -0.00099 0.00278 0.00054
O10 -0.00012 -0.00168 0.00100
O11 -0.00510 0.00326 0.00071
O12 0.00046 0.00000 -0.00052
Na1 -0.00177 0.00075 0.00071
Na2 -0.00342 0.00122 0.00037
S1 0.04827 -0.01445 -0.00112
S2 -0.00146 0.00138 -0.00165
Cu1 -0.00013 0.00083 -0.00163
Cu2 -0.00118 -0.00048 0.00277
Cu3 0.00053 -0.00233 0.00044
Ag1 0.00064 0.00088 -0.00044
Ag2 -0.02608 -0.00498 0.01208
In1 -0.00577 0.00082 -0.01355
In2 -0.00444 0.01587 0.00171
Sn1 0.00024 0.00136 0.00054
Sn2 0.00021 0.00106 -0.00231
Sn3 0.00254 -0.00306 0.00139
Sn4 -0.00207 0.00026 0.00042

S1 moved by -0.00047 0.01499 0.00001; energy -82693.793500
Li1 -0.00050 0.00125 -0.00004
Li2 -0.00083 0.00115 0.00031
Li3 -0.00023 -0.00445 0.00049
O1 0.00164 0.00026 0.00021
O2 0.00141 0.00039 0.00580
O3 -0.00050 0.00198 0.00042
O4 0.00403 0.00749 0.01167
O5 -0.00022 -0.00086 0.00004
O6 -0.00034 -0.00240 0.00165
O7 0.00177 0.01001 0.00272
O8 -0.00106 0.00530 -0.00066
O9 -0.00166 0.00734 0.00211
O10 0.00105 0.00753 -0.00556
O11 -0.00308 0.00609 0.00009
O12 0.00008 -0.00103 -0.00027
Na1 -0.00076 0.00239 0.00267
Na2 -0.00161 -0.00048 0.00015
S1 0.01489 -0.13757 -0.00136
S2 0.00273 0.00122 -0.00413
Cu1 0.00055 0.00268 -0.00358
Cu2 -0.00045 -0.00019 0.00190
Cu3 -0.00141 -0.00287 -0.00017
Ag1 0.00017 0.00374 -0.00063
Ag2 0.00762 0.00323 -0.00552
In1 -0.00718 0.00361 -0.01131
In2 -0.01745 0.10030 0.00945
Sn1 0.00480 -0.00039 -0.00579
Sn2 -0.00368 -0.00276 -0.00290
Sn3 -0.00141 -0.00748 0.00239
Sn4 0.00155 -0.00545 -0.00010

S1 moved by 0.00047 -0.01499 -0.00001; energy -82693.793448
Li1 -0.00002 -0.00017 0.00123
Li2 -0.00053 0.00016 0.00124
Li3 -0.00023 0.00324 -0.00093
O1 0.00038 -0.00195 -0.00245
O2 -0.00083 -0.00279 -0.00582
O3 0.00047 -0.00054 0.00047
O4 -0.00194 -0.00813 -0.01042
O5 0.00007 -0.00099 -0.00255
O6 -0.00136 -0.00206 -0.00190
O7 -0.00241 -0.00742 -0.00082
O8 0.00079 -0.00351 0.00101
O9 0.00030 -0.00647 -0.00231
O10 -0.00111 -0.00945 0.00517
O11 0.00385 -0.00787 0.00099
O12 0.00104 0.00010 -0.00093
Na1 -0.00051 -0.00129 -0.00330
Na2 0.00202 -0.00013 0.00020
S1 -0.01794 0.14569 0.00182
S2 0.00394 0.00115 0.00181
Cu1 -0.00037 -0.00124 0.00069
Cu2 -0.00138 0.00032 -0.00011
Cu3 -0.00030 -0.00217 -0.00151
Ag1 0.00117 0.00051 -0.00059
Ag2 -0.01132 -0.00324 0.00805
In1 0.00609 -0.00471 0.01374
In2 0.01982 -0.10774 -0.00960
Sn1 -0.00247 0.00263 0.00677
Sn2 0.00188 0.00467 0.00173
Sn3 0.00447 0.00596 -0.00356
Sn4 -0.00365 0.00744 0.00189

S1 moved by -0.00005 -0.00528 0.01404; energy -82693.793770
Li1 -0.00084 -0.00030 0.00124
Li2 -0.00073 0.00175 0.00012
Li3 0.00023 0.00156 -0.00156
O1 0.00083 0.00276 0.00231
O2 -0.00058 0.00215 -0.00009
O3 0.00088 0.00479 0.00410
O4 0.00424 0.01008 0.00902
O5 -0.00025 -0.00262 0.00055
O6 -0.00123 -0.00048 0.00206
O7 -0.00102 -0.00338 -0.00193
O8 0.00041 0.00071 0.00077
O9 -0.00039 -0.00174 -0.00204
O10 -0.00079 -0.00450 -0.00029
O11 -0.00035 0.00039 -0.00146
O12 0.00061 -0.00278 -0.00235
Na1 -0.00145 0.00306 0.00215
Na2 0.00194 0.00212 0.00028
S1 -0.00605 0.04894 -0.09117
S2 0.00444 -0.00421 0.01267
Cu1 -0.00059 0.00325 -0.00226
Cu2 -0.00358 -0.00091 -0.00548
Cu3 0.00177 -0.00311 -0.00127
Ag1 0.00188 0.00194 0.00202
Ag2 -0.02760 -0.00833 0.02003
In1 0.02055 -0.01055 0.05107
In2 0.00715 -0.03887 0.00281
Sn1 0.00300 -0.00329 -0.00538
Sn2 -0.00508 -0.00363 -0.00344
Sn3 0.00330 0.00130 0.00287
Sn4 -0.00078 0.00390 0.00469

S1 moved by 0.00005 0.00528 -0.01404; energy -82693.793798
Li1 0.00032 0.00138 -0.00004
Li2 -0.00063 -0.00042 0.00145
Li3 -0.00067 -0.00280 0.00111
O1 0.00120 -0.00440 -0.00453
O2 0.00115 -0.00456 0.00003
O3 -0.00089 -0.00329 -0.00315
O4 -0.00208 -0.01057 -0.00739
O5 0.00010 0.00072 -0.00307
O6 -0.00047 -0.00401 -0.00230
O7 0.00036 0.00590 0.00384
O8 -0.00069 0.00113 -0.00040
O9 -0.00093 0.00257 0.00181
O10 0.00076 0.00283 -0.00023
O11 0.00102 -0.00196 0.00259
O12 0.00052 0.00185 0.00112
Na1 0.00028 -0.00209 -0.00343
Na2 -0.00148 -0.00280 0.00008
S1 0.00402 -0.04744 0.08778
S2 0.00225 0.00656 -0.01497
Cu1 0.00078 -0.00178 -0.00060
Cu2 0.00172 0.00105 0.00718
Cu3 -0.00345 -0.00195 -0.00036
Ag1 -0.00054 0.00230 -0.00313
Ag2 0.02270 0.00794 -0.01683
In1 -0.02031 0.00914 -0.04555
In2 -0.00616 0.03866 -0.00258
Sn1 -0.00062 0.00548 0.00630
Sn2 0.00323 0.00549 0.00218
Sn3 -0.00030 -0.00293 -0.00401
Sn4 -0.00127 -0.00197 -0.00289

S2 moved by 0.01500 -0.00001 0.00000; energy -82693.794050
Li1 0.00016 0.00015 0.00045
Li2 0.00273 0.00062 0.00093
Li3 -0.00177 -0.00040 -0.00005
O1 0.00227 0.00150 -0.00278
O2 0.00106 -0.00331 -0.00011
O3 0.00422 -0.00700 0.00193
O4 0.00183 -0.00121 0.00100
O5 0.00294 -0.00473 -0.00305
O6 -0.00166 0.00030 0.00021
O7 -0.00026 0.00105 0.00051
O8 -0.00108 0.00210 0.00094
O9 -0.00079 0.00053 -0.00067
O10 -0.00080 -0.00071 -0.00099
O11 0.00000 -0.00061 0.00017
O12 0.00123 0.00002 0.00098
Na1 0.00456 0.00352 -0.00229
Na2 0.00100 -0.00027 0.00019
S1 0.00390 0.00008 0.00071
S2 -0.06822 0.00943 -0.01301
Cu1 -0.00151 0.00380 0.01147
Cu2 0.03429 -0.02137 0.00265
Cu3 0.00789 0.01151 -0.00440
Ag1 0.00726 0.00232 0.00096
Ag2 -0.00190 0.00161 0.00012
In1 0.00258 -0.00311 0.00273
In2 -0.00011 -0.00078 0.00082
Sn1 -0.00168 0.00309 -0.00162
Sn2 0.00136 0.00062 0.00007
Sn3 0.00260 -0.00068 -0.00034
Sn4 -0.00219 0.00197 0.00251

S2 moved by -0.01500 0.00001 0.00000; energy -82693.793940
Li1 -0.00068 0.00093 0.00074
Li2 -0.00409 0.00075 0.00065
Li3 0.00133 -0.00083 -0.00042
O1 -0.00024 -0.00321 0.00055
O2 -0.00048 0.00087 0.00004
O3 -0.00427 0.00860 -0.00102
O4 0.00030 0.00069 0.00049
O5 -0.00306 0.00274 0.00048
O6 0.00001 -0.00476 -0.00044
O7 -0.00043 0.00141 0.00137
O8 0.00080 -0.00032 -0.00058
O9 -0.00052 0.00028 0.00040
O10 0.00081 -0.00099 0.00045
O11 0.00070 -0.00104 0.00096
O12 -0.00007 -0.00095 -0.00218
Na1 -0.00615 -0.00284 0.00171
Na2 -0.00051 -0.00044 0.00009
S1 -0.00570 0.00099 -0.00132
S2 0.07687 -0.00968 0.01222
Cu1 0.00197 -0.00222 -0.01454
Cu2 -0.03816 0.02366 -0.00157
Cu3 -0.00965 -0.01585 0.00228
Ag1 -0.00589 0.00197 -0.00225
Ag2 -0.00184 -0.00175 0.00247
In1 -0.00355 0.00190 -0.00017
In2 0.00106 0.00047 -0.00020
Sn1 0.00402 -0.00081 0.00258
Sn2 -0.00319 0.00131 -0.00129
Sn3 0.00043 -0.00086 -0.00081
Sn4 0.00012 -0.00001 -0.00066

S2 moved by -0.00047 0.01499 0.00001; energy -82693.793838
Li1 -0.00005 -0.00055 0.00021
Li2 -0.00072 0.00639 0.00265
Li3 -0.00013 -0.00131 -0.00128
O1 0.00247 0.00916 -0.00297
O2 0.00014 0.00345 0.00131
O3 -0.00386 0.01400 0.00023
O4 0.00038 0.00225 -0.00025
O5 -0.00247 0.00370 0.00160
O6 0.00199 0.01021 -0.00102
O7 -0.00019 0.00222 0.00280
O8 -0.00007 0.00436 0.00373
O9 -0.00042 0.00160 0.00075
O10 0.00034 -0.00086 0.00122
O11 0.00007 -0.00030 0.00028
O12 0.00155 0.00336 0.00521
Na1 0.00335 0.00378 -0.00019
Na2 -0.00005 0.00063 0.00459
S1 -0.00128 0.00059 -0.00606
S2 0.01539 -0.09452 0.02264
Cu1 -0.00042 -0.00381 -0.00604
Cu2 -0.03494 0.02087 -0.00465
Cu3 0.01981 0.02438 -0.01703
Ag1 0.00194 0.00088 -0.00292
Ag2 -0.00306 0.00101 -0.00004
In1 -0.00103 0.00174 -0.00132
In2 0.00048 0.00049 0.00135
Sn1 -0.00055 -0.00510 0.00119
Sn2 -0.00016 -0.00573 -0.00008
Sn3 0.00317 -0.00168 -0.00420
Sn4 -0.00177 -0.00116 -0.00170

S2 moved by 0.00047 -0.01499 -0.00001; energy -82693.793815
Li1 -0.00047 0.00165 0.00100
Li2 -0.00058 -0.00570 -0.00148
Li3 -0.00031 0.00014 0.00082
O1 -0.00040 -0.01061 0.00071
O2 0.00045 -0.00596 -0.00141
O3 0.00375 -0.01240 0.00075
O4 0.00176 -0.00276 0.00179
O5 0.00237 -0.00562 -0.00421
O6 -0.00375 -0.01490 0.00079
O7 -0.00051 0.00022 -0.00094
O8 -0.00018 -0.00255 -0.00330
O9 -0.00089 -0.00080 -0.00102
O10 -0.00034 -0.00079 -0.00172
O11 0.00063 -0.00134 0.00087
O12 -0.00042 -0.00430 -0.00648
Na1 -0.00473 -0.00275 -0.00052
Na2 0.00054 -0.00138 -0.00427
S1 -0.00054 0.00049 0.00547
S2 -0.00816 0.09497 -0.02288
Cu1 0.00075 0.00530 0.00355
Cu2 0.03131 -0.01983 0.00581
Cu3 -0.02025 -0.02788 0.01388
Ag1 -0.00069 0.00341 0.00185
Ag2 -0.00072 -0.00113 0.00257
In1 0.00008 -0.00294 0.00395
In2 0.00049 -0.00085 -0.00079
Sn1 0.00288 0.00738 -0.00019
Sn2 -0.00167 0.00766 -0.00121
Sn3 -0.00017 0.00015 0.00305
Sn4 -0.00029 0.00314 0.00358

S2 moved by -0.00005 -0.00528 0.01404; energy -82693.793637
Li1 -0.00011 0.00168 0.00191
Li2 -0.00051 0.00220 0.00648
Li3 -0.00049 -0.00178 -0.00101
O1 0.00038 -0.00486 -0.00126
O2 0.00026 -0.00501 -0.00281
O3 0.00042 0.00017 0.00002
O4 0.00176 -0.00079 0.00196
O5 0.00030 -0.00151 -0.00403
O6 -0.00250 -0.00919 -0.00163
O7 -0.00075 0.00235 0.00396
O8 -0.00018 0.00529 0.00281
O9 -0.00108 -0.00066 0.00088
O10 0.00055 -0.00045 0.00026
O11 -0.00060 0.00033 0.00320
O12 0.00282 0.00564 0.00654
Na1 -0.00235 0.00080 0.00037
Na2 -0.00042 0.00286 0.00873
S1 -0.00037 -0.00226 0.01450
S2 -0.01137 0.05428 -0.10597
Cu1 0.01246 0.00380 0.03584
Cu2 0.02494 -0.01999 0.00364
Cu3 -0.02132 -0.03226 0.01510
Ag1 -0.00330 0.00223 0.00367
Ag2 0.00105 -0.00293 0.00420
In1 -0.00129 -0.00077 0.00655
In2 0.00014 -0.00262 -0.00368
Sn1 0.00321 0.00265 0.00482
Sn2 -0.00182 0.00158 -0.00080
Sn3 0.00280 -0.00176 -0.00500
Sn4 -0.00270 0.00100 0.00078

S2 moved by 0.00005 0.00528 -0.01404; energy -82693.793662
Li1 -0.00041 -0.00059 -0.00073
Li2 -0.00083 -0.00085 -0.00484
Li3 0.00004 0.00055 0.00056
O1 0.00168 0.00323 -0.00101
O2 0.00031 0.00258 0.00277
O3 -0.00044 0.00123 0.00088
O4 0.00039 0.00025 -0.00050
O5 -0.00046 -0.00035 0.00149
O6 0.00077 0.00466 0.00134
O7 0.00005 0.00013 -0.00207
O8 -0.00009 -0.00344 -0.00243
O9 -0.00022 0.00149 -0.00112
O10 -0.00056 -0.00120 -0.00073
O11 0.00130 -0.00198 -0.00206
O12 -0.00175 -0.00667 -0.00784
Na1 0.00104 0.00029 -0.00104
Na2 0.00086 -0.00334 -0.00766
S1 -0.00149 0.00330 -0.01509
S2 0.01844 -0.05414 0.10690
Cu1 -0.01325 -0.00258 -0.04171
Cu2 -0.02735 0.02045 -0.00166
Cu3 0.02080 0.02905 -0.01753
Ag1 0.00477 0.00202 -0.00492
Ag2 -0.00484 0.00288 -0.00174
In1 0.00028 -0.00033 -0.00405
In2 0.00084 0.00236 0.00425
Sn1 -0.00085 -0.00039 -0.00384
Sn2 0.00002 0.00035 -0.00039
Sn3 0.00021 0.00015 0.00378
Sn4 0.00065 0.00092 0.00100

Cu1 moved by 0.01500 -0.00001 0.00000; energy -82693.793905
Li1 -0.00048 0.00131 0.00090
Li2 -0.00070 -0.00388 0.00189
Li3 -0.00011 -0.00058 -0.00028
O1 0.00131 -0.00108 -0.00039
O2 0.00095 0.00112 -0.00013
O3 0.00044 0.00221 0.00065
O4 0.00097 -0.00018 0.00083
O5 0.00065 -0.00010 -0.00084
O6 -0.00082 -0.00165 -0.00009
O7 -0.00071 0.00083 0.00060
O8 0.00000 0.00062 0.00033
O9 -0.00005 -0.00052 -0.00042
O10 0.00267 -0.00001 0.00040
O11 0.00016 -0.00076 0.00046
O12 0.00507 0.00031 -0.00273
Na1 -0.00054 0.00027 -0.00033
Na2 0.00020 0.00002 0.00030
S1 -0.00069 0.00100 -0.00086
S2 0.00148 0.00051 0.01242
Cu1 -0.08438 0.00570 -0.00076
Cu2 0.00259 -0.00836 -0.00662
Cu3 0.00334 0.00442 -0.00115
Ag1 0.05748 0.00491 -0.00446
Ag2 0.00514 0.00956 -0.01032
In1 0.00458 -0.01707 0.00956
In2 0.00049 -0.00071 -0.00067
Sn1 0.00202 0.00074 0.00003
Sn2 -0.00148 0.00132 -0.00061
Sn3 -0.00003 -0.00147 0.00072
Sn4 0.00040 0.00153 0.00161

Cu1 moved by -0.01500 0.00001 0.00000; energy -82693.793895
Li1 -0.00005 -0.00024 0.00028
Li2 -0.00073 0.00521 -0.00034
Li3 -0.00033 -0.00062 -0.00016
O1 0.00075 -0.00062 -0.00183
O2 -0.00044 -0.00360 0.00007
O3 -0.00047 -0.00074 0.00026
O4 0.00116 -0.00032 0.00067
O5 -0.00080 -0.00183 -0.00164
O6 -0.00088 -0.00283 -0.00013
O7 0.00001 0.00160 0.00122
O8 -0.00026 0.00119 0.00003
O9 -0.00123 0.00132 0.00016
O10 -0.00270 -0.00167 -0.00099
O11 0.00054 -0.00085 0.00066
O12 -0.00400 -0.00091 0.00163
Na1 -0.00072 0.00081 -0.00036
Na2 0.00028 -0.00070 0.00005
S1 -0.00112 0.00007 0.00025
S2 0.00496 0.00180 -0.01451
Cu1 0.08616 -0.00544 -0.00237
Cu2 -0.00440 0.00868 0.00863
Cu3 -0.00492 -0.00911 -0.00035
Ag1 -0.05753 -0.00121 0.00342
Ag2 -0.00891 -0.00927 0.01251
In1 -0.00553 0.01654 -0.00713
In2 0.00047 0.00037 0.00125
Sn1 0.00035 0.00150 0.00092
Sn2 -0.00034 0.00059 -0.00061
Sn3 0.00294 -0.00010 -0.00178
Sn4 -0.00234 0.00043 0.00022

Cu1 moved by -0.00047 0.01499 0.00001; energy -82693.793766
Li1 -0.00005 0.00466 0.00096
Li2 -0.00695 0.01030 -0.00806
Li3 0.00000 -0.00011 0.00105
O1 0.00176 -0.00204 -0.00246
O2 0.00207 -0.01323 -0.00102
O3 -0.00111 -0.00021 0.00003
O4 0.00120 0.00034 0.00101
O5 -0.00076 -0.00109 0.00122
O6 -0.00085 -0.00357 0.00103
O7 -0.00181 -0.00321 -0.00474
O8 0.00011 0.00101 -0.00147
O9 0.00169 -0.00480 -0.00040
O10 0.00010 0.00288 -0.00114
O11 -0.00027 0.00169 -0.00257
O12 -0.00018 0.04018 0.01358
Na1 -0.00018 -0.00018 -0.00171
Na2 0.00018 0.00178 -0.00012
S1 -0.00102 0.00244 0.00312
S2 0.00632 -0.00318 -0.00001
Cu1 0.00879 -0.10325 -0.01489
Cu2 -0.01131 0.01315 0.01795
Cu3 0.00471 0.00399 0.00408
Ag1 0.00247 -0.00431 -0.00201
Ag2 0.01356 0.00957 -0.01624
In1 -0.02308 0.02865 -0.00887
In2 0.00130 -0.00577 0.00147
Sn1 0.00128 0.00472 0.00094
Sn2 -0.00163 0.00186 0.00187
Sn3 -0.00779 0.00432 0.01620
Sn4 0.01137 0.01344 0.00124

Cu1 moved by 0.00047 -0.01499 -0.00001; energy -82693.793732
Li1 -0.00048 -0.00363 0.00022
Li2 0.00578 -0.00934 0.00988
Li3 -0.00044 -0.00108 -0.00150
O1 0.00027 0.00041 0.00028
O2 -0.00157 0.01092 0.00097
O3 0.00110 0.00172 0.00093
O4 0.00094 -0.00084 0.00049
O5 0.00059 -0.00078 -0.00372
O6 -0.00085 -0.00087 -0.00126
O7 0.00111 0.00566 0.00657
O8 -0.00038 0.00079 0.00185
O9 -0.00299 0.00564 0.00013
O10 -0.00011 -0.00451 0.00063
O11 0.00096 -0.00330 0.00372
O12 0.00091 -0.04594 -0.01719
Na1 -0.00108 0.00127 0.00100
Na2 0.00029 -0.00247 0.00050
S1 -0.00083 -0.00143 -0.00375
S2 0.00018 0.00570 -0.00268
Cu1 -0.00764 0.10711 0.01517
Cu2 0.00899 -0.01276 -0.01547
Cu3 -0.00602 -0.00880 -0.00553
Ag1 -0.00093 0.00863 0.00083
Ag2 -0.01677 -0.00917 0.01811
In1 0.02100 -0.02818 0.01086
In2 -0.00036 0.00544 -0.00091
Sn1 0.00106 -0.00253 -0.00003
Sn2 -0.00018 0.00003 -0.00313
Sn3 0.01084 -0.00599 -0.01751
Sn4 -0.01348 -0.01166 0.00056

Cu1 moved by -0.00005 -0.00528 0.01404; energy -82693.793980
Li1 -0.00084 -0.00105 -0.00068
Li2 0.00328 -0.00961 0.00180
Li3 -0.00012 -0.00003 0.00045
O1 0.00073 -0.00157 0.00078
O2 -0.00238 0.00209 0.00281
O3 0.00052 -0.00198 0.00078
O4 0.00107 -0.00053 0.00055
O5 -0.00110 -0.00041 0.00023
O6 -0.00050 -0.00147 0.00046
O7 0.00001 0.00170 -0.00027
O8 -0.00010 0.00001 -0.00098
O9 -0.00004 0.00237 -0.00112
O10 0.00021 0.00143 -0.00015
O11 0.00047 -0.00017 0.00125
O12 -0.00201 -0.00318 0.00026
Na1 -0.00146 -0.00089 0.00052
Na2 -0.00004 -0.00075 0.00248
S1 -0.00071 -0.00213 -0.00312
S2 0.01494 -0.00122 0.03689
Cu1 -0.00147 0.02221 -0.06978
Cu2 -0.01128 0.01455 0.00843
Cu3 0.00242 0.00270 -0.00376
Ag1 -0.00078 0.00280 -0.00419
Ag2 -0.01852 -0.01185 0.02005
In1 0.01591 -0.01583 0.00494
In2 -0.00022 0.00037 -0.00039
Sn1 0.00091 0.00125 -0.00265
Sn2 -0.00006 0.00163 -0.00096
Sn3 0.00069 -0.00007 0.00325
Sn4 0.00041 -0.00035 0.00217

Cu1 moved by 0.00005 0.00528 -0.01404; energy -82693.794033
Li1 0.00032 0.00213 0.00187
Li2 -0.00454 0.01068 -0.00022
Li3 -0.00032 -0.00117 -0.00090
O1 0.00127 -0.00012 -0.00302
O2 0.00294 -0.00451 -0.00287
O3 -0.00054 0.00342 0.00010
O4 0.00107 0.00001 0.00093
O5 0.00095 -0.00147 -0.00276
O6 -0.00120 -0.00301 -0.00069
O7 -0.00070 0.00076 0.00212
O8 -0.00016 0.00179 0.00136
O9 -0.00126 -0.00155 0.00086
O10 -0.00023 -0.00310 -0.00033
O11 0.00024 -0.00149 -0.00015
O12 0.00307 0.00285 -0.00133
Na1 0.00017 0.00196 -0.00118
Na2 0.00052 0.00004 -0.00212
S1 -0.00113 0.00323 0.00244
S2 -0.00734 0.00388 -0.03633
Cu1 0.00037 -0.02369 0.06480
Cu2 0.00912 -0.01407 -0.00642
Cu3 -0.00401 -0.00772 0.00209
Ag1 0.00223 0.00151 0.00301
Ag2 0.01569 0.01292 -0.01847
In1 -0.01738 0.01536 -0.00237
In2 0.00120 -0.00064 0.00101
Sn1 0.00144 0.00098 0.00358
Sn2 -0.00175 0.00028 -0.00026
Sn3 0.00230 -0.00153 -0.00439
Sn4 -0.00241 0.00230 -0.00034

Cu2 moved by 0.01500 -0.00001 0.00000; energy -82693.794088
Li1 -0.00043 -0.00001 -0.00004
Li2 -0.00071 -0.00028 -0.00009
Li3 0.00045 -0.00195 -0.00257
O1 0.00396 -0.00291 -0.00123
O2 -0.00027 0.00063 0.00072
O3 0.00431 -0.00234 -0.00452
O4 0.00104 -0.00058 -0.00017
O5 -0.00039 0.00041 -0.00035
O6 -0.00038 -0.00070 -0.00076
O7 0.00007 0.00156 0.00121
O8 -0.00025 0.00015 -0.00100
O9 -0.00077 0.00090 0.00004
O10 0.00014 -0.00304 -0.00245
O11 0.00073 -0.00136 0.00034
O12 0.00120 0.00187 0.00104
Na1 -0.00050 0.00234 -0.00018
Na2 0.00020 -0.00088 0.00174
S1 -0.00065 0.00101 -0.00296
S2 0.04056 -0.03198 0.01530
Cu1 0.00363 -0.00943 -0.01632
Cu2 -0.05949 0.03554 0.00709
Cu3 0.00851 0.00052 -0.00522
Ag1 0.00228 0.00831 0.00220
Ag2 -0.00064 0.00028 0.00209
In1 -0.00448 -0.00314 0.00317
In2 0.00039 0.00093 0.00191
Sn1 0.00255 -0.00009 -0.00003
Sn2 -0.00170 0.00380 0.00185
Sn3 0.00238 -0.00026 -0.00067
Sn4 -0.00182 0.00073 -0.00013

Cu2 moved by -0.01500 0.00001 0.00000; energy -82693.794124
Li1 -0.00010 0.00109 0.00123
Li2 -0.00065 0.00162 0.00168
Li3 -0.00086 0.00078 0.00212
O1 -0.00192 0.00135 -0.00103
O2 0.00083 -0.00308 -0.00080
O3 -0.00426 0.00337 0.00507
O4 0.00109 0.00008 0.00167
O5 0.00024 -0.00226 -0.00220
O6 -0.00132 -0.00372 0.00051
O7 -0.00076 0.00090 0.00068
O8 0.00000 0.00165 0.00141
O9 -0.00055 -0.00008 -0.00029
O10 -0.00015 0.00137 0.00197
O11 -0.00003 -0.00029 0.00081
O12 -0.00008 -0.00276 -0.00224
Na1 -0.00076 -0.00127 -0.00050
Na2 0.00027 0.00018 -0.00138
S1 -0.00119 0.00006 0.00233
S2 -0.03188 0.03207 -0.01679
Cu1 -0.00336 0.01065 0.01301
Cu2 0.05610 -0.03257 -0.00484
Cu3 -0.01077 -0.00536 0.00316
Ag1 -0.00105 -0.00423 -0.00364
Ag2 -0.00314 -0.00039 0.00049
In1 0.00355 0.00186 -0.00044
In2 0.00058 -0.00124 -0.00133
Sn1 -0.00013 0.00226 0.00106
Sn2 -0.00021 -0.00192 -0.00310
Sn3 0.00063 -0.00130 -0.00053
Sn4 -0.00023 0.00120 0.00195

Cu2 moved by -0.00047 0.01499 0.00001; energy -82693.793669
Li1 -0.00016 -0.00020 -0.00082
Li2 -0.00032 0.00308 0.00048
Li3 -0.00290 -0.00309 0.00437
O1 0.00035 0.00339 0.00371
O2 -0.00008 0.00517 0.00220
O3 -0.00553 0.04848 0.03216
O4 0.00283 -0.00362 -0.00087
O5 0.00059 -0.00215 0.00010
O6 -0.00229 -0.00921 0.00192
O7 0.00000 0.00172 -0.00195
O8 -0.00114 0.00176 -0.00362
O9 -0.00067 0.00117 -0.00073
O10 -0.00035 -0.00312 -0.00336
O11 0.00022 -0.00342 -0.00389
O12 -0.00034 -0.00132 -0.00109
Na1 0.00086 0.00815 -0.00215
Na2 0.00041 -0.00222 -0.00032
S1 -0.00037 0.00028 -0.00134
S2 -0.01941 0.02129 -0.01567
Cu1 -0.00831 0.01364 0.01866
Cu2 0.03415 -0.11568 -0.02951
Cu3 -0.00399 -0.00589 -0.00203
Ag1 0.00352 0.00901 0.00450
Ag2 -0.00165 0.00016 0.00210
In1 -0.00120 -0.00533 -0.00845
In2 -0.00029 0.00366 0.00515
Sn1 -0.00851 0.01899 -0.01111
Sn2 0.01334 0.01288 0.00557
Sn3 0.00233 0.00000 0.00422
Sn4 -0.00114 0.00241 0.00180

Cu2 moved by 0.00047 -0.01499 -0.00001; energy -82693.793683
Li1 -0.00035 0.00127 0.00201
Li2 -0.00103 -0.00175 0.00111
Li3 0.00245 0.00187 -0.00481
O1 0.00167 -0.00502 -0.00593
O2 0.00064 -0.00758 -0.00236
O3 0.00518 -0.04227 -0.02798
O4 -0.00070 0.00312 0.00239
O5 -0.00074 0.00028 -0.00266
O6 0.00060 0.00479 -0.00218
O7 -0.00070 0.00074 0.00380
O8 0.00089 0.00003 0.00401
O9 -0.00064 -0.00036 0.00046
O10 0.00034 0.00145 0.00285
O11 0.00048 0.00178 0.00505
O12 0.00147 0.00033 -0.00017
Na1 -0.00222 -0.00732 0.00155
Na2 0.00006 0.00153 0.00068
S1 -0.00144 0.00078 0.00076
S2 0.02785 -0.02001 0.01393
Cu1 0.00894 -0.01236 -0.02232
Cu2 -0.03747 0.11242 0.02853
Cu3 0.00225 0.00076 0.00032
Ag1 -0.00244 -0.00489 -0.00595
Ag2 -0.00212 -0.00026 0.00046
In1 0.00027 0.00401 0.01105
In2 0.00126 -0.00399 -0.00457
Sn1 0.01075 -0.01649 0.01208
Sn2 -0.01509 -0.01083 -0.00674
Sn3 0.00067 -0.00155 -0.00538
Sn4 -0.00090 -0.00045 0.00003

Cu2 moved by -0.00005 -0.00528 0.01404; energy -82693.794040
Li1 -0.00002 0.00023 0.00033
Li2 -0.00076 0.00023 -0.00009
Li3 -0.00218 0.00045 0.00370
O1 0.00069 -0.00174 -0.00086
O2 0.00081 -0.00723 0.00291
O3 -0.00435 0.01053 0.01142
O4 0.00109 -0.00111 -0.00059
O5 -0.00017 -0.00132 -0.00079
O6 -0.00140 -0.00389 -0.00014
O7 -0.00014 0.00127 0.00098
O8 -0.00058 0.00057 -0.00096
O9 -0.00061 0.00046 0.00013
O10 0.00001 -0.00226 -0.00113
O11 0.00084 -0.00130 -0.00011
O12 -0.00086 -0.00189 0.00028
Na1 -0.00195 -0.00298 0.00150
Na2 0.00053 -0.00110 0.00101
S1 -0.00287 0.00150 -0.00587
S2 0.01326 -0.01066 0.00465
Cu1 -0.00391 0.01158 0.00462
Cu2 -0.00702 0.01293 -0.06657
Cu3 0.00376 -0.00440 -0.00141
Ag1 0.00441 0.00778 0.00256
Ag2 -0.00181 -0.00059 0.00421
In1 0.00162 -0.01565 0.03775
In2 0.00021 0.00191 0.00205
Sn1 -0.00057 0.00142 -0.00063
Sn2 0.00167 0.00288 0.00135
Sn3 0.00179 0.00009 0.00015
Sn4 -0.00157 0.00232 -0.00042

Cu2 moved by 0.00005 0.00528 -0.01404; energy -82693.794000
Li1 -0.00050 0.00084 0.00087
Li2 -0.00061 0.00109 0.00167
Li3 0.00171 -0.00159 -0.00409
O1 0.00133 0.00004 -0.00137
O2 -0.00024 0.00492 -0.00300
O3 0.00426 -0.00927 -0.01094
O4 0.00104 0.00062 0.00209
O5 0.00002 -0.00050 -0.00175
O6 -0.00030 -0.00055 -0.00011
O7 -0.00055 0.00120 0.00092
O8 0.00032 0.00124 0.00136
O9 -0.00070 0.00034 -0.00038
O10 -0.00002 0.00056 0.00059
O11 -0.00014 -0.00033 0.00126
O12 0.00198 0.00096 -0.00148
Na1 0.00065 0.00395 -0.00217
Na2 -0.00006 0.00041 -0.00065
S1 0.00108 -0.00044 0.00533
S2 -0.00625 0.01262 -0.00699
Cu1 0.00438 -0.01040 -0.00777
Cu2 0.00537 -0.01252 0.07183
Cu3 -0.00557 -0.00069 -0.00031
Ag1 -0.00324 -0.00361 -0.00381
Ag2 -0.00192 0.00047 -0.00161
In1 -0.00301 0.01521 -0.03797
In2 0.00075 -0.00225 -0.00147
Sn1 0.00295 0.00076 0.00168
Sn2 -0.00356 -0.00104 -0.00261
Sn3 0.00123 -0.00165 -0.00135
Sn4 -0.00047 -0.00038 0.00222

Cu3 moved by 0.01500 -0.00001 0.00000; energy -82693.794265
Li1 -0.00023 0.00007 0.00170
Li2 -0.00071 0.00101 0.00134
Li3 -0.00004 -0.00065 -0.00020
O1 0.00348 -0.01054 -0.00113
O2 0.00222 0.00162 -0.00117
O3 0.00289 0.00191 0.00209
O4 0.00132 0.00032 0.00226
O5 0.00032 -0.00028 -0.00230
O6 -0.00102 -0.00250 -0.00036
O7 -0.00051 0.00115 0.00073
O8 0.00034 0.00082 0.00099
O9 -0.00083 0.00023 -0.00031
O10 0.00109 0.00068 0.00226
O11 0.00025 -0.00064 0.00116
O12 0.00013 -0.00107 -0.00122
Na1 -0.00071 0.00083 -0.00057
Na2 0.00032 -0.00023 -0.00044
S1 -0.00229 -0.00007 0.00227
S2 0.01214 0.02114 -0.01574
Cu1 0.00413 0.00608 0.00394
Cu2 0.00899 -0.00284 0.00499
Cu3 -0.03595 0.00947 0.01482
Ag1 0.00624 -0.02790 -0.01524
Ag2 -0.00529 -0.00115 0.00205
In1 0.00106 0.00311 0.00149
In2 0.00099 -0.00055 -0.00134
Sn1 0.00133 0.00300 0.00005
Sn2 -0.00033 -0.00071 -0.00299
Sn3 0.00046 -0.00122 -0.00092
Sn4 0.00014 -0.00103 0.00181

Cu3 moved by -0.01500 0.00001 0.00000; energy -82693.794294
Li1 -0.00028 0.00101 -0.00048
Li2 -0.00066 0.00031 0.00023
Li3 -0.00040 -0.00053 -0.00024
O1 -0.00125 0.00821 -0.00126
O2 -0.00167 -0.00398 0.00106
O3 -0.00299 -0.00039 -0.00106
O4 0.00082 -0.00079 -0.00074
O5 -0.00048 -0.00156 -0.00024
O6 -0.00069 -0.00199 0.00013
O7 -0.00018 0.00130 0.00113
O8 -0.00060 0.00098 -0.00060
O9 -0.00048 0.00058 0.00005
O10 -0.00113 -0.00233 -0.00276
O11 0.00045 -0.00100 -0.00003
O12 0.00101 0.00011 -0.00002
Na1 -0.00055 0.00024 -0.00014
Na2 0.00016 -0.00046 0.00080
S1 0.00048 0.00113 -0.00284
S2 -0.00541 -0.01948 0.01389
Cu1 -0.00413 -0.00490 -0.00708
Cu2 -0.01028 0.00280 -0.00293
Cu3 0.03336 -0.01225 -0.01650
Ag1 -0.00488 0.03161 0.01373
Ag2 0.00153 0.00105 0.00052
In1 -0.00171 -0.00433 0.00109
In2 -0.00002 0.00021 0.00194
Sn1 0.00094 -0.00078 0.00088
Sn2 -0.00141 0.00259 0.00167
Sn3 0.00255 -0.00033 -0.00023
Sn4 -0.00217 0.00298 0.00004

Cu3 moved by -0.00047 0.01499 0.00001; energy -82693.793141
Li1 -0.00319 0.00302 -0.00557
Li2 -0.00139 0.00406 0.00062
Li3 0.00028 -0.00191 0.00083
O1 -0.00979 0.08210 0.01138
O2 -0.00093 0.00212 0.00392
O3 -0.00082 0.00495 0.00035
O4 -0.00125 -0.00488 -0.00614
O5 -0.00157 -0.00586 0.00195
O6 0.00240 -0.00633 -0.00104
O7 -0.00013 0.00129 0.00034
O8 0.00040 0.00221 -0.00440
O9 -0.00023 0.00027 0.00090
O10 -0.00105 -0.00313 -0.00267
O11 0.00091 -0.00196 -0.00193
O12 0.00101 -0.00348 -0.00182
Na1 -0.00025 0.00249 0.00000
Na2 0.00004 -0.00191 -0.00076
S1 -0.00108 0.00021 -0.00112
S2 0.01614 0.02623 -0.02267
Cu1 0.00654 0.00709 0.00631
Cu2 0.00173 -0.00306 -0.00243
Cu3 0.01133 -0.18439 -0.03749
Ag1 -0.02795 0.05423 0.02930
Ag2 -0.00179 -0.00044 0.00397
In1 0.00085 -0.00605 0.00074
In2 0.00107 0.00222 0.00522
Sn1 0.01883 0.01625 0.00106
Sn2 -0.01123 0.00932 0.01964
Sn3 0.00081 0.00105 0.00279
Sn4 0.00024 0.00429 -0.00125

Cu3 moved by 0.00047 -0.01499 -0.00001; energy -82693.793238
Li1 0.00262 -0.00184 0.00670
Li2 0.00003 -0.00275 0.00095
Li3 -0.00073 0.00073 -0.00128
O1 0.01089 -0.07538 -0.01193
O2 0.00152 -0.00460 -0.00404
O3 0.00081 -0.00352 0.00058
O4 0.00339 0.00440 0.00768
O5 0.00144 0.00396 -0.00450
O6 -0.00412 0.00186 0.00079
O7 -0.00056 0.00115 0.00151
O8 -0.00066 -0.00043 0.00481
O9 -0.00108 0.00051 -0.00116
O10 0.00105 0.00144 0.00213
O11 -0.00022 0.00032 0.00305
O12 0.00010 0.00246 0.00057
Na1 -0.00100 -0.00143 -0.00071
Na2 0.00044 0.00122 0.00113
S1 -0.00076 0.00089 0.00055
S2 -0.01068 -0.02562 0.02177
Cu1 -0.00673 -0.00578 -0.00949
Cu2 -0.00354 0.00322 0.00420
Cu3 -0.01247 0.17505 0.03467
Ag1 0.03106 -0.05240 -0.03227
Ag2 -0.00196 0.00032 -0.00134
In1 -0.00174 0.00479 0.00188
In2 -0.00011 -0.00258 -0.00462
Sn1 -0.01631 -0.01379 -0.00003
Sn2 0.00933 -0.00731 -0.02072
Sn3 0.00220 -0.00259 -0.00394
Sn4 -0.00228 -0.00231 0.00309

Cu3 moved by -0.00005 -0.00528 0.01404; energy -82693.794250
Li1 0.00054 -0.00181 0.00183
Li2 -0.00016 -0.00051 -0.00021
Li3 0.00031 -0.00081 0.00005
O1 0.00445 -0.01626 -0.00169
O2 -0.00121 -0.00323 0.00024
O3 0.00124 0.00183 0.00164
O4 0.00162 0.00038 0.00192
O5 -0.00048 -0.00140 -0.00107
O6 -0.00134 -0.00012 -0.00039
O7 -0.00031 0.00140 0.00092
O8 0.00021 -0.00006 -0.00026
O9 -0.00048 0.00022 -0.00019
O10 -0.00022 -0.00014 0.00122
O11 0.00056 -0.00178 -0.00008
O12 0.00164 -0.00095 -0.00022
Na1 -0.00123 0.00041 -0.00021
Na2 0.00015 -0.00095 0.00156
S1 -0.00199 0.00125 -0.00031
S2 -0.00514 -0.02373 0.01814
Cu1 -0.00267 0.00293 -0.00554
Cu2 -0.00590 0.00000 0.00096
Cu3 0.01056 0.02827 -0.03075
Ag1 -0.00112 0.01349 -0.00173
Ag2 -0.00052 -0.00127 0.01287
In1 0.00301 -0.00416 0.00070
In2 0.00063 0.00095 0.00070
Sn1 -0.00167 0.00016 0.00007
Sn2 -0.00019 0.00416 -0.00171
Sn3 0.00081 0.00019 0.00026
Sn4 -0.00116 0.00156 0.00130

Cu3 moved by 0.00005 0.00528 -0.01404; energy -82693.794249
Li1 -0.00110 0.00296 -0.00066
Li2 -0.00120 0.00182 0.00177
Li3 -0.00075 -0.00039 -0.00049
O1 -0.00221 0.01405 -0.00052
O2 0.00179 0.00082 -0.00033
O3 -0.00129 -0.00039 -0.00073
O4 0.00051 -0.00088 -0.00041
O5 0.00033 -0.00042 -0.00147
O6 -0.00037 -0.00437 0.00017
O7 -0.00038 0.00105 0.00094
O8 -0.00048 0.00186 0.00064
O9 -0.00083 0.00060 -0.00008
O10 0.00019 -0.00156 -0.00179
O11 0.00014 0.00016 0.00120
O12 -0.00050 -0.00003 -0.00103
Na1 -0.00002 0.00067 -0.00048
Na2 0.00033 0.00026 -0.00120
S1 0.00027 -0.00018 -0.00035
S2 0.01083 0.02428 -0.01959
Cu1 0.00288 -0.00136 0.00266
Cu2 0.00408 0.00015 0.00080
Cu3 -0.01138 -0.03131 0.02942
Ag1 0.00238 -0.00891 0.00086
Ag2 -0.00347 0.00104 -0.01152
In1 -0.00379 0.00295 0.00187
In2 0.00032 -0.00129 -0.00008
Sn1 0.00395 0.00202 0.00088
Sn2 -0.00160 -0.00226 0.00040
Sn3 0.00220 -0.00173 -0.00138
Sn4 -0.00089 0.00041 0.00053

Ag1 moved by 0.01500 -0.00001 0.00000; energy -82693.793869
Li1 -0.00025 -0.00036 0.00038
Li2 0.00232 0.00466 -0.00016
Li3 -0.00033 -0.00088 -0.00047
O1 0.00226 0.00112 -0.00190
O2 -0.00021 -0.00233 0.00017
O3 0.00071 0.00040 -0.00010
O4 0.00121 -0.00023 0.00062
O5 0.00145 0.00146 -0.00148
O6 -0.00117 -0.00236 -0.00045
O7 -0.00022 0.00147 0.00168
O8 -0.00025 0.00140 0.00073
O9 -0.00053 0.00103 0.00026
O10 0.00079 0.00098 0.00066
O11 0.00027 -0.00088 0.00086
O12 0.00136 -0.00065 0.00020
Na1 -0.00107 -0.00004 0.00344
Na2 0.00020 -0.00070 -0.00033
S1 -0.00086 0.00004 0.00079
S2 0.00986 0.00269 -0.00472
Cu1 0.05831 0.00447 -0.00160
Cu2 0.00080 0.00325 0.00622
Cu3 0.00474 -0.03156 -0.01359
Ag1 -0.09029 0.01162 0.01195
Ag2 0.00176 -0.00530 0.00693
In1 0.00828 0.01480 -0.00588
In2 0.00008 -0.00003 -0.00096
Sn1 0.00126 0.00027 0.00175
Sn2 -0.00063 0.00049 -0.00075
Sn3 0.00294 -0.00026 -0.00121
Sn4 -0.00285 -0.00455 -0.00305

Ag1 moved by -0.01500 0.00001 0.00000; energy -82693.793856
Li1 -0.00026 0.00143 0.00082
Li2 -0.00368 -0.00343 0.00176
Li3 -0.00012 -0.00031 0.00001
O1 -0.00023 -0.00279 -0.00030
O2 0.00083 -0.00010 -0.00027
O3 -0.00073 0.00107 0.00104
O4 0.00093 -0.00026 0.00089
O5 -0.00154 -0.00334 -0.00103
O6 -0.00053 -0.00209 0.00022
O7 -0.00045 0.00099 0.00018
O8 -0.00003 0.00038 -0.00036
O9 -0.00081 -0.00022 -0.00053
O10 -0.00078 -0.00257 -0.00102
O11 0.00043 -0.00076 0.00027
O12 -0.00028 -0.00041 -0.00143
Na1 -0.00024 0.00111 -0.00415
Na2 0.00027 0.00001 0.00070
S1 -0.00091 0.00104 -0.00142
S2 -0.00328 -0.00037 0.00271
Cu1 -0.05670 -0.00256 -0.00145
Cu2 -0.00253 -0.00282 -0.00424
Cu3 -0.00639 0.02714 0.01218
Ag1 0.09028 -0.00927 -0.01358
Ag2 -0.00560 0.00545 -0.00461
In1 -0.00927 -0.01556 0.00848
In2 0.00085 -0.00033 0.00159
Sn1 0.00105 0.00197 -0.00086
Sn2 -0.00118 0.00141 -0.00049
Sn3 0.00015 -0.00130 -0.00001
Sn4 0.00066 0.00652 0.00492

Ag1 moved by -0.00047 0.01499 0.00001; energy -82693.793591
Li1 0.00046 0.00338 0.00115
Li2 0.00473 0.00183 -0.00260
Li3 -0.00037 0.00041 0.00099
O1 -0.00078 -0.00497 -0.00062
O2 0.00253 -0.01106 -0.00155
O3 -0.00035 -0.00194 -0.00039
O4 0.00111 -0.00059 0.00281
O5 0.00358 0.00453 -0.00205
O6 0.00065 -0.00382 0.00201
O7 0.00007 -0.00011 -0.00048
O8 -0.00035 -0.00009 -0.00153
O9 -0.00207 -0.00311 -0.00249
O10 0.00210 0.01065 0.01406
O11 0.00003 0.00025 -0.00017
O12 0.00066 0.00325 -0.00048
Na1 -0.00226 -0.00153 -0.00666
Na2 0.00031 0.00116 0.00079
S1 0.00039 0.00221 0.00008
S2 0.00332 -0.00014 -0.00138
Cu1 0.00131 -0.00575 -0.00314
Cu2 0.00546 0.00721 0.00966
Cu3 -0.03166 0.05199 0.03198
Ag1 0.01436 -0.12856 -0.03533
Ag2 -0.01030 0.00754 -0.00967
In1 0.01750 0.03088 -0.01277
In2 -0.00121 -0.00575 0.00111
Sn1 -0.00322 0.01337 -0.00437
Sn2 0.00003 0.00364 -0.00035
Sn3 0.00457 0.00194 0.00562
Sn4 -0.01066 0.02320 0.01579

Ag1 moved by 0.00047 -0.01499 -0.00001; energy -82693.793538
Li1 -0.00098 -0.00232 0.00005
Li2 -0.00620 -0.00053 0.00422
Li3 -0.00008 -0.00159 -0.00145
O1 0.00277 0.00346 -0.00155
O2 -0.00194 0.00868 0.00145
O3 0.00033 0.00345 0.00133
O4 0.00104 0.00012 -0.00134
O5 -0.00373 -0.00795 0.00000
O6 -0.00238 -0.00061 -0.00228
O7 -0.00075 0.00255 0.00236
O8 0.00007 0.00186 0.00190
O9 0.00078 0.00393 0.00228
O10 -0.00220 -0.01243 -0.01539
O11 0.00067 -0.00188 0.00129
O12 0.00049 -0.00428 -0.00073
Na1 0.00101 0.00265 0.00601
Na2 0.00016 -0.00184 -0.00044
S1 -0.00217 -0.00112 -0.00072
S2 0.00339 0.00247 -0.00090
Cu1 -0.00118 0.00723 0.00025
Cu2 -0.00697 -0.00689 -0.00761
Cu3 0.02817 -0.05461 -0.03193
Ag1 -0.01214 0.13069 0.03366
Ag2 0.00616 -0.00739 0.01181
In1 -0.01760 -0.03085 0.01492
In2 0.00216 0.00537 -0.00047
Sn1 0.00556 -0.01130 0.00540
Sn2 -0.00183 -0.00177 -0.00089
Sn3 -0.00152 -0.00343 -0.00686
Sn4 0.00884 -0.02163 -0.01435

Ag1 moved by -0.00005 -0.00528 0.01404; energy -82693.794172
Li1 -0.00045 -0.00001 -0.00033
Li2 -0.00516 -0.00252 0.00060
Li3 -0.00050 0.00011 0.00079
O1 0.00147 0.00129 -0.00208
O2 -0.00105 0.00205 0.00196
O3 0.00086 0.00107 -0.00011
O4 0.00124 0.00061 -0.00285
O5 -0.00254 -0.00070 0.00267
O6 -0.00175 -0.00061 -0.00185
O7 0.00102 -0.00049 0.00055
O8 -0.00094 -0.00049 -0.00310
O9 -0.00029 -0.00176 0.00260
O10 -0.00114 0.00468 0.00944
O11 0.00032 -0.00011 -0.00191
O12 -0.00008 -0.00131 0.00217
Na1 0.00334 -0.00428 0.01217
Na2 0.00043 0.00028 0.00108
S1 -0.00150 -0.00005 0.00205
S2 0.00472 -0.00058 0.00252
Cu1 -0.00497 0.00155 -0.00501
Cu2 -0.00036 0.00257 0.00283
Cu3 -0.00382 0.00736 -0.00277
Ag1 0.00920 0.01579 -0.04476
Ag2 0.00628 -0.00956 0.00881
In1 -0.01118 -0.01896 0.00722
In2 -0.00288 -0.00587 0.01033
Sn1 0.00343 -0.00481 0.00456
Sn2 -0.00069 -0.00028 0.00373
Sn3 0.00879 0.00539 0.00142
Sn4 -0.00187 0.00965 -0.01270

Ag1 moved by 0.00005 0.00528 -0.01404; energy -82693.794206
Li1 -0.00007 0.00107 0.00153
Li2 0.00374 0.00381 0.00094
Li3 0.00006 -0.00131 -0.00126
O1 0.00055 -0.00290 -0.00011
O2 0.00162 -0.00445 -0.00205
O3 -0.00088 0.00044 0.00107
O4 0.00090 -0.00110 0.00435
O5 0.00242 -0.00157 -0.00515
O6 0.00004 -0.00384 0.00161
O7 -0.00172 0.00295 0.00131
O8 0.00067 0.00229 0.00349
O9 -0.00100 0.00258 -0.00287
O10 0.00108 -0.00692 -0.01076
O11 0.00037 -0.00152 0.00305
O12 0.00124 0.00031 -0.00345
Na1 -0.00444 0.00516 -0.01242
Na2 0.00004 -0.00097 -0.00072
S1 -0.00030 0.00117 -0.00276
S2 0.00189 0.00293 -0.00471
Cu1 0.00496 -0.00003 0.00211
Cu2 -0.00140 -0.00232 -0.00108
Cu3 0.00238 -0.01276 0.00068
Ag1 -0.00795 -0.01137 0.04473
Ag2 -0.01055 0.00996 -0.00662
In1 0.01057 0.01831 -0.00446
In2 0.00392 0.00556 -0.00988
Sn1 -0.00109 0.00697 -0.00362
Sn2 -0.00114 0.00215 -0.00500
Sn3 -0.00585 -0.00698 -0.00255
Sn4 -0.00013 -0.00760 0.01462

Ag2 moved by 0.01500 -0.00001 0.00000; energy -82693.793777
Li1 -0.00026 -0.00022 0.00053
Li2 -0.00076 0.00093 0.00074
Li3 -0.00021 -0.00037 -0.00046
O1 0.00140 -0.00015 -0.00037
O2 0.00103 -0.00193 -0.00107
O3 -0.00040 0.00063 0.00016
O4 0.00147 0.00060 0.00164
O5 0.00002 -0.00109 -0.00112
O6 -0.00101 -0.00227 -0.00018
O7 -0.00057 0.00050 0.00073
O8 0.00000 0.00080 0.00029
O9 -0.00035 0.00051 -0.00021
O10 0.00087 -0.00253 -0.00129
O11 -0.00052 -0.00136 -0.00012
O12 0.00051 -0.00045 -0.00088
Na1 -0.00057 0.00052 -0.00106
Na2 0.00019 -0.00161 0.00136
S1 0.02328 0.01104 -0.02394
S2 0.00329 -0.00002 0.00162
Cu1 0.00709 0.01595 -0.01370
Cu2 0.00032 0.00033 0.00103
Cu3 -0.00428 -0.00257 0.00065
Ag1 0.00438 -0.00612 0.00549
Ag2 -0.09963 -0.00255 0.03392
In1 0.06062 -0.00695 -0.00250
In2 0.00396 -0.00573 -0.00219
Sn1 0.00114 0.00109 0.00069
Sn2 -0.00137 0.00078 -0.00020
Sn3 0.00111 0.00046 -0.00059
Sn4 -0.00081 0.00177 0.00109

Ag2 moved by -0.01500 0.00001 0.00000; energy -82693.793830
Li1 -0.00026 0.00130 0.00069
Li2 -0.00060 0.00040 0.00083
Li3 -0.00023 -0.00083 -0.00001
O1 0.00061 -0.00148 -0.00185
O2 -0.00047 -0.00042 0.00101
O3 0.00038 0.00086 0.00079
O4 0.00067 -0.00111 -0.00015
O5 -0.00017 -0.00078 -0.00140
O6 -0.00070 -0.00220 -0.00006
O7 -0.00011 0.00196 0.00114
O8 -0.00027 0.00099 0.00009
O9 -0.00098 0.00029 -0.00005
O10 -0.00089 0.00079 0.00076
O11 0.00124 -0.00025 0.00128
O12 0.00063 -0.00051 -0.00035
Na1 -0.00069 0.00058 0.00037
Na2 0.00030 0.00093 -0.00102
S1 -0.02410 -0.00944 0.02192
S2 0.00334 0.00232 -0.00380
Cu1 -0.00696 -0.01484 0.01120
Cu2 -0.00217 -0.00021 0.00070
Cu3 0.00254 -0.00252 -0.00245
Ag1 -0.00298 0.01012 -0.00641
Ag2 0.09666 0.00189 -0.03199
In1 -0.06333 0.00650 0.00668
In2 -0.00299 0.00535 0.00272
Sn1 0.00121 0.00110 0.00026
Sn2 -0.00044 0.00110 -0.00108
Sn3 0.00191 -0.00204 -0.00056
Sn4 -0.00123 0.00018 0.00075

Ag2 moved by -0.00047 0.01499 0.00001; energy -82693.794261
Li1 -0.00256 0.00201 0.00278
Li2 -0.00061 0.00046 0.00074
Li3 -0.00012 -0.00015 -0.00008
O1 0.00092 0.00053 0.00120
O2 -0.00265 0.00280 0.00208
O3 -0.00024 -0.00026 0.00025
O4 0.00152 0.00026 0.00099
O5 -0.00057 -0.00053 -0.00152
O6 -0.00079 -0.00192 0.00007
O7 -0.00034 0.00088 0.00107
O8 0.00007 0.00016 0.00023
O9 -0.00067 -0.00187 -0.00038
O10 -0.00017 -0.00031 0.00148
O11 -0.00101 -0.00175 -0.00036
O12 0.00237 0.00304 -0.00113
Na1 -0.00091 0.00027 -0.00108
Na2 -0.00176 0.00341 -0.00344
S1 0.00308 0.00356 -0.00697
S2 0.00502 0.00233 -0.00387
Cu1 0.00901 0.00973 -0.01027
Cu2 -0.00063 0.00027 0.00037
Cu3 -0.00185 -0.00294 -0.00232
Ag1 -0.00464 0.00957 -0.00826
Ag2 -0.00092 -0.03703 0.01968
In1 -0.00058 0.00161 0.00647
In2 -0.00237 -0.00202 0.00298
Sn1 0.00116 0.00109 -0.00074
Sn2 -0.00122 0.00166 0.00033
Sn3 0.00131 0.00322 -0.00195
Sn4 0.00005 0.00193 0.00167

Ag2 moved by 0.00047 -0.01499 -0.00001; energy -82693.794257
Li1 0.00196 -0.00082 -0.00144
Li2 -0.00075 0.00088 0.00083
Li3 -0.00032 -0.00105 -0.00040
O1 0.00110 -0.00215 -0.00340
O2 0.00316 -0.00511 -0.00213
O3 0.00023 0.00176 0.00070
O4 0.00061 -0.00077 0.00050
O5 0.00041 -0.00134 -0.00103
O6 -0.00092 -0.00254 -0.00030
O7 -0.00036 0.00158 0.00081
O8 -0.00034 0.00163 0.00018
O9 -0.00065 0.00260 0.00013
O10 0.00013 -0.00145 -0.00203
O11 0.00173 0.00010 0.00151
O12 -0.00126 -0.00410 -0.00014
Na1 -0.00035 0.00083 0.00039
Na2 0.00217 -0.00404 0.00365
S1 -0.00477 -0.00256 0.00636
S2 0.00167 0.00001 0.00164
Cu1 -0.00936 -0.00862 0.00803
Cu2 -0.00122 -0.00016 0.00133
Cu3 0.00014 -0.00213 0.00054
Ag1 0.00633 -0.00552 0.00749
Ag2 -0.00268 0.03765 -0.01801
In1 -0.00034 -0.00298 -0.00383
In2 0.00334 0.00181 -0.00241
Sn1 0.00120 0.00110 0.00169
Sn2 -0.00060 0.00023 -0.00162
Sn3 0.00163 -0.00479 0.00075
Sn4 -0.00200 0.00001 0.00024

Ag2 moved by -0.00005 -0.00528 0.01404; energy -82693.794010
Li1 -0.00015 0.00151 0.00093
Li2 -0.00080 0.00022 0.00109
Li3 -0.00028 -0.00099 0.00023
O1 0.00141 -0.00013 0.00037
O2 0.00062 -0.00191 0.00044
O3 -0.00053 -0.00069 -0.00125
O4 0.00098 -0.00149 -0.00115
O5 -0.00003 0.00064 -0.00149
O6 -0.00101 -0.00256 -0.00095
O7 -0.00030 0.00206 0.00184
O8 0.00003 0.00068 -0.00031
O9 -0.00094 0.00053 0.00081
O10 -0.00037 -0.00152 0.00060
O11 0.00085 -0.00276 0.00064
O12 -0.00019 -0.00049 0.00089
Na1 -0.00033 0.00020 0.00167
Na2 0.00171 -0.00624 0.00404
S1 -0.01166 -0.00722 0.01790
S2 0.00163 -0.00050 0.00233
Cu1 -0.01445 -0.01977 0.01547
Cu2 -0.00029 0.00078 0.00425
Cu3 0.00040 0.00019 0.01340
Ag1 0.00819 -0.01059 0.00629
Ag2 0.02974 0.03233 -0.06471
In1 -0.01387 0.00701 -0.00428
In2 -0.00075 0.00685 0.00044
Sn1 0.00102 0.00218 0.00225
Sn2 -0.00018 0.00269 0.00164
Sn3 0.00104 -0.00085 -0.00235
Sn4 -0.00155 -0.00017 -0.00100

Ag2 moved by 0.00005 0.00528 -0.01404; energy -82693.793982
Li1 -0.00037 -0.00044 0.00025
Li2 -0.00057 0.00110 0.00048
Li3 -0.00016 -0.00021 -0.00068
O1 0.00061 -0.00151 -0.00259
O2 -0.00007 -0.00050 -0.00049
O3 0.00050 0.00215 0.00216
O4 0.00115 0.00097 0.00260
O5 -0.00012 -0.00248 -0.00103
O6 -0.00070 -0.00191 0.00070
O7 -0.00038 0.00041 0.00004
O8 -0.00029 0.00110 0.00068
O9 -0.00037 0.00031 -0.00105
O10 0.00036 -0.00018 -0.00107
O11 -0.00015 0.00108 0.00046
O12 0.00131 -0.00046 -0.00210
Na1 -0.00093 0.00088 -0.00233
Na2 -0.00131 0.00572 -0.00381
S1 0.01095 0.00858 -0.01924
S2 0.00501 0.00280 -0.00452
Cu1 0.01362 0.02002 -0.01743
Cu2 -0.00155 -0.00064 -0.00250
Cu3 -0.00185 -0.00510 -0.01385
Ag1 -0.00637 0.01428 -0.00713
Ag2 -0.03418 -0.03136 0.06584
In1 0.01290 -0.00816 0.00657
In2 0.00170 -0.00709 0.00021
Sn1 0.00134 0.00003 -0.00128
Sn2 -0.00164 -0.00077 -0.00283
Sn3 0.00197 -0.00069 0.00117
Sn4 -0.00051 0.00210 0.00279

In1 moved by 0.01500 -0.00001 0.00000; energy -82693.793826
Li1 0.00707 0.00888 0.00203
Li2 -0.00027 0.00028 0.00107
Li3 -0.00049 -0.00061 0.00035
O1 0.00157 -0.00299 -0.00347
O2 0.00674 -0.00213 0.00120
O3 -0.00010 -0.00034 0.00071
O4 0.00028 -0.00195 -0.00066
O5 0.00118 -0.00333 -0.00177
O6 -0.00055 -0.00281 0.00012
O7 -0.00012 0.00189 0.00149
O8 -0.00041 0.00098 -0.00036
O9 -0.00176 0.00233 -0.00018
O10 -0.00128 -0.00074 -0.00030
O11 0.00081 -0.00105 0.00170
O12 0.00198 0.00247 -0.00054
Na1 -0.00105 0.00047 0.00047
Na2 0.00078 -0.00061 0.00018
S1 0.00436 -0.00594 0.01887
S2 0.00646 0.00070 -0.00209
Cu1 0.00514 -0.02142 0.00823
Cu2 -0.00497 -0.00075 0.00285
Cu3 0.00041 -0.00119 0.00339
Ag1 0.00948 0.01977 -0.00541
Ag2 0.06094 0.00139 -0.01280
In1 -0.09499 0.00574 -0.01256
In2 -0.00136 0.00430 0.00009
Sn1 0.00016 -0.00056 -0.00142
Sn2 0.00014 0.00164 -0.00010
Sn3 0.00296 -0.00241 -0.00121
Sn4 -0.00320 -0.00199 0.00017

In1 moved by -0.01500 0.00001 0.00000; energy -82693.793851
Li1 -0.00754 -0.00757 -0.00076
Li2 -0.00110 0.00104 0.00049
Li3 0.00005 -0.00058 -0.00080
O1 0.00043 0.00131 0.00126
O2 -0.00617 -0.00093 -0.00145
O3 0.00008 0.00179 0.00024
O4 0.00185 0.00143 0.00213
O5 -0.00136 0.00147 -0.00074
O6 -0.00113 -0.00164 -0.00032
O7 -0.00055 0.00059 0.00035
O8 0.00014 0.00080 0.00073
O9 0.00043 -0.00155 -0.00008
O10 0.00124 -0.00094 -0.00022
O11 -0.00009 -0.00056 -0.00056
O12 -0.00082 -0.00344 -0.00071
Na1 -0.00023 0.00061 -0.00116
Na2 -0.00031 -0.00005 0.00015
S1 -0.00588 0.00703 -0.01991
S2 0.00033 0.00161 -0.00008
Cu1 -0.00496 0.02238 -0.01092
Cu2 0.00306 0.00097 -0.00141
Cu3 -0.00236 -0.00387 -0.00490
Ag1 -0.00807 -0.01588 0.00436
Ag2 -0.06301 -0.00227 0.01398
In1 0.09195 -0.00483 0.01687
In2 0.00234 -0.00459 0.00055
Sn1 0.00231 0.00275 0.00226
Sn2 -0.00199 0.00028 -0.00112
Sn3 0.00002 0.00085 0.00007
Sn4 0.00126 0.00384 0.00172

In1 moved by -0.00047 0.01499 0.00001; energy -82693.793185
Li1 0.01134 0.00368 0.00259
Li2 -0.00003 0.00550 0.00127
Li3 -0.00070 -0.00207 -0.00213
O1 0.00207 0.00714 -0.00201
O2 0.00485 0.07860 0.01424
O3 0.00086 0.00957 -0.00023
O4 0.00105 -0.00033 -0.00052
O5 0.00578 -0.01511 -0.00373
O6 -0.00335 -0.00484 -0.00640
O7 -0.00155 -0.00377 0.00616
O8 -0.00070 0.00090 0.00179
O9 0.00261 -0.00330 0.00411
O10 -0.00002 -0.00439 -0.00060
O11 0.00082 -0.00224 0.00047
O12 -0.00207 -0.00749 -0.00361
Na1 -0.00083 0.00381 -0.00067
Na2 0.00142 -0.00271 -0.00263
S1 -0.00248 0.00482 -0.00978
S2 0.00073 0.00344 -0.00047
Cu1 -0.01631 0.02861 -0.00767
Cu2 -0.00332 -0.00461 -0.01742
Cu3 0.00283 -0.00787 -0.00676
Ag1 0.01514 0.03231 -0.00823
Ag2 -0.01055 0.00207 0.01059
In1 0.00749 -0.18087 -0.00141
In2 0.00181 0.00642 0.00966
Sn1 -0.01053 0.01051 0.03084
Sn2 -0.00050 -0.00007 0.00306
Sn3 0.00395 0.00727 -0.00233
Sn4 -0.00990 0.03503 -0.00815

In1 moved by 0.00047 -0.01499 -0.00001; energy -82693.793232
Li1 -0.01167 -0.00255 -0.00132
Li2 -0.00134 -0.00417 0.00032
Li3 0.00025 0.00085 0.00165
O1 -0.00003 -0.00874 -0.00025
O2 -0.00427 -0.07341 -0.01193
O3 -0.00087 -0.00804 0.00114
O4 0.00108 -0.00020 0.00198
O5 -0.00597 0.01323 0.00119
O6 0.00164 0.00037 0.00613
O7 0.00086 0.00615 -0.00423
O8 0.00043 0.00088 -0.00138
O9 -0.00389 0.00406 -0.00433
O10 0.00001 0.00261 0.00008
O11 -0.00010 0.00055 0.00067
O12 0.00322 0.00644 0.00236
Na1 -0.00043 -0.00270 -0.00001
Na2 -0.00093 0.00198 0.00296
S1 0.00073 -0.00381 0.00933
S2 0.00593 -0.00111 -0.00174
Cu1 0.01759 -0.02853 0.00540
Cu2 0.00144 0.00482 0.01919
Cu3 -0.00451 0.00282 0.00505
Ag1 -0.01467 -0.02923 0.00760
Ag2 0.00678 -0.00198 -0.00796
In1 -0.00882 0.17387 -0.00001
In2 -0.00088 -0.00665 -0.00915
Sn1 0.01278 -0.00813 -0.02957
Sn2 -0.00132 0.00199 -0.00428
Sn3 -0.00092 -0.00872 0.00113
Sn4 0.00780 -0.03264 0.01002

In1 moved by -0.00005 -0.00528 0.01404; energy -82693.793625
Li1 -0.00102 0.00188 -0.00242
Li2 -0.00093 -0.00114 0.00126
Li3 -0.00079 -0.00082 0.00224
O1 -0.00004 -0.00273 -0.00216
O2 0.00072 -0.01197 0.00939
O3 0.00121 -0.00361 0.00007
O4 0.00011 -0.00506 -0.00541
O5 -0.00111 0.00254 -0.00178
O6 -0.00035 -0.00296 -0.00025
O7 0.00048 0.00546 0.00137
O8 0.00017 0.00034 -0.00179
O9 -0.00209 0.00251 0.00098
O10 0.00033 -0.00136 0.00500
O11 0.00221 -0.00329 0.00010
O12 0.00039 0.00240 0.00353
Na1 -0.00136 -0.00112 0.00344
Na2 -0.00056 -0.00224 0.00263
S1 0.01308 -0.01212 0.04541
S2 0.00555 -0.00210 0.00315
Cu1 0.01403 -0.01829 0.00100
Cu2 0.00182 -0.00773 0.04316
Cu3 -0.00204 -0.00119 0.00043
Ag1 -0.01162 -0.02243 0.00310
Ag2 -0.00403 0.00386 -0.00532
In1 -0.01524 0.06199 -0.10876
In2 -0.00061 0.01479 0.00246
Sn1 0.00073 0.00912 0.00227
Sn2 0.00193 0.00558 0.00434
Sn3 0.00072 -0.00232 -0.00267
Sn4 -0.00173 -0.00798 -0.00474

In1 moved by 0.00005 0.00528 -0.01404; energy -82693.793587
Li1 0.00042 -0.00088 0.00360
Li2 -0.00044 0.00245 0.00030
Li3 0.00033 -0.00037 -0.00268
O1 0.00205 0.00105 -0.00001
O2 -0.00022 0.00911 -0.00950
O3 -0.00122 0.00502 0.00088
O4 0.00204 0.00456 0.00693
O5 0.00091 -0.00434 -0.00072
O6 -0.00134 -0.00151 0.00006
O7 -0.00117 -0.00306 0.00046
O8 -0.00044 0.00146 0.00216
O9 0.00078 -0.00168 -0.00129
O10 -0.00034 -0.00032 -0.00555
O11 -0.00152 0.00165 0.00101
O12 0.00075 -0.00334 -0.00478
Na1 0.00009 0.00220 -0.00413
Na2 0.00108 0.00156 -0.00230
S1 -0.01616 0.01336 -0.04899
S2 0.00109 0.00434 -0.00522
Cu1 -0.01338 0.01917 -0.00393
Cu2 -0.00336 0.00714 -0.03857
Cu3 0.00021 -0.00386 -0.00205
Ag1 0.01258 0.02610 -0.00434
Ag2 0.00025 -0.00404 0.00817
In1 0.01543 -0.06069 0.11117
In2 0.00157 -0.01519 -0.00181
Sn1 0.00164 -0.00684 -0.00154
Sn2 -0.00373 -0.00364 -0.00560
Sn3 0.00232 0.00077 0.00156
Sn4 -0.00028 0.00984 0.00674

In2 moved by 0.01500 -0.00001 0.00000; energy -82693.792910
Li1 0.00040 0.00041 0.00049
Li2 0.00121 0.00079 0.00112
Li3 -0.00275 -0.00092 -0.00046
O1 -0.00205 -0.00410 -0.00368
O2 0.00180 -0.00111 0.00035
O3 0.00347 0.00273 0.00500
O4 0.03040 0.00158 0.04635
O5 0.00141 -0.00132 -0.00210
O6 0.00083 -0.00189 0.00834
O7 0.00389 0.00811 -0.00250
O8 -0.01190 0.00316 0.00181
O9 -0.00291 -0.00326 -0.00085
O10 0.02360 0.02442 -0.03043
O11 0.12115 -0.03974 -0.01029
O12 0.00189 0.00158 -0.00524
Na1 -0.00439 0.00009 -0.00067
Na2 -0.00007 -0.00037 0.00034
S1 0.00399 -0.01823 -0.00014
S2 0.00275 0.00113 -0.00149
Cu1 0.00011 0.00159 -0.00192
Cu2 -0.00102 -0.00072 0.00028
Cu3 -0.00034 -0.00192 -0.00045
Ag1 0.00029 0.00044 -0.00490
Ag2 0.00160 -0.00278 -0.00103
In1 -0.00237 0.00064 0.00062
In2 -0.21974 0.03197 0.00058
Sn1 -0.01193 0.00536 0.00624
Sn2 0.03525 -0.00251 -0.01787
Sn3 0.03745 -0.01321 0.01135
Sn4 -0.01208 0.00812 0.00120

In2 moved by -0.01500 0.00001 0.00000; energy -82693.792957
Li1 -0.00091 0.00067 0.00071
Li2 -0.00255 0.00055 0.00045
Li3 0.00229 -0.00022 0.00003
O1 0.00403 0.00239 0.00142
O2 -0.00120 -0.00131 -0.00043
O3 -0.00345 -0.00123 -0.00403
O4 -0.02838 -0.00227 -0.04676
O5 -0.00153 -0.00056 -0.00042
O6 -0.00253 -0.00255 -0.00847
O7 -0.00450 -0.00559 0.00433
O8 0.01160 -0.00140 -0.00144
O9 0.00157 0.00401 0.00060
O10 -0.02361 -0.02712 0.03113
O11 -0.10875 0.03364 0.01020
O12 -0.00078 -0.00253 0.00396
Na1 0.00311 0.00094 0.00002
Na2 0.00056 -0.00031 0.00002
S1 -0.00557 0.01880 -0.00051
S2 0.00391 0.00118 -0.00073
Cu1 0.00009 -0.00007 -0.00102
Cu2 -0.00082 0.00085 0.00145
Cu3 -0.00134 -0.00313 -0.00124
Ag1 0.00106 0.00383 0.00364
Ag2 -0.00534 0.00271 0.00363
In1 0.00133 -0.00193 0.00201
In2 0.20849 -0.02552 0.00214
Sn1 0.01414 -0.00310 -0.00517
Sn2 -0.03676 0.00413 0.01615
Sn3 -0.03413 0.01119 -0.01225
Sn4 0.00992 -0.00605 0.00059

In2 moved by -0.00047 0.01499 0.00001; energy -82693.792925
Li1 0.00004 0.00324 0.00048
Li2 -0.00069 -0.00120 -0.00082
Li3 -0.00033 0.01492 0.00577
O1 0.00119 -0.00346 -0.00442
O2 0.00123 -0.00879 -0.00186
O3 -0.00059 -0.00506 -0.00960
O4 0.00803 0.00922 0.00634
O5 0.00032 -0.00089 0.00182
O6 -0.00153 0.00169 -0.00210
O7 0.00257 -0.01286 0.00511
O8 -0.00636 -0.00733 -0.00573
O9 -0.00002 -0.01003 0.00203
O10 0.02794 0.04486 -0.04154
O11 -0.05029 0.02392 0.00163
O12 0.00163 0.00141 0.00840
Na1 -0.00105 0.00141 -0.01128
Na2 -0.00028 0.00739 0.00059
S1 -0.01757 0.10828 -0.00245
S2 0.00272 0.00182 -0.00351
Cu1 -0.00044 -0.00490 -0.00302
Cu2 0.00017 0.00395 0.00457
Cu3 -0.00125 -0.00015 0.00123
Ag1 0.00083 -0.00337 -0.00868
Ag2 -0.00755 -0.00208 0.00802
In1 0.00403 0.00604 0.01997
In2 0.03677 -0.21524 0.02475
Sn1 0.00020 0.00265 0.01115
Sn2 -0.00195 0.00105 0.02309
Sn3 0.00520 0.02043 -0.01232
Sn4 -0.00303 0.02310 -0.01761

In2 moved by 0.00047 -0.01499 -0.00001; energy -82693.792966
Li1 -0.00055 -0.00217 0.00073
Li2 -0.00067 0.00251 0.00239
Li3 -0.00013 -0.01635 -0.00635
O1 0.00082 0.00175 0.00217
O2 -0.00065 0.00638 0.00175
O3 0.00056 0.00647 0.01061
O4 -0.00540 -0.00948 -0.00397
O5 -0.00047 -0.00097 -0.00437
O6 -0.00018 -0.00615 0.00178
O7 -0.00335 0.01547 -0.00338
O8 0.00626 0.00908 0.00617
O9 -0.00132 0.01083 -0.00233
O10 -0.02964 -0.04778 0.04376
O11 0.05166 -0.02499 -0.00059
O12 -0.00056 -0.00241 -0.00967
Na1 -0.00021 -0.00033 0.01045
Na2 0.00078 -0.00808 -0.00021
S1 0.01439 -0.09994 0.00268
S2 0.00394 0.00052 0.00130
Cu1 0.00065 0.00640 0.00011
Cu2 -0.00201 -0.00383 -0.00282
Cu3 -0.00045 -0.00489 -0.00292
Ag1 0.00051 0.00763 0.00742
Ag2 0.00374 0.00193 -0.00541
In1 -0.00499 -0.00722 -0.01714
In2 -0.03390 0.20777 -0.02885
Sn1 0.00210 -0.00029 -0.01005
Sn2 0.00019 0.00120 -0.02433
Sn3 -0.00207 -0.02184 0.01136
Sn4 0.00087 -0.02121 0.01974

In2 moved by -0.00005 -0.00528 0.01404; energy -82693.792719
Li1 -0.00038 0.00032 0.00448
Li2 -0.00073 -0.00225 0.00656
Li3 -0.00065 0.00088 -0.00533
O1 0.00057 -0.01032 -0.01192
O2 0.00078 -0.00170 -0.00546
O3 0.00301 -0.00965 -0.00149
O4 0.03937 -0.00072 0.09166
O5 -0.00019 0.00588 -0.01707
O6 0.00196 -0.00516 -0.01161
O7 -0.00561 0.00735 0.00428
O8 -0.00060 -0.00425 0.01274
O9 -0.00019 0.01018 -0.00217
O10 -0.04036 -0.06569 0.07524
O11 0.00455 -0.00959 0.02225
O12 0.00019 0.00136 -0.00790
Na1 -0.00050 -0.01274 0.01216
Na2 0.00044 -0.00235 -0.00110
S1 0.00340 -0.02702 0.00676
S2 0.00404 0.00194 -0.00384
Cu1 -0.00063 0.00383 -0.00122
Cu2 0.00021 0.00331 0.00307
Cu3 -0.00226 0.00120 0.00051
Ag1 -0.00059 0.00480 0.01272
Ag2 -0.00224 0.00313 -0.00006
In1 -0.00226 0.00585 0.00023
In2 -0.00480 0.10242 -0.22137
Sn1 -0.00292 0.01227 0.03815
Sn2 0.01251 0.02776 -0.00581
Sn3 -0.01001 -0.01536 -0.01599
Sn4 0.00381 -0.02565 0.02157

In2 moved by 0.00005 0.00528 -0.01404; energy -82693.792715
Li1 -0.00013 0.00074 -0.00329
Li2 -0.00062 0.00359 -0.00501
Li3 0.00021 -0.00202 0.00490
O1 0.00143 0.00863 0.00966
O2 -0.00020 -0.00071 0.00542
O3 -0.00304 0.01115 0.00236
O4 -0.04119 -0.00120 -0.09691
O5 0.00005 -0.00772 0.01459
O6 -0.00382 0.00082 0.01145
O7 0.00488 -0.00486 -0.00234
O8 0.00037 0.00597 -0.01239
O9 -0.00114 -0.00940 0.00194
O10 0.03614 0.05850 -0.07033
O11 -0.00479 0.00837 -0.02112
O12 0.00085 -0.00231 0.00670
Na1 -0.00077 0.01409 -0.01313
Na2 0.00004 0.00166 0.00148
S1 -0.00515 0.02796 -0.00709
S2 0.00264 0.00035 0.00161
Cu1 0.00079 -0.00229 -0.00174
Cu2 -0.00206 -0.00317 -0.00132
Cu3 0.00055 -0.00623 -0.00221
Ag1 0.00189 -0.00051 -0.01380
Ag2 -0.00152 -0.00326 0.00255
In1 0.00129 -0.00705 0.00239
In2 0.01538 -0.09609 0.22332
Sn1 0.00512 -0.01024 -0.03746
Sn2 -0.01432 -0.02596 0.00484
Sn3 0.01303 0.01384 0.01464
Sn4 -0.00597 0.02738 -0.01969

Sn1 moved by 0.01500 -0.00001 0.00000; energy -82693.791142
Li1 0.01988 -0.00085 0.00371
Li2 0.01478 0.00209 -0.00183
Li3 -0.00509 -0.00001 0.00138
O1 0.09412 0.04977 0.01873
O2 0.03294 -0.00808 -0.02622
O3 0.03110 -0.02088 0.02287
O4 0.03460 -0.01129 -0.02509
O5 0.03338 -0.02480 0.00825
O6 0.10562 0.07179 0.03156
O7 -0.00109 0.00005 0.00215
O8 -0.00501 -0.00246 0.00586
O9 -0.00123 -0.00081 -0.00326
O10 -0.00003 -0.00048 -0.00056
O11 -0.00077 0.00002 -0.00795
O12 0.00199 -0.00282 0.00059
Na1 -0.00855 0.00072 -0.00046
Na2 0.00110 -0.00035 0.00066
S1 0.00004 0.00420 0.00301
S2 0.00048 -0.00066 0.00037
Cu1 0.00092 0.00090 -0.00169
Cu2 0.00040 -0.00952 -0.00460
Cu3 -0.00065 0.01497 0.00273
Ag1 0.00078 -0.00226 0.00017
Ag2 -0.00192 -0.00008 0.00111
In1 -0.00158 -0.01229 -0.00352
In2 -0.01258 -0.00153 -0.00457
Sn1 -0.45413 -0.04045 -0.03109
Sn2 0.13516 -0.01815 0.00405
Sn3 0.00932 -0.00253 -0.00091
Sn4 -0.02405 0.01583 0.00459

Sn1 moved by -0.01500 0.00001 0.00000; energy -82693.791102
Li1 -0.02045 0.00178 -0.00289
Li2 -0.01611 -0.00045 0.00333
Li3 0.00467 -0.00117 -0.00185
O1 -0.10159 -0.05745 -0.02247
O2 -0.03225 0.00540 0.02504
O3 -0.03089 0.02104 -0.02100
O4 -0.03285 0.01141 0.02822
O5 -0.03352 0.02373 -0.01122
O6 -0.09862 -0.06996 -0.02842
O7 0.00042 0.00242 -0.00030
O8 0.00477 0.00425 -0.00553
O9 -0.00011 0.00159 0.00304
O10 0.00000 -0.00121 0.00001
O11 0.00146 -0.00164 0.00901
O12 -0.00084 0.00181 -0.00178
Na1 0.00726 0.00024 -0.00029
Na2 -0.00063 -0.00035 -0.00030
S1 -0.00184 -0.00313 -0.00362
S2 0.00618 0.00296 -0.00259
Cu1 -0.00074 0.00063 -0.00123
Cu2 -0.00227 0.00967 0.00636
Cu3 -0.00106 -0.02018 -0.00448
Ag1 0.00057 0.00652 -0.00136
Ag2 -0.00185 -0.00003 0.00147
In1 0.00057 0.01111 0.00627
In2 0.01349 0.00119 0.00516
Sn1 0.45731 0.04347 0.02722
Sn2 -0.13685 0.01939 -0.00310
Sn3 -0.00632 0.00098 -0.00022
Sn4 0.02202 -0.01402 -0.00244

Sn1 moved by -0.00047 0.01499 0.00001; energy -82693.791921
Li1 -0.00209 -0.00878 0.00399
Li2 -0.00450 0.00903 -0.00137
Li3 0.00241 0.00369 -0.01022
O1 0.05206 0.05087 0.01099
O2 -0.01267 0.03190 0.01348
O3 -0.02414 0.07679 -0.03600
O4 -0.01365 0.03617 0.02318
O5 -0.03173 0.07450 -0.02015
O6 0.05714 0.07548 0.01523
O7 -0.00007 0.00424 0.00506
O8 0.00233 0.00515 0.01298
O9 0.00365 0.00777 0.00804
O10 0.00113 -0.00445 0.00414
O11 0.00073 0.00582 -0.00212
O12 -0.00351 -0.00532 0.00659
Na1 -0.00020 0.03156 0.01249
Na2 -0.00032 0.00085 -0.00101
S1 -0.00119 -0.00109 -0.00564
S2 0.00537 -0.00500 -0.00184
Cu1 -0.00031 0.00436 0.00004
Cu2 -0.00212 0.01801 0.00804
Cu3 0.00103 0.01200 0.00372
Ag1 -0.00019 0.01456 -0.00230
Ag2 -0.00189 -0.00007 0.00242
In1 -0.00208 0.00908 0.01347
In2 0.00511 0.00142 0.01305
Sn1 -0.02656 -0.35160 0.01516
Sn2 -0.01934 -0.06863 -0.02783
Sn3 0.00006 -0.00774 -0.01367
Sn4 0.01545 -0.02053 -0.04987

Sn1 moved by 0.00047 -0.01499 -0.00001; energy -82693.791900
Li1 0.00158 0.00988 -0.00271
Li2 0.00313 -0.00771 0.00289
Li3 -0.00282 -0.00489 0.00985
O1 -0.05263 -0.05286 -0.01351
O2 0.01322 -0.03393 -0.01358
O3 0.02758 -0.08028 0.04118
O4 0.01553 -0.03676 -0.02100
O5 0.02851 -0.07028 0.01354
O6 -0.05617 -0.07926 -0.01460
O7 -0.00062 -0.00178 -0.00321
O8 -0.00254 -0.00343 -0.01258
O9 -0.00498 -0.00693 -0.00830
O10 -0.00114 0.00280 -0.00463
O11 -0.00003 -0.00745 0.00334
O12 0.00461 0.00439 -0.00772
Na1 -0.00107 -0.02981 -0.01284
Na2 0.00079 -0.00151 0.00138
S1 -0.00061 0.00218 0.00509
S2 0.00130 0.00725 -0.00037
Cu1 0.00050 -0.00285 -0.00298
Cu2 0.00029 -0.01798 -0.00630
Cu3 -0.00274 -0.01705 -0.00543
Ag1 0.00151 -0.01034 0.00108
Ag2 -0.00189 -0.00006 0.00011
In1 0.00115 -0.01020 -0.01086
In2 -0.00418 -0.00187 -0.01258
Sn1 0.02852 0.35161 -0.01541
Sn2 0.01760 0.07081 0.02625
Sn3 0.00295 0.00618 0.01244
Sn4 -0.01743 0.02214 0.05147

Sn1 moved by -0.00005 -0.00528 0.01404; energy -82693.791538
Li1 -0.00015 0.00829 0.00125
Li2 0.00345 -0.00378 -0.00734
Li3 -0.00025 -0.01148 0.01136
O1 -0.00916 -0.00983 0.02817
O2 -0.02286 -0.00692 0.07011
O3 0.02632 -0.05488 0.06114
O4 -0.02091 0.01330 0.05831
O5 0.02055 -0.04659 0.04238
O6 0.01110 -0.01214 0.03210
O7 0.00193 0.00540 -0.01454
O8 0.00249 0.01015 -0.01650
O9 -0.00700 0.00313 -0.01653
O10 -0.00052 0.00823 -0.01564
O11 0.00031 -0.00088 -0.01398
O12 0.00563 0.00839 -0.00865
Na1 -0.00082 0.00353 -0.00976
Na2 0.00000 -0.00119 0.00304
S1 -0.00088 -0.00481 -0.00652
S2 0.00070 0.00393 0.00366
Cu1 -0.00019 -0.00005 -0.00493
Cu2 -0.00103 -0.01701 -0.00683
Cu3 -0.00189 -0.00734 -0.00272
Ag1 0.00218 -0.00671 0.00239
Ag2 -0.00168 -0.00119 0.00222
In1 -0.00160 0.02435 0.00966
In2 0.00434 0.00946 0.03762
Sn1 -0.01041 0.13859 -0.37483
Sn2 0.00287 -0.00167 0.01511
Sn3 0.00025 -0.01205 0.02866
Sn4 -0.00284 -0.03816 0.09162

Sn1 moved by 0.00005 0.00528 -0.01404; energy -82693.791514
Li1 -0.00044 -0.00731 -0.00001
Li2 -0.00480 0.00513 0.00898
Li3 -0.00015 0.01008 -0.01171
O1 0.01221 0.00879 -0.03039
O2 0.02626 0.00266 -0.07598
O3 -0.02328 0.05124 -0.05738
O4 0.02071 -0.01184 -0.05306
O5 -0.02318 0.05003 -0.04763
O6 -0.01390 0.00712 -0.03288
O7 -0.00263 -0.00292 0.01639
O8 -0.00261 -0.00837 0.01690
O9 0.00576 -0.00236 0.01637
O10 0.00050 -0.01000 0.01510
O11 0.00034 -0.00081 0.01514
O12 -0.00455 -0.00948 0.00744
Na1 -0.00043 -0.00259 0.00901
Na2 0.00046 0.00046 -0.00270
S1 -0.00092 0.00590 0.00590
S2 0.00598 -0.00160 -0.00590
Cu1 0.00038 0.00160 0.00203
Cu2 -0.00081 0.01712 0.00856
Cu3 0.00022 0.00240 0.00104
Ag1 -0.00086 0.01099 -0.00355
Ag2 -0.00209 0.00107 0.00035
In1 0.00064 -0.02567 -0.00695
In2 -0.00346 -0.00957 -0.03674
Sn1 0.01153 -0.13743 0.38004
Sn2 -0.00460 0.00376 -0.01677
Sn3 0.00276 0.01060 -0.02981
Sn4 0.00086 0.04102 -0.09175

Sn2 moved by 0.01500 -0.00001 0.00000; energy -82693.791569
Li1 -0.00486 0.00191 -0.00007
Li2 -0.00630 0.00040 0.00170
Li3 0.01637 -0.00166 -0.00306
O1 0.02792 -0.00680 -0.03050
O2 -0.00388 -0.00112 -0.00712
O3 0.04679 0.02709 0.00563
O4 0.05501 0.04049 0.00986
O5 -0.00535 -0.00381 0.00279
O6 0.03898 -0.04880 0.03058
O7 0.00118 -0.00131 0.00272
O8 0.04713 -0.04702 0.03223
O9 -0.00149 0.00208 -0.00425
O10 -0.00122 -0.00235 -0.00626
O11 0.02395 -0.01330 -0.01217
O12 0.00022 -0.00106 -0.00012
Na1 0.00394 0.00253 -0.00217
Na2 -0.00154 -0.00183 -0.00022
S1 -0.00205 -0.00228 -0.00581
S2 0.00560 0.00200 -0.00177
Cu1 -0.00048 0.00001 -0.00085
Cu2 -0.00168 0.01419 0.00897
Cu3 -0.00031 -0.01279 -0.00396
Ag1 0.00095 0.00308 -0.00001
Ag2 -0.00235 -0.00038 0.00194
In1 0.00058 -0.00019 0.00455
In2 0.03658 0.00005 0.01504
Sn1 0.13711 -0.01272 -0.00147
Sn2 -0.39522 0.05116 -0.04656
Sn3 -0.02259 0.01336 0.00769
Sn4 0.00696 -0.00089 0.00269

Sn2 moved by -0.01500 0.00001 0.00000; energy -82693.791597
Li1 0.00435 -0.00084 0.00130
Li2 0.00491 0.00090 -0.00012
Li3 -0.01685 0.00019 0.00274
O1 -0.02545 0.00468 0.02658
O2 0.00447 -0.00130 0.00706
O3 -0.05275 -0.02971 -0.00643
O4 -0.04631 -0.03632 -0.00750
O5 0.00516 0.00193 -0.00525
O6 -0.04140 0.04671 -0.03248
O7 -0.00191 0.00375 -0.00092
O8 -0.04743 0.04744 -0.03068
O9 0.00021 -0.00128 0.00403
O10 0.00122 0.00068 0.00572
O11 -0.02328 0.01192 0.01393
O12 0.00089 0.00007 -0.00110
Na1 -0.00517 -0.00139 0.00145
Na2 0.00203 0.00115 0.00058
S1 0.00022 0.00335 0.00519
S2 0.00105 0.00034 -0.00044
Cu1 0.00067 0.00151 -0.00208
Cu2 -0.00020 -0.01418 -0.00727
Cu3 -0.00138 0.00776 0.00226
Ag1 0.00039 0.00121 -0.00119
Ag2 -0.00142 0.00026 0.00063
In1 -0.00155 -0.00107 -0.00183
In2 -0.03544 -0.00005 -0.01390
Sn1 -0.13490 0.01560 0.00019
Sn2 0.39326 -0.05134 0.04966
Sn3 0.02560 -0.01480 -0.00918
Sn4 -0.00901 0.00286 -0.00087

Sn2 moved by -0.00047 0.01499 0.00001; energy -82693.791925
Li1 0.00231 -0.00362 -0.00102
Li2 0.00113 0.01133 -0.01019
Li3 -0.00383 0.00333 -0.00506
O1 -0.00963 0.03100 0.01816
O2 0.00348 0.00718 0.00432
O3 0.02509 0.05528 -0.00268
O4 0.03944 0.05399 0.00339
O5 0.00373 -0.00262 0.01361
O6 -0.04836 0.11039 -0.04709
O7 -0.00384 0.00442 0.01191
O8 -0.05037 0.10650 -0.05061
O9 0.00233 -0.00158 0.01062
O10 0.00443 0.00885 0.00113
O11 -0.01803 0.03889 0.01261
O12 0.00080 -0.00002 0.00104
Na1 -0.00178 0.01037 -0.00155
Na2 0.00098 0.00827 -0.00261
S1 -0.00100 -0.00307 -0.00640
S2 0.00292 -0.00557 -0.00290
Cu1 0.00047 0.00171 -0.00043
Cu2 0.00193 0.01156 0.00719
Cu3 -0.00250 0.00610 0.00577
Ag1 0.00021 0.00479 -0.00092
Ag2 -0.00203 0.00066 0.00337
In1 0.00016 -0.00162 0.00581
In2 -0.00397 -0.00045 0.02845
Sn1 -0.02197 -0.06896 -0.02877
Sn2 0.06311 -0.34797 0.08965
Sn3 0.01700 -0.03242 -0.04211
Sn4 -0.00228 -0.00670 -0.01468

Sn2 moved by 0.00047 -0.01499 -0.00001; energy -82693.791900
Li1 -0.00282 0.00469 0.00228
Li2 -0.00253 -0.00995 0.01156
Li3 0.00337 -0.00448 0.00466
O1 0.01178 -0.03233 -0.02071
O2 -0.00288 -0.00962 -0.00450
O3 -0.02710 -0.05462 0.00310
O4 -0.03492 -0.05344 -0.00156
O5 -0.00396 0.00085 -0.01610
O6 0.04206 -0.10926 0.04218
O7 0.00318 -0.00202 -0.01012
O8 0.05389 -0.10975 0.05657
O9 -0.00363 0.00236 -0.01085
O10 -0.00442 -0.01054 -0.00159
O11 0.01851 -0.04055 -0.01092
O12 0.00032 -0.00095 -0.00223
Na1 0.00052 -0.00927 0.00082
Na2 -0.00049 -0.00900 0.00305
S1 -0.00083 0.00419 0.00578
S2 0.00375 0.00790 0.00079
Cu1 -0.00029 -0.00020 -0.00253
Cu2 -0.00386 -0.01144 -0.00548
Cu3 0.00083 -0.01109 -0.00749
Ag1 0.00114 -0.00053 -0.00031
Ag2 -0.00174 -0.00079 -0.00081
In1 -0.00113 0.00042 -0.00309
In2 0.00495 -0.00008 -0.02782
Sn1 0.02418 0.07077 0.02996
Sn2 -0.06419 0.34898 -0.09204
Sn3 -0.01397 0.03112 0.04091
Sn4 0.00021 0.00865 0.01651

Sn2 moved by -0.00005 -0.00528 0.01404; energy -82693.790948
Li1 -0.00082 0.00101 0.01776
Li2 -0.00124 -0.01277 0.01174
Li3 0.00426 -0.00667 -0.00642
O1 -0.01570 0.00183 0.06642
O2 -0.00011 -0.00363 -0.01877
O3 0.00498 -0.01786 0.03215
O4 -0.01207 -0.01467 0.04038
O5 -0.00012 0.01057 -0.01764
O6 0.03491 -0.08386 0.06467
O7 0.00644 0.00879 -0.01431
O8 0.05252 -0.09955 0.09085
O9 -0.00387 0.00748 -0.01638
O10 -0.00315 -0.00446 -0.01662
O11 -0.00386 0.00084 0.05831
O12 0.00252 -0.00017 -0.01544
Na1 0.00121 -0.00432 -0.00263
Na2 -0.00108 -0.00862 0.00114
S1 0.00073 -0.00023 -0.00166
S2 0.00409 0.00406 -0.00044
Cu1 -0.00004 0.00279 -0.00130
Cu2 0.00039 0.00168 0.00273
Cu3 -0.00243 0.01343 0.00288
Ag1 0.00071 0.00145 0.00396
Ag2 -0.00142 0.00062 0.00312
In1 -0.00025 0.00314 0.00600
In2 -0.01439 0.02168 -0.00710
Sn1 0.01061 0.00058 0.01749
Sn2 -0.06355 0.20806 -0.43358
Sn3 0.00150 -0.02418 0.09933
Sn4 -0.00084 -0.00699 0.03340

Sn2 moved by 0.00005 0.00528 -0.01404; energy -82693.791000
Li1 0.00036 -0.00003 -0.01680
Li2 -0.00017 0.01435 -0.01027
Li3 -0.00473 0.00545 0.00589
O1 0.02051 -0.00535 -0.07332
O2 0.00080 0.00130 0.01868
O3 -0.00440 0.01967 -0.03102
O4 0.01365 0.01373 -0.03882
O5 -0.00017 -0.01246 0.01511
O6 -0.04072 0.08519 -0.06779
O7 -0.00704 -0.00629 0.01604
O8 -0.04795 0.09349 -0.08502
O9 0.00255 -0.00666 0.01615
O10 0.00308 0.00270 0.01608
O11 0.00283 -0.00063 -0.05297
O12 -0.00140 -0.00089 0.01418
Na1 -0.00247 0.00542 0.00195
Na2 0.00157 0.00786 -0.00077
S1 -0.00255 0.00137 0.00109
S2 0.00259 -0.00176 -0.00178
Cu1 0.00022 -0.00124 -0.00161
Cu2 -0.00223 -0.00147 -0.00094
Cu3 0.00075 -0.01848 -0.00458
Ag1 0.00063 0.00286 -0.00515
Ag2 -0.00236 -0.00074 -0.00056
In1 -0.00073 -0.00446 -0.00331
In2 0.01536 -0.02186 0.00758
Sn1 -0.00836 0.00143 -0.01615
Sn2 0.05996 -0.20358 0.42801
Sn3 0.00157 0.02214 -0.09838
Sn4 -0.00123 0.00898 -0.03151

Sn3 moved by 0.01500 -0.00001 0.00000; energy -82693.791361
Li1 -0.00515 0.00096 0.00185
Li2 -0.00478 0.00165 -0.00124
Li3 0.01536 -0.00224 0.00222
O1 0.00047 -0.00127 0.00180
O2 -0.00399 -0.00573 0.00591
O3 0.00148 -0.00019 -0.00216
O4 -0.00040 -0.00387 0.00324
O5 -0.00527 -0.00036 -0.00639
O6 -0.00213 -0.00209 -0.00229
O7 0.07957 0.05619 0.02601
O8 0.03995 -0.01682 -0.03796
O9 0.03490 -0.04204 0.02125
O10 0.06091 0.03686 0.01453
O11 0.02640 -0.02532 0.00999
O12 0.03469 -0.00384 -0.03478
Na1 0.00014 0.00063 -0.00030
Na2 -0.00864 0.00011 0.00042
S1 -0.00194 -0.00243 0.00050
S2 0.00442 0.00287 0.00092
Cu1 -0.00140 -0.00862 -0.00585
Cu2 -0.00005 0.00092 0.00149
Cu3 -0.00189 -0.00325 -0.00187
Ag1 0.00208 0.00525 0.00842
Ag2 -0.00229 -0.00024 0.00072
In1 0.00098 0.00185 0.00144
In2 0.03635 0.00489 -0.01019
Sn1 0.00900 -0.00010 -0.00127
Sn2 -0.02501 0.01565 0.00495
Sn3 -0.42510 -0.00076 0.00954
Sn4 0.14127 -0.00866 -0.01086

Sn3 moved by -0.01500 0.00001 0.00000; energy -82693.791312
Li1 0.00465 0.00014 -0.00067
Li2 0.00340 -0.00032 0.00279
Li3 -0.01585 0.00091 -0.00292
O1 0.00157 -0.00036 -0.00404
O2 0.00458 0.00336 -0.00604
O3 -0.00153 0.00164 0.00313
O4 0.00254 0.00339 -0.00172
O5 0.00509 -0.00149 0.00384
O6 0.00039 -0.00237 0.00201
O7 -0.08816 -0.05970 -0.02621
O8 -0.04023 0.01822 0.03708
O9 -0.03577 0.04082 -0.02043
O10 -0.05395 -0.03424 -0.01308
O11 -0.02569 0.02437 -0.00937
O12 -0.03401 0.00331 0.03552
Na1 -0.00140 0.00046 -0.00041
Na2 0.00915 -0.00065 0.00000
S1 0.00013 0.00352 -0.00110
S2 0.00224 -0.00054 -0.00314
Cu1 0.00158 0.01011 0.00292
Cu2 -0.00179 -0.00079 0.00025
Cu3 0.00020 -0.00180 0.00017
Ag1 -0.00071 -0.00092 -0.00954
Ag2 -0.00149 0.00012 0.00185
In1 -0.00196 -0.00311 0.00127
In2 -0.03522 -0.00464 0.01056
Sn1 -0.00665 0.00228 0.00224
Sn2 0.02318 -0.01385 -0.00586
Sn3 0.42903 0.00271 -0.01388
Sn4 -0.14343 0.00944 0.01482

Sn3 moved by -0.00047 0.01499 0.00001; energy -82693.791804
Li1 0.00177 0.00910 -0.01073
Li2 0.00165 -0.00121 -0.00006
Li3 -0.00146 -0.00413 0.00820
O1 0.00128 -0.00082 -0.00053
O2 0.00395 -0.00944 0.01259
O3 -0.00042 0.00615 0.00052
O4 0.00363 0.00511 0.00977
O5 0.00477 0.00794 0.00755
O6 0.00178 -0.00214 0.01017
O7 0.05115 0.06845 0.01887
O8 -0.01976 0.04468 0.01975
O9 -0.03591 0.09958 -0.03068
O10 0.03270 0.05140 0.00000
O11 -0.02845 0.08079 -0.03229
O12 -0.00993 0.03362 0.02457
Na1 -0.00105 0.00176 -0.00099
Na2 0.00068 0.03062 0.01775
S1 0.00140 -0.00597 -0.00055
S2 0.00339 0.00020 -0.00254
Cu1 -0.00054 0.00617 0.00136
Cu2 -0.00043 0.00085 0.00209
Cu3 -0.00126 -0.00068 0.00090
Ag1 0.00117 0.00473 0.00673
Ag2 -0.00062 0.00401 0.00274
In1 -0.00218 0.00725 0.00270
In2 -0.01280 0.02042 -0.00728
Sn1 -0.00084 -0.00587 -0.01416
Sn2 0.01391 -0.03099 -0.03714
Sn3 0.01292 -0.36322 0.03158
Sn4 -0.02056 -0.05832 -0.04087

Sn3 moved by 0.00047 -0.01499 -0.00001; energy -82693.791812
Li1 -0.00224 -0.00805 0.01208
Li2 -0.00303 0.00254 0.00157
Li3 0.00102 0.00301 -0.00865
O1 0.00075 -0.00084 -0.00175
O2 -0.00328 0.00693 -0.01272
O3 0.00035 -0.00470 0.00035
O4 -0.00149 -0.00555 -0.00827
O5 -0.00497 -0.00985 -0.01003
O6 -0.00349 -0.00232 -0.01043
O7 -0.05492 -0.06717 -0.01774
O8 0.01954 -0.04254 -0.01946
O9 0.03923 -0.10571 0.03470
O10 -0.03105 -0.05274 -0.00011
O11 0.02628 -0.07744 0.02913
O12 0.01111 -0.03507 -0.02579
Na1 -0.00021 -0.00069 0.00027
Na2 -0.00022 -0.03195 -0.01785
S1 -0.00322 0.00714 -0.00004
S2 0.00328 0.00214 0.00032
Cu1 0.00073 -0.00471 -0.00434
Cu2 -0.00141 -0.00069 -0.00033
Cu3 -0.00043 -0.00434 -0.00257
Ag1 0.00020 -0.00048 -0.00795
Ag2 -0.00314 -0.00409 -0.00018
In1 0.00116 -0.00848 0.00004
In2 0.01382 -0.02078 0.00776
Sn1 0.00318 0.00808 0.01515
Sn2 -0.01572 0.03261 0.03597
Sn3 -0.01063 0.36490 -0.03169
Sn4 0.01874 0.06086 0.04256

Sn3 moved by -0.00005 -0.00528 0.01404; energy -82693.791205
Li1 -0.00014 -0.01275 0.01259
Li2 -0.00080 0.00137 0.01492
Li3 -0.00533 0.00752 -0.00101
O1 0.00396 0.00081 -0.01604
O2 0.00057 0.00896 -0.00992
O3 -0.00542 -0.00379 -0.01419
O4 0.00555 0.00816 -0.01118
O5 -0.00153 0.00107 -0.02054
O6 -0.00378 0.00328 -0.01530
O7 -0.00595 -0.00781 0.03748
O8 -0.03043 0.01419 0.08876
O9 0.02801 -0.07359 0.05356
O10 0.00452 -0.01917 0.03429
O11 0.01309 -0.05574 0.05841
O12 -0.02970 0.00547 0.08458
Na1 -0.00039 -0.00118 0.00268
Na2 0.00108 0.00519 -0.00868
S1 -0.00356 0.00563 0.00424
S2 0.00352 -0.00190 -0.00629
Cu1 0.00151 0.01481 0.00738
Cu2 -0.00118 0.00426 0.00286
Cu3 -0.00100 -0.00004 0.00055
Ag1 -0.00007 0.00702 0.00083
Ag2 -0.00234 -0.00274 -0.00146
In1 -0.00053 -0.00509 -0.00186
In2 0.01571 -0.01816 -0.01611
Sn1 0.00143 -0.00870 0.03028
Sn2 0.00213 -0.02650 0.09548
Sn3 0.01448 0.15697 -0.41479
Sn4 -0.00349 -0.00751 0.00851

Sn3 moved by 0.00005 0.00528 -0.01404; energy -82693.791190
Li1 -0.00033 0.01356 -0.01127
Li2 -0.00060 0.00004 -0.01319
Li3 0.00488 -0.00877 0.00058
O1 -0.00195 -0.00239 0.01383
O2 0.00012 -0.01131 0.00990
O3 0.00545 0.00530 0.01521
O4 -0.00350 -0.00870 0.01265
O5 0.00123 -0.00298 0.01802
O6 0.00207 -0.00774 0.01502
O7 0.00626 0.01093 -0.03550
O8 0.03336 -0.01488 -0.09476
O9 -0.02631 0.06950 -0.05201
O10 -0.00528 0.01707 -0.03506
O11 -0.01515 0.05971 -0.06072
O12 0.02744 -0.00439 -0.08022
Na1 -0.00087 0.00229 -0.00337
Na2 -0.00061 -0.00573 0.00915
S1 0.00173 -0.00452 -0.00483
S2 0.00315 0.00423 0.00409
Cu1 -0.00134 -0.01327 -0.01028
Cu2 -0.00068 -0.00416 -0.00114
Cu3 -0.00068 -0.00505 -0.00225
Ag1 0.00143 -0.00271 -0.00209
Ag2 -0.00144 0.00262 0.00402
In1 -0.00046 0.00380 0.00454
In2 -0.01471 0.01793 0.01691
Sn1 0.00090 0.01086 -0.02936
Sn2 -0.00394 0.02892 -0.09882
Sn3 -0.01161 -0.15969 0.41816
Sn4 0.00137 0.00955 -0.00718

Sn4 moved by 0.01500 -0.00001 0.00000; energy -82693.791390
Li1 0.02066 0.00297 -0.00253
Li2 0.01081 -0.00126 0.00394
Li3 -0.00626 0.00000 -0.00052
O1 0.00080 -0.00475 -0.00028
O2 0.03270 -0.02575 0.01149
O3 -0.00063 0.00044 -0.00052
O4 0.00103 -0.00084 0.00190
O5 0.03555 -0.01107 -0.03296
O6 0.00106 -0.00327 -0.00260
O7 0.04379 -0.01276 -0.06213
O8 -0.00535 0.00320 -0.00807
O9 0.10116 0.05991 0.02511
O10 0.02388 -0.00711 0.00504
O11 -0.00111 -0.00562 0.00598
O12 0.04076 0.02260 0.01173
Na1 -0.00182 -0.00092 -0.00105
Na2 0.00546 0.00014 0.00261
S1 0.00015 0.00319 0.00095
S2 0.00217 0.00038 -0.00320
Cu1 0.00150 0.01328 0.00476
Cu2 -0.00172 -0.00008 0.00022
Cu3 0.00032 -0.00124 -0.00051
Ag1 -0.00105 -0.00769 -0.00523
Ag2 -0.00168 0.00097 0.00112
In1 -0.00272 -0.00953 -0.00277
In2 -0.01054 -0.00248 0.00464
Sn1 -0.02185 0.01690 0.00416
Sn2 0.00707 -0.00004 -0.00078
Sn3 0.14386 -0.01534 -0.00941
Sn4 -0.41806 -0.01421 0.04894

Sn4 moved by -0.01500 0.00001 0.00000; energy -82693.791394
Li1 -0.02123 -0.00228 0.00389
Li2 -0.01213 0.00270 -0.00216
Li3 0.00586 -0.00118 0.00010
O1 0.00118 0.00313 -0.00196
O2 -0.03212 0.02245 -0.01105
O3 0.00063 0.00105 0.00148
O4 0.00110 0.00032 -0.00039
O5 -0.03573 0.00948 0.03153
O6 -0.00273 -0.00116 0.00233
O7 -0.04388 0.01463 0.06098
O8 0.00512 -0.00146 0.00854
O9 -0.11311 -0.06503 -0.02878
O10 -0.02419 0.00626 -0.00600
O11 0.00181 0.00397 -0.00482
O12 -0.03472 -0.01984 -0.01158
Na1 0.00055 0.00201 0.00034
Na2 -0.00502 -0.00087 -0.00229
S1 -0.00194 -0.00208 -0.00156
S2 0.00449 0.00194 0.00097
Cu1 -0.00125 -0.01165 -0.00764
Cu2 -0.00013 0.00021 0.00152
Cu3 -0.00200 -0.00383 -0.00120
Ag1 0.00246 0.01194 0.00402
Ag2 -0.00210 -0.00109 0.00145
In1 0.00174 0.00834 0.00550
In2 0.01146 0.00213 -0.00401
Sn1 0.02422 -0.01458 -0.00355
Sn2 -0.00890 0.00194 -0.00050
Sn3 -0.14083 0.01494 0.00611
Sn4 0.42133 0.01766 -0.04123

Sn4 moved by -0.00047 0.01499 0.00001; energy -82693.792413
Li1 -0.00263 0.00360 -0.00464
Li2 -0.00082 -0.00239 0.00591
Li3 0.00127 -0.00351 0.00139
O1 -0.00001 -0.00138 0.00518
O2 -0.02766 0.05380 -0.01815
O3 0.00089 -0.00190 0.00555
O4 0.00143 0.00150 0.00464
O5 -0.01507 0.03366 0.02142
O6 -0.00002 0.00388 0.00471
O7 -0.01537 0.03478 0.02818
O8 0.00316 0.00947 -0.00041
O9 0.04621 0.06051 0.01009
O10 -0.01454 0.04643 -0.01466
O11 0.00142 0.00086 0.01052
O12 0.02501 0.03935 0.01221
Na1 -0.00035 0.00136 0.00174
Na2 0.00001 0.00267 0.00438
S1 -0.00024 -0.00591 0.00038
S2 0.00437 -0.00092 -0.00180
Cu1 0.00062 0.01291 0.00165
Cu2 -0.00112 0.00150 0.00288
Cu3 -0.00291 0.00069 0.00098
Ag1 -0.00485 0.02481 0.01722
Ag2 -0.00110 0.00090 0.00045
In1 -0.00325 0.03326 0.00470
In2 0.00789 0.02232 -0.01979
Sn1 0.01677 -0.02010 -0.04956
Sn2 -0.00304 -0.00677 -0.01202
Sn3 -0.01217 -0.06050 -0.03190
Sn4 -0.00399 -0.28486 0.00880

Sn4 moved by 0.00047 -0.01499 -0.00001; energy -82693.792384
Li1 0.00209 -0.00245 0.00587
Li2 -0.00053 0.00367 -0.00439
Li3 -0.00170 0.00233 -0.00176
O1 0.00203 -0.00032 -0.00744
O2 0.03126 -0.06194 0.02190
O3 -0.00093 0.00335 -0.00465
O4 0.00072 -0.00198 -0.00308
O5 0.01495 -0.03601 -0.02396
O6 -0.00166 -0.00837 -0.00492
O7 0.01437 -0.03174 -0.02587
O8 -0.00340 -0.00762 0.00071
O9 -0.04913 -0.05969 -0.01078
O10 0.01203 -0.04348 0.01146
O11 -0.00076 -0.00241 -0.00939
O12 -0.02160 -0.03911 -0.01284
Na1 -0.00092 -0.00030 -0.00247
Na2 0.00046 -0.00331 -0.00402
S1 -0.00158 0.00711 -0.00099
S2 0.00232 0.00327 -0.00043
Cu1 -0.00041 -0.01143 -0.00458
Cu2 -0.00071 -0.00135 -0.00111
Cu3 0.00117 -0.00570 -0.00264
Ag1 0.00608 -0.02028 -0.01815
Ag2 -0.00268 -0.00101 0.00212
In1 0.00242 -0.03477 -0.00187
In2 -0.00696 -0.02258 0.02020
Sn1 -0.01448 0.02263 0.05067
Sn2 0.00122 0.00864 0.01080
Sn3 0.01495 0.05831 0.03090
Sn4 0.00126 0.28657 -0.00929

Sn4 moved by -0.00005 -0.00528 0.01404; energy -82693.791314
Li1 -0.00002 -0.00579 -0.00585
Li2 -0.00447 0.00733 0.00152
Li3 0.00048 0.00088 0.01874
O1 0.00530 0.00917 -0.01107
O2 0.02289 -0.04294 0.05101
O3 -0.00143 0.00677 -0.01211
O4 0.00266 0.00298 -0.01766
O5 -0.02962 0.00631 0.09124
O6 -0.00695 0.00133 -0.01542
O7 -0.04283 0.01956 0.11619
O8 -0.00102 0.00483 -0.01806
O9 0.01514 -0.00770 0.03572
O10 0.00476 -0.01985 0.02953
O11 0.00100 0.01043 -0.01133
O12 -0.00230 -0.00147 0.03526
Na1 0.00005 0.00387 0.00527
Na2 -0.00148 0.00586 0.00344
S1 -0.00070 0.00189 0.00287
S2 0.00447 -0.00051 -0.00185
Cu1 0.00054 -0.00341 -0.00128
Cu2 -0.00181 0.00034 -0.00085
Cu3 0.00069 -0.00571 -0.00187
Ag1 -0.00109 0.00830 -0.01521
Ag2 -0.00201 0.00027 -0.00005
In1 -0.00018 -0.02103 -0.00869
In2 -0.00173 -0.02535 0.02132
Sn1 -0.00073 -0.03946 0.09293
Sn2 0.00139 -0.01091 0.03040
Sn3 -0.00779 -0.01915 0.00383
Sn4 0.04670 0.11318 -0.41794

Sn4 moved by 0.00005 0.00528 -0.01404; energy -82693.791317
Li1 -0.00055 0.00682 0.00694
Li2 0.00314 -0.00592 0.00002
Li3 -0.00087 -0.00218 -0.01946
O1 -0.00325 -0.01072 0.00882
O2 -0.01991 0.03568 -0.04862
O3 0.00140 -0.00521 0.01310
O4 -0.00051 -0.00351 0.01911
O5 0.02632 -0.00600 -0.08711
O6 0.00519 -0.00575 0.01508
O7 0.04694 -0.01949 -0.12150
O8 0.00094 -0.00303 0.01843
O9 -0.01547 0.00891 -0.03549
O10 -0.00624 0.02116 -0.03136
O11 -0.00036 -0.01210 0.01240
O12 0.00286 0.00016 -0.03660
Na1 -0.00133 -0.00274 -0.00595
Na2 0.00195 -0.00657 -0.00307
S1 -0.00110 -0.00078 -0.00351
S2 0.00219 0.00284 -0.00035
Cu1 -0.00036 0.00485 -0.00168
Cu2 -0.00004 -0.00025 0.00258
Cu3 -0.00237 0.00060 0.00015
Ag1 0.00246 -0.00411 0.01393
Ag2 -0.00176 -0.00039 0.00263
In1 -0.00078 0.01972 0.01140
In2 0.00262 0.02538 -0.02075
Sn1 0.00303 0.04077 -0.09005
Sn2 -0.00321 0.01278 -0.03162
Sn3 0.01087 0.01748 -0.00446
Sn4 -0.05187 -0.10836 0.41700
```

The force constants are Φ(iα, jβ) = −ΔF(jβ)/Δu(iα), with the forces at rest taken off. In the first cell the force on Li1 changes by -0.07293 eV/Å along its shift, so its spring that way is 0.07293/0.015 = 4.862 eV/Å² from this one sense. The two senses are averaged, and symmetry supplies the other atoms.

An exact Φ is symmetric, and each row sums to zero over the atoms, since moving the whole crystal costs nothing. The raw one is asymmetric by 0.00068 eV/Å² in root mean square and 0.013 at most, and its sums miss zero by up to 0.017. Both faults were taken out. That repair, weighted by the masses and applied to a mode's eigenvector, measures the mode's noise, which is taken as no less than the root-mean-square asymmetry divided by the mode's mean mass, weighted by the squared displacements. For the lowest mode its size is 4.95e-05 eV/Å²/amu, which is worth 521.47 × √4.95e-05 = 3.7 cm⁻¹. A mode whose frequency is under its own noise can't be told from zero.

Each site's own block of Φ gives the springs that hold it when all other atoms stand still, and the frequencies at which it would rattle alone:

| Site | Atoms | Principal springs (eV/Å²) | Lone frequencies (cm⁻¹) |
| --- | --- | --- | --- |
| Li1 | 1 | 1.68 4.96 6.38 | 257 441 500 |
| Li2 | 1 | 2.53 3.69 5.76 | 315 380 475 |
| Li3 | 1 | 2.12 5.09 5.90 | 288 446 481 |
| O1 | 1 | 8.66 14.09 17.72 | 384 489 549 |
| O2 | 1 | 6.65 13.21 16.33 | 336 474 527 |
| O3 | 1 | 7.77 12.09 16.26 | 363 453 526 |
| O4 | 1 | 5.95 13.31 20.07 | 318 476 584 |
| O5 | 1 | 5.46 13.03 14.82 | 305 471 502 |
| O6 | 1 | 5.13 17.25 18.16 | 295 541 556 |
| O7 | 1 | 5.39 16.32 17.87 | 303 527 551 |
| O8 | 1 | 5.58 16.01 18.97 | 308 522 568 |
| O9 | 1 | 6.37 15.38 17.03 | 329 511 538 |
| O10 | 1 | 6.91 11.24 18.07 | 343 437 554 |
| O11 | 1 | 5.13 12.37 20.49 | 295 459 590 |
| O12 | 1 | 5.37 11.39 16.60 | 302 440 531 |
| Na1 | 1 | 0.87 2.86 3.29 | 101 184 197 |
| Na2 | 1 | 1.18 1.84 3.49 | 118 148 203 |
| S1 | 1 | 3.07 6.41 9.57 | 161 233 285 |
| S2 | 1 | 4.53 5.12 8.50 | 196 208 269 |
| Cu1 | 1 | 4.72 5.62 7.51 | 142 155 179 |
| Cu2 | 1 | 2.68 4.81 9.55 | 107 143 202 |
| Cu3 | 1 | 1.49 3.17 12.64 | 80 117 233 |
| Ag1 | 1 | 3.01 5.87 9.81 | 87 122 157 |
| Ag2 | 1 | 1.53 3.69 7.97 | 62 96 142 |
| In1 | 1 | 5.75 8.32 11.84 | 117 140 167 |
| In2 | 1 | 11.72 14.67 17.09 | 167 186 201 |
| Sn1 | 1 | 21.97 26.64 31.83 | 224 247 270 |
| Sn2 | 1 | 19.04 24.04 34.79 | 209 235 282 |
| Sn3 | 1 | 23.43 28.11 30.07 | 232 254 262 |
| Sn4 | 1 | 18.95 25.65 31.93 | 208 242 270 |

### The modes

Dividing Φ by the square roots of the two masses gives the dynamical matrix, whose eigenvalues are the squared frequencies. Three are the crystal's rigid translations, which leaves 87 optical modes. The matrix was first split by the point group's representations, so that each mode has a label however close two frequencies lie. By symmetry the optical modes are 87A, allowed in both Raman and infrared spectra.

For the highest mode the eigenvalue is 1.5845 eV/Å²/amu, and 521.47 × √1.5845 = 656.4 cm⁻¹. These are transverse frequencies, without the field of a long polar wave. The number of atoms that take part is the inverse of the sum of the squares of their shares of the kinetic energy.

| Mode | cm⁻¹ | THz | Symmetry | Allowed in | Atoms taking part | Kinetic energy and motion |
| --- | --- | --- | --- | --- | --- | --- |
| 1 | 38.1 | 1.14 | A | Raman and infrared | 4.1 | Ag 48%, In 23% |
| 2 | 54.7 | 1.64 | A | Raman and infrared | 6.2 | Ag 50%, Sn 21% |
| 3 | 56.5 | 1.69 | A | Raman and infrared | 4.0 | Cu 54%, Ag 27% |
| 4 | 61.0 | 1.83 | A | Raman and infrared | 7.7 | Cu 36%, Ag 30%, Sn 15% |
| 5 | 68.3 | 2.05 | A | Raman and infrared | 6.0 | Ag 51%, Cu 21% |
| 6 | 77.0 | 2.31 | A | Raman and infrared | 9.0 | Cu 33%, Ag 27%, In 19% |
| 7 | 80.1 | 2.40 | A | Raman and infrared | 4.7 | Cu 58%, Ag 17% |
| 8 | 84.2 | 2.52 | A | Raman and infrared | 8.7 | In 26%, Cu 24% |
| 9 | 89.2 | 2.68 | A | Raman and infrared | 7.5 | Na 30%, Ag 20%, Cu 18% |
| 10 | 91.0 | 2.73 | A | Raman and infrared | 11.2 | Cu 26%, Ag 21%, In 19% |
| 11 | 97.0 | 2.91 | A | Raman and infrared | 8.8 | In 31%, Cu 19%, Ag 16% |
| 12 | 97.9 | 2.94 | A | Raman and infrared | 13.5 | Sn 43%, Cu 16% |
| 13 | 101.5 | 3.04 | A | Raman and infrared | 11.3 | Sn 27%, In 21% |
| 14 | 104.0 | 3.12 | A | Raman and infrared | 10.2 | Sn 35%, In 21%, Na 19% |
| 15 | 109.0 | 3.27 | A | Raman and infrared | 3.1 | Na 57% |
| 16 | 119.3 | 3.58 | A | Raman and infrared | 11.9 | Cu 34%, Ag 21%, In 16% |
| 17 | 126.5 | 3.79 | A | Raman and infrared | 10.4 | Cu 30%, Sn 26%, Ag 18% |
| 18 | 131.0 | 3.93 | A | Raman and infrared | 4.6 | In 44%, Na 17%, Sn 16% |
| 19 | 131.7 | 3.95 | A | Raman and infrared | 11.1 | Cu 28%, In 22%, Sn 19% |
| 20 | 135.1 | 4.05 | A | Raman and infrared | 12.3 | Sn 35%, Cu 23% |
| 21 | 141.9 | 4.25 | A | Raman and infrared | 10.5 | Cu 30%, Sn 29%, In 17% |
| 22 | 143.1 | 4.29 | A | Raman and infrared | 5.0 | Na 40%, In 23%, Sn 20% |
| 23 | 147.6 | 4.42 | A | Raman and infrared | 9.8 | Sn 28%, Na 23%, In 16% |
| 24 | 152.2 | 4.56 | A | Raman and infrared | 8.3 | Cu 26%, In 20%, S 19% |
| 25 | 158.6 | 4.76 | A | Raman and infrared | 7.6 | Cu 35%, Sn 17% |
| 26 | 165.0 | 4.95 | A | Raman and infrared | 8.3 | Cu 29%, Sn 27%, S 17% |
| 27 | 172.2 | 5.16 | A | Raman and infrared | 10.3 | Sn 32%, Cu 24% |
| 28 | 181.9 | 5.45 | A | Raman and infrared | 6.6 | S 31%, Cu 25%, Ag 19% |
| 29 | 185.3 | 5.55 | A | Raman and infrared | 10.6 | Li 31% |
| 30 | 189.3 | 5.68 | A | Raman and infrared | 2.8 | Na 59% |
| 31 | 191.8 | 5.75 | A | Raman and infrared | 9.4 | Cu 28%, Ag 21%, S 21% |
| 32 | 200.2 | 6.00 | A | Raman and infrared | 15.1 | Sn 28%, Na 17%, Li 17% |
| 33 | 205.5 | 6.16 | A | Raman and infrared | 6.1 | Na 53% |
| 34 | 206.3 | 6.19 | A | Raman and infrared | 10.2 | Na 19%, Cu 19%, O 17% |
| 35 | 210.5 | 6.31 | A | Raman and infrared | 7.5 | Na 39%, Sn 30% |
| 36 | 221.0 | 6.63 | A | Raman and infrared | 11.4 | Sn 33%, O 28%, S 19% |
| 37 | 224.1 | 6.72 | A | Raman and infrared | 11.5 | O 40%, Na 16% |
| 38 | 226.1 | 6.78 | A | Raman and infrared | 5.2 | S 41%, O 28% |
| 39 | 235.9 | 7.07 | A | Raman and infrared | 6.6 | Cu 32%, S 28%, O 17% |
| 40 | 244.7 | 7.34 | A | Raman and infrared | 8.2 | Sn 31%, S 30%, O 21% |
| 41 | 247.5 | 7.42 | A | Raman and infrared | 8.4 | S 29%, O 26%, Sn 26% |
| 42 | 252.6 | 7.57 | A | Raman and infrared | 7.6 | Sn 69%, O 18% |
| 43 | 259.1 | 7.77 | A | Raman and infrared | 13.7 | O 44%, Sn 31% |
| 44 | 268.7 | 8.06 | A | Raman and infrared | 10.7 | O 58%, Sn 18% |
| 45 | 274.0 | 8.21 | A | Raman and infrared | 10.6 | O 50%, Sn 24% |
| 46 | 281.6 | 8.44 | A | Raman and infrared | 3.3 | Li 52%, S 19% |
| 47 | 291.4 | 8.74 | A | Raman and infrared | 8.0 | O 57%, Sn 25% |
| 48 | 300.7 | 9.01 | A | Raman and infrared | 2.5 | S 64%, Cu 20% |
| 49 | 307.7 | 9.22 | A | Raman and infrared | 8.1 | O 54%, S 20% |
| 50 | 312.8 | 9.38 | A | Raman and infrared | 9.5 | O 53%, Li 28% |
| 51 | 325.7 | 9.76 | A | Raman and infrared | 9.1 | O 65% |
| 52 | 326.6 | 9.79 | A | Raman and infrared | 9.7 | O 42%, S 19%, Li 19% |
| 53 | 334.8 | 10.04 | A | Raman and infrared | 5.1 | O 61%, Li 28% |
| 54 | 344.3 | 10.32 | A | Raman and infrared | 6.3 | O 76% |
| 55 | 357.3 | 10.71 | A | Raman and infrared | 12.9 | O 64%, Sn 17% |
| 56 | 376.9 | 11.30 | A | Raman and infrared | 2.5 | Li 64%, O 29%; stretches Li–O |
| 57 | 383.3 | 11.49 | A | Raman and infrared | 9.4 | O 82% |
| 58 | 407.3 | 12.21 | A | Raman and infrared | 4.9 | O 88% |
| 59 | 420.9 | 12.62 | A | Raman and infrared | 9.7 | O 65%, Li 30% |
| 60 | 425.1 | 12.75 | A | Raman and infrared | 6.8 | O 85% |
| 61 | 436.3 | 13.08 | A | Raman and infrared | 10.0 | O 87% |
| 62 | 441.7 | 13.24 | A | Raman and infrared | 5.9 | O 75%, Li 20% |
| 63 | 448.8 | 13.46 | A | Raman and infrared | 9.8 | O 70%, Li 27% |
| 64 | 453.4 | 13.59 | A | Raman and infrared | 5.5 | Li 56%, O 41%; stretches Li–O |
| 65 | 459.7 | 13.78 | A | Raman and infrared | 6.1 | O 51%, Li 42% |
| 66 | 464.5 | 13.93 | A | Raman and infrared | 6.0 | O 59%, Li 34% |
| 67 | 469.9 | 14.09 | A | Raman and infrared | 10.6 | O 69%, Li 21% |
| 68 | 471.8 | 14.14 | A | Raman and infrared | 8.4 | O 76%, Li 20% |
| 69 | 478.4 | 14.34 | A | Raman and infrared | 10.9 | O 78%, Li 18% |
| 70 | 502.6 | 15.07 | A | Raman and infrared | 10.1 | O 81% |
| 71 | 506.5 | 15.18 | A | Raman and infrared | 4.5 | O 82% |
| 72 | 509.5 | 15.27 | A | Raman and infrared | 9.9 | O 77%, Li 15% |
| 73 | 511.6 | 15.34 | A | Raman and infrared | 7.8 | O 83% |
| 74 | 526.8 | 15.79 | A | Raman and infrared | 9.4 | O 67%, Li 27%; stretches Li–O |
| 75 | 529.4 | 15.87 | A | Raman and infrared | 10.1 | O 90% |
| 76 | 538.0 | 16.13 | A | Raman and infrared | 9.2 | O 87% |
| 77 | 540.4 | 16.20 | A | Raman and infrared | 9.0 | O 74%, Li 20% |
| 78 | 558.6 | 16.75 | A | Raman and infrared | 9.6 | O 88% |
| 79 | 564.2 | 16.92 | A | Raman and infrared | 8.3 | O 78% |
| 80 | 571.6 | 17.14 | A | Raman and infrared | 6.5 | O 92% |
| 81 | 597.5 | 17.91 | A | Raman and infrared | 6.2 | O 95% |
| 82 | 604.5 | 18.12 | A | Raman and infrared | 7.3 | O 90% |
| 83 | 617.3 | 18.51 | A | Raman and infrared | 8.7 | O 94% |
| 84 | 620.8 | 18.61 | A | Raman and infrared | 3.7 | O 88% |
| 85 | 630.1 | 18.89 | A | Raman and infrared | 9.2 | O 92% |
| 86 | 645.0 | 19.34 | A | Raman and infrared | 3.8 | O 93% |
| 87 | 656.4 | 19.68 | A | Raman and infrared | 6.6 | O 87% |

The eigenvectors of the lowest and highest modes follow, weighted by mass and of unit length, with one partner of any degenerate set:

| Atom | 38 cm⁻¹ (A) | 55 cm⁻¹ (A) | 56 cm⁻¹ (A) | 645 cm⁻¹ (A) | 656 cm⁻¹ (A) |
| --- | --- | --- | --- | --- | --- |
| Li1 | -0.020 0.055 0.032 | 0.023 0.003 0.053 | 0.017 0.009 -0.009 | -0.040 -0.074 0.124 | 0.017 0.075 -0.229 |
| Li2 | -0.022 0.007 0.011 | -0.001 0.008 0.031 | 0.017 0.001 0.024 | -0.028 -0.028 0.064 | 0.025 0.096 -0.097 |
| Li3 | -0.026 -0.019 -0.001 | 0.022 -0.017 0.042 | 0.024 -0.004 0.018 | 0.121 -0.015 -0.093 | 0.068 -0.059 0.121 |
| O1 | -0.039 -0.030 0.004 | 0.035 -0.035 0.055 | -0.002 0.029 -0.007 | -0.023 0.033 0.008 | 0.089 0.265 0.263 |
| O2 | -0.031 -0.008 -0.005 | 0.043 0.000 0.068 | 0.021 -0.005 0.005 | 0.007 0.053 -0.060 | -0.025 0.002 0.144 |
| O3 | -0.044 -0.035 -0.012 | 0.022 -0.044 0.042 | 0.009 -0.012 0.013 | 0.037 -0.074 0.069 | 0.016 0.178 -0.021 |
| O4 | -0.048 -0.022 -0.007 | 0.024 -0.045 0.066 | 0.028 -0.019 0.016 | -0.155 -0.056 -0.005 | -0.202 -0.213 -0.441 |
| O5 | -0.048 -0.026 0.000 | 0.020 -0.024 0.057 | 0.038 0.013 0.034 | -0.008 0.021 -0.096 | -0.012 -0.105 0.199 |
| O6 | -0.040 -0.033 -0.016 | 0.037 -0.035 0.064 | 0.018 -0.011 0.028 | 0.134 0.056 0.000 | 0.025 -0.121 0.043 |
| O7 | -0.045 -0.013 0.006 | 0.035 -0.061 0.066 | 0.041 0.027 0.030 | 0.170 0.073 -0.014 | -0.017 -0.010 -0.084 |
| O8 | -0.041 -0.024 -0.002 | 0.020 -0.073 0.038 | 0.035 -0.002 0.017 | -0.250 0.184 0.231 | -0.139 0.270 -0.319 |
| O9 | -0.040 -0.012 -0.001 | 0.049 -0.041 0.065 | 0.055 0.018 0.017 | -0.063 0.184 -0.128 | 0.001 -0.134 0.142 |
| O10 | -0.044 -0.005 0.001 | 0.048 -0.049 0.001 | 0.038 0.030 0.036 | -0.226 -0.232 0.051 | 0.033 0.100 -0.025 |
| O11 | -0.053 -0.030 -0.012 | 0.038 -0.062 0.050 | 0.054 0.010 0.022 | 0.533 -0.433 0.006 | 0.168 -0.093 -0.145 |
| O12 | -0.032 -0.005 -0.003 | 0.037 -0.015 0.032 | 0.050 -0.003 0.030 | 0.065 -0.094 -0.145 | -0.011 0.047 0.086 |
| Na1 | -0.093 -0.026 -0.029 | -0.156 0.035 -0.075 | 0.035 -0.044 0.021 | 0.002 -0.001 0.005 | 0.000 0.020 0.003 |
| Na2 | -0.041 -0.040 0.015 | -0.042 -0.023 -0.083 | 0.048 0.024 0.014 | -0.002 -0.023 -0.008 | -0.002 -0.001 0.012 |
| S1 | 0.117 0.012 -0.049 | -0.021 0.007 -0.047 | 0.039 -0.006 -0.042 | -0.007 0.007 0.007 | 0.001 0.006 0.013 |
| S2 | -0.079 -0.083 0.030 | -0.086 -0.010 -0.080 | -0.156 -0.002 0.031 | -0.002 -0.001 0.003 | 0.002 -0.008 0.001 |
| Cu1 | 0.105 -0.017 -0.050 | -0.084 0.080 -0.149 | -0.066 -0.016 -0.023 | 0.000 0.020 0.008 | 0.001 -0.011 -0.003 |
| Cu2 | -0.091 -0.063 -0.061 | -0.155 -0.042 -0.087 | -0.268 0.009 -0.111 | -0.001 0.002 0.003 | 0.000 -0.024 -0.015 |
| Cu3 | -0.233 -0.100 0.188 | 0.042 -0.052 0.032 | -0.656 0.069 -0.124 | 0.000 -0.004 -0.001 | 0.006 -0.054 -0.013 |
| Ag1 | 0.131 0.172 -0.102 | -0.186 0.157 -0.537 | -0.079 0.203 0.241 | 0.001 0.006 0.006 | -0.002 0.003 -0.005 |
| Ag2 | 0.488 0.339 0.273 | -0.165 0.318 -0.150 | 0.048 -0.305 -0.263 | 0.001 0.001 -0.001 | 0.001 0.000 -0.002 |
| In1 | 0.438 0.040 -0.141 | -0.094 0.158 -0.064 | 0.106 0.029 -0.148 | 0.000 -0.003 -0.002 | -0.001 -0.008 -0.010 |
| In2 | -0.133 -0.045 -0.033 | 0.179 0.018 0.109 | 0.129 -0.041 0.013 | -0.072 0.073 -0.017 | -0.002 0.008 0.101 |
| Sn1 | -0.120 -0.081 -0.013 | 0.077 -0.054 0.199 | 0.064 -0.043 0.029 | -0.019 -0.012 -0.004 | -0.032 -0.002 -0.017 |
| Sn2 | -0.132 -0.075 -0.006 | 0.081 -0.151 0.139 | 0.061 -0.034 0.041 | 0.000 0.030 -0.008 | 0.045 -0.046 0.077 |
| Sn3 | -0.117 -0.041 -0.014 | 0.108 -0.185 0.120 | 0.146 0.028 0.069 | 0.003 0.032 -0.033 | -0.017 0.005 0.023 |
| Sn4 | -0.119 -0.009 0.008 | 0.112 -0.051 0.186 | 0.120 0.097 0.098 | -0.005 0.002 0.055 | 0.002 0.004 -0.052 |

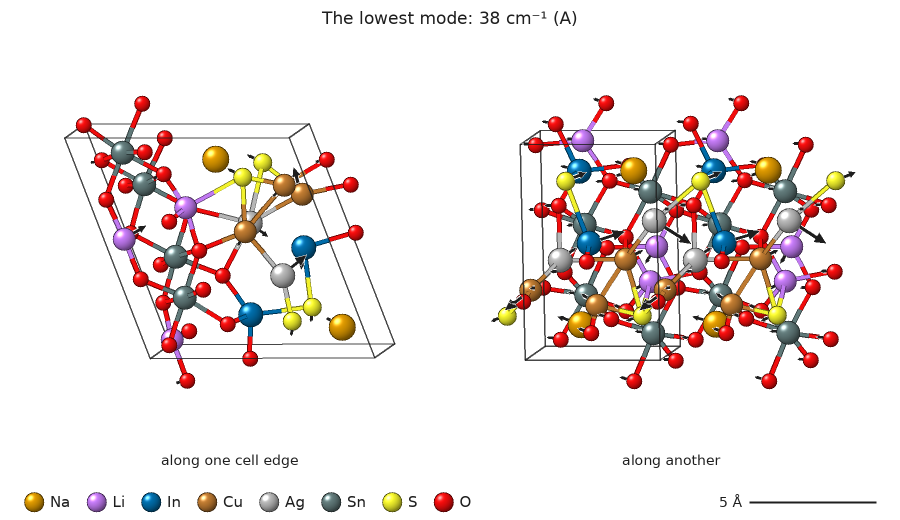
The lowest mode of polymorph F1 of Na2Li3In2Cu3Ag2Sn4S2O12, at 38 cm⁻¹ (A). Its kinetic energy and motion: Ag 48%, In 23%. The arrows give the atoms' displacements, much enlarged and seen along two edges of the cell. Those under 15% of the largest are left out.

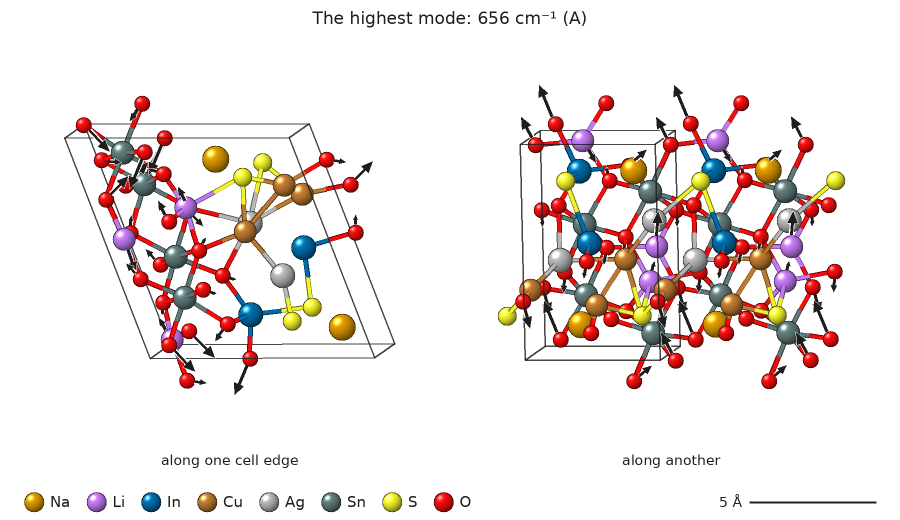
The highest mode of polymorph F1 of Na2Li3In2Cu3Ag2Sn4S2O12, at 656 cm⁻¹ (A). Its kinetic energy and motion: O 87%. The arrows give the atoms' displacements, much enlarged and seen along two edges of the cell. Those under 15% of the largest are left out.

### Convergence and error bars

To test the settings, a mode was frozen in, by 0.03 Å for the atom that moves most, in both senses. The table has its normal coordinate Q in Å √amu, and the returned forces projected on it, in eV/(Å √amu). The frequency is 521.47 times the root of (F₋ − F₊)/2Q.

| Mode | k-mesh | Cutoff (eV) | Q | F₊ | F₋ | cm⁻¹ |
| --- | --- | --- | --- | --- | --- | --- |
| 38 cm⁻¹ (A) | 6×4×4 | 500 | 0.47667 | -0.002506 | 0.002593 | 38.14 |
| 38 cm⁻¹ (A) | 10×6×6 | 500 | 0.47667 | -0.002543 | 0.002550 | 38.11 |
| 38 cm⁻¹ (A) | 6×4×4 | 650 | 0.47667 | -0.002507 | 0.002595 | 38.15 |
| 656 cm⁻¹ (A) | 6×4×4 | 500 | 0.22639 | -0.363177 | 0.354757 | 656.64 |
| 656 cm⁻¹ (A) | 10×6×6 | 500 | 0.22639 | -0.363196 | 0.354727 | 656.63 |
| 656 cm⁻¹ (A) | 6×4×4 | 650 | 0.22639 | -0.362545 | 0.354984 | 656.45 |

So the mode at 38 cm⁻¹ (A) moves by 0.02 for the finer mesh, 0.01 for the higher cutoff, 0.07 for freezing the mode in place of single atoms and 0.18 for the noise in the force constants, which add in quadrature to ±0.2 cm⁻¹.

So the mode at 656 cm⁻¹ (A) moves by 0.01 for the finer mesh, 0.18 for the higher cutoff, 0.22 for freezing the mode in place of single atoms and 0.03 for the noise in the force constants, which add in quadrature to ±0.3 cm⁻¹.

The error bars are numerical, and rounded up. They leave out the functional's own error, which is usually the larger, and all effects of temperature.

### Against the learned potential

The search for structures calculated the same modes in its learned interatomic potential, which is neither PET-MAD nor PET-OMat, and returned the frequencies in the last column.

| Place | DFT (cm⁻¹) | Potential (cm⁻¹) |
| --- | --- | --- |
| 1 | 38 | 40 |
| 2 | 55 | 54 |
| 3 | 56 | 55 |
| 4 | 61 | 61 |
| 5 | 68 | 69 |
| 6 | 77 | 77 |
| 7 | 80 | 82 |
| 8 | 84 | 84 |
| 9 | 89 | 90 |
| 10 | 91 | 94 |
| 11 | 97 | 97 |
| 12 | 98 | 100 |
| 13 | 101 | 103 |
| 14 | 104 | 105 |
| 15 | 109 | 107 |
| 16 | 119 | 118 |
| 17 | 126 | 125 |
| 18 | 131 | 133 |
| 19 | 132 | 135 |
| 20 | 135 | 136 |
| 21 | 142 | 142 |
| 22 | 143 | 145 |
| 23 | 148 | 149 |
| 24 | 152 | 153 |
| 25 | 159 | 159 |
| 26 | 165 | 169 |
| 27 | 172 | 173 |
| 28 | 182 | 186 |
| 29 | 185 | 187 |
| 30 | 189 | 191 |
| 31 | 192 | 197 |
| 32 | 200 | 203 |
| 33 | 206 | 206 |
| 34 | 206 | 208 |
| 35 | 211 | 214 |
| 36 | 221 | 224 |
| 37 | 224 | 228 |
| 38 | 226 | 231 |
| 39 | 236 | 236 |
| 40 | 245 | 251 |
| 41 | 248 | 254 |
| 42 | 253 | 259 |
| 43 | 259 | 265 |
| 44 | 269 | 274 |
| 45 | 274 | 280 |
| 46 | 282 | 289 |
| 47 | 291 | 297 |
| 48 | 301 | 303 |
| 49 | 308 | 313 |
| 50 | 313 | 318 |
| 51 | 326 | 331 |
| 52 | 327 | 334 |
| 53 | 335 | 340 |
| 54 | 344 | 352 |
| 55 | 357 | 365 |
| 56 | 377 | 378 |
| 57 | 383 | 394 |
| 58 | 407 | 417 |
| 59 | 421 | 429 |
| 60 | 425 | 437 |
| 61 | 436 | 447 |
| 62 | 442 | 451 |
| 63 | 449 | 456 |
| 64 | 453 | 458 |
| 65 | 460 | 465 |
| 66 | 464 | 471 |
| 67 | 470 | 479 |
| 68 | 472 | 482 |
| 69 | 478 | 489 |
| 70 | 503 | 514 |
| 71 | 507 | 521 |
| 72 | 509 | 521 |
| 73 | 512 | 526 |
| 74 | 527 | 535 |
| 75 | 529 | 544 |
| 76 | 538 | 550 |
| 77 | 540 | 553 |
| 78 | 559 | 574 |
| 79 | 564 | 577 |
| 80 | 572 | 586 |
| 81 | 598 | 615 |
| 82 | 604 | 620 |
| 83 | 617 | 633 |
| 84 | 621 | 636 |
| 85 | 630 | 648 |
| 86 | 645 | 663 |
| 87 | 656 | 677 |

Paired in order of frequency, the learned potential's 87 optical modes differ from DFT's by 8 cm⁻¹ in root mean square, and by 20 at most. Above 100 cm⁻¹ the potential is 2.0% higher at the median. Its lowest is 40 cm⁻¹ and its highest 677. Each method is on its own relaxed cell.

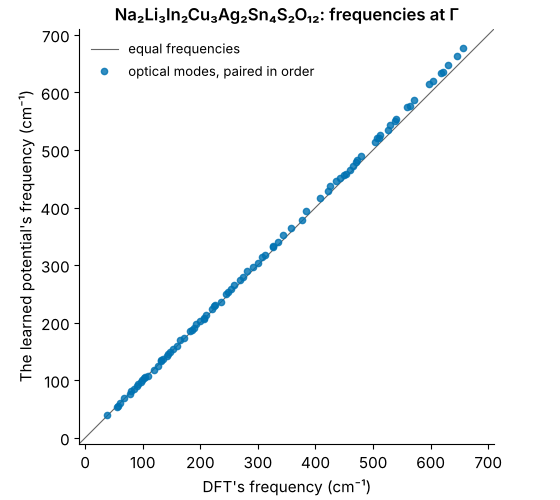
The optical frequencies at Γ of polymorph F1 of Na2Li3In2Cu3Ag2Sn4S2O12, in the learned potential against DFT, paired in order of frequency and not by symmetry. An imaginary frequency is drawn as negative.


```
Our DFT code, r²SCAN+rVV10, a relaxation of the cell and the atoms: 30 atoms (P1 at rest), 6×4×4 k-points, 500 eV, 38 s on one NVIDIA GB200 GPU
Our DFT code, r²SCAN+rVV10, the forces and stress at rest: 30 atoms (P1 at rest), 6×4×4 k-points, 500 eV, 7 s on one NVIDIA GB200 GPU
Our DFT code, r²SCAN+rVV10, the forces of a displaced cell: 30 atoms (P1 at rest), 6×4×4 k-points, 500 eV, 7 s (median of 180 runs) on one NVIDIA GB200 GPU
Our DFT code, r²SCAN+rVV10, the forces of a frozen mode: 30 atoms (P1 at rest), 6×4×4 k-points, 500 eV, 6 s (median of 4 runs) on one NVIDIA GB200 GPU
Our DFT code, r²SCAN+rVV10, the forces of a frozen mode: 30 atoms (P1 at rest), 10×6×6 k-points, 500 eV, 16 s (median of 4 runs) on one NVIDIA GB200 GPU
Our DFT code, r²SCAN+rVV10, the forces of a frozen mode: 30 atoms (P1 at rest), 6×4×4 k-points, 650 eV, 8 s (median of 4 runs) on one NVIDIA GB200 GPU
```

### Limits

Only Γ was calculated, so these modes say nothing of distortions that enlarge the cell. They are harmonic, at 0 K.

## The vibrations under pressure: polymorph F1 of Na2Li3In2Cu3Ag2Sn4S2O12

The state of this polymorph that was run is F1-1.

The modes are from r²SCAN+rVV10, in our DFT code.

Pressure shortens bonds and usually raises their frequencies, and a mode that falls instead may point to a coming distortion. The elastic constants and the atoms' shifts under strain, from strained cells, gave the cell and the atoms for a small pressure of each sign. Each of those cells then had its force constants calculated as the relaxed one had, by displacements of 0.015 Å in r²SCAN+rVV10, in our DFT code.

### The squeezed cell

Its vectors, as rows in Å, are:

```
 5.3450  -0.0044  -0.0035
-0.2858   8.9164   0.0010
-0.0350  -3.2850   8.7554
```

It returned this stress in GPa, positive in tension:

```
-0.9288  -0.0007  -0.0049
-0.0007  -0.9366  -0.0025
-0.0049  -0.0025  -0.9288
```

So its pressure is +0.9336 GPa from the relaxed cell's -0.0022, at a volume -1.20% from it. The largest force left on an atom is 4.8 meV/Å. Its displaced cells returned these forces in eV/Å, with the shifts in Å:

```
at rest
Li1 -0.00023 0.00095 0.00021
Li2 -0.00037 -0.00046 0.00066
Li3 -0.00034 -0.00083 -0.00043
O1 0.00114 -0.00032 -0.00027
O2 -0.00047 -0.00034 0.00137
O3 -0.00005 0.00132 0.00061
O4 0.00067 -0.00093 0.00078
O5 0.00058 -0.00399 -0.00117
O6 -0.00116 -0.00251 0.00023
O7 0.00002 0.00291 0.00175
O8 -0.00059 0.00150 0.00020
O9 -0.00083 0.00104 0.00029
O10 0.00020 -0.00073 -0.00091
O11 0.00061 -0.00128 0.00086
O12 0.00050 -0.00052 -0.00110
Na1 -0.00026 0.00014 -0.00052
Na2 0.00070 0.00023 0.00028
S1 -0.00134 -0.00162 0.00071
S2 0.00287 0.00276 -0.00225
Cu1 -0.00028 -0.00082 -0.00114
Cu2 -0.00022 0.00052 0.00093
Cu3 -0.00003 -0.00197 -0.00054
Ag1 0.00061 0.00454 -0.00128
Ag2 -0.00178 0.00001 0.00114
In1 -0.00090 -0.00024 0.00068
In2 0.00048 0.00013 -0.00007
Sn1 0.00146 0.00057 0.00002
Sn2 -0.00083 0.00035 -0.00064
Sn3 0.00105 -0.00069 -0.00089
Sn4 -0.00113 0.00032 0.00053

Li1 moved by 0.01500 -0.00001 -0.00001
Li1 -0.07693 -0.00883 0.00192
Li2 -0.00305 -0.00121 0.00034
Li3 0.00028 -0.00085 -0.00051
O1 0.01186 -0.00445 0.01140
O2 0.01860 -0.00046 0.00126
O3 0.00027 0.00072 0.00195
O4 -0.00019 -0.00184 -0.00018
O5 -0.00526 -0.00682 -0.00226
O6 -0.00095 -0.00172 0.00368
O7 0.00039 0.00416 0.00008
O8 -0.00027 0.00124 0.00057
O9 0.01380 0.00858 -0.01597
O10 -0.00084 -0.00243 -0.00064
O11 0.00088 -0.00128 0.00094
O12 0.00116 0.00176 -0.00247
Na1 -0.00004 0.00025 -0.00033
Na2 -0.00001 -0.00001 0.00026
S1 -0.00107 -0.00185 -0.00001
S2 0.00329 0.00299 -0.00201
Cu1 -0.00050 -0.00065 -0.00168
Cu2 -0.00038 0.00061 0.00121
Cu3 0.00000 -0.00488 -0.00073
Ag1 0.00061 0.00529 -0.00122
Ag2 -0.00179 -0.00231 0.00038
In1 0.00658 0.01160 0.00439
In2 0.00113 0.00044 -0.00008
Sn1 0.02169 -0.00063 0.00009
Sn2 -0.00535 0.00272 -0.00041
Sn3 -0.00386 0.00113 -0.00006
Sn4 0.02020 -0.00123 0.00013

Li1 moved by -0.01500 0.00001 0.00001
Li1 0.07982 0.01065 -0.00139
Li2 0.00233 0.00020 0.00094
Li3 -0.00097 -0.00082 -0.00035
O1 -0.00956 0.00362 -0.01137
O2 -0.02304 -0.00028 0.00154
O3 -0.00037 0.00191 -0.00076
O4 0.00154 0.00002 0.00176
O5 0.00645 -0.00122 -0.00009
O6 -0.00142 -0.00331 -0.00326
O7 -0.00035 0.00165 0.00345
O8 -0.00091 0.00177 -0.00018
O9 -0.01539 -0.00611 0.01583
O10 0.00125 0.00099 -0.00116
O11 0.00032 -0.00127 0.00078
O12 -0.00021 -0.00281 0.00027
Na1 -0.00049 0.00003 -0.00070
Na2 0.00141 0.00047 0.00031
S1 -0.00161 -0.00137 0.00143
S2 0.00244 0.00253 -0.00249
Cu1 -0.00006 -0.00099 -0.00060
Cu2 -0.00005 0.00042 0.00064
Cu3 -0.00007 0.00098 -0.00034
Ag1 0.00061 0.00379 -0.00134
Ag2 -0.00178 0.00235 0.00191
In1 -0.00842 -0.01234 -0.00309
In2 -0.00018 -0.00019 -0.00007
Sn1 -0.01880 0.00181 0.00028
Sn2 0.00376 -0.00206 -0.00094
Sn3 0.00603 -0.00257 -0.00169
Sn4 -0.02250 0.00216 0.00071

Li1 moved by -0.00048 0.01499 0.00000
Li1 -0.00762 -0.03695 0.02751
Li2 -0.00088 0.01167 0.00801
Li3 -0.00035 -0.00108 -0.00168
O1 -0.00285 0.00903 -0.00981
O2 -0.00036 0.00861 -0.00084
O3 0.00062 0.00337 0.00175
O4 0.00118 0.00014 0.00068
O5 -0.00656 -0.00807 -0.00415
O6 0.00023 -0.00096 -0.00564
O7 0.00031 0.00287 0.00408
O8 -0.00060 0.00081 0.00289
O9 0.00519 0.01107 -0.01234
O10 0.00048 -0.00482 0.00021
O11 0.00065 -0.00296 0.00051
O12 0.00293 -0.01081 0.00155
Na1 -0.00032 0.00152 0.00023
Na2 0.00057 -0.00119 -0.00041
S1 -0.00162 -0.00089 0.00012
S2 0.00248 0.00165 -0.00150
Cu1 0.00049 0.00336 -0.00121
Cu2 -0.00075 -0.00022 0.00031
Cu3 -0.00051 0.00058 -0.00218
Ag1 -0.00029 0.00742 -0.00081
Ag2 -0.00250 0.00158 0.00277
In1 0.00720 0.00293 0.00336
In2 0.00034 0.00280 0.00074
Sn1 -0.00044 -0.00883 0.00486
Sn2 0.00067 -0.00382 -0.00164
Sn3 0.00173 0.00787 -0.01209
Sn4 0.00066 0.00330 -0.00525

Li1 moved by 0.00048 -0.01499 0.00000
Li1 0.00685 0.03919 -0.02662
Li2 0.00013 -0.01240 -0.00651
Li3 -0.00034 -0.00058 0.00083
O1 0.00518 -0.00961 0.00944
O2 -0.00043 -0.00932 0.00358
O3 -0.00073 -0.00077 -0.00053
O4 0.00017 -0.00196 0.00091
O5 0.00759 0.00013 0.00179
O6 -0.00254 -0.00400 0.00605
O7 -0.00026 0.00299 -0.00058
O8 -0.00058 0.00220 -0.00250
O9 -0.00662 -0.00902 0.01250
O10 -0.00007 0.00340 -0.00201
O11 0.00056 0.00041 0.00124
O12 -0.00184 0.00964 -0.00364
Na1 -0.00021 -0.00124 -0.00126
Na2 0.00083 0.00167 0.00099
S1 -0.00105 -0.00235 0.00130
S2 0.00325 0.00385 -0.00301
Cu1 -0.00104 -0.00497 -0.00105
Cu2 0.00032 0.00128 0.00156
Cu3 0.00049 -0.00456 0.00121
Ag1 0.00152 0.00165 -0.00175
Ag2 -0.00101 -0.00171 -0.00058
In1 -0.00921 -0.00341 -0.00204
In2 0.00061 -0.00257 -0.00092
Sn1 0.00333 0.00982 -0.00495
Sn2 -0.00228 0.00446 0.00024
Sn3 0.00045 -0.00932 0.01011
Sn4 -0.00300 -0.00289 0.00621

Li1 moved by -0.00006 -0.00527 0.01404
Li1 0.00310 0.03955 -0.09058
Li2 -0.00026 0.00220 -0.00229
Li3 -0.00031 -0.00145 0.00189
O1 0.01136 -0.01089 0.03166
O2 -0.00077 -0.00522 0.01399
O3 -0.00028 0.00337 -0.00198
O4 0.00010 -0.00300 -0.00366
O5 0.00046 -0.00622 0.00544
O6 0.00252 -0.00526 -0.00262
O7 -0.00019 0.00499 -0.00164
O8 -0.00044 0.00373 -0.00624
O9 -0.01493 -0.01470 0.03600
O10 0.00128 0.00458 -0.00209
O11 0.00071 -0.00006 -0.00201
O12 -0.00212 0.00473 0.00121
Na1 -0.00049 0.00068 -0.00050
Na2 0.00080 0.00156 0.00381
S1 -0.00083 -0.00246 0.00139
S2 0.00286 0.00276 -0.00133
Cu1 -0.00026 -0.00194 -0.00224
Cu2 -0.00063 -0.00056 0.00037
Cu3 0.00121 -0.00864 -0.00082
Ag1 0.00072 0.00405 -0.00219
Ag2 -0.00159 0.00162 0.00169
In1 -0.00251 0.00044 -0.00270
In2 0.00040 -0.00094 0.00348
Sn1 0.00508 0.00716 0.00024
Sn2 -0.00192 0.00023 0.01650
Sn3 0.00207 -0.01444 0.01097
Sn4 -0.00508 -0.00584 -0.00570

Li1 moved by 0.00006 0.00527 -0.01404
Li1 -0.00737 -0.03839 0.09107
Li2 -0.00048 -0.00319 0.00355
Li3 -0.00038 -0.00022 -0.00276
O1 -0.00757 0.00930 -0.02935
O2 -0.00007 0.00453 -0.01124
O3 0.00019 -0.00073 0.00318
O4 0.00124 0.00115 0.00522
O5 0.00073 -0.00171 -0.00776
O6 -0.00480 0.00020 0.00307
O7 0.00027 0.00079 0.00517
O8 -0.00075 -0.00073 0.00664
O9 0.01522 0.01838 -0.03835
O10 -0.00089 -0.00605 0.00028
O11 0.00050 -0.00251 0.00373
O12 0.00314 -0.00580 -0.00346
Na1 -0.00004 -0.00039 -0.00054
Na2 0.00060 -0.00112 -0.00332
S1 -0.00185 -0.00077 0.00002
S2 0.00287 0.00274 -0.00315
Cu1 -0.00030 0.00032 -0.00004
Cu2 0.00019 0.00158 0.00148
Cu3 -0.00125 0.00464 -0.00024
Ag1 0.00051 0.00502 -0.00036
Ag2 -0.00196 -0.00159 0.00061
In1 0.00078 -0.00082 0.00408
In2 0.00054 0.00120 -0.00361
Sn1 -0.00218 -0.00597 -0.00031
Sn2 0.00031 0.00046 -0.01760
Sn3 0.00009 0.01325 -0.01289
Sn4 0.00278 0.00645 0.00689

Li2 moved by 0.01500 -0.00001 -0.00001
Li1 -0.00292 0.00038 0.00011
Li2 -0.06550 -0.00794 0.01435
Li3 -0.00022 -0.00086 -0.00053
O1 0.00295 0.00191 -0.00184
O2 -0.00393 0.00068 0.00099
O3 -0.00127 -0.00175 0.00057
O4 -0.00007 0.00086 -0.00172
O5 0.01488 -0.00629 -0.00226
O6 0.01469 0.00724 -0.01278
O7 -0.00066 0.00172 0.00093
O8 -0.00022 0.00174 0.00039
O9 0.00094 0.00150 0.00288
O10 0.00062 -0.00139 0.00051
O11 0.00046 -0.00105 0.00160
O12 0.00647 -0.00135 0.00019
Na1 0.00707 0.00048 -0.00009
Na2 0.00067 0.00025 0.00009
S1 -0.00153 -0.00177 0.00060
S2 0.00624 0.00265 -0.00209
Cu1 -0.00027 -0.00736 0.00076
Cu2 -0.00024 0.00086 0.00098
Cu3 -0.00005 -0.00269 -0.00025
Ag1 0.00381 0.01037 -0.00406
Ag2 -0.00186 0.00006 0.00104
In1 -0.00046 0.00045 0.00067
In2 0.00238 0.00018 -0.00012
Sn1 0.01728 -0.00284 0.00327
Sn2 -0.00652 0.00202 -0.00059
Sn3 -0.00304 0.00151 -0.00017
Sn4 0.01038 0.00049 -0.00341

Li2 moved by -0.01500 0.00001 0.00001
Li1 0.00245 0.00159 0.00035
Li2 0.06263 0.00821 -0.01299
Li3 -0.00046 -0.00080 -0.00034
O1 -0.00065 -0.00253 0.00129
O2 0.00295 -0.00136 0.00176
O3 0.00115 0.00436 0.00064
O4 0.00139 -0.00268 0.00325
O5 -0.01115 -0.00220 -0.00058
O6 -0.01743 -0.01296 0.01407
O7 0.00069 0.00408 0.00257
O8 -0.00095 0.00127 0.00001
O9 -0.00256 0.00059 -0.00228
O10 -0.00023 -0.00007 -0.00231
O11 0.00076 -0.00150 0.00013
O12 -0.00565 0.00037 -0.00280
Na1 -0.00759 -0.00013 -0.00081
Na2 0.00072 0.00021 0.00045
S1 -0.00115 -0.00147 0.00081
S2 -0.00049 0.00280 -0.00244
Cu1 -0.00023 0.00570 -0.00303
Cu2 -0.00019 0.00017 0.00087
Cu3 -0.00002 -0.00125 -0.00082
Ag1 -0.00256 -0.00119 0.00146
Ag2 -0.00170 -0.00005 0.00124
In1 -0.00132 -0.00094 0.00069
In2 -0.00141 0.00007 -0.00003
Sn1 -0.01428 0.00375 -0.00311
Sn2 0.00482 -0.00127 -0.00074
Sn3 0.00510 -0.00287 -0.00158
Sn4 -0.01257 0.00013 0.00429

Li2 moved by -0.00048 0.01499 0.00000
Li1 -0.00082 0.01288 0.00751
Li2 -0.00605 -0.06850 0.01843
Li3 -0.00042 0.00025 -0.00015
O1 0.00384 -0.00852 0.00058
O2 -0.00277 -0.00548 -0.00182
O3 -0.00022 -0.00436 0.00087
O4 0.00106 -0.00100 0.00476
O5 -0.00160 0.00583 -0.00349
O6 0.00763 0.01156 -0.01062
O7 0.00023 0.00343 0.00204
O8 -0.00060 -0.00006 0.00023
O9 -0.00046 0.00084 -0.00346
O10 0.00045 0.00068 -0.00036
O11 0.00053 -0.00149 0.00373
O12 0.00067 0.00902 -0.00267
Na1 -0.00009 -0.00279 0.00059
Na2 0.00081 0.00109 0.00151
S1 -0.00129 -0.00115 0.00205
S2 0.00257 0.01033 0.00245
Cu1 -0.00508 0.00963 -0.00883
Cu2 -0.00115 0.00290 0.00135
Cu3 0.00030 0.00150 -0.00051
Ag1 0.00477 0.00569 -0.00416
Ag2 -0.00151 -0.00017 0.00059
In1 -0.00129 0.00465 0.00057
In2 0.00052 -0.00174 -0.00393
Sn1 0.00217 0.00919 -0.00176
Sn2 -0.00085 0.01103 -0.01126
Sn3 0.00213 -0.00253 -0.00082
Sn4 -0.00338 -0.00268 0.00663

Li2 moved by 0.00048 -0.01499 0.00000
Li1 0.00039 -0.01120 -0.00727
Li2 0.00610 0.06667 -0.01807
Li3 -0.00026 -0.00191 -0.00071
O1 -0.00164 0.00799 -0.00120
O2 0.00190 0.00477 0.00459
O3 0.00010 0.00695 0.00032
O4 0.00026 -0.00088 -0.00319
O5 0.00283 -0.01379 0.00113
O6 -0.01057 -0.01692 0.01185
O7 -0.00021 0.00237 0.00146
O8 -0.00057 0.00306 0.00016
O9 -0.00122 0.00120 0.00408
O10 -0.00006 -0.00212 -0.00147
O11 0.00068 -0.00106 -0.00199
O12 0.00034 -0.01001 0.00047
Na1 -0.00045 0.00302 -0.00165
Na2 0.00058 -0.00063 -0.00096
S1 -0.00138 -0.00208 -0.00062
S2 0.00308 -0.00404 -0.00654
Cu1 0.00431 -0.01092 0.00627
Cu2 0.00072 -0.00185 0.00051
Cu3 -0.00036 -0.00545 -0.00059
Ag1 -0.00346 0.00338 0.00156
Ag2 -0.00204 0.00019 0.00169
In1 -0.00051 -0.00512 0.00077
In2 0.00044 0.00196 0.00377
Sn1 0.00085 -0.00790 0.00188
Sn2 -0.00088 -0.01032 0.01018
Sn3 -0.00005 0.00121 -0.00090
Sn4 0.00115 0.00345 -0.00549

Li2 moved by -0.00006 -0.00527 0.01404
Li1 -0.00025 0.00356 -0.00272
Li2 0.01686 0.04151 -0.05798
Li3 -0.00022 -0.00146 0.00073
O1 -0.00136 0.00288 0.00221
O2 -0.00071 -0.00105 0.00540
O3 0.00091 0.00716 -0.00001
O4 -0.00060 0.00156 -0.00429
O5 -0.00044 -0.00885 0.01233
O6 -0.01676 -0.02060 0.02740
O7 -0.00022 0.00119 -0.00183
O8 -0.00040 0.00294 -0.00261
O9 0.00131 -0.00085 -0.00128
O10 0.00001 0.00138 -0.00379
O11 0.00058 0.00054 -0.00507
O12 0.00000 -0.00319 0.00674
Na1 0.00042 0.00334 0.00013
Na2 0.00065 0.00063 0.00092
S1 -0.00133 -0.00223 -0.00059
S2 0.00301 0.00282 0.00287
Cu1 0.00246 -0.01286 -0.00060
Cu2 -0.00071 -0.00065 -0.00025
Cu3 0.00035 -0.00333 -0.00161
Ag1 -0.00184 0.00072 -0.00161
Ag2 -0.00192 0.00003 0.00163
In1 -0.00049 -0.00152 0.00139
In2 0.00076 -0.00070 0.00656
Sn1 -0.00133 -0.00447 -0.00854
Sn2 0.00005 -0.01387 0.01045
Sn3 -0.00124 -0.00089 0.01282
Sn4 0.00252 0.00631 0.00124

Li2 moved by 0.00006 0.00527 -0.01404
Li1 -0.00021 -0.00158 0.00321
Li2 -0.01488 -0.04129 0.05920
Li3 -0.00046 -0.00021 -0.00160
O1 0.00362 -0.00352 -0.00272
O2 -0.00023 0.00031 -0.00267
O3 -0.00103 -0.00453 0.00122
O4 0.00186 -0.00335 0.00582
O5 0.00156 0.00088 -0.01469
O6 0.01271 0.01401 -0.02530
O7 0.00025 0.00462 0.00533
O8 -0.00077 0.00008 0.00300
O9 -0.00299 0.00295 0.00186
O10 0.00037 -0.00283 0.00197
O11 0.00063 -0.00309 0.00678
O12 0.00029 0.00244 -0.01040
Na1 -0.00094 -0.00304 -0.00121
Na2 0.00074 -0.00017 -0.00037
S1 -0.00135 -0.00101 0.00199
S2 0.00270 0.00265 -0.00743
Cu1 -0.00311 0.01144 -0.00168
Cu2 0.00029 0.00168 0.00212
Cu3 -0.00042 -0.00061 0.00053
Ag1 0.00311 0.00838 -0.00090
Ag2 -0.00164 -0.00002 0.00065
In1 -0.00131 0.00105 -0.00002
In2 0.00021 0.00096 -0.00668
Sn1 0.00430 0.00567 0.00848
Sn2 -0.00177 0.01435 -0.01164
Sn3 0.00330 -0.00050 -0.01472
Sn4 -0.00476 -0.00569 -0.00010

Li3 moved by 0.01500 -0.00001 -0.00001
Li1 0.00039 0.00096 0.00026
Li2 -0.00025 -0.00054 0.00076
Li3 -0.08905 0.00643 -0.00125
O1 0.00200 0.00025 -0.00245
O2 -0.00015 0.00027 0.00114
O3 0.01140 0.00529 -0.00848
O4 0.00261 0.00143 -0.00085
O5 0.00096 -0.00378 -0.00116
O6 -0.00198 -0.00423 -0.00004
O7 0.01616 0.00008 0.01666
O8 0.03532 -0.00574 -0.00216
O9 -0.00059 0.00064 0.00360
O10 0.00232 -0.00014 0.00176
O11 -0.00412 -0.00024 0.00185
O12 -0.00082 -0.00235 -0.00284
Na1 -0.00048 -0.00005 -0.00040
Na2 0.00847 0.00056 0.00023
S1 -0.00117 -0.00164 0.00119
S2 0.00126 0.00282 -0.00253
Cu1 -0.00017 -0.00060 -0.00095
Cu2 0.00049 -0.00220 -0.00230
Cu3 0.00014 -0.00146 0.00024
Ag1 0.00051 0.00439 -0.00163
Ag2 -0.00177 0.00011 0.00111
In1 -0.00117 -0.00073 -0.00012
In2 -0.00195 -0.00006 -0.00060
Sn1 -0.00337 0.00301 0.00088
Sn2 0.01562 -0.00268 0.00302
Sn3 0.01664 -0.00140 -0.00659
Sn4 -0.00719 0.00160 0.00168

Li3 moved by -0.01500 0.00001 0.00001
Li1 -0.00085 0.00093 0.00017
Li2 -0.00049 -0.00038 0.00056
Li3 0.09209 -0.00960 -0.00052
O1 0.00028 -0.00090 0.00194
O2 -0.00081 -0.00096 0.00161
O3 -0.01126 -0.00231 0.00903
O4 -0.00131 -0.00330 0.00243
O5 0.00020 -0.00419 -0.00117
O6 -0.00033 -0.00076 0.00049
O7 -0.01566 0.00565 -0.01206
O8 -0.04082 0.00990 0.00293
O9 -0.00107 0.00145 -0.00306
O10 -0.00196 -0.00134 -0.00360
O11 0.00535 -0.00233 -0.00013
O12 0.00183 0.00133 0.00066
Na1 -0.00004 0.00034 -0.00063
Na2 -0.00708 -0.00022 0.00039
S1 -0.00150 -0.00160 0.00023
S2 0.00448 0.00271 -0.00193
Cu1 -0.00040 -0.00104 -0.00134
Cu2 -0.00095 0.00325 0.00416
Cu3 -0.00021 -0.00247 -0.00134
Ag1 0.00072 0.00468 -0.00093
Ag2 -0.00178 -0.00010 0.00117
In1 -0.00062 0.00024 0.00148
In2 0.00290 0.00026 0.00044
Sn1 0.00634 -0.00191 -0.00079
Sn2 -0.01734 0.00357 -0.00445
Sn3 -0.01461 0.00010 0.00501
Sn4 0.00499 -0.00097 -0.00070

Li3 moved by -0.00048 0.01499 0.00000
Li1 -0.00026 0.00070 -0.00054
Li2 -0.00040 0.00062 0.00039
Li3 0.01052 -0.03613 0.00948
O1 0.00114 0.00076 0.00262
O2 -0.00058 0.00052 0.00311
O3 0.00350 0.01182 -0.00356
O4 0.00191 -0.00554 0.00212
O5 0.00072 -0.00506 -0.00008
O6 -0.00113 -0.00409 0.00151
O7 -0.00212 0.01046 -0.00301
O8 -0.00946 0.01095 -0.00159
O9 -0.00127 0.00281 0.00099
O10 0.00033 -0.00200 -0.00454
O11 -0.00087 -0.00356 -0.00166
O12 0.00053 -0.00032 -0.00119
Na1 -0.00029 0.00273 0.00025
Na2 0.00103 0.00149 -0.00194
S1 -0.00089 -0.00543 0.00169
S2 0.00312 0.00203 -0.00372
Cu1 -0.00027 -0.00031 -0.00035
Cu2 -0.00166 -0.00198 0.00119
Cu3 -0.00010 -0.00332 -0.00130
Ag1 0.00033 0.00555 -0.00012
Ag2 -0.00153 0.00049 0.00090
In1 -0.00092 -0.00174 -0.00015
In2 0.00027 0.01568 0.00729
Sn1 0.00215 0.00499 -0.00992
Sn2 -0.00229 0.00463 -0.00575
Sn3 -0.00105 -0.00412 0.00673
Sn4 -0.00039 -0.00259 0.00121

Li3 moved by 0.00048 -0.01499 0.00000
Li1 -0.00019 0.00120 0.00097
Li2 -0.00034 -0.00155 0.00092
Li3 -0.01121 0.03441 -0.00975
O1 0.00114 -0.00138 -0.00318
O2 -0.00036 -0.00123 -0.00036
O3 -0.00343 -0.00913 0.00439
O4 -0.00051 0.00364 -0.00047
O5 0.00043 -0.00289 -0.00222
O6 -0.00118 -0.00088 -0.00104
O7 0.00203 -0.00454 0.00640
O8 0.00822 -0.00804 0.00197
O9 -0.00038 -0.00075 -0.00036
O10 0.00008 0.00060 0.00267
O11 0.00198 0.00106 0.00337
O12 0.00048 -0.00068 -0.00097
Na1 -0.00023 -0.00246 -0.00131
Na2 0.00036 -0.00098 0.00252
S1 -0.00179 0.00226 -0.00033
S2 0.00261 0.00348 -0.00076
Cu1 -0.00029 -0.00134 -0.00194
Cu2 0.00122 0.00308 0.00071
Cu3 0.00004 -0.00060 0.00024
Ag1 0.00090 0.00352 -0.00244
Ag2 -0.00203 -0.00048 0.00140
In1 -0.00087 0.00128 0.00155
In2 0.00071 -0.01525 -0.00731
Sn1 0.00085 -0.00391 0.00983
Sn2 0.00054 -0.00414 0.00442
Sn3 0.00310 0.00255 -0.00861
Sn4 -0.00182 0.00317 -0.00029

Li3 moved by -0.00006 -0.00527 0.01404
Li1 -0.00030 -0.00015 0.00236
Li2 -0.00045 -0.00058 0.00202
Li3 -0.00498 0.01993 -0.07612
O1 0.00110 0.00074 -0.00276
O2 -0.00056 0.00240 -0.00401
O3 -0.00799 -0.00872 0.02122
O4 -0.00094 0.00211 0.00296
O5 0.00052 -0.00341 -0.00429
O6 -0.00092 0.00102 -0.00079
O7 0.01365 -0.00345 0.03077
O8 -0.00077 -0.00347 0.01358
O9 0.00016 0.00127 -0.00446
O10 0.00196 -0.00442 -0.00224
O11 0.00042 -0.00304 0.00465
O12 -0.00005 -0.00458 -0.00616
Na1 -0.00018 -0.00022 -0.00089
Na2 0.00036 -0.00267 -0.00109
S1 -0.00183 0.00043 -0.00080
S2 0.00297 0.00203 -0.00291
Cu1 -0.00034 0.00019 -0.00029
Cu2 -0.00205 0.00571 0.00657
Cu3 0.00001 -0.00052 0.00038
Ag1 0.00048 0.00533 -0.00022
Ag2 -0.00208 -0.00004 0.00176
In1 -0.00034 -0.00150 0.00284
In2 0.00042 0.00016 -0.00557
Sn1 0.00284 -0.01025 0.01134
Sn2 -0.00336 -0.00574 -0.00673
Sn3 0.00382 0.00858 -0.00125
Sn4 -0.00149 0.00289 0.02017

Li3 moved by 0.00006 0.00527 -0.01404
Li1 -0.00016 0.00204 -0.00193
Li2 -0.00029 -0.00034 -0.00069
Li3 0.00072 -0.02265 0.07511
O1 0.00121 -0.00140 0.00222
O2 -0.00039 -0.00308 0.00674
O3 0.00932 0.01241 -0.02202
O4 0.00231 -0.00396 -0.00142
O5 0.00064 -0.00458 0.00195
O6 -0.00140 -0.00602 0.00124
O7 -0.01193 0.00921 -0.02504
O8 -0.00014 0.00645 -0.01321
O9 -0.00175 0.00079 0.00500
O10 -0.00154 0.00294 0.00045
O11 0.00077 0.00053 -0.00290
O12 0.00106 0.00356 0.00397
Na1 -0.00035 0.00052 -0.00014
Na2 0.00102 0.00315 0.00159
S1 -0.00086 -0.00364 0.00221
S2 0.00277 0.00348 -0.00161
Cu1 -0.00022 -0.00184 -0.00198
Cu2 0.00166 -0.00471 -0.00478
Cu3 -0.00008 -0.00343 -0.00147
Ag1 0.00075 0.00375 -0.00234
Ag2 -0.00148 0.00004 0.00052
In1 -0.00146 0.00100 -0.00147
In2 0.00055 0.00000 0.00540
Sn1 0.00016 0.01152 -0.01140
Sn2 0.00165 0.00639 0.00556
Sn3 -0.00177 -0.00991 -0.00066
Sn4 -0.00068 -0.00217 -0.01888

O1 moved by 0.01500 -0.00001 -0.00001
Li1 0.01048 -0.00267 0.00875
Li2 0.00142 0.00234 -0.00095
Li3 0.00054 -0.00080 -0.00049
O1 -0.21481 -0.04532 0.00865
O2 0.01542 -0.00107 -0.00433
O3 0.03650 0.00109 0.00431
O4 -0.00209 0.00615 0.01266
O5 0.00017 0.00567 -0.00497
O6 0.01582 -0.01428 -0.00408
O7 0.00030 0.00355 0.00082
O8 -0.00120 0.00277 -0.00490
O9 -0.00213 0.00089 -0.00064
O10 -0.00045 -0.00148 -0.00290
O11 0.00180 -0.00171 -0.00185
O12 0.00162 0.00006 -0.00114
Na1 -0.00149 0.00040 -0.00073
Na2 0.00043 0.00001 0.00058
S1 -0.00034 -0.00096 0.00074
S2 0.00410 0.00423 -0.00244
Cu1 0.00005 -0.00005 -0.00111
Cu2 0.00277 0.00001 0.00042
Cu3 0.00185 -0.01243 -0.00077
Ag1 0.00190 0.00273 -0.00143
Ag2 -0.00138 -0.00009 0.00153
In1 -0.00031 0.00081 -0.00001
In2 -0.00259 0.00020 -0.00046
Sn1 0.10678 0.06066 0.01125
Sn2 0.02576 -0.00952 -0.02363
Sn3 0.00051 -0.00045 0.00238
Sn4 -0.00136 -0.00068 0.00476

O1 moved by -0.01500 0.00001 0.00001
Li1 -0.01094 0.00470 -0.00872
Li2 -0.00218 -0.00326 0.00226
Li3 -0.00119 -0.00085 -0.00040
O1 0.20842 0.03695 -0.01238
O2 -0.01619 0.00049 0.00659
O3 -0.03654 0.00125 -0.00257
O4 0.00319 -0.00802 -0.01111
O5 0.00086 -0.01354 0.00262
O6 -0.01829 0.00950 0.00460
O7 -0.00025 0.00228 0.00266
O8 0.00010 0.00024 0.00520
O9 0.00046 0.00122 0.00120
O10 0.00084 0.00004 0.00107
O11 -0.00057 -0.00086 0.00355
O12 -0.00061 -0.00108 -0.00107
Na1 0.00096 -0.00011 -0.00031
Na2 0.00095 0.00045 -0.00002
S1 -0.00233 -0.00228 0.00064
S2 0.00168 0.00133 -0.00206
Cu1 -0.00061 -0.00159 -0.00117
Cu2 -0.00319 0.00109 0.00149
Cu3 -0.00209 0.00916 -0.00018
Ag1 -0.00064 0.00635 -0.00113
Ag2 -0.00216 0.00011 0.00077
In1 -0.00148 -0.00116 0.00142
In2 0.00357 0.00004 0.00036
Sn1 -0.09448 -0.05342 -0.00977
Sn2 -0.02794 0.01074 0.02427
Sn3 0.00154 -0.00093 -0.00412
Sn4 -0.00082 0.00118 -0.00366

O1 moved by -0.00048 0.01499 0.00000
Li1 -0.00461 0.01017 -0.00747
Li2 0.00181 -0.00877 0.00107
Li3 0.00020 0.00025 0.00113
O1 -0.03504 -0.21078 -0.05292
O2 0.00141 -0.00529 -0.00327
O3 0.00014 -0.00765 -0.00135
O4 0.01068 0.01021 0.03090
O5 0.01013 0.02040 -0.01449
O6 -0.01643 0.00551 0.00740
O7 0.00021 0.00273 0.00062
O8 0.00039 -0.00166 -0.00623
O9 -0.00211 0.00109 -0.00422
O10 -0.00047 0.00233 0.00051
O11 0.00115 -0.00141 0.00509
O12 0.00233 0.00477 -0.00140
Na1 -0.00054 -0.00462 -0.00099
Na2 0.00077 0.00119 0.00122
S1 -0.00073 -0.00056 0.00492
S2 0.00501 0.01264 -0.00274
Cu1 -0.00051 -0.00205 -0.00232
Cu2 -0.00242 0.00472 0.00150
Cu3 -0.00938 0.07626 0.01225
Ag1 0.00257 0.00031 -0.00056
Ag2 -0.00114 0.00138 0.00242
In1 -0.00304 0.00759 0.00163
In2 -0.00271 -0.00254 -0.01123
Sn1 0.05455 0.05287 0.01056
Sn2 -0.00769 0.03183 0.01642
Sn3 0.00062 -0.00067 0.00080
Sn4 -0.00509 -0.00020 0.01080

O1 moved by 0.00048 -0.01499 0.00000
Li1 0.00413 -0.00844 0.00775
Li2 -0.00250 0.00777 0.00026
Li3 -0.00089 -0.00192 -0.00198
O1 0.03390 0.21867 0.05333
O2 -0.00233 0.00449 0.00601
O3 -0.00024 0.01028 0.00256
O4 -0.00918 -0.01195 -0.02881
O5 -0.00873 -0.02783 0.01190
O6 0.01380 -0.01046 -0.00685
O7 -0.00017 0.00308 0.00287
O8 -0.00155 0.00464 0.00658
O9 0.00044 0.00096 0.00480
O10 0.00085 -0.00381 -0.00237
O11 0.00009 -0.00119 -0.00341
O12 -0.00132 -0.00585 -0.00084
Na1 0.00001 0.00489 -0.00005
Na2 0.00062 -0.00075 -0.00066
S1 -0.00197 -0.00264 -0.00348
S2 0.00059 -0.00740 -0.00167
Cu1 -0.00008 0.00038 0.00003
Cu2 0.00198 -0.00370 0.00034
Cu3 0.01033 -0.08884 -0.01513
Ag1 -0.00129 0.00861 -0.00204
Ag2 -0.00241 -0.00137 -0.00016
In1 0.00127 -0.00812 -0.00037
In2 0.00365 0.00280 0.01110
Sn1 -0.04911 -0.05121 -0.01016
Sn2 0.00591 -0.03139 -0.01732
Sn3 0.00147 -0.00065 -0.00251
Sn4 0.00280 0.00096 -0.00969

O1 moved by -0.00006 -0.00527 0.01404
Li1 0.01108 -0.01049 0.02865
Li2 -0.00261 0.00318 0.00328
Li3 -0.00262 0.00144 -0.00248
O1 0.02886 0.02472 -0.16246
O2 -0.00640 0.00058 0.00743
O3 -0.00116 -0.00015 -0.00128
O4 0.01062 0.01686 0.01138
O5 -0.00648 -0.02088 0.00020
O6 -0.00254 0.00030 -0.00870
O7 -0.00151 0.00159 0.00665
O8 -0.00360 -0.00285 0.02418
O9 -0.00025 -0.00401 0.01105
O10 0.00086 -0.00134 0.00444
O11 -0.00168 0.00180 0.00669
O12 -0.00010 -0.00136 0.00104
Na1 0.00002 -0.00092 0.00094
Na2 0.00118 0.00177 -0.00088
S1 -0.00130 -0.00078 0.00313
S2 0.00045 -0.00262 -0.00279
Cu1 0.00052 -0.00162 0.00073
Cu2 0.00040 0.00357 0.00270
Cu3 0.00344 -0.01915 -0.00230
Ag1 -0.00085 0.00649 -0.00236
Ag2 -0.00135 0.00166 0.00301
In1 -0.00239 -0.00390 -0.00107
In2 -0.00078 -0.00211 -0.00816
Sn1 0.00119 -0.00647 0.03002
Sn2 -0.02797 0.00830 0.07435
Sn3 0.00397 -0.00006 -0.01636
Sn4 0.00108 0.00646 -0.01100

O1 moved by 0.00006 0.00527 -0.01404
Li1 -0.01306 0.01332 -0.03102
Li2 0.00188 -0.00412 -0.00199
Li3 0.00190 -0.00310 0.00162
O1 -0.02114 -0.02852 0.16028
O2 0.00558 -0.00125 -0.00467
O3 0.00091 0.00283 0.00240
O4 -0.00919 -0.01851 -0.00994
O5 0.00772 0.01307 -0.00242
O6 0.00028 -0.00534 0.00912
O7 0.00152 0.00423 -0.00314
O8 0.00238 0.00574 -0.02325
O9 -0.00140 0.00615 -0.01052
O10 -0.00043 -0.00005 -0.00623
O11 0.00288 -0.00433 -0.00502
O12 0.00109 0.00034 -0.00323
Na1 -0.00056 0.00122 -0.00197
Na2 0.00022 -0.00129 0.00145
S1 -0.00139 -0.00247 -0.00171
S2 0.00527 0.00812 -0.00170
Cu1 -0.00108 -0.00003 -0.00302
Cu2 -0.00087 -0.00252 -0.00085
Cu3 -0.00364 0.01578 0.00105
Ag1 0.00209 0.00258 -0.00021
Ag2 -0.00221 -0.00164 -0.00071
In1 0.00057 0.00348 0.00246
In2 0.00175 0.00233 0.00807
Sn1 0.00077 0.00701 -0.03014
Sn2 0.02340 -0.00564 -0.07119
Sn3 -0.00180 -0.00144 0.01452
Sn4 -0.00339 -0.00592 0.01203

O2 moved by 0.01500 -0.00001 -0.00001
Li1 0.02229 0.00165 0.00015
Li2 -0.00381 -0.00292 -0.00054
Li3 -0.00002 -0.00093 -0.00056
O1 0.01688 0.00204 -0.00556
O2 -0.12799 0.04835 0.02124
O3 -0.00061 0.00175 0.00224
O4 0.00106 -0.00130 -0.00131
O5 0.00911 -0.02449 -0.00727
O6 -0.00312 0.00069 0.00735
O7 -0.00083 0.00446 -0.00058
O8 -0.00037 0.00101 0.00057
O9 0.01640 -0.00398 0.00601
O10 0.00086 -0.00314 0.00081
O11 0.00098 -0.00230 0.00003
O12 -0.00068 0.00326 -0.00262
Na1 0.00044 0.00073 0.00046
Na2 0.00029 -0.00031 0.00034
S1 -0.00066 -0.00046 0.00025
S2 0.00364 0.00264 -0.00237
Cu1 0.00042 0.00091 -0.00327
Cu2 -0.00076 0.00016 0.00131
Cu3 0.00202 -0.00309 -0.00257
Ag1 0.00009 0.00683 -0.00189
Ag2 -0.00097 -0.00284 0.00042
In1 0.00536 0.00520 0.00315
In2 0.00199 0.00112 0.00088
Sn1 0.03439 -0.01167 -0.03113
Sn2 -0.00489 0.00329 -0.00005
Sn3 -0.00325 0.00278 0.00073
Sn4 0.03195 -0.02937 0.01381

O2 moved by -0.01500 0.00001 0.00001
Li1 -0.01943 0.00025 0.00022
Li2 0.00307 0.00196 0.00184
Li3 -0.00068 -0.00073 -0.00031
O1 -0.01472 -0.00273 0.00533
O2 0.12354 -0.05136 -0.01944
O3 0.00047 0.00090 -0.00105
O4 0.00030 -0.00054 0.00286
O5 -0.00796 0.01686 0.00506
O6 0.00073 -0.00567 -0.00692
O7 0.00081 0.00134 0.00412
O8 -0.00081 0.00200 -0.00019
O9 -0.01818 0.00627 -0.00568
O10 -0.00044 0.00168 -0.00261
O11 0.00023 -0.00027 0.00168
O12 0.00163 -0.00430 0.00044
Na1 -0.00097 -0.00044 -0.00149
Na2 0.00110 0.00077 0.00023
S1 -0.00202 -0.00276 0.00117
S2 0.00209 0.00288 -0.00214
Cu1 -0.00096 -0.00256 0.00100
Cu2 0.00034 0.00090 0.00052
Cu3 -0.00207 -0.00082 0.00151
Ag1 0.00113 0.00223 -0.00067
Ag2 -0.00257 0.00284 0.00185
In1 -0.00698 -0.00498 -0.00157
In2 -0.00105 -0.00087 -0.00101
Sn1 -0.03144 0.01310 0.03242
Sn2 0.00331 -0.00266 -0.00130
Sn3 0.00541 -0.00424 -0.00249
Sn4 -0.03408 0.03097 -0.01334

O2 moved by -0.00048 0.01499 0.00000
Li1 -0.00111 0.00987 -0.00166
Li2 0.00075 -0.00546 -0.00195
Li3 0.00026 0.00006 0.00284
O1 -0.00011 -0.00528 -0.00103
O2 0.05517 -0.23122 -0.00040
O3 -0.00100 -0.00306 -0.00640
O4 0.00123 -0.00060 0.00504
O5 -0.02289 0.02569 0.01309
O6 0.00390 -0.00282 0.01568
O7 0.00237 0.00527 -0.01011
O8 -0.00006 0.00202 -0.00362
O9 -0.00664 0.00005 -0.00581
O10 -0.00040 0.00977 -0.00257
O11 -0.00001 0.00180 0.00148
O12 0.00741 0.02739 -0.00382
Na1 -0.00048 -0.00385 -0.00287
Na2 0.00031 0.00330 0.00235
S1 -0.00156 -0.00004 0.00502
S2 0.00073 0.00731 -0.00446
Cu1 0.00205 -0.01277 -0.00216
Cu2 0.00163 0.00696 -0.00319
Cu3 0.00276 0.00153 -0.00135
Ag1 -0.00049 -0.00556 -0.00150
Ag2 -0.00263 0.00399 0.00189
In1 -0.00150 0.07623 0.01831
In2 0.00050 -0.00745 -0.00356
Sn1 -0.00671 0.03332 0.00883
Sn2 -0.00061 0.00864 -0.00016
Sn3 -0.00337 -0.00896 0.00693
Sn4 -0.02945 0.06389 -0.02483

O2 moved by 0.00048 -0.01499 0.00000
Li1 0.00039 -0.00801 0.00203
Li2 -0.00149 0.00456 0.00323
Li3 -0.00096 -0.00174 -0.00369
O1 0.00248 0.00470 0.00037
O2 -0.05222 0.23237 0.00946
O3 0.00087 0.00581 0.00758
O4 0.00012 -0.00131 -0.00356
O5 0.02341 -0.03320 -0.01496
O6 -0.00623 -0.00232 -0.01525
O7 -0.00229 0.00048 0.01350
O8 -0.00112 0.00097 0.00398
O9 0.00495 0.00188 0.00643
O10 0.00081 -0.01133 0.00074
O11 0.00124 -0.00439 0.00017
O12 -0.00620 -0.02803 0.00151
Na1 -0.00006 0.00417 0.00184
Na2 0.00108 -0.00287 -0.00181
S1 -0.00114 -0.00321 -0.00377
S2 0.00497 -0.00178 -0.00002
Cu1 -0.00259 0.01105 -0.00014
Cu2 -0.00206 -0.00600 0.00508
Cu3 -0.00286 -0.00556 0.00029
Ag1 0.00174 0.01463 -0.00106
Ag2 -0.00089 -0.00408 0.00036
In1 -0.00037 -0.08436 -0.01941
In2 0.00045 0.00777 0.00352
Sn1 0.00949 -0.03229 -0.00868
Sn2 -0.00100 -0.00792 -0.00093
Sn3 0.00547 0.00771 -0.00865
Sn4 0.02408 -0.05766 0.02188

O2 moved by -0.00006 -0.00527 0.01404
Li1 -0.00054 -0.00428 0.01269
Li2 -0.00108 -0.00168 0.00450
Li3 -0.00077 0.00048 -0.00634
O1 -0.00383 -0.00313 0.00441
O2 0.00436 0.07247 -0.18742
O3 0.00168 -0.00736 0.01803
O4 -0.00066 0.00198 0.00799
O5 0.00111 0.00038 -0.01565
O6 0.00387 0.00663 0.01094
O7 -0.00424 -0.01008 0.02367
O8 -0.00133 -0.00153 0.00903
O9 0.00605 -0.00495 0.00466
O10 0.00127 -0.00877 0.00008
O11 0.00015 -0.00439 0.00749
O12 -0.00244 -0.01537 -0.00581
Na1 0.00064 -0.00065 -0.00099
Na2 0.00168 -0.00204 -0.00286
S1 -0.00208 0.00335 0.00135
S2 0.00354 0.00245 -0.00379
Cu1 -0.00117 0.00241 0.00175
Cu2 -0.00013 0.00043 0.00619
Cu3 -0.00213 0.00053 0.00147
Ag1 0.00120 0.00660 0.00030
Ag2 -0.00249 0.00054 0.00213
In1 0.00042 -0.01446 0.00823
In2 0.00083 0.00102 -0.00498
Sn1 -0.02266 0.00261 0.07882
Sn2 -0.00759 0.00129 -0.01819
Sn3 0.00822 0.01421 -0.00912
Sn4 0.01820 -0.03865 0.05144

O2 moved by 0.00006 0.00527 -0.01404
Li1 -0.00019 0.00618 -0.01227
Li2 0.00032 0.00075 -0.00316
Li3 0.00011 -0.00213 0.00549
O1 0.00595 0.00245 -0.00493
O2 0.00048 -0.08090 0.18677
O3 -0.00173 0.00978 -0.01632
O4 0.00202 -0.00382 -0.00646
O5 0.00011 -0.00844 0.01329
O6 -0.00606 -0.01142 -0.01042
O7 0.00439 0.01617 -0.02071
O8 0.00019 0.00453 -0.00864
O9 -0.00783 0.00704 -0.00407
O10 -0.00087 0.00732 -0.00185
O11 0.00107 0.00189 -0.00573
O12 0.00352 0.01452 0.00372
Na1 -0.00116 0.00093 -0.00002
Na2 -0.00030 0.00253 0.00344
S1 -0.00062 -0.00661 0.00004
S2 0.00220 0.00308 -0.00075
Cu1 0.00063 -0.00414 -0.00400
Cu2 -0.00028 0.00069 -0.00431
Cu3 0.00206 -0.00442 -0.00255
Ag1 0.00002 0.00246 -0.00288
Ag2 -0.00107 -0.00048 0.00016
In1 -0.00226 0.01456 -0.00681
In2 0.00012 -0.00082 0.00479
Sn1 0.02263 0.00049 -0.07310
Sn2 0.00586 -0.00071 0.01686
Sn3 -0.00619 -0.01572 0.00725
Sn4 -0.02303 0.04427 -0.05280

O3 moved by 0.01500 -0.00001 -0.00001
Li1 0.00011 0.00163 0.00023
Li2 -0.00157 -0.00066 0.00160
Li3 0.01088 0.00285 -0.00790
O1 0.03765 0.00116 -0.00098
O2 -0.00099 -0.00131 0.00285
O3 -0.17009 -0.00644 -0.02833
O4 0.01098 -0.00922 -0.00360
O5 0.00082 -0.00504 -0.00082
O6 -0.00746 0.01145 -0.00497
O7 -0.00152 0.00217 0.00268
O8 0.01895 -0.00049 0.00930
O9 -0.00084 0.00006 0.00203
O10 0.00104 0.00124 0.00096
O11 -0.00127 0.00194 0.00591
O12 0.00026 -0.00015 -0.00086
Na1 0.00060 0.00019 -0.00122
Na2 0.00087 0.00181 -0.00047
S1 -0.00157 -0.00213 0.00145
S2 0.00720 -0.00096 -0.00314
Cu1 0.00016 -0.00191 -0.00098
Cu2 0.00372 -0.00490 -0.00577
Cu3 0.00303 -0.00265 0.00058
Ag1 0.00137 0.00425 -0.00047
Ag2 -0.00217 -0.00026 0.00050
In1 -0.00102 0.00060 0.00231
In2 0.00392 -0.00031 0.00297
Sn1 0.03246 -0.02453 0.01742
Sn2 0.05373 0.03147 0.01632
Sn3 0.00259 -0.00104 -0.00691
Sn4 -0.00177 0.00120 -0.00068

O3 moved by -0.01500 0.00001 0.00001
Li1 -0.00054 0.00026 0.00022
Li2 0.00085 -0.00027 -0.00031
Li3 -0.01178 -0.00479 0.00760
O1 -0.03538 -0.00158 -0.00009
O2 0.00009 0.00059 -0.00006
O3 0.16489 0.00301 0.02781
O4 -0.00969 0.00753 0.00522
O5 0.00037 -0.00293 -0.00149
O6 0.00490 -0.01646 0.00540
O7 0.00154 0.00365 0.00084
O8 -0.01993 0.00340 -0.00841
O9 -0.00081 0.00201 -0.00141
O10 -0.00062 -0.00267 -0.00274
O11 0.00241 -0.00443 -0.00414
O12 0.00073 -0.00088 -0.00132
Na1 -0.00114 0.00009 0.00019
Na2 0.00053 -0.00132 0.00102
S1 -0.00111 -0.00110 -0.00002
S2 -0.00150 0.00644 -0.00135
Cu1 -0.00069 0.00027 -0.00132
Cu2 -0.00428 0.00637 0.00795
Cu3 -0.00304 -0.00120 -0.00161
Ag1 -0.00015 0.00481 -0.00209
Ag2 -0.00139 0.00026 0.00177
In1 -0.00079 -0.00106 -0.00098
In2 -0.00300 0.00054 -0.00312
Sn1 -0.02985 0.02715 -0.01847
Sn2 -0.04962 -0.02675 -0.01574
Sn3 -0.00041 -0.00039 0.00499
Sn4 -0.00053 -0.00054 0.00170

O3 moved by -0.00048 0.01499 0.00000
Li1 -0.00083 0.00299 0.00317
Li2 -0.00339 -0.00621 0.00471
Li3 0.00301 0.00962 -0.00734
O1 -0.00018 -0.00941 -0.00520
O2 -0.00003 -0.00476 -0.00949
O3 0.00081 -0.24558 0.02337
O4 -0.00901 0.00833 0.00890
O5 -0.00202 0.00333 -0.00757
O6 0.01373 0.04032 -0.01170
O7 -0.00024 0.00143 -0.00278
O8 -0.00253 -0.00562 -0.00087
O9 -0.00171 0.00062 -0.00112
O10 0.00094 0.00027 0.00257
O11 0.00329 -0.00068 0.01370
O12 -0.00002 0.00322 -0.00020
Na1 0.00144 -0.00573 -0.00045
Na2 0.00159 0.00014 0.00183
S1 -0.00128 -0.00043 0.00542
S2 -0.00504 0.01586 0.00200
Cu1 0.00117 -0.00175 -0.00433
Cu2 -0.00341 0.04574 0.02839
Cu3 0.00104 0.00231 0.00229
Ag1 0.00028 0.00183 -0.00193
Ag2 -0.00189 -0.00099 -0.00076
In1 -0.00194 0.00851 -0.00061
In2 0.00230 -0.00556 -0.01362
Sn1 -0.02304 0.08343 -0.03134
Sn2 0.02829 0.05634 0.00036
Sn3 0.00013 0.00477 -0.00343
Sn4 -0.00141 -0.00231 0.00605

O3 moved by 0.00048 -0.01499 0.00000
Li1 0.00037 -0.00107 -0.00275
Li2 0.00264 0.00528 -0.00337
Li3 -0.00386 -0.01134 0.00671
O1 0.00234 0.00861 0.00468
O2 -0.00089 0.00402 0.01220
O3 -0.00025 0.24588 -0.01523
O4 0.01004 -0.01006 -0.00717
O5 0.00319 -0.01136 0.00523
O6 -0.01543 -0.04395 0.01182
O7 0.00027 0.00442 0.00625
O8 0.00130 0.00866 0.00115
O9 0.00004 0.00146 0.00168
O10 -0.00056 -0.00177 -0.00443
O11 -0.00204 -0.00194 -0.01191
O12 0.00102 -0.00429 -0.00204
Na1 -0.00196 0.00600 -0.00058
Na2 -0.00022 0.00030 -0.00130
S1 -0.00140 -0.00279 -0.00402
S2 0.01094 -0.01054 -0.00656
Cu1 -0.00168 0.00008 0.00203
Cu2 0.00323 -0.04944 -0.02986
Cu3 -0.00103 -0.00627 -0.00336
Ag1 0.00093 0.00722 -0.00064
Ag2 -0.00165 0.00101 0.00304
In1 0.00015 -0.00905 0.00194
In2 -0.00137 0.00587 0.01343
Sn1 0.02266 -0.07724 0.02735
Sn2 -0.02782 -0.05459 -0.00111
Sn3 0.00196 -0.00609 0.00178
Sn4 -0.00085 0.00302 -0.00493

O3 moved by -0.00006 -0.00527 0.01404
Li1 0.00123 0.00133 -0.00299
Li2 0.00069 0.00182 -0.00131
Li3 -0.01062 -0.00908 0.02321
O1 0.00416 0.00109 -0.00096
O2 0.00092 -0.00521 0.01967
O3 -0.02143 0.10291 -0.13531
O4 0.00097 0.00280 -0.00729
O5 0.00228 -0.00845 0.00239
O6 -0.00988 -0.02275 -0.00538
O7 -0.00067 0.00027 0.01712
O8 0.00614 0.00356 0.00798
O9 0.00016 -0.00089 0.00508
O10 0.00076 0.00127 0.00306
O11 0.00240 0.00783 0.00594
O12 0.00033 0.00058 0.00288
Na1 -0.00126 0.00150 0.00010
Na2 -0.00009 0.00374 -0.00107
S1 -0.00119 -0.00213 0.00264
S2 0.00699 -0.00205 -0.00420
Cu1 -0.00064 -0.00088 0.00019
Cu2 -0.00392 0.01330 0.01320
Cu3 0.00107 -0.00351 -0.00035
Ag1 0.00020 0.00474 -0.00196
Ag2 -0.00204 0.00012 0.00000
In1 -0.00031 -0.00395 0.00049
In2 0.00395 -0.00727 -0.00082
Sn1 0.02861 -0.06172 0.05549
Sn2 -0.00561 -0.02215 0.02935
Sn3 -0.00123 -0.00269 -0.01470
Sn4 -0.00189 0.00590 -0.01241

O3 moved by 0.00006 0.00527 -0.01404
Li1 -0.00172 0.00056 0.00341
Li2 -0.00141 -0.00274 0.00259
Li3 0.00855 0.00639 -0.02214
O1 -0.00208 -0.00175 0.00051
O2 -0.00189 0.00468 -0.01740
O3 0.02658 -0.10454 0.13688
O4 0.00039 -0.00471 0.00884
O5 -0.00111 0.00046 -0.00466
O6 0.00771 0.01791 0.00608
O7 0.00071 0.00555 -0.01343
O8 -0.00723 -0.00048 -0.00763
O9 -0.00184 0.00298 -0.00450
O10 -0.00037 -0.00270 -0.00487
O11 -0.00115 -0.01030 -0.00423
O12 0.00068 -0.00156 -0.00504
Na1 0.00072 -0.00120 -0.00112
Na2 0.00145 -0.00324 0.00161
S1 -0.00149 -0.00112 -0.00123
S2 -0.00131 0.00759 -0.00030
Cu1 0.00010 -0.00076 -0.00250
Cu2 0.00339 -0.01203 -0.01086
Cu3 -0.00114 -0.00043 -0.00071
Ag1 0.00102 0.00433 -0.00061
Ag2 -0.00150 -0.00011 0.00228
In1 -0.00149 0.00357 0.00087
In2 -0.00299 0.00749 0.00072
Sn1 -0.02893 0.06789 -0.05810
Sn2 0.00345 0.02248 -0.03071
Sn3 0.00326 0.00123 0.01289
Sn4 -0.00028 -0.00539 0.01341

O4 moved by 0.01500 -0.00001 -0.00001
Li1 -0.00110 0.00143 -0.00021
Li2 -0.00111 -0.00010 -0.00049
Li3 0.00163 0.00044 -0.00168
O1 -0.00137 0.00947 0.01392
O2 -0.00010 0.00021 0.00015
O3 0.01031 -0.00801 -0.00252
O4 -0.19800 -0.04798 -0.01904
O5 -0.00061 -0.00407 -0.00217
O6 0.04903 -0.00309 -0.00181
O7 0.00107 0.00364 0.00098
O8 0.00057 0.01294 -0.00823
O9 -0.00148 0.00160 -0.00141
O10 -0.00059 -0.00227 -0.00112
O11 0.02600 -0.00393 -0.00427
O12 0.00045 -0.00059 -0.00178
Na1 0.00281 0.00058 -0.00007
Na2 0.00024 -0.00089 0.00049
S1 -0.00265 0.00138 0.00520
S2 0.00366 0.00208 -0.00175
Cu1 -0.00037 -0.00070 -0.00109
Cu2 -0.00025 0.00228 0.00162
Cu3 0.00023 -0.00426 -0.00082
Ag1 0.00075 0.00458 -0.00109
Ag2 -0.00137 0.00048 0.00124
In1 -0.00168 -0.00027 -0.00038
In2 0.03049 0.00782 0.04850
Sn1 0.03600 -0.01404 -0.02951
Sn2 0.04905 0.03895 0.00018
Sn3 -0.00036 0.00173 0.00491
Sn4 -0.00115 0.00064 0.00231

O4 moved by -0.01500 0.00001 0.00001
Li1 0.00063 0.00048 0.00064
Li2 0.00035 -0.00085 0.00185
Li3 -0.00229 -0.00211 0.00082
O1 0.00390 -0.01017 -0.01454
O2 -0.00086 -0.00091 0.00259
O3 -0.01036 0.01042 0.00368
O4 0.20495 0.05166 0.02168
O5 0.00172 -0.00391 -0.00005
O6 -0.05126 -0.00172 0.00159
O7 -0.00105 0.00214 0.00254
O8 -0.00157 -0.01006 0.00868
O9 -0.00018 0.00049 0.00201
O10 0.00100 0.00083 -0.00071
O11 -0.02495 0.00125 0.00645
O12 0.00054 -0.00046 -0.00041
Na1 -0.00328 -0.00020 -0.00100
Na2 0.00116 0.00135 0.00005
S1 -0.00008 -0.00465 -0.00386
S2 0.00208 0.00345 -0.00276
Cu1 -0.00019 -0.00095 -0.00119
Cu2 -0.00017 -0.00122 0.00026
Cu3 -0.00029 0.00033 -0.00026
Ag1 0.00048 0.00450 -0.00147
Ag2 -0.00219 -0.00047 0.00104
In1 -0.00010 -0.00021 0.00177
In2 -0.02946 -0.00740 -0.04679
Sn1 -0.03262 0.01451 0.02770
Sn2 -0.05716 -0.04306 -0.00224
Sn3 0.00240 -0.00300 -0.00676
Sn4 -0.00105 0.00000 -0.00128

O4 moved by -0.00048 0.01499 0.00000
Li1 -0.00113 0.00195 -0.00162
Li2 0.00143 -0.00046 0.00332
Li3 0.00194 -0.00536 0.00116
O1 0.00824 0.01060 0.02220
O2 -0.00086 0.00000 0.00467
O3 -0.00861 0.01048 0.00798
O4 -0.04153 -0.12416 -0.05261
O5 0.00227 -0.00645 -0.01207
O6 0.00264 -0.01304 -0.00358
O7 0.00171 0.00406 -0.00095
O8 0.01060 0.01905 -0.01448
O9 -0.00241 0.00198 -0.00276
O10 -0.00106 -0.00303 -0.00284
O11 0.00394 -0.00814 -0.00052
O12 0.00085 -0.00086 -0.00212
Na1 -0.00049 0.00244 0.00024
Na2 0.00028 -0.00309 0.00062
S1 0.00143 0.00632 0.01477
S2 0.00181 0.00529 -0.00194
Cu1 -0.00021 -0.00023 -0.00119
Cu2 -0.00053 -0.00294 -0.00129
Cu3 0.00051 -0.00650 -0.00161
Ag1 0.00062 0.00418 -0.00047
Ag2 -0.00094 0.00054 0.00002
In1 -0.00256 -0.00033 -0.00449
In2 0.00124 0.00897 0.00173
Sn1 -0.01150 0.03773 0.02852
Sn2 0.03661 0.05479 0.00495
Sn3 -0.00253 0.00431 0.00992
Sn4 -0.00169 0.00195 0.00447

O4 moved by 0.00048 -0.01499 0.00000
Li1 0.00068 -0.00007 0.00203
Li2 -0.00216 -0.00043 -0.00200
Li3 -0.00265 0.00374 -0.00204
O1 -0.00614 -0.01138 -0.02319
O2 -0.00009 -0.00065 -0.00186
O3 0.00877 -0.00796 -0.00687
O4 0.04536 0.12294 0.05654
O5 -0.00111 -0.00156 0.00976
O6 -0.00497 0.00800 0.00409
O7 -0.00169 0.00177 0.00448
O8 -0.01204 -0.01647 0.01518
O9 0.00075 0.00011 0.00337
O10 0.00147 0.00160 0.00101
O11 -0.00272 0.00562 0.00219
O12 0.00015 -0.00019 -0.00008
Na1 0.00032 -0.00142 -0.00152
Na2 0.00112 0.00354 -0.00007
S1 -0.00408 -0.00944 -0.01320
S2 0.00392 0.00023 -0.00257
Cu1 -0.00035 -0.00140 -0.00109
Cu2 0.00010 0.00398 0.00314
Cu3 -0.00058 0.00258 0.00053
Ag1 0.00061 0.00492 -0.00207
Ag2 -0.00261 -0.00052 0.00225
In1 0.00075 -0.00016 0.00583
In2 -0.00074 -0.00881 -0.00271
Sn1 0.01473 -0.03633 -0.02933
Sn2 -0.04084 -0.05508 -0.00655
Sn3 0.00466 -0.00579 -0.01175
Sn4 -0.00055 -0.00134 -0.00347

O4 moved by -0.00006 -0.00527 0.01404
Li1 -0.00081 0.00046 -0.00365
Li2 -0.00329 0.00318 -0.00396
Li3 -0.00271 0.00192 0.00166
O1 0.00973 0.02385 0.01292
O2 -0.00229 0.00349 0.00899
O3 -0.00131 0.00565 -0.00724
O4 -0.00386 -0.00843 -0.23915
O5 -0.00367 -0.01381 0.03168
O6 -0.00740 0.00121 0.00009
O7 -0.00019 0.00200 0.00495
O8 -0.00940 -0.01578 0.00178
O9 0.00053 0.00031 0.00661
O10 -0.00074 -0.00915 0.01707
O11 -0.00133 -0.00400 0.00440
O12 -0.00140 -0.00177 0.00453
Na1 -0.00058 0.00074 0.00402
Na2 0.00109 0.00126 0.00064
S1 0.00067 0.00614 0.00791
S2 0.00347 0.00088 -0.00147
Cu1 -0.00022 -0.00077 -0.00122
Cu2 -0.00097 0.00015 -0.00024
Cu3 0.00118 -0.00673 -0.00142
Ag1 0.00049 0.00670 -0.00447
Ag2 -0.00126 0.00004 -0.00028
In1 -0.00160 -0.00142 -0.00415
In2 0.04708 0.00366 0.10051
Sn1 -0.01930 0.00758 0.05329
Sn2 -0.00664 -0.01682 0.03760
Sn3 0.00467 0.00609 -0.01340
Sn4 0.00012 0.00340 -0.01798

O4 moved by 0.00006 0.00527 -0.01404
Li1 0.00035 0.00145 0.00405
Li2 0.00260 -0.00411 0.00527
Li3 0.00203 -0.00357 -0.00249
O1 -0.00762 -0.02478 -0.01337
O2 0.00133 -0.00420 -0.00616
O3 0.00114 -0.00293 0.00850
O4 -0.00183 0.00675 0.23805
O5 0.00490 0.00610 -0.03467
O6 0.00527 -0.00627 0.00051
O7 0.00023 0.00380 -0.00146
O8 0.00810 0.01856 -0.00154
O9 -0.00223 0.00172 -0.00605
O10 0.00108 0.00754 -0.01858
O11 0.00255 0.00142 -0.00270
O12 0.00243 0.00074 -0.00672
Na1 0.00020 -0.00016 -0.00512
Na2 0.00030 -0.00081 -0.00008
S1 -0.00335 -0.00924 -0.00650
S2 0.00226 0.00464 -0.00302
Cu1 -0.00034 -0.00088 -0.00107
Cu2 0.00054 0.00086 0.00208
Cu3 -0.00125 0.00278 0.00033
Ag1 0.00074 0.00232 0.00188
Ag2 -0.00229 -0.00003 0.00256
In1 -0.00020 0.00093 0.00550
In2 -0.04208 -0.00198 -0.09407
Sn1 0.02475 -0.00853 -0.05692
Sn2 0.00542 0.01789 -0.03890
Sn3 -0.00250 -0.00737 0.01166
Sn4 -0.00244 -0.00263 0.01904

O5 moved by 0.01500 -0.00001 -0.00001
Li1 -0.00609 -0.00627 -0.00265
Li2 0.01139 -0.00199 -0.00080
Li3 0.00004 -0.00068 -0.00043
O1 0.00083 0.00908 -0.00432
O2 0.00805 -0.02341 -0.00671
O3 0.00015 -0.00128 0.00143
O4 -0.00047 0.00075 -0.00321
O5 -0.12669 0.05017 0.02388
O6 0.01959 -0.00929 0.01031
O7 0.00001 0.00262 0.00072
O8 -0.00002 0.00091 0.00029
O9 -0.00104 0.00532 0.01250
O10 -0.00007 -0.00162 0.00198
O11 0.00027 -0.00149 0.00134
O12 0.02292 0.00360 -0.00915
Na1 0.00388 0.00080 0.00116
Na2 0.00040 0.00004 0.00034
S1 -0.00151 -0.00176 0.00045
S2 0.00594 0.00041 -0.00279
Cu1 0.00049 -0.00149 -0.00247
Cu2 -0.00051 0.00120 0.00107
Cu3 0.00039 -0.00352 -0.00157
Ag1 0.00195 0.00820 -0.00248
Ag2 -0.00167 -0.00049 0.00100
In1 0.00039 0.00572 0.00183
In2 0.00195 0.00055 -0.00003
Sn1 0.03518 -0.02998 0.01370
Sn2 -0.00614 0.00408 0.00082
Sn3 -0.00408 0.00396 -0.00062
Sn4 0.03455 -0.01412 -0.03553

O5 moved by -0.01500 0.00001 0.00001
Li1 0.00563 0.00825 0.00313
Li2 -0.01464 0.00163 0.00262
Li3 -0.00072 -0.00099 -0.00044
O1 0.00153 -0.00974 0.00375
O2 -0.00901 0.02242 0.00934
O3 -0.00029 0.00392 -0.00024
O4 0.00186 -0.00258 0.00472
O5 0.13027 -0.05720 -0.02601
O6 -0.02175 0.00410 -0.00954
O7 0.00001 0.00317 0.00280
O8 -0.00115 0.00209 0.00011
O9 -0.00047 -0.00329 -0.01189
O10 0.00049 0.00013 -0.00378
O11 0.00094 -0.00107 0.00039
O12 -0.02177 -0.00449 0.00661
Na1 -0.00444 -0.00048 -0.00215
Na2 0.00099 0.00041 0.00019
S1 -0.00116 -0.00148 0.00096
S2 -0.00024 0.00515 -0.00169
Cu1 -0.00105 -0.00019 0.00019
Cu2 0.00008 -0.00018 0.00078
Cu3 -0.00046 -0.00044 0.00050
Ag1 -0.00079 0.00068 -0.00004
Ag2 -0.00189 0.00051 0.00127
In1 -0.00218 -0.00621 -0.00047
In2 -0.00096 -0.00029 -0.00011
Sn1 -0.03241 0.03022 -0.01305
Sn2 0.00443 -0.00332 -0.00211
Sn3 0.00612 -0.00524 -0.00110
Sn4 -0.03688 0.01452 0.03528

O5 moved by -0.00048 0.01499 0.00000
Li1 -0.00284 -0.00305 -0.00367
Li2 -0.00282 0.00936 -0.00080
Li3 -0.00015 -0.00192 -0.00022
O1 0.01060 0.02358 -0.00895
O2 -0.02109 0.02894 0.01684
O3 -0.00113 0.00876 -0.00144
O4 0.00060 -0.00339 -0.01063
O5 0.05652 -0.16628 0.01064
O6 -0.00799 -0.00623 -0.00560
O7 0.00039 0.00093 0.00235
O8 -0.00078 0.00171 -0.00198
O9 0.00496 -0.00157 0.01393
O10 -0.00065 -0.00007 -0.01572
O11 0.00108 -0.00135 -0.00300
O12 0.00360 -0.00470 -0.00766
Na1 -0.00017 0.00484 0.00018
Na2 0.00034 -0.00135 -0.00093
S1 -0.00180 -0.00153 -0.00110
S2 -0.00116 0.00737 -0.00097
Cu1 0.00055 -0.00073 -0.00052
Cu2 0.00116 -0.00067 0.00009
Cu3 0.00056 -0.00673 -0.00289
Ag1 0.00315 0.01475 0.00074
Ag2 -0.00195 0.00035 0.00303
In1 -0.00344 -0.01487 -0.00107
In2 0.00007 0.00019 0.00723
Sn1 -0.02325 0.07176 -0.02443
Sn2 -0.00351 -0.00168 0.01101
Sn3 0.00178 0.00818 0.00441
Sn4 -0.01256 0.03542 0.02115

O5 moved by 0.00048 -0.01499 0.00000
Li1 0.00240 0.00487 0.00412
Li2 0.00207 -0.01025 0.00218
Li3 -0.00053 0.00025 -0.00066
O1 -0.00866 -0.02466 0.00863
O2 0.02073 -0.03009 -0.01452
O3 0.00099 -0.00603 0.00264
O4 0.00071 0.00161 0.01220
O5 -0.05882 0.16294 -0.01686
O6 0.00568 0.00140 0.00598
O7 -0.00036 0.00491 0.00118
O8 -0.00039 0.00129 0.00242
O9 -0.00657 0.00381 -0.01328
O10 0.00104 -0.00152 0.01381
O11 0.00014 -0.00121 0.00473
O12 -0.00271 0.00345 0.00551
Na1 -0.00028 -0.00441 -0.00096
Na2 0.00104 0.00178 0.00145
S1 -0.00088 -0.00170 0.00247
S2 0.00683 -0.00183 -0.00347
Cu1 -0.00111 -0.00085 -0.00171
Cu2 -0.00158 0.00171 0.00177
Cu3 -0.00066 0.00286 0.00182
Ag1 -0.00189 -0.00418 -0.00363
Ag2 -0.00159 -0.00035 -0.00072
In1 0.00163 0.01441 0.00243
In2 0.00089 0.00012 -0.00736
Sn1 0.02934 -0.07654 0.02875
Sn2 0.00188 0.00223 -0.01235
Sn3 0.00031 -0.00951 -0.00634
Sn4 0.01044 -0.03444 -0.02021

O5 moved by -0.00006 -0.00527 0.01404
Li1 -0.00024 -0.00041 0.00715
Li2 -0.00040 -0.00609 0.01389
Li3 -0.00041 0.00056 -0.00324
O1 -0.00588 -0.02152 -0.00057
O2 0.00091 0.00270 -0.01361
O3 0.00061 -0.00722 0.00257
O4 -0.00032 -0.01042 0.03452
O5 0.00252 0.07026 -0.20818
O6 0.01287 -0.00954 0.00928
O7 -0.00059 0.00342 0.00628
O8 -0.00093 -0.00261 0.00887
O9 0.00964 0.01313 0.01573
O10 0.00037 -0.01424 0.02169
O11 0.00040 -0.00402 0.01003
O12 -0.01038 -0.00644 0.00380
Na1 -0.00035 -0.00398 0.00294
Na2 0.00038 -0.00078 -0.00192
S1 -0.00140 -0.00040 0.00357
S2 0.00249 0.00388 -0.00443
Cu1 -0.00020 0.00147 0.00103
Cu2 0.00019 0.00225 0.00222
Cu3 -0.00125 0.00276 0.00164
Ag1 -0.00047 -0.00040 0.00155
Ag2 -0.00158 -0.00037 0.00017
In1 -0.00049 0.00249 -0.00014
In2 -0.00021 0.00301 -0.01744
Sn1 0.02141 -0.04472 0.05057
Sn2 0.00398 0.01511 -0.01589
Sn3 -0.00393 0.00426 -0.01910
Sn4 -0.02664 0.00791 0.08706

O5 moved by 0.00006 0.00527 -0.01404
Li1 -0.00024 0.00223 -0.00676
Li2 -0.00019 0.00514 -0.01258
Li3 -0.00027 -0.00220 0.00239
O1 0.00800 0.02066 -0.00010
O2 -0.00199 -0.00315 0.01644
O3 -0.00075 0.00987 -0.00141
O4 0.00158 0.00839 -0.03226
O5 -0.00729 -0.07102 0.20941
O6 -0.01497 0.00458 -0.00883
O7 0.00059 0.00240 -0.00270
O8 -0.00026 0.00555 -0.00849
O9 -0.01150 -0.01133 -0.01519
O10 -0.00004 0.01308 -0.02405
O11 0.00081 0.00147 -0.00830
O12 0.01159 0.00547 -0.00595
Na1 -0.00006 0.00446 -0.00363
Na2 0.00101 0.00124 0.00248
S1 -0.00126 -0.00279 -0.00212
S2 0.00327 0.00160 -0.00008
Cu1 -0.00036 -0.00314 -0.00331
Cu2 -0.00063 -0.00120 -0.00038
Cu3 0.00119 -0.00668 -0.00273
Ag1 0.00169 0.00983 -0.00422
Ag2 -0.00197 0.00039 0.00210
In1 -0.00132 -0.00303 0.00146
In2 0.00106 -0.00286 0.01727
Sn1 -0.01583 0.04043 -0.04777
Sn2 -0.00555 -0.01433 0.01468
Sn3 0.00611 -0.00554 0.01731
Sn4 0.02767 -0.00947 -0.09263

O6 moved by 0.01500 -0.00001 -0.00001
Li1 0.00003 0.00234 0.00465
Li2 0.01586 0.00947 -0.01178
Li3 -0.00118 -0.00083 -0.00017
O1 0.01828 -0.01506 -0.00726
O2 -0.00232 0.00465 0.00852
O3 -0.00610 0.01574 -0.00340
O4 0.05072 0.00444 -0.00342
O5 0.02113 -0.01003 0.01122
O6 -0.23796 -0.03444 -0.06148
O7 -0.00036 0.00202 0.00219
O8 -0.00039 0.00185 0.00078
O9 0.00028 0.00173 0.00142
O10 0.00020 -0.00176 0.00046
O11 -0.00140 -0.00266 0.00741
O12 -0.00078 -0.00134 -0.00083
Na1 0.00049 0.00105 0.00045
Na2 0.00082 -0.00005 0.00006
S1 -0.00138 -0.00109 0.00049
S2 0.00201 0.00576 -0.00299
Cu1 -0.00024 -0.00081 -0.00077
Cu2 0.00027 -0.00090 -0.00019
Cu3 -0.00022 0.00129 0.00016
Ag1 0.00028 0.00607 -0.00167
Ag2 -0.00194 0.00005 0.00099
In1 -0.00061 -0.00270 0.00028
In2 0.00210 -0.00053 0.00291
Sn1 0.10160 0.05934 0.03574
Sn2 0.04033 -0.04663 0.02489
Sn3 -0.00019 0.00189 -0.00306
Sn4 0.00075 0.00118 -0.00557

O6 moved by -0.01500 0.00001 0.00001
Li1 -0.00044 -0.00045 -0.00423
Li2 -0.01626 -0.00976 0.01232
Li3 0.00047 -0.00083 -0.00067
O1 -0.01582 0.01411 0.00655
O2 0.00152 -0.00534 -0.00579
O3 0.00626 -0.01297 0.00462
O4 -0.04957 -0.00640 0.00566
O5 -0.02022 0.00231 -0.01404
O6 0.24334 0.03751 0.06450
O7 0.00040 0.00381 0.00131
O8 -0.00082 0.00114 -0.00040
O9 -0.00196 0.00033 -0.00086
O10 0.00019 0.00031 -0.00228
O11 0.00254 0.00016 -0.00579
O12 0.00179 0.00029 -0.00137
Na1 -0.00128 -0.00056 -0.00145
Na2 0.00058 0.00051 0.00050
S1 -0.00129 -0.00212 0.00095
S2 0.00367 -0.00027 -0.00150
Cu1 -0.00031 -0.00083 -0.00151
Cu2 -0.00069 0.00191 0.00202
Cu3 0.00017 -0.00519 -0.00125
Ag1 0.00095 0.00296 -0.00088
Ag2 -0.00161 -0.00004 0.00129
In1 -0.00119 0.00220 0.00107
In2 -0.00127 0.00076 -0.00313
Sn1 -0.10729 -0.06448 -0.03926
Sn2 -0.04106 0.04472 -0.02433
Sn3 0.00235 -0.00331 0.00129
Sn4 -0.00309 -0.00047 0.00671

O6 moved by -0.00048 0.01499 0.00000
Li1 0.00057 0.00242 -0.00228
Li2 0.00954 0.01396 -0.01231
Li3 -0.00204 -0.00250 0.00267
O1 -0.01114 0.00773 0.00569
O2 0.00278 -0.00059 0.01073
O3 0.01383 0.04276 -0.00482
O4 -0.00155 -0.01159 0.00091
O5 -0.00678 -0.00787 -0.01062
O6 -0.03045 -0.23993 0.05823
O7 -0.00020 0.00228 -0.00028
O8 -0.00114 0.00203 -0.00258
O9 -0.00102 -0.00011 -0.00102
O10 0.00005 -0.00034 -0.00221
O11 0.00167 -0.00450 -0.00585
O12 0.00044 0.00082 -0.00696
Na1 0.00184 -0.00110 -0.00187
Na2 0.00089 -0.00114 -0.00015
S1 -0.00171 -0.00183 0.00250
S2 0.00573 0.01587 -0.00504
Cu1 0.00030 -0.00212 -0.00077
Cu2 0.00128 -0.00636 -0.00335
Cu3 -0.00026 -0.00618 0.00022
Ag1 0.00050 0.00287 -0.00009
Ag2 -0.00181 0.00033 0.00094
In1 -0.00151 -0.00289 -0.00107
In2 0.00080 0.00419 -0.00185
Sn1 0.06950 0.07895 0.01924
Sn2 -0.04905 0.10919 -0.04970
Sn3 0.00125 -0.00072 0.00511
Sn4 -0.00224 0.00640 0.00662

O6 moved by 0.00048 -0.01499 0.00000
Li1 -0.00100 -0.00058 0.00267
Li2 -0.00961 -0.01455 0.01283
Li3 0.00137 0.00082 -0.00357
O1 0.01370 -0.00842 -0.00639
O2 -0.00372 0.00003 -0.00799
O3 -0.01453 -0.04150 0.00626
O4 0.00305 0.00984 0.00055
O5 0.00794 -0.00021 0.00833
O6 0.02619 0.24142 -0.06079
O7 0.00023 0.00354 0.00381
O8 -0.00006 0.00107 0.00296
O9 -0.00064 0.00220 0.00163
O10 0.00034 -0.00112 0.00038
O11 -0.00049 0.00204 0.00755
O12 0.00057 -0.00190 0.00475
Na1 -0.00273 0.00177 0.00091
Na2 0.00050 0.00159 0.00068
S1 -0.00097 -0.00141 -0.00109
S2 0.00007 -0.01022 0.00049
Cu1 -0.00085 0.00049 -0.00148
Cu2 -0.00174 0.00747 0.00529
Cu3 0.00021 0.00226 -0.00129
Ag1 0.00073 0.00622 -0.00246
Ag2 -0.00174 -0.00031 0.00134
In1 -0.00029 0.00235 0.00243
In2 0.00015 -0.00390 0.00180
Sn1 -0.06943 -0.07847 -0.02011
Sn2 0.05198 -0.11404 0.05308
Sn3 0.00086 -0.00070 -0.00691
Sn4 0.00000 -0.00575 -0.00565

O6 moved by -0.00006 -0.00527 0.01404
Li1 0.00272 -0.00494 -0.00383
Li2 -0.01570 -0.01579 0.02667
Li3 0.00002 0.00094 -0.00209
O1 0.00116 0.00364 -0.00877
O2 0.00508 0.01430 0.01419
O3 -0.00990 -0.02496 -0.00747
O4 -0.00078 -0.00084 -0.00088
O5 0.01207 -0.00769 0.00915
O6 -0.04992 0.13843 -0.14766
O7 -0.00085 0.00102 0.00617
O8 0.00042 -0.00202 0.00199
O9 -0.00012 0.00110 0.00486
O10 0.00065 -0.00388 0.00461
O11 0.00189 -0.01075 0.03028
O12 -0.00054 -0.00622 0.01085
Na1 -0.00122 -0.00009 0.00501
Na2 0.00069 0.00036 -0.00006
S1 -0.00175 0.00007 0.00290
S2 0.00217 -0.00271 -0.00312
Cu1 -0.00046 0.00075 -0.00031
Cu2 -0.00137 0.00485 0.00315
Cu3 -0.00018 -0.00144 -0.00143
Ag1 0.00034 0.00719 -0.00270
Ag2 -0.00185 0.00002 0.00043
In1 -0.00050 -0.00513 -0.00111
In2 0.00836 -0.00285 -0.01179
Sn1 0.00510 -0.01197 0.03125
Sn2 0.04860 -0.08288 0.06952
Sn3 -0.00099 0.00898 -0.01455
Sn4 -0.00308 0.00258 -0.01522

O6 moved by 0.00006 0.00527 -0.01404
Li1 -0.00320 0.00690 0.00426
Li2 0.01667 0.01639 -0.02692
Li3 -0.00072 -0.00260 0.00125
O1 0.00106 -0.00421 0.00821
O2 -0.00610 -0.01516 -0.01146
O3 0.00961 0.02742 0.00839
O4 0.00230 -0.00093 0.00228
O5 -0.01107 -0.00031 -0.01147
O6 0.04092 -0.13959 0.14652
O7 0.00086 0.00475 -0.00268
O8 -0.00160 0.00506 -0.00169
O9 -0.00153 0.00096 -0.00427
O10 -0.00024 0.00242 -0.00640
O11 -0.00062 0.00806 -0.02783
O12 0.00154 0.00525 -0.01315
Na1 0.00068 0.00041 -0.00606
Na2 0.00070 0.00010 0.00061
S1 -0.00093 -0.00330 -0.00149
S2 0.00355 0.00822 -0.00135
Cu1 -0.00010 -0.00242 -0.00198
Cu2 0.00092 -0.00383 -0.00130
Cu3 0.00012 -0.00252 0.00035
Ag1 0.00089 0.00187 0.00013
Ag2 -0.00171 -0.00001 0.00185
In1 -0.00130 0.00463 0.00245
In2 -0.00728 0.00305 0.01166
Sn1 -0.00131 0.01368 -0.03078
Sn2 -0.04597 0.07784 -0.06815
Sn3 0.00303 -0.01023 0.01278
Sn4 0.00089 -0.00186 0.01629

O7 moved by 0.01500 -0.00001 -0.00001
Li1 0.00016 0.00124 0.00007
Li2 -0.00104 -0.00027 0.00049
Li3 0.01536 -0.00235 0.01219
O1 0.00142 -0.00012 -0.00184
O2 -0.00126 0.00197 -0.00242
O3 -0.00159 0.00101 -0.00025
O4 0.00174 0.00082 0.00121
O5 0.00059 -0.00361 -0.00166
O6 -0.00154 -0.00273 -0.00078
O7 -0.23447 -0.05311 0.03018
O8 0.02420 0.00608 -0.01066
O9 0.04828 0.00087 0.00536
O10 0.01399 -0.01267 -0.00419
O11 -0.00255 0.00823 -0.00264
O12 -0.00522 0.00516 0.00993
Na1 -0.00012 -0.00010 -0.00070
Na2 0.00426 -0.00116 -0.00129
S1 -0.00207 0.00069 0.00070
S2 0.00295 0.00291 -0.00264
Cu1 -0.00064 -0.00227 -0.00131
Cu2 0.00020 0.00088 0.00129
Cu3 -0.00020 -0.00175 -0.00041
Ag1 0.00071 0.00494 0.00034
Ag2 -0.00202 0.00001 0.00117
In1 -0.00069 -0.00141 0.00113
In2 0.00467 0.00315 -0.00450
Sn1 0.00071 0.00079 0.00253
Sn2 0.00081 -0.00328 0.00530
Sn3 0.09069 0.05942 0.01561
Sn4 0.04272 -0.01330 -0.05219

O7 moved by -0.01500 0.00001 0.00001
Li1 -0.00058 0.00065 0.00034
Li2 0.00031 -0.00067 0.00085
Li3 -0.01644 0.00079 -0.01401
O1 0.00087 -0.00052 0.00126
O2 0.00039 -0.00265 0.00508
O3 0.00147 0.00161 0.00147
O4 -0.00039 -0.00264 0.00035
O5 0.00060 -0.00436 -0.00068
O6 -0.00077 -0.00228 0.00122
O7 0.22746 0.05237 -0.03064
O8 -0.02507 -0.00289 0.01052
O9 -0.04985 0.00094 -0.00425
O10 -0.01371 0.01147 0.00244
O11 0.00360 -0.01075 0.00437
O12 0.00598 -0.00628 -0.01219
Na1 -0.00041 0.00038 -0.00033
Na2 -0.00250 0.00131 0.00165
S1 -0.00058 -0.00389 0.00072
S2 0.00277 0.00260 -0.00188
Cu1 0.00008 0.00066 -0.00095
Cu2 -0.00064 0.00016 0.00056
Cu3 0.00014 -0.00218 -0.00066
Ag1 0.00051 0.00413 -0.00291
Ag2 -0.00153 0.00000 0.00111
In1 -0.00112 0.00091 0.00022
In2 -0.00377 -0.00289 0.00434
Sn1 0.00217 0.00037 -0.00245
Sn2 -0.00237 0.00386 -0.00654
Sn3 -0.08078 -0.05476 -0.01543
Sn4 -0.04577 0.01456 0.05646

O7 moved by -0.00048 0.01499 0.00000
Li1 0.00101 0.00091 0.00246
Li2 -0.00153 0.00003 -0.00098
Li3 -0.00355 0.00657 -0.00475
O1 0.00176 -0.00048 -0.00169
O2 0.00110 0.00206 -0.01158
O3 -0.00075 -0.00020 -0.00274
O4 0.00138 0.00017 0.00023
O5 0.00030 -0.00601 -0.00138
O6 -0.00204 -0.00316 -0.00200
O7 -0.04742 -0.11957 -0.05050
O8 0.00090 -0.00490 -0.00211
O9 -0.00183 -0.00799 -0.00500
O10 -0.01017 0.00882 0.00476
O11 0.00715 0.01681 -0.00861
O12 0.00753 0.00791 0.02083
Na1 -0.00014 -0.00073 -0.00126
Na2 0.00023 0.00283 -0.00078
S1 -0.00096 0.00766 -0.00108
S2 0.00268 0.00371 -0.00071
Cu1 -0.00064 -0.00517 -0.00230
Cu2 0.00009 0.00102 0.00117
Cu3 -0.00011 -0.00190 -0.00033
Ag1 0.00085 0.00320 -0.00369
Ag2 -0.00253 -0.00047 0.00191
In1 -0.00023 -0.00514 0.00345
In2 0.00725 -0.01418 0.00136
Sn1 0.00035 0.00350 0.00542
Sn2 -0.00343 0.00348 0.00844
Sn3 0.05916 0.06816 0.01581
Sn4 -0.01633 0.03312 0.03568

O7 moved by 0.00048 -0.01499 0.00000
Li1 -0.00147 0.00097 -0.00202
Li2 0.00079 -0.00095 0.00231
Li3 0.00302 -0.00836 0.00405
O1 0.00051 -0.00016 0.00114
O2 -0.00206 -0.00268 0.01435
O3 0.00064 0.00282 0.00397
O4 -0.00005 -0.00206 0.00129
O5 0.00086 -0.00199 -0.00100
O6 -0.00028 -0.00186 0.00242
O7 0.04339 0.12491 0.05335
O8 -0.00206 0.00782 0.00255
O9 0.00019 0.01012 0.00556
O10 0.01027 -0.01025 -0.00646
O11 -0.00571 -0.01894 0.01010
O12 -0.00645 -0.00896 -0.02264
Na1 -0.00039 0.00101 0.00024
Na2 0.00159 -0.00273 0.00110
S1 -0.00174 -0.01097 0.00252
S2 0.00306 0.00181 -0.00379
Cu1 0.00009 0.00353 0.00003
Cu2 -0.00053 0.00001 0.00067
Cu3 0.00005 -0.00204 -0.00076
Ag1 0.00037 0.00588 0.00113
Ag2 -0.00102 0.00047 0.00035
In1 -0.00157 0.00465 -0.00215
In2 -0.00624 0.01440 -0.00149
Sn1 0.00257 -0.00232 -0.00532
Sn2 0.00174 -0.00266 -0.00969
Sn3 -0.05384 -0.06842 -0.01691
Sn4 0.01434 -0.03302 -0.03488

O7 moved by -0.00006 -0.00527 0.01404
Li1 -0.00227 0.00309 -0.00318
Li2 -0.00071 -0.00039 -0.00224
Li3 0.01322 -0.00738 0.02633
O1 0.00004 -0.00136 0.00474
O2 -0.00324 -0.01251 0.02425
O3 0.00107 -0.00233 0.01542
O4 -0.00033 -0.00390 0.00321
O5 -0.00029 -0.00277 0.00354
O6 -0.00042 -0.00416 0.00474
O7 0.05137 -0.00216 -0.21551
O8 -0.01120 -0.00433 0.00622
O9 -0.00136 0.00380 -0.00215
O10 0.00039 0.00298 -0.01041
O11 -0.00397 -0.01872 0.00083
O12 0.01001 0.02241 0.01155
Na1 -0.00032 0.00023 -0.00142
Na2 0.00160 -0.00319 0.00505
S1 -0.00095 -0.00314 -0.00099
S2 0.00252 0.00415 0.00085
Cu1 -0.00043 -0.00456 -0.00391
Cu2 -0.00009 -0.00237 -0.00014
Cu3 -0.00020 -0.00254 -0.00084
Ag1 0.00123 0.00365 -0.00135
Ag2 -0.00169 0.00031 0.00183
In1 -0.00060 0.00647 0.00200
In2 -0.00508 0.00888 0.00418
Sn1 0.00305 0.00352 -0.01599
Sn2 0.00177 0.00984 -0.01515
Sn3 0.00464 -0.00762 0.03640
Sn4 -0.05769 0.01414 0.12216

O7 moved by 0.00006 0.00527 -0.01404
Li1 0.00177 -0.00120 0.00361
Li2 -0.00001 -0.00054 0.00358
Li3 -0.01555 0.00578 -0.02929
O1 0.00221 0.00071 -0.00527
O2 0.00224 0.01150 -0.02099
O3 -0.00119 0.00500 -0.01437
O4 0.00166 0.00206 -0.00162
O5 0.00146 -0.00520 -0.00597
O6 -0.00188 -0.00082 -0.00427
O7 -0.04412 0.00581 0.21408
O8 0.01016 0.00734 -0.00575
O9 -0.00052 -0.00170 0.00258
O10 0.00004 -0.00448 0.00852
O11 0.00528 0.01626 0.00103
O12 -0.00880 -0.02309 -0.01377
Na1 -0.00021 0.00006 0.00038
Na2 -0.00022 0.00363 -0.00453
S1 -0.00172 -0.00008 0.00239
S2 0.00322 0.00136 -0.00536
Cu1 -0.00012 0.00293 0.00163
Cu2 -0.00034 0.00343 0.00202
Cu3 0.00013 -0.00138 -0.00023
Ag1 0.00000 0.00543 -0.00119
Ag2 -0.00186 -0.00030 0.00045
In1 -0.00120 -0.00689 -0.00060
In2 0.00602 -0.00863 -0.00439
Sn1 -0.00005 -0.00247 0.01598
Sn2 -0.00351 -0.00922 0.01381
Sn3 -0.00328 0.00572 -0.03836
Sn4 0.05049 -0.01100 -0.11408

O8 moved by 0.01500 -0.00001 -0.00001
Li1 0.00008 0.00094 0.00038
Li2 -0.00001 -0.00046 0.00086
Li3 0.03984 -0.00905 -0.00369
O1 0.00046 0.00064 -0.00309
O2 -0.00026 0.00019 0.00076
O3 0.01933 0.00006 0.00718
O4 0.00168 0.01044 -0.00428
O5 0.00114 -0.00417 -0.00160
O6 -0.00093 -0.00304 0.00112
O7 0.02456 0.00514 -0.00849
O8 -0.17430 0.08744 0.01802
O9 -0.00240 -0.00002 0.00515
O10 0.00135 0.00457 0.00923
O11 0.01711 -0.02537 -0.00778
O12 0.00084 -0.00122 -0.00325
Na1 -0.00070 0.00003 -0.00048
Na2 0.00587 0.00294 -0.00066
S1 -0.00055 -0.00251 0.00097
S2 0.00188 0.00279 -0.00228
Cu1 -0.00015 -0.00057 -0.00101
Cu2 -0.00034 -0.00048 0.00007
Cu3 0.00044 -0.00143 0.00005
Ag1 0.00051 0.00435 -0.00221
Ag2 -0.00163 0.00024 0.00140
In1 -0.00117 -0.00084 0.00078
In2 -0.01113 -0.00652 -0.00310
Sn1 -0.00337 0.00276 0.00360
Sn2 0.04691 -0.05107 0.03410
Sn3 0.04140 -0.01922 -0.04225
Sn4 -0.00635 0.00346 0.00056

O8 moved by -0.01500 0.00001 0.00001
Li1 -0.00056 0.00095 0.00005
Li2 -0.00074 -0.00045 0.00046
Li3 -0.03630 0.00625 0.00243
O1 0.00176 -0.00128 0.00260
O2 -0.00070 -0.00088 0.00199
O3 -0.01954 0.00263 -0.00628
O4 -0.00047 -0.01227 0.00585
O5 0.00002 -0.00382 -0.00074
O6 -0.00137 -0.00197 -0.00065
O7 -0.02471 0.00057 0.01241
O8 0.16914 -0.08538 -0.01764
O9 0.00065 0.00214 -0.00465
O10 -0.00108 -0.00602 -0.01104
O11 -0.01585 0.02321 0.00966
O12 0.00019 0.00019 0.00103
Na1 0.00017 0.00027 -0.00056
Na2 -0.00446 -0.00259 0.00124
S1 -0.00213 -0.00073 0.00044
S2 0.00385 0.00273 -0.00221
Cu1 -0.00041 -0.00107 -0.00127
Cu2 -0.00010 0.00154 0.00180
Cu3 -0.00051 -0.00251 -0.00112
Ag1 0.00071 0.00473 -0.00034
Ag2 -0.00193 -0.00023 0.00088
In1 -0.00062 0.00035 0.00058
In2 0.01210 0.00671 0.00294
Sn1 0.00636 -0.00169 -0.00353
Sn2 -0.04838 0.05328 -0.03671
Sn3 -0.03920 0.01824 0.04198
Sn4 0.00418 -0.00285 0.00041

O8 moved by -0.00048 0.01499 0.00000
Li1 -0.00051 0.00024 0.00233
Li2 -0.00015 -0.00201 0.00161
Li3 -0.00932 0.00871 -0.00221
O1 0.00242 -0.00348 -0.00595
O2 -0.00098 0.00016 -0.00166
O3 -0.00263 -0.00589 -0.00013
O4 0.01230 0.01705 -0.01068
O5 -0.00003 -0.00379 -0.00546
O6 -0.00078 -0.00203 -0.00339
O7 0.00375 -0.00334 -0.00651
O8 0.09352 -0.19722 0.04780
O9 -0.00316 0.00179 -0.01836
O10 0.00322 -0.00363 0.01094
O11 -0.02876 0.02127 0.01583
O12 0.00065 -0.00212 -0.00024
Na1 -0.00067 -0.00275 0.00003
Na2 0.00096 0.00329 -0.00027
S1 -0.00245 0.00275 0.00205
S2 0.00416 0.00641 0.00390
Cu1 -0.00055 -0.00073 -0.00204
Cu2 -0.00097 0.00142 0.00093
Cu3 -0.00015 -0.00064 -0.00107
Ag1 0.00113 0.00358 -0.00309
Ag2 -0.00190 -0.00081 0.00062
In1 -0.00078 -0.00019 0.00012
In2 0.00307 -0.00780 -0.00853
Sn1 -0.00176 0.00465 0.01142
Sn2 -0.05290 0.11355 -0.06904
Sn3 -0.01807 0.04273 0.03303
Sn4 0.00141 0.00887 0.00804

O8 moved by 0.00048 -0.01499 0.00000
Li1 0.00004 0.00165 -0.00189
Li2 -0.00059 0.00109 -0.00027
Li3 0.00869 -0.01026 0.00131
O1 -0.00013 0.00280 0.00535
O2 0.00003 -0.00083 0.00439
O3 0.00251 0.00843 0.00140
O4 -0.01064 -0.01847 0.01197
O5 0.00119 -0.00419 0.00308
O6 -0.00148 -0.00305 0.00385
O7 -0.00361 0.00924 0.00990
O8 -0.08997 0.19570 -0.04247
O9 0.00148 0.00036 0.01900
O10 -0.00287 0.00203 -0.01272
O11 0.02926 -0.02329 -0.01366
O12 0.00036 0.00104 -0.00201
Na1 0.00014 0.00303 -0.00105
Na2 -0.00001 -0.00393 0.00115
S1 -0.00024 -0.00596 -0.00061
S2 0.00156 -0.00092 -0.00845
Cu1 0.00000 -0.00090 -0.00022
Cu2 0.00053 -0.00040 0.00092
Cu3 0.00008 -0.00331 0.00000
Ag1 0.00009 0.00549 0.00056
Ag2 -0.00166 0.00082 0.00165
In1 -0.00102 -0.00032 0.00121
In2 -0.00209 0.00812 0.00831
Sn1 0.00467 -0.00338 -0.01132
Sn2 0.04735 -0.10782 0.06205
Sn3 0.02004 -0.04456 -0.03453
Sn4 -0.00366 -0.00818 -0.00684

O8 moved by -0.00006 -0.00527 0.01404
Li1 0.00022 0.00373 -0.00601
Li2 -0.00027 0.00011 -0.00246
Li3 -0.00034 -0.00575 0.01297
O1 -0.00395 -0.00533 0.02284
O2 0.00008 -0.00408 0.00994
O3 0.00877 0.00311 0.00834
O4 -0.01118 -0.02133 0.00122
O5 0.00088 -0.00609 0.00825
O6 -0.00071 -0.00529 0.00239
O7 -0.01163 0.00257 0.00975
O8 -0.00941 0.10695 -0.25298
O9 0.00514 -0.01105 0.03480
O10 0.00939 0.01621 0.00961
O11 0.00208 0.00338 -0.01667
O12 -0.00095 0.00439 0.00598
Na1 -0.00005 0.00184 -0.00082
Na2 -0.00001 -0.00118 0.00631
S1 -0.00100 -0.00397 0.00057
S2 0.00318 0.00492 -0.00038
Cu1 -0.00005 -0.00240 -0.00258
Cu2 -0.00110 -0.00339 -0.00160
Cu3 0.00074 -0.00669 -0.00239
Ag1 0.00096 0.00332 -0.00453
Ag2 -0.00165 0.00034 0.00082
In1 -0.00146 0.00123 -0.00058
In2 0.00125 -0.00242 0.01341
Sn1 0.00800 0.01124 -0.01622
Sn2 0.04379 -0.08449 0.08887
Sn3 -0.03091 0.00369 0.09189
Sn4 -0.00972 -0.00353 -0.02074

O8 moved by 0.00006 0.00527 -0.01404
Li1 -0.00066 -0.00183 0.00646
Li2 -0.00046 -0.00106 0.00378
Li3 -0.00080 0.00418 -0.01382
O1 0.00636 0.00480 -0.02398
O2 -0.00099 0.00338 -0.00722
O3 -0.00905 -0.00060 -0.00715
O4 0.01277 0.01979 0.00047
O5 0.00029 -0.00183 -0.01057
O6 -0.00156 0.00021 -0.00188
O7 0.01151 0.00322 -0.00634
O8 0.01681 -0.11418 0.25185
O9 -0.00667 0.01277 -0.03346
O10 -0.00888 -0.01750 -0.01146
O11 -0.00062 -0.00616 0.01841
O12 0.00198 -0.00544 -0.00826
Na1 -0.00048 -0.00156 -0.00022
Na2 0.00124 0.00125 -0.00567
S1 -0.00166 0.00075 0.00084
S2 0.00255 0.00059 -0.00408
Cu1 -0.00051 0.00077 0.00029
Cu2 0.00067 0.00445 0.00347
Cu3 -0.00081 0.00284 0.00135
Ag1 0.00027 0.00575 0.00198
Ag2 -0.00190 -0.00032 0.00146
In1 -0.00034 -0.00169 0.00195
In2 -0.00036 0.00279 -0.01356
Sn1 -0.00517 -0.01018 0.01623
Sn2 -0.05043 0.09314 -0.09557
Sn3 0.02957 -0.00238 -0.08708
Sn4 0.00738 0.00407 0.02183

O9 moved by 0.01500 -0.00001 -0.00001
Li1 0.01436 0.00717 -0.01314
Li2 0.00137 -0.00002 0.00314
Li3 -0.00008 -0.00128 0.00044
O1 -0.00017 -0.00164 -0.00014
O2 0.01691 -0.00572 0.00710
O3 -0.00006 0.00044 0.00135
O4 0.00001 -0.00254 0.00165
O5 0.00020 0.00179 0.01231
O6 -0.00003 -0.00265 0.00093
O7 0.04906 0.00359 0.00141
O8 -0.00206 -0.00091 0.00568
O9 -0.24080 -0.02778 -0.05105
O10 -0.00279 0.01248 -0.00581
O11 0.00189 -0.00295 0.00235
O12 0.01478 -0.01340 -0.00796
Na1 -0.00070 -0.00067 -0.00094
Na2 0.00278 -0.00079 -0.00149
S1 -0.00097 -0.00282 0.00058
S2 0.00273 0.00300 -0.00262
Cu1 0.00030 0.00151 0.00041
Cu2 -0.00032 0.00051 0.00096
Cu3 -0.00022 -0.00154 -0.00018
Ag1 0.00079 0.00307 -0.00140
Ag2 -0.00145 -0.00003 0.00083
In1 -0.00201 0.00309 0.00034
In2 -0.00172 0.00076 0.00059
Sn1 0.00098 0.00479 -0.00525
Sn2 -0.00170 0.00334 -0.00297
Sn3 0.03613 -0.03670 0.01403
Sn4 0.11290 0.05593 0.03890

O9 moved by -0.01500 0.00001 0.00001
Li1 -0.01484 -0.00558 0.01413
Li2 -0.00213 -0.00090 -0.00180
Li3 -0.00056 -0.00040 -0.00128
O1 0.00243 0.00099 -0.00037
O2 -0.01767 0.00476 -0.00393
O3 -0.00003 0.00219 -0.00012
O4 0.00131 0.00067 -0.00008
O5 0.00076 -0.00971 -0.01453
O6 -0.00228 -0.00234 -0.00046
O7 -0.04906 0.00244 0.00148
O8 0.00099 0.00380 -0.00512
O9 0.22965 0.02195 0.04872
O10 0.00292 -0.01395 0.00399
O11 -0.00066 0.00037 -0.00061
O12 -0.01383 0.01255 0.00587
Na1 0.00018 0.00095 -0.00009
Na2 -0.00147 0.00119 0.00195
S1 -0.00171 -0.00043 0.00083
S2 0.00301 0.00252 -0.00187
Cu1 -0.00087 -0.00315 -0.00269
Cu2 -0.00011 0.00053 0.00090
Cu3 0.00015 -0.00240 -0.00090
Ag1 0.00045 0.00601 -0.00114
Ag2 -0.00210 0.00003 0.00144
In1 0.00022 -0.00345 0.00103
In2 0.00269 -0.00048 -0.00078
Sn1 0.00203 -0.00370 0.00518
Sn2 -0.00001 -0.00260 0.00164
Sn3 -0.03462 0.03756 -0.01707
Sn4 -0.10477 -0.04938 -0.03426

O9 moved by -0.00048 0.01499 0.00000
Li1 0.00651 0.01105 -0.01286
Li2 0.00002 -0.00062 -0.00150
Li3 -0.00075 0.00095 0.00043
O1 0.00100 -0.00020 -0.00567
O2 -0.00615 -0.00119 -0.00563
O3 -0.00103 0.00090 -0.00165
O4 0.00124 0.00006 0.00033
O5 0.00489 -0.00680 0.01048
O6 -0.00050 -0.00363 -0.00016
O7 -0.00167 -0.00624 0.00132
O8 -0.00160 0.00218 -0.01245
O9 -0.01667 -0.20923 0.05124
O10 0.01533 0.03734 -0.01002
O11 -0.00075 0.00344 -0.00185
O12 -0.01100 0.01010 0.00634
Na1 -0.00054 -0.00097 -0.00158
Na2 -0.00047 0.00256 -0.00203
S1 -0.00396 0.00551 0.00107
S2 0.00298 0.00393 -0.00292
Cu1 -0.00122 -0.00617 -0.00107
Cu2 0.00029 0.00131 0.00130
Cu3 -0.00021 -0.00208 -0.00080
Ag1 0.00126 0.00102 -0.00492
Ag2 -0.00167 -0.00234 0.00038
In1 0.00113 -0.00394 0.00164
In2 -0.00311 -0.01065 0.00635
Sn1 0.00028 0.00778 0.00575
Sn2 0.00092 -0.00177 0.00627
Sn3 -0.04451 0.10644 -0.04239
Sn4 0.06007 0.06127 0.01462

O9 moved by 0.00048 -0.01499 0.00000
Li1 -0.00723 -0.00911 0.01376
Li2 -0.00078 -0.00026 0.00284
Li3 0.00007 -0.00261 -0.00135
O1 0.00125 -0.00041 0.00514
O2 0.00521 0.00064 0.00837
O3 0.00093 0.00174 0.00288
O4 0.00009 -0.00194 0.00117
O5 -0.00375 -0.00134 -0.01288
O6 -0.00182 -0.00138 0.00058
O7 0.00155 0.01191 0.00226
O8 0.00047 0.00067 0.01281
O9 0.01801 0.20377 -0.04715
O10 -0.01439 -0.03779 0.00801
O11 0.00204 -0.00612 0.00358
O12 0.01171 -0.01112 -0.00839
Na1 0.00002 0.00126 0.00057
Na2 0.00178 -0.00222 0.00242
S1 0.00136 -0.00879 0.00030
S2 0.00276 0.00157 -0.00157
Cu1 0.00066 0.00453 -0.00121
Cu2 -0.00073 -0.00029 0.00053
Cu3 0.00015 -0.00188 -0.00027
Ag1 -0.00003 0.00807 0.00230
Ag2 -0.00189 0.00248 0.00191
In1 -0.00296 0.00342 -0.00033
In2 0.00403 0.01093 -0.00639
Sn1 0.00265 -0.00668 -0.00561
Sn2 -0.00258 0.00251 -0.00755
Sn3 0.04197 -0.10098 0.03634
Sn4 -0.06047 -0.06058 -0.01302

O9 moved by -0.00006 -0.00527 0.01404
Li1 -0.01873 -0.01560 0.03911
Li2 0.00188 -0.00388 -0.00147
Li3 0.00289 -0.00072 -0.00521
O1 0.00035 -0.00460 0.01084
O2 0.00679 -0.00549 0.00604
O3 0.00189 0.00021 0.00571
O4 -0.00111 -0.00415 0.00616
O5 0.01058 0.01013 0.01496
O6 -0.00034 -0.00331 0.00446
O7 0.00424 0.00126 -0.00217
O8 0.00435 -0.01593 0.03182
O9 -0.03490 0.11701 -0.15391
O10 -0.00894 -0.02169 -0.00620
O11 0.00298 -0.00725 0.00218
O12 0.00081 0.00170 -0.01028
Na1 -0.00044 -0.00037 -0.00193
Na2 0.00009 -0.00367 0.00235
S1 -0.00113 -0.00185 -0.00061
S2 0.00231 0.00314 -0.00070
Cu1 -0.00023 0.00075 -0.00228
Cu2 -0.00024 -0.00031 0.00084
Cu3 -0.00014 -0.00095 -0.00013
Ag1 0.00076 0.00348 0.00191
Ag2 -0.00189 0.00064 0.00231
In1 -0.00166 0.00502 0.00303
In2 0.00111 0.00587 -0.00361
Sn1 -0.00112 0.00538 -0.01569
Sn2 -0.00528 0.01095 -0.01561
Sn3 0.03379 -0.06457 0.05350
Sn4 0.00143 -0.01117 0.03458

O9 moved by 0.00006 0.00527 -0.01404
Li1 0.01634 0.01594 -0.03580
Li2 -0.00261 0.00292 0.00280
Li3 -0.00362 -0.00094 0.00433
O1 0.00194 0.00394 -0.01133
O2 -0.00762 0.00482 -0.00331
O3 -0.00203 0.00241 -0.00451
O4 0.00248 0.00236 -0.00457
O5 -0.00929 -0.01784 -0.01728
O6 -0.00198 -0.00169 -0.00401
O7 -0.00441 0.00450 0.00580
O8 -0.00561 0.01925 -0.03218
O9 0.03924 -0.11809 0.15410
O10 0.00943 0.02025 0.00461
O11 -0.00178 0.00466 -0.00037
O12 0.00026 -0.00286 0.00803
Na1 -0.00008 0.00066 0.00090
Na2 0.00118 0.00399 -0.00203
S1 -0.00155 -0.00136 0.00202
S2 0.00342 0.00236 -0.00381
Cu1 -0.00032 -0.00235 0.00001
Cu2 -0.00019 0.00136 0.00102
Cu3 0.00007 -0.00295 -0.00092
Ag1 0.00047 0.00561 -0.00445
Ag2 -0.00167 -0.00059 -0.00001
In1 -0.00015 -0.00549 -0.00165
In2 -0.00013 -0.00559 0.00341
Sn1 0.00398 -0.00433 0.01569
Sn2 0.00369 -0.01036 0.01426
Sn3 -0.03483 0.06810 -0.05687
Sn4 -0.00455 0.01134 -0.03386

O10 moved by 0.01500 -0.00001 -0.00001
Li1 -0.00128 0.00120 0.00146
Li2 0.00004 -0.00019 0.00056
Li3 0.00181 -0.00063 0.00152
O1 0.00050 -0.00100 0.00015
O2 0.00016 -0.00093 0.00230
O3 0.00077 0.00208 0.00149
O4 -0.00012 -0.00221 -0.00067
O5 0.00028 -0.00480 -0.00130
O6 -0.00116 -0.00265 0.00063
O7 0.01392 -0.00699 -0.00172
O8 0.00070 0.00454 0.01104
O9 -0.00357 0.01574 -0.00397
O10 -0.18099 -0.05838 0.00227
O11 0.02838 -0.00713 0.00311
O12 0.03467 0.00059 -0.00056
Na1 -0.00040 0.00000 -0.00017
Na2 -0.00052 -0.00026 -0.00002
S1 -0.00117 -0.00063 0.00030
S2 0.00204 0.00307 -0.00148
Cu1 0.00244 -0.00067 -0.00082
Cu2 -0.00004 0.00019 0.00083
Cu3 0.00108 -0.00297 -0.00114
Ag1 0.00123 0.00669 -0.00168
Ag2 -0.00086 -0.00016 0.00069
In1 -0.00214 -0.00027 0.00106
In2 0.02396 0.03096 -0.03093
Sn1 0.00147 0.00169 -0.00010
Sn2 -0.00206 0.00477 -0.00231
Sn3 0.05740 0.03251 0.01684
Sn4 0.02352 -0.01412 0.00268

O10 moved by -0.01500 0.00001 0.00001
Li1 0.00081 0.00070 -0.00102
Li2 -0.00081 -0.00073 0.00073
Li3 -0.00247 -0.00103 -0.00239
O1 0.00178 0.00036 -0.00070
O2 -0.00114 0.00025 0.00044
O3 -0.00089 0.00053 -0.00030
O4 0.00147 0.00037 0.00225
O5 0.00084 -0.00311 -0.00109
O6 -0.00117 -0.00236 -0.00021
O7 -0.01378 0.01260 0.00514
O8 -0.00173 -0.00161 -0.01075
O9 0.00214 -0.01375 0.00457
O10 0.18782 0.06194 -0.00119
O11 -0.02733 0.00472 -0.00183
O12 -0.03368 -0.00184 -0.00107
Na1 -0.00012 0.00028 -0.00086
Na2 0.00191 0.00072 0.00057
S1 -0.00153 -0.00262 0.00111
S2 0.00370 0.00245 -0.00300
Cu1 -0.00301 -0.00105 -0.00148
Cu2 -0.00037 0.00086 0.00104
Cu3 -0.00116 -0.00096 0.00005
Ag1 0.00000 0.00223 -0.00105
Ag2 -0.00269 0.00013 0.00158
In1 0.00036 -0.00021 0.00029
In2 -0.02306 -0.02973 0.02966
Sn1 0.00151 -0.00057 0.00015
Sn2 0.00035 -0.00403 0.00114
Sn3 -0.06219 -0.03824 -0.02074
Sn4 -0.02547 0.01373 -0.00102

O10 moved by -0.00048 0.01499 0.00000
Li1 -0.00190 -0.00324 0.00426
Li2 -0.00104 0.00091 0.00343
Li3 0.00019 -0.00214 -0.00490
O1 0.00040 0.00275 0.00018
O2 -0.00291 0.01018 -0.00331
O3 0.00188 0.00239 0.00312
O4 -0.00086 -0.00326 -0.00897
O5 -0.00030 -0.00323 -0.01542
O6 -0.00219 -0.00214 -0.00301
O7 -0.01234 0.01235 0.00916
O8 0.00467 -0.00121 0.01685
O9 0.01224 0.03800 -0.00757
O10 -0.05538 -0.20151 0.05719
O11 0.00388 -0.00956 -0.00310
O12 -0.00001 -0.00866 -0.00727
Na1 -0.00030 0.00125 0.00117
Na2 0.00053 -0.00475 -0.00236
S1 -0.00052 0.00679 -0.00005
S2 0.00302 0.00272 -0.00181
Cu1 0.00046 0.00296 0.00274
Cu2 -0.00244 -0.00186 -0.00148
Cu3 0.00143 -0.00417 -0.00061
Ag1 0.00253 0.01628 0.01022
Ag2 -0.00365 0.00051 0.00068
In1 -0.00066 -0.00366 -0.00113
In2 0.02731 0.04814 -0.05040
Sn1 0.00186 -0.00310 0.00848
Sn2 -0.00231 0.01000 -0.00077
Sn3 0.03522 0.05162 -0.00062
Sn4 -0.00874 0.04565 -0.00463

O10 moved by 0.00048 -0.01499 0.00000
Li1 0.00145 0.00512 -0.00386
Li2 0.00031 -0.00183 -0.00210
Li3 -0.00086 0.00044 0.00405
O1 0.00187 -0.00338 -0.00070
O2 0.00194 -0.01081 0.00608
O3 -0.00198 0.00027 -0.00189
O4 0.00220 0.00139 0.01053
O5 0.00144 -0.00468 0.01321
O6 -0.00012 -0.00287 0.00348
O7 0.01266 -0.00657 -0.00579
O8 -0.00585 0.00431 -0.01649
O9 -0.01442 -0.03704 0.00833
O10 0.05319 0.20441 -0.05889
O11 -0.00254 0.00689 0.00486
O12 0.00106 0.00776 0.00500
Na1 -0.00023 -0.00095 -0.00219
Na2 0.00086 0.00518 0.00294
S1 -0.00213 -0.00976 0.00144
S2 0.00272 0.00279 -0.00269
Cu1 -0.00101 -0.00458 -0.00500
Cu2 0.00201 0.00289 0.00334
Cu3 -0.00151 0.00025 -0.00046
Ag1 -0.00121 -0.00714 -0.01228
Ag2 0.00008 -0.00051 0.00158
In1 -0.00112 0.00322 0.00245
In2 -0.02454 -0.04643 0.04746
Sn1 0.00108 0.00421 -0.00848
Sn2 0.00064 -0.00931 -0.00062
Sn3 -0.03494 -0.05359 -0.00158
Sn4 0.00901 -0.04964 0.00830

O10 moved by -0.00006 -0.00527 0.01404
Li1 0.00062 0.00346 -0.00201
Li2 0.00120 -0.00039 -0.00296
Li3 0.00194 -0.00366 -0.00147
O1 -0.00046 -0.00014 0.00537
O2 0.00196 -0.00551 0.00338
O3 0.00100 0.00425 0.00493
O4 0.00100 -0.00190 0.02119
O5 0.00361 -0.01813 0.02185
O6 0.00051 -0.00381 0.00643
O7 0.00105 0.00493 -0.00835
O8 0.00701 0.01370 0.00905
O9 -0.01014 -0.02101 -0.00562
O10 0.02048 0.12441 -0.17410
O11 0.00066 0.00063 0.00649
O12 0.00332 -0.00046 -0.00072
Na1 -0.00039 0.00117 -0.00384
Na2 0.00063 0.00064 0.00199
S1 -0.00282 -0.00933 -0.00090
S2 0.00211 0.00412 -0.00134
Cu1 0.00009 -0.00294 -0.00271
Cu2 -0.00156 -0.00166 -0.00024
Cu3 0.00179 -0.00332 0.00023
Ag1 0.00093 0.01522 0.01156
Ag2 -0.00206 0.00148 0.00271
In1 -0.00101 0.00064 0.00648
In2 -0.03642 -0.05638 0.07282
Sn1 0.00100 0.00602 -0.01686
Sn2 -0.00596 -0.00193 -0.01662
Sn3 0.00168 -0.01877 0.03347
Sn4 0.00830 -0.03130 0.02984

O10 moved by 0.00006 0.00527 -0.01404
Li1 -0.00108 -0.00156 0.00247
Li2 -0.00190 -0.00055 0.00430
Li3 -0.00263 0.00203 0.00059
O1 0.00270 -0.00058 -0.00594
O2 -0.00291 0.00485 -0.00070
O3 -0.00110 -0.00165 -0.00372
O4 0.00027 0.00005 -0.02000
O5 -0.00241 0.00985 -0.02366
O6 -0.00279 -0.00121 -0.00598
O7 -0.00111 0.00098 0.01188
O8 -0.00827 -0.01092 -0.00859
O9 0.00833 0.02297 0.00595
O10 -0.02646 -0.12898 0.17562
O11 0.00063 -0.00328 -0.00474
O12 -0.00218 -0.00057 -0.00159
Na1 -0.00015 -0.00093 0.00282
Na2 0.00076 -0.00021 -0.00146
S1 0.00017 0.00629 0.00232
S2 0.00361 0.00141 -0.00317
Cu1 -0.00063 0.00130 0.00041
Cu2 0.00113 0.00271 0.00210
Cu3 -0.00185 -0.00059 -0.00129
Ag1 0.00034 -0.00559 -0.01336
Ag2 -0.00147 -0.00151 -0.00045
In1 -0.00081 -0.00113 -0.00515
In2 0.04151 0.06203 -0.07829
Sn1 0.00185 -0.00472 0.01698
Sn2 0.00437 0.00277 0.01534
Sn3 0.00101 0.01784 -0.03509
Sn4 -0.00886 0.02893 -0.02755

O11 moved by 0.01500 -0.00001 -0.00001
Li1 0.00006 0.00100 0.00035
Li2 -0.00050 -0.00054 0.00061
Li3 -0.00508 -0.00239 -0.00123
O1 0.00230 0.00023 -0.00249
O2 -0.00009 -0.00095 0.00065
O3 -0.00186 0.00392 0.00348
O4 0.02613 0.00324 0.00008
O5 0.00026 -0.00353 -0.00122
O6 -0.00308 -0.00150 0.00198
O7 -0.00298 0.00927 -0.00084
O8 0.01586 -0.02726 -0.00908
O9 0.00043 -0.00031 0.00232
O10 0.02804 0.00322 0.00103
O11 -0.22328 0.10406 0.02543
O12 -0.00064 0.00004 -0.00040
Na1 -0.00031 -0.00002 -0.00128
Na2 0.00148 0.00264 -0.00065
S1 0.00409 -0.00475 -0.00119
S2 0.00250 0.00246 -0.00339
Cu1 -0.00049 -0.00144 -0.00127
Cu2 0.00017 0.00038 0.00140
Cu3 -0.00012 -0.00141 -0.00011
Ag1 0.00053 0.00419 -0.00146
Ag2 -0.00269 -0.00146 0.00110
In1 -0.00048 0.00018 0.00283
In2 0.11252 -0.04584 -0.01156
Sn1 0.00017 0.00097 0.00025
Sn2 0.02282 -0.01753 -0.01189
Sn3 0.02694 -0.02833 0.00490
Sn4 -0.00264 0.00148 0.00167

O11 moved by -0.01500 0.00001 0.00001
Li1 -0.00050 0.00089 0.00007
Li2 -0.00020 -0.00037 0.00072
Li3 0.00440 0.00076 0.00037
O1 -0.00006 -0.00089 0.00196
O2 -0.00085 0.00029 0.00210
O3 0.00183 -0.00128 -0.00222
O4 -0.02483 -0.00507 0.00090
O5 0.00093 -0.00445 -0.00111
O6 0.00087 -0.00355 -0.00142
O7 0.00317 -0.00338 0.00428
O8 -0.01709 0.02978 0.00929
O9 -0.00212 0.00241 -0.00176
O10 -0.02768 -0.00500 -0.00231
O11 0.23595 -0.10978 -0.02461
O12 0.00168 -0.00107 -0.00188
Na1 -0.00023 0.00029 0.00027
Na2 -0.00008 -0.00221 0.00120
S1 -0.00687 0.00169 0.00266
S2 0.00323 0.00305 -0.00112
Cu1 -0.00006 -0.00019 -0.00101
Cu2 -0.00060 0.00064 0.00044
Cu3 0.00006 -0.00253 -0.00096
Ag1 0.00070 0.00487 -0.00114
Ag2 -0.00085 0.00147 0.00115
In1 -0.00133 -0.00068 -0.00151
In2 -0.12309 0.05075 0.01263
Sn1 0.00264 0.00024 -0.00012
Sn2 -0.02439 0.01799 0.00975
Sn3 -0.02480 0.02611 -0.00599
Sn4 0.00027 -0.00072 -0.00059

O11 moved by -0.00048 0.01499 0.00000
Li1 -0.00024 -0.00075 0.00087
Li2 -0.00013 -0.00066 0.00252
Li3 0.00085 -0.00307 -0.00315
O1 0.00067 -0.00045 0.00304
O2 -0.00150 0.00275 -0.00078
O3 0.00319 0.00200 0.01046
O4 -0.00279 -0.00803 -0.00469
O5 0.00038 -0.00408 -0.00411
O6 -0.00250 -0.00589 -0.01107
O7 0.00948 0.02067 -0.00988
O8 -0.02502 0.02362 0.01334
O9 -0.00255 0.00584 -0.00436
O10 -0.00661 -0.00923 -0.00207
O11 0.11329 -0.17370 0.02228
O12 0.00137 -0.00332 -0.00985
Na1 0.00024 -0.00049 0.00124
Na2 0.00090 -0.00552 0.00020
S1 -0.00557 0.00540 0.00448
S2 0.00311 0.00329 -0.00073
Cu1 -0.00024 0.00176 0.00059
Cu2 -0.00078 -0.00212 -0.00060
Cu3 0.00014 -0.00316 -0.00208
Ag1 0.00056 0.00566 -0.00007
Ag2 -0.00236 -0.00100 -0.00132
In1 -0.00117 -0.00161 -0.00249
In2 -0.04123 0.02474 -0.00074
Sn1 0.00234 0.00718 0.00235
Sn2 -0.01414 0.04052 0.01565
Sn3 -0.02372 0.07817 -0.03203
Sn4 -0.00589 0.00150 0.01305

O11 moved by 0.00048 -0.01499 0.00000
Li1 -0.00021 0.00263 -0.00046
Li2 -0.00059 -0.00025 -0.00121
Li3 -0.00153 0.00138 0.00231
O1 0.00159 -0.00016 -0.00355
O2 0.00055 -0.00342 0.00358
O3 -0.00330 0.00070 -0.00928
O4 0.00404 0.00615 0.00631
O5 0.00079 -0.00390 0.00181
O6 0.00022 0.00081 0.01161
O7 -0.00970 -0.01528 0.01359
O8 0.02454 -0.02121 -0.01337
O9 0.00084 -0.00370 0.00495
O10 0.00703 0.00786 0.00023
O11 -0.11483 0.17742 -0.02423
O12 -0.00040 0.00232 0.00770
Na1 -0.00076 0.00079 -0.00224
Na2 0.00049 0.00596 0.00035
S1 0.00283 -0.00847 -0.00302
S2 0.00262 0.00222 -0.00377
Cu1 -0.00032 -0.00339 -0.00286
Cu2 0.00034 0.00314 0.00245
Cu3 -0.00021 -0.00079 0.00099
Ag1 0.00067 0.00343 -0.00247
Ag2 -0.00122 0.00098 0.00353
In1 -0.00065 0.00113 0.00382
In2 0.04135 -0.02488 0.00081
Sn1 0.00055 -0.00611 -0.00242
Sn2 0.01290 -0.03983 -0.01766
Sn3 0.02878 -0.08456 0.03462
Sn4 0.00366 -0.00096 -0.01208

O11 moved by -0.00006 -0.00527 0.01404
Li1 -0.00016 0.00121 -0.00302
Li2 0.00023 0.00231 -0.00491
Li3 0.00025 -0.00236 0.00344
O1 -0.00125 0.00361 0.00594
O2 -0.00089 -0.00086 0.00896
O3 0.00351 0.01312 0.00675
O4 -0.00345 0.00008 0.00575
O5 0.00108 -0.00756 0.00769
O6 0.00547 -0.00733 0.03062
O7 -0.00668 -0.01249 0.00241
O8 -0.00035 0.00766 -0.01684
O9 0.00112 -0.00310 0.00221
O10 0.00460 -0.00140 0.00371
O11 -0.01560 0.08555 -0.17205
O12 -0.00312 -0.00633 0.02024
Na1 -0.00141 0.00355 -0.00147
Na2 -0.00020 0.00197 0.00171
S1 0.00001 -0.00455 -0.00280
S2 0.00242 0.00224 -0.00014
Cu1 -0.00039 -0.00462 -0.00206
Cu2 -0.00025 -0.00274 -0.00081
Cu3 0.00046 -0.00390 -0.00157
Ag1 0.00092 0.00353 -0.00445
Ag2 -0.00222 -0.00060 0.00179
In1 0.00027 0.00020 0.00139
In2 0.00427 -0.00749 0.02176
Sn1 -0.00666 -0.00466 -0.01658
Sn2 -0.00824 -0.00296 0.05307
Sn3 0.02067 -0.06143 0.06136
Sn4 0.00566 0.00939 -0.01203

O11 moved by 0.00006 0.00527 -0.01404
Li1 -0.00030 0.00071 0.00346
Li2 -0.00099 -0.00325 0.00622
Li3 -0.00091 0.00068 -0.00431
O1 0.00350 -0.00427 -0.00643
O2 -0.00007 0.00012 -0.00625
O3 -0.00370 -0.01064 -0.00555
O4 0.00495 -0.00192 -0.00412
O5 0.00003 -0.00040 -0.01002
O6 -0.00793 0.00251 -0.03089
O7 0.00655 0.01807 0.00096
O8 -0.00095 -0.00455 0.01724
O9 -0.00281 0.00521 -0.00168
O10 -0.00398 0.00003 -0.00556
O11 0.01105 -0.07970 0.17507
O12 0.00401 0.00511 -0.02192
Na1 0.00090 -0.00329 0.00043
Na2 0.00157 -0.00152 -0.00115
S1 -0.00263 0.00126 0.00419
S2 0.00332 0.00330 -0.00435
Cu1 -0.00017 0.00292 -0.00025
Cu2 -0.00017 0.00378 0.00268
Cu3 -0.00052 -0.00003 0.00050
Ag1 0.00032 0.00552 0.00189
Ag2 -0.00134 0.00059 0.00051
In1 -0.00206 -0.00066 0.00002
In2 -0.00224 0.00724 -0.02193
Sn1 0.00971 0.00591 0.01662
Sn2 0.00845 0.00156 -0.05861
Sn3 -0.01572 0.05437 -0.05986
Sn4 -0.00781 -0.00865 0.01316

O12 moved by 0.01500 -0.00001 -0.00001
Li1 0.00048 0.00336 -0.00169
Li2 0.00577 -0.00015 0.00082
Li3 -0.00167 -0.00084 -0.00104
O1 0.00224 0.00151 -0.00021
O2 -0.00158 0.00637 0.00073
O3 -0.00029 0.00078 0.00022
O4 0.00063 -0.00058 -0.00113
O5 0.02281 -0.00024 -0.01111
O6 -0.00243 -0.00261 -0.00093
O7 -0.00548 0.00972 0.01431
O8 -0.00028 0.00164 -0.00131
O9 0.01351 -0.00998 -0.00349
O10 0.03433 -0.00004 0.00212
O11 -0.00056 -0.00043 -0.00260
O12 -0.15151 -0.02377 0.03274
Na1 0.00000 0.00089 0.00044
Na2 0.00183 -0.00011 0.00084
S1 -0.00122 -0.00210 0.00058
S2 0.00353 0.00372 0.00048
Cu1 0.00404 -0.00135 -0.00398
Cu2 0.00040 -0.00036 -0.00093
Cu3 -0.00043 -0.00149 0.00081
Ag1 0.00156 0.00457 -0.00198
Ag2 -0.00185 0.00182 0.00101
In1 0.00048 -0.00292 -0.00051
In2 0.00179 0.00124 0.00004
Sn1 0.00274 -0.00329 0.00399
Sn2 -0.00110 0.00059 0.00152
Sn3 0.03583 -0.01053 -0.03713
Sn4 0.03650 0.02463 0.00742

O12 moved by -0.01500 0.00001 0.00001
Li1 -0.00089 -0.00147 0.00213
Li2 -0.00634 -0.00085 0.00084
Li3 0.00097 -0.00081 0.00015
O1 0.00000 -0.00220 -0.00033
O2 0.00072 -0.00713 0.00201
O3 0.00019 0.00184 0.00100
O4 0.00071 -0.00128 0.00271
O5 -0.02188 -0.00800 0.00926
O6 0.00014 -0.00241 0.00138
O7 0.00572 -0.00387 -0.01078
O8 -0.00093 0.00134 0.00172
O9 -0.01511 0.01186 0.00399
O10 -0.03403 -0.00118 -0.00445
O11 0.00175 -0.00215 0.00440
O12 0.15682 0.02787 -0.03146
Na1 -0.00054 -0.00062 -0.00149
Na2 -0.00043 0.00056 -0.00029
S1 -0.00146 -0.00110 0.00084
S2 0.00217 0.00176 -0.00503
Cu1 -0.00454 -0.00061 0.00158
Cu2 -0.00085 0.00139 0.00279
Cu3 0.00039 -0.00243 -0.00189
Ag1 -0.00033 0.00443 -0.00063
Ag2 -0.00171 -0.00183 0.00127
In1 -0.00231 0.00244 0.00186
In2 -0.00092 -0.00105 -0.00013
Sn1 0.00011 0.00457 -0.00399
Sn2 -0.00051 0.00011 -0.00284
Sn3 -0.03320 0.00869 0.03309
Sn4 -0.04364 -0.02784 -0.00765

O12 moved by -0.00048 0.01499 0.00000
Li1 0.00199 -0.00925 0.00208
Li2 -0.00142 0.00904 0.00123
Li3 -0.00214 -0.00071 -0.00473
O1 0.00167 0.00497 0.00084
O2 0.00327 0.02710 -0.00402
O3 0.00033 0.00512 0.00320
O4 0.00060 -0.00127 -0.00062
O5 0.00388 -0.00800 -0.00866
O6 -0.00193 -0.00115 -0.00535
O7 0.00590 0.01132 0.02866
O8 -0.00130 -0.00010 0.00491
O9 -0.01410 0.01156 0.00655
O10 0.00031 -0.00895 -0.00400
O11 0.00120 -0.00413 -0.00617
O12 -0.01951 -0.15785 -0.07294
Na1 -0.00008 0.00211 0.00014
Na2 0.00161 -0.00331 -0.00193
S1 -0.00184 -0.00208 -0.00200
S2 0.00337 0.00648 0.00587
Cu1 0.00049 0.04756 0.01385
Cu2 0.00207 -0.00018 -0.00080
Cu3 -0.00065 -0.00499 -0.00221
Ag1 0.00042 0.00847 -0.00071
Ag2 -0.00173 0.00354 0.00247
In1 0.00200 -0.00706 0.00120
In2 0.00248 0.00203 0.00255
Sn1 -0.00098 -0.00417 0.00767
Sn2 -0.00137 0.00080 -0.00017
Sn3 -0.00378 0.03357 0.01849
Sn4 0.01931 0.03956 0.01463

O12 moved by 0.00048 -0.01499 0.00000
Li1 -0.00252 0.01120 -0.00168
Li2 0.00066 -0.00991 0.00012
Li3 0.00146 -0.00095 0.00384
O1 0.00060 -0.00557 -0.00134
O2 -0.00440 -0.02813 0.00692
O3 -0.00043 -0.00245 -0.00194
O4 0.00073 -0.00057 0.00220
O5 -0.00276 0.00015 0.00634
O6 -0.00038 -0.00383 0.00582
O7 -0.00594 -0.00548 -0.02562
O8 0.00012 0.00312 -0.00447
O9 0.01272 -0.00952 -0.00610
O10 0.00009 0.00742 0.00222
O11 0.00003 0.00153 0.00791
O12 0.02254 0.15248 0.06932
Na1 -0.00045 -0.00182 -0.00117
Na2 -0.00022 0.00375 0.00249
S1 -0.00083 -0.00119 0.00339
S2 0.00235 -0.00093 -0.01023
Cu1 -0.00063 -0.04407 -0.01379
Cu2 -0.00251 0.00123 0.00268
Cu3 0.00059 0.00107 0.00114
Ag1 0.00083 0.00064 -0.00182
Ag2 -0.00182 -0.00348 -0.00018
In1 -0.00383 0.00673 0.00019
In2 -0.00153 -0.00171 -0.00274
Sn1 0.00395 0.00521 -0.00770
Sn2 -0.00029 -0.00015 -0.00119
Sn3 0.00585 -0.03459 -0.02042
Sn4 -0.02389 -0.04015 -0.01415

O12 moved by -0.00006 -0.00527 0.01404
Li1 -0.00231 0.00690 0.00283
Li2 0.00169 -0.00535 0.00922
Li3 -0.00134 -0.00103 -0.00405
O1 0.00090 -0.00247 0.00137
O2 -0.00325 -0.01273 -0.00245
O3 0.00002 0.00083 0.00398
O4 0.00006 -0.00179 0.00655
O5 -0.00837 -0.00904 0.00403
O6 -0.00062 -0.00850 0.01220
O7 0.00832 0.02040 0.01249
O8 -0.00235 0.00282 0.00601
O9 -0.00282 0.00419 -0.00851
O10 -0.00005 -0.00363 -0.00153
O11 0.00112 -0.00842 0.02115
O12 0.03774 -0.00981 -0.16341
Na1 0.00012 -0.00049 -0.00293
Na2 0.00159 -0.00162 -0.00135
S1 -0.00129 -0.00104 0.00004
S2 0.00415 0.00695 0.00419
Cu1 -0.00242 -0.00221 0.00011
Cu2 0.00048 0.00041 0.00236
Cu3 -0.00038 -0.00201 0.00004
Ag1 0.00141 0.00323 0.00140
Ag2 -0.00202 -0.00173 0.00202
In1 -0.00186 -0.00056 0.00367
In2 -0.00440 0.00772 -0.00517
Sn1 0.00354 0.00918 -0.00833
Sn2 -0.00028 0.00188 -0.01513
Sn3 -0.02993 0.00933 0.08311
Sn4 0.00263 -0.00137 0.03615

O12 moved by 0.00006 0.00527 -0.01404
Li1 0.00185 -0.00499 -0.00236
Li2 -0.00168 0.00417 -0.00646
Li3 0.00064 -0.00062 0.00317
O1 0.00138 0.00181 -0.00194
O2 0.00228 0.01197 0.00512
O3 -0.00015 0.00174 -0.00279
O4 0.00129 -0.00006 -0.00500
O5 0.00940 0.00102 -0.00644
O6 -0.00171 0.00340 -0.01165
O7 -0.00846 -0.01488 -0.00898
O8 0.00116 0.00016 -0.00554
O9 0.00112 -0.00211 0.00916
O10 0.00058 0.00212 -0.00018
O11 0.00010 0.00602 -0.01992
O12 -0.04148 0.01167 0.16543
Na1 -0.00062 0.00075 0.00188
Na2 -0.00020 0.00207 0.00189
S1 -0.00139 -0.00216 0.00140
S2 0.00160 -0.00138 -0.00870
Cu1 0.00196 -0.00003 -0.00258
Cu2 -0.00093 0.00064 -0.00049
Cu3 0.00032 -0.00190 -0.00109
Ag1 -0.00017 0.00581 -0.00396
Ag2 -0.00154 0.00173 0.00025
In1 0.00005 0.00007 -0.00233
In2 0.00548 -0.00753 0.00503
Sn1 -0.00055 -0.00795 0.00844
Sn2 -0.00143 -0.00107 0.01391
Sn3 0.03561 -0.01277 -0.09029
Sn4 -0.00445 0.00233 -0.03494

Na1 moved by 0.01500 -0.00001 -0.00001
Li1 0.00000 0.00089 -0.00004
Li2 0.00696 -0.00008 0.00150
Li3 -0.00056 -0.00087 -0.00036
O1 -0.00009 -0.00064 -0.00009
O2 0.00023 -0.00052 0.00227
O3 0.00082 0.00306 0.00020
O4 0.00368 -0.00131 0.00028
O5 0.00473 -0.00382 -0.00127
O6 -0.00012 -0.00031 0.00006
O7 0.00016 0.00304 0.00174
O8 -0.00103 0.00108 0.00027
O9 -0.00127 0.00075 -0.00001
O10 0.00006 -0.00078 -0.00105
O11 0.00057 -0.00077 -0.00019
O12 0.00077 -0.00033 -0.00062
Na1 -0.01584 -0.00708 -0.00257
Na2 0.00196 0.00086 0.00082
S1 -0.00027 -0.00175 -0.00042
S2 0.00921 0.00712 -0.00252
Cu1 -0.00019 -0.00037 -0.00182
Cu2 -0.00009 0.00231 0.00003
Cu3 -0.00013 -0.00163 -0.00103
Ag1 0.00013 0.00286 0.00245
Ag2 -0.00172 -0.00027 0.00134
In1 -0.00129 -0.00045 -0.00019
In2 -0.00334 -0.00046 -0.00007
Sn1 -0.00650 0.00066 -0.00017
Sn2 0.00374 -0.00065 0.00094
Sn3 0.00181 -0.00108 -0.00079
Sn4 -0.00230 0.00058 0.00132

Na1 moved by -0.01500 0.00001 0.00001
Li1 -0.00045 0.00100 0.00047
Li2 -0.00770 -0.00091 -0.00032
Li3 -0.00012 -0.00080 -0.00051
O1 0.00236 -0.00002 -0.00046
O2 -0.00117 -0.00016 0.00048
O3 -0.00093 -0.00042 0.00101
O4 -0.00240 -0.00068 0.00133
O5 -0.00358 -0.00419 -0.00113
O6 -0.00189 -0.00495 0.00035
O7 -0.00012 0.00278 0.00176
O8 -0.00015 0.00191 0.00013
O9 -0.00040 0.00133 0.00059
O10 0.00033 -0.00069 -0.00077
O11 0.00064 -0.00178 0.00191
O12 0.00023 -0.00071 -0.00156
Na1 0.01475 0.00729 0.00185
Na2 -0.00057 -0.00038 -0.00024
S1 -0.00238 -0.00149 0.00181
S2 -0.00316 -0.00123 -0.00208
Cu1 -0.00037 -0.00126 -0.00048
Cu2 -0.00037 -0.00128 0.00181
Cu3 0.00008 -0.00230 -0.00006
Ag1 0.00115 0.00620 -0.00498
Ag2 -0.00182 0.00029 0.00094
In1 -0.00052 -0.00004 0.00154
In2 0.00427 0.00076 -0.00014
Sn1 0.00939 0.00067 0.00026
Sn2 -0.00536 0.00131 -0.00223
Sn3 0.00031 -0.00030 -0.00100
Sn4 0.00002 0.00007 -0.00024

Na1 moved by -0.00048 0.01499 0.00000
Li1 -0.00012 0.00233 0.00131
Li2 -0.00030 -0.00335 0.00296
Li3 -0.00053 0.00177 0.00015
O1 0.00143 -0.00505 -0.00320
O2 0.00008 -0.00433 -0.00099
O3 -0.00005 -0.00460 -0.00014
O4 0.00082 0.00068 0.00210
O5 0.00107 0.00059 -0.00401
O6 -0.00026 -0.00417 -0.00059
O7 -0.00023 0.00203 0.00151
O8 -0.00069 -0.00138 0.00092
O9 -0.00163 -0.00009 -0.00068
O10 0.00007 0.00037 0.00062
O11 0.00046 -0.00194 0.00430
O12 0.00124 0.00146 -0.00104
Na1 -0.00705 -0.04912 0.00053
Na2 0.00123 0.00162 0.00189
S1 -0.00158 0.00013 0.00441
S2 0.00572 0.00613 -0.00081
Cu1 -0.00053 -0.00157 -0.00287
Cu2 0.00191 0.00898 -0.00011
Cu3 0.00028 -0.00003 0.00007
Ag1 0.00001 0.00237 -0.00753
Ag2 -0.00182 -0.00027 0.00064
In1 -0.00095 0.00302 0.00013
In2 0.00008 0.00116 -0.01427
Sn1 0.00181 0.03129 0.01482
Sn2 0.00104 0.01032 -0.00219
Sn3 0.00113 0.00057 -0.00225
Sn4 -0.00256 0.00111 0.00432

Na1 moved by 0.00048 -0.01499 0.00000
Li1 -0.00033 -0.00044 -0.00089
Li2 -0.00044 0.00247 -0.00162
Li3 -0.00016 -0.00341 -0.00100
O1 0.00085 0.00442 0.00266
O2 -0.00103 0.00364 0.00375
O3 -0.00008 0.00724 0.00136
O4 0.00022 -0.00322 -0.00034
O5 0.00005 -0.00869 0.00150
O6 -0.00180 -0.00120 0.00099
O7 0.00026 0.00379 0.00198
O8 -0.00048 0.00438 -0.00053
O9 -0.00004 0.00217 0.00125
O10 0.00033 -0.00182 -0.00245
O11 0.00075 -0.00062 -0.00259
O12 -0.00025 -0.00250 -0.00118
Na1 0.00642 0.05095 -0.00113
Na2 0.00017 -0.00118 -0.00133
S1 -0.00109 -0.00340 -0.00302
S2 0.00008 -0.00055 -0.00373
Cu1 -0.00002 -0.00006 0.00059
Cu2 -0.00223 -0.00768 0.00185
Cu3 -0.00033 -0.00392 -0.00115
Ag1 0.00121 0.00667 0.00493
Ag2 -0.00173 0.00028 0.00163
In1 -0.00086 -0.00352 0.00120
In2 0.00086 -0.00090 0.01426
Sn1 0.00112 -0.03079 -0.01512
Sn2 -0.00267 -0.00967 0.00091
Sn3 0.00098 -0.00195 0.00048
Sn4 0.00030 -0.00046 -0.00324

Na1 moved by -0.00006 -0.00527 0.01404
Li1 -0.00010 0.00116 0.00012
Li2 -0.00016 0.00161 0.00093
Li3 -0.00016 -0.00101 -0.00074
O1 0.00086 0.00089 0.00203
O2 0.00024 -0.00112 0.00089
O3 -0.00074 0.00340 0.00150
O4 0.00090 -0.00091 0.00531
O5 0.00184 -0.00516 0.00312
O6 -0.00055 -0.00331 0.00557
O7 -0.00008 0.00251 0.00067
O8 -0.00051 0.00303 -0.00016
O9 -0.00095 0.00042 -0.00117
O10 0.00057 0.00048 -0.00419
O11 -0.00007 0.00057 -0.00067
O12 0.00114 -0.00057 -0.00329
Na1 0.00046 0.01863 -0.04314
Na2 0.00100 0.00150 0.00064
S1 -0.00240 0.00088 0.00468
S2 -0.00006 0.00157 -0.00205
Cu1 -0.00017 -0.00180 -0.00016
Cu2 -0.00087 -0.00436 0.00250
Cu3 -0.00034 -0.00235 -0.00048
Ag1 0.00447 -0.00067 0.01149
Ag2 -0.00241 -0.00061 0.00305
In1 -0.00015 -0.00175 0.00457
In2 0.00041 -0.01077 0.01411
Sn1 0.00136 0.00179 -0.01014
Sn2 -0.00324 -0.00432 -0.00289
Sn3 0.00110 -0.00171 0.00237
Sn4 -0.00130 0.00202 0.00555

Na1 moved by 0.00006 0.00527 -0.01404
Li1 -0.00036 0.00073 0.00032
Li2 -0.00057 -0.00255 0.00043
Li3 -0.00052 -0.00066 -0.00013
O1 0.00142 -0.00155 -0.00258
O2 -0.00118 0.00042 0.00184
O3 0.00062 -0.00079 -0.00029
O4 0.00031 -0.00124 -0.00362
O5 -0.00079 -0.00306 -0.00584
O6 -0.00176 -0.00174 -0.00511
O7 0.00011 0.00331 0.00284
O8 -0.00067 -0.00003 0.00057
O9 -0.00072 0.00166 0.00174
O10 -0.00017 -0.00192 0.00236
O11 0.00126 -0.00310 0.00241
O12 -0.00014 -0.00046 0.00110
Na1 -0.00054 -0.01818 0.04195
Na2 0.00040 -0.00104 -0.00010
S1 -0.00036 -0.00400 -0.00265
S2 0.00582 0.00396 -0.00245
Cu1 -0.00037 0.00019 -0.00214
Cu2 0.00048 0.00552 -0.00066
Cu3 0.00027 -0.00158 -0.00059
Ag1 -0.00343 0.00997 -0.01454
Ag2 -0.00114 0.00063 -0.00077
In1 -0.00164 0.00128 -0.00321
In2 0.00052 0.01075 -0.01399
Sn1 0.00158 -0.00044 0.01023
Sn2 0.00160 0.00502 0.00155
Sn3 0.00102 0.00031 -0.00417
Sn4 -0.00098 -0.00140 -0.00446

Na2 moved by 0.01500 -0.00001 -0.00001
Li1 -0.00093 0.00080 0.00025
Li2 -0.00039 -0.00035 0.00065
Li3 0.00743 -0.00017 -0.00056
O1 0.00088 -0.00025 0.00027
O2 -0.00088 -0.00075 0.00228
O3 0.00011 0.00222 0.00013
O4 0.00022 -0.00134 0.00105
O5 0.00029 -0.00434 -0.00163
O6 -0.00104 -0.00231 0.00030
O7 0.00319 0.00251 0.00262
O8 0.00459 0.00221 -0.00023
O9 0.00133 0.00001 -0.00063
O10 -0.00101 -0.00091 -0.00106
O11 0.00137 -0.00104 0.00001
O12 0.00163 0.00043 0.00021
Na1 0.00100 0.00070 0.00001
Na2 -0.01852 0.00200 0.00059
S1 0.00330 -0.00343 0.00197
S2 0.00350 0.00245 -0.00315
Cu1 -0.00033 -0.00088 -0.00146
Cu2 -0.00026 0.00069 0.00131
Cu3 0.00005 -0.00216 -0.00071
Ag1 0.00058 0.00461 -0.00104
Ag2 -0.00184 -0.00210 0.00213
In1 -0.00036 0.00096 0.00024
In2 0.00018 -0.00037 -0.00006
Sn1 0.00233 0.00006 -0.00041
Sn2 -0.00260 0.00103 -0.00178
Sn3 -0.00788 -0.00051 0.00004
Sn4 0.00411 0.00026 -0.00129

Na2 moved by -0.01500 0.00001 0.00001
Li1 0.00048 0.00110 0.00016
Li2 -0.00034 -0.00057 0.00067
Li3 -0.00812 -0.00134 -0.00036
O1 0.00140 -0.00039 -0.00081
O2 -0.00007 0.00005 0.00046
O3 -0.00023 0.00040 0.00109
O4 0.00114 -0.00048 0.00054
O5 0.00088 -0.00363 -0.00069
O6 -0.00128 -0.00271 0.00015
O7 -0.00357 0.00366 0.00108
O8 -0.00573 0.00092 0.00059
O9 -0.00292 0.00214 0.00131
O10 0.00141 -0.00051 -0.00077
O11 -0.00018 -0.00151 0.00172
O12 -0.00063 -0.00149 -0.00243
Na1 -0.00153 -0.00044 -0.00107
Na2 0.02011 -0.00182 -0.00033
S1 -0.00586 -0.00004 -0.00050
S2 0.00222 0.00309 -0.00129
Cu1 -0.00023 -0.00076 -0.00082
Cu2 -0.00017 0.00033 0.00056
Cu3 -0.00012 -0.00178 -0.00037
Ag1 0.00064 0.00447 -0.00151
Ag2 -0.00175 0.00213 0.00015
In1 -0.00142 -0.00146 0.00116
In2 0.00078 0.00058 -0.00009
Sn1 0.00059 0.00109 0.00044
Sn2 0.00097 -0.00037 0.00051
Sn3 0.01000 -0.00106 -0.00192
Sn4 -0.00639 0.00043 0.00238

Na2 moved by -0.00048 0.01499 0.00000
Li1 -0.00045 -0.00049 0.00110
Li2 -0.00035 0.00040 0.00141
Li3 -0.00021 0.00038 -0.00307
O1 0.00092 0.00064 0.00171
O2 -0.00100 0.00273 0.00005
O3 0.00151 0.00125 0.00435
O4 -0.00044 -0.00426 0.00061
O5 0.00040 -0.00555 -0.00282
O6 -0.00144 -0.00389 -0.00015
O7 -0.00148 0.00584 -0.00079
O8 0.00219 0.00569 0.00017
O9 -0.00187 0.00348 -0.00285
O10 -0.00026 -0.00570 -0.00232
O11 0.00300 -0.00695 0.00063
O12 0.00013 -0.00409 -0.00445
Na1 0.00032 0.00155 0.00135
Na2 0.00306 -0.05038 -0.00978
S1 -0.00288 -0.00156 0.00312
S2 0.00290 0.00371 0.00181
Cu1 0.00007 0.00132 -0.00077
Cu2 -0.00075 -0.00137 -0.00060
Cu3 0.00008 -0.00351 -0.00178
Ag1 0.00026 0.00604 -0.00006
Ag2 -0.00318 0.00399 -0.00415
In1 -0.00120 -0.00261 -0.00224
In2 0.00051 0.00787 0.00065
Sn1 0.00144 0.00183 -0.00039
Sn2 -0.00225 0.00902 -0.00615
Sn3 0.00188 0.03131 0.01705
Sn4 -0.00083 0.00335 0.00839

Na2 moved by 0.00048 -0.01499 0.00000
Li1 -0.00001 0.00238 -0.00069
Li2 -0.00039 -0.00132 -0.00010
Li3 -0.00049 -0.00207 0.00220
O1 0.00135 -0.00128 -0.00224
O2 0.00005 -0.00342 0.00270
O3 -0.00161 0.00138 -0.00311
O4 0.00178 0.00242 0.00095
O5 0.00077 -0.00243 0.00050
O6 -0.00087 -0.00112 0.00062
O7 0.00120 0.00033 0.00448
O8 -0.00302 -0.00166 -0.00005
O9 0.00025 -0.00131 0.00350
O10 0.00064 0.00425 0.00050
O11 -0.00178 0.00440 0.00109
O12 0.00088 0.00305 0.00224
Na1 -0.00085 -0.00125 -0.00240
Na2 -0.00189 0.04886 0.00977
S1 0.00028 -0.00177 -0.00169
S2 0.00284 0.00185 -0.00628
Cu1 -0.00063 -0.00296 -0.00150
Cu2 0.00032 0.00240 0.00245
Cu3 -0.00015 -0.00043 0.00070
Ag1 0.00096 0.00304 -0.00249
Ag2 -0.00033 -0.00407 0.00656
In1 -0.00059 0.00212 0.00359
In2 0.00042 -0.00762 -0.00077
Sn1 0.00148 -0.00066 0.00041
Sn2 0.00063 -0.00828 0.00483
Sn3 0.00026 -0.03205 -0.01840
Sn4 -0.00143 -0.00271 -0.00733

Na2 moved by -0.00006 -0.00527 0.01404
Li1 -0.00015 0.00080 0.00324
Li2 -0.00054 0.00039 0.00147
Li3 -0.00059 -0.00337 -0.00160
O1 0.00150 0.00022 -0.00181
O2 -0.00023 0.00052 -0.00059
O3 -0.00130 0.00275 -0.00150
O4 0.00128 0.00059 0.00131
O5 0.00072 -0.00454 -0.00318
O6 -0.00126 -0.00242 -0.00013
O7 -0.00093 0.00103 0.00712
O8 -0.00240 -0.00028 0.00583
O9 -0.00204 -0.00185 0.00294
O10 0.00009 -0.00146 0.00038
O11 -0.00111 0.00062 0.00235
O12 0.00114 -0.00133 -0.00233
Na1 0.00001 0.00116 -0.00024
Na2 0.00032 0.00852 -0.02812
S1 -0.00109 -0.00176 -0.00008
S2 0.00279 0.00677 0.00718
Cu1 -0.00031 -0.00184 0.00088
Cu2 0.00145 0.00075 0.00215
Cu3 -0.00066 -0.00231 0.00096
Ag1 0.00026 0.00457 -0.00060
Ag2 0.00001 -0.00513 0.00601
In1 -0.00082 -0.00212 0.00324
In2 0.00063 -0.00222 -0.00147
Sn1 0.00190 -0.00091 0.00264
Sn2 -0.00065 -0.00530 0.00127
Sn3 0.00115 0.00488 -0.00984
Sn4 0.00091 0.00331 0.00253

Na2 moved by 0.00006 0.00527 -0.01404
Li1 -0.00029 0.00111 -0.00276
Li2 -0.00019 -0.00131 -0.00016
Li3 -0.00010 0.00169 0.00079
O1 0.00078 -0.00087 0.00126
O2 -0.00071 -0.00122 0.00334
O3 0.00120 -0.00015 0.00272
O4 0.00007 -0.00243 0.00024
O5 0.00045 -0.00343 0.00087
O6 -0.00105 -0.00260 0.00057
O7 0.00098 0.00480 -0.00359
O8 0.00136 0.00369 -0.00555
O9 0.00050 0.00408 -0.00208
O10 0.00029 0.00002 -0.00219
O11 0.00232 -0.00317 -0.00062
O12 -0.00014 0.00030 0.00014
Na1 -0.00054 -0.00088 -0.00078
Na2 0.00068 -0.00800 0.02916
S1 -0.00158 -0.00152 0.00151
S2 0.00298 -0.00148 -0.01250
Cu1 -0.00024 0.00019 -0.00314
Cu2 -0.00191 0.00030 -0.00033
Cu3 0.00059 -0.00162 -0.00205
Ag1 0.00097 0.00450 -0.00196
Ag2 -0.00349 0.00495 -0.00360
In1 -0.00099 0.00160 -0.00188
In2 0.00032 0.00248 0.00133
Sn1 0.00101 0.00209 -0.00260
Sn2 -0.00097 0.00605 -0.00252
Sn3 0.00094 -0.00646 0.00794
Sn4 -0.00318 -0.00265 -0.00153

S1 moved by 0.01500 -0.00001 -0.00001
Li1 0.00005 0.00068 0.00066
Li2 -0.00056 -0.00042 0.00068
Li3 -0.00018 -0.00038 -0.00077
O1 0.00213 0.00033 0.00002
O2 0.00022 -0.00055 0.00052
O3 -0.00029 0.00137 0.00078
O4 -0.00059 0.00180 0.00395
O5 0.00041 -0.00446 -0.00141
O6 -0.00121 -0.00288 -0.00036
O7 -0.00073 0.00326 0.00231
O8 0.00021 0.00043 0.00014
O9 -0.00047 -0.00159 -0.00046
O10 0.00039 0.00009 -0.00221
O11 0.00610 -0.00535 0.00078
O12 0.00062 -0.00102 -0.00123
Na1 0.00077 -0.00006 -0.00166
Na2 0.00523 -0.00107 -0.00004
S1 -0.04996 0.01349 -0.00001
S2 0.00777 0.00253 -0.00173
Cu1 -0.00010 -0.00093 -0.00089
Cu2 0.00002 0.00104 -0.00095
Cu3 -0.00141 -0.00220 -0.00184
Ag1 0.00066 0.00589 -0.00142
Ag2 0.02172 0.00471 -0.00882
In1 0.00403 -0.00183 0.01631
In2 0.00481 -0.01608 -0.00147
Sn1 0.00242 0.00032 -0.00009
Sn2 -0.00195 0.00022 0.00099
Sn3 0.00006 0.00163 -0.00283
Sn4 -0.00009 0.00107 0.00108

S1 moved by -0.01500 0.00001 0.00001
Li1 -0.00049 0.00123 -0.00023
Li2 -0.00018 -0.00050 0.00064
Li3 -0.00051 -0.00130 -0.00008
O1 0.00015 -0.00096 -0.00056
O2 -0.00114 -0.00016 0.00222
O3 0.00017 0.00126 0.00042
O4 0.00198 -0.00360 -0.00234
O5 0.00076 -0.00353 -0.00091
O6 -0.00111 -0.00214 0.00080
O7 0.00077 0.00255 0.00121
O8 -0.00138 0.00259 0.00023
O9 -0.00121 0.00372 0.00107
O10 0.00003 -0.00152 0.00037
O11 -0.00487 0.00272 0.00093
O12 0.00037 -0.00002 -0.00097
Na1 -0.00133 0.00036 0.00068
Na2 -0.00393 0.00180 0.00048
S1 0.04897 -0.01684 -0.00008
S2 -0.00203 0.00299 -0.00278
Cu1 -0.00046 -0.00075 -0.00135
Cu2 -0.00044 0.00000 0.00280
Cu3 0.00132 -0.00174 0.00075
Ag1 0.00055 0.00320 -0.00114
Ag2 -0.02630 -0.00519 0.01223
In1 -0.00616 0.00132 -0.01463
In2 -0.00414 0.01670 0.00140
Sn1 0.00053 0.00083 0.00012
Sn2 0.00027 0.00046 -0.00224
Sn3 0.00204 -0.00302 0.00102
Sn4 -0.00217 -0.00044 -0.00005

S1 moved by -0.00048 0.01499 0.00000
Li1 -0.00047 0.00168 -0.00044
Li2 -0.00051 -0.00001 0.00018
Li3 -0.00038 -0.00470 0.00031
O1 0.00176 0.00070 0.00101
O2 0.00066 0.00129 0.00736
O3 -0.00056 0.00246 0.00048
O4 0.00371 0.00689 0.01177
O5 0.00044 -0.00388 0.00015
O6 -0.00064 -0.00269 0.00197
O7 0.00237 0.01237 0.00365
O8 -0.00150 0.00586 -0.00072
O9 -0.00206 0.00827 0.00275
O10 0.00117 0.00743 -0.00601
O11 -0.00275 0.00561 0.00029
O12 -0.00001 -0.00094 -0.00065
Na1 -0.00043 0.00192 0.00283
Na2 -0.00118 0.00036 0.00016
S1 0.01467 -0.14310 -0.00009
S2 0.00224 0.00295 -0.00555
Cu1 0.00016 0.00089 -0.00317
Cu2 0.00028 0.00030 0.00205
Cu3 -0.00062 -0.00228 0.00017
Ag1 0.00010 0.00604 -0.00134
Ag2 0.00820 0.00341 -0.00607
In1 -0.00777 0.00405 -0.01268
In2 -0.01789 0.10270 0.00909
Sn1 0.00509 -0.00086 -0.00618
Sn2 -0.00357 -0.00330 -0.00275
Sn3 -0.00178 -0.00735 0.00201
Sn4 0.00134 -0.00604 -0.00054

S1 moved by 0.00048 -0.01499 0.00000
Li1 0.00002 0.00022 0.00086
Li2 -0.00022 -0.00093 0.00114
Li3 -0.00032 0.00302 -0.00116
O1 0.00050 -0.00139 -0.00158
O2 -0.00160 -0.00196 -0.00455
O3 0.00045 0.00013 0.00069
O4 -0.00243 -0.00889 -0.01046
O5 0.00072 -0.00407 -0.00247
O6 -0.00167 -0.00232 -0.00153
O7 -0.00227 -0.00639 -0.00011
O8 0.00032 -0.00287 0.00108
O9 0.00034 -0.00612 -0.00210
O10 -0.00081 -0.00914 0.00434
O11 0.00403 -0.00831 0.00139
O12 0.00100 -0.00005 -0.00151
Na1 -0.00011 -0.00162 -0.00378
Na2 0.00251 0.00017 0.00038
S1 -0.01861 0.14698 0.00254
S2 0.00350 0.00261 0.00095
Cu1 -0.00073 -0.00261 0.00092
Cu2 -0.00070 0.00075 -0.00015
Cu3 0.00054 -0.00164 -0.00123
Ag1 0.00113 0.00299 -0.00124
Ag2 -0.01169 -0.00328 0.00832
In1 0.00586 -0.00439 0.01376
In2 0.02027 -0.10965 -0.00998
Sn1 -0.00217 0.00205 0.00624
Sn2 0.00194 0.00403 0.00154
Sn3 0.00394 0.00601 -0.00382
Sn4 -0.00365 0.00672 0.00157

S1 moved by -0.00006 -0.00527 0.01404
Li1 -0.00082 0.00013 0.00090
Li2 -0.00041 0.00062 0.00001
Li3 0.00012 0.00145 -0.00182
O1 0.00096 0.00324 0.00317
O2 -0.00130 0.00320 0.00150
O3 0.00082 0.00536 0.00425
O4 0.00388 0.00950 0.00909
O5 0.00039 -0.00571 0.00060
O6 -0.00154 -0.00078 0.00244
O7 -0.00078 -0.00204 -0.00122
O8 -0.00004 0.00126 0.00085
O9 -0.00054 -0.00109 -0.00172
O10 -0.00054 -0.00435 -0.00094
O11 -0.00010 -0.00018 -0.00115
O12 0.00056 -0.00286 -0.00287
Na1 -0.00122 0.00291 0.00298
Na2 0.00243 0.00251 0.00039
S1 -0.00660 0.04815 -0.09268
S2 0.00400 -0.00269 0.01179
Cu1 -0.00096 0.00175 -0.00198
Cu2 -0.00286 -0.00047 -0.00537
Cu3 0.00254 -0.00253 -0.00102
Ag1 0.00184 0.00439 0.00128
Ag2 -0.02786 -0.00870 0.02015
In1 0.02050 -0.01073 0.05159
In2 0.00728 -0.03916 0.00214
Sn1 0.00332 -0.00380 -0.00588
Sn2 -0.00500 -0.00417 -0.00348
Sn3 0.00284 0.00150 0.00253
Sn4 -0.00084 0.00332 0.00453

S1 moved by 0.00006 0.00527 -0.01404
Li1 0.00036 0.00178 -0.00047
Li2 -0.00032 -0.00154 0.00132
Li3 -0.00080 -0.00317 0.00097
O1 0.00132 -0.00388 -0.00372
O2 0.00036 -0.00387 0.00127
O3 -0.00093 -0.00271 -0.00303
O4 -0.00252 -0.01135 -0.00739
O5 0.00077 -0.00230 -0.00293
O6 -0.00076 -0.00426 -0.00199
O7 0.00085 0.00794 0.00477
O8 -0.00115 0.00179 -0.00046
O9 -0.00113 0.00318 0.00233
O10 0.00092 0.00291 -0.00087
O11 0.00128 -0.00231 0.00288
O12 0.00045 0.00187 0.00068
Na1 0.00078 -0.00275 -0.00464
Na2 -0.00105 -0.00205 0.00016
S1 0.00369 -0.05087 0.09128
S2 0.00175 0.00823 -0.01636
Cu1 0.00040 -0.00345 -0.00024
Cu2 0.00242 0.00152 0.00719
Cu3 -0.00261 -0.00141 0.00001
Ag1 -0.00062 0.00464 -0.00374
Ag2 0.02317 0.00840 -0.01724
In1 -0.02106 0.01003 -0.04734
In2 -0.00630 0.03953 -0.00266
Sn1 -0.00035 0.00495 0.00588
Sn2 0.00331 0.00483 0.00218
Sn3 -0.00074 -0.00295 -0.00431
Sn4 -0.00142 -0.00270 -0.00351

S2 moved by 0.01500 -0.00001 -0.00001
Li1 0.00019 0.00058 0.00006
Li2 0.00300 -0.00060 0.00079
Li3 -0.00195 -0.00065 -0.00026
O1 0.00234 0.00188 -0.00201
O2 0.00031 -0.00246 0.00131
O3 0.00428 -0.00649 0.00209
O4 0.00145 -0.00197 0.00104
O5 0.00368 -0.00795 -0.00305
O6 -0.00195 0.00029 0.00054
O7 0.00011 0.00272 0.00131
O8 -0.00158 0.00276 0.00099
O9 -0.00098 0.00115 -0.00026
O10 -0.00063 -0.00062 -0.00168
O11 0.00024 -0.00105 0.00047
O12 0.00119 0.00002 0.00047
Na1 0.00576 0.00295 -0.00244
Na2 0.00135 0.00026 0.00014
S1 0.00356 -0.00209 0.00174
S2 -0.07025 0.01114 -0.01328
Cu1 -0.00201 0.00203 0.01164
Cu2 0.03562 -0.02136 0.00284
Cu3 0.00875 0.01268 -0.00454
Ag1 0.00738 0.00488 0.00017
Ag2 -0.00176 0.00164 -0.00002
In1 0.00218 -0.00270 0.00202
In2 -0.00015 -0.00052 0.00042
Sn1 -0.00137 0.00266 -0.00210
Sn2 0.00146 0.00007 0.00009
Sn3 0.00216 -0.00059 -0.00064
Sn4 -0.00232 0.00135 0.00217

S2 moved by -0.01500 0.00001 0.00001
Li1 -0.00065 0.00132 0.00036
Li2 -0.00373 -0.00028 0.00055
Li3 0.00127 -0.00105 -0.00061
O1 -0.00007 -0.00261 0.00144
O2 -0.00125 0.00174 0.00145
O3 -0.00442 0.00924 -0.00091
O4 -0.00012 0.00010 0.00052
O5 -0.00249 -0.00014 0.00068
O6 -0.00030 -0.00530 -0.00008
O7 -0.00007 0.00310 0.00221
O8 0.00039 0.00023 -0.00062
O9 -0.00069 0.00093 0.00085
O10 0.00104 -0.00086 -0.00015
O11 0.00098 -0.00151 0.00126
O12 -0.00016 -0.00102 -0.00263
Na1 -0.00660 -0.00309 0.00153
Na2 0.00006 0.00017 0.00033
S1 -0.00623 -0.00114 -0.00033
S2 0.07800 -0.00821 0.01023
Cu1 0.00173 -0.00362 -0.01406
Cu2 -0.03812 0.02459 -0.00167
Cu3 -0.00891 -0.01590 0.00304
Ag1 -0.00612 0.00419 -0.00283
Ag2 -0.00177 -0.00165 0.00232
In1 -0.00398 0.00225 -0.00082
In2 0.00109 0.00079 -0.00056
Sn1 0.00431 -0.00141 0.00215
Sn2 -0.00312 0.00066 -0.00135
Sn3 -0.00004 -0.00078 -0.00114
Sn4 0.00003 -0.00069 -0.00109

S2 moved by -0.00048 0.01499 0.00000
Li1 -0.00001 -0.00012 -0.00018
Li2 -0.00051 0.00638 0.00323
Li3 -0.00024 -0.00155 -0.00148
O1 0.00258 0.00976 -0.00220
O2 -0.00061 0.00422 0.00273
O3 -0.00393 0.01471 0.00033
O4 -0.00004 0.00161 -0.00027
O5 -0.00185 0.00064 0.00175
O6 0.00187 0.01042 -0.00067
O7 0.00017 0.00386 0.00361
O8 -0.00051 0.00514 0.00388
O9 -0.00059 0.00222 0.00117
O10 0.00054 -0.00074 0.00057
O11 0.00032 -0.00075 0.00052
O12 0.00147 0.00322 0.00468
Na1 0.00366 0.00349 -0.00041
Na2 0.00037 0.00111 0.00500
S1 -0.00173 -0.00143 -0.00508
S2 0.01510 -0.09647 0.02196
Cu1 -0.00091 -0.00523 -0.00600
Cu2 -0.03483 0.02155 -0.00473
Cu3 0.02129 0.02615 -0.01787
Ag1 0.00184 0.00318 -0.00355
Ag2 -0.00292 0.00105 -0.00014
In1 -0.00145 0.00200 -0.00202
In2 0.00049 0.00076 0.00107
Sn1 -0.00026 -0.00554 0.00074
Sn2 -0.00007 -0.00629 -0.00001
Sn3 0.00269 -0.00156 -0.00449
Sn4 -0.00185 -0.00174 -0.00212

S2 moved by 0.00048 -0.01499 0.00000
Li1 -0.00044 0.00205 0.00061
Li2 -0.00016 -0.00800 -0.00234
Li3 -0.00045 -0.00009 0.00062
O1 -0.00026 -0.01022 0.00160
O2 -0.00032 -0.00500 0.00000
O3 0.00373 -0.01196 0.00093
O4 0.00138 -0.00348 0.00188
O5 0.00307 -0.00867 -0.00417
O6 -0.00424 -0.01568 0.00112
O7 -0.00014 0.00195 -0.00011
O8 -0.00064 -0.00211 -0.00343
O9 -0.00108 -0.00015 -0.00059
O10 -0.00014 -0.00068 -0.00236
O11 0.00089 -0.00180 0.00123
O12 -0.00047 -0.00422 -0.00692
Na1 -0.00430 -0.00326 -0.00062
Na2 0.00104 -0.00072 -0.00449
S1 -0.00095 -0.00179 0.00652
S2 -0.00883 0.10014 -0.02437
Cu1 0.00050 0.00355 0.00415
Cu2 0.03260 -0.01960 0.00601
Cu3 -0.02008 -0.02849 0.01528
Ag1 -0.00069 0.00589 0.00113
Ag2 -0.00065 -0.00105 0.00238
In1 -0.00032 -0.00244 0.00329
In2 0.00045 -0.00053 -0.00127
Sn1 0.00317 0.00678 -0.00066
Sn2 -0.00159 0.00702 -0.00131
Sn3 -0.00059 0.00020 0.00270
Sn4 -0.00042 0.00241 0.00322

S2 moved by -0.00006 -0.00527 0.01404
Li1 -0.00009 0.00206 0.00152
Li2 -0.00017 0.00124 0.00646
Li3 -0.00064 -0.00199 -0.00123
O1 0.00045 -0.00437 -0.00034
O2 -0.00054 -0.00402 -0.00139
O3 0.00039 0.00069 0.00022
O4 0.00139 -0.00152 0.00203
O5 0.00088 -0.00440 -0.00393
O6 -0.00292 -0.00978 -0.00136
O7 -0.00040 0.00402 0.00476
O8 -0.00062 0.00602 0.00292
O9 -0.00126 -0.00001 0.00132
O10 0.00080 -0.00027 -0.00030
O11 -0.00035 -0.00008 0.00363
O12 0.00272 0.00576 0.00612
Na1 -0.00198 0.00027 0.00020
Na2 -0.00008 0.00378 0.01024
S1 -0.00080 -0.00471 0.01568
S2 -0.01110 0.05736 -0.10965
Cu1 0.01215 0.00176 0.03608
Cu2 0.02594 -0.01970 0.00364
Cu3 -0.02106 -0.03304 0.01625
Ag1 -0.00346 0.00458 0.00306
Ag2 0.00113 -0.00273 0.00401
In1 -0.00171 -0.00019 0.00589
In2 0.00008 -0.00227 -0.00428
Sn1 0.00351 0.00207 0.00441
Sn2 -0.00171 0.00100 -0.00089
Sn3 0.00235 -0.00172 -0.00542
Sn4 -0.00280 0.00025 0.00038

S2 moved by 0.00006 0.00527 -0.01404
Li1 -0.00037 -0.00014 -0.00112
Li2 -0.00054 -0.00214 -0.00505
Li3 -0.00005 0.00029 0.00038
O1 0.00185 0.00373 -0.00026
O2 -0.00040 0.00332 0.00418
O3 -0.00050 0.00186 0.00096
O4 -0.00004 -0.00038 -0.00049
O5 0.00027 -0.00356 0.00158
O6 0.00060 0.00470 0.00176
O7 0.00042 0.00182 -0.00123
O8 -0.00055 -0.00296 -0.00253
O9 -0.00039 0.00211 -0.00070
O10 -0.00040 -0.00115 -0.00145
O11 0.00156 -0.00249 -0.00188
O12 -0.00177 -0.00685 -0.00838
Na1 0.00141 0.00001 -0.00120
Na2 0.00142 -0.00310 -0.00892
S1 -0.00192 0.00145 -0.01424
S2 0.01718 -0.05414 0.10825
Cu1 -0.01367 -0.00368 -0.04130
Cu2 -0.02694 0.02107 -0.00155
Cu3 0.02220 0.03103 -0.01811
Ag1 0.00483 0.00445 -0.00568
Ag2 -0.00469 0.00280 -0.00184
In1 -0.00013 -0.00015 -0.00475
In2 0.00088 0.00259 0.00409
Sn1 -0.00056 -0.00085 -0.00434
Sn2 0.00008 -0.00027 -0.00033
Sn3 -0.00025 0.00029 0.00356
Sn4 0.00054 0.00036 0.00062

Cu1 moved by 0.01500 -0.00001 -0.00001
Li1 -0.00046 0.00171 0.00051
Li2 -0.00042 -0.00517 0.00188
Li3 -0.00023 -0.00082 -0.00049
O1 0.00148 -0.00056 0.00050
O2 0.00019 0.00199 0.00131
O3 0.00037 0.00275 0.00074
O4 0.00058 -0.00086 0.00087
O5 0.00136 -0.00316 -0.00074
O6 -0.00112 -0.00194 0.00025
O7 -0.00035 0.00253 0.00143
O8 -0.00046 0.00124 0.00033
O9 -0.00024 0.00012 0.00000
O10 0.00291 0.00009 -0.00024
O11 0.00039 -0.00124 0.00076
O12 0.00476 0.00032 -0.00311
Na1 -0.00018 -0.00011 -0.00050
Na2 0.00065 0.00058 0.00036
S1 -0.00116 -0.00117 0.00014
S2 0.00088 0.00199 0.01126
Cu1 -0.08852 0.00456 -0.00036
Cu2 0.00362 -0.00824 -0.00704
Cu3 0.00467 0.00586 -0.00034
Ag1 0.05976 0.00733 -0.00530
Ag2 0.00546 0.01013 -0.01102
In1 0.00489 -0.01801 0.00933
In2 0.00046 -0.00039 -0.00105
Sn1 0.00229 0.00025 -0.00044
Sn2 -0.00137 0.00073 -0.00064
Sn3 -0.00047 -0.00141 0.00035
Sn4 0.00032 0.00094 0.00125

Cu1 moved by -0.01500 0.00001 0.00001
Li1 -0.00001 0.00019 -0.00010
Li2 -0.00038 0.00424 -0.00056
Li3 -0.00046 -0.00084 -0.00036
O1 0.00082 -0.00016 -0.00105
O2 -0.00119 -0.00273 0.00147
O3 -0.00049 -0.00013 0.00045
O4 0.00076 -0.00099 0.00069
O5 -0.00019 -0.00487 -0.00155
O6 -0.00119 -0.00310 0.00021
O7 0.00037 0.00327 0.00203
O8 -0.00071 0.00178 0.00004
O9 -0.00140 0.00196 0.00059
O10 -0.00254 -0.00154 -0.00164
O11 0.00081 -0.00130 0.00097
O12 -0.00382 -0.00097 0.00106
Na1 -0.00035 0.00039 -0.00052
Na2 0.00075 -0.00012 0.00018
S1 -0.00152 -0.00207 0.00126
S2 0.00462 0.00351 -0.01564
Cu1 0.08957 -0.00755 -0.00216
Cu2 -0.00402 0.00948 0.00917
Cu3 -0.00460 -0.00940 -0.00053
Ag1 -0.05992 0.00112 0.00292
Ag2 -0.00902 -0.00972 0.01291
In1 -0.00667 0.01829 -0.00827
In2 0.00048 0.00064 0.00088
Sn1 0.00066 0.00095 0.00047
Sn2 -0.00028 -0.00002 -0.00062
Sn3 0.00248 0.00002 -0.00205
Sn4 -0.00247 -0.00029 -0.00020

Cu1 moved by -0.00048 0.01499 0.00000
Li1 -0.00005 0.00508 0.00055
Li2 -0.00679 0.00956 -0.00847
Li3 -0.00012 -0.00031 0.00085
O1 0.00189 -0.00150 -0.00157
O2 0.00119 -0.01222 0.00045
O3 -0.00115 0.00033 0.00019
O4 0.00079 -0.00034 0.00106
O5 -0.00010 -0.00398 0.00131
O6 -0.00114 -0.00383 0.00143
O7 -0.00144 -0.00148 -0.00391
O8 -0.00034 0.00160 -0.00147
O9 0.00148 -0.00419 -0.00001
O10 0.00030 0.00305 -0.00177
O11 -0.00001 0.00129 -0.00219
O12 -0.00016 0.04278 0.01378
Na1 0.00018 -0.00060 -0.00185
Na2 0.00064 0.00235 0.00000
S1 -0.00144 0.00009 0.00414
S2 0.00566 -0.00142 -0.00161
Cu1 0.00903 -0.11139 -0.01435
Cu2 -0.01089 0.01357 0.01839
Cu3 0.00647 0.00534 0.00504
Ag1 0.00240 -0.00216 -0.00263
Ag2 0.01414 0.01018 -0.01713
In1 -0.02482 0.03100 -0.01037
In2 0.00123 -0.00546 0.00099
Sn1 0.00159 0.00423 0.00036
Sn2 -0.00152 0.00128 0.00179
Sn3 -0.00823 0.00441 0.01601
Sn4 0.01131 0.01275 0.00103

Cu1 moved by 0.00048 -0.01499 0.00000
Li1 -0.00042 -0.00322 -0.00014
Li2 0.00626 -0.01087 0.01005
Li3 -0.00056 -0.00135 -0.00171
O1 0.00038 0.00087 0.00106
O2 -0.00221 0.01164 0.00234
O3 0.00105 0.00232 0.00105
O4 0.00054 -0.00151 0.00051
O5 0.00124 -0.00400 -0.00361
O6 -0.00116 -0.00117 -0.00097
O7 0.00147 0.00730 0.00738
O8 -0.00083 0.00140 0.00185
O9 -0.00313 0.00630 0.00059
O10 0.00010 -0.00446 -0.00003
O11 0.00122 -0.00382 0.00394
O12 0.00075 -0.04879 -0.01842
Na1 -0.00071 0.00087 0.00082
Na2 0.00075 -0.00189 0.00057
S1 -0.00127 -0.00338 -0.00276
S2 -0.00010 0.00713 -0.00335
Cu1 -0.00859 0.11218 0.01536
Cu2 0.00999 -0.01228 -0.01580
Cu3 -0.00611 -0.00901 -0.00584
Ag1 -0.00097 0.01126 0.00009
Ag2 -0.01712 -0.00965 0.01868
In1 0.02185 -0.02970 0.01095
In2 -0.00030 0.00571 -0.00118
Sn1 0.00134 -0.00308 -0.00037
Sn2 -0.00013 -0.00059 -0.00309
Sn3 0.01037 -0.00591 -0.01795
Sn4 -0.01363 -0.01229 0.00000

Cu1 moved by -0.00006 -0.00527 0.01404
Li1 -0.00080 -0.00061 -0.00106
Li2 0.00375 -0.01113 0.00182
Li3 -0.00024 -0.00026 0.00025
O1 0.00088 -0.00103 0.00163
O2 -0.00308 0.00281 0.00421
O3 0.00048 -0.00135 0.00096
O4 0.00067 -0.00119 0.00059
O5 -0.00044 -0.00349 0.00032
O6 -0.00081 -0.00171 0.00077
O7 0.00036 0.00336 0.00055
O8 -0.00055 0.00062 -0.00098
O9 -0.00019 0.00302 -0.00069
O10 0.00043 0.00158 -0.00078
O11 0.00071 -0.00058 0.00163
O12 -0.00202 -0.00344 -0.00048
Na1 -0.00107 -0.00125 0.00035
Na2 0.00042 -0.00020 0.00251
S1 -0.00111 -0.00413 -0.00212
S2 0.01441 0.00006 0.03573
Cu1 -0.00190 0.02296 -0.07091
Cu2 -0.01088 0.01539 0.00886
Cu3 0.00340 0.00354 -0.00348
Ag1 -0.00104 0.00527 -0.00509
Ag2 -0.01917 -0.01278 0.02087
In1 0.01636 -0.01690 0.00458
In2 -0.00021 0.00066 -0.00072
Sn1 0.00119 0.00067 -0.00305
Sn2 0.00001 0.00099 -0.00098
Sn3 0.00021 0.00009 0.00302
Sn4 0.00031 -0.00095 0.00173

Cu1 moved by 0.00006 0.00527 -0.01404
Li1 0.00034 0.00251 0.00147
Li2 -0.00438 0.00994 -0.00048
Li3 -0.00045 -0.00140 -0.00110
O1 0.00136 0.00033 -0.00221
O2 0.00213 -0.00349 -0.00143
O3 -0.00059 0.00394 0.00020
O4 0.00067 -0.00068 0.00096
O5 0.00160 -0.00449 -0.00266
O6 -0.00150 -0.00332 -0.00031
O7 -0.00033 0.00246 0.00294
O8 -0.00061 0.00239 0.00136
O9 -0.00146 -0.00093 0.00128
O10 -0.00004 -0.00303 -0.00098
O11 0.00052 -0.00201 0.00007
O12 0.00296 0.00306 -0.00155
Na1 0.00051 0.00151 -0.00134
Na2 0.00097 0.00063 -0.00196
S1 -0.00159 0.00092 0.00346
S2 -0.00775 0.00577 -0.03746
Cu1 0.00006 -0.02770 0.06664
Cu2 0.01013 -0.01399 -0.00673
Cu3 -0.00337 -0.00744 0.00243
Ag1 0.00238 0.00382 0.00255
Ag2 0.01660 0.01403 -0.01963
In1 -0.01869 0.01723 -0.00337
In2 0.00117 -0.00035 0.00058
Sn1 0.00175 0.00052 0.00308
Sn2 -0.00166 -0.00028 -0.00029
Sn3 0.00188 -0.00152 -0.00480
Sn4 -0.00252 0.00159 -0.00068

Cu2 moved by 0.01500 -0.00001 -0.00001
Li1 -0.00040 0.00041 -0.00043
Li2 -0.00039 -0.00140 -0.00021
Li3 0.00040 -0.00224 -0.00294
O1 0.00412 -0.00239 -0.00040
O2 -0.00102 0.00147 0.00214
O3 0.00399 -0.00217 -0.00472
O4 0.00062 -0.00124 -0.00014
O5 0.00029 -0.00262 -0.00024
O6 -0.00067 -0.00095 -0.00043
O7 0.00044 0.00324 0.00203
O8 -0.00070 0.00075 -0.00101
O9 -0.00094 0.00155 0.00046
O10 0.00036 -0.00294 -0.00315
O11 0.00100 -0.00183 0.00063
O12 0.00113 0.00183 0.00054
Na1 -0.00013 0.00220 -0.00045
Na2 0.00065 -0.00031 0.00187
S1 -0.00112 -0.00111 -0.00193
S2 0.04076 -0.03095 0.01432
Cu1 0.00358 -0.01132 -0.01645
Cu2 -0.06037 0.03640 0.00755
Cu3 0.00980 0.00112 -0.00497
Ag1 0.00249 0.01116 0.00211
Ag2 -0.00056 0.00033 0.00192
In1 -0.00491 -0.00271 0.00245
In2 0.00039 0.00120 0.00156
Sn1 0.00290 -0.00066 -0.00043
Sn2 -0.00163 0.00327 0.00188
Sn3 0.00192 -0.00017 -0.00097
Sn4 -0.00193 0.00010 -0.00053

Cu2 moved by -0.01500 0.00001 0.00001
Li1 -0.00006 0.00149 0.00085
Li2 -0.00034 0.00048 0.00156
Li3 -0.00105 0.00060 0.00210
O1 -0.00184 0.00182 -0.00019
O2 0.00007 -0.00218 0.00062
O3 -0.00401 0.00433 0.00554
O4 0.00071 -0.00062 0.00171
O5 0.00088 -0.00534 -0.00212
O6 -0.00163 -0.00402 0.00087
O7 -0.00041 0.00259 0.00150
O8 -0.00046 0.00226 0.00144
O9 -0.00073 0.00054 0.00013
O10 0.00003 0.00149 0.00138
O11 0.00022 -0.00074 0.00111
O12 -0.00014 -0.00279 -0.00270
Na1 -0.00040 -0.00194 -0.00057
Na2 0.00073 0.00076 -0.00132
S1 -0.00159 -0.00211 0.00332
S2 -0.03298 0.03419 -0.01807
Cu1 -0.00405 0.00937 0.01376
Cu2 0.05832 -0.03247 -0.00516
Cu3 -0.01041 -0.00482 0.00353
Ag1 -0.00138 -0.00231 -0.00492
Ag2 -0.00300 -0.00031 0.00037
In1 0.00316 0.00219 -0.00107
In2 0.00057 -0.00093 -0.00173
Sn1 0.00011 0.00179 0.00055
Sn2 -0.00010 -0.00259 -0.00316
Sn3 0.00018 -0.00122 -0.00087
Sn4 -0.00033 0.00052 0.00158

Cu2 moved by -0.00048 0.01499 0.00000
Li1 -0.00013 0.00022 -0.00119
Li2 -0.00001 0.00196 0.00035
Li3 -0.00309 -0.00342 0.00422
O1 0.00050 0.00394 0.00455
O2 -0.00082 0.00607 0.00360
O3 -0.00595 0.05126 0.03376
O4 0.00241 -0.00432 -0.00082
O5 0.00128 -0.00519 0.00019
O6 -0.00257 -0.00949 0.00225
O7 0.00036 0.00342 -0.00116
O8 -0.00159 0.00240 -0.00362
O9 -0.00084 0.00182 -0.00030
O10 -0.00015 -0.00303 -0.00405
O11 0.00046 -0.00390 -0.00358
O12 -0.00040 -0.00134 -0.00157
Na1 0.00147 0.00833 -0.00258
Na2 0.00087 -0.00163 -0.00024
S1 -0.00083 -0.00184 -0.00033
S2 -0.02036 0.02312 -0.01694
Cu1 -0.00901 0.01203 0.01937
Cu2 0.03527 -0.11909 -0.03148
Cu3 -0.00317 -0.00528 -0.00171
Ag1 0.00394 0.01181 0.00437
Ag2 -0.00154 0.00023 0.00196
In1 -0.00162 -0.00498 -0.00919
In2 -0.00029 0.00396 0.00481
Sn1 -0.00823 0.01862 -0.01161
Sn2 0.01349 0.01245 0.00561
Sn3 0.00190 0.00011 0.00393
Sn4 -0.00128 0.00180 0.00142

Cu2 moved by 0.00048 -0.01499 0.00000
Li1 -0.00032 0.00168 0.00161
Li2 -0.00071 -0.00288 0.00099
Li3 0.00240 0.00173 -0.00507
O1 0.00176 -0.00458 -0.00510
O2 -0.00013 -0.00675 -0.00093
O3 0.00547 -0.04377 -0.02921
O4 -0.00109 0.00247 0.00242
O5 -0.00012 -0.00277 -0.00256
O6 0.00027 0.00452 -0.00182
O7 -0.00033 0.00240 0.00465
O8 0.00043 0.00060 0.00403
O9 -0.00082 0.00026 0.00089
O10 0.00055 0.00159 0.00226
O11 0.00075 0.00134 0.00534
O12 0.00140 0.00029 -0.00065
Na1 -0.00212 -0.00833 0.00166
Na2 0.00051 0.00209 0.00079
S1 -0.00185 -0.00139 0.00177
S2 0.02789 -0.01864 0.01293
Cu1 0.00890 -0.01390 -0.02238
Cu2 -0.03713 0.11662 0.03051
Cu3 0.00305 0.00128 0.00062
Ag1 -0.00299 -0.00290 -0.00720
Ag2 -0.00202 -0.00020 0.00031
In1 -0.00014 0.00442 0.01043
In2 0.00124 -0.00371 -0.00500
Sn1 0.01106 -0.01717 0.01166
Sn2 -0.01506 -0.01160 -0.00681
Sn3 0.00020 -0.00150 -0.00573
Sn4 -0.00098 -0.00115 -0.00036

Cu2 moved by -0.00006 -0.00527 0.01404
Li1 0.00000 0.00064 -0.00005
Li2 -0.00044 -0.00090 -0.00024
Li3 -0.00243 0.00025 0.00373
O1 0.00081 -0.00129 0.00000
O2 0.00003 -0.00642 0.00436
O3 -0.00453 0.01159 0.01154
O4 0.00068 -0.00178 -0.00056
O5 0.00047 -0.00434 -0.00066
O6 -0.00169 -0.00414 0.00021
O7 0.00023 0.00298 0.00180
O8 -0.00104 0.00118 -0.00097
O9 -0.00080 0.00112 0.00055
O10 0.00022 -0.00215 -0.00179
O11 0.00110 -0.00176 0.00017
O12 -0.00094 -0.00193 -0.00016
Na1 -0.00175 -0.00382 0.00147
Na2 0.00098 -0.00053 0.00115
S1 -0.00326 -0.00058 -0.00477
S2 0.01307 -0.00923 0.00345
Cu1 -0.00461 0.01036 0.00531
Cu2 -0.00607 0.01280 -0.06776
Cu3 0.00450 -0.00389 -0.00111
Ag1 0.00465 0.01052 0.00220
Ag2 -0.00168 -0.00053 0.00410
In1 0.00119 -0.01526 0.03715
In2 0.00020 0.00218 0.00173
Sn1 -0.00025 0.00086 -0.00114
Sn2 0.00178 0.00231 0.00131
Sn3 0.00133 0.00017 -0.00015
Sn4 -0.00167 0.00163 -0.00081

Cu2 moved by 0.00006 0.00527 -0.01404
Li1 -0.00046 0.00126 0.00048
Li2 -0.00030 -0.00003 0.00158
Li3 0.00171 -0.00186 -0.00451
O1 0.00146 0.00059 -0.00056
O2 -0.00097 0.00586 -0.00163
O3 0.00436 -0.00920 -0.01080
O4 0.00064 -0.00006 0.00213
O5 0.00069 -0.00359 -0.00168
O6 -0.00061 -0.00086 0.00023
O7 -0.00020 0.00285 0.00174
O8 -0.00012 0.00183 0.00139
O9 -0.00087 0.00096 0.00004
O10 0.00019 0.00068 -0.00003
O11 0.00011 -0.00079 0.00158
O12 0.00193 0.00093 -0.00200
Na1 0.00118 0.00398 -0.00246
Na2 0.00041 0.00099 -0.00059
S1 0.00061 -0.00266 0.00625
S2 -0.00698 0.01438 -0.00806
Cu1 0.00435 -0.01237 -0.00783
Cu2 0.00582 -0.01142 0.07315
Cu3 -0.00468 -0.00008 0.00002
Ag1 -0.00360 -0.00158 -0.00480
Ag2 -0.00183 0.00053 -0.00179
In1 -0.00340 0.01557 -0.03872
In2 0.00074 -0.00195 -0.00191
Sn1 0.00322 0.00027 0.00128
Sn2 -0.00350 -0.00166 -0.00261
Sn3 0.00078 -0.00155 -0.00169
Sn4 -0.00059 -0.00100 0.00184

Cu3 moved by 0.01500 -0.00001 -0.00001
Li1 -0.00019 0.00045 0.00135
Li2 -0.00038 -0.00014 0.00120
Li3 -0.00017 -0.00089 -0.00040
O1 0.00321 -0.01054 -0.00026
O2 0.00157 0.00256 0.00020
O3 0.00294 0.00246 0.00227
O4 0.00094 -0.00036 0.00231
O5 0.00101 -0.00334 -0.00224
O6 -0.00136 -0.00276 -0.00002
O7 -0.00016 0.00283 0.00154
O8 -0.00011 0.00140 0.00100
O9 -0.00102 0.00085 0.00010
O10 0.00131 0.00079 0.00163
O11 0.00051 -0.00110 0.00146
O12 0.00010 -0.00114 -0.00172
Na1 -0.00036 0.00044 -0.00073
Na2 0.00078 0.00035 -0.00035
S1 -0.00271 -0.00224 0.00323
S2 0.01173 0.02338 -0.01724
Cu1 0.00426 0.00542 0.00479
Cu2 0.01015 -0.00236 0.00499
Cu3 -0.03662 0.01009 0.01578
Ag1 0.00667 -0.02663 -0.01640
Ag2 -0.00519 -0.00107 0.00185
In1 0.00067 0.00354 0.00079
In2 0.00100 -0.00026 -0.00176
Sn1 0.00162 0.00251 -0.00044
Sn2 -0.00019 -0.00134 -0.00311
Sn3 0.00000 -0.00114 -0.00124
Sn4 0.00004 -0.00173 0.00144

Cu3 moved by -0.01500 0.00001 0.00001
Li1 -0.00026 0.00145 -0.00091
Li2 -0.00036 -0.00079 0.00012
Li3 -0.00052 -0.00076 -0.00044
O1 -0.00074 0.00917 -0.00047
O2 -0.00253 -0.00318 0.00251
O3 -0.00313 0.00021 -0.00096
O4 0.00041 -0.00148 -0.00072
O5 0.00015 -0.00460 -0.00011
O6 -0.00096 -0.00228 0.00048
O7 0.00019 0.00299 0.00196
O8 -0.00106 0.00160 -0.00059
O9 -0.00064 0.00123 0.00048
O10 -0.00094 -0.00222 -0.00341
O11 0.00070 -0.00145 0.00028
O12 0.00092 0.00012 -0.00049
Na1 -0.00016 -0.00016 -0.00030
Na2 0.00061 0.00011 0.00090
S1 0.00002 -0.00100 -0.00179
S2 -0.00592 -0.01853 0.01311
Cu1 -0.00502 -0.00745 -0.00730
Cu2 -0.01006 0.00322 -0.00280
Cu3 0.03568 -0.01164 -0.01680
Ag1 -0.00542 0.03509 0.01351
Ag2 0.00164 0.00110 0.00044
In1 -0.00214 -0.00399 0.00043
In2 -0.00005 0.00050 0.00159
Sn1 0.00124 -0.00135 0.00046
Sn2 -0.00139 0.00202 0.00176
Sn3 0.00210 -0.00025 -0.00055
Sn4 -0.00229 0.00236 -0.00036

Cu3 moved by -0.00048 0.01499 0.00000
Li1 -0.00319 0.00349 -0.00603
Li2 -0.00108 0.00297 0.00048
Li3 0.00015 -0.00217 0.00062
O1 -0.01014 0.08652 0.01271
O2 -0.00166 0.00304 0.00534
O3 -0.00087 0.00552 0.00051
O4 -0.00164 -0.00555 -0.00606
O5 -0.00096 -0.00886 0.00207
O6 0.00207 -0.00662 -0.00073
O7 0.00024 0.00298 0.00116
O8 -0.00006 0.00285 -0.00439
O9 -0.00040 0.00095 0.00134
O10 -0.00084 -0.00302 -0.00329
O11 0.00116 -0.00245 -0.00166
O12 0.00097 -0.00354 -0.00228
Na1 0.00008 0.00207 -0.00019
Na2 0.00050 -0.00132 -0.00065
S1 -0.00154 -0.00191 -0.00007
S2 0.01627 0.02899 -0.02479
Cu1 0.00700 0.00627 0.00720
Cu2 0.00245 -0.00256 -0.00239
Cu3 0.01213 -0.19126 -0.03793
Ag1 -0.02901 0.05773 0.02912
Ag2 -0.00171 -0.00042 0.00376
In1 0.00046 -0.00571 0.00006
In2 0.00108 0.00250 0.00485
Sn1 0.01925 0.01588 0.00068
Sn2 -0.01115 0.00882 0.01979
Sn3 0.00036 0.00116 0.00247
Sn4 0.00014 0.00365 -0.00166

Cu3 moved by 0.00048 -0.01499 0.00000
Li1 0.00268 -0.00149 0.00639
Li2 0.00035 -0.00391 0.00084
Li3 -0.00085 0.00052 -0.00148
O1 0.01145 -0.07853 -0.01156
O2 0.00073 -0.00379 -0.00263
O3 0.00077 -0.00294 0.00070
O4 0.00298 0.00371 0.00767
O5 0.00215 0.00087 -0.00443
O6 -0.00440 0.00160 0.00117
O7 -0.00020 0.00282 0.00233
O8 -0.00111 0.00014 0.00481
O9 -0.00127 0.00111 -0.00075
O10 0.00124 0.00156 0.00146
O11 0.00004 -0.00011 0.00339
O12 0.00001 0.00245 0.00006
Na1 -0.00060 -0.00182 -0.00085
Na2 0.00089 0.00178 0.00121
S1 -0.00117 -0.00129 0.00152
S2 -0.01177 -0.02522 0.02167
Cu1 -0.00798 -0.00815 -0.00976
Cu2 -0.00284 0.00363 0.00428
Cu3 -0.01160 0.18288 0.03569
Ag1 0.03207 -0.05116 -0.03348
Ag2 -0.00183 0.00042 -0.00143
In1 -0.00216 0.00522 0.00121
In2 -0.00013 -0.00227 -0.00501
Sn1 -0.01615 -0.01447 -0.00056
Sn2 0.00941 -0.00800 -0.02091
Sn3 0.00174 -0.00252 -0.00426
Sn4 -0.00239 -0.00299 0.00273

Cu3 moved by -0.00006 -0.00527 0.01404
Li1 0.00060 -0.00147 0.00148
Li2 0.00015 -0.00164 -0.00034
Li3 0.00022 -0.00106 -0.00013
O1 0.00475 -0.01664 -0.00140
O2 -0.00199 -0.00241 0.00168
O3 0.00120 0.00248 0.00179
O4 0.00121 -0.00032 0.00193
O5 0.00015 -0.00449 -0.00096
O6 -0.00163 -0.00034 -0.00005
O7 0.00006 0.00308 0.00173
O8 -0.00023 0.00054 -0.00025
O9 -0.00065 0.00084 0.00023
O10 -0.00002 -0.00005 0.00059
O11 0.00081 -0.00229 0.00017
O12 0.00161 -0.00100 -0.00069
Na1 -0.00083 0.00001 -0.00036
Na2 0.00060 -0.00040 0.00169
S1 -0.00242 -0.00088 0.00064
S2 -0.00626 -0.02365 0.01785
Cu1 -0.00287 0.00167 -0.00523
Cu2 -0.00527 0.00044 0.00102
Cu3 0.01200 0.03067 -0.03053
Ag1 -0.00127 0.01613 -0.00270
Ag2 -0.00047 -0.00121 0.01271
In1 0.00249 -0.00383 0.00001
In2 0.00064 0.00127 0.00037
Sn1 -0.00140 -0.00032 -0.00044
Sn2 -0.00016 0.00366 -0.00168
Sn3 0.00034 0.00031 -0.00002
Sn4 -0.00127 0.00092 0.00092

Cu3 moved by 0.00006 0.00527 -0.01404
Li1 -0.00109 0.00345 -0.00107
Li2 -0.00089 0.00070 0.00166
Li3 -0.00090 -0.00061 -0.00072
O1 -0.00225 0.01540 0.00087
O2 0.00105 0.00173 0.00106
O3 -0.00134 0.00012 -0.00061
O4 0.00012 -0.00153 -0.00035
O5 0.00101 -0.00342 -0.00139
O6 -0.00068 -0.00470 0.00051
O7 -0.00002 0.00273 0.00177
O8 -0.00094 0.00246 0.00064
O9 -0.00102 0.00125 0.00034
O10 0.00040 -0.00143 -0.00246
O11 0.00040 -0.00026 0.00156
O12 -0.00060 -0.00006 -0.00152
Na1 0.00031 0.00027 -0.00066
Na2 0.00079 0.00085 -0.00113
S1 -0.00017 -0.00234 0.00073
S2 0.01097 0.02731 -0.02153
Cu1 0.00235 -0.00326 0.00299
Cu2 0.00486 0.00061 0.00086
Cu3 -0.01117 -0.03251 0.02976
Ag1 0.00240 -0.00676 0.00048
Ag2 -0.00329 0.00110 -0.01165
In1 -0.00410 0.00338 0.00121
In2 0.00029 -0.00102 -0.00052
Sn1 0.00426 0.00146 0.00048
Sn2 -0.00146 -0.00296 0.00032
Sn3 0.00177 -0.00168 -0.00174
Sn4 -0.00100 -0.00025 0.00014

Ag1 moved by 0.01500 -0.00001 -0.00001
Li1 -0.00022 0.00004 -0.00001
Li2 0.00282 0.00371 -0.00036
Li3 -0.00045 -0.00112 -0.00069
O1 0.00241 0.00163 -0.00109
O2 -0.00097 -0.00147 0.00157
O3 0.00071 0.00101 0.00007
O4 0.00080 -0.00092 0.00066
O5 0.00199 -0.00143 -0.00135
O6 -0.00148 -0.00263 -0.00012
O7 0.00012 0.00315 0.00250
O8 -0.00069 0.00201 0.00076
O9 -0.00068 0.00170 0.00069
O10 0.00083 0.00119 0.00018
O11 0.00052 -0.00134 0.00117
O12 0.00142 -0.00074 -0.00031
Na1 -0.00080 -0.00048 0.00346
Na2 0.00066 -0.00012 -0.00023
S1 -0.00127 -0.00213 0.00182
S2 0.00956 0.00424 -0.00598
Cu1 0.06028 0.00300 -0.00145
Cu2 0.00178 0.00420 0.00678
Cu3 0.00603 -0.03204 -0.01374
Ag1 -0.09384 0.01347 0.01165
Ag2 0.00179 -0.00520 0.00677
In1 0.00812 0.01600 -0.00686
In2 0.00009 0.00030 -0.00140
Sn1 0.00158 -0.00029 0.00133
Sn2 -0.00057 -0.00011 -0.00077
Sn3 0.00246 -0.00015 -0.00146
Sn4 -0.00294 -0.00546 -0.00356

Ag1 moved by -0.01500 0.00001 0.00001
Li1 -0.00022 0.00186 0.00044
Li2 -0.00356 -0.00474 0.00173
Li3 -0.00024 -0.00054 -0.00017
O1 -0.00013 -0.00232 0.00056
O2 0.00007 0.00078 0.00116
O3 -0.00081 0.00160 0.00115
O4 0.00054 -0.00093 0.00092
O5 -0.00076 -0.00654 -0.00098
O6 -0.00081 -0.00238 0.00057
O7 -0.00008 0.00267 0.00101
O8 -0.00049 0.00097 -0.00038
O9 -0.00102 0.00039 -0.00012
O10 -0.00041 -0.00256 -0.00183
O11 0.00069 -0.00123 0.00056
O12 -0.00047 -0.00039 -0.00188
Na1 0.00022 0.00074 -0.00450
Na2 0.00073 0.00058 0.00079
S1 -0.00138 -0.00110 -0.00043
S2 -0.00392 0.00127 0.00171
Cu1 -0.05941 -0.00422 -0.00098
Cu2 -0.00208 -0.00284 -0.00468
Cu3 -0.00606 0.02878 0.01297
Ag1 0.09372 -0.00644 -0.01465
Ag2 -0.00541 0.00546 -0.00473
In1 -0.00994 -0.01598 0.00810
In2 0.00082 -0.00008 0.00128
Sn1 0.00132 0.00150 -0.00135
Sn2 -0.00107 0.00081 -0.00051
Sn3 -0.00027 -0.00124 -0.00040
Sn4 0.00053 0.00613 0.00467

Ag1 moved by -0.00048 0.01499 0.00000
Li1 0.00053 0.00388 0.00080
Li2 0.00525 0.00073 -0.00284
Li3 -0.00048 0.00019 0.00080
O1 -0.00073 -0.00453 0.00027
O2 0.00185 -0.01031 -0.00019
O3 -0.00036 -0.00136 -0.00017
O4 0.00071 -0.00128 0.00297
O5 0.00430 0.00462 -0.00275
O6 0.00040 -0.00411 0.00245
O7 0.00042 0.00157 0.00029
O8 -0.00078 0.00051 -0.00148
O9 -0.00230 -0.00255 -0.00218
O10 0.00238 0.01095 0.01419
O11 0.00027 -0.00017 0.00020
O12 0.00056 0.00337 -0.00102
Na1 -0.00192 -0.00202 -0.00712
Na2 0.00077 0.00175 0.00089
S1 0.00002 -0.00002 0.00112
S2 0.00302 0.00137 -0.00259
Cu1 0.00087 -0.00757 -0.00281
Cu2 0.00665 0.00808 0.01024
Cu3 -0.03195 0.05370 0.03294
Ag1 0.01388 -0.13311 -0.03668
Ag2 -0.01014 0.00752 -0.00986
In1 0.01800 0.03292 -0.01411
In2 -0.00122 -0.00545 0.00055
Sn1 -0.00302 0.01315 -0.00505
Sn2 0.00011 0.00311 -0.00049
Sn3 0.00409 0.00197 0.00547
Sn4 -0.01108 0.02314 0.01620

Ag1 moved by 0.00048 -0.01499 0.00000
Li1 -0.00098 -0.00200 -0.00036
Li2 -0.00609 -0.00169 0.00422
Li3 -0.00020 -0.00185 -0.00167
O1 0.00297 0.00401 -0.00077
O2 -0.00277 0.00966 0.00291
O3 0.00025 0.00403 0.00139
O4 0.00063 -0.00055 -0.00143
O5 -0.00314 -0.01440 0.00096
O6 -0.00273 -0.00086 -0.00203
O7 -0.00038 0.00424 0.00323
O8 -0.00040 0.00247 0.00187
O9 0.00065 0.00464 0.00282
O10 -0.00207 -0.01249 -0.01682
O11 0.00094 -0.00239 0.00152
O12 0.00047 -0.00447 -0.00116
Na1 0.00140 0.00234 0.00615
Na2 0.00062 -0.00129 -0.00035
S1 -0.00266 -0.00319 0.00026
S2 0.00276 0.00416 -0.00197
Cu1 -0.00148 0.00588 0.00056
Cu2 -0.00672 -0.00684 -0.00805
Cu3 0.03003 -0.05516 -0.03224
Ag1 -0.01179 0.14018 0.03360
Ag2 0.00622 -0.00725 0.01171
In1 -0.01888 -0.03206 0.01487
In2 0.00214 0.00565 -0.00067
Sn1 0.00595 -0.01212 0.00517
Sn2 -0.00175 -0.00244 -0.00078
Sn3 -0.00194 -0.00329 -0.00735
Sn4 0.00905 -0.02289 -0.01554

Ag1 moved by -0.00006 -0.00527 0.01404
Li1 -0.00044 0.00037 -0.00074
Li2 -0.00503 -0.00374 0.00050
Li3 -0.00062 -0.00012 0.00059
O1 0.00162 0.00185 -0.00125
O2 -0.00185 0.00297 0.00341
O3 0.00080 0.00171 0.00001
O4 0.00083 -0.00003 -0.00287
O5 -0.00187 -0.00559 0.00314
O6 -0.00207 -0.00083 -0.00156
O7 0.00139 0.00117 0.00135
O8 -0.00140 0.00010 -0.00313
O9 -0.00043 -0.00109 0.00307
O10 -0.00090 0.00536 0.00962
O11 0.00057 -0.00055 -0.00165
O12 -0.00014 -0.00141 0.00170
Na1 0.00390 -0.00492 0.01289
Na2 0.00089 0.00084 0.00117
S1 -0.00194 -0.00219 0.00298
S2 0.00410 0.00109 0.00151
Cu1 -0.00553 0.00009 -0.00489
Cu2 0.00075 0.00343 0.00321
Cu3 -0.00308 0.00804 -0.00280
Ag1 0.00968 0.02000 -0.04779
Ag2 0.00637 -0.00951 0.00871
In1 -0.01224 -0.01983 0.00694
In2 -0.00291 -0.00567 0.01007
Sn1 0.00377 -0.00549 0.00419
Sn2 -0.00061 -0.00092 0.00378
Sn3 0.00839 0.00561 0.00117
Sn4 -0.00193 0.00928 -0.01332

Ag1 moved by 0.00006 0.00527 -0.01404
Li1 -0.00002 0.00152 0.00117
Li2 0.00423 0.00277 0.00079
Li3 -0.00006 -0.00155 -0.00147
O1 0.00064 -0.00247 0.00073
O2 0.00090 -0.00363 -0.00067
O3 -0.00091 0.00096 0.00122
O4 0.00050 -0.00180 0.00445
O5 0.00307 -0.00286 -0.00544
O6 -0.00024 -0.00417 0.00201
O7 -0.00136 0.00466 0.00215
O8 0.00023 0.00290 0.00353
O9 -0.00121 0.00318 -0.00249
O10 0.00124 -0.00741 -0.01227
O11 0.00064 -0.00201 0.00339
O12 0.00118 0.00034 -0.00395
Na1 -0.00425 0.00498 -0.01343
Na2 0.00050 -0.00039 -0.00062
S1 -0.00073 -0.00099 -0.00166
S2 0.00157 0.00445 -0.00597
Cu1 0.00478 -0.00174 0.00264
Cu2 -0.00109 -0.00227 -0.00136
Cu3 0.00327 -0.01233 0.00133
Ag1 -0.00860 -0.01072 0.04641
Ag2 -0.01042 0.01003 -0.00681
In1 0.01083 0.01998 -0.00555
In2 0.00392 0.00595 -0.01038
Sn1 -0.00084 0.00661 -0.00417
Sn2 -0.00106 0.00160 -0.00509
Sn3 -0.00635 -0.00703 -0.00294
Sn4 -0.00030 -0.00854 0.01448

Ag2 moved by 0.01500 -0.00001 -0.00001
Li1 -0.00023 0.00021 0.00014
Li2 -0.00044 -0.00020 0.00061
Li3 -0.00034 -0.00059 -0.00066
O1 0.00152 0.00032 0.00043
O2 0.00033 -0.00116 0.00031
O3 -0.00044 0.00119 0.00027
O4 0.00107 -0.00008 0.00166
O5 0.00069 -0.00416 -0.00102
O6 -0.00132 -0.00255 0.00014
O7 -0.00022 0.00215 0.00156
O8 -0.00044 0.00139 0.00029
O9 -0.00051 0.00116 0.00022
O10 0.00110 -0.00260 -0.00191
O11 -0.00031 -0.00187 0.00018
O12 0.00044 -0.00047 -0.00134
Na1 -0.00022 0.00010 -0.00120
Na2 0.00066 -0.00119 0.00159
S1 0.02317 0.00939 -0.02314
S2 0.00285 0.00161 0.00045
Cu1 0.00694 0.01484 -0.01403
Cu2 0.00100 0.00079 0.00111
Cu3 -0.00347 -0.00203 0.00087
Ag1 0.00425 -0.00368 0.00481
Ag2 -0.10141 -0.00310 0.03468
In1 0.06137 -0.00655 -0.00317
In2 0.00420 -0.00553 -0.00269
Sn1 0.00143 0.00060 0.00028
Sn2 -0.00131 0.00022 -0.00012
Sn3 0.00065 0.00064 -0.00095
Sn4 -0.00094 0.00118 0.00068

Ag2 moved by -0.01500 0.00001 0.00001
Li1 -0.00023 0.00170 0.00031
Li2 -0.00029 -0.00072 0.00071
Li3 -0.00035 -0.00108 -0.00021
O1 0.00074 -0.00097 -0.00097
O2 -0.00128 0.00054 0.00246
O3 0.00034 0.00145 0.00095
O4 0.00026 -0.00178 -0.00009
O5 0.00047 -0.00381 -0.00131
O6 -0.00099 -0.00247 0.00032
O7 0.00026 0.00367 0.00195
O8 -0.00074 0.00162 0.00011
O9 -0.00117 0.00091 0.00036
O10 -0.00072 0.00108 0.00010
O11 0.00154 -0.00067 0.00158
O12 0.00057 -0.00055 -0.00086
Na1 -0.00031 0.00019 0.00019
Na2 0.00075 0.00166 -0.00107
S1 -0.02485 -0.01206 0.02313
S2 0.00285 0.00388 -0.00491
Cu1 -0.00755 -0.01690 0.01218
Cu2 -0.00144 0.00024 0.00074
Cu3 0.00335 -0.00193 -0.00205
Ag1 -0.00296 0.01246 -0.00710
Ag2 0.09860 0.00255 -0.03308
In1 -0.06486 0.00687 0.00603
In2 -0.00324 0.00573 0.00245
Sn1 0.00150 0.00055 -0.00024
Sn2 -0.00033 0.00047 -0.00119
Sn3 0.00147 -0.00204 -0.00084
Sn4 -0.00133 -0.00054 0.00039

Ag2 moved by -0.00048 0.01499 0.00000
Li1 -0.00259 0.00260 0.00258
Li2 -0.00031 -0.00064 0.00062
Li3 -0.00023 -0.00036 -0.00029
O1 0.00103 0.00103 0.00199
O2 -0.00336 0.00368 0.00343
O3 -0.00030 0.00032 0.00037
O4 0.00113 -0.00041 0.00100
O5 0.00007 -0.00365 -0.00146
O6 -0.00110 -0.00219 0.00037
O7 0.00003 0.00248 0.00191
O8 -0.00036 0.00070 0.00027
O9 -0.00088 -0.00141 0.00005
O10 0.00001 -0.00021 0.00090
O11 -0.00082 -0.00230 -0.00013
O12 0.00233 0.00300 -0.00161
Na1 -0.00055 -0.00013 -0.00126
Na2 -0.00145 0.00427 -0.00375
S1 0.00291 0.00151 -0.00635
S2 0.00452 0.00390 -0.00487
Cu1 0.00914 0.00869 -0.01079
Cu2 0.00006 0.00073 0.00042
Cu3 -0.00102 -0.00243 -0.00203
Ag1 -0.00466 0.01189 -0.00900
Ag2 -0.00132 -0.03780 0.02057
In1 -0.00095 0.00151 0.00599
In2 -0.00238 -0.00181 0.00275
Sn1 0.00147 0.00057 -0.00109
Sn2 -0.00121 0.00114 0.00049
Sn3 0.00078 0.00380 -0.00236
Sn4 0.00008 0.00154 0.00131

Ag2 moved by 0.00048 -0.01499 0.00000
Li1 0.00206 -0.00058 -0.00201
Li2 -0.00043 -0.00027 0.00071
Li3 -0.00045 -0.00132 -0.00059
O1 0.00125 -0.00166 -0.00252
O2 0.00236 -0.00426 -0.00066
O3 0.00020 0.00233 0.00086
O4 0.00021 -0.00145 0.00056
O5 0.00108 -0.00433 -0.00090
O6 -0.00121 -0.00283 0.00009
O7 0.00000 0.00336 0.00160
O8 -0.00082 0.00230 0.00016
O9 -0.00080 0.00341 0.00054
O10 0.00036 -0.00133 -0.00274
O11 0.00205 -0.00027 0.00188
O12 -0.00133 -0.00413 -0.00063
Na1 0.00002 0.00043 0.00024
Na2 0.00278 -0.00375 0.00413
S1 -0.00544 -0.00481 0.00775
S2 0.00124 0.00163 0.00037
Cu1 -0.01025 -0.01076 0.00922
Cu2 -0.00050 0.00030 0.00139
Cu3 0.00093 -0.00152 0.00087
Ag1 0.00623 -0.00305 0.00686
Ag2 -0.00205 0.03854 -0.01919
In1 -0.00080 -0.00214 -0.00470
In2 0.00333 0.00218 -0.00294
Sn1 0.00147 0.00056 0.00113
Sn2 -0.00044 -0.00045 -0.00182
Sn3 0.00125 -0.00520 0.00052
Sn4 -0.00224 -0.00091 -0.00016

Ag2 moved by -0.00006 -0.00527 0.01404
Li1 -0.00013 0.00194 0.00051
Li2 -0.00048 -0.00092 0.00097
Li3 -0.00040 -0.00124 0.00006
O1 0.00152 0.00041 0.00125
O2 -0.00016 -0.00103 0.00193
O3 -0.00057 -0.00014 -0.00114
O4 0.00059 -0.00217 -0.00114
O5 0.00063 -0.00233 -0.00138
O6 -0.00131 -0.00282 -0.00061
O7 0.00005 0.00382 0.00267
O8 -0.00042 0.00130 -0.00033
O9 -0.00111 0.00118 0.00127
O10 -0.00017 -0.00134 -0.00009
O11 0.00110 -0.00321 0.00100
O12 -0.00026 -0.00052 0.00044
Na1 0.00003 -0.00022 0.00152
Na2 0.00232 -0.00606 0.00450
S1 -0.01245 -0.00980 0.01917
S2 0.00118 0.00115 0.00112
Cu1 -0.01554 -0.02228 0.01685
Cu2 0.00040 0.00124 0.00435
Cu3 0.00115 0.00072 0.01367
Ag1 0.00810 -0.00820 0.00566
Ag2 0.03098 0.03367 -0.06658
In1 -0.01421 0.00771 -0.00494
In2 -0.00084 0.00718 0.00001
Sn1 0.00130 0.00166 0.00179
Sn2 -0.00008 0.00211 0.00166
Sn3 0.00055 -0.00086 -0.00272
Sn4 -0.00166 -0.00094 -0.00145

Ag2 moved by 0.00006 0.00527 -0.01404
Li1 -0.00033 -0.00004 -0.00011
Li2 -0.00025 -0.00001 0.00036
Li3 -0.00028 -0.00043 -0.00091
O1 0.00074 -0.00106 -0.00179
O2 -0.00080 0.00035 0.00085
O3 0.00045 0.00275 0.00232
O4 0.00074 0.00030 0.00266
O5 0.00053 -0.00560 -0.00095
O6 -0.00100 -0.00220 0.00105
O7 -0.00001 0.00202 0.00085
O8 -0.00074 0.00169 0.00070
O9 -0.00056 0.00094 -0.00067
O10 0.00056 -0.00013 -0.00167
O11 0.00012 0.00060 0.00070
O12 0.00126 -0.00049 -0.00261
Na1 -0.00055 0.00050 -0.00251
Na2 -0.00101 0.00670 -0.00409
S1 0.01090 0.00687 -0.01849
S2 0.00452 0.00434 -0.00558
Cu1 0.01393 0.01931 -0.01812
Cu2 -0.00082 -0.00020 -0.00248
Cu3 -0.00099 -0.00450 -0.01351
Ag1 -0.00638 0.01667 -0.00785
Ag2 -0.03515 -0.03256 0.06739
In1 0.01240 -0.00810 0.00587
In2 0.00178 -0.00685 -0.00012
Sn1 0.00164 -0.00049 -0.00173
Sn2 -0.00157 -0.00139 -0.00289
Sn3 0.00156 -0.00051 0.00089
Sn4 -0.00061 0.00157 0.00246

In1 moved by 0.01500 -0.00001 -0.00001
Li1 0.00730 0.00951 0.00169
Li2 0.00006 -0.00085 0.00095
Li3 -0.00061 -0.00087 0.00016
O1 0.00171 -0.00249 -0.00265
O2 0.00569 -0.00113 0.00259
O3 -0.00018 0.00025 0.00085
O4 -0.00013 -0.00262 -0.00060
O5 0.00184 -0.00647 -0.00164
O6 -0.00085 -0.00310 0.00045
O7 0.00024 0.00360 0.00231
O8 -0.00086 0.00161 -0.00037
O9 -0.00196 0.00304 0.00023
O10 -0.00107 -0.00054 -0.00094
O11 0.00104 -0.00151 0.00202
O12 0.00192 0.00245 -0.00100
Na1 -0.00066 0.00008 0.00026
Na2 0.00122 -0.00004 0.00025
S1 0.00390 -0.00825 0.02018
S2 0.00601 0.00228 -0.00323
Cu1 0.00550 -0.02430 0.00904
Cu2 -0.00428 -0.00029 0.00287
Cu3 0.00124 -0.00061 0.00360
Ag1 0.00968 0.02305 -0.00645
Ag2 0.06217 0.00156 -0.01282
In1 -0.09721 0.00631 -0.01372
In2 -0.00143 0.00458 -0.00025
Sn1 0.00044 -0.00110 -0.00191
Sn2 0.00021 0.00103 -0.00012
Sn3 0.00251 -0.00236 -0.00153
Sn4 -0.00337 -0.00278 -0.00019

In1 moved by -0.01500 0.00001 0.00001
Li1 -0.00769 -0.00737 -0.00119
Li2 -0.00080 -0.00008 0.00036
Li3 -0.00007 -0.00080 -0.00101
O1 0.00054 0.00180 0.00211
O2 -0.00664 -0.00023 -0.00001
O3 0.00006 0.00236 0.00037
O4 0.00145 0.00074 0.00214
O5 -0.00072 -0.00150 -0.00067
O6 -0.00144 -0.00191 0.00003
O7 -0.00020 0.00225 0.00117
O8 -0.00031 0.00138 0.00075
O9 0.00028 -0.00099 0.00035
O10 0.00143 -0.00092 -0.00086
O11 0.00020 -0.00102 -0.00028
O12 -0.00088 -0.00349 -0.00120
Na1 0.00012 0.00020 -0.00128
Na2 0.00017 0.00053 0.00028
S1 -0.00628 0.00505 -0.01918
S2 -0.00015 0.00322 -0.00122
Cu1 -0.00606 0.02205 -0.01107
Cu2 0.00378 0.00142 -0.00132
Cu3 -0.00157 -0.00333 -0.00449
Ag1 -0.00838 -0.01439 0.00404
Ag2 -0.06405 -0.00232 0.01366
In1 0.09336 -0.00455 0.01668
In2 0.00240 -0.00429 0.00013
Sn1 0.00261 0.00225 0.00183
Sn2 -0.00189 -0.00030 -0.00114
Sn3 -0.00043 0.00097 -0.00025
Sn4 0.00122 0.00332 0.00132

In1 moved by -0.00048 0.01499 0.00000
Li1 0.01160 0.00426 0.00226
Li2 0.00032 0.00446 0.00114
Li3 -0.00083 -0.00237 -0.00237
O1 0.00212 0.00765 -0.00119
O2 0.00452 0.08408 0.01731
O3 0.00080 0.01018 -0.00012
O4 0.00066 -0.00098 -0.00048
O5 0.00647 -0.01836 -0.00361
O6 -0.00362 -0.00519 -0.00603
O7 -0.00115 -0.00207 0.00704
O8 -0.00117 0.00153 0.00180
O9 0.00249 -0.00263 0.00460
O10 0.00021 -0.00422 -0.00124
O11 0.00103 -0.00265 0.00078
O12 -0.00222 -0.00763 -0.00408
Na1 -0.00046 0.00342 -0.00092
Na2 0.00189 -0.00211 -0.00259
S1 -0.00305 0.00274 -0.00936
S2 0.00029 0.00492 -0.00144
Cu1 -0.01800 0.02893 -0.00825
Cu2 -0.00257 -0.00419 -0.01737
Cu3 0.00368 -0.00735 -0.00651
Ag1 0.01587 0.03630 -0.00962
Ag2 -0.01049 0.00166 0.01061
In1 0.00722 -0.18920 -0.00244
In2 0.00186 0.00677 0.00979
Sn1 -0.01036 0.01024 0.03047
Sn2 -0.00041 -0.00065 0.00310
Sn3 0.00352 0.00750 -0.00263
Sn4 -0.01013 0.03498 -0.00863

In1 moved by 0.00048 -0.01499 0.00000
Li1 -0.01186 -0.00231 -0.00176
Li2 -0.00106 -0.00538 0.00021
Li3 0.00013 0.00069 0.00149
O1 0.00017 -0.00826 0.00061
O2 -0.00542 -0.07687 -0.01204
O3 -0.00089 -0.00750 0.00131
O4 0.00067 -0.00091 0.00201
O5 -0.00534 0.01038 0.00126
O6 0.00131 0.00017 0.00645
O7 0.00118 0.00783 -0.00347
O8 -0.00001 0.00145 -0.00138
O9 -0.00412 0.00466 -0.00396
O10 0.00019 0.00267 -0.00056
O11 0.00019 0.00004 0.00095
O12 0.00325 0.00652 0.00187
Na1 -0.00007 -0.00311 -0.00008
Na2 -0.00049 0.00252 0.00312
S1 0.00043 -0.00603 0.01093
S2 0.00544 0.00060 -0.00305
Cu1 0.01862 -0.03208 0.00666
Cu2 0.00211 0.00532 0.01925
Cu3 -0.00373 0.00342 0.00542
Ag1 -0.01556 -0.02850 0.00766
Ag2 0.00694 -0.00144 -0.00827
In1 -0.00942 0.18277 -0.00055
In2 -0.00095 -0.00642 -0.01005
Sn1 0.01320 -0.00890 -0.03012
Sn2 -0.00123 0.00137 -0.00435
Sn3 -0.00139 -0.00877 0.00079
Sn4 0.00781 -0.03389 0.00972

In1 moved by -0.00006 -0.00527 0.01404
Li1 -0.00101 0.00227 -0.00291
Li2 -0.00063 -0.00229 0.00116
Li3 -0.00092 -0.00112 0.00209
O1 0.00011 -0.00219 -0.00132
O2 -0.00011 -0.01113 0.01037
O3 0.00120 -0.00295 0.00025
O4 -0.00032 -0.00576 -0.00540
O5 -0.00046 -0.00047 -0.00169
O6 -0.00066 -0.00321 0.00004
O7 0.00085 0.00725 0.00217
O8 -0.00029 0.00097 -0.00182
O9 -0.00230 0.00321 0.00145
O10 0.00058 -0.00119 0.00439
O11 0.00247 -0.00370 0.00048
O12 0.00034 0.00238 0.00310
Na1 -0.00100 -0.00153 0.00332
Na2 -0.00013 -0.00169 0.00279
S1 0.01306 -0.01487 0.04749
S2 0.00504 -0.00048 0.00197
Cu1 0.01455 -0.02125 0.00168
Cu2 0.00249 -0.00730 0.04327
Cu3 -0.00126 -0.00062 0.00074
Ag1 -0.01227 -0.02126 0.00285
Ag2 -0.00396 0.00427 -0.00543
In1 -0.01614 0.06502 -0.11130
In2 -0.00058 0.01538 0.00230
Sn1 0.00100 0.00864 0.00197
Sn2 0.00202 0.00497 0.00435
Sn3 0.00024 -0.00233 -0.00302
Sn4 -0.00181 -0.00898 -0.00532

In1 moved by 0.00006 0.00527 -0.01404
Li1 0.00047 -0.00045 0.00332
Li2 -0.00011 0.00134 0.00015
Li3 0.00023 -0.00055 -0.00294
O1 0.00215 0.00151 0.00082
O2 -0.00091 0.00996 -0.00766
O3 -0.00129 0.00552 0.00098
O4 0.00167 0.00391 0.00699
O5 0.00158 -0.00743 -0.00062
O6 -0.00164 -0.00181 0.00046
O7 -0.00082 -0.00148 0.00130
O8 -0.00089 0.00202 0.00219
O9 0.00063 -0.00111 -0.00091
O10 -0.00018 -0.00027 -0.00623
O11 -0.00127 0.00113 0.00124
O12 0.00068 -0.00338 -0.00531
Na1 0.00047 0.00181 -0.00434
Na2 0.00157 0.00216 -0.00227
S1 -0.01704 0.01186 -0.04915
S2 0.00067 0.00592 -0.00631
Cu1 -0.01461 0.01893 -0.00398
Cu2 -0.00262 0.00763 -0.03856
Cu3 0.00104 -0.00330 -0.00173
Ag1 0.01308 0.02967 -0.00546
Ag2 0.00040 -0.00432 0.00799
In1 0.01552 -0.06289 0.11245
In2 0.00153 -0.01520 -0.00242
Sn1 0.00195 -0.00740 -0.00215
Sn2 -0.00364 -0.00423 -0.00565
Sn3 0.00190 0.00095 0.00127
Sn4 -0.00043 0.00954 0.00654

In2 moved by 0.01500 -0.00001 -0.00001
Li1 0.00043 0.00084 0.00010
Li2 0.00153 -0.00036 0.00100
Li3 -0.00277 -0.00112 -0.00061
O1 -0.00196 -0.00363 -0.00288
O2 0.00106 -0.00026 0.00180
O3 0.00343 0.00329 0.00509
O4 0.03057 0.00092 0.04815
O5 0.00205 -0.00436 -0.00197
O6 0.00054 -0.00213 0.00879
O7 0.00427 0.00984 -0.00159
O8 -0.01221 0.00370 0.00183
O9 -0.00306 -0.00263 -0.00042
O10 0.02372 0.02543 -0.03175
O11 0.12438 -0.04117 -0.00991
O12 0.00185 0.00155 -0.00563
Na1 -0.00408 -0.00039 -0.00075
Na2 0.00041 0.00026 0.00045
S1 0.00325 -0.02089 0.00085
S2 0.00224 0.00275 -0.00267
Cu1 -0.00028 -0.00005 -0.00160
Cu2 -0.00031 -0.00025 0.00034
Cu3 0.00049 -0.00135 -0.00011
Ag1 0.00025 0.00284 -0.00559
Ag2 0.00196 -0.00271 -0.00127
In1 -0.00286 0.00107 -0.00001
In2 -0.22367 0.03296 -0.00110
Sn1 -0.01172 0.00485 0.00582
Sn2 0.03574 -0.00317 -0.01786
Sn3 0.03695 -0.01322 0.01083
Sn4 -0.01212 0.00741 0.00073

In2 moved by -0.01500 0.00001 0.00001
Li1 -0.00088 0.00107 0.00033
Li2 -0.00225 -0.00057 0.00032
Li3 0.00207 -0.00049 -0.00023
O1 0.00420 0.00291 0.00228
O2 -0.00198 -0.00043 0.00096
O3 -0.00350 -0.00063 -0.00384
O4 -0.02937 -0.00296 -0.04856
O5 -0.00086 -0.00362 -0.00036
O6 -0.00283 -0.00288 -0.00823
O7 -0.00417 -0.00395 0.00507
O8 0.01100 -0.00073 -0.00145
O9 0.00136 0.00465 0.00101
O10 -0.02330 -0.02793 0.03117
O11 -0.11125 0.03408 0.01044
O12 -0.00086 -0.00255 0.00339
Na1 0.00353 0.00061 -0.00022
Na2 0.00100 0.00021 0.00010
S1 -0.00569 0.01715 0.00052
S2 0.00349 0.00276 -0.00183
Cu1 -0.00027 -0.00159 -0.00070
Cu2 -0.00012 0.00129 0.00150
Cu3 -0.00055 -0.00257 -0.00095
Ag1 0.00099 0.00621 0.00298
Ag2 -0.00549 0.00277 0.00358
In1 0.00099 -0.00160 0.00129
In2 0.21219 -0.02584 0.00310
Sn1 0.01451 -0.00363 -0.00565
Sn2 -0.03709 0.00358 0.01610
Sn3 -0.03453 0.01136 -0.01237
Sn4 0.00974 -0.00665 0.00028

In2 moved by -0.00048 0.01499 0.00000
Li1 0.00007 0.00365 0.00009
Li2 -0.00037 -0.00232 -0.00092
Li3 -0.00041 0.01452 0.00541
O1 0.00130 -0.00292 -0.00357
O2 0.00047 -0.00792 -0.00051
O3 -0.00061 -0.00451 -0.00953
O4 0.00758 0.00827 0.00614
O5 0.00096 -0.00392 0.00200
O6 -0.00185 0.00151 -0.00174
O7 0.00284 -0.01142 0.00583
O8 -0.00675 -0.00677 -0.00570
O9 -0.00016 -0.00961 0.00238
O10 0.02892 0.04603 -0.04341
O11 -0.05101 0.02348 0.00183
O12 0.00158 0.00132 0.00789
Na1 -0.00076 0.00116 -0.01168
Na2 0.00025 0.00796 0.00067
S1 -0.01849 0.10833 -0.00134
S2 0.00223 0.00339 -0.00460
Cu1 -0.00079 -0.00646 -0.00268
Cu2 0.00086 0.00441 0.00461
Cu3 -0.00043 0.00039 0.00156
Ag1 0.00081 -0.00097 -0.00946
Ag2 -0.00754 -0.00210 0.00789
In1 0.00362 0.00648 0.01963
In2 0.03760 -0.21804 0.02587
Sn1 0.00051 0.00201 0.01079
Sn2 -0.00198 0.00040 0.02327
Sn3 0.00476 0.02089 -0.01266
Sn4 -0.00312 0.02281 -0.01803

In2 moved by 0.00048 -0.01499 0.00000
Li1 -0.00052 -0.00175 0.00034
Li2 -0.00036 0.00138 0.00225
Li3 -0.00028 -0.01642 -0.00638
O1 0.00096 0.00221 0.00300
O2 -0.00141 0.00724 0.00323
O3 0.00049 0.00708 0.01082
O4 -0.00574 -0.00988 -0.00366
O5 0.00020 -0.00404 -0.00436
O6 -0.00045 -0.00652 0.00210
O7 -0.00290 0.01741 -0.00246
O8 0.00574 0.00972 0.00615
O9 -0.00153 0.01169 -0.00183
O10 -0.03026 -0.04877 0.04442
O11 0.05289 -0.02546 -0.00018
O12 -0.00063 -0.00237 -0.01012
Na1 0.00023 -0.00089 0.01052
Na2 0.00117 -0.00750 -0.00011
S1 0.01442 -0.10419 0.00357
S2 0.00350 0.00214 0.00010
Cu1 0.00025 0.00479 0.00042
Cu2 -0.00129 -0.00338 -0.00274
Cu3 0.00036 -0.00431 -0.00263
Ag1 0.00042 0.01001 0.00684
Ag2 0.00394 0.00208 -0.00557
In1 -0.00540 -0.00691 -0.01815
In2 -0.03468 0.21108 -0.03085
Sn1 0.00237 -0.00069 -0.01060
Sn2 0.00040 0.00066 -0.02455
Sn3 -0.00253 -0.02213 0.01106
Sn4 0.00074 -0.02223 0.01940

In2 moved by -0.00006 -0.00527 0.01404
Li1 -0.00034 0.00077 0.00409
Li2 -0.00043 -0.00342 0.00647
Li3 -0.00077 0.00059 -0.00541
O1 0.00071 -0.00987 -0.01115
O2 0.00006 -0.00096 -0.00407
O3 0.00292 -0.00925 -0.00139
O4 0.04056 -0.00133 0.09371
O5 0.00046 0.00284 -0.01704
O6 0.00181 -0.00548 -0.01151
O7 -0.00521 0.00909 0.00510
O8 -0.00103 -0.00365 0.01272
O9 -0.00040 0.01082 -0.00168
O10 -0.04110 -0.06739 0.07564
O11 0.00533 -0.01020 0.02205
O12 0.00013 0.00130 -0.00835
Na1 -0.00001 -0.01345 0.01229
Na2 0.00088 -0.00183 -0.00101
S1 0.00306 -0.02983 0.00744
S2 0.00356 0.00363 -0.00519
Cu1 -0.00101 0.00214 -0.00089
Cu2 0.00095 0.00382 0.00322
Cu3 -0.00148 0.00178 0.00087
Ag1 -0.00071 0.00702 0.01213
Ag2 -0.00221 0.00336 -0.00020
In1 -0.00262 0.00669 -0.00015
In2 -0.00615 0.10500 -0.22491
Sn1 -0.00250 0.01205 0.03811
Sn2 0.01234 0.02753 -0.00579
Sn3 -0.01037 -0.01535 -0.01618
Sn4 0.00364 -0.02640 0.02113

In2 moved by 0.00006 0.00527 -0.01404
Li1 -0.00011 0.00111 -0.00368
Li2 -0.00029 0.00250 -0.00516
Li3 0.00008 -0.00219 0.00458
O1 0.00153 0.00917 0.01055
O2 -0.00100 0.00028 0.00686
O3 -0.00305 0.01190 0.00254
O4 -0.04329 -0.00195 -0.09897
O5 0.00071 -0.01079 0.01475
O6 -0.00427 0.00059 0.01204
O7 0.00521 -0.00324 -0.00152
O8 -0.00011 0.00657 -0.01236
O9 -0.00128 -0.00876 0.00229
O10 0.03724 0.06032 -0.07198
O11 -0.00507 0.00806 -0.02033
O12 0.00079 -0.00231 0.00618
Na1 -0.00053 0.01400 -0.01359
Na2 0.00052 0.00228 0.00157
S1 -0.00569 0.02648 -0.00574
S2 0.00218 0.00185 0.00068
Cu1 0.00043 -0.00376 -0.00142
Cu2 -0.00139 -0.00276 -0.00135
Cu3 0.00139 -0.00569 -0.00195
Ag1 0.00190 0.00206 -0.01457
Ag2 -0.00133 -0.00337 0.00240
In1 0.00082 -0.00713 0.00142
In2 0.01689 -0.09800 0.22616
Sn1 0.00528 -0.01106 -0.03833
Sn2 -0.01397 -0.02694 0.00479
Sn3 0.01248 0.01401 0.01418
Sn4 -0.00602 0.02682 -0.02002

Sn1 moved by 0.01500 -0.00001 -0.00001
Li1 0.01999 -0.00035 0.00352
Li2 0.01543 0.00085 -0.00187
Li3 -0.00519 -0.00032 0.00116
O1 0.09694 0.05170 0.02020
O2 0.03251 -0.00757 -0.02594
O3 0.03121 -0.02123 0.02370
O4 0.03478 -0.01268 -0.02633
O5 0.03439 -0.02881 0.00913
O6 0.10768 0.07352 0.03313
O7 -0.00071 0.00178 0.00298
O8 -0.00544 -0.00189 0.00591
O9 -0.00138 -0.00018 -0.00286
O10 0.00017 -0.00035 -0.00122
O11 -0.00064 -0.00043 -0.00758
O12 0.00183 -0.00296 0.00020
Na1 -0.00822 0.00013 -0.00067
Na2 0.00156 0.00023 0.00076
S1 -0.00038 0.00205 0.00405
S2 0.00002 0.00094 -0.00076
Cu1 0.00054 -0.00066 -0.00137
Cu2 0.00115 -0.00908 -0.00451
Cu3 0.00016 0.01565 0.00306
Ag1 0.00074 0.00003 -0.00049
Ag2 -0.00181 0.00001 0.00096
In1 -0.00201 -0.01205 -0.00427
In2 -0.01268 -0.00124 -0.00484
Sn1 -0.46205 -0.04123 -0.03257
Sn2 0.13706 -0.01867 0.00393
Sn3 0.00890 -0.00246 -0.00129
Sn4 -0.02448 0.01528 0.00393

Sn1 moved by -0.01500 0.00001 0.00001
Li1 -0.02050 0.00211 -0.00346
Li2 -0.01613 -0.00147 0.00313
Li3 0.00452 -0.00132 -0.00204
O1 -0.10434 -0.05849 -0.02233
O2 -0.03333 0.00660 0.02753
O3 -0.03111 0.02253 -0.02155
O4 -0.03384 0.01146 0.02956
O5 -0.03321 0.02166 -0.01193
O6 -0.10122 -0.07214 -0.02922
O7 0.00076 0.00406 0.00051
O8 0.00430 0.00489 -0.00557
O9 -0.00032 0.00224 0.00348
O10 0.00021 -0.00112 -0.00062
O11 0.00184 -0.00212 0.00924
O12 -0.00080 0.00189 -0.00236
Na1 0.00767 0.00002 -0.00042
Na2 -0.00018 0.00022 -0.00021
S1 -0.00229 -0.00528 -0.00264
S2 0.00571 0.00455 -0.00373
Cu1 -0.00110 -0.00097 -0.00091
Cu2 -0.00161 0.01014 0.00639
Cu3 -0.00025 -0.01974 -0.00418
Ag1 0.00049 0.00901 -0.00206
Ag2 -0.00174 0.00000 0.00133
In1 0.00018 0.01164 0.00566
In2 0.01357 0.00147 0.00467
Sn1 0.46596 0.04319 0.02774
Sn2 -0.13858 0.01871 -0.00298
Sn3 -0.00680 0.00108 -0.00048
Sn4 0.02222 -0.01478 -0.00254

Sn1 moved by -0.00048 0.01499 0.00000
Li1 -0.00210 -0.00836 0.00364
Li2 -0.00416 0.00793 -0.00155
Li3 0.00229 0.00368 -0.01034
O1 0.05360 0.05162 0.01214
O2 -0.01388 0.03249 0.01543
O3 -0.02512 0.07900 -0.03740
O4 -0.01479 0.03599 0.02428
O5 -0.03214 0.07307 -0.02172
O6 0.05878 0.07621 0.01652
O7 0.00026 0.00587 0.00599
O8 0.00183 0.00566 0.01300
O9 0.00343 0.00846 0.00836
O10 0.00133 -0.00434 0.00350
O11 0.00102 0.00535 -0.00196
O12 -0.00348 -0.00524 0.00623
Na1 0.00001 0.03152 0.01251
Na2 0.00015 0.00147 -0.00087
S1 -0.00162 -0.00318 -0.00460
S2 0.00499 -0.00331 -0.00301
Cu1 -0.00065 0.00281 0.00030
Cu2 -0.00146 0.01863 0.00811
Cu3 0.00189 0.01270 0.00411
Ag1 -0.00028 0.01725 -0.00305
Ag2 -0.00175 0.00000 0.00228
In1 -0.00251 0.00972 0.01291
In2 0.00513 0.00160 0.01292
Sn1 -0.02616 -0.35755 0.01478
Sn2 -0.01950 -0.06965 -0.02803
Sn3 -0.00042 -0.00776 -0.01414
Sn4 0.01541 -0.02159 -0.05030

Sn1 moved by 0.00048 -0.01499 0.00000
Li1 0.00165 0.01029 -0.00312
Li2 0.00343 -0.00887 0.00282
Li3 -0.00294 -0.00535 0.00957
O1 -0.05394 -0.05258 -0.01300
O2 0.01292 -0.03279 -0.01271
O3 0.02852 -0.08142 0.04296
O4 0.01585 -0.03793 -0.02200
O5 0.03018 -0.07491 0.01520
O6 -0.05833 -0.08052 -0.01517
O7 -0.00022 -0.00003 -0.00251
O8 -0.00295 -0.00274 -0.01258
O9 -0.00512 -0.00635 -0.00777
O10 -0.00093 0.00292 -0.00528
O11 0.00019 -0.00791 0.00378
O12 0.00446 0.00424 -0.00833
Na1 -0.00055 -0.03056 -0.01318
Na2 0.00124 -0.00099 0.00144
S1 -0.00105 -0.00003 0.00606
S2 0.00075 0.00876 -0.00148
Cu1 0.00010 -0.00447 -0.00260
Cu2 0.00104 -0.01769 -0.00625
Cu3 -0.00198 -0.01663 -0.00520
Ag1 0.00150 -0.00825 0.00047
Ag2 -0.00180 -0.00001 -0.00003
In1 0.00075 -0.01008 -0.01166
In2 -0.00421 -0.00147 -0.01321
Sn1 0.02867 0.35650 -0.01601
Sn2 0.01793 0.07064 0.02641
Sn3 0.00253 0.00638 0.01228
Sn4 -0.01761 0.02188 0.05114

Sn1 moved by -0.00006 -0.00527 0.01404
Li1 0.00001 0.00878 0.00100
Li2 0.00371 -0.00503 -0.00760
Li3 -0.00039 -0.01176 0.01101
O1 -0.00888 -0.00914 0.02887
O2 -0.02454 -0.00537 0.07250
O3 0.02729 -0.05612 0.06257
O4 -0.02239 0.01352 0.05980
O5 0.02229 -0.05140 0.04379
O6 0.01126 -0.01189 0.03239
O7 0.00227 0.00701 -0.01383
O8 0.00206 0.01083 -0.01655
O9 -0.00718 0.00361 -0.01621
O10 -0.00032 0.00844 -0.01640
O11 0.00062 -0.00141 -0.01375
O12 0.00559 0.00844 -0.00929
Na1 -0.00043 0.00317 -0.00997
Na2 0.00047 -0.00061 0.00314
S1 -0.00136 -0.00693 -0.00554
S2 0.00018 0.00549 0.00258
Cu1 -0.00058 -0.00176 -0.00458
Cu2 -0.00027 -0.01664 -0.00682
Cu3 -0.00113 -0.00676 -0.00247
Ag1 0.00217 -0.00463 0.00175
Ag2 -0.00154 -0.00103 0.00211
In1 -0.00203 0.02474 0.00912
In2 0.00439 0.00991 0.03760
Sn1 -0.01096 0.13965 -0.38188
Sn2 0.00303 -0.00238 0.01545
Sn3 -0.00019 -0.01197 0.02861
Sn4 -0.00310 -0.03873 0.09263

Sn1 moved by 0.00006 0.00527 -0.01404
Li1 -0.00054 -0.00699 -0.00052
Li2 -0.00444 0.00412 0.00900
Li3 -0.00026 0.00989 -0.01177
O1 0.01221 0.00911 -0.02942
O2 0.02647 0.00280 -0.07554
O3 -0.02428 0.05351 -0.05848
O4 0.02135 -0.01337 -0.05445
O5 -0.02368 0.04885 -0.04892
O6 -0.01468 0.00630 -0.03251
O7 -0.00224 -0.00116 0.01732
O8 -0.00309 -0.00784 0.01696
O9 0.00558 -0.00156 0.01690
O10 0.00072 -0.00999 0.01456
O11 0.00054 -0.00120 0.01550
O12 -0.00464 -0.00960 0.00712
Na1 -0.00009 -0.00304 0.00890
Na2 0.00091 0.00103 -0.00261
S1 -0.00132 0.00371 0.00694
S2 0.00557 0.00002 -0.00709
Cu1 0.00003 0.00015 0.00232
Cu2 -0.00016 0.01766 0.00867
Cu3 0.00108 0.00295 0.00141
Ag1 -0.00096 0.01370 -0.00427
Ag2 -0.00201 0.00104 0.00017
In1 0.00024 -0.02531 -0.00776
In2 -0.00353 -0.00943 -0.03748
Sn1 0.01266 -0.13957 0.38621
Sn2 -0.00459 0.00328 -0.01715
Sn3 0.00229 0.01069 -0.03040
Sn4 0.00091 0.04028 -0.09357

Sn2 moved by 0.01500 -0.00001 -0.00001
Li1 -0.00478 0.00229 -0.00049
Li2 -0.00605 -0.00065 0.00156
Li3 0.01612 -0.00186 -0.00329
O1 0.02820 -0.00655 -0.03074
O2 -0.00457 -0.00029 -0.00578
O3 0.04859 0.02894 0.00625
O4 0.05711 0.04192 0.01013
O5 -0.00473 -0.00686 0.00285
O6 0.03918 -0.05055 0.03156
O7 0.00158 0.00036 0.00359
O8 0.04704 -0.04785 0.03300
O9 -0.00167 0.00275 -0.00384
O10 -0.00101 -0.00224 -0.00699
O11 0.02422 -0.01397 -0.01248
O12 0.00019 -0.00108 -0.00068
Na1 0.00430 0.00216 -0.00234
Na2 -0.00109 -0.00127 -0.00012
S1 -0.00247 -0.00440 -0.00478
S2 0.00515 0.00360 -0.00288
Cu1 -0.00082 -0.00154 -0.00052
Cu2 -0.00099 0.01470 0.00906
Cu3 0.00055 -0.01224 -0.00370
Ag1 0.00087 0.00547 -0.00069
Ag2 -0.00227 -0.00040 0.00178
In1 0.00015 0.00019 0.00386
In2 0.03700 0.00025 0.01435
Sn1 0.13921 -0.01331 -0.00185
Sn2 -0.40258 0.05070 -0.04671
Sn3 -0.02322 0.01331 0.00755
Sn4 0.00688 -0.00157 0.00236

Sn2 moved by -0.01500 0.00001 0.00001
Li1 0.00434 -0.00039 0.00095
Li2 0.00529 -0.00031 -0.00022
Li3 -0.01684 -0.00008 0.00257
O1 -0.02551 0.00542 0.02847
O2 0.00364 -0.00041 0.00856
O3 -0.05476 -0.03051 -0.00680
O4 -0.04911 -0.03897 -0.00770
O5 0.00585 -0.00112 -0.00512
O6 -0.04221 0.04797 -0.03279
O7 -0.00159 0.00545 -0.00016
O8 -0.04826 0.04944 -0.03142
O9 0.00003 -0.00068 0.00446
O10 0.00142 0.00080 0.00516
O11 -0.02301 0.01166 0.01480
O12 0.00079 0.00002 -0.00151
Na1 -0.00480 -0.00183 0.00129
Na2 0.00249 0.00173 0.00067
S1 -0.00023 0.00117 0.00618
S2 0.00057 0.00193 -0.00161
Cu1 0.00027 -0.00011 -0.00177
Cu2 0.00052 -0.01378 -0.00725
Cu3 -0.00063 0.00833 0.00263
Ag1 0.00036 0.00360 -0.00187
Ag2 -0.00129 0.00041 0.00050
In1 -0.00195 -0.00069 -0.00251
In2 -0.03588 0.00034 -0.01397
Sn1 -0.13643 0.01516 -0.00039
Sn2 0.40082 -0.05216 0.04988
Sn3 0.02533 -0.01457 -0.00970
Sn4 -0.00914 0.00222 -0.00132

Sn2 moved by -0.00048 0.01499 0.00000
Li1 0.00231 -0.00316 -0.00137
Li2 0.00144 0.01030 -0.01049
Li3 -0.00400 0.00350 -0.00518
O1 -0.00975 0.03132 0.01963
O2 0.00266 0.00802 0.00578
O3 0.02638 0.05636 -0.00240
O4 0.04118 0.05456 0.00341
O5 0.00442 -0.00568 0.01377
O6 -0.05044 0.11209 -0.04782
O7 -0.00358 0.00592 0.01292
O8 -0.05229 0.10946 -0.05208
O9 0.00217 -0.00108 0.01105
O10 0.00465 0.00911 0.00050
O11 -0.01797 0.03873 0.01394
O12 0.00075 -0.00002 0.00067
Na1 -0.00138 0.01005 -0.00172
Na2 0.00146 0.00893 -0.00247
S1 -0.00144 -0.00517 -0.00531
S2 0.00249 -0.00393 -0.00400
Cu1 0.00011 0.00014 -0.00015
Cu2 0.00271 0.01217 0.00733
Cu3 -0.00172 0.00676 0.00621
Ag1 0.00015 0.00725 -0.00163
Ag2 -0.00188 0.00080 0.00328
In1 -0.00026 -0.00122 0.00512
In2 -0.00405 -0.00021 0.02845
Sn1 -0.02178 -0.06991 -0.02947
Sn2 0.06371 -0.35518 0.09074
Sn3 0.01640 -0.03245 -0.04350
Sn4 -0.00239 -0.00740 -0.01519

Sn2 moved by 0.00048 -0.01499 0.00000
Li1 -0.00275 0.00505 0.00186
Li2 -0.00221 -0.01117 0.01162
Li3 0.00331 -0.00512 0.00438
O1 0.01214 -0.03164 -0.02050
O2 -0.00357 -0.00872 -0.00312
O3 -0.02852 -0.05454 0.00309
O4 -0.03739 -0.05535 -0.00151
O5 -0.00333 -0.00219 -0.01606
O6 0.04342 -0.11137 0.04353
O7 0.00364 -0.00015 -0.00950
O8 0.05501 -0.11168 0.05818
O9 -0.00383 0.00313 -0.01044
O10 -0.00424 -0.01057 -0.00225
O11 0.01896 -0.04131 -0.01163
O12 0.00025 -0.00102 -0.00281
Na1 0.00085 -0.00975 0.00067
Na2 -0.00005 -0.00852 0.00311
S1 -0.00125 0.00199 0.00671
S2 0.00324 0.00945 -0.00039
Cu1 -0.00068 -0.00180 -0.00217
Cu2 -0.00323 -0.01115 -0.00550
Cu3 0.00166 -0.01062 -0.00731
Ag1 0.00109 0.00179 -0.00097
Ag2 -0.00167 -0.00080 -0.00101
In1 -0.00153 0.00079 -0.00376
In2 0.00501 0.00026 -0.02858
Sn1 0.02457 0.07066 0.02976
Sn2 -0.06467 0.35500 -0.09326
Sn3 -0.01427 0.03134 0.04166
Sn4 0.00011 0.00805 0.01624

Sn2 moved by -0.00006 -0.00527 0.01404
Li1 -0.00077 0.00146 0.01740
Li2 -0.00088 -0.01414 0.01177
Li3 0.00417 -0.00700 -0.00662
O1 -0.01638 0.00284 0.06906
O2 -0.00087 -0.00286 -0.01746
O3 0.00485 -0.01728 0.03210
O4 -0.01306 -0.01566 0.04011
O5 0.00060 0.00765 -0.01763
O6 0.03572 -0.08552 0.06552
O7 0.00685 0.01058 -0.01349
O8 0.05318 -0.10096 0.09150
O9 -0.00404 0.00817 -0.01595
O10 -0.00300 -0.00433 -0.01734
O11 -0.00423 0.00111 0.06026
O12 0.00245 -0.00019 -0.01603
Na1 0.00154 -0.00477 -0.00280
Na2 -0.00061 -0.00803 0.00121
S1 0.00022 -0.00224 -0.00064
S2 0.00365 0.00572 -0.00165
Cu1 -0.00042 0.00115 -0.00099
Cu2 0.00112 0.00214 0.00276
Cu3 -0.00171 0.01413 0.00325
Ag1 0.00066 0.00370 0.00332
Ag2 -0.00123 0.00082 0.00306
In1 -0.00066 0.00358 0.00538
In2 -0.01436 0.02217 -0.00751
Sn1 0.01071 0.00000 0.01742
Sn2 -0.06369 0.21043 -0.43972
Sn3 0.00124 -0.02494 0.10055
Sn4 -0.00098 -0.00768 0.03321

Sn2 moved by 0.00006 0.00527 -0.01404
Li1 0.00037 0.00035 -0.01720
Li2 0.00010 0.01348 -0.01054
Li3 -0.00488 0.00531 0.00569
O1 0.02150 -0.00542 -0.07441
O2 0.00005 0.00225 0.02020
O3 -0.00433 0.02026 -0.03069
O4 0.01381 0.01335 -0.03847
O5 0.00042 -0.01564 0.01529
O6 -0.04216 0.08634 -0.06791
O7 -0.00672 -0.00471 0.01686
O8 -0.04947 0.09603 -0.08572
O9 0.00236 -0.00607 0.01657
O10 0.00334 0.00279 0.01551
O11 0.00370 -0.00174 -0.05423
O12 -0.00145 -0.00095 0.01382
Na1 -0.00207 0.00505 0.00179
Na2 0.00202 0.00841 -0.00066
S1 -0.00290 -0.00092 0.00209
S2 0.00210 -0.00022 -0.00285
Cu1 -0.00014 -0.00276 -0.00128
Cu2 -0.00155 -0.00102 -0.00085
Cu3 0.00165 -0.01805 -0.00432
Ag1 0.00058 0.00539 -0.00587
Ag2 -0.00233 -0.00082 -0.00079
In1 -0.00115 -0.00413 -0.00404
In2 0.01531 -0.02177 0.00723
Sn1 -0.00787 0.00096 -0.01698
Sn2 0.06019 -0.20711 0.43410
Sn3 0.00094 0.02304 -0.10020
Sn4 -0.00131 0.00835 -0.03209

Sn3 moved by 0.01500 -0.00001 -0.00001
Li1 -0.00516 0.00145 0.00143
Li2 -0.00445 0.00050 -0.00144
Li3 0.01527 -0.00248 0.00190
O1 0.00063 -0.00076 0.00264
O2 -0.00480 -0.00488 0.00731
O3 0.00143 0.00043 -0.00208
O4 -0.00071 -0.00457 0.00325
O5 -0.00454 -0.00341 -0.00635
O6 -0.00244 -0.00235 -0.00189
O7 0.08177 0.05915 0.02747
O8 0.03970 -0.01653 -0.03930
O9 0.03475 -0.04212 0.02180
O10 0.06356 0.03850 0.01459
O11 0.02651 -0.02639 0.01058
O12 0.03481 -0.00405 -0.03642
Na1 0.00049 0.00024 -0.00044
Na2 -0.00823 0.00078 0.00057
S1 -0.00233 -0.00450 0.00153
S2 0.00396 0.00444 -0.00022
Cu1 -0.00176 -0.01020 -0.00556
Cu2 0.00066 0.00139 0.00155
Cu3 -0.00109 -0.00269 -0.00158
Ag1 0.00199 0.00761 0.00777
Ag2 -0.00220 -0.00025 0.00050
In1 0.00057 0.00225 0.00074
In2 0.03629 0.00520 -0.01044
Sn1 0.00932 -0.00064 -0.00173
Sn2 -0.02510 0.01492 0.00503
Sn3 -0.43233 -0.00159 0.00986
Sn4 0.14350 -0.00943 -0.01106

Sn3 moved by -0.01500 0.00001 0.00001
Li1 0.00472 0.00049 -0.00102
Li2 0.00370 -0.00143 0.00274
Li3 -0.01599 0.00067 -0.00300
O1 0.00166 0.00013 -0.00321
O2 0.00387 0.00424 -0.00461
O3 -0.00157 0.00217 0.00333
O4 0.00206 0.00273 -0.00166
O5 0.00567 -0.00453 0.00398
O6 0.00011 -0.00266 0.00230
O7 -0.08973 -0.05938 -0.02609
O8 -0.04090 0.01914 0.03842
O9 -0.03600 0.04217 -0.02015
O10 -0.05604 -0.03555 -0.01440
O11 -0.02525 0.02451 -0.00934
O12 -0.03424 0.00345 0.03620
Na1 -0.00101 0.00005 -0.00059
Na2 0.00965 -0.00018 0.00004
S1 -0.00035 0.00129 -0.00011
S2 0.00176 0.00108 -0.00428
Cu1 0.00121 0.00853 0.00327
Cu2 -0.00108 -0.00035 0.00031
Cu3 0.00102 -0.00124 0.00050
Ag1 -0.00075 0.00151 -0.01025
Ag2 -0.00137 0.00025 0.00177
In1 -0.00238 -0.00275 0.00062
In2 -0.03518 -0.00437 0.01004
Sn1 -0.00638 0.00178 0.00179
Sn2 0.02345 -0.01432 -0.00597
Sn3 0.43529 0.00374 -0.01489
Sn4 -0.14587 0.00888 0.01429

Sn3 moved by -0.00048 0.01499 0.00000
Li1 0.00180 0.00957 -0.01127
Li2 0.00195 -0.00230 -0.00017
Li3 -0.00158 -0.00410 0.00810
O1 0.00139 -0.00032 0.00033
O2 0.00322 -0.00846 0.01406
O3 -0.00045 0.00675 0.00060
O4 0.00308 0.00434 0.00982
O5 0.00533 0.00497 0.00764
O6 0.00149 -0.00244 0.01057
O7 0.05279 0.07055 0.01995
O8 -0.02053 0.04530 0.02069
O9 -0.03672 0.10137 -0.03073
O10 0.03448 0.05199 -0.00038
O11 -0.02889 0.08263 -0.03337
O12 -0.01013 0.03312 0.02446
Na1 -0.00067 0.00138 -0.00114
Na2 0.00129 0.03158 0.01798
S1 0.00101 -0.00807 0.00059
S2 0.00293 0.00184 -0.00371
Cu1 -0.00094 0.00458 0.00176
Cu2 0.00029 0.00133 0.00215
Cu3 -0.00044 -0.00011 0.00126
Ag1 0.00114 0.00706 0.00617
Ag2 -0.00041 0.00457 0.00268
In1 -0.00263 0.00777 0.00196
In2 -0.01292 0.02107 -0.00761
Sn1 -0.00057 -0.00650 -0.01468
Sn2 0.01385 -0.03171 -0.03812
Sn3 0.01182 -0.36853 0.03197
Sn4 -0.02090 -0.05922 -0.04151

Sn3 moved by 0.00048 -0.01499 0.00000
Li1 -0.00221 -0.00771 0.01185
Li2 -0.00269 0.00136 0.00144
Li3 0.00090 0.00252 -0.00895
O1 0.00088 -0.00035 -0.00095
O2 -0.00407 0.00769 -0.01136
O3 0.00029 -0.00415 0.00055
O4 -0.00175 -0.00614 -0.00825
O5 -0.00421 -0.01298 -0.00993
O6 -0.00381 -0.00258 -0.01014
O7 -0.05587 -0.06589 -0.01720
O8 0.01940 -0.04194 -0.02038
O9 0.03974 -0.10638 0.03565
O10 -0.03239 -0.05312 -0.00101
O11 0.02716 -0.07999 0.03070
O12 0.01120 -0.03466 -0.02667
Na1 0.00015 -0.00112 0.00010
Na2 0.00008 -0.03177 -0.01789
S1 -0.00369 0.00495 0.00083
S2 0.00280 0.00370 -0.00078
Cu1 0.00038 -0.00629 -0.00409
Cu2 -0.00071 -0.00026 -0.00027
Cu3 0.00037 -0.00380 -0.00230
Ag1 0.00012 0.00196 -0.00874
Ag2 -0.00313 -0.00453 -0.00041
In1 0.00078 -0.00823 -0.00057
In2 0.01392 -0.02085 0.00734
Sn1 0.00350 0.00768 0.01476
Sn2 -0.01548 0.03212 0.03691
Sn3 -0.01044 0.37031 -0.03262
Sn4 0.01886 0.06046 0.04242

Sn3 moved by -0.00006 -0.00527 0.01404
Li1 -0.00007 -0.01261 0.01236
Li2 -0.00047 0.00026 0.01485
Li3 -0.00557 0.00733 -0.00114
O1 0.00408 0.00136 -0.01535
O2 -0.00012 0.00994 -0.00857
O3 -0.00551 -0.00319 -0.01412
O4 0.00526 0.00759 -0.01107
O5 -0.00088 -0.00212 -0.02049
O6 -0.00410 0.00303 -0.01499
O7 -0.00530 -0.00583 0.03825
O8 -0.03192 0.01558 0.09104
O9 0.02813 -0.07368 0.05412
O10 0.00475 -0.01897 0.03337
O11 0.01382 -0.05769 0.05926
O12 -0.03083 0.00586 0.08634
Na1 -0.00003 -0.00156 0.00250
Na2 0.00154 0.00580 -0.00863
S1 -0.00396 0.00341 0.00516
S2 0.00306 -0.00030 -0.00751
Cu1 0.00111 0.01336 0.00780
Cu2 -0.00046 0.00474 0.00295
Cu3 -0.00018 0.00052 0.00089
Ag1 -0.00006 0.00959 0.00024
Ag2 -0.00231 -0.00294 -0.00171
In1 -0.00093 -0.00473 -0.00254
In2 0.01551 -0.01803 -0.01637
Sn1 0.00168 -0.00932 0.03006
Sn2 0.00249 -0.02802 0.09693
Sn3 0.01501 0.15915 -0.42152
Sn4 -0.00369 -0.00851 0.00792

Sn3 moved by 0.00006 0.00527 -0.01404
Li1 -0.00033 0.01423 -0.01181
Li2 -0.00030 -0.00111 -0.01336
Li3 0.00487 -0.00906 0.00031
O1 -0.00183 -0.00194 0.01481
O2 -0.00071 -0.01056 0.01138
O3 0.00544 0.00585 0.01542
O4 -0.00401 -0.00949 0.01262
O5 0.00189 -0.00589 0.01816
O6 0.00180 -0.00805 0.01540
O7 0.00635 0.01234 -0.03462
O8 0.03401 -0.01512 -0.09715
O9 -0.02680 0.07085 -0.05176
O10 -0.00513 0.01708 -0.03543
O11 -0.01536 0.06082 -0.06092
O12 0.02837 -0.00482 -0.08280
Na1 -0.00049 0.00187 -0.00352
Na2 -0.00016 -0.00520 0.00928
S1 0.00126 -0.00660 -0.00374
S2 0.00268 0.00581 0.00303
Cu1 -0.00168 -0.01498 -0.01006
Cu2 0.00001 -0.00373 -0.00112
Cu3 0.00013 -0.00448 -0.00197
Ag1 0.00131 -0.00050 -0.00286
Ag2 -0.00126 0.00295 0.00398
In1 -0.00088 0.00421 0.00386
In2 -0.01453 0.01837 0.01642
Sn1 0.00124 0.01044 -0.03005
Sn2 -0.00413 0.02927 -0.10036
Sn3 -0.01302 -0.16176 0.42428
Sn4 0.00135 0.00924 -0.00737

Sn4 moved by 0.01500 -0.00001 -0.00001
Li1 0.02110 0.00327 -0.00286
Li2 0.01113 -0.00231 0.00398
Li3 -0.00642 -0.00030 -0.00069
O1 0.00084 -0.00427 0.00062
O2 0.03254 -0.02652 0.01412
O3 -0.00067 0.00102 -0.00036
O4 0.00061 -0.00151 0.00196
O5 0.03628 -0.01424 -0.03340
O6 0.00079 -0.00356 -0.00230
O7 0.04455 -0.01136 -0.06266
O8 -0.00584 0.00383 -0.00801
O9 0.10266 0.06183 0.02615
O10 0.02456 -0.00840 0.00508
O11 -0.00085 -0.00613 0.00625
O12 0.04310 0.02429 0.01213
Na1 -0.00143 -0.00133 -0.00125
Na2 0.00593 0.00067 0.00263
S1 -0.00029 0.00094 0.00197
S2 0.00169 0.00200 -0.00432
Cu1 0.00116 0.01174 0.00509
Cu2 -0.00102 0.00034 0.00028
Cu3 0.00114 -0.00067 -0.00019
Ag1 -0.00109 -0.00564 -0.00597
Ag2 -0.00158 0.00117 0.00102
In1 -0.00320 -0.00928 -0.00345
In2 -0.01048 -0.00217 0.00420
Sn1 -0.02187 0.01646 0.00352
Sn2 0.00718 -0.00062 -0.00083
Sn3 0.14575 -0.01528 -0.00980
Sn4 -0.42618 -0.01393 0.04711

Sn4 moved by -0.01500 0.00001 0.00001
Li1 -0.02161 -0.00176 0.00346
Li2 -0.01182 0.00149 -0.00245
Li3 0.00577 -0.00135 -0.00014
O1 0.00139 0.00365 -0.00119
O2 -0.03349 0.02492 -0.01083
O3 0.00057 0.00162 0.00159
O4 0.00071 -0.00036 -0.00037
O5 -0.03516 0.00656 0.03219
O6 -0.00306 -0.00142 0.00271
O7 -0.04393 0.01659 0.06312
O8 0.00471 -0.00088 0.00849
O9 -0.11502 -0.06577 -0.02900
O10 -0.02445 0.00780 -0.00735
O11 0.00206 0.00355 -0.00449
O12 -0.03703 -0.02149 -0.01288
Na1 0.00089 0.00161 0.00021
Na2 -0.00457 -0.00025 -0.00212
S1 -0.00238 -0.00414 -0.00056
S2 0.00404 0.00351 -0.00018
Cu1 -0.00166 -0.01328 -0.00733
Cu2 0.00058 0.00070 0.00157
Cu3 -0.00120 -0.00327 -0.00089
Ag1 0.00239 0.01467 0.00340
Ag2 -0.00198 -0.00116 0.00127
In1 0.00140 0.00886 0.00482
In2 0.01139 0.00240 -0.00433
Sn1 0.02483 -0.01518 -0.00383
Sn2 -0.00884 0.00133 -0.00048
Sn3 -0.14362 0.01507 0.00581
Sn4 0.42916 0.01604 -0.04019

Sn4 moved by -0.00048 0.01499 0.00000
Li1 -0.00261 0.00395 -0.00510
Li2 -0.00055 -0.00349 0.00580
Li3 0.00114 -0.00368 0.00127
O1 0.00022 -0.00083 0.00605
O2 -0.03012 0.05739 -0.01899
O3 0.00083 -0.00133 0.00566
O4 0.00100 0.00076 0.00461
O5 -0.01483 0.03058 0.02201
O6 -0.00037 0.00362 0.00498
O7 -0.01543 0.03629 0.02957
O8 0.00276 0.01008 -0.00040
O9 0.04747 0.06161 0.01088
O10 -0.01581 0.04913 -0.01702
O11 0.00174 0.00019 0.01080
O12 0.02661 0.04003 0.01222
Na1 0.00002 0.00096 0.00162
Na2 0.00044 0.00327 0.00452
S1 -0.00063 -0.00798 0.00150
S2 0.00394 0.00076 -0.00302
Cu1 0.00032 0.01130 0.00201
Cu2 -0.00039 0.00201 0.00292
Cu3 -0.00214 0.00127 0.00131
Ag1 -0.00515 0.02782 0.01706
Ag2 -0.00093 0.00122 0.00028
In1 -0.00377 0.03424 0.00386
In2 0.00783 0.02298 -0.02015
Sn1 0.01716 -0.02101 -0.05010
Sn2 -0.00299 -0.00742 -0.01210
Sn3 -0.01292 -0.06066 -0.03263
Sn4 -0.00278 -0.29300 0.01060

Sn4 moved by 0.00048 -0.01499 0.00000
Li1 0.00214 -0.00197 0.00555
Li2 -0.00017 0.00251 -0.00451
Li3 -0.00182 0.00203 -0.00204
O1 0.00205 0.00013 -0.00664
O2 0.03230 -0.06388 0.02571
O3 -0.00096 0.00393 -0.00448
O4 0.00035 -0.00259 -0.00299
O5 0.01601 -0.03903 -0.02433
O6 -0.00191 -0.00866 -0.00450
O7 0.01515 -0.02986 -0.02561
O8 -0.00390 -0.00702 0.00070
O9 -0.05080 -0.05953 -0.01074
O10 0.01360 -0.04579 0.01242
O11 -0.00057 -0.00266 -0.00907
O12 -0.02329 -0.03989 -0.01380
Na1 -0.00056 -0.00071 -0.00267
Na2 0.00094 -0.00276 -0.00396
S1 -0.00206 0.00488 -0.00009
S2 0.00182 0.00479 -0.00150
Cu1 -0.00085 -0.01298 -0.00430
Cu2 -0.00003 -0.00094 -0.00103
Cu3 0.00202 -0.00516 -0.00235
Ag1 0.00626 -0.01849 -0.01935
Ag2 -0.00264 -0.00121 0.00200
In1 0.00212 -0.03500 -0.00238
In2 -0.00692 -0.02266 0.01981
Sn1 -0.01428 0.02251 0.05028
Sn2 0.00134 0.00809 0.01085
Sn3 0.01479 0.05863 0.03101
Sn4 -0.00010 0.29332 -0.01196

Sn4 moved by -0.00006 -0.00527 0.01404
Li1 -0.00002 -0.00553 -0.00624
Li2 -0.00406 0.00622 0.00154
Li3 0.00039 0.00084 0.01866
O1 0.00542 0.00968 -0.01039
O2 0.02400 -0.04524 0.05444
O3 -0.00148 0.00740 -0.01213
O4 0.00223 0.00225 -0.01768
O5 -0.02922 0.00338 0.09106
O6 -0.00723 0.00094 -0.01515
O7 -0.04363 0.02173 0.11907
O8 -0.00152 0.00544 -0.01816
O9 0.01501 -0.00697 0.03595
O10 0.00599 -0.02173 0.02997
O11 0.00126 0.01008 -0.01090
O12 -0.00208 -0.00138 0.03480
Na1 0.00038 0.00345 0.00510
Na2 -0.00101 0.00645 0.00353
S1 -0.00107 -0.00034 0.00405
S2 0.00404 0.00103 -0.00297
Cu1 0.00018 -0.00481 -0.00096
Cu2 -0.00113 0.00079 -0.00079
Cu3 0.00152 -0.00517 -0.00157
Ag1 -0.00118 0.01124 -0.01603
Ag2 -0.00194 0.00025 -0.00025
In1 -0.00054 -0.02092 -0.00952
In2 -0.00179 -0.02520 0.02087
Sn1 -0.00070 -0.03989 0.09391
Sn2 0.00154 -0.01159 0.03056
Sn3 -0.00812 -0.01925 0.00338
Sn4 0.04485 0.11689 -0.42409

Sn4 moved by 0.00006 0.00527 -0.01404
Li1 -0.00049 0.00738 0.00656
Li2 0.00335 -0.00707 -0.00023
Li3 -0.00102 -0.00262 -0.01979
O1 -0.00312 -0.01023 0.00980
O2 -0.02242 0.03953 -0.04912
O3 0.00136 -0.00468 0.01339
O4 -0.00089 -0.00414 0.01920
O5 0.02723 -0.00915 -0.08681
O6 0.00487 -0.00591 0.01550
O7 0.04853 -0.01834 -0.12284
O8 0.00054 -0.00243 0.01855
O9 -0.01567 0.00946 -0.03487
O10 -0.00711 0.02336 -0.03310
O11 -0.00010 -0.01267 0.01256
O12 0.00249 -0.00001 -0.03712
Na1 -0.00093 -0.00313 -0.00610
Na2 0.00240 -0.00602 -0.00296
S1 -0.00159 -0.00285 -0.00267
S2 0.00169 0.00450 -0.00150
Cu1 -0.00073 0.00309 -0.00136
Cu2 0.00070 0.00021 0.00264
Cu3 -0.00158 0.00119 0.00047
Ag1 0.00244 -0.00227 0.01339
Ag2 -0.00161 -0.00025 0.00254
In1 -0.00124 0.02037 0.01087
In2 0.00267 0.02582 -0.02105
Sn1 0.00358 0.04016 -0.09190
Sn2 -0.00319 0.01226 -0.03182
Sn3 0.01029 0.01775 -0.00464
Sn4 -0.05036 -0.11328 0.42244
```

### The stretched cell

Its vectors, as rows in Å, are:

```
 5.3775   0.0005   0.0017
-0.2793   9.0237   0.0098
-0.0298  -3.3157   8.8044
```

It returned this stress in GPa, positive in tension:

```
 0.8889  -0.0006  -0.0048
-0.0006   0.8815  -0.0024
-0.0048  -0.0024   0.8889
```

So its pressure is -0.8843 GPa from the relaxed cell's -0.0022, at a volume +1.20% from it. The largest force left on an atom is 4.5 meV/Å. Its displaced cells returned these forces in eV/Å, with the shifts in Å:

```
at rest
Li1 -0.00023 0.00094 0.00021
Li2 -0.00041 -0.00047 0.00068
Li3 -0.00030 -0.00087 -0.00042
O1 0.00104 -0.00015 -0.00026
O2 -0.00044 -0.00020 0.00143
O3 -0.00009 0.00133 0.00068
O4 0.00062 -0.00083 0.00074
O5 0.00051 -0.00372 -0.00123
O6 -0.00114 -0.00238 0.00026
O7 0.00001 0.00273 0.00171
O8 -0.00059 0.00146 0.00007
O9 -0.00083 0.00090 0.00022
O10 0.00018 -0.00069 -0.00099
O11 0.00065 -0.00126 0.00094
O12 0.00049 -0.00059 -0.00110
Na1 -0.00030 0.00018 -0.00052
Na2 0.00058 0.00017 0.00031
S1 -0.00137 -0.00118 0.00059
S2 0.00289 0.00263 -0.00213
Cu1 -0.00019 -0.00065 -0.00109
Cu2 -0.00023 0.00041 0.00090
Cu3 -0.00009 -0.00217 -0.00064
Ag1 0.00057 0.00430 -0.00121
Ag2 -0.00178 -0.00004 0.00107
In1 -0.00085 -0.00039 0.00069
In2 0.00056 0.00003 0.00009
Sn1 0.00145 0.00051 0.00005
Sn2 -0.00085 0.00036 -0.00066
Sn3 0.00100 -0.00072 -0.00087
Sn4 -0.00110 0.00034 0.00048

Li1 moved by 0.01500 0.00000 0.00000
Li1 -0.06955 -0.00850 0.00183
Li2 -0.00304 -0.00115 0.00042
Li3 0.00032 -0.00088 -0.00050
O1 0.01104 -0.00358 0.00916
O2 0.01445 -0.00042 0.00157
O3 0.00018 0.00072 0.00203
O4 -0.00024 -0.00177 -0.00023
O5 -0.00526 -0.00636 -0.00229
O6 -0.00092 -0.00156 0.00383
O7 0.00037 0.00399 0.00006
O8 -0.00026 0.00118 0.00045
O9 0.01297 0.00767 -0.01391
O10 -0.00085 -0.00238 -0.00074
O11 0.00092 -0.00129 0.00105
O12 0.00112 0.00147 -0.00238
Na1 -0.00007 0.00028 -0.00034
Na2 -0.00013 -0.00008 0.00027
S1 -0.00111 -0.00140 -0.00009
S2 0.00331 0.00285 -0.00188
Cu1 -0.00040 -0.00040 -0.00163
Cu2 -0.00039 0.00050 0.00120
Cu3 -0.00008 -0.00504 -0.00087
Ag1 0.00058 0.00499 -0.00113
Ag2 -0.00178 -0.00222 0.00038
In1 0.00625 0.01100 0.00426
In2 0.00121 0.00034 0.00008
Sn1 0.02151 -0.00064 -0.00014
Sn2 -0.00546 0.00281 -0.00042
Sn3 -0.00382 0.00110 -0.00011
Sn4 0.01942 -0.00123 0.00012

Li1 moved by -0.01500 0.00000 0.00000
Li1 0.07244 0.01033 -0.00130
Li2 0.00222 0.00012 0.00090
Li3 -0.00093 -0.00085 -0.00034
O1 -0.00889 0.00308 -0.00914
O2 -0.01822 -0.00002 0.00132
O3 -0.00035 0.00194 -0.00069
O4 0.00149 0.00013 0.00171
O5 0.00632 -0.00115 -0.00019
O6 -0.00141 -0.00320 -0.00332
O7 -0.00035 0.00145 0.00339
O8 -0.00094 0.00174 -0.00031
O9 -0.01454 -0.00551 0.01367
O10 0.00124 0.00104 -0.00124
O11 0.00038 -0.00124 0.00084
O12 -0.00017 -0.00267 0.00019
Na1 -0.00053 0.00008 -0.00069
Na2 0.00129 0.00043 0.00037
S1 -0.00163 -0.00095 0.00129
S2 0.00247 0.00242 -0.00238
Cu1 0.00003 -0.00089 -0.00055
Cu2 -0.00006 0.00032 0.00060
Cu3 -0.00010 0.00073 -0.00040
Ag1 0.00056 0.00362 -0.00130
Ag2 -0.00179 0.00216 0.00178
In1 -0.00799 -0.01202 -0.00295
In2 -0.00010 -0.00030 0.00011
Sn1 -0.01866 0.00170 0.00058
Sn2 0.00383 -0.00211 -0.00095
Sn3 0.00589 -0.00261 -0.00160
Sn4 -0.02166 0.00220 0.00063

Li1 moved by -0.00046 0.01499 0.00002
Li1 -0.00760 -0.03704 0.02469
Li2 -0.00089 0.01154 0.00786
Li3 -0.00029 -0.00108 -0.00168
O1 -0.00225 0.00920 -0.00815
O2 -0.00012 0.00912 -0.00072
O3 0.00060 0.00343 0.00187
O4 0.00112 0.00024 0.00066
O5 -0.00649 -0.00755 -0.00414
O6 0.00038 -0.00073 -0.00577
O7 0.00025 0.00262 0.00396
O8 -0.00061 0.00075 0.00284
O9 0.00453 0.01106 -0.01124
O10 0.00042 -0.00477 0.00007
O11 0.00074 -0.00282 0.00064
O12 0.00274 -0.01043 0.00132
Na1 -0.00036 0.00157 0.00024
Na2 0.00044 -0.00127 -0.00042
S1 -0.00165 -0.00049 -0.00003
S2 0.00247 0.00149 -0.00132
Cu1 0.00062 0.00352 -0.00122
Cu2 -0.00078 -0.00034 0.00029
Cu3 -0.00051 0.00025 -0.00217
Ag1 -0.00031 0.00702 -0.00072
Ag2 -0.00253 0.00120 0.00255
In1 0.00685 0.00246 0.00328
In2 0.00039 0.00272 0.00084
Sn1 -0.00058 -0.00890 0.00469
Sn2 0.00073 -0.00390 -0.00174
Sn3 0.00153 0.00771 -0.01154
Sn4 0.00095 0.00345 -0.00493

Li1 moved by 0.00046 -0.01499 -0.00002
Li1 0.00683 0.03928 -0.02376
Li2 0.00005 -0.01228 -0.00633
Li3 -0.00031 -0.00065 0.00084
O1 0.00441 -0.00947 0.00780
O2 -0.00063 -0.00955 0.00359
O3 -0.00077 -0.00081 -0.00050
O4 0.00013 -0.00187 0.00083
O5 0.00738 0.00016 0.00166
O6 -0.00264 -0.00396 0.00626
O7 -0.00023 0.00287 -0.00054
O8 -0.00059 0.00217 -0.00270
O9 -0.00593 -0.00924 0.01121
O10 -0.00004 0.00344 -0.00204
O11 0.00056 0.00031 0.00128
O12 -0.00167 0.00912 -0.00341
Na1 -0.00024 -0.00123 -0.00126
Na2 0.00072 0.00163 0.00107
S1 -0.00108 -0.00187 0.00124
S2 0.00331 0.00375 -0.00295
Cu1 -0.00098 -0.00479 -0.00095
Cu2 0.00033 0.00118 0.00152
Cu3 0.00037 -0.00463 0.00099
Ag1 0.00146 0.00159 -0.00170
Ag2 -0.00099 -0.00140 -0.00047
In1 -0.00873 -0.00322 -0.00195
In2 0.00071 -0.00268 -0.00068
Sn1 0.00344 0.00978 -0.00473
Sn2 -0.00238 0.00457 0.00032
Sn3 0.00054 -0.00922 0.00961
Sn4 -0.00324 -0.00299 0.00580

Li1 moved by -0.00005 -0.00529 0.01404
Li1 0.00309 0.03700 -0.08118
Li2 -0.00028 0.00203 -0.00230
Li3 -0.00028 -0.00151 0.00191
O1 0.00901 -0.00934 0.02672
O2 -0.00063 -0.00523 0.01404
O3 -0.00029 0.00338 -0.00189
O4 0.00008 -0.00286 -0.00367
O5 0.00043 -0.00593 0.00531
O6 0.00265 -0.00521 -0.00268
O7 -0.00016 0.00485 -0.00160
O8 -0.00045 0.00368 -0.00638
O9 -0.01280 -0.01350 0.03231
O10 0.00126 0.00464 -0.00222
O11 0.00075 -0.00006 -0.00196
O12 -0.00204 0.00444 0.00116
Na1 -0.00054 0.00073 -0.00052
Na2 0.00068 0.00148 0.00384
S1 -0.00088 -0.00198 0.00120
S2 0.00289 0.00265 -0.00123
Cu1 -0.00016 -0.00173 -0.00218
Cu2 -0.00061 -0.00068 0.00033
Cu3 0.00106 -0.00867 -0.00098
Ag1 0.00068 0.00382 -0.00211
Ag2 -0.00158 0.00134 0.00161
In1 -0.00239 0.00033 -0.00249
In2 0.00050 -0.00105 0.00367
Sn1 0.00477 0.00704 0.00006
Sn2 -0.00192 0.00021 0.01644
Sn3 0.00213 -0.01416 0.01061
Sn4 -0.00520 -0.00572 -0.00582

Li1 moved by 0.00005 0.00529 -0.01404
Li1 -0.00697 -0.03588 0.08178
Li2 -0.00054 -0.00304 0.00360
Li3 -0.00033 -0.00022 -0.00276
O1 -0.00556 0.00816 -0.02471
O2 -0.00019 0.00482 -0.01117
O3 0.00014 -0.00071 0.00325
O4 0.00115 0.00120 0.00513
O5 0.00062 -0.00147 -0.00776
O6 -0.00488 0.00041 0.00321
O7 0.00022 0.00057 0.00504
O8 -0.00075 -0.00077 0.00653
O9 0.01293 0.01684 -0.03459
O10 -0.00089 -0.00602 0.00023
O11 0.00055 -0.00248 0.00384
O12 0.00304 -0.00565 -0.00339
Na1 -0.00007 -0.00038 -0.00052
Na2 0.00048 -0.00115 -0.00327
S1 -0.00186 -0.00037 -0.00002
S2 0.00288 0.00260 -0.00301
Cu1 -0.00020 0.00046 0.00000
Cu2 0.00016 0.00148 0.00147
Cu3 -0.00122 0.00427 -0.00028
Ag1 0.00046 0.00479 -0.00031
Ag2 -0.00198 -0.00141 0.00056
In1 0.00076 -0.00100 0.00389
In2 0.00061 0.00112 -0.00347
Sn1 -0.00191 -0.00597 -0.00007
Sn2 0.00026 0.00051 -0.01757
Sn3 -0.00008 0.01289 -0.01248
Sn4 0.00295 0.00637 0.00691

Li2 moved by 0.01500 0.00000 0.00000
Li1 -0.00287 0.00043 0.00015
Li2 -0.06018 -0.00765 0.01335
Li3 -0.00016 -0.00090 -0.00052
O1 0.00284 0.00199 -0.00179
O2 -0.00386 0.00098 0.00112
O3 -0.00129 -0.00169 0.00064
O4 -0.00007 0.00091 -0.00167
O5 0.01208 -0.00541 -0.00164
O6 0.01351 0.00614 -0.01090
O7 -0.00065 0.00153 0.00089
O8 -0.00022 0.00167 0.00027
O9 0.00094 0.00135 0.00285
O10 0.00055 -0.00135 0.00042
O11 0.00048 -0.00107 0.00165
O12 0.00576 -0.00117 -0.00116
Na1 0.00711 0.00037 -0.00035
Na2 0.00055 0.00019 0.00012
S1 -0.00156 -0.00134 0.00048
S2 0.00633 0.00276 -0.00193
Cu1 -0.00011 -0.00687 0.00059
Cu2 -0.00026 0.00076 0.00095
Cu3 -0.00012 -0.00288 -0.00034
Ag1 0.00341 0.00970 -0.00378
Ag2 -0.00186 0.00004 0.00098
In1 -0.00044 0.00025 0.00068
In2 0.00243 0.00007 0.00007
Sn1 0.01661 -0.00297 0.00334
Sn2 -0.00642 0.00205 -0.00069
Sn3 -0.00313 0.00152 -0.00013
Sn4 0.01039 0.00058 -0.00364

Li2 moved by -0.01500 0.00000 0.00000
Li1 0.00240 0.00153 0.00031
Li2 0.05740 0.00781 -0.01198
Li3 -0.00043 -0.00083 -0.00033
O1 -0.00072 -0.00228 0.00125
O2 0.00295 -0.00136 0.00175
O3 0.00111 0.00432 0.00072
O4 0.00129 -0.00255 0.00311
O5 -0.00867 -0.00252 -0.00125
O6 -0.01618 -0.01156 0.01218
O7 0.00066 0.00391 0.00252
O8 -0.00097 0.00125 -0.00012
O9 -0.00256 0.00045 -0.00239
O10 -0.00019 -0.00003 -0.00238
O11 0.00083 -0.00146 0.00024
O12 -0.00496 0.00004 -0.00141
Na1 -0.00772 0.00004 -0.00055
Na2 0.00061 0.00015 0.00050
S1 -0.00117 -0.00102 0.00070
S2 -0.00054 0.00246 -0.00236
Cu1 -0.00020 0.00556 -0.00277
Cu2 -0.00019 0.00005 0.00086
Cu3 -0.00006 -0.00147 -0.00093
Ag1 -0.00225 -0.00099 0.00131
Ag2 -0.00170 -0.00012 0.00117
In1 -0.00125 -0.00103 0.00069
In2 -0.00130 -0.00002 0.00012
Sn1 -0.01364 0.00377 -0.00313
Sn2 0.00467 -0.00127 -0.00067
Sn3 0.00509 -0.00295 -0.00157
Sn4 -0.01253 0.00008 0.00443

Li2 moved by -0.00046 0.01499 0.00002
Li1 -0.00078 0.01274 0.00731
Li2 -0.00593 -0.06394 0.01690
Li3 -0.00039 0.00018 -0.00017
O1 0.00361 -0.00806 0.00047
O2 -0.00263 -0.00535 -0.00170
O3 -0.00027 -0.00443 0.00090
O4 0.00095 -0.00093 0.00464
O5 -0.00094 0.00600 -0.00376
O6 0.00640 0.01097 -0.00909
O7 0.00022 0.00328 0.00202
O8 -0.00062 -0.00004 0.00007
O9 -0.00038 0.00075 -0.00369
O10 0.00044 0.00074 -0.00041
O11 0.00056 -0.00151 0.00384
O12 0.00093 0.00885 -0.00215
Na1 -0.00024 -0.00278 0.00057
Na2 0.00071 0.00106 0.00156
S1 -0.00134 -0.00063 0.00197
S2 0.00277 0.00793 0.00140
Cu1 -0.00467 0.00901 -0.00822
Cu2 -0.00119 0.00278 0.00135
Cu3 0.00029 0.00122 -0.00062
Ag1 0.00439 0.00541 -0.00396
Ag2 -0.00151 -0.00027 0.00054
In1 -0.00123 0.00434 0.00057
In2 0.00064 -0.00184 -0.00368
Sn1 0.00240 0.00906 -0.00149
Sn2 -0.00103 0.01085 -0.01080
Sn3 0.00212 -0.00266 -0.00086
Sn4 -0.00349 -0.00273 0.00652

Li2 moved by 0.00046 -0.01499 -0.00002
Li1 0.00034 -0.01107 -0.00707
Li2 0.00586 0.06235 -0.01641
Li3 -0.00021 -0.00191 -0.00066
O1 -0.00159 0.00785 -0.00107
O2 0.00182 0.00492 0.00458
O3 0.00008 0.00704 0.00044
O4 0.00026 -0.00076 -0.00317
O5 0.00204 -0.01345 0.00127
O6 -0.00929 -0.01613 0.01038
O7 -0.00021 0.00215 0.00139
O8 -0.00056 0.00294 0.00006
O9 -0.00130 0.00101 0.00415
O10 -0.00007 -0.00209 -0.00159
O11 0.00075 -0.00102 -0.00194
O12 0.00006 -0.00997 -0.00007
Na1 -0.00037 0.00308 -0.00163
Na2 0.00045 -0.00070 -0.00094
S1 -0.00140 -0.00172 -0.00076
S2 0.00293 -0.00198 -0.00533
Cu1 0.00411 -0.00999 0.00578
Cu2 0.00073 -0.00196 0.00046
Cu3 -0.00046 -0.00558 -0.00066
Ag1 -0.00317 0.00320 0.00149
Ag2 -0.00205 0.00018 0.00160
In1 -0.00047 -0.00510 0.00079
In2 0.00048 0.00187 0.00385
Sn1 0.00059 -0.00790 0.00167
Sn2 -0.00073 -0.01011 0.00968
Sn3 -0.00015 0.00127 -0.00081
Sn4 0.00131 0.00353 -0.00547

Li2 moved by -0.00005 -0.00529 0.01404
Li1 -0.00022 0.00343 -0.00274
Li2 0.01558 0.03849 -0.05195
Li3 -0.00019 -0.00151 0.00076
O1 -0.00139 0.00294 0.00212
O2 -0.00066 -0.00081 0.00542
O3 0.00085 0.00714 0.00006
O4 -0.00057 0.00164 -0.00419
O5 -0.00023 -0.00874 0.01232
O6 -0.01426 -0.01856 0.02481
O7 -0.00019 0.00103 -0.00180
O8 -0.00040 0.00287 -0.00271
O9 0.00136 -0.00101 -0.00141
O10 0.00003 0.00137 -0.00388
O11 0.00064 0.00054 -0.00495
O12 -0.00131 -0.00281 0.00433
Na1 0.00016 0.00333 0.00011
Na2 0.00053 0.00057 0.00094
S1 -0.00136 -0.00179 -0.00073
S2 0.00301 0.00217 0.00273
Cu1 0.00227 -0.01191 -0.00082
Cu2 -0.00071 -0.00076 -0.00023
Cu3 0.00031 -0.00348 -0.00166
Ag1 -0.00161 0.00073 -0.00156
Ag2 -0.00191 -0.00002 0.00155
In1 -0.00045 -0.00160 0.00136
In2 0.00082 -0.00083 0.00663
Sn1 -0.00154 -0.00442 -0.00829
Sn2 0.00012 -0.01345 0.01010
Sn3 -0.00118 -0.00091 0.01275
Sn4 0.00229 0.00633 0.00094

Li2 moved by 0.00005 0.00529 -0.01404
Li1 -0.00023 -0.00147 0.00322
Li2 -0.01397 -0.03833 0.05314
Li3 -0.00041 -0.00023 -0.00161
O1 0.00347 -0.00325 -0.00262
O2 -0.00022 0.00036 -0.00256
O3 -0.00103 -0.00449 0.00130
O4 0.00173 -0.00325 0.00563
O5 0.00123 0.00130 -0.01481
O6 0.01041 0.01232 -0.02278
O7 0.00020 0.00442 0.00522
O8 -0.00078 0.00005 0.00286
O9 -0.00304 0.00282 0.00183
O10 0.00032 -0.00275 0.00190
O11 0.00067 -0.00306 0.00683
O12 0.00169 0.00191 -0.00781
Na1 -0.00076 -0.00295 -0.00119
Na2 0.00063 -0.00022 -0.00032
S1 -0.00138 -0.00058 0.00190
S2 0.00275 0.00306 -0.00704
Cu1 -0.00273 0.01082 -0.00136
Cu2 0.00026 0.00156 0.00205
Cu3 -0.00049 -0.00087 0.00040
Ag1 0.00278 0.00790 -0.00082
Ag2 -0.00164 -0.00007 0.00060
In1 -0.00124 0.00083 0.00002
In2 0.00031 0.00090 -0.00641
Sn1 0.00448 0.00549 0.00828
Sn2 -0.00189 0.01398 -0.01132
Sn3 0.00314 -0.00055 -0.01462
Sn4 -0.00447 -0.00567 0.00011

Li3 moved by 0.01500 0.00000 0.00000
Li1 0.00039 0.00096 0.00025
Li2 -0.00028 -0.00055 0.00076
Li3 -0.08246 0.00550 -0.00132
O1 0.00186 0.00042 -0.00246
O2 -0.00010 0.00041 0.00119
O3 0.01068 0.00433 -0.00702
O4 0.00255 0.00160 -0.00094
O5 0.00090 -0.00352 -0.00124
O6 -0.00195 -0.00409 0.00002
O7 0.01502 -0.00018 0.01463
O8 0.03110 -0.00403 -0.00187
O9 -0.00060 0.00050 0.00346
O10 0.00223 -0.00006 0.00169
O11 -0.00429 -0.00042 0.00181
O12 -0.00079 -0.00242 -0.00279
Na1 -0.00051 -0.00002 -0.00039
Na2 0.00809 0.00056 0.00025
S1 -0.00121 -0.00115 0.00109
S2 0.00140 0.00268 -0.00236
Cu1 -0.00007 -0.00042 -0.00090
Cu2 0.00035 -0.00218 -0.00202
Cu3 0.00009 -0.00166 0.00009
Ag1 0.00047 0.00415 -0.00158
Ag2 -0.00176 0.00005 0.00104
In1 -0.00112 -0.00088 -0.00008
In2 -0.00207 -0.00021 -0.00047
Sn1 -0.00344 0.00296 0.00095
Sn2 0.01586 -0.00257 0.00294
Sn3 0.01653 -0.00143 -0.00632
Sn4 -0.00710 0.00164 0.00162

Li3 moved by -0.01500 0.00000 0.00000
Li1 -0.00085 0.00091 0.00017
Li2 -0.00055 -0.00039 0.00059
Li3 0.08535 -0.00851 -0.00034
O1 0.00023 -0.00073 0.00196
O2 -0.00079 -0.00081 0.00168
O3 -0.01060 -0.00136 0.00775
O4 -0.00135 -0.00329 0.00242
O5 0.00012 -0.00391 -0.00122
O6 -0.00031 -0.00064 0.00050
O7 -0.01456 0.00554 -0.01020
O8 -0.03635 0.00794 0.00236
O9 -0.00105 0.00130 -0.00307
O10 -0.00190 -0.00133 -0.00370
O11 0.00562 -0.00212 0.00007
O12 0.00178 0.00126 0.00062
Na1 -0.00010 0.00038 -0.00063
Na2 -0.00694 -0.00033 0.00043
S1 -0.00152 -0.00122 0.00011
S2 0.00438 0.00260 -0.00187
Cu1 -0.00030 -0.00087 -0.00128
Cu2 -0.00084 0.00301 0.00383
Cu3 -0.00027 -0.00268 -0.00137
Ag1 0.00068 0.00446 -0.00084
Ag2 -0.00179 -0.00014 0.00110
In1 -0.00057 0.00010 0.00146
In2 0.00318 0.00021 0.00064
Sn1 0.00638 -0.00198 -0.00082
Sn2 -0.01762 0.00350 -0.00440
Sn3 -0.01461 0.00006 0.00479
Sn4 0.00495 -0.00097 -0.00073

Li3 moved by -0.00046 0.01499 0.00002
Li1 -0.00026 0.00072 -0.00056
Li2 -0.00046 0.00058 0.00038
Li3 0.00927 -0.03553 0.00824
O1 0.00108 0.00098 0.00254
O2 -0.00055 0.00059 0.00315
O3 0.00264 0.01133 -0.00242
O4 0.00208 -0.00554 0.00237
O5 0.00063 -0.00471 -0.00005
O6 -0.00107 -0.00375 0.00159
O7 -0.00184 0.01079 -0.00246
O8 -0.00795 0.01097 -0.00172
O9 -0.00124 0.00263 0.00104
O10 0.00036 -0.00175 -0.00465
O11 -0.00126 -0.00339 -0.00163
O12 0.00057 -0.00020 -0.00108
Na1 -0.00029 0.00258 0.00012
Na2 0.00099 0.00153 -0.00184
S1 -0.00096 -0.00496 0.00131
S2 0.00316 0.00193 -0.00365
Cu1 -0.00016 -0.00020 -0.00032
Cu2 -0.00157 -0.00191 0.00116
Cu3 -0.00016 -0.00348 -0.00135
Ag1 0.00030 0.00528 -0.00008
Ag2 -0.00157 0.00039 0.00086
In1 -0.00083 -0.00175 0.00003
In2 0.00025 0.01593 0.00773
Sn1 0.00231 0.00448 -0.00995
Sn2 -0.00237 0.00383 -0.00587
Sn3 -0.00108 -0.00466 0.00644
Sn4 -0.00023 -0.00269 0.00071

Li3 moved by 0.00046 -0.01499 -0.00002
Li1 -0.00019 0.00116 0.00098
Li2 -0.00038 -0.00152 0.00097
Li3 -0.00989 0.03376 -0.00859
O1 0.00102 -0.00127 -0.00308
O2 -0.00034 -0.00101 -0.00028
O3 -0.00267 -0.00863 0.00346
O4 -0.00078 0.00382 -0.00081
O5 0.00039 -0.00271 -0.00238
O6 -0.00119 -0.00095 -0.00105
O7 0.00176 -0.00524 0.00580
O8 0.00671 -0.00813 0.00186
O9 -0.00040 -0.00085 -0.00057
O10 0.00002 0.00044 0.00262
O11 0.00247 0.00092 0.00350
O12 0.00043 -0.00093 -0.00107
Na1 -0.00031 -0.00225 -0.00118
Na2 0.00017 -0.00114 0.00249
S1 -0.00178 0.00265 -0.00018
S2 0.00261 0.00334 -0.00060
Cu1 -0.00021 -0.00110 -0.00187
Cu2 0.00111 0.00278 0.00070
Cu3 -0.00002 -0.00084 0.00009
Ag1 0.00084 0.00333 -0.00234
Ag2 -0.00199 -0.00048 0.00130
In1 -0.00086 0.00100 0.00138
In2 0.00088 -0.01567 -0.00741
Sn1 0.00067 -0.00354 0.00991
Sn2 0.00058 -0.00331 0.00451
Sn3 0.00303 0.00303 -0.00827
Sn4 -0.00192 0.00331 0.00012

Li3 moved by -0.00005 -0.00529 0.01404
Li1 -0.00030 -0.00017 0.00238
Li2 -0.00049 -0.00061 0.00205
Li3 -0.00460 0.01876 -0.07103
O1 0.00099 0.00089 -0.00282
O2 -0.00054 0.00261 -0.00394
O3 -0.00647 -0.00714 0.01918
O4 -0.00114 0.00235 0.00278
O5 0.00044 -0.00308 -0.00438
O6 -0.00089 0.00118 -0.00081
O7 0.01154 -0.00402 0.02810
O8 -0.00087 -0.00360 0.01377
O9 0.00010 0.00106 -0.00448
O10 0.00195 -0.00444 -0.00229
O11 0.00055 -0.00310 0.00487
O12 -0.00006 -0.00473 -0.00613
Na1 -0.00023 -0.00022 -0.00082
Na2 0.00024 -0.00268 -0.00107
S1 -0.00177 0.00080 -0.00072
S2 0.00300 0.00191 -0.00273
Cu1 -0.00025 0.00038 -0.00025
Cu2 -0.00179 0.00543 0.00608
Cu3 -0.00006 -0.00072 0.00023
Ag1 0.00046 0.00509 -0.00015
Ag2 -0.00206 -0.00004 0.00164
In1 -0.00033 -0.00162 0.00270
In2 0.00044 0.00024 -0.00563
Sn1 0.00279 -0.01031 0.01161
Sn2 -0.00327 -0.00557 -0.00675
Sn3 0.00399 0.00854 -0.00134
Sn4 -0.00160 0.00278 0.01996

Li3 moved by 0.00005 0.00529 -0.01404
Li1 -0.00016 0.00204 -0.00195
Li2 -0.00034 -0.00032 -0.00069
Li3 0.00069 -0.02138 0.07002
O1 0.00114 -0.00121 0.00230
O2 -0.00036 -0.00301 0.00680
O3 0.00761 0.01072 -0.01973
O4 0.00240 -0.00402 -0.00134
O5 0.00058 -0.00437 0.00192
O6 -0.00139 -0.00592 0.00133
O7 -0.00995 0.00937 -0.02254
O8 -0.00010 0.00650 -0.01365
O9 -0.00168 0.00071 0.00487
O10 -0.00157 0.00306 0.00033
O11 0.00073 0.00062 -0.00296
O12 0.00105 0.00355 0.00395
Na1 -0.00038 0.00059 -0.00021
Na2 0.00091 0.00305 0.00165
S1 -0.00097 -0.00314 0.00191
S2 0.00279 0.00336 -0.00155
Cu1 -0.00012 -0.00167 -0.00193
Cu2 0.00137 -0.00465 -0.00433
Cu3 -0.00013 -0.00364 -0.00151
Ag1 0.00068 0.00352 -0.00227
Ag2 -0.00150 -0.00005 0.00050
In1 -0.00136 0.00083 -0.00133
In2 0.00069 -0.00028 0.00579
Sn1 0.00018 0.01146 -0.01163
Sn2 0.00152 0.00626 0.00555
Sn3 -0.00204 -0.00994 -0.00052
Sn4 -0.00052 -0.00203 -0.01877

O1 moved by 0.01500 0.00000 0.00000
Li1 0.00972 -0.00202 0.00668
Li2 0.00136 0.00219 -0.00091
Li3 0.00053 -0.00080 -0.00049
O1 -0.20825 -0.04398 0.01016
O2 0.01485 -0.00064 -0.00455
O3 0.03644 0.00121 0.00439
O4 -0.00205 0.00618 0.01252
O5 0.00017 0.00536 -0.00479
O6 0.01570 -0.01404 -0.00391
O7 0.00029 0.00340 0.00071
O8 -0.00115 0.00260 -0.00500
O9 -0.00212 0.00074 -0.00070
O10 -0.00046 -0.00142 -0.00289
O11 0.00188 -0.00167 -0.00172
O12 0.00163 -0.00002 -0.00116
Na1 -0.00154 0.00047 -0.00072
Na2 0.00032 -0.00006 0.00061
S1 -0.00039 -0.00053 0.00063
S2 0.00421 0.00415 -0.00221
Cu1 0.00004 0.00010 -0.00113
Cu2 0.00267 -0.00016 0.00038
Cu3 0.00257 -0.01167 -0.00087
Ag1 0.00180 0.00263 -0.00137
Ag2 -0.00137 -0.00010 0.00150
In1 -0.00029 0.00082 0.00000
In2 -0.00243 0.00012 -0.00035
Sn1 0.10107 0.05743 0.00980
Sn2 0.02537 -0.00898 -0.02164
Sn3 0.00039 -0.00047 0.00239
Sn4 -0.00118 -0.00085 0.00466

O1 moved by -0.01500 0.00000 0.00000
Li1 -0.01021 0.00404 -0.00664
Li2 -0.00220 -0.00313 0.00227
Li3 -0.00109 -0.00092 -0.00038
O1 0.20211 0.03620 -0.01377
O2 -0.01555 0.00035 0.00696
O3 -0.03654 0.00116 -0.00252
O4 0.00305 -0.00787 -0.01107
O5 0.00073 -0.01271 0.00231
O6 -0.01813 0.00953 0.00449
O7 -0.00026 0.00208 0.00269
O8 0.00003 0.00032 0.00505
O9 0.00045 0.00107 0.00111
O10 0.00081 0.00006 0.00089
O11 -0.00056 -0.00086 0.00359
O12 -0.00063 -0.00114 -0.00103
Na1 0.00094 -0.00012 -0.00031
Na2 0.00084 0.00041 0.00002
S1 -0.00234 -0.00184 0.00053
S2 0.00161 0.00116 -0.00206
Cu1 -0.00041 -0.00138 -0.00106
Cu2 -0.00312 0.00103 0.00148
Cu3 -0.00291 0.00793 -0.00028
Ag1 -0.00063 0.00597 -0.00105
Ag2 -0.00218 0.00002 0.00066
In1 -0.00139 -0.00147 0.00142
In2 0.00357 -0.00007 0.00058
Sn1 -0.08916 -0.05050 -0.00838
Sn2 -0.02764 0.01025 0.02224
Sn3 0.00156 -0.00097 -0.00410
Sn4 -0.00095 0.00140 -0.00365

O1 moved by -0.00046 0.01499 0.00002
Li1 -0.00387 0.01020 -0.00592
Li2 0.00168 -0.00847 0.00108
Li3 0.00025 0.00027 0.00114
O1 -0.03420 -0.20144 -0.05208
O2 0.00159 -0.00527 -0.00319
O3 0.00026 -0.00772 -0.00134
O4 0.01059 0.01027 0.03089
O5 0.00957 0.01949 -0.01418
O6 -0.01640 0.00531 0.00720
O7 0.00018 0.00254 0.00062
O8 0.00036 -0.00174 -0.00623
O9 -0.00210 0.00103 -0.00429
O10 -0.00045 0.00237 0.00054
O11 0.00123 -0.00153 0.00505
O12 0.00230 0.00458 -0.00131
Na1 -0.00062 -0.00458 -0.00102
Na2 0.00068 0.00117 0.00128
S1 -0.00081 0.00000 0.00490
S2 0.00524 0.01231 -0.00268
Cu1 -0.00046 -0.00195 -0.00239
Cu2 -0.00247 0.00450 0.00154
Cu3 -0.00865 0.06887 0.01132
Ag1 0.00249 0.00019 -0.00060
Ag2 -0.00110 0.00131 0.00226
In1 -0.00300 0.00741 0.00155
In2 -0.00258 -0.00271 -0.01101
Sn1 0.05181 0.05235 0.01006
Sn2 -0.00727 0.03222 0.01546
Sn3 0.00055 -0.00070 0.00069
Sn4 -0.00502 -0.00027 0.01069

O1 moved by 0.00046 -0.01499 -0.00002
Li1 0.00338 -0.00845 0.00618
Li2 -0.00247 0.00747 0.00028
Li3 -0.00085 -0.00201 -0.00197
O1 0.03301 0.20899 0.05242
O2 -0.00244 0.00476 0.00605
O3 -0.00043 0.01038 0.00270
O4 -0.00920 -0.01183 -0.02890
O5 -0.00833 -0.02641 0.01148
O6 0.01382 -0.00999 -0.00659
O7 -0.00016 0.00290 0.00279
O8 -0.00153 0.00464 0.00633
O9 0.00043 0.00073 0.00472
O10 0.00080 -0.00377 -0.00256
O11 0.00011 -0.00104 -0.00320
O12 -0.00130 -0.00580 -0.00091
Na1 0.00001 0.00492 -0.00002
Na2 0.00048 -0.00084 -0.00064
S1 -0.00196 -0.00233 -0.00369
S2 0.00041 -0.00730 -0.00150
Cu1 0.00006 0.00063 0.00020
Cu2 0.00201 -0.00371 0.00025
Cu3 0.00940 -0.08129 -0.01432
Ag1 -0.00130 0.00827 -0.00187
Ag2 -0.00245 -0.00140 -0.00012
In1 0.00134 -0.00824 -0.00028
In2 0.00368 0.00277 0.01121
Sn1 -0.04641 -0.05075 -0.00962
Sn2 0.00543 -0.03171 -0.01635
Sn3 0.00144 -0.00068 -0.00237
Sn4 0.00279 0.00107 -0.00968

O1 moved by -0.00005 -0.00529 0.01404
Li1 0.00881 -0.00911 0.02404
Li2 -0.00259 0.00297 0.00317
Li3 -0.00259 0.00131 -0.00257
O1 0.02961 0.02284 -0.15399
O2 -0.00675 0.00060 0.00749
O3 -0.00113 0.00014 -0.00132
O4 0.01041 0.01684 0.01125
O5 -0.00621 -0.01969 0.00003
O6 -0.00227 0.00031 -0.00861
O7 -0.00150 0.00140 0.00654
O8 -0.00373 -0.00248 0.02353
O9 -0.00019 -0.00415 0.01070
O10 0.00083 -0.00129 0.00426
O11 -0.00166 0.00168 0.00653
O12 -0.00011 -0.00139 0.00099
Na1 -0.00001 -0.00087 0.00092
Na2 0.00107 0.00172 -0.00082
S1 -0.00135 -0.00032 0.00297
S2 0.00051 -0.00257 -0.00278
Cu1 0.00053 -0.00153 0.00075
Cu2 0.00042 0.00348 0.00261
Cu3 0.00300 -0.01777 -0.00135
Ag1 -0.00083 0.00611 -0.00229
Ag2 -0.00129 0.00169 0.00293
In1 -0.00229 -0.00400 -0.00103
In2 -0.00064 -0.00218 -0.00788
Sn1 0.00101 -0.00699 0.03027
Sn2 -0.02616 0.00692 0.07043
Sn3 0.00393 -0.00014 -0.01603
Sn4 0.00098 0.00645 -0.01076

O1 moved by 0.00005 0.00529 -0.01404
Li1 -0.01062 0.01185 -0.02610
Li2 0.00177 -0.00393 -0.00184
Li3 0.00195 -0.00303 0.00173
O1 -0.02241 -0.02613 0.15168
O2 0.00600 -0.00099 -0.00461
O3 0.00081 0.00256 0.00258
O4 -0.00909 -0.01830 -0.00991
O5 0.00730 0.01241 -0.00238
O6 0.00006 -0.00509 0.00910
O7 0.00149 0.00405 -0.00312
O8 0.00249 0.00529 -0.02286
O9 -0.00146 0.00600 -0.01032
O10 -0.00044 -0.00002 -0.00622
O11 0.00296 -0.00418 -0.00470
O12 0.00109 0.00023 -0.00316
Na1 -0.00059 0.00124 -0.00195
Na2 0.00010 -0.00135 0.00145
S1 -0.00139 -0.00205 -0.00178
S2 0.00526 0.00782 -0.00148
Cu1 -0.00090 0.00023 -0.00294
Cu2 -0.00091 -0.00265 -0.00081
Cu3 -0.00332 0.01395 -0.00007
Ag1 0.00199 0.00250 -0.00015
Ag2 -0.00226 -0.00177 -0.00077
In1 0.00058 0.00329 0.00243
In2 0.00178 0.00221 0.00813
Sn1 0.00099 0.00746 -0.03032
Sn2 0.02165 -0.00432 -0.06752
Sn3 -0.00187 -0.00141 0.01424
Sn4 -0.00324 -0.00587 0.01169

O2 moved by 0.01500 0.00000 0.00000
Li1 0.01774 0.00171 0.00031
Li2 -0.00382 -0.00281 -0.00045
Li3 0.00004 -0.00096 -0.00055
O1 0.01619 0.00231 -0.00593
O2 -0.12054 0.04506 0.02142
O3 -0.00060 0.00165 0.00243
O4 0.00096 -0.00121 -0.00131
O5 0.00873 -0.02404 -0.00749
O6 -0.00290 0.00088 0.00765
O7 -0.00087 0.00430 -0.00064
O8 -0.00037 0.00099 0.00043
O9 0.01613 -0.00421 0.00584
O10 0.00082 -0.00306 0.00068
O11 0.00102 -0.00223 0.00028
O12 -0.00067 0.00259 -0.00246
Na1 0.00043 0.00076 0.00047
Na2 0.00017 -0.00037 0.00037
S1 -0.00068 -0.00004 0.00007
S2 0.00365 0.00249 -0.00216
Cu1 0.00051 0.00131 -0.00324
Cu2 -0.00077 0.00003 0.00133
Cu3 0.00176 -0.00335 -0.00266
Ag1 0.00005 0.00645 -0.00178
Ag2 -0.00108 -0.00297 0.00037
In1 0.00596 0.00433 0.00304
In2 0.00203 0.00101 0.00096
Sn1 0.03375 -0.01082 -0.02875
Sn2 -0.00506 0.00344 -0.00003
Sn3 -0.00321 0.00270 0.00060
Sn4 0.03077 -0.02595 0.01123

O2 moved by -0.01500 0.00000 0.00000
Li1 -0.01498 0.00018 0.00009
Li2 0.00299 0.00184 0.00179
Li3 -0.00066 -0.00077 -0.00029
O1 -0.01421 -0.00267 0.00571
O2 0.11664 -0.04762 -0.01946
O3 0.00040 0.00102 -0.00109
O4 0.00030 -0.00044 0.00276
O5 -0.00770 0.01692 0.00515
O6 0.00055 -0.00560 -0.00715
O7 0.00083 0.00113 0.00409
O8 -0.00083 0.00192 -0.00030
O9 -0.01789 0.00620 -0.00565
O10 -0.00042 0.00169 -0.00265
O11 0.00028 -0.00031 0.00159
O12 0.00161 -0.00377 0.00029
Na1 -0.00104 -0.00040 -0.00150
Na2 0.00099 0.00072 0.00028
S1 -0.00206 -0.00232 0.00112
S2 0.00212 0.00277 -0.00211
Cu1 -0.00087 -0.00261 0.00106
Cu2 0.00033 0.00080 0.00045
Cu3 -0.00193 -0.00096 0.00140
Ag1 0.00109 0.00215 -0.00065
Ag2 -0.00247 0.00287 0.00177
In1 -0.00748 -0.00447 -0.00148
In2 -0.00093 -0.00095 -0.00076
Sn1 -0.03081 0.01210 0.03002
Sn2 0.00344 -0.00278 -0.00135
Sn3 0.00527 -0.00421 -0.00230
Sn4 -0.03286 0.02754 -0.01081

O2 moved by -0.00046 0.01499 0.00002
Li1 -0.00104 0.01023 -0.00166
Li2 0.00086 -0.00549 -0.00185
Li3 0.00030 -0.00005 0.00289
O1 0.00013 -0.00523 -0.00119
O2 0.05144 -0.21590 -0.00089
O3 -0.00110 -0.00311 -0.00639
O4 0.00119 -0.00063 0.00490
O5 -0.02298 0.02593 0.01336
O6 0.00401 -0.00302 0.01555
O7 0.00247 0.00537 -0.01018
O8 -0.00009 0.00198 -0.00385
O9 -0.00651 0.00023 -0.00590
O10 -0.00051 0.00968 -0.00271
O11 0.00002 0.00174 0.00143
O12 0.00684 0.02596 -0.00334
Na1 -0.00058 -0.00388 -0.00291
Na2 0.00018 0.00329 0.00244
S1 -0.00174 0.00030 0.00452
S2 0.00077 0.00739 -0.00453
Cu1 0.00215 -0.01287 -0.00192
Cu2 0.00167 0.00678 -0.00308
Cu3 0.00255 0.00122 -0.00139
Ag1 -0.00050 -0.00555 -0.00148
Ag2 -0.00245 0.00392 0.00179
In1 -0.00181 0.06762 0.01528
In2 0.00063 -0.00755 -0.00316
Sn1 -0.00606 0.03381 0.00761
Sn2 -0.00058 0.00871 0.00004
Sn3 -0.00340 -0.00919 0.00663
Sn4 -0.02607 0.05829 -0.02002

O2 moved by 0.00046 -0.01499 -0.00002
Li1 0.00037 -0.00838 0.00202
Li2 -0.00169 0.00457 0.00316
Li3 -0.00091 -0.00170 -0.00372
O1 0.00207 0.00499 0.00054
O2 -0.04867 0.21690 0.00953
O3 0.00091 0.00589 0.00772
O4 0.00006 -0.00109 -0.00352
O5 0.02337 -0.03291 -0.01535
O6 -0.00629 -0.00187 -0.01505
O7 -0.00241 0.00002 0.01348
O8 -0.00110 0.00092 0.00396
O9 0.00482 0.00141 0.00637
O10 0.00089 -0.01116 0.00071
O11 0.00130 -0.00429 0.00039
O12 -0.00566 -0.02678 0.00106
Na1 -0.00004 0.00426 0.00188
Na2 0.00098 -0.00297 -0.00183
S1 -0.00101 -0.00269 -0.00348
S2 0.00498 -0.00210 0.00028
Cu1 -0.00251 0.01152 -0.00029
Cu2 -0.00212 -0.00604 0.00493
Cu3 -0.00277 -0.00565 0.00013
Ag1 0.00167 0.01415 -0.00096
Ag2 -0.00107 -0.00410 0.00033
In1 0.00009 -0.07545 -0.01611
In2 0.00048 0.00768 0.00344
Sn1 0.00881 -0.03289 -0.00739
Sn2 -0.00107 -0.00796 -0.00116
Sn3 0.00539 0.00787 -0.00831
Sn4 0.02094 -0.05217 0.01724

O2 moved by -0.00005 -0.00529 0.01404
Li1 -0.00021 -0.00438 0.01270
Li2 -0.00112 -0.00162 0.00446
Li3 -0.00073 0.00045 -0.00635
O1 -0.00430 -0.00291 0.00447
O2 0.00551 0.06769 -0.18125
O3 0.00168 -0.00707 0.01764
O4 -0.00070 0.00194 0.00777
O5 0.00097 0.00071 -0.01562
O6 0.00394 0.00666 0.01081
O7 -0.00442 -0.01059 0.02346
O8 -0.00133 -0.00153 0.00887
O9 0.00587 -0.00537 0.00440
O10 0.00126 -0.00858 0.00004
O11 0.00018 -0.00444 0.00758
O12 -0.00205 -0.01463 -0.00579
Na1 0.00059 -0.00061 -0.00093
Na2 0.00159 -0.00208 -0.00282
S1 -0.00218 0.00353 0.00094
S2 0.00354 0.00223 -0.00363
Cu1 -0.00113 0.00260 0.00174
Cu2 -0.00016 0.00036 0.00606
Cu3 -0.00207 0.00034 0.00131
Ag1 0.00117 0.00639 0.00034
Ag2 -0.00249 0.00060 0.00198
In1 0.00063 -0.01456 0.00909
In2 0.00085 0.00106 -0.00480
Sn1 -0.02083 0.00125 0.07691
Sn2 -0.00747 0.00123 -0.01807
Sn3 0.00817 0.01414 -0.00888
Sn4 0.01503 -0.03283 0.04758

O2 moved by 0.00005 0.00529 -0.01404
Li1 -0.00048 0.00626 -0.01229
Li2 0.00027 0.00068 -0.00309
Li3 0.00016 -0.00217 0.00552
O1 0.00622 0.00256 -0.00497
O2 -0.00095 -0.07534 0.18055
O3 -0.00179 0.00952 -0.01580
O4 0.00196 -0.00359 -0.00634
O5 0.00012 -0.00824 0.01312
O6 -0.00608 -0.01119 -0.01021
O7 0.00454 0.01633 -0.02058
O8 0.00018 0.00444 -0.00873
O9 -0.00765 0.00718 -0.00397
O10 -0.00089 0.00722 -0.00198
O11 0.00113 0.00197 -0.00567
O12 0.00311 0.01363 0.00371
Na1 -0.00118 0.00096 -0.00009
Na2 -0.00045 0.00246 0.00348
S1 -0.00059 -0.00592 0.00023
S2 0.00224 0.00305 -0.00068
Cu1 0.00078 -0.00398 -0.00389
Cu2 -0.00027 0.00053 -0.00423
Cu3 0.00188 -0.00464 -0.00258
Ag1 -0.00003 0.00220 -0.00278
Ag2 -0.00107 -0.00063 0.00019
In1 -0.00237 0.01428 -0.00768
In2 0.00026 -0.00106 0.00495
Sn1 0.02087 0.00165 -0.07113
Sn2 0.00569 -0.00062 0.01671
Sn3 -0.00625 -0.01572 0.00706
Sn4 -0.01959 0.03814 -0.04883

O3 moved by 0.01500 0.00000 0.00000
Li1 0.00005 0.00163 0.00025
Li2 -0.00160 -0.00069 0.00159
Li3 0.01023 0.00201 -0.00649
O1 0.03753 0.00143 -0.00088
O2 -0.00092 -0.00124 0.00293
O3 -0.16434 -0.00580 -0.02791
O4 0.01090 -0.00902 -0.00369
O5 0.00073 -0.00475 -0.00089
O6 -0.00722 0.01163 -0.00485
O7 -0.00150 0.00200 0.00259
O8 0.01789 -0.00024 0.00913
O9 -0.00081 -0.00005 0.00195
O10 0.00102 0.00127 0.00085
O11 -0.00132 0.00186 0.00590
O12 0.00023 -0.00021 -0.00084
Na1 0.00058 0.00020 -0.00122
Na2 0.00073 0.00177 -0.00043
S1 -0.00164 -0.00166 0.00138
S2 0.00702 -0.00104 -0.00305
Cu1 0.00032 -0.00174 -0.00095
Cu2 0.00428 -0.00426 -0.00521
Cu3 0.00278 -0.00285 0.00047
Ag1 0.00125 0.00395 -0.00040
Ag2 -0.00217 -0.00029 0.00042
In1 -0.00092 0.00050 0.00227
In2 0.00400 -0.00048 0.00319
Sn1 0.03209 -0.02270 0.01603
Sn2 0.04982 0.02858 0.01545
Sn3 0.00255 -0.00109 -0.00683
Sn4 -0.00176 0.00126 -0.00071

O3 moved by -0.01500 0.00000 0.00000
Li1 -0.00048 0.00024 0.00019
Li2 0.00079 -0.00025 -0.00025
Li3 -0.01104 -0.00398 0.00618
O1 -0.03545 -0.00152 -0.00016
O2 0.00008 0.00081 -0.00001
O3 0.15935 0.00257 0.02763
O4 -0.00971 0.00752 0.00522
O5 0.00032 -0.00269 -0.00155
O6 0.00470 -0.01638 0.00535
O7 0.00150 0.00345 0.00085
O8 -0.01889 0.00306 -0.00852
O9 -0.00084 0.00183 -0.00147
O10 -0.00063 -0.00261 -0.00279
O11 0.00255 -0.00433 -0.00397
O12 0.00074 -0.00096 -0.00133
Na1 -0.00120 0.00015 0.00019
Na2 0.00044 -0.00140 0.00105
S1 -0.00110 -0.00070 -0.00017
S2 -0.00128 0.00628 -0.00120
Cu1 -0.00066 0.00045 -0.00126
Cu2 -0.00484 0.00547 0.00731
Cu3 -0.00290 -0.00140 -0.00169
Ag1 -0.00011 0.00465 -0.00202
Ag2 -0.00138 0.00020 0.00172
In1 -0.00079 -0.00125 -0.00092
In2 -0.00291 0.00052 -0.00301
Sn1 -0.02955 0.02521 -0.01702
Sn2 -0.04597 -0.02399 -0.01493
Sn3 -0.00047 -0.00040 0.00496
Sn4 -0.00048 -0.00056 0.00164

O3 moved by -0.00046 0.01499 0.00002
Li1 -0.00085 0.00303 0.00317
Li2 -0.00339 -0.00630 0.00467
Li3 0.00214 0.00909 -0.00584
O1 -0.00011 -0.00933 -0.00494
O2 -0.00009 -0.00469 -0.00916
O3 0.00112 -0.23578 0.02151
O4 -0.00898 0.00805 0.00878
O5 -0.00201 0.00337 -0.00754
O6 0.01385 0.04048 -0.01169
O7 -0.00026 0.00122 -0.00258
O8 -0.00245 -0.00557 -0.00108
O9 -0.00169 0.00051 -0.00121
O10 0.00091 0.00034 0.00243
O11 0.00333 -0.00073 0.01377
O12 -0.00003 0.00311 -0.00011
Na1 0.00140 -0.00564 -0.00049
Na2 0.00149 0.00012 0.00190
S1 -0.00134 0.00018 0.00540
S2 -0.00488 0.01548 0.00216
Cu1 0.00133 -0.00152 -0.00438
Cu2 -0.00279 0.04152 0.02588
Cu3 0.00104 0.00211 0.00206
Ag1 0.00017 0.00160 -0.00199
Ag2 -0.00186 -0.00106 -0.00078
In1 -0.00192 0.00827 -0.00077
In2 0.00244 -0.00560 -0.01307
Sn1 -0.02115 0.07994 -0.02852
Sn2 0.02576 0.05536 0.00006
Sn3 -0.00002 0.00468 -0.00350
Sn4 -0.00140 -0.00229 0.00588

O3 moved by 0.00046 -0.01499 -0.00002
Li1 0.00039 -0.00113 -0.00277
Li2 0.00254 0.00535 -0.00328
Li3 -0.00287 -0.01087 0.00518
O1 0.00208 0.00886 0.00444
O2 -0.00077 0.00423 0.01199
O3 -0.00064 0.23602 -0.01352
O4 0.00992 -0.00960 -0.00715
O5 0.00304 -0.01086 0.00507
O6 -0.01552 -0.04386 0.01188
O7 0.00027 0.00426 0.00596
O8 0.00121 0.00851 0.00111
O9 0.00003 0.00128 0.00162
O10 -0.00056 -0.00175 -0.00445
O11 -0.00198 -0.00186 -0.01182
O12 0.00102 -0.00433 -0.00211
Na1 -0.00200 0.00598 -0.00055
Na2 -0.00035 0.00021 -0.00130
S1 -0.00140 -0.00254 -0.00422
S2 0.01083 -0.01040 -0.00649
Cu1 -0.00165 0.00020 0.00217
Cu2 0.00252 -0.04519 -0.02721
Cu3 -0.00114 -0.00648 -0.00333
Ag1 0.00096 0.00698 -0.00045
Ag2 -0.00169 0.00097 0.00293
In1 0.00023 -0.00911 0.00212
In2 -0.00135 0.00571 0.01321
Sn1 0.02084 -0.07403 0.02476
Sn2 -0.02537 -0.05357 -0.00083
Sn3 0.00200 -0.00607 0.00189
Sn4 -0.00081 0.00303 -0.00486

O3 moved by -0.00005 -0.00529 0.01404
Li1 0.00125 0.00135 -0.00297
Li2 0.00062 0.00180 -0.00129
Li3 -0.00891 -0.00788 0.02083
O1 0.00405 0.00123 -0.00117
O2 0.00108 -0.00511 0.01917
O3 -0.02156 0.09824 -0.12988
O4 0.00083 0.00301 -0.00725
O5 0.00217 -0.00808 0.00223
O6 -0.00990 -0.02277 -0.00527
O7 -0.00068 0.00039 0.01643
O8 0.00610 0.00370 0.00785
O9 0.00017 -0.00101 0.00496
O10 0.00075 0.00126 0.00291
O11 0.00240 0.00783 0.00617
O12 0.00032 0.00052 0.00280
Na1 -0.00129 0.00147 0.00010
Na2 -0.00022 0.00367 -0.00107
S1 -0.00124 -0.00161 0.00252
S2 0.00693 -0.00203 -0.00419
Cu1 -0.00048 -0.00077 0.00018
Cu2 -0.00361 0.01198 0.01309
Cu3 0.00093 -0.00375 -0.00045
Ag1 0.00014 0.00436 -0.00187
Ag2 -0.00201 0.00011 -0.00003
In1 -0.00026 -0.00403 0.00050
In2 0.00411 -0.00724 -0.00065
Sn1 0.02674 -0.05799 0.05319
Sn2 -0.00563 -0.02210 0.02971
Sn3 -0.00111 -0.00257 -0.01446
Sn4 -0.00191 0.00600 -0.01208

O3 moved by 0.00005 0.00529 -0.01404
Li1 -0.00173 0.00053 0.00339
Li2 -0.00144 -0.00274 0.00262
Li3 0.00703 0.00524 -0.01984
O1 -0.00216 -0.00156 0.00074
O2 -0.00198 0.00487 -0.01676
O3 0.02640 -0.09978 0.13158
O4 0.00042 -0.00473 0.00870
O5 -0.00113 0.00062 -0.00462
O6 0.00777 0.01818 0.00603
O7 0.00070 0.00507 -0.01284
O8 -0.00720 -0.00071 -0.00775
O9 -0.00184 0.00281 -0.00453
O10 -0.00040 -0.00261 -0.00490
O11 -0.00105 -0.01026 -0.00429
O12 0.00068 -0.00165 -0.00495
Na1 0.00068 -0.00111 -0.00112
Na2 0.00135 -0.00328 0.00168
S1 -0.00150 -0.00077 -0.00135
S2 -0.00121 0.00732 -0.00007
Cu1 0.00013 -0.00052 -0.00240
Cu2 0.00306 -0.01096 -0.01083
Cu3 -0.00111 -0.00059 -0.00081
Ag1 0.00100 0.00424 -0.00056
Ag2 -0.00154 -0.00020 0.00217
In1 -0.00144 0.00335 0.00087
In2 -0.00300 0.00727 0.00088
Sn1 -0.02699 0.06383 -0.05563
Sn2 0.00347 0.02249 -0.03108
Sn3 0.00304 0.00105 0.01269
Sn4 -0.00022 -0.00544 0.01299

O4 moved by 0.01500 0.00000 0.00000
Li1 -0.00110 0.00142 -0.00019
Li2 -0.00111 -0.00016 -0.00041
Li3 0.00166 0.00062 -0.00174
O1 -0.00138 0.00963 0.01381
O2 -0.00012 0.00037 0.00023
O3 0.01025 -0.00791 -0.00253
O4 -0.18821 -0.04449 -0.01877
O5 -0.00063 -0.00381 -0.00237
O6 0.04679 -0.00274 -0.00155
O7 0.00101 0.00335 0.00093
O8 0.00082 0.01292 -0.00851
O9 -0.00144 0.00136 -0.00155
O10 -0.00059 -0.00215 -0.00131
O11 0.02571 -0.00415 -0.00330
O12 0.00044 -0.00071 -0.00173
Na1 0.00239 -0.00032 0.00024
Na2 0.00013 -0.00099 0.00051
S1 -0.00266 0.00166 0.00496
S2 0.00364 0.00199 -0.00167
Cu1 -0.00028 -0.00052 -0.00104
Cu2 -0.00024 0.00220 0.00161
Cu3 0.00014 -0.00449 -0.00090
Ag1 0.00071 0.00434 -0.00102
Ag2 -0.00138 0.00042 0.00114
In1 -0.00162 -0.00044 -0.00033
In2 0.02942 0.00771 0.04522
Sn1 0.03483 -0.01263 -0.02664
Sn2 0.04427 0.03478 -0.00021
Sn3 -0.00059 0.00199 0.00480
Sn4 -0.00110 0.00072 0.00233

O4 moved by -0.01500 0.00000 0.00000
Li1 0.00064 0.00048 0.00061
Li2 0.00025 -0.00081 0.00180
Li3 -0.00224 -0.00236 0.00090
O1 0.00372 -0.01000 -0.01442
O2 -0.00078 -0.00079 0.00263
O3 -0.01036 0.01035 0.00384
O4 0.19484 0.04808 0.02133
O5 0.00160 -0.00363 0.00003
O6 -0.04900 -0.00182 0.00143
O7 -0.00101 0.00207 0.00250
O8 -0.00184 -0.01013 0.00872
O9 -0.00020 0.00043 0.00200
O10 0.00097 0.00080 -0.00069
O11 -0.02455 0.00151 0.00562
O12 0.00053 -0.00048 -0.00044
Na1 -0.00293 0.00075 -0.00130
Na2 0.00103 0.00133 0.00011
S1 -0.00014 -0.00406 -0.00385
S2 0.00214 0.00329 -0.00260
Cu1 -0.00009 -0.00078 -0.00114
Cu2 -0.00021 -0.00136 0.00021
Cu3 -0.00032 0.00015 -0.00037
Ag1 0.00044 0.00427 -0.00141
Ag2 -0.00218 -0.00050 0.00100
In1 -0.00007 -0.00034 0.00172
In2 -0.02824 -0.00750 -0.04331
Sn1 -0.03147 0.01302 0.02495
Sn2 -0.05222 -0.03859 -0.00186
Sn3 0.00252 -0.00332 -0.00662
Sn4 -0.00106 -0.00005 -0.00139

O4 moved by -0.00046 0.01499 0.00002
Li1 -0.00115 0.00194 -0.00157
Li2 0.00133 -0.00050 0.00331
Li3 0.00207 -0.00550 0.00129
O1 0.00808 0.01075 0.02213
O2 -0.00084 0.00002 0.00454
O3 -0.00855 0.01013 0.00805
O4 -0.03847 -0.11844 -0.05113
O5 0.00218 -0.00610 -0.01208
O6 0.00253 -0.01262 -0.00344
O7 0.00161 0.00367 -0.00100
O8 0.01094 0.01880 -0.01475
O9 -0.00237 0.00168 -0.00291
O10 -0.00106 -0.00306 -0.00279
O11 0.00395 -0.00810 -0.00032
O12 0.00086 -0.00096 -0.00214
Na1 -0.00152 0.00050 0.00094
Na2 0.00019 -0.00312 0.00066
S1 0.00124 0.00659 0.01442
S2 0.00199 0.00510 -0.00174
Cu1 -0.00011 -0.00005 -0.00117
Cu2 -0.00057 -0.00300 -0.00132
Cu3 0.00045 -0.00673 -0.00168
Ag1 0.00059 0.00397 -0.00046
Ag2 -0.00093 0.00048 -0.00003
In1 -0.00253 -0.00054 -0.00448
In2 0.00140 0.00943 0.00224
Sn1 -0.01012 0.03668 0.02640
Sn2 0.03280 0.05240 0.00469
Sn3 -0.00254 0.00445 0.00979
Sn4 -0.00167 0.00209 0.00456

O4 moved by 0.00046 -0.01499 -0.00002
Li1 0.00070 -0.00008 0.00198
Li2 -0.00215 -0.00041 -0.00196
Li3 -0.00269 0.00381 -0.00215
O1 -0.00615 -0.01120 -0.02310
O2 -0.00005 -0.00039 -0.00161
O3 0.00864 -0.00758 -0.00679
O4 0.04212 0.11747 0.05479
O5 -0.00117 -0.00136 0.00965
O6 -0.00481 0.00785 0.00402
O7 -0.00161 0.00180 0.00444
O8 -0.01241 -0.01629 0.01519
O9 0.00072 0.00012 0.00337
O10 0.00145 0.00171 0.00079
O11 -0.00263 0.00561 0.00215
O12 0.00012 -0.00024 -0.00005
Na1 0.00120 0.00045 -0.00217
Na2 0.00097 0.00346 -0.00004
S1 -0.00396 -0.00885 -0.01308
S2 0.00379 0.00018 -0.00253
Cu1 -0.00026 -0.00123 -0.00101
Cu2 0.00013 0.00382 0.00312
Cu3 -0.00064 0.00240 0.00041
Ag1 0.00055 0.00465 -0.00195
Ag2 -0.00262 -0.00056 0.00218
In1 0.00083 -0.00024 0.00582
In2 -0.00070 -0.00947 -0.00284
Sn1 0.01330 -0.03541 -0.02710
Sn2 -0.03693 -0.05260 -0.00630
Sn3 0.00456 -0.00599 -0.01158
Sn4 -0.00051 -0.00145 -0.00365

O4 moved by -0.00005 -0.00529 0.01404
Li1 -0.00080 0.00048 -0.00362
Li2 -0.00324 0.00313 -0.00380
Li3 -0.00274 0.00220 0.00160
O1 0.00953 0.02402 0.01290
O2 -0.00222 0.00358 0.00892
O3 -0.00141 0.00572 -0.00709
O4 -0.00453 -0.00847 -0.23138
O5 -0.00366 -0.01347 0.03106
O6 -0.00697 0.00131 0.00012
O7 -0.00027 0.00166 0.00496
O8 -0.00970 -0.01612 0.00186
O9 0.00061 0.00003 0.00655
O10 -0.00066 -0.00879 0.01663
O11 -0.00049 -0.00400 0.00410
O12 -0.00147 -0.00192 0.00444
Na1 0.00000 0.00199 0.00355
Na2 0.00100 0.00121 0.00064
S1 0.00057 0.00647 0.00777
S2 0.00342 0.00088 -0.00142
Cu1 -0.00015 -0.00063 -0.00118
Cu2 -0.00097 0.00001 -0.00027
Cu3 0.00110 -0.00700 -0.00150
Ag1 0.00044 0.00622 -0.00434
Ag2 -0.00122 0.00004 -0.00029
In1 -0.00158 -0.00155 -0.00410
In2 0.04364 0.00357 0.09654
Sn1 -0.01746 0.00593 0.05048
Sn2 -0.00575 -0.01597 0.03829
Sn3 0.00464 0.00596 -0.01347
Sn4 0.00013 0.00349 -0.01793

O4 moved by 0.00005 0.00529 -0.01404
Li1 0.00034 0.00142 0.00401
Li2 0.00246 -0.00408 0.00516
Li3 0.00214 -0.00391 -0.00241
O1 -0.00759 -0.02461 -0.01333
O2 0.00132 -0.00400 -0.00596
O3 0.00117 -0.00297 0.00851
O4 -0.00092 0.00697 0.23028
O5 0.00475 0.00629 -0.03415
O6 0.00488 -0.00610 0.00054
O7 0.00030 0.00378 -0.00155
O8 0.00839 0.01881 -0.00186
O9 -0.00230 0.00171 -0.00614
O10 0.00097 0.00727 -0.01831
O11 0.00182 0.00144 -0.00224
O12 0.00248 0.00075 -0.00662
Na1 -0.00048 -0.00139 -0.00465
Na2 0.00016 -0.00087 0.00000
S1 -0.00331 -0.00870 -0.00658
S2 0.00235 0.00440 -0.00284
Cu1 -0.00022 -0.00068 -0.00101
Cu2 0.00051 0.00078 0.00206
Cu3 -0.00129 0.00264 0.00022
Ag1 0.00071 0.00233 0.00189
Ag2 -0.00233 -0.00013 0.00243
In1 -0.00012 0.00077 0.00546
In2 -0.03869 -0.00209 -0.08995
Sn1 0.02281 -0.00690 -0.05401
Sn2 0.00444 0.01703 -0.03960
Sn3 -0.00258 -0.00731 0.01177
Sn4 -0.00240 -0.00268 0.01889

O5 moved by 0.01500 0.00000 0.00000
Li1 -0.00602 -0.00613 -0.00256
Li2 0.00880 -0.00139 -0.00029
Li3 0.00009 -0.00073 -0.00045
O1 0.00081 0.00878 -0.00413
O2 0.00776 -0.02325 -0.00677
O3 0.00010 -0.00120 0.00148
O4 -0.00047 0.00082 -0.00316
O5 -0.12221 0.04716 0.02359
O6 0.01970 -0.00916 0.01016
O7 -0.00004 0.00241 0.00073
O8 -0.00002 0.00087 0.00027
O9 -0.00076 0.00517 0.01279
O10 -0.00002 -0.00176 0.00192
O11 0.00031 -0.00147 0.00138
O12 0.02164 0.00362 -0.00934
Na1 0.00394 0.00089 0.00119
Na2 0.00027 -0.00005 0.00032
S1 -0.00153 -0.00134 0.00036
S2 0.00579 0.00037 -0.00250
Cu1 0.00049 -0.00131 -0.00244
Cu2 -0.00056 0.00103 0.00105
Cu3 0.00028 -0.00363 -0.00158
Ag1 0.00212 0.00788 -0.00248
Ag2 -0.00169 -0.00052 0.00093
In1 0.00041 0.00548 0.00184
In2 0.00206 0.00049 0.00014
Sn1 0.03449 -0.02799 0.01207
Sn2 -0.00609 0.00406 0.00066
Sn3 -0.00428 0.00414 -0.00053
Sn4 0.03440 -0.01323 -0.03462

O5 moved by -0.01500 0.00000 0.00000
Li1 0.00556 0.00809 0.00303
Li2 -0.01195 0.00097 0.00209
Li3 -0.00069 -0.00100 -0.00040
O1 0.00136 -0.00911 0.00357
O2 -0.00867 0.02257 0.00952
O3 -0.00030 0.00386 -0.00015
O4 0.00175 -0.00247 0.00458
O5 0.12546 -0.05372 -0.02582
O6 -0.02182 0.00424 -0.00933
O7 0.00004 0.00302 0.00271
O8 -0.00116 0.00205 -0.00012
O9 -0.00075 -0.00342 -0.01235
O10 0.00041 0.00036 -0.00389
O11 0.00100 -0.00105 0.00052
O12 -0.02051 -0.00466 0.00683
Na1 -0.00457 -0.00049 -0.00217
Na2 0.00088 0.00038 0.00029
S1 -0.00121 -0.00103 0.00082
S2 -0.00004 0.00495 -0.00175
Cu1 -0.00087 -0.00002 0.00025
Cu2 0.00011 -0.00022 0.00076
Cu3 -0.00046 -0.00072 0.00032
Ag1 -0.00104 0.00058 0.00009
Ag2 -0.00186 0.00044 0.00121
In1 -0.00210 -0.00628 -0.00047
In2 -0.00091 -0.00043 0.00005
Sn1 -0.03173 0.02813 -0.01138
Sn2 0.00434 -0.00326 -0.00198
Sn3 0.00622 -0.00549 -0.00116
Sn4 -0.03671 0.01370 0.03434

O5 moved by -0.00046 0.01499 0.00002
Li1 -0.00264 -0.00281 -0.00356
Li2 -0.00219 0.00927 -0.00096
Li3 -0.00012 -0.00187 -0.00012
O1 0.00993 0.02259 -0.00841
O2 -0.02089 0.02907 0.01701
O3 -0.00114 0.00853 -0.00132
O4 0.00055 -0.00322 -0.01055
O5 0.05315 -0.15568 0.00641
O6 -0.00786 -0.00599 -0.00544
O7 0.00038 0.00067 0.00218
O8 -0.00075 0.00163 -0.00212
O9 0.00474 -0.00228 0.01327
O10 -0.00070 0.00017 -0.01532
O11 0.00112 -0.00130 -0.00293
O12 0.00415 -0.00422 -0.00780
Na1 -0.00019 0.00486 0.00020
Na2 0.00025 -0.00134 -0.00083
S1 -0.00176 -0.00116 -0.00116
S2 -0.00081 0.00728 -0.00118
Cu1 0.00067 -0.00089 -0.00053
Cu2 0.00110 -0.00078 0.00000
Cu3 0.00053 -0.00701 -0.00293
Ag1 0.00280 0.00824 0.00214
Ag2 -0.00191 0.00043 0.00285
In1 -0.00320 -0.01461 -0.00102
In2 0.00012 0.00004 0.00732
Sn1 -0.02138 0.06854 -0.02159
Sn2 -0.00355 -0.00162 0.01073
Sn3 0.00171 0.00799 0.00466
Sn4 -0.01233 0.03547 0.02100

O5 moved by 0.00046 -0.01499 -0.00002
Li1 0.00221 0.00462 0.00400
Li2 0.00132 -0.01017 0.00237
Li3 -0.00048 0.00013 -0.00075
O1 -0.00815 -0.02331 0.00808
O2 0.02058 -0.02992 -0.01456
O3 0.00093 -0.00578 0.00268
O4 0.00066 0.00163 0.01203
O5 -0.05547 0.15316 -0.01274
O6 0.00560 0.00143 0.00590
O7 -0.00037 0.00480 0.00127
O8 -0.00044 0.00128 0.00231
O9 -0.00633 0.00424 -0.01276
O10 0.00105 -0.00166 0.01324
O11 0.00020 -0.00123 0.00482
O12 -0.00327 0.00283 0.00565
Na1 -0.00034 -0.00437 -0.00097
Na2 0.00090 0.00166 0.00143
S1 -0.00098 -0.00120 0.00230
S2 0.00653 -0.00199 -0.00303
Cu1 -0.00105 -0.00035 -0.00161
Cu2 -0.00154 0.00160 0.00182
Cu3 -0.00074 0.00274 0.00166
Ag1 -0.00163 0.00141 -0.00476
Ag2 -0.00164 -0.00052 -0.00068
In1 0.00150 0.01384 0.00240
In2 0.00100 0.00008 -0.00712
Sn1 0.02733 -0.07334 0.02579
Sn2 0.00187 0.00222 -0.01209
Sn3 0.00028 -0.00938 -0.00655
Sn4 0.01024 -0.03445 -0.02011

O5 moved by -0.00005 -0.00529 0.01404
Li1 -0.00029 -0.00044 0.00706
Li2 -0.00006 -0.00626 0.01396
Li3 -0.00038 0.00058 -0.00327
O1 -0.00553 -0.02059 -0.00073
O2 0.00077 0.00311 -0.01337
O3 0.00057 -0.00705 0.00256
O4 -0.00052 -0.01034 0.03385
O5 0.00342 0.06339 -0.20358
O6 0.01260 -0.00957 0.00899
O7 -0.00050 0.00317 0.00607
O8 -0.00101 -0.00270 0.00873
O9 0.00978 0.01262 0.01587
O10 0.00035 -0.01365 0.02057
O11 0.00049 -0.00399 0.01006
O12 -0.01063 -0.00673 0.00388
Na1 -0.00034 -0.00379 0.00313
Na2 0.00027 -0.00084 -0.00190
S1 -0.00143 0.00003 0.00353
S2 0.00259 0.00363 -0.00424
Cu1 -0.00013 0.00177 0.00112
Cu2 0.00017 0.00215 0.00216
Cu3 -0.00125 0.00255 0.00149
Ag1 -0.00048 0.00286 0.00098
Ag2 -0.00160 -0.00038 0.00013
In1 -0.00055 0.00216 -0.00016
In2 -0.00017 0.00280 -0.01718
Sn1 0.01922 -0.04077 0.04798
Sn2 0.00402 0.01502 -0.01568
Sn3 -0.00388 0.00431 -0.01907
Sn4 -0.02570 0.00693 0.08705

O5 moved by 0.00005 0.00529 -0.01404
Li1 -0.00019 0.00224 -0.00668
Li2 -0.00065 0.00531 -0.01261
Li3 -0.00022 -0.00230 0.00244
O1 0.00748 0.02008 0.00008
O2 -0.00179 -0.00328 0.01633
O3 -0.00077 0.00972 -0.00125
O4 0.00168 0.00849 -0.03172
O5 -0.00817 -0.06379 0.20495
O6 -0.01467 0.00487 -0.00848
O7 0.00048 0.00228 -0.00257
O8 -0.00019 0.00555 -0.00860
O9 -0.01164 -0.01111 -0.01549
O10 -0.00005 0.01256 -0.02306
O11 0.00082 0.00146 -0.00817
O12 0.01183 0.00562 -0.00601
Na1 -0.00014 0.00434 -0.00382
Na2 0.00089 0.00119 0.00252
S1 -0.00130 -0.00235 -0.00230
S2 0.00321 0.00160 -0.00004
Cu1 -0.00024 -0.00310 -0.00330
Cu2 -0.00063 -0.00132 -0.00037
Cu3 0.00107 -0.00687 -0.00277
Ag1 0.00162 0.00598 -0.00352
Ag2 -0.00195 0.00031 0.00201
In1 -0.00116 -0.00300 0.00149
In2 0.00119 -0.00283 0.01734
Sn1 -0.01381 0.03658 -0.04527
Sn2 -0.00564 -0.01421 0.01444
Sn3 0.00596 -0.00565 0.01732
Sn4 0.02677 -0.00839 -0.09287

O6 moved by 0.01500 0.00000 0.00000
Li1 0.00004 0.00245 0.00479
Li2 0.01460 0.00815 -0.00965
Li3 -0.00113 -0.00083 -0.00013
O1 0.01806 -0.01489 -0.00703
O2 -0.00210 0.00489 0.00870
O3 -0.00591 0.01590 -0.00332
O4 0.04843 0.00427 -0.00318
O5 0.02114 -0.00970 0.01087
O6 -0.22903 -0.03252 -0.06010
O7 -0.00037 0.00180 0.00218
O8 -0.00041 0.00181 0.00060
O9 0.00032 0.00157 0.00133
O10 0.00016 -0.00173 0.00036
O11 -0.00145 -0.00264 0.00723
O12 -0.00079 -0.00141 -0.00079
Na1 0.00035 0.00130 0.00052
Na2 0.00070 -0.00011 0.00010
S1 -0.00142 -0.00067 0.00040
S2 0.00203 0.00530 -0.00274
Cu1 -0.00016 -0.00065 -0.00072
Cu2 0.00023 -0.00106 -0.00025
Cu3 -0.00022 0.00112 0.00007
Ag1 0.00027 0.00575 -0.00159
Ag2 -0.00193 0.00003 0.00093
In1 -0.00057 -0.00292 0.00026
In2 0.00217 -0.00058 0.00277
Sn1 0.09698 0.05540 0.03339
Sn2 0.03929 -0.04318 0.02364
Sn3 -0.00022 0.00184 -0.00300
Sn4 0.00072 0.00131 -0.00562

O6 moved by -0.01500 0.00000 0.00000
Li1 -0.00045 -0.00057 -0.00438
Li2 -0.01510 -0.00849 0.01030
Li3 0.00051 -0.00090 -0.00069
O1 -0.01577 0.01428 0.00633
O2 0.00136 -0.00530 -0.00585
O3 0.00601 -0.01311 0.00469
O4 -0.04736 -0.00604 0.00529
O5 -0.02038 0.00252 -0.01381
O6 0.23435 0.03559 0.06302
O7 0.00039 0.00366 0.00123
O8 -0.00081 0.00110 -0.00048
O9 -0.00199 0.00021 -0.00092
O10 0.00019 0.00037 -0.00235
O11 0.00269 0.00018 -0.00546
O12 0.00179 0.00022 -0.00139
Na1 -0.00120 -0.00076 -0.00152
Na2 0.00046 0.00046 0.00053
S1 -0.00131 -0.00167 0.00081
S2 0.00370 -0.00006 -0.00151
Cu1 -0.00021 -0.00064 -0.00147
Cu2 -0.00068 0.00184 0.00203
Cu3 0.00005 -0.00543 -0.00134
Ag1 0.00088 0.00282 -0.00082
Ag2 -0.00163 -0.00012 0.00121
In1 -0.00114 0.00213 0.00109
In2 -0.00117 0.00062 -0.00266
Sn1 -0.10258 -0.06044 -0.03670
Sn2 -0.04008 0.04141 -0.02313
Sn3 0.00227 -0.00333 0.00127
Sn4 -0.00300 -0.00057 0.00667

O6 moved by -0.00046 0.01499 0.00002
Li1 0.00060 0.00249 -0.00234
Li2 0.00829 0.01329 -0.01062
Li3 -0.00199 -0.00233 0.00279
O1 -0.01113 0.00756 0.00545
O2 0.00286 -0.00076 0.01058
O3 0.01380 0.04280 -0.00487
O4 -0.00125 -0.01120 0.00090
O5 -0.00682 -0.00750 -0.01079
O6 -0.02891 -0.23221 0.05671
O7 -0.00022 0.00203 -0.00028
O8 -0.00115 0.00180 -0.00273
O9 -0.00103 -0.00029 -0.00118
O10 0.00004 -0.00026 -0.00227
O11 0.00173 -0.00447 -0.00555
O12 0.00043 0.00092 -0.00694
Na1 0.00226 -0.00144 -0.00195
Na2 0.00078 -0.00114 -0.00004
S1 -0.00173 -0.00138 0.00245
S2 0.00523 0.01479 -0.00464
Cu1 0.00042 -0.00199 -0.00080
Cu2 0.00123 -0.00646 -0.00344
Cu3 -0.00036 -0.00636 0.00002
Ag1 0.00043 0.00268 -0.00013
Ag2 -0.00181 0.00026 0.00083
In1 -0.00143 -0.00289 -0.00106
In2 0.00080 0.00391 -0.00166
Sn1 0.06585 0.07691 0.01755
Sn2 -0.04612 0.10553 -0.04785
Sn3 0.00117 -0.00071 0.00507
Sn4 -0.00220 0.00639 0.00680

O6 moved by 0.00046 -0.01499 -0.00002
Li1 -0.00103 -0.00068 0.00273
Li2 -0.00846 -0.01384 0.01119
Li3 0.00141 0.00058 -0.00367
O1 0.01350 -0.00792 -0.00612
O2 -0.00373 0.00049 -0.00772
O3 -0.01456 -0.04150 0.00646
O4 0.00263 0.00963 0.00046
O5 0.00783 -0.00005 0.00837
O6 0.02478 0.23364 -0.05916
O7 0.00024 0.00344 0.00373
O8 -0.00007 0.00120 0.00285
O9 -0.00063 0.00209 0.00164
O10 0.00032 -0.00111 0.00028
O11 -0.00045 0.00204 0.00740
O12 0.00056 -0.00214 0.00473
Na1 -0.00320 0.00217 0.00099
Na2 0.00037 0.00148 0.00065
S1 -0.00101 -0.00099 -0.00126
S2 0.00060 -0.00941 0.00032
Cu1 -0.00078 0.00071 -0.00136
Cu2 -0.00170 0.00734 0.00533
Cu3 0.00019 0.00203 -0.00128
Ag1 0.00071 0.00594 -0.00228
Ag2 -0.00175 -0.00034 0.00132
In1 -0.00026 0.00206 0.00244
In2 0.00031 -0.00381 0.00194
Sn1 -0.06569 -0.07652 -0.01831
Sn2 0.04881 -0.11009 0.05109
Sn3 0.00084 -0.00077 -0.00682
Sn4 0.00002 -0.00570 -0.00591

O6 moved by -0.00005 -0.00529 0.01404
Li1 0.00282 -0.00514 -0.00398
Li2 -0.01362 -0.01413 0.02415
Li3 0.00008 0.00088 -0.00215
O1 0.00119 0.00370 -0.00870
O2 0.00530 0.01439 0.01411
O3 -0.00987 -0.02500 -0.00729
O4 -0.00067 -0.00073 -0.00091
O5 0.01184 -0.00737 0.00886
O6 -0.04919 0.13480 -0.14372
O7 -0.00089 0.00077 0.00614
O8 0.00042 -0.00195 0.00192
O9 -0.00013 0.00085 0.00485
O10 0.00058 -0.00377 0.00441
O11 0.00167 -0.01049 0.02965
O12 -0.00047 -0.00630 0.01053
Na1 -0.00135 0.00005 0.00507
Na2 0.00059 0.00033 -0.00005
S1 -0.00181 0.00055 0.00271
S2 0.00239 -0.00252 -0.00298
Cu1 -0.00038 0.00084 -0.00021
Cu2 -0.00134 0.00477 0.00317
Cu3 -0.00021 -0.00158 -0.00148
Ag1 0.00033 0.00676 -0.00255
Ag2 -0.00180 0.00006 0.00042
In1 -0.00044 -0.00537 -0.00102
In2 0.00829 -0.00294 -0.01117
Sn1 0.00419 -0.01318 0.03129
Sn2 0.04636 -0.07986 0.06860
Sn3 -0.00114 0.00883 -0.01447
Sn4 -0.00296 0.00275 -0.01515

O6 moved by 0.00005 0.00529 -0.01404
Li1 -0.00329 0.00708 0.00439
Li2 0.01434 0.01463 -0.02423
Li3 -0.00070 -0.00261 0.00134
O1 0.00085 -0.00394 0.00815
O2 -0.00626 -0.01496 -0.01125
O3 0.00951 0.02747 0.00836
O4 0.00210 -0.00085 0.00222
O5 -0.01098 -0.00010 -0.01130
O6 0.04049 -0.13567 0.14251
O7 0.00089 0.00464 -0.00273
O8 -0.00162 0.00490 -0.00187
O9 -0.00152 0.00093 -0.00441
O10 -0.00020 0.00240 -0.00637
O11 -0.00031 0.00783 -0.02706
O12 0.00145 0.00518 -0.01280
Na1 0.00073 0.00034 -0.00612
Na2 0.00058 0.00002 0.00068
S1 -0.00093 -0.00291 -0.00153
S2 0.00337 0.00778 -0.00127
Cu1 0.00001 -0.00216 -0.00199
Cu2 0.00088 -0.00397 -0.00137
Cu3 0.00004 -0.00278 0.00020
Ag1 0.00082 0.00183 0.00012
Ag2 -0.00176 -0.00015 0.00172
In1 -0.00126 0.00458 0.00238
In2 -0.00705 0.00294 0.01138
Sn1 -0.00048 0.01474 -0.03081
Sn2 -0.04382 0.07493 -0.06718
Sn3 0.00307 -0.01015 0.01274
Sn4 0.00083 -0.00199 0.01613

O7 moved by 0.01500 0.00000 0.00000
Li1 0.00015 0.00119 0.00010
Li2 -0.00106 -0.00028 0.00055
Li3 0.01430 -0.00217 0.01015
O1 0.00133 0.00003 -0.00181
O2 -0.00125 0.00222 -0.00249
O3 -0.00159 0.00101 -0.00017
O4 0.00164 0.00083 0.00105
O5 0.00049 -0.00335 -0.00162
O6 -0.00152 -0.00262 -0.00079
O7 -0.22566 -0.05233 0.03014
O8 0.02338 0.00588 -0.01032
O9 0.04752 0.00069 0.00521
O10 0.01371 -0.01240 -0.00408
O11 -0.00256 0.00811 -0.00270
O12 -0.00522 0.00518 0.00979
Na1 -0.00016 -0.00008 -0.00069
Na2 0.00313 -0.00028 -0.00077
S1 -0.00206 0.00070 0.00067
S2 0.00297 0.00280 -0.00249
Cu1 -0.00055 -0.00211 -0.00125
Cu2 0.00018 0.00077 0.00125
Cu3 -0.00024 -0.00196 -0.00052
Ag1 0.00070 0.00472 0.00040
Ag2 -0.00199 -0.00004 0.00112
In1 -0.00064 -0.00164 0.00108
In2 0.00470 0.00321 -0.00435
Sn1 0.00066 0.00081 0.00263
Sn2 0.00071 -0.00306 0.00525
Sn3 0.08680 0.05656 0.01400
Sn4 0.04192 -0.01242 -0.04933

O7 moved by -0.01500 0.00000 0.00000
Li1 -0.00057 0.00069 0.00031
Li2 0.00025 -0.00067 0.00083
Li3 -0.01527 0.00054 -0.01187
O1 0.00077 -0.00033 0.00124
O2 0.00044 -0.00261 0.00527
O3 0.00141 0.00164 0.00154
O4 -0.00039 -0.00246 0.00041
O5 0.00056 -0.00409 -0.00085
O6 -0.00076 -0.00213 0.00130
O7 0.21886 0.05137 -0.03063
O8 -0.02428 -0.00278 0.00995
O9 -0.04908 0.00084 -0.00427
O10 -0.01347 0.01129 0.00216
O11 0.00370 -0.01060 0.00459
O12 0.00596 -0.00646 -0.01204
Na1 -0.00045 0.00043 -0.00035
Na2 -0.00162 0.00037 0.00124
S1 -0.00066 -0.00303 0.00052
S2 0.00280 0.00245 -0.00180
Cu1 0.00018 0.00085 -0.00091
Cu2 -0.00064 0.00004 0.00056
Cu3 0.00007 -0.00237 -0.00074
Ag1 0.00044 0.00388 -0.00283
Ag2 -0.00156 -0.00004 0.00103
In1 -0.00106 0.00083 0.00028
In2 -0.00364 -0.00314 0.00452
Sn1 0.00219 0.00024 -0.00250
Sn2 -0.00231 0.00367 -0.00651
Sn3 -0.07718 -0.05213 -0.01390
Sn4 -0.04494 0.01370 0.05345

O7 moved by -0.00046 0.01499 0.00002
Li1 0.00103 0.00083 0.00247
Li2 -0.00159 0.00005 -0.00093
Li3 -0.00353 0.00704 -0.00484
O1 0.00169 -0.00032 -0.00169
O2 0.00116 0.00248 -0.01176
O3 -0.00076 -0.00022 -0.00235
O4 0.00123 0.00005 -0.00006
O5 0.00020 -0.00581 -0.00154
O6 -0.00206 -0.00310 -0.00207
O7 -0.04681 -0.11782 -0.04784
O8 0.00084 -0.00505 -0.00200
O9 -0.00166 -0.00817 -0.00500
O10 -0.00985 0.00815 0.00451
O11 0.00745 0.01665 -0.00899
O12 0.00759 0.00821 0.02096
Na1 -0.00016 -0.00069 -0.00119
Na2 0.00121 0.00181 -0.00128
S1 -0.00131 0.00686 -0.00094
S2 0.00272 0.00366 -0.00053
Cu1 -0.00056 -0.00509 -0.00225
Cu2 0.00009 0.00087 0.00108
Cu3 -0.00015 -0.00213 -0.00045
Ag1 0.00080 0.00298 -0.00356
Ag2 -0.00246 -0.00033 0.00176
In1 -0.00023 -0.00530 0.00322
In2 0.00726 -0.01379 0.00157
Sn1 0.00024 0.00355 0.00563
Sn2 -0.00343 0.00385 0.00835
Sn3 0.05662 0.06728 0.01500
Sn4 -0.01580 0.03347 0.03473

O7 moved by 0.00046 -0.01499 -0.00002
Li1 -0.00149 0.00102 -0.00204
Li2 0.00076 -0.00099 0.00230
Li3 0.00306 -0.00890 0.00413
O1 0.00039 0.00001 0.00116
O2 -0.00206 -0.00282 0.01465
O3 0.00059 0.00286 0.00373
O4 0.00001 -0.00175 0.00149
O5 0.00082 -0.00165 -0.00097
O6 -0.00022 -0.00165 0.00256
O7 0.04289 0.12270 0.05063
O8 -0.00202 0.00788 0.00218
O9 0.00001 0.01000 0.00540
O10 0.00994 -0.00950 -0.00638
O11 -0.00591 -0.01876 0.01063
O12 -0.00652 -0.00939 -0.02276
Na1 -0.00044 0.00104 0.00017
Na2 0.00031 -0.00178 0.00171
S1 -0.00144 -0.00928 0.00216
S2 0.00306 0.00161 -0.00373
Cu1 0.00020 0.00380 0.00009
Cu2 -0.00055 -0.00007 0.00072
Cu3 -0.00003 -0.00222 -0.00083
Ag1 0.00034 0.00563 0.00114
Ag2 -0.00109 0.00024 0.00036
In1 -0.00147 0.00452 -0.00191
In2 -0.00609 0.01381 -0.00136
Sn1 0.00265 -0.00249 -0.00548
Sn2 0.00171 -0.00300 -0.00963
Sn3 -0.05146 -0.06760 -0.01609
Sn4 0.01385 -0.03332 -0.03400

O7 moved by -0.00005 -0.00529 0.01404
Li1 -0.00225 0.00303 -0.00313
Li2 -0.00074 -0.00038 -0.00215
Li3 0.01151 -0.00714 0.02403
O1 -0.00013 -0.00115 0.00470
O2 -0.00325 -0.01250 0.02421
O3 0.00098 -0.00210 0.01484
O4 -0.00036 -0.00374 0.00330
O5 -0.00030 -0.00259 0.00329
O6 -0.00036 -0.00397 0.00483
O7 0.05097 -0.00023 -0.20837
O8 -0.01084 -0.00427 0.00597
O9 -0.00132 0.00386 -0.00235
O10 0.00046 0.00282 -0.01042
O11 -0.00409 -0.01914 0.00135
O12 0.00982 0.02237 0.01113
Na1 -0.00035 0.00032 -0.00143
Na2 0.00167 -0.00347 0.00499
S1 -0.00088 -0.00248 -0.00106
S2 0.00256 0.00401 0.00099
Cu1 -0.00034 -0.00436 -0.00388
Cu2 -0.00009 -0.00240 -0.00012
Cu3 -0.00025 -0.00274 -0.00092
Ag1 0.00119 0.00351 -0.00123
Ag2 -0.00173 0.00015 0.00174
In1 -0.00054 0.00621 0.00209
In2 -0.00514 0.00882 0.00439
Sn1 0.00307 0.00321 -0.01589
Sn2 0.00166 0.00937 -0.01526
Sn3 0.00424 -0.00792 0.03662
Sn4 -0.05537 0.01289 0.11773

O7 moved by 0.00005 0.00529 -0.01404
Li1 0.00176 -0.00116 0.00355
Li2 -0.00007 -0.00056 0.00352
Li3 -0.01366 0.00551 -0.02689
O1 0.00219 0.00084 -0.00522
O2 0.00231 0.01177 -0.02084
O3 -0.00116 0.00478 -0.01362
O4 0.00158 0.00208 -0.00181
O5 0.00134 -0.00484 -0.00585
O6 -0.00190 -0.00074 -0.00429
O7 -0.04402 0.00355 0.20698
O8 0.00978 0.00719 -0.00575
O9 -0.00056 -0.00204 0.00263
O10 -0.00006 -0.00424 0.00837
O11 0.00549 0.01673 0.00067
O12 -0.00862 -0.02321 -0.01336
Na1 -0.00026 0.00003 0.00040
Na2 -0.00051 0.00380 -0.00440
S1 -0.00185 0.00013 0.00224
S2 0.00322 0.00125 -0.00526
Cu1 -0.00002 0.00308 0.00170
Cu2 -0.00036 0.00324 0.00195
Cu3 0.00007 -0.00159 -0.00035
Ag1 -0.00005 0.00510 -0.00117
Ag2 -0.00182 -0.00024 0.00040
In1 -0.00115 -0.00692 -0.00068
In2 0.00624 -0.00876 -0.00426
Sn1 -0.00010 -0.00228 0.01593
Sn2 -0.00344 -0.00871 0.01390
Sn3 -0.00294 0.00599 -0.03853
Sn4 0.04835 -0.00981 -0.10996

O8 moved by 0.01500 0.00000 0.00000
Li1 0.00010 0.00094 0.00037
Li2 -0.00004 -0.00048 0.00087
Li3 0.03541 -0.00767 -0.00327
O1 0.00043 0.00077 -0.00321
O2 -0.00022 0.00031 0.00083
O3 0.01826 0.00009 0.00723
O4 0.00188 0.01090 -0.00451
O5 0.00108 -0.00386 -0.00172
O6 -0.00093 -0.00291 0.00116
O7 0.02375 0.00486 -0.00821
O8 -0.16793 0.08279 0.01658
O9 -0.00241 -0.00013 0.00503
O10 0.00138 0.00458 0.00895
O11 0.01805 -0.02581 -0.00769
O12 0.00083 -0.00126 -0.00325
Na1 -0.00075 0.00003 -0.00048
Na2 0.00577 0.00287 -0.00058
S1 -0.00052 -0.00210 0.00082
S2 0.00199 0.00266 -0.00218
Cu1 -0.00005 -0.00039 -0.00096
Cu2 -0.00036 -0.00060 0.00005
Cu3 0.00038 -0.00162 -0.00006
Ag1 0.00045 0.00407 -0.00215
Ag2 -0.00165 0.00014 0.00131
In1 -0.00112 -0.00094 0.00081
In2 -0.01131 -0.00675 -0.00303
Sn1 -0.00344 0.00280 0.00362
Sn2 0.04614 -0.04811 0.03278
Sn3 0.04090 -0.01859 -0.03969
Sn4 -0.00626 0.00340 0.00058

O8 moved by -0.01500 0.00000 0.00000
Li1 -0.00057 0.00094 0.00005
Li2 -0.00079 -0.00045 0.00048
Li3 -0.03204 0.00494 0.00206
O1 0.00161 -0.00108 0.00273
O2 -0.00068 -0.00072 0.00205
O3 -0.01852 0.00262 -0.00616
O4 -0.00078 -0.01254 0.00598
O5 -0.00006 -0.00358 -0.00075
O6 -0.00133 -0.00184 -0.00062
O7 -0.02391 0.00050 0.01203
O8 0.16303 -0.08092 -0.01647
O9 0.00066 0.00196 -0.00468
O10 -0.00113 -0.00595 -0.01093
O11 -0.01671 0.02369 0.00972
O12 0.00018 0.00008 0.00104
Na1 0.00015 0.00034 -0.00055
Na2 -0.00459 -0.00262 0.00123
S1 -0.00222 -0.00027 0.00037
S2 0.00379 0.00261 -0.00207
Cu1 -0.00032 -0.00090 -0.00122
Cu2 -0.00011 0.00144 0.00176
Cu3 -0.00055 -0.00273 -0.00120
Ag1 0.00069 0.00454 -0.00027
Ag2 -0.00190 -0.00022 0.00083
In1 -0.00058 0.00016 0.00056
In2 0.01244 0.00674 0.00320
Sn1 0.00640 -0.00186 -0.00350
Sn2 -0.04767 0.05029 -0.03540
Sn3 -0.03883 0.01754 0.03945
Sn4 0.00414 -0.00275 0.00030

O8 moved by -0.00046 0.01499 0.00002
Li1 -0.00052 0.00022 0.00231
Li2 -0.00022 -0.00195 0.00162
Li3 -0.00730 0.00874 -0.00222
O1 0.00221 -0.00336 -0.00550
O2 -0.00091 0.00031 -0.00154
O3 -0.00230 -0.00577 0.00020
O4 0.01225 0.01691 -0.01112
O5 -0.00009 -0.00356 -0.00558
O6 -0.00076 -0.00208 -0.00330
O7 0.00364 -0.00363 -0.00651
O8 0.08864 -0.19117 0.04652
O9 -0.00312 0.00126 -0.01801
O10 0.00307 -0.00361 0.01073
O11 -0.02934 0.02112 0.01560
O12 0.00066 -0.00230 -0.00025
Na1 -0.00073 -0.00268 0.00005
Na2 0.00083 0.00328 -0.00017
S1 -0.00253 0.00327 0.00209
S2 0.00407 0.00596 0.00365
Cu1 -0.00048 -0.00054 -0.00201
Cu2 -0.00096 0.00123 0.00085
Cu3 -0.00016 -0.00091 -0.00119
Ag1 0.00107 0.00335 -0.00300
Ag2 -0.00186 -0.00071 0.00057
In1 -0.00078 -0.00040 0.00003
In2 0.00328 -0.00782 -0.00832
Sn1 -0.00174 0.00477 0.01135
Sn2 -0.04993 0.10852 -0.06617
Sn3 -0.01756 0.04266 0.03139
Sn4 0.00135 0.00887 0.00796

O8 moved by 0.00046 -0.01499 -0.00002
Li1 0.00005 0.00165 -0.00188
Li2 -0.00061 0.00102 -0.00025
Li3 0.00672 -0.01038 0.00135
O1 -0.00010 0.00301 0.00493
O2 0.00003 -0.00069 0.00439
O3 0.00212 0.00834 0.00123
O4 -0.01069 -0.01816 0.01230
O5 0.00112 -0.00388 0.00308
O6 -0.00146 -0.00274 0.00383
O7 -0.00352 0.00916 0.00982
O8 -0.08529 0.18994 -0.04167
O9 0.00145 0.00060 0.01849
O10 -0.00275 0.00210 -0.01268
O11 0.02993 -0.02313 -0.01329
O12 0.00034 0.00108 -0.00199
Na1 0.00012 0.00303 -0.00107
Na2 -0.00010 -0.00404 0.00113
S1 -0.00023 -0.00561 -0.00087
S2 0.00169 -0.00070 -0.00796
Cu1 0.00012 -0.00074 -0.00016
Cu2 0.00051 -0.00044 0.00095
Cu3 -0.00002 -0.00344 -0.00007
Ag1 0.00007 0.00526 0.00060
Ag2 -0.00170 0.00063 0.00156
In1 -0.00092 -0.00040 0.00132
In2 -0.00214 0.00794 0.00844
Sn1 0.00462 -0.00362 -0.01119
Sn2 0.04457 -0.10310 0.05937
Sn3 0.01941 -0.04453 -0.03283
Sn4 -0.00355 -0.00815 -0.00686

O8 moved by -0.00005 -0.00529 0.01404
Li1 0.00023 0.00381 -0.00599
Li2 -0.00030 0.00006 -0.00243
Li3 -0.00049 -0.00586 0.01330
O1 -0.00400 -0.00505 0.02223
O2 0.00008 -0.00404 0.00991
O3 0.00860 0.00299 0.00829
O4 -0.01138 -0.02128 0.00146
O5 0.00090 -0.00582 0.00820
O6 -0.00073 -0.00511 0.00246
O7 -0.01116 0.00268 0.00967
O8 -0.00925 0.10454 -0.24592
O9 0.00512 -0.01055 0.03421
O10 0.00918 0.01603 0.00930
O11 0.00231 0.00322 -0.01673
O12 -0.00096 0.00436 0.00583
Na1 -0.00007 0.00188 -0.00087
Na2 -0.00009 -0.00129 0.00638
S1 -0.00104 -0.00345 0.00032
S2 0.00316 0.00465 -0.00044
Cu1 0.00006 -0.00223 -0.00253
Cu2 -0.00108 -0.00346 -0.00156
Cu3 0.00067 -0.00688 -0.00249
Ag1 0.00089 0.00301 -0.00443
Ag2 -0.00165 0.00020 0.00078
In1 -0.00137 0.00109 -0.00047
In2 0.00124 -0.00260 0.01359
Sn1 0.00789 0.01109 -0.01605
Sn2 0.04144 -0.08029 0.08751
Sn3 -0.02866 0.00183 0.08707
Sn4 -0.00976 -0.00351 -0.02056

O8 moved by 0.00005 0.00529 -0.01404
Li1 -0.00067 -0.00193 0.00643
Li2 -0.00052 -0.00101 0.00379
Li3 -0.00052 0.00421 -0.01413
O1 0.00622 0.00484 -0.02334
O2 -0.00093 0.00363 -0.00706
O3 -0.00895 -0.00046 -0.00695
O4 0.01288 0.01994 0.00013
O5 0.00013 -0.00155 -0.01064
O6 -0.00149 0.00030 -0.00187
O7 0.01102 0.00275 -0.00634
O8 0.01638 -0.11157 0.24490
O9 -0.00664 0.01201 -0.03305
O10 -0.00871 -0.01723 -0.01133
O11 -0.00076 -0.00597 0.01863
O12 0.00198 -0.00555 -0.00808
Na1 -0.00053 -0.00153 -0.00017
Na2 0.00110 0.00125 -0.00567
S1 -0.00168 0.00110 0.00086
S2 0.00262 0.00062 -0.00379
Cu1 -0.00043 0.00095 0.00033
Cu2 0.00062 0.00430 0.00338
Cu3 -0.00085 0.00262 0.00126
Ag1 0.00026 0.00559 0.00202
Ag2 -0.00190 -0.00027 0.00138
In1 -0.00032 -0.00185 0.00186
In2 -0.00019 0.00278 -0.01340
Sn1 -0.00508 -0.01015 0.01612
Sn2 -0.04804 0.08881 -0.09434
Sn3 0.02733 -0.00070 -0.08247
Sn4 0.00747 0.00409 0.02157

O9 moved by 0.01500 0.00000 0.00000
Li1 0.01351 0.00646 -0.01106
Li2 0.00133 0.00005 0.00324
Li3 -0.00005 -0.00128 0.00038
O1 -0.00024 -0.00146 -0.00007
O2 0.01666 -0.00549 0.00697
O3 -0.00007 0.00047 0.00144
O4 -0.00001 -0.00241 0.00171
O5 0.00040 0.00184 0.01236
O6 0.00002 -0.00254 0.00096
O7 0.04830 0.00348 0.00142
O8 -0.00208 -0.00095 0.00555
O9 -0.23520 -0.02626 -0.05174
O10 -0.00278 0.01269 -0.00591
O11 0.00190 -0.00281 0.00241
O12 0.01462 -0.01330 -0.00777
Na1 -0.00077 -0.00063 -0.00097
Na2 0.00255 -0.00101 -0.00184
S1 -0.00107 -0.00196 0.00057
S2 0.00277 0.00285 -0.00250
Cu1 0.00040 0.00175 0.00044
Cu2 -0.00034 0.00038 0.00095
Cu3 -0.00026 -0.00176 -0.00030
Ag1 0.00069 0.00294 -0.00137
Ag2 -0.00148 -0.00002 0.00077
In1 -0.00191 0.00285 0.00039
In2 -0.00170 0.00059 0.00081
Sn1 0.00090 0.00483 -0.00519
Sn2 -0.00173 0.00333 -0.00302
Sn3 0.03596 -0.03539 0.01379
Sn4 0.10946 0.05275 0.03760

O9 moved by -0.01500 0.00000 0.00000
Li1 -0.01400 -0.00488 0.01200
Li2 -0.00217 -0.00098 -0.00187
Li3 -0.00051 -0.00045 -0.00121
O1 0.00232 0.00115 -0.00043
O2 -0.01737 0.00482 -0.00371
O3 -0.00009 0.00218 -0.00006
O4 0.00123 0.00073 -0.00022
O5 0.00042 -0.00922 -0.01470
O6 -0.00229 -0.00220 -0.00041
O7 -0.04831 0.00217 0.00140
O8 0.00098 0.00375 -0.00524
O9 0.22420 0.02033 0.04937
O10 0.00287 -0.01409 0.00392
O11 -0.00057 0.00027 -0.00051
O12 -0.01368 0.01231 0.00569
Na1 0.00016 0.00098 -0.00006
Na2 -0.00147 0.00130 0.00237
S1 -0.00166 -0.00042 0.00062
S2 0.00302 0.00242 -0.00176
Cu1 -0.00079 -0.00305 -0.00262
Cu2 -0.00011 0.00043 0.00086
Cu3 0.00007 -0.00258 -0.00098
Ag1 0.00046 0.00567 -0.00103
Ag2 -0.00208 -0.00008 0.00137
In1 0.00023 -0.00350 0.00100
In2 0.00283 -0.00051 -0.00067
Sn1 0.00208 -0.00386 0.00517
Sn2 -0.00003 -0.00256 0.00166
Sn3 -0.03459 0.03620 -0.01682
Sn4 -0.10138 -0.04637 -0.03313

O9 moved by -0.00046 0.01499 0.00002
Li1 0.00578 0.01112 -0.01141
Li2 -0.00002 -0.00058 -0.00148
Li3 -0.00070 0.00088 0.00036
O1 0.00092 0.00005 -0.00562
O2 -0.00615 -0.00073 -0.00573
O3 -0.00102 0.00094 -0.00153
O4 0.00110 0.00000 0.00008
O5 0.00480 -0.00710 0.00984
O6 -0.00049 -0.00354 -0.00026
O7 -0.00164 -0.00645 0.00147
O8 -0.00156 0.00174 -0.01201
O9 -0.01546 -0.20445 0.05082
O10 0.01553 0.03759 -0.01030
O11 -0.00057 0.00293 -0.00189
O12 -0.01081 0.00954 0.00596
Na1 -0.00057 -0.00091 -0.00149
Na2 -0.00090 0.00217 -0.00264
S1 -0.00343 0.00541 0.00075
S2 0.00304 0.00384 -0.00281
Cu1 -0.00112 -0.00593 -0.00103
Cu2 0.00026 0.00116 0.00123
Cu3 -0.00025 -0.00235 -0.00089
Ag1 0.00116 0.00093 -0.00488
Ag2 -0.00170 -0.00204 0.00042
In1 0.00104 -0.00416 0.00146
In2 -0.00303 -0.01030 0.00667
Sn1 0.00027 0.00761 0.00605
Sn2 0.00081 -0.00149 0.00622
Sn3 -0.04307 0.10380 -0.04146
Sn4 0.05758 0.06033 0.01410

O9 moved by 0.00046 -0.01499 -0.00002
Li1 -0.00652 -0.00924 0.01233
Li2 -0.00083 -0.00031 0.00285
Li3 0.00010 -0.00260 -0.00125
O1 0.00116 -0.00032 0.00510
O2 0.00528 0.00046 0.00859
O3 0.00086 0.00172 0.00290
O4 0.00013 -0.00168 0.00133
O5 -0.00381 -0.00051 -0.01238
O6 -0.00178 -0.00121 0.00075
O7 0.00149 0.01177 0.00202
O8 0.00042 0.00101 0.01212
O9 0.01678 0.19904 -0.04695
O10 -0.01462 -0.03794 0.00812
O11 0.00195 -0.00557 0.00377
O12 0.01152 -0.01071 -0.00801
Na1 -0.00003 0.00128 0.00048
Na2 0.00198 -0.00194 0.00311
S1 0.00075 -0.00780 0.00041
S2 0.00274 0.00141 -0.00144
Cu1 0.00075 0.00465 -0.00115
Cu2 -0.00072 -0.00036 0.00056
Cu3 0.00008 -0.00201 -0.00038
Ag1 -0.00002 0.00769 0.00240
Ag2 -0.00186 0.00207 0.00174
In1 -0.00276 0.00334 -0.00014
In2 0.00411 0.01039 -0.00638
Sn1 0.00263 -0.00663 -0.00587
Sn2 -0.00251 0.00227 -0.00753
Sn3 0.04054 -0.09869 0.03553
Sn4 -0.05802 -0.05962 -0.01261

O9 moved by -0.00005 -0.00529 0.01404
Li1 -0.01642 -0.01445 0.03519
Li2 0.00187 -0.00404 -0.00156
Li3 0.00288 -0.00062 -0.00507
O1 0.00027 -0.00447 0.01056
O2 0.00677 -0.00549 0.00598
O3 0.00183 0.00019 0.00572
O4 -0.00119 -0.00407 0.00617
O5 0.01082 0.01003 0.01512
O6 -0.00034 -0.00324 0.00458
O7 0.00422 0.00117 -0.00239
O8 0.00428 -0.01548 0.03115
O9 -0.03626 0.11522 -0.14893
O10 -0.00906 -0.02198 -0.00624
O11 0.00309 -0.00702 0.00241
O12 0.00088 0.00153 -0.01019
Na1 -0.00050 -0.00035 -0.00194
Na2 -0.00032 -0.00399 0.00183
S1 -0.00118 -0.00162 -0.00060
S2 0.00235 0.00301 -0.00060
Cu1 -0.00013 0.00098 -0.00220
Cu2 -0.00025 -0.00040 0.00084
Cu3 -0.00019 -0.00115 -0.00025
Ag1 0.00073 0.00340 0.00198
Ag2 -0.00190 0.00044 0.00212
In1 -0.00154 0.00479 0.00297
In2 0.00117 0.00577 -0.00359
Sn1 -0.00108 0.00556 -0.01546
Sn2 -0.00525 0.01087 -0.01562
Sn3 0.03303 -0.06303 0.05323
Sn4 0.00120 -0.01159 0.03483

O9 moved by 0.00005 0.00529 -0.01404
Li1 0.01418 0.01482 -0.03211
Li2 -0.00270 0.00307 0.00292
Li3 -0.00352 -0.00111 0.00421
O1 0.00184 0.00414 -0.01103
O2 -0.00754 0.00511 -0.00313
O3 -0.00203 0.00245 -0.00436
O4 0.00246 0.00247 -0.00467
O5 -0.00967 -0.01721 -0.01756
O6 -0.00195 -0.00149 -0.00406
O7 -0.00441 0.00422 0.00593
O8 -0.00555 0.01869 -0.03174
O9 0.04038 -0.11664 0.14923
O10 0.00953 0.02063 0.00449
O11 -0.00180 0.00446 -0.00043
O12 0.00017 -0.00283 0.00797
Na1 -0.00010 0.00071 0.00091
Na2 0.00138 0.00422 -0.00141
S1 -0.00156 -0.00072 0.00178
S2 0.00342 0.00225 -0.00367
Cu1 -0.00023 -0.00224 0.00003
Cu2 -0.00021 0.00123 0.00097
Cu3 0.00001 -0.00316 -0.00101
Ag1 0.00041 0.00522 -0.00439
Ag2 -0.00165 -0.00049 0.00004
In1 -0.00016 -0.00556 -0.00159
In2 -0.00004 -0.00569 0.00371
Sn1 0.00392 -0.00463 0.01552
Sn2 0.00362 -0.01024 0.01425
Sn3 -0.03420 0.06647 -0.05662
Sn4 -0.00421 0.01183 -0.03417

O10 moved by 0.01500 0.00000 0.00000
Li1 -0.00128 0.00114 0.00144
Li2 -0.00006 -0.00020 0.00061
Li3 0.00177 -0.00064 0.00155
O1 0.00041 -0.00080 0.00016
O2 0.00016 -0.00088 0.00233
O3 0.00074 0.00207 0.00157
O4 -0.00016 -0.00211 -0.00061
O5 0.00028 -0.00457 -0.00137
O6 -0.00116 -0.00252 0.00062
O7 0.01365 -0.00685 -0.00158
O8 0.00073 0.00436 0.01070
O9 -0.00353 0.01585 -0.00407
O10 -0.17420 -0.05720 0.00392
O11 0.02726 -0.00664 0.00274
O12 0.03452 0.00059 -0.00054
Na1 -0.00044 0.00004 -0.00017
Na2 -0.00061 -0.00033 0.00004
S1 -0.00131 -0.00002 0.00016
S2 0.00211 0.00296 -0.00147
Cu1 0.00246 -0.00050 -0.00080
Cu2 -0.00009 0.00008 0.00079
Cu3 0.00100 -0.00320 -0.00125
Ag1 0.00152 0.00634 -0.00171
Ag2 -0.00093 -0.00016 0.00065
In1 -0.00210 -0.00047 0.00097
In2 0.02424 0.02925 -0.02938
Sn1 0.00147 0.00164 -0.00006
Sn2 -0.00210 0.00475 -0.00225
Sn3 0.05279 0.02929 0.01559
Sn4 0.02263 -0.01132 0.00143

O10 moved by -0.01500 0.00000 0.00000
Li1 0.00081 0.00074 -0.00100
Li2 -0.00080 -0.00073 0.00072
Li3 -0.00235 -0.00109 -0.00239
O1 0.00169 0.00049 -0.00070
O2 -0.00108 0.00049 0.00054
O3 -0.00092 0.00056 -0.00023
O4 0.00140 0.00046 0.00209
O5 0.00070 -0.00281 -0.00114
O6 -0.00113 -0.00223 -0.00012
O7 -0.01353 0.01210 0.00492
O8 -0.00178 -0.00153 -0.01066
O9 0.00212 -0.01414 0.00452
O10 0.18067 0.06061 -0.00309
O11 -0.02611 0.00425 -0.00129
O12 -0.03354 -0.00198 -0.00108
Na1 -0.00016 0.00031 -0.00086
Na2 0.00177 0.00068 0.00058
S1 -0.00146 -0.00237 0.00103
S2 0.00367 0.00231 -0.00278
Cu1 -0.00284 -0.00087 -0.00141
Cu2 -0.00034 0.00076 0.00102
Cu3 -0.00120 -0.00114 -0.00004
Ag1 -0.00037 0.00212 -0.00086
Ag2 -0.00262 0.00004 0.00149
In1 0.00042 -0.00030 0.00039
In2 -0.02315 -0.02825 0.02844
Sn1 0.00149 -0.00063 0.00016
Sn2 0.00034 -0.00398 0.00104
Sn3 -0.05742 -0.03488 -0.01938
Sn4 -0.02450 0.01099 0.00012

O10 moved by -0.00046 0.01499 0.00002
Li1 -0.00190 -0.00323 0.00428
Li2 -0.00108 0.00091 0.00341
Li3 0.00028 -0.00196 -0.00489
O1 0.00032 0.00292 0.00021
O2 -0.00284 0.01020 -0.00313
O3 0.00183 0.00242 0.00316
O4 -0.00083 -0.00322 -0.00870
O5 -0.00055 -0.00278 -0.01481
O6 -0.00218 -0.00197 -0.00289
O7 -0.01212 0.01146 0.00865
O8 0.00463 -0.00128 0.01650
O9 0.01238 0.03805 -0.00790
O10 -0.05431 -0.19281 0.05357
O11 0.00408 -0.00946 -0.00283
O12 0.00016 -0.00888 -0.00703
Na1 -0.00034 0.00130 0.00119
Na2 0.00047 -0.00480 -0.00235
S1 -0.00045 0.00761 -0.00007
S2 0.00308 0.00258 -0.00184
Cu1 0.00057 0.00302 0.00267
Cu2 -0.00242 -0.00192 -0.00149
Cu3 0.00138 -0.00437 -0.00067
Ag1 0.00225 0.01568 0.00893
Ag2 -0.00329 0.00048 0.00049
In1 -0.00078 -0.00391 -0.00129
In2 0.02554 0.04585 -0.04725
Sn1 0.00180 -0.00315 0.00828
Sn2 -0.00234 0.00973 -0.00095
Sn3 0.03245 0.05061 -0.00109
Sn4 -0.00599 0.04090 -0.00216

O10 moved by 0.00046 -0.01499 -0.00002
Li1 0.00145 0.00510 -0.00388
Li2 0.00026 -0.00185 -0.00203
Li3 -0.00086 0.00020 0.00405
O1 0.00177 -0.00321 -0.00072
O2 0.00194 -0.01054 0.00602
O3 -0.00200 0.00026 -0.00177
O4 0.00206 0.00154 0.01016
O5 0.00155 -0.00460 0.01246
O6 -0.00009 -0.00277 0.00342
O7 0.01241 -0.00604 -0.00536
O8 -0.00583 0.00429 -0.01639
O9 -0.01456 -0.03738 0.00852
O10 0.05234 0.19558 -0.05541
O11 -0.00265 0.00684 0.00475
O12 0.00089 0.00783 0.00477
Na1 -0.00027 -0.00094 -0.00221
Na2 0.00069 0.00513 0.00300
S1 -0.00226 -0.00972 0.00123
S2 0.00271 0.00268 -0.00242
Cu1 -0.00094 -0.00429 -0.00483
Cu2 0.00197 0.00272 0.00329
Cu3 -0.00157 0.00004 -0.00059
Ag1 -0.00102 -0.00698 -0.01087
Ag2 -0.00027 -0.00058 0.00163
In1 -0.00089 0.00317 0.00262
In2 -0.02271 -0.04445 0.04479
Sn1 0.00111 0.00414 -0.00824
Sn2 0.00062 -0.00901 -0.00047
Sn3 -0.03224 -0.05266 -0.00107
Sn4 0.00614 -0.04453 0.00555

O10 moved by -0.00005 -0.00529 0.01404
Li1 0.00061 0.00341 -0.00207
Li2 0.00114 -0.00037 -0.00294
Li3 0.00199 -0.00379 -0.00143
O1 -0.00048 0.00013 0.00531
O2 0.00195 -0.00539 0.00344
O3 0.00093 0.00419 0.00494
O4 0.00081 -0.00167 0.02073
O5 0.00363 -0.01749 0.02064
O6 0.00051 -0.00368 0.00633
O7 0.00118 0.00484 -0.00822
O8 0.00680 0.01352 0.00873
O9 -0.01020 -0.02143 -0.00564
O10 0.02180 0.11842 -0.16714
O11 0.00042 0.00088 0.00645
O12 0.00327 -0.00051 -0.00085
Na1 -0.00043 0.00114 -0.00379
Na2 0.00046 0.00061 0.00207
S1 -0.00286 -0.00939 -0.00117
S2 0.00220 0.00402 -0.00131
Cu1 0.00017 -0.00276 -0.00265
Cu2 -0.00147 -0.00169 -0.00020
Cu3 0.00172 -0.00357 0.00006
Ag1 0.00063 0.01360 0.00985
Ag2 -0.00222 0.00132 0.00273
In1 -0.00090 0.00054 0.00648
In2 -0.03449 -0.05345 0.07081
Sn1 0.00104 0.00596 -0.01654
Sn2 -0.00580 -0.00182 -0.01642
Sn3 0.00133 -0.01902 0.03400
Sn4 0.00603 -0.02656 0.02784

O10 moved by 0.00005 0.00529 -0.01404
Li1 -0.00107 -0.00152 0.00253
Li2 -0.00194 -0.00058 0.00431
Li3 -0.00259 0.00210 0.00057
O1 0.00254 -0.00051 -0.00587
O2 -0.00284 0.00501 -0.00064
O3 -0.00109 -0.00157 -0.00358
O4 0.00036 0.00001 -0.01963
O5 -0.00256 0.00976 -0.02262
O6 -0.00276 -0.00108 -0.00581
O7 -0.00125 0.00071 0.01166
O8 -0.00807 -0.01083 -0.00853
O9 0.00840 0.02310 0.00581
O10 -0.02758 -0.12283 0.16861
O11 0.00097 -0.00350 -0.00454
O12 -0.00214 -0.00066 -0.00145
Na1 -0.00018 -0.00082 0.00276
Na2 0.00070 -0.00030 -0.00146
S1 0.00015 0.00721 0.00237
S2 0.00357 0.00126 -0.00296
Cu1 -0.00053 0.00148 0.00045
Cu2 0.00101 0.00251 0.00201
Cu3 -0.00189 -0.00075 -0.00132
Ag1 0.00055 -0.00449 -0.01159
Ag2 -0.00131 -0.00143 -0.00060
In1 -0.00081 -0.00132 -0.00513
In2 0.03965 0.05870 -0.07589
Sn1 0.00178 -0.00479 0.01672
Sn2 0.00417 0.00269 0.01511
Sn3 0.00119 0.01799 -0.03560
Sn4 -0.00663 0.02442 -0.02567

O11 moved by 0.01500 0.00000 0.00000
Li1 0.00005 0.00103 0.00035
Li2 -0.00058 -0.00057 0.00063
Li3 -0.00526 -0.00286 -0.00129
O1 0.00225 0.00043 -0.00250
O2 -0.00007 -0.00081 0.00069
O3 -0.00198 0.00393 0.00352
O4 0.02573 0.00325 0.00083
O5 0.00018 -0.00327 -0.00124
O6 -0.00316 -0.00138 0.00175
O7 -0.00304 0.00935 -0.00097
O8 0.01677 -0.02789 -0.00928
O9 0.00039 -0.00032 0.00236
O10 0.02684 0.00335 0.00064
O11 -0.21731 0.10117 0.02524
O12 -0.00069 0.00001 -0.00047
Na1 -0.00033 0.00002 -0.00127
Na2 0.00138 0.00267 -0.00062
S1 0.00402 -0.00446 -0.00136
S2 0.00256 0.00235 -0.00326
Cu1 -0.00035 -0.00126 -0.00118
Cu2 0.00015 0.00029 0.00138
Cu3 -0.00020 -0.00160 -0.00019
Ag1 0.00050 0.00398 -0.00137
Ag2 -0.00261 -0.00138 0.00110
In1 -0.00038 0.00011 0.00283
In2 0.10713 -0.04431 -0.01198
Sn1 0.00039 0.00086 0.00013
Sn2 0.02282 -0.01708 -0.01042
Sn3 0.02723 -0.02700 0.00437
Sn4 -0.00262 0.00138 0.00158

O11 moved by -0.01500 0.00000 0.00000
Li1 -0.00049 0.00084 0.00007
Li2 -0.00022 -0.00036 0.00073
Li3 0.00465 0.00118 0.00045
O1 -0.00019 -0.00076 0.00198
O2 -0.00081 0.00044 0.00218
O3 0.00189 -0.00126 -0.00211
O4 -0.02453 -0.00489 0.00007
O5 0.00087 -0.00417 -0.00123
O6 0.00098 -0.00341 -0.00112
O7 0.00322 -0.00382 0.00433
O8 -0.01799 0.03029 0.00924
O9 -0.00207 0.00212 -0.00195
O10 -0.02653 -0.00502 -0.00211
O11 0.22961 -0.10666 -0.02430
O12 0.00172 -0.00119 -0.00181
Na1 -0.00029 0.00032 0.00027
Na2 -0.00021 -0.00235 0.00125
S1 -0.00686 0.00226 0.00261
S2 0.00321 0.00291 -0.00101
Cu1 -0.00001 -0.00001 -0.00100
Cu2 -0.00060 0.00051 0.00041
Cu3 0.00002 -0.00273 -0.00108
Ag1 0.00065 0.00461 -0.00109
Ag2 -0.00092 0.00129 0.00102
In1 -0.00133 -0.00091 -0.00150
In2 -0.11713 0.04892 0.01344
Sn1 0.00238 0.00023 0.00006
Sn2 -0.02437 0.01755 0.00818
Sn3 -0.02514 0.02467 -0.00537
Sn4 0.00030 -0.00059 -0.00060

O11 moved by -0.00046 0.01499 0.00002
Li1 -0.00026 -0.00064 0.00090
Li2 -0.00021 -0.00069 0.00250
Li3 0.00071 -0.00294 -0.00316
O1 0.00059 -0.00041 0.00286
O2 -0.00141 0.00282 -0.00081
O3 0.00307 0.00195 0.01051
O4 -0.00304 -0.00791 -0.00478
O5 0.00032 -0.00378 -0.00413
O6 -0.00245 -0.00574 -0.01074
O7 0.00933 0.02031 -0.01044
O8 -0.02554 0.02343 0.01300
O9 -0.00243 0.00517 -0.00440
O10 -0.00607 -0.00910 -0.00186
O11 0.11011 -0.16842 0.02164
O12 0.00128 -0.00361 -0.00934
Na1 0.00023 -0.00048 0.00127
Na2 0.00081 -0.00546 0.00025
S1 -0.00575 0.00585 0.00462
S2 0.00310 0.00316 -0.00071
Cu1 -0.00012 0.00182 0.00048
Cu2 -0.00077 -0.00220 -0.00062
Cu3 0.00010 -0.00330 -0.00206
Ag1 0.00052 0.00534 -0.00009
Ag2 -0.00227 -0.00087 -0.00135
In1 -0.00112 -0.00184 -0.00263
In2 -0.03902 0.02461 -0.00015
Sn1 0.00226 0.00712 0.00252
Sn2 -0.01378 0.03991 0.01403
Sn3 -0.02261 0.07393 -0.03020
Sn4 -0.00580 0.00194 0.01292

O11 moved by 0.00046 -0.01499 -0.00002
Li1 -0.00019 0.00251 -0.00049
Li2 -0.00061 -0.00022 -0.00115
Li3 -0.00130 0.00119 0.00234
O1 0.00148 0.00013 -0.00335
O2 0.00053 -0.00320 0.00373
O3 -0.00324 0.00077 -0.00918
O4 0.00418 0.00622 0.00629
O5 0.00071 -0.00367 0.00170
O6 0.00022 0.00092 0.01134
O7 -0.00957 -0.01528 0.01408
O8 0.02505 -0.02109 -0.01327
O9 0.00072 -0.00332 0.00484
O10 0.00645 0.00781 -0.00015
O11 -0.11144 0.17171 -0.02328
O12 -0.00031 0.00247 0.00719
Na1 -0.00083 0.00085 -0.00227
Na2 0.00035 0.00580 0.00038
S1 0.00295 -0.00806 -0.00338
S2 0.00268 0.00210 -0.00356
Cu1 -0.00025 -0.00311 -0.00265
Cu2 0.00031 0.00299 0.00241
Cu3 -0.00028 -0.00105 0.00078
Ag1 0.00063 0.00328 -0.00232
Ag2 -0.00131 0.00075 0.00343
In1 -0.00059 0.00107 0.00397
In2 0.03930 -0.02492 0.00055
Sn1 0.00060 -0.00616 -0.00253
Sn2 0.01250 -0.03918 -0.01604
Sn3 0.02743 -0.07998 0.03266
Sn4 0.00361 -0.00136 -0.01204

O11 moved by -0.00005 -0.00529 0.01404
Li1 -0.00012 0.00121 -0.00304
Li2 0.00016 0.00234 -0.00483
Li3 0.00024 -0.00250 0.00358
O1 -0.00131 0.00371 0.00573
O2 -0.00073 -0.00081 0.00903
O3 0.00341 0.01313 0.00698
O4 -0.00257 0.00032 0.00539
O5 0.00096 -0.00732 0.00755
O6 0.00523 -0.00703 0.02995
O7 -0.00677 -0.01305 0.00283
O8 -0.00013 0.00736 -0.01714
O9 0.00106 -0.00317 0.00223
O10 0.00401 -0.00122 0.00346
O11 -0.01489 0.08321 -0.16738
O12 -0.00308 -0.00625 0.02007
Na1 -0.00147 0.00356 -0.00151
Na2 -0.00032 0.00186 0.00173
S1 -0.00010 -0.00395 -0.00297
S2 0.00245 0.00223 -0.00020
Cu1 -0.00029 -0.00456 -0.00217
Cu2 -0.00025 -0.00288 -0.00081
Cu3 0.00041 -0.00406 -0.00158
Ag1 0.00086 0.00319 -0.00432
Ag2 -0.00224 -0.00058 0.00165
In1 0.00028 0.00005 0.00129
In2 0.00366 -0.00748 0.02282
Sn1 -0.00677 -0.00444 -0.01637
Sn2 -0.00730 -0.00466 0.04978
Sn3 0.01966 -0.05751 0.06058
Sn4 0.00572 0.00930 -0.01230

O11 moved by 0.00005 0.00529 -0.01404
Li1 -0.00034 0.00069 0.00347
Li2 -0.00102 -0.00329 0.00618
Li3 -0.00082 0.00074 -0.00443
O1 0.00339 -0.00402 -0.00621
O2 -0.00017 0.00036 -0.00619
O3 -0.00366 -0.01062 -0.00562
O4 0.00395 -0.00197 -0.00385
O5 0.00001 -0.00010 -0.01001
O6 -0.00763 0.00247 -0.03013
O7 0.00663 0.01826 0.00046
O8 -0.00118 -0.00434 0.01728
O9 -0.00275 0.00500 -0.00185
O10 -0.00343 -0.00006 -0.00548
O11 0.01051 -0.07762 0.17026
O12 0.00396 0.00490 -0.02175
Na1 0.00088 -0.00323 0.00046
Na2 0.00147 -0.00152 -0.00110
S1 -0.00257 0.00153 0.00413
S2 0.00333 0.00306 -0.00406
Cu1 -0.00008 0.00320 -0.00004
Cu2 -0.00020 0.00370 0.00263
Cu3 -0.00059 -0.00027 0.00032
Ag1 0.00029 0.00539 0.00188
Ag2 -0.00132 0.00047 0.00051
In1 -0.00196 -0.00081 0.00013
In2 -0.00153 0.00705 -0.02267
Sn1 0.00978 0.00557 0.01647
Sn2 0.00745 0.00342 -0.05517
Sn3 -0.01480 0.05055 -0.05895
Sn4 -0.00781 -0.00853 0.01333

O12 moved by 0.01500 0.00000 0.00000
Li1 0.00043 0.00316 -0.00166
Li2 0.00504 0.00010 -0.00053
Li3 -0.00160 -0.00083 -0.00102
O1 0.00217 0.00166 -0.00021
O2 -0.00154 0.00598 0.00100
O3 -0.00034 0.00079 0.00029
O4 0.00057 -0.00047 -0.00123
O5 0.02147 0.00052 -0.01128
O6 -0.00241 -0.00248 -0.00080
O7 -0.00548 0.00963 0.01415
O8 -0.00029 0.00162 -0.00142
O9 0.01335 -0.00993 -0.00343
O10 0.03417 0.00011 0.00202
O11 -0.00056 -0.00052 -0.00249
O12 -0.14460 -0.02120 0.03344
Na1 -0.00002 0.00096 0.00048
Na2 0.00171 -0.00017 0.00085
S1 -0.00130 -0.00163 0.00047
S2 0.00349 0.00364 0.00072
Cu1 0.00461 -0.00126 -0.00407
Cu2 0.00042 -0.00049 -0.00094
Cu3 -0.00054 -0.00175 0.00063
Ag1 0.00128 0.00441 -0.00188
Ag2 -0.00183 0.00175 0.00096
In1 0.00054 -0.00291 -0.00048
In2 0.00183 0.00113 0.00020
Sn1 0.00292 -0.00353 0.00389
Sn2 -0.00120 0.00059 0.00151
Sn3 0.03544 -0.01023 -0.03474
Sn4 0.03207 0.02133 0.00558

O12 moved by -0.01500 0.00000 0.00000
Li1 -0.00085 -0.00129 0.00209
Li2 -0.00569 -0.00110 0.00220
Li3 0.00098 -0.00088 0.00015
O1 -0.00010 -0.00201 -0.00032
O2 0.00074 -0.00646 0.00185
O3 0.00017 0.00185 0.00107
O4 0.00066 -0.00121 0.00272
O5 -0.02068 -0.00822 0.00928
O6 0.00016 -0.00227 0.00133
O7 0.00570 -0.00414 -0.01071
O8 -0.00093 0.00128 0.00158
O9 -0.01495 0.01152 0.00379
O10 -0.03389 -0.00126 -0.00451
O11 0.00185 -0.00203 0.00445
O12 0.14960 0.02491 -0.03229
Na1 -0.00059 -0.00062 -0.00153
Na2 -0.00054 0.00050 -0.00022
S1 -0.00144 -0.00070 0.00073
S2 0.00225 0.00159 -0.00503
Cu1 -0.00493 -0.00030 0.00179
Cu2 -0.00089 0.00130 0.00274
Cu3 0.00038 -0.00258 -0.00191
Ag1 -0.00013 0.00411 -0.00059
Ag2 -0.00173 -0.00185 0.00119
In1 -0.00227 0.00213 0.00183
In2 -0.00080 -0.00113 0.00004
Sn1 -0.00010 0.00468 -0.00383
Sn2 -0.00045 0.00014 -0.00286
Sn3 -0.03287 0.00831 0.03077
Sn4 -0.03888 -0.02430 -0.00578

O12 moved by -0.00046 0.01499 0.00002
Li1 0.00178 -0.00882 0.00199
Li2 -0.00120 0.00892 0.00177
Li3 -0.00210 -0.00056 -0.00473
O1 0.00157 0.00501 0.00085
O2 0.00269 0.02593 -0.00360
O3 0.00030 0.00509 0.00328
O4 0.00051 -0.00120 -0.00076
O5 0.00397 -0.00719 -0.00875
O6 -0.00190 -0.00085 -0.00525
O7 0.00596 0.01150 0.02884
O8 -0.00128 -0.00026 0.00479
O9 -0.01394 0.01094 0.00621
O10 0.00042 -0.00906 -0.00412
O11 0.00131 -0.00433 -0.00600
O12 -0.01695 -0.15060 -0.07060
Na1 -0.00008 0.00216 0.00019
Na2 0.00152 -0.00337 -0.00192
S1 -0.00184 -0.00189 -0.00210
S2 0.00331 0.00657 0.00575
Cu1 0.00044 0.04217 0.01238
Cu2 0.00207 -0.00033 -0.00082
Cu3 -0.00062 -0.00514 -0.00227
Ag1 0.00050 0.00793 -0.00061
Ag2 -0.00175 0.00350 0.00241
In1 0.00203 -0.00700 0.00126
In2 0.00257 0.00207 0.00283
Sn1 -0.00078 -0.00444 0.00743
Sn2 -0.00142 0.00076 -0.00026
Sn3 -0.00350 0.03441 0.01796
Sn4 0.01620 0.03808 0.01388

O12 moved by 0.00046 -0.01499 -0.00002
Li1 -0.00231 0.01074 -0.00160
Li2 0.00035 -0.00982 -0.00036
Li3 0.00150 -0.00118 0.00386
O1 0.00052 -0.00528 -0.00134
O2 -0.00374 -0.02663 0.00661
O3 -0.00047 -0.00240 -0.00187
O4 0.00073 -0.00046 0.00224
O5 -0.00299 -0.00013 0.00631
O6 -0.00037 -0.00386 0.00579
O7 -0.00603 -0.00603 -0.02590
O8 0.00009 0.00318 -0.00460
O9 0.01256 -0.00918 -0.00589
O10 -0.00005 0.00762 0.00217
O11 0.00002 0.00177 0.00791
O12 0.01987 0.14554 0.06715
Na1 -0.00052 -0.00180 -0.00121
Na2 -0.00036 0.00370 0.00255
S1 -0.00090 -0.00052 0.00327
S2 0.00246 -0.00127 -0.00988
Cu1 -0.00041 -0.03870 -0.01234
Cu2 -0.00253 0.00115 0.00266
Cu3 0.00045 0.00082 0.00100
Ag1 0.00066 0.00071 -0.00178
Ag2 -0.00180 -0.00353 -0.00026
In1 -0.00375 0.00637 0.00014
In2 -0.00146 -0.00194 -0.00269
Sn1 0.00372 0.00537 -0.00740
Sn2 -0.00028 -0.00007 -0.00113
Sn3 0.00550 -0.03552 -0.01993
Sn4 -0.02068 -0.03867 -0.01346

O12 moved by -0.00005 -0.00529 0.01404
Li1 -0.00217 0.00654 0.00271
Li2 0.00023 -0.00488 0.00666
Li3 -0.00125 -0.00102 -0.00397
O1 0.00079 -0.00220 0.00134
O2 -0.00286 -0.01168 -0.00234
O3 0.00000 0.00092 0.00400
O4 0.00006 -0.00171 0.00644
O5 -0.00865 -0.00910 0.00400
O6 -0.00057 -0.00842 0.01188
O7 0.00811 0.02017 0.01200
O8 -0.00237 0.00279 0.00570
O9 -0.00267 0.00385 -0.00855
O10 -0.00006 -0.00330 -0.00165
O11 0.00107 -0.00787 0.02120
O12 0.03768 -0.01003 -0.15587
Na1 0.00012 -0.00044 -0.00298
Na2 0.00146 -0.00166 -0.00131
S1 -0.00126 -0.00070 -0.00007
S2 0.00425 0.00682 0.00429
Cu1 -0.00249 -0.00151 0.00069
Cu2 0.00049 0.00030 0.00225
Cu3 -0.00044 -0.00227 -0.00010
Ag1 0.00138 0.00320 0.00145
Ag2 -0.00206 -0.00179 0.00189
In1 -0.00183 -0.00080 0.00355
In2 -0.00450 0.00763 -0.00509
Sn1 0.00327 0.00896 -0.00798
Sn2 -0.00013 0.00174 -0.01495
Sn3 -0.02805 0.00824 0.07886
Sn4 0.00222 -0.00181 0.03596

O12 moved by 0.00005 0.00529 -0.01404
Li1 0.00171 -0.00464 -0.00225
Li2 -0.00041 0.00370 -0.00404
Li3 0.00064 -0.00070 0.00311
O1 0.00131 0.00187 -0.00190
O2 0.00195 0.01121 0.00514
O3 -0.00019 0.00167 -0.00266
O4 0.00119 0.00005 -0.00498
O5 0.00953 0.00161 -0.00653
O6 -0.00171 0.00358 -0.01126
O7 -0.00826 -0.01500 -0.00856
O8 0.00117 0.00009 -0.00549
O9 0.00098 -0.00206 0.00904
O10 0.00056 0.00187 -0.00023
O11 0.00025 0.00549 -0.01980
O12 -0.04115 0.01166 0.15777
Na1 -0.00071 0.00077 0.00193
Na2 -0.00029 0.00200 0.00193
S1 -0.00148 -0.00164 0.00128
S2 0.00155 -0.00150 -0.00857
Cu1 0.00221 -0.00033 -0.00306
Cu2 -0.00096 0.00053 -0.00043
Cu3 0.00027 -0.00205 -0.00115
Ag1 -0.00023 0.00537 -0.00388
Ag2 -0.00150 0.00169 0.00025
In1 0.00012 0.00001 -0.00220
In2 0.00574 -0.00763 0.00528
Sn1 -0.00031 -0.00786 0.00814
Sn2 -0.00163 -0.00089 0.01371
Sn3 0.03349 -0.01167 -0.08572
Sn4 -0.00405 0.00277 -0.03486

Na1 moved by 0.01500 0.00000 0.00000
Li1 0.00001 0.00089 -0.00006
Li2 0.00700 -0.00021 0.00124
Li3 -0.00050 -0.00086 -0.00034
O1 -0.00020 -0.00052 -0.00010
O2 0.00030 -0.00045 0.00229
O3 0.00080 0.00306 0.00029
O4 0.00325 -0.00218 0.00054
O5 0.00476 -0.00354 -0.00128
O6 -0.00022 0.00027 0.00017
O7 0.00015 0.00287 0.00171
O8 -0.00105 0.00100 0.00015
O9 -0.00130 0.00061 -0.00011
O10 0.00004 -0.00073 -0.00114
O11 0.00064 -0.00073 -0.00012
O12 0.00078 -0.00036 -0.00056
Na1 -0.01441 -0.00647 -0.00273
Na2 0.00170 0.00076 0.00080
S1 -0.00017 -0.00124 -0.00021
S2 0.00766 0.00700 -0.00236
Cu1 -0.00009 -0.00019 -0.00184
Cu2 -0.00011 0.00173 0.00016
Cu3 -0.00014 -0.00175 -0.00117
Ag1 0.00026 0.00267 0.00215
Ag2 -0.00171 -0.00032 0.00129
In1 -0.00128 -0.00061 -0.00017
In2 -0.00315 -0.00042 -0.00011
Sn1 -0.00643 0.00096 -0.00006
Sn2 0.00373 -0.00071 0.00097
Sn3 0.00179 -0.00113 -0.00076
Sn4 -0.00232 0.00058 0.00136

Na1 moved by -0.01500 0.00000 0.00000
Li1 -0.00046 0.00099 0.00048
Li2 -0.00783 -0.00080 -0.00002
Li3 -0.00009 -0.00087 -0.00050
O1 0.00228 0.00019 -0.00044
O2 -0.00117 0.00005 0.00058
O3 -0.00097 -0.00040 0.00108
O4 -0.00208 0.00039 0.00097
O5 -0.00375 -0.00395 -0.00125
O6 -0.00177 -0.00524 0.00031
O7 -0.00013 0.00259 0.00171
O8 -0.00014 0.00189 -0.00001
O9 -0.00037 0.00118 0.00053
O10 0.00032 -0.00065 -0.00085
O11 0.00067 -0.00179 0.00199
O12 0.00021 -0.00082 -0.00162
Na1 0.01325 0.00677 0.00200
Na2 -0.00054 -0.00039 -0.00015
S1 -0.00255 -0.00113 0.00139
S2 -0.00155 -0.00140 -0.00199
Cu1 -0.00028 -0.00110 -0.00037
Cu2 -0.00037 -0.00092 0.00164
Cu3 -0.00002 -0.00259 -0.00011
Ag1 0.00093 0.00593 -0.00456
Ag2 -0.00184 0.00024 0.00086
In1 -0.00042 -0.00017 0.00154
In2 0.00425 0.00052 0.00023
Sn1 0.00930 0.00025 0.00020
Sn2 -0.00539 0.00140 -0.00229
Sn3 0.00022 -0.00031 -0.00098
Sn4 0.00010 0.00011 -0.00037

Na1 moved by -0.00046 0.01499 0.00002
Li1 -0.00013 0.00234 0.00134
Li2 -0.00048 -0.00339 0.00292
Li3 -0.00049 0.00155 0.00005
O1 0.00138 -0.00488 -0.00318
O2 0.00012 -0.00424 -0.00095
O3 -0.00010 -0.00453 -0.00011
O4 -0.00011 -0.00106 0.00263
O5 0.00105 0.00085 -0.00391
O6 -0.00001 -0.00441 -0.00058
O7 -0.00025 0.00185 0.00153
O8 -0.00074 -0.00139 0.00081
O9 -0.00162 -0.00021 -0.00077
O10 0.00006 0.00043 0.00047
O11 0.00050 -0.00195 0.00434
O12 0.00127 0.00140 -0.00101
Na1 -0.00655 -0.04452 -0.00085
Na2 0.00108 0.00161 0.00185
S1 -0.00159 0.00072 0.00383
S2 0.00608 0.00580 -0.00049
Cu1 -0.00047 -0.00138 -0.00291
Cu2 0.00138 0.00772 0.00034
Cu3 0.00021 -0.00021 -0.00001
Ag1 0.00005 0.00232 -0.00689
Ag2 -0.00180 -0.00032 0.00062
In1 -0.00091 0.00285 0.00015
In2 0.00031 0.00075 -0.01357
Sn1 0.00210 0.03052 0.01451
Sn2 0.00094 0.01018 -0.00217
Sn3 0.00106 0.00049 -0.00229
Sn4 -0.00253 0.00111 0.00431

Na1 moved by 0.00046 -0.01499 -0.00002
Li1 -0.00032 -0.00046 -0.00092
Li2 -0.00035 0.00248 -0.00155
Li3 -0.00011 -0.00326 -0.00089
O1 0.00071 0.00458 0.00265
O2 -0.00100 0.00384 0.00383
O3 -0.00009 0.00719 0.00148
O4 0.00111 -0.00116 -0.00101
O5 -0.00007 -0.00842 0.00127
O6 -0.00202 -0.00069 0.00106
O7 0.00026 0.00361 0.00188
O8 -0.00045 0.00430 -0.00067
O9 -0.00004 0.00201 0.00120
O10 0.00031 -0.00180 -0.00246
O11 0.00081 -0.00057 -0.00247
O12 -0.00028 -0.00259 -0.00119
Na1 0.00582 0.04629 0.00027
Na2 0.00009 -0.00128 -0.00122
S1 -0.00114 -0.00311 -0.00265
S2 -0.00021 -0.00045 -0.00381
Cu1 0.00011 0.00009 0.00073
Cu2 -0.00174 -0.00668 0.00137
Cu3 -0.00038 -0.00414 -0.00125
Ag1 0.00109 0.00626 0.00443
Ag2 -0.00175 0.00024 0.00153
In1 -0.00079 -0.00364 0.00119
In2 0.00079 -0.00069 0.01388
Sn1 0.00079 -0.03011 -0.01474
Sn2 -0.00262 -0.00949 0.00086
Sn3 0.00095 -0.00194 0.00056
Sn4 0.00031 -0.00042 -0.00332

Na1 moved by -0.00005 -0.00529 0.01404
Li1 -0.00010 0.00116 0.00009
Li2 -0.00040 0.00158 0.00094
Li3 -0.00012 -0.00110 -0.00067
O1 0.00076 0.00104 0.00201
O2 0.00028 -0.00100 0.00100
O3 -0.00076 0.00337 0.00158
O4 0.00146 0.00052 0.00482
O5 0.00177 -0.00488 0.00320
O6 -0.00054 -0.00313 0.00564
O7 -0.00006 0.00240 0.00061
O8 -0.00051 0.00300 -0.00033
O9 -0.00097 0.00036 -0.00122
O10 0.00056 0.00054 -0.00419
O11 -0.00002 0.00062 -0.00061
O12 0.00116 -0.00060 -0.00332
Na1 0.00007 0.01582 -0.03837
Na2 0.00083 0.00136 0.00062
S1 -0.00220 0.00067 0.00250
S2 -0.00014 0.00164 -0.00196
Cu1 -0.00006 -0.00166 -0.00008
Cu2 -0.00053 -0.00360 0.00225
Cu3 -0.00040 -0.00253 -0.00059
Ag1 0.00406 -0.00045 0.00993
Ag2 -0.00246 -0.00063 0.00296
In1 -0.00002 -0.00173 0.00454
In2 0.00028 -0.01034 0.01366
Sn1 0.00130 0.00162 -0.01002
Sn2 -0.00322 -0.00423 -0.00290
Sn3 0.00100 -0.00176 0.00244
Sn4 -0.00121 0.00196 0.00548

Na1 moved by 0.00005 0.00529 -0.01404
Li1 -0.00035 0.00073 0.00034
Li2 -0.00042 -0.00254 0.00046
Li3 -0.00048 -0.00063 -0.00018
O1 0.00134 -0.00135 -0.00255
O2 -0.00116 0.00058 0.00185
O3 0.00058 -0.00073 -0.00021
O4 -0.00034 -0.00244 -0.00322
O5 -0.00086 -0.00280 -0.00604
O6 -0.00172 -0.00166 -0.00511
O7 0.00008 0.00306 0.00281
O8 -0.00069 -0.00008 0.00049
O9 -0.00070 0.00143 0.00163
O10 -0.00019 -0.00189 0.00219
O11 0.00131 -0.00312 0.00251
O12 -0.00017 -0.00057 0.00114
Na1 -0.00027 -0.01528 0.03723
Na2 0.00033 -0.00101 -0.00001
S1 -0.00061 -0.00295 -0.00080
S2 0.00595 0.00366 -0.00231
Cu1 -0.00029 0.00040 -0.00212
Cu2 0.00011 0.00451 -0.00045
Cu3 0.00022 -0.00181 -0.00067
Ag1 -0.00308 0.00925 -0.01277
Ag2 -0.00110 0.00056 -0.00081
In1 -0.00167 0.00096 -0.00317
In2 0.00081 0.01014 -0.01323
Sn1 0.00162 -0.00039 0.01016
Sn2 0.00153 0.00497 0.00154
Sn3 0.00101 0.00030 -0.00419
Sn4 -0.00102 -0.00131 -0.00448

Na2 moved by 0.01500 0.00000 0.00000
Li1 -0.00093 0.00077 0.00025
Li2 -0.00045 -0.00033 0.00068
Li3 0.00722 -0.00014 -0.00054
O1 0.00079 -0.00006 0.00028
O2 -0.00085 -0.00062 0.00236
O3 0.00005 0.00225 0.00020
O4 0.00018 -0.00122 0.00104
O5 0.00021 -0.00405 -0.00169
O6 -0.00102 -0.00217 0.00035
O7 0.00219 0.00340 0.00317
O8 0.00460 0.00214 -0.00032
O9 0.00122 -0.00045 -0.00116
O10 -0.00100 -0.00081 -0.00118
O11 0.00144 -0.00100 0.00009
O12 0.00162 0.00037 0.00020
Na1 0.00082 0.00069 -0.00006
Na2 -0.01559 0.00101 0.00063
S1 0.00146 -0.00293 0.00176
S2 0.00374 0.00242 -0.00277
Cu1 -0.00022 -0.00070 -0.00141
Cu2 -0.00026 0.00057 0.00130
Cu3 -0.00002 -0.00239 -0.00080
Ag1 0.00053 0.00438 -0.00097
Ag2 -0.00186 -0.00187 0.00185
In1 -0.00028 0.00079 0.00032
In2 0.00023 -0.00060 0.00009
Sn1 0.00231 -0.00002 -0.00041
Sn2 -0.00261 0.00101 -0.00183
Sn3 -0.00784 -0.00078 -0.00004
Sn4 0.00412 0.00032 -0.00134

Na2 moved by -0.01500 0.00000 0.00000
Li1 0.00048 0.00110 0.00016
Li2 -0.00038 -0.00060 0.00068
Li3 -0.00781 -0.00143 -0.00035
O1 0.00131 -0.00024 -0.00081
O2 -0.00003 0.00021 0.00050
O3 -0.00024 0.00040 0.00118
O4 0.00107 -0.00042 0.00045
O5 0.00082 -0.00338 -0.00076
O6 -0.00125 -0.00259 0.00018
O7 -0.00256 0.00235 0.00042
O8 -0.00576 0.00090 0.00044
O9 -0.00280 0.00231 0.00168
O10 0.00138 -0.00052 -0.00081
O11 -0.00015 -0.00152 0.00180
O12 -0.00064 -0.00157 -0.00240
Na1 -0.00142 -0.00036 -0.00100
Na2 0.01692 -0.00096 -0.00024
S1 -0.00409 0.00039 -0.00054
S2 0.00203 0.00287 -0.00144
Cu1 -0.00015 -0.00059 -0.00077
Cu2 -0.00019 0.00023 0.00052
Cu3 -0.00016 -0.00196 -0.00047
Ag1 0.00061 0.00423 -0.00145
Ag2 -0.00172 0.00180 0.00030
In1 -0.00140 -0.00158 0.00109
In2 0.00089 0.00061 0.00008
Sn1 0.00058 0.00105 0.00050
Sn2 0.00094 -0.00031 0.00054
Sn3 0.00986 -0.00085 -0.00180
Sn4 -0.00635 0.00040 0.00234

Na2 moved by -0.00046 0.01499 0.00002
Li1 -0.00046 -0.00052 0.00106
Li2 -0.00039 0.00041 0.00143
Li3 -0.00009 0.00045 -0.00297
O1 0.00081 0.00084 0.00173
O2 -0.00098 0.00293 0.00015
O3 0.00150 0.00130 0.00443
O4 -0.00052 -0.00413 0.00058
O5 0.00031 -0.00522 -0.00287
O6 -0.00142 -0.00370 -0.00006
O7 -0.00052 0.00465 -0.00146
O8 0.00216 0.00571 0.00001
O9 -0.00202 0.00300 -0.00333
O10 -0.00029 -0.00566 -0.00238
O11 0.00314 -0.00682 0.00069
O12 0.00013 -0.00417 -0.00443
Na1 0.00023 0.00163 0.00128
Na2 0.00195 -0.04755 -0.00863
S1 -0.00284 -0.00168 0.00318
S2 0.00298 0.00375 0.00127
Cu1 0.00019 0.00149 -0.00067
Cu2 -0.00075 -0.00150 -0.00063
Cu3 0.00002 -0.00374 -0.00184
Ag1 0.00022 0.00577 0.00002
Ag2 -0.00288 0.00340 -0.00360
In1 -0.00113 -0.00280 -0.00220
In2 0.00048 0.00778 0.00092
Sn1 0.00141 0.00168 -0.00040
Sn2 -0.00225 0.00888 -0.00625
Sn3 0.00155 0.03048 0.01673
Sn4 -0.00072 0.00332 0.00827

Na2 moved by 0.00046 -0.01499 -0.00002
Li1 0.00001 0.00239 -0.00066
Li2 -0.00043 -0.00134 -0.00008
Li3 -0.00052 -0.00221 0.00212
O1 0.00127 -0.00115 -0.00225
O2 0.00009 -0.00333 0.00273
O3 -0.00166 0.00135 -0.00304
O4 0.00176 0.00248 0.00089
O5 0.00072 -0.00222 0.00042
O6 -0.00084 -0.00105 0.00060
O7 0.00028 0.00111 0.00503
O8 -0.00301 -0.00175 -0.00014
O9 0.00041 -0.00112 0.00383
O10 0.00064 0.00429 0.00039
O11 -0.00182 0.00430 0.00119
O12 0.00086 0.00298 0.00223
Na1 -0.00084 -0.00127 -0.00233
Na2 -0.00103 0.04594 0.00877
S1 0.00018 -0.00078 -0.00198
S2 0.00280 0.00156 -0.00552
Cu1 -0.00056 -0.00279 -0.00150
Cu2 0.00030 0.00230 0.00243
Cu3 -0.00019 -0.00060 0.00058
Ag1 0.00092 0.00284 -0.00243
Ag2 -0.00064 -0.00356 0.00586
In1 -0.00056 0.00202 0.00357
In2 0.00061 -0.00772 -0.00071
Sn1 0.00149 -0.00064 0.00048
Sn2 0.00059 -0.00810 0.00491
Sn3 0.00047 -0.03131 -0.01805
Sn4 -0.00150 -0.00263 -0.00731

Na2 moved by -0.00005 -0.00529 0.01404
Li1 -0.00017 0.00076 0.00322
Li2 -0.00060 0.00038 0.00147
Li3 -0.00057 -0.00338 -0.00163
O1 0.00140 0.00040 -0.00177
O2 -0.00020 0.00070 -0.00052
O3 -0.00133 0.00278 -0.00145
O4 0.00122 0.00067 0.00122
O5 0.00061 -0.00424 -0.00324
O6 -0.00123 -0.00225 -0.00011
O7 -0.00083 0.00067 0.00701
O8 -0.00236 -0.00030 0.00577
O9 -0.00234 -0.00250 0.00221
O10 0.00011 -0.00144 0.00033
O11 -0.00111 0.00061 0.00242
O12 0.00111 -0.00141 -0.00233
Na1 -0.00006 0.00111 -0.00029
Na2 0.00053 0.00853 -0.02390
S1 -0.00109 -0.00099 -0.00022
S2 0.00301 0.00602 0.00470
Cu1 -0.00017 -0.00172 0.00102
Cu2 0.00139 0.00067 0.00206
Cu3 -0.00071 -0.00252 0.00079
Ag1 0.00021 0.00434 -0.00054
Ag2 -0.00036 -0.00426 0.00525
In1 -0.00073 -0.00213 0.00315
In2 0.00072 -0.00230 -0.00134
Sn1 0.00190 -0.00101 0.00265
Sn2 -0.00068 -0.00531 0.00131
Sn3 0.00108 0.00484 -0.00972
Sn4 0.00104 0.00326 0.00250

Na2 moved by 0.00005 0.00529 -0.01404
Li1 -0.00027 0.00113 -0.00275
Li2 -0.00023 -0.00132 -0.00012
Li3 -0.00004 0.00164 0.00083
O1 0.00069 -0.00072 0.00123
O2 -0.00067 -0.00111 0.00339
O3 0.00117 -0.00016 0.00282
O4 0.00003 -0.00233 0.00023
O5 0.00042 -0.00319 0.00080
O6 -0.00104 -0.00251 0.00063
O7 0.00085 0.00480 -0.00355
O8 0.00131 0.00362 -0.00575
O9 0.00079 0.00442 -0.00152
O10 0.00024 0.00008 -0.00230
O11 0.00242 -0.00313 -0.00054
O12 -0.00012 0.00025 0.00016
Na1 -0.00054 -0.00076 -0.00073
Na2 0.00029 -0.00819 0.02492
S1 -0.00164 -0.00141 0.00143
S2 0.00279 -0.00095 -0.00966
Cu1 -0.00020 0.00041 -0.00318
Cu2 -0.00186 0.00015 -0.00029
Cu3 0.00054 -0.00181 -0.00207
Ag1 0.00094 0.00426 -0.00188
Ag2 -0.00314 0.00402 -0.00300
In1 -0.00098 0.00133 -0.00177
In2 0.00039 0.00237 0.00153
Sn1 0.00099 0.00207 -0.00255
Sn2 -0.00099 0.00609 -0.00258
Sn3 0.00090 -0.00648 0.00786
Sn4 -0.00325 -0.00257 -0.00159

S1 moved by 0.01500 0.00000 0.00000
Li1 0.00004 0.00067 0.00063
Li2 -0.00061 -0.00044 0.00070
Li3 -0.00014 -0.00046 -0.00069
O1 0.00203 0.00046 -0.00001
O2 0.00026 -0.00055 0.00046
O3 -0.00036 0.00135 0.00083
O4 -0.00061 0.00176 0.00380
O5 0.00035 -0.00412 -0.00144
O6 -0.00119 -0.00274 -0.00035
O7 -0.00069 0.00278 0.00225
O8 0.00026 0.00034 -0.00001
O9 -0.00054 -0.00116 -0.00035
O10 0.00027 0.00024 -0.00227
O11 0.00610 -0.00547 0.00070
O12 0.00056 -0.00106 -0.00115
Na1 0.00087 0.00000 -0.00141
Na2 0.00331 -0.00114 0.00004
S1 -0.04787 0.01343 -0.00004
S2 0.00760 0.00243 -0.00159
Cu1 0.00006 -0.00075 -0.00091
Cu2 0.00008 0.00098 -0.00103
Cu3 -0.00151 -0.00235 -0.00192
Ag1 0.00056 0.00553 -0.00139
Ag2 0.02106 0.00415 -0.00829
In1 0.00414 -0.00174 0.01550
In2 0.00550 -0.01513 -0.00117
Sn1 0.00239 0.00025 0.00001
Sn2 -0.00201 0.00024 0.00115
Sn3 -0.00008 0.00152 -0.00290
Sn4 -0.00006 0.00099 0.00087

S1 moved by -0.01500 0.00000 0.00000
Li1 -0.00048 0.00123 -0.00021
Li2 -0.00022 -0.00049 0.00066
Li3 -0.00046 -0.00129 -0.00014
O1 0.00007 -0.00076 -0.00052
O2 -0.00112 0.00013 0.00241
O3 0.00018 0.00130 0.00053
O4 0.00190 -0.00337 -0.00228
O5 0.00067 -0.00333 -0.00101
O6 -0.00108 -0.00202 0.00086
O7 0.00071 0.00268 0.00118
O8 -0.00145 0.00259 0.00014
O9 -0.00113 0.00300 0.00080
O10 0.00012 -0.00158 0.00026
O11 -0.00478 0.00288 0.00117
O12 0.00042 -0.00013 -0.00104
Na1 -0.00151 0.00037 0.00041
Na2 -0.00224 0.00170 0.00050
S1 0.04675 -0.01590 -0.00028
S2 -0.00181 0.00284 -0.00268
Cu1 -0.00044 -0.00057 -0.00122
Cu2 -0.00052 -0.00016 0.00283
Cu3 0.00130 -0.00200 0.00064
Ag1 0.00057 0.00310 -0.00103
Ag2 -0.02561 -0.00469 0.01155
In1 -0.00615 0.00094 -0.01380
In2 -0.00466 0.01554 0.00142
Sn1 0.00053 0.00078 0.00007
Sn2 0.00029 0.00048 -0.00243
Sn3 0.00207 -0.00297 0.00113
Sn4 -0.00215 -0.00033 0.00007

S1 moved by -0.00046 0.01499 0.00002
Li1 -0.00046 0.00164 -0.00041
Li2 -0.00056 0.00006 0.00023
Li3 -0.00028 -0.00469 0.00026
O1 0.00167 0.00099 0.00109
O2 0.00068 0.00135 0.00713
O3 -0.00056 0.00265 0.00072
O4 0.00349 0.00683 0.01158
O5 0.00036 -0.00368 0.00006
O6 -0.00063 -0.00254 0.00206
O7 0.00191 0.01091 0.00338
O8 -0.00154 0.00590 -0.00071
O9 -0.00163 0.00757 0.00226
O10 0.00133 0.00787 -0.00647
O11 -0.00284 0.00565 0.00056
O12 0.00003 -0.00125 -0.00084
Na1 -0.00040 0.00209 0.00220
Na2 -0.00120 -0.00024 0.00035
S1 0.01417 -0.13606 -0.00074
S2 0.00230 0.00256 -0.00487
Cu1 0.00029 0.00149 -0.00330
Cu2 0.00022 0.00013 0.00184
Cu3 -0.00063 -0.00255 0.00001
Ag1 0.00009 0.00598 -0.00122
Ag2 0.00727 0.00314 -0.00534
In1 -0.00736 0.00378 -0.01132
In2 -0.01695 0.09841 0.00921
Sn1 0.00509 -0.00103 -0.00629
Sn2 -0.00364 -0.00338 -0.00310
Sn3 -0.00198 -0.00745 0.00214
Sn4 0.00157 -0.00614 -0.00045

S1 moved by 0.00046 -0.01499 -0.00002
Li1 0.00001 0.00025 0.00082
Li2 -0.00026 -0.00102 0.00112
Li3 -0.00033 0.00294 -0.00109
O1 0.00042 -0.00135 -0.00165
O2 -0.00155 -0.00173 -0.00419
O3 0.00038 -0.00004 0.00060
O4 -0.00231 -0.00864 -0.01035
O5 0.00066 -0.00373 -0.00250
O6 -0.00163 -0.00221 -0.00155
O7 -0.00185 -0.00533 0.00007
O8 0.00035 -0.00300 0.00082
O9 -0.00007 -0.00572 -0.00176
O10 -0.00101 -0.00948 0.00463
O11 0.00422 -0.00832 0.00127
O12 0.00096 0.00012 -0.00131
Na1 -0.00022 -0.00174 -0.00316
Na2 0.00229 0.00066 0.00027
S1 -0.01813 0.14070 0.00303
S2 0.00348 0.00275 0.00051
Cu1 -0.00066 -0.00286 0.00115
Cu2 -0.00066 0.00070 0.00001
Cu3 0.00044 -0.00178 -0.00126
Ag1 0.00105 0.00259 -0.00123
Ag2 -0.01074 -0.00311 0.00744
In1 0.00555 -0.00443 0.01241
In2 0.01945 -0.10537 -0.00981
Sn1 -0.00220 0.00211 0.00640
Sn2 0.00197 0.00414 0.00187
Sn3 0.00403 0.00604 -0.00391
Sn4 -0.00383 0.00685 0.00137

S1 moved by -0.00005 -0.00529 0.01404
Li1 -0.00080 0.00009 0.00080
Li2 -0.00046 0.00062 0.00001
Li3 0.00015 0.00116 -0.00170
O1 0.00086 0.00344 0.00313
O2 -0.00134 0.00299 0.00122
O3 0.00081 0.00538 0.00431
O4 0.00374 0.00940 0.00897
O5 0.00035 -0.00536 0.00062
O6 -0.00150 -0.00060 0.00240
O7 -0.00056 -0.00155 -0.00106
O8 -0.00007 0.00132 0.00059
O9 -0.00059 -0.00125 -0.00161
O10 -0.00065 -0.00437 -0.00102
O11 -0.00005 0.00005 -0.00110
O12 0.00054 -0.00284 -0.00280
Na1 -0.00099 0.00246 0.00107
Na2 0.00222 0.00281 0.00040
S1 -0.00636 0.04590 -0.08774
S2 0.00398 -0.00266 0.01139
Cu1 -0.00088 0.00175 -0.00183
Cu2 -0.00289 -0.00055 -0.00550
Cu3 0.00256 -0.00278 -0.00100
Ag1 0.00176 0.00404 0.00148
Ag2 -0.02709 -0.00789 0.01953
In1 0.01981 -0.00978 0.04915
In2 0.00710 -0.03811 0.00288
Sn1 0.00325 -0.00388 -0.00577
Sn2 -0.00502 -0.00425 -0.00345
Sn3 0.00280 0.00125 0.00259
Sn4 -0.00090 0.00319 0.00404

S1 moved by 0.00005 0.00529 -0.01404
Li1 0.00034 0.00180 -0.00038
Li2 -0.00037 -0.00155 0.00136
Li3 -0.00074 -0.00294 0.00086
O1 0.00124 -0.00375 -0.00368
O2 0.00046 -0.00338 0.00167
O3 -0.00097 -0.00271 -0.00293
O4 -0.00249 -0.01106 -0.00738
O5 0.00067 -0.00210 -0.00308
O6 -0.00076 -0.00418 -0.00188
O7 0.00060 0.00708 0.00452
O8 -0.00113 0.00164 -0.00046
O9 -0.00108 0.00306 0.00207
O10 0.00099 0.00301 -0.00096
O11 0.00133 -0.00252 0.00299
O12 0.00045 0.00169 0.00061
Na1 0.00047 -0.00222 -0.00263
Na2 -0.00108 -0.00246 0.00022
S1 0.00343 -0.04790 0.08620
S2 0.00183 0.00796 -0.01573
Cu1 0.00051 -0.00310 -0.00029
Cu2 0.00243 0.00138 0.00727
Cu3 -0.00274 -0.00157 -0.00021
Ag1 -0.00062 0.00451 -0.00381
Ag2 0.02243 0.00754 -0.01676
In1 -0.02031 0.00889 -0.04505
In2 -0.00596 0.03829 -0.00307
Sn1 -0.00031 0.00491 0.00583
Sn2 0.00329 0.00495 0.00213
Sn3 -0.00081 -0.00276 -0.00432
Sn4 -0.00131 -0.00253 -0.00310

S2 moved by 0.01500 0.00000 0.00000
Li1 0.00020 0.00053 0.00006
Li2 0.00303 -0.00043 0.00085
Li3 -0.00179 -0.00065 -0.00023
O1 0.00235 0.00226 -0.00189
O2 0.00032 -0.00230 0.00135
O3 0.00405 -0.00635 0.00212
O4 0.00136 -0.00172 0.00098
O5 0.00344 -0.00735 -0.00292
O6 -0.00194 -0.00009 0.00059
O7 0.00009 0.00256 0.00130
O8 -0.00150 0.00262 0.00079
O9 -0.00096 0.00104 -0.00030
O10 -0.00059 -0.00054 -0.00167
O11 0.00033 -0.00107 0.00055
O12 0.00113 -0.00013 0.00054
Na1 0.00414 0.00328 -0.00246
Na2 0.00144 0.00028 0.00044
S1 0.00334 -0.00163 0.00159
S2 -0.06716 0.01082 -0.01487
Cu1 -0.00165 0.00258 0.01199
Cu2 0.03436 -0.02058 0.00255
Cu3 0.00859 0.01125 -0.00374
Ag1 0.00699 0.00430 0.00045
Ag2 -0.00182 0.00165 -0.00010
In1 0.00221 -0.00291 0.00209
In2 0.00001 -0.00056 0.00061
Sn1 -0.00141 0.00243 -0.00202
Sn2 0.00141 0.00000 -0.00001
Sn3 0.00208 -0.00064 -0.00065
Sn4 -0.00225 0.00130 0.00203

S2 moved by -0.01500 0.00000 0.00000
Li1 -0.00065 0.00136 0.00035
Li2 -0.00385 -0.00048 0.00052
Li3 0.00119 -0.00111 -0.00062
O1 -0.00026 -0.00265 0.00133
O2 -0.00120 0.00187 0.00153
O3 -0.00425 0.00911 -0.00078
O4 -0.00014 0.00003 0.00049
O5 -0.00239 -0.00020 0.00042
O6 -0.00027 -0.00466 -0.00007
O7 -0.00007 0.00290 0.00213
O8 0.00030 0.00029 -0.00066
O9 -0.00071 0.00075 0.00073
O10 0.00097 -0.00085 -0.00032
O11 0.00098 -0.00147 0.00134
O12 -0.00011 -0.00102 -0.00269
Na1 -0.00507 -0.00331 0.00154
Na2 -0.00027 0.00005 0.00011
S1 -0.00607 -0.00074 -0.00041
S2 0.07488 -0.00812 0.01202
Cu1 0.00156 -0.00382 -0.01433
Cu2 -0.03681 0.02353 -0.00139
Cu3 -0.00882 -0.01487 0.00205
Ag1 -0.00582 0.00429 -0.00295
Ag2 -0.00170 -0.00176 0.00226
In1 -0.00390 0.00216 -0.00087
In2 0.00109 0.00064 -0.00043
Sn1 0.00431 -0.00130 0.00213
Sn2 -0.00311 0.00077 -0.00128
Sn3 -0.00007 -0.00079 -0.00109
Sn4 0.00002 -0.00061 -0.00104

S2 moved by -0.00046 0.01499 0.00002
Li1 -0.00002 -0.00015 -0.00017
Li2 -0.00035 0.00420 0.00190
Li3 -0.00021 -0.00157 -0.00147
O1 0.00253 0.00970 -0.00208
O2 -0.00060 0.00455 0.00277
O3 -0.00392 0.01445 0.00048
O4 -0.00006 0.00163 -0.00021
O5 -0.00184 0.00092 0.00158
O6 0.00154 0.00963 -0.00065
O7 0.00017 0.00376 0.00359
O8 -0.00054 0.00476 0.00348
O9 -0.00062 0.00210 0.00109
O10 0.00053 -0.00072 0.00050
O11 0.00038 -0.00074 0.00072
O12 0.00150 0.00336 0.00478
Na1 0.00369 0.00329 -0.00029
Na2 0.00034 0.00123 0.00443
S1 -0.00173 -0.00126 -0.00512
S2 0.01481 -0.08966 0.02112
Cu1 -0.00057 -0.00537 -0.00538
Cu2 -0.03364 0.02099 -0.00448
Cu3 0.01988 0.02354 -0.01571
Ag1 0.00190 0.00313 -0.00358
Ag2 -0.00298 0.00105 -0.00030
In1 -0.00137 0.00209 -0.00196
In2 0.00052 0.00071 0.00104
Sn1 -0.00027 -0.00576 0.00076
Sn2 -0.00010 -0.00634 -0.00019
Sn3 0.00270 -0.00166 -0.00452
Sn4 -0.00188 -0.00188 -0.00209

S2 moved by 0.00046 -0.01499 -0.00002
Li1 -0.00043 0.00207 0.00061
Li2 -0.00042 -0.00573 -0.00090
Li3 -0.00038 -0.00014 0.00063
O1 -0.00038 -0.00984 0.00150
O2 -0.00027 -0.00504 0.00008
O3 0.00366 -0.01169 0.00093
O4 0.00129 -0.00331 0.00172
O5 0.00292 -0.00842 -0.00412
O6 -0.00386 -0.01459 0.00118
O7 -0.00017 0.00169 -0.00017
O8 -0.00064 -0.00183 -0.00329
O9 -0.00105 -0.00033 -0.00067
O10 -0.00016 -0.00062 -0.00246
O11 0.00092 -0.00178 0.00119
O12 -0.00051 -0.00451 -0.00700
Na1 -0.00442 -0.00301 -0.00074
Na2 0.00084 -0.00094 -0.00383
S1 -0.00103 -0.00109 0.00633
S2 -0.00846 0.09302 -0.02350
Cu1 0.00035 0.00405 0.00364
Cu2 0.03142 -0.01926 0.00571
Cu3 -0.01884 -0.02637 0.01304
Ag1 -0.00083 0.00547 0.00128
Ag2 -0.00059 -0.00114 0.00241
In1 -0.00029 -0.00282 0.00325
In2 0.00059 -0.00068 -0.00092
Sn1 0.00316 0.00688 -0.00061
Sn2 -0.00160 0.00711 -0.00116
Sn3 -0.00070 0.00023 0.00278
Sn4 -0.00034 0.00258 0.00311

S2 moved by -0.00005 -0.00529 0.01404
Li1 -0.00007 0.00212 0.00152
Li2 -0.00026 0.00094 0.00629
Li3 -0.00054 -0.00207 -0.00118
O1 0.00046 -0.00419 -0.00049
O2 -0.00042 -0.00412 -0.00135
O3 0.00032 0.00081 0.00018
O4 0.00128 -0.00133 0.00192
O5 0.00096 -0.00445 -0.00400
O6 -0.00266 -0.00905 -0.00118
O7 -0.00038 0.00386 0.00475
O8 -0.00065 0.00573 0.00259
O9 -0.00125 -0.00018 0.00122
O10 0.00069 -0.00036 -0.00054
O11 -0.00030 -0.00016 0.00346
O12 0.00279 0.00538 0.00600
Na1 -0.00199 0.00056 0.00021
Na2 0.00002 0.00304 0.00754
S1 -0.00083 -0.00368 0.01523
S2 -0.01255 0.05427 -0.10459
Cu1 0.01213 0.00286 0.03627
Cu2 0.02534 -0.01948 0.00373
Cu3 -0.02000 -0.03058 0.01451
Ag1 -0.00329 0.00442 0.00298
Ag2 0.00119 -0.00305 0.00404
In1 -0.00166 -0.00074 0.00586
In2 0.00026 -0.00248 -0.00368
Sn1 0.00348 0.00212 0.00435
Sn2 -0.00178 0.00097 -0.00075
Sn3 0.00229 -0.00165 -0.00520
Sn4 -0.00278 0.00046 0.00035

S2 moved by 0.00005 0.00529 -0.01404
Li1 -0.00039 -0.00022 -0.00112
Li2 -0.00054 -0.00187 -0.00486
Li3 -0.00006 0.00030 0.00035
O1 0.00166 0.00388 -0.00009
O2 -0.00046 0.00371 0.00426
O3 -0.00050 0.00176 0.00116
O4 -0.00004 -0.00038 -0.00047
O5 0.00006 -0.00298 0.00152
O6 0.00038 0.00423 0.00166
O7 0.00039 0.00162 -0.00130
O8 -0.00054 -0.00277 -0.00245
O9 -0.00040 0.00199 -0.00076
O10 -0.00032 -0.00098 -0.00139
O11 0.00161 -0.00238 -0.00155
O12 -0.00186 -0.00661 -0.00825
Na1 0.00135 -0.00021 -0.00120
Na2 0.00111 -0.00250 -0.00627
S1 -0.00196 0.00129 -0.01402
S2 0.01877 -0.05107 0.10349
Cu1 -0.01348 -0.00448 -0.04141
Cu2 -0.02635 0.02064 -0.00169
Cu3 0.02095 0.02802 -0.01647
Ag1 0.00456 0.00414 -0.00545
Ag2 -0.00476 0.00303 -0.00200
In1 -0.00007 0.00011 -0.00470
In2 0.00086 0.00260 0.00382
Sn1 -0.00057 -0.00102 -0.00422
Sn2 0.00011 -0.00020 -0.00050
Sn3 -0.00029 0.00015 0.00338
Sn4 0.00057 0.00018 0.00057

Cu1 moved by 0.01500 0.00000 0.00000
Li1 -0.00045 0.00174 0.00052
Li2 -0.00040 -0.00486 0.00169
Li3 -0.00018 -0.00084 -0.00048
O1 0.00129 -0.00045 0.00040
O2 0.00022 0.00212 0.00132
O3 0.00039 0.00283 0.00091
O4 0.00052 -0.00076 0.00080
O5 0.00119 -0.00287 -0.00082
O6 -0.00110 -0.00179 0.00028
O7 -0.00037 0.00233 0.00136
O8 -0.00046 0.00116 0.00021
O9 -0.00022 -0.00002 -0.00007
O10 0.00282 0.00016 -0.00033
O11 0.00048 -0.00119 0.00085
O12 0.00523 0.00016 -0.00330
Na1 -0.00021 -0.00012 -0.00049
Na2 0.00055 0.00055 0.00047
S1 -0.00111 -0.00070 0.00004
S2 0.00117 0.00209 0.01141
Cu1 -0.08104 0.00385 -0.00054
Cu2 0.00297 -0.00768 -0.00612
Cu3 0.00364 0.00398 -0.00138
Ag1 0.05510 0.00704 -0.00492
Ag2 0.00503 0.00906 -0.00999
In1 0.00355 -0.01559 0.00848
In2 0.00058 -0.00055 -0.00087
Sn1 0.00231 0.00013 -0.00039
Sn2 -0.00144 0.00073 -0.00064
Sn3 -0.00055 -0.00138 0.00048
Sn4 0.00029 0.00083 0.00114

Cu1 moved by -0.01500 0.00000 0.00000
Li1 -0.00002 0.00015 -0.00012
Li2 -0.00049 0.00392 -0.00034
Li3 -0.00041 -0.00090 -0.00035
O1 0.00084 0.00006 -0.00094
O2 -0.00116 -0.00259 0.00157
O3 -0.00058 -0.00018 0.00043
O4 0.00072 -0.00091 0.00067
O5 -0.00017 -0.00463 -0.00161
O6 -0.00116 -0.00299 0.00025
O7 0.00037 0.00311 0.00201
O8 -0.00073 0.00176 -0.00009
O9 -0.00142 0.00181 0.00050
O10 -0.00248 -0.00152 -0.00172
O11 0.00082 -0.00131 0.00103
O12 -0.00431 -0.00100 0.00125
Na1 -0.00040 0.00046 -0.00052
Na2 0.00061 -0.00020 0.00015
S1 -0.00162 -0.00167 0.00115
S2 0.00438 0.00315 -0.01554
Cu1 0.08226 -0.00632 -0.00182
Cu2 -0.00338 0.00867 0.00817
Cu3 -0.00373 -0.00799 0.00029
Ag1 -0.05535 0.00101 0.00263
Ag2 -0.00858 -0.00875 0.01176
In1 -0.00520 0.01549 -0.00737
In2 0.00053 0.00059 0.00103
Sn1 0.00061 0.00095 0.00048
Sn2 -0.00025 0.00002 -0.00064
Sn3 0.00245 -0.00008 -0.00214
Sn4 -0.00239 -0.00014 -0.00018

Cu1 moved by -0.00046 0.01499 0.00002
Li1 0.00002 0.00506 0.00059
Li2 -0.00653 0.00880 -0.00789
Li3 -0.00007 -0.00041 0.00085
O1 0.00178 -0.00141 -0.00168
O2 0.00146 -0.01236 0.00041
O3 -0.00119 0.00040 0.00022
O4 0.00075 -0.00024 0.00099
O5 -0.00017 -0.00404 0.00126
O6 -0.00114 -0.00374 0.00136
O7 -0.00146 -0.00175 -0.00397
O8 -0.00035 0.00158 -0.00159
O9 0.00156 -0.00427 -0.00001
O10 0.00029 0.00298 -0.00189
O11 0.00003 0.00119 -0.00227
O12 -0.00033 0.03750 0.01243
Na1 0.00015 -0.00054 -0.00189
Na2 0.00053 0.00230 -0.00001
S1 -0.00148 0.00094 0.00400
S2 0.00606 -0.00187 -0.00056
Cu1 0.00791 -0.09835 -0.01474
Cu2 -0.01031 0.01351 0.01758
Cu3 0.00461 0.00363 0.00371
Ag1 0.00237 -0.00193 -0.00268
Ag2 0.01320 0.00904 -0.01573
In1 -0.02219 0.02698 -0.00878
In2 0.00143 -0.00559 0.00136
Sn1 0.00154 0.00410 0.00064
Sn2 -0.00160 0.00126 0.00189
Sn3 -0.00831 0.00437 0.01579
Sn4 0.01124 0.01283 0.00063

Cu1 moved by 0.00046 -0.01499 -0.00002
Li1 -0.00049 -0.00322 -0.00019
Li2 0.00589 -0.01009 0.00949
Li3 -0.00052 -0.00132 -0.00169
O1 0.00031 0.00111 0.00118
O2 -0.00241 0.01205 0.00249
O3 0.00102 0.00228 0.00117
O4 0.00049 -0.00142 0.00049
O5 0.00117 -0.00340 -0.00370
O6 -0.00112 -0.00100 -0.00083
O7 0.00147 0.00720 0.00735
O8 -0.00084 0.00134 0.00173
O9 -0.00321 0.00610 0.00044
O10 0.00008 -0.00430 -0.00008
O11 0.00127 -0.00370 0.00418
O12 0.00093 -0.04330 -0.01692
Na1 -0.00076 0.00089 0.00085
Na2 0.00063 -0.00195 0.00066
S1 -0.00129 -0.00336 -0.00284
S2 -0.00046 0.00732 -0.00419
Cu1 -0.00733 0.09930 0.01567
Cu2 0.00938 -0.01242 -0.01504
Cu3 -0.00445 -0.00775 -0.00475
Ag1 -0.00103 0.01056 0.00028
Ag2 -0.01619 -0.00861 0.01719
In1 0.01946 -0.02612 0.00946
In2 -0.00034 0.00565 -0.00122
Sn1 0.00136 -0.00307 -0.00058
Sn2 -0.00009 -0.00054 -0.00322
Sn3 0.01035 -0.00593 -0.01769
Sn4 -0.01351 -0.01233 0.00030

Cu1 moved by -0.00005 -0.00529 0.01404
Li1 -0.00082 -0.00067 -0.00108
Li2 0.00340 -0.01037 0.00156
Li3 -0.00020 -0.00030 0.00026
O1 0.00073 -0.00094 0.00160
O2 -0.00315 0.00324 0.00431
O3 0.00044 -0.00145 0.00095
O4 0.00062 -0.00113 0.00053
O5 -0.00052 -0.00316 0.00027
O6 -0.00078 -0.00164 0.00087
O7 0.00037 0.00321 0.00050
O8 -0.00056 0.00056 -0.00110
O9 -0.00024 0.00284 -0.00077
O10 0.00039 0.00155 -0.00088
O11 0.00079 -0.00067 0.00155
O12 -0.00213 -0.00306 0.00004
Na1 -0.00116 -0.00131 0.00036
Na2 0.00030 -0.00021 0.00267
S1 -0.00120 -0.00400 -0.00219
S2 0.01456 0.00056 0.03587
Cu1 -0.00175 0.01853 -0.06803
Cu2 -0.01029 0.01451 0.00810
Cu3 0.00302 0.00282 -0.00351
Ag1 -0.00067 0.00488 -0.00458
Ag2 -0.01767 -0.01088 0.01891
In1 0.01474 -0.01420 0.00396
In2 -0.00017 0.00056 -0.00065
Sn1 0.00120 0.00074 -0.00312
Sn2 0.00001 0.00109 -0.00100
Sn3 0.00022 -0.00008 0.00286
Sn4 0.00032 -0.00104 0.00179

Cu1 moved by 0.00005 0.00529 -0.01404
Li1 0.00036 0.00256 0.00149
Li2 -0.00413 0.00918 -0.00019
Li3 -0.00040 -0.00144 -0.00109
O1 0.00133 0.00059 -0.00217
O2 0.00226 -0.00364 -0.00142
O3 -0.00062 0.00406 0.00036
O4 0.00062 -0.00055 0.00093
O5 0.00155 -0.00429 -0.00273
O6 -0.00148 -0.00313 -0.00034
O7 -0.00036 0.00224 0.00291
O8 -0.00063 0.00236 0.00124
O9 -0.00141 -0.00105 0.00121
O10 -0.00003 -0.00290 -0.00105
O11 0.00053 -0.00188 0.00030
O12 0.00305 0.00250 -0.00206
Na1 0.00053 0.00163 -0.00135
Na2 0.00086 0.00054 -0.00205
S1 -0.00156 0.00167 0.00331
S2 -0.00783 0.00506 -0.03734
Cu1 0.00009 -0.02274 0.06373
Cu2 0.00953 -0.01336 -0.00603
Cu3 -0.00310 -0.00712 0.00227
Ag1 0.00192 0.00374 0.00218
Ag2 0.01502 0.01193 -0.01770
In1 -0.01690 0.01416 -0.00273
In2 0.00129 -0.00045 0.00085
Sn1 0.00171 0.00033 0.00321
Sn2 -0.00170 -0.00034 -0.00029
Sn3 0.00176 -0.00140 -0.00460
Sn4 -0.00249 0.00172 -0.00082

Cu2 moved by 0.01500 0.00000 0.00000
Li1 -0.00039 0.00038 -0.00042
Li2 -0.00045 -0.00143 -0.00019
Li3 0.00031 -0.00217 -0.00259
O1 0.00395 -0.00227 -0.00038
O2 -0.00100 0.00166 0.00220
O3 0.00451 -0.00138 -0.00399
O4 0.00060 -0.00118 -0.00018
O5 0.00018 -0.00241 -0.00033
O6 -0.00068 -0.00088 -0.00037
O7 0.00041 0.00307 0.00199
O8 -0.00071 0.00072 -0.00111
O9 -0.00095 0.00138 0.00038
O10 0.00031 -0.00287 -0.00312
O11 0.00103 -0.00179 0.00073
O12 0.00114 0.00176 0.00058
Na1 -0.00018 0.00173 -0.00026
Na2 0.00054 -0.00036 0.00185
S1 -0.00109 -0.00073 -0.00209
S2 0.03946 -0.02994 0.01413
Cu1 0.00303 -0.01052 -0.01552
Cu2 -0.05725 0.03543 0.00673
Cu3 0.00881 0.00085 -0.00494
Ag1 0.00193 0.01003 0.00104
Ag2 -0.00051 0.00032 0.00190
In1 -0.00483 -0.00296 0.00254
In2 0.00045 0.00114 0.00168
Sn1 0.00278 -0.00061 -0.00051
Sn2 -0.00161 0.00316 0.00177
Sn3 0.00188 -0.00022 -0.00099
Sn4 -0.00191 0.00008 -0.00054

Cu2 moved by -0.01500 0.00000 0.00000
Li1 -0.00007 0.00150 0.00083
Li2 -0.00038 0.00049 0.00157
Li3 -0.00088 0.00047 0.00177
O1 -0.00185 0.00203 -0.00020
O2 0.00011 -0.00209 0.00067
O3 -0.00461 0.00360 0.00497
O4 0.00063 -0.00048 0.00166
O5 0.00085 -0.00502 -0.00216
O6 -0.00158 -0.00383 0.00088
O7 -0.00040 0.00240 0.00145
O8 -0.00046 0.00220 0.00128
O9 -0.00072 0.00042 0.00006
O10 0.00005 0.00151 0.00118
O11 0.00028 -0.00074 0.00118
O12 -0.00016 -0.00287 -0.00273
Na1 -0.00043 -0.00140 -0.00076
Na2 0.00061 0.00070 -0.00122
S1 -0.00168 -0.00163 0.00325
S2 -0.03171 0.03300 -0.01767
Cu1 -0.00332 0.00894 0.01296
Cu2 0.05534 -0.03184 -0.00446
Cu3 -0.00959 -0.00497 0.00333
Ag1 -0.00090 -0.00163 -0.00369
Ag2 -0.00305 -0.00039 0.00025
In1 0.00318 0.00214 -0.00115
In2 0.00066 -0.00106 -0.00152
Sn1 0.00021 0.00162 0.00068
Sn2 -0.00017 -0.00244 -0.00309
Sn3 0.00012 -0.00123 -0.00082
Sn4 -0.00031 0.00058 0.00150

Cu2 moved by -0.00046 0.01499 0.00002
Li1 -0.00013 0.00020 -0.00122
Li2 -0.00005 0.00194 0.00038
Li3 -0.00292 -0.00326 0.00412
O1 0.00035 0.00400 0.00455
O2 -0.00081 0.00613 0.00369
O3 -0.00526 0.04691 0.03094
O4 0.00239 -0.00417 -0.00089
O5 0.00115 -0.00493 0.00014
O6 -0.00259 -0.00935 0.00231
O7 0.00036 0.00320 -0.00114
O8 -0.00160 0.00228 -0.00373
O9 -0.00085 0.00164 -0.00038
O10 -0.00016 -0.00294 -0.00404
O11 0.00053 -0.00384 -0.00352
O12 -0.00042 -0.00144 -0.00157
Na1 0.00097 0.00725 -0.00208
Na2 0.00075 -0.00171 -0.00017
S1 -0.00082 -0.00146 -0.00044
S2 -0.01937 0.02253 -0.01656
Cu1 -0.00825 0.01224 0.01863
Cu2 0.03440 -0.11157 -0.02749
Cu3 -0.00324 -0.00557 -0.00183
Ag1 0.00298 0.01079 0.00337
Ag2 -0.00155 0.00018 0.00188
In1 -0.00157 -0.00506 -0.00906
In2 -0.00024 0.00385 0.00489
Sn1 -0.00822 0.01826 -0.01150
Sn2 0.01335 0.01213 0.00548
Sn3 0.00180 0.00002 0.00389
Sn4 -0.00119 0.00173 0.00136

Cu2 moved by 0.00046 -0.01499 -0.00002
Li1 -0.00032 0.00168 0.00163
Li2 -0.00077 -0.00288 0.00101
Li3 0.00231 0.00151 -0.00495
O1 0.00173 -0.00431 -0.00509
O2 -0.00007 -0.00653 -0.00090
O3 0.00479 -0.03966 -0.02644
O4 -0.00117 0.00251 0.00239
O5 -0.00012 -0.00251 -0.00263
O6 0.00034 0.00464 -0.00182
O7 -0.00035 0.00226 0.00454
O8 0.00043 0.00062 0.00388
O9 -0.00081 0.00015 0.00081
O10 0.00053 0.00159 0.00208
O11 0.00077 0.00132 0.00544
O12 0.00142 0.00024 -0.00064
Na1 -0.00167 -0.00714 0.00114
Na2 0.00040 0.00205 0.00079
S1 -0.00193 -0.00090 0.00166
S2 0.02690 -0.01831 0.01278
Cu1 0.00832 -0.01378 -0.02155
Cu2 -0.03636 0.10913 0.02667
Cu3 0.00301 0.00116 0.00055
Ag1 -0.00208 -0.00234 -0.00602
Ag2 -0.00201 -0.00025 0.00026
In1 -0.00009 0.00421 0.01031
In2 0.00135 -0.00380 -0.00474
Sn1 0.01102 -0.01693 0.01160
Sn2 -0.01497 -0.01125 -0.00672
Sn3 0.00019 -0.00147 -0.00565
Sn4 -0.00101 -0.00104 -0.00039

Cu2 moved by -0.00005 -0.00529 0.01404
Li1 0.00002 0.00064 -0.00006
Li2 -0.00050 -0.00089 -0.00017
Li3 -0.00214 0.00014 0.00329
O1 0.00073 -0.00103 -0.00004
O2 0.00011 -0.00615 0.00435
O3 -0.00429 0.01063 0.01164
O4 0.00064 -0.00170 -0.00060
O5 0.00043 -0.00414 -0.00079
O6 -0.00169 -0.00406 0.00024
O7 0.00020 0.00274 0.00176
O8 -0.00103 0.00112 -0.00106
O9 -0.00078 0.00094 0.00048
O10 0.00020 -0.00210 -0.00183
O11 0.00115 -0.00175 0.00029
O12 -0.00092 -0.00199 -0.00024
Na1 -0.00148 -0.00294 0.00122
Na2 0.00088 -0.00058 0.00110
S1 -0.00336 -0.00029 -0.00505
S2 0.01255 -0.00902 0.00370
Cu1 -0.00387 0.00979 0.00463
Cu2 -0.00654 0.01387 -0.06535
Cu3 0.00458 -0.00400 -0.00119
Ag1 0.00404 0.00961 0.00166
Ag2 -0.00172 -0.00057 0.00397
In1 0.00128 -0.01543 0.03701
In2 0.00028 0.00212 0.00177
Sn1 -0.00031 0.00087 -0.00102
Sn2 0.00171 0.00227 0.00134
Sn3 0.00128 0.00014 -0.00018
Sn4 -0.00167 0.00172 -0.00084

Cu2 moved by 0.00005 0.00529 -0.01404
Li1 -0.00047 0.00124 0.00048
Li2 -0.00033 -0.00005 0.00155
Li3 0.00152 -0.00183 -0.00407
O1 0.00136 0.00066 -0.00051
O2 -0.00099 0.00586 -0.00149
O3 0.00404 -0.00818 -0.01072
O4 0.00058 0.00005 0.00208
O5 0.00059 -0.00326 -0.00168
O6 -0.00057 -0.00067 0.00027
O7 -0.00019 0.00273 0.00170
O8 -0.00015 0.00181 0.00123
O9 -0.00088 0.00085 -0.00004
O10 0.00017 0.00071 -0.00015
O11 0.00016 -0.00077 0.00162
O12 0.00190 0.00085 -0.00192
Na1 0.00084 0.00318 -0.00222
Na2 0.00027 0.00093 -0.00048
S1 0.00065 -0.00208 0.00631
S2 -0.00643 0.01392 -0.00808
Cu1 0.00377 -0.01141 -0.00704
Cu2 0.00629 -0.01283 0.07067
Cu3 -0.00488 -0.00037 -0.00010
Ag1 -0.00306 -0.00112 -0.00414
Ag2 -0.00179 0.00048 -0.00178
In1 -0.00340 0.01545 -0.03857
In2 0.00083 -0.00208 -0.00163
Sn1 0.00325 0.00014 0.00121
Sn2 -0.00348 -0.00159 -0.00266
Sn3 0.00072 -0.00160 -0.00162
Sn4 -0.00054 -0.00104 0.00178

Cu3 moved by 0.01500 0.00000 0.00000
Li1 -0.00022 0.00051 0.00127
Li2 -0.00045 -0.00010 0.00125
Li3 -0.00011 -0.00092 -0.00040
O1 0.00389 -0.00940 -0.00033
O2 0.00139 0.00254 0.00034
O3 0.00272 0.00253 0.00227
O4 0.00085 -0.00027 0.00223
O5 0.00088 -0.00306 -0.00223
O6 -0.00127 -0.00267 0.00003
O7 -0.00015 0.00266 0.00151
O8 -0.00013 0.00140 0.00087
O9 -0.00099 0.00073 0.00004
O10 0.00126 0.00083 0.00152
O11 0.00054 -0.00107 0.00155
O12 0.00004 -0.00113 -0.00169
Na1 -0.00036 0.00046 -0.00074
Na2 0.00065 0.00028 -0.00031
S1 -0.00278 -0.00176 0.00322
S2 0.01163 0.02194 -0.01638
Cu1 0.00341 0.00384 0.00384
Cu2 0.00926 -0.00252 0.00507
Cu3 -0.03382 0.00975 0.01435
Ag1 0.00569 -0.02465 -0.01537
Ag2 -0.00517 -0.00116 0.00190
In1 0.00069 0.00330 0.00083
In2 0.00104 -0.00036 -0.00153
Sn1 0.00162 0.00237 -0.00035
Sn2 -0.00033 -0.00126 -0.00291
Sn3 -0.00004 -0.00117 -0.00122
Sn4 0.00005 -0.00163 0.00137

Cu3 moved by -0.01500 0.00000 0.00000
Li1 -0.00023 0.00138 -0.00083
Li2 -0.00039 -0.00085 0.00011
Li3 -0.00048 -0.00079 -0.00042
O1 -0.00160 0.00843 -0.00038
O2 -0.00229 -0.00289 0.00250
O3 -0.00297 0.00017 -0.00082
O4 0.00039 -0.00137 -0.00073
O5 0.00014 -0.00435 -0.00024
O6 -0.00100 -0.00211 0.00051
O7 0.00016 0.00279 0.00190
O8 -0.00106 0.00152 -0.00072
O9 -0.00066 0.00106 0.00039
O10 -0.00092 -0.00218 -0.00347
O11 0.00076 -0.00145 0.00034
O12 0.00096 -0.00003 -0.00051
Na1 -0.00024 -0.00012 -0.00030
Na2 0.00051 0.00006 0.00094
S1 0.00003 -0.00061 -0.00199
S2 -0.00579 -0.01735 0.01249
Cu1 -0.00395 -0.00544 -0.00621
Cu2 -0.00913 0.00318 -0.00296
Cu3 0.03270 -0.01190 -0.01562
Ag1 -0.00452 0.03271 0.01265
Ag2 0.00163 0.00109 0.00025
In1 -0.00206 -0.00405 0.00040
In2 0.00007 0.00041 0.00170
Sn1 0.00121 -0.00132 0.00042
Sn2 -0.00129 0.00198 0.00153
Sn3 0.00204 -0.00028 -0.00053
Sn4 -0.00224 0.00230 -0.00038

Cu3 moved by -0.00046 0.01499 0.00002
Li1 -0.00313 0.00336 -0.00589
Li2 -0.00112 0.00289 0.00054
Li3 0.00021 -0.00216 0.00065
O1 -0.00930 0.07895 0.01172
O2 -0.00169 0.00308 0.00538
O3 -0.00089 0.00554 0.00055
O4 -0.00170 -0.00547 -0.00619
O5 -0.00094 -0.00868 0.00196
O6 0.00214 -0.00646 -0.00063
O7 0.00022 0.00278 0.00112
O8 -0.00005 0.00274 -0.00452
O9 -0.00041 0.00073 0.00124
O10 -0.00088 -0.00297 -0.00343
O11 0.00122 -0.00238 -0.00152
O12 0.00092 -0.00357 -0.00232
Na1 0.00012 0.00213 -0.00015
Na2 0.00037 -0.00140 -0.00063
S1 -0.00152 -0.00153 -0.00026
S2 0.01509 0.02656 -0.02273
Cu1 0.00551 0.00498 0.00617
Cu2 0.00241 -0.00276 -0.00237
Cu3 0.01207 -0.17681 -0.03656
Ag1 -0.02707 0.05528 0.02819
Ag2 -0.00165 -0.00038 0.00381
In1 0.00047 -0.00578 0.00008
In2 0.00113 0.00242 0.00499
Sn1 0.01898 0.01552 0.00056
Sn2 -0.01117 0.00864 0.01945
Sn3 0.00030 0.00109 0.00249
Sn4 0.00015 0.00363 -0.00166

Cu3 moved by 0.00046 -0.01499 -0.00002
Li1 0.00263 -0.00138 0.00624
Li2 0.00029 -0.00384 0.00082
Li3 -0.00081 0.00044 -0.00148
O1 0.01051 -0.07117 -0.01062
O2 0.00082 -0.00354 -0.00255
O3 0.00073 -0.00293 0.00080
O4 0.00295 0.00383 0.00770
O5 0.00199 0.00122 -0.00444
O6 -0.00442 0.00170 0.00114
O7 -0.00021 0.00267 0.00229
O8 -0.00113 0.00016 0.00469
O9 -0.00125 0.00104 -0.00080
O10 0.00125 0.00159 0.00143
O11 0.00008 -0.00015 0.00340
O12 0.00005 0.00234 0.00012
Na1 -0.00072 -0.00181 -0.00089
Na2 0.00080 0.00176 0.00127
S1 -0.00125 -0.00080 0.00149
S2 -0.01050 -0.02296 0.01973
Cu1 -0.00622 -0.00647 -0.00859
Cu2 -0.00283 0.00361 0.00420
Cu3 -0.01175 0.16836 0.03421
Ag1 0.02993 -0.04910 -0.03236
Ag2 -0.00188 0.00028 -0.00161
In1 -0.00208 0.00498 0.00120
In2 -0.00003 -0.00240 -0.00482
Sn1 -0.01590 -0.01422 -0.00039
Sn2 0.00939 -0.00779 -0.02059
Sn3 0.00169 -0.00252 -0.00424
Sn4 -0.00236 -0.00293 0.00264

Cu3 moved by -0.00005 -0.00529 0.01404
Li1 0.00055 -0.00133 0.00141
Li2 0.00011 -0.00164 -0.00030
Li3 0.00021 -0.00106 -0.00016
O1 0.00432 -0.01475 -0.00033
O2 -0.00192 -0.00217 0.00170
O3 0.00115 0.00235 0.00184
O4 0.00118 -0.00018 0.00194
O5 0.00014 -0.00413 -0.00104
O6 -0.00163 -0.00031 -0.00002
O7 0.00004 0.00289 0.00170
O8 -0.00026 0.00049 -0.00038
O9 -0.00066 0.00073 0.00015
O10 -0.00003 0.00004 0.00047
O11 0.00087 -0.00219 0.00036
O12 0.00154 -0.00105 -0.00070
Na1 -0.00094 0.00004 -0.00039
Na2 0.00049 -0.00041 0.00166
S1 -0.00246 -0.00048 0.00065
S2 -0.00494 -0.02078 0.01630
Cu1 -0.00308 0.00123 -0.00515
Cu2 -0.00514 0.00035 0.00100
Cu3 0.01065 0.02683 -0.03045
Ag1 -0.00113 0.01539 -0.00206
Ag2 -0.00035 -0.00125 0.01267
In1 0.00274 -0.00388 0.00005
In2 0.00068 0.00111 0.00043
Sn1 -0.00137 -0.00045 -0.00031
Sn2 -0.00007 0.00348 -0.00179
Sn3 0.00033 0.00021 -0.00008
Sn4 -0.00125 0.00091 0.00087

Cu3 moved by 0.00005 0.00529 -0.01404
Li1 -0.00104 0.00330 -0.00101
Li2 -0.00094 0.00069 0.00165
Li3 -0.00079 -0.00068 -0.00066
O1 -0.00201 0.01390 -0.00021
O2 0.00104 0.00178 0.00117
O3 -0.00135 0.00027 -0.00051
O4 0.00005 -0.00148 -0.00045
O5 0.00089 -0.00325 -0.00143
O6 -0.00064 -0.00446 0.00055
O7 -0.00002 0.00256 0.00171
O8 -0.00093 0.00242 0.00052
O9 -0.00100 0.00107 0.00028
O10 0.00038 -0.00142 -0.00250
O11 0.00044 -0.00033 0.00153
O12 -0.00054 -0.00015 -0.00150
Na1 0.00035 0.00031 -0.00063
Na2 0.00066 0.00076 -0.00103
S1 -0.00019 -0.00188 0.00049
S2 0.00977 0.02435 -0.01984
Cu1 0.00273 -0.00248 0.00300
Cu2 0.00471 0.00048 0.00083
Cu3 -0.01000 -0.02923 0.02962
Ag1 0.00220 -0.00651 -0.00004
Ag2 -0.00343 0.00105 -0.01175
In1 -0.00426 0.00314 0.00118
In2 0.00041 -0.00106 -0.00024
Sn1 0.00420 0.00147 0.00040
Sn2 -0.00159 -0.00275 0.00041
Sn3 0.00168 -0.00164 -0.00163
Sn4 -0.00097 -0.00021 0.00010

Ag1 moved by 0.01500 0.00000 0.00000
Li1 -0.00021 0.00006 0.00000
Li2 0.00241 0.00336 -0.00018
Li3 -0.00041 -0.00114 -0.00064
O1 0.00226 0.00176 -0.00103
O2 -0.00094 -0.00130 0.00165
O3 0.00060 0.00094 0.00009
O4 0.00075 -0.00081 0.00060
O5 0.00212 -0.00147 -0.00149
O6 -0.00144 -0.00252 -0.00005
O7 0.00014 0.00297 0.00246
O8 -0.00072 0.00194 0.00058
O9 -0.00073 0.00149 0.00061
O10 0.00114 0.00103 -0.00024
O11 0.00058 -0.00132 0.00123
O12 0.00117 -0.00069 -0.00025
Na1 -0.00066 -0.00038 0.00309
Na2 0.00054 -0.00018 -0.00020
S1 -0.00136 -0.00166 0.00168
S2 0.00925 0.00420 -0.00561
Cu1 0.05576 0.00294 -0.00106
Cu2 0.00125 0.00312 0.00578
Cu3 0.00504 -0.03018 -0.01292
Ag1 -0.08698 0.01427 0.01095
Ag2 0.00194 -0.00533 0.00674
In1 0.00768 0.01425 -0.00626
In2 0.00013 0.00012 -0.00111
Sn1 0.00151 -0.00027 0.00129
Sn2 -0.00054 -0.00008 -0.00077
Sn3 0.00246 -0.00022 -0.00157
Sn4 -0.00294 -0.00493 -0.00335

Ag1 moved by -0.01500 0.00000 0.00000
Li1 -0.00023 0.00182 0.00043
Li2 -0.00324 -0.00439 0.00158
Li3 -0.00019 -0.00059 -0.00020
O1 -0.00017 -0.00211 0.00052
O2 0.00010 0.00090 0.00119
O3 -0.00076 0.00169 0.00128
O4 0.00048 -0.00085 0.00088
O5 -0.00104 -0.00599 -0.00096
O6 -0.00082 -0.00223 0.00058
O7 -0.00011 0.00249 0.00096
O8 -0.00047 0.00095 -0.00046
O9 -0.00095 0.00030 -0.00018
O10 -0.00076 -0.00231 -0.00160
O11 0.00073 -0.00121 0.00066
O12 -0.00023 -0.00058 -0.00193
Na1 0.00001 0.00070 -0.00412
Na2 0.00062 0.00053 0.00084
S1 -0.00135 -0.00069 -0.00050
S2 -0.00356 0.00107 0.00156
Cu1 -0.05469 -0.00387 -0.00122
Cu2 -0.00158 -0.00203 -0.00376
Cu3 -0.00517 0.02644 0.01193
Ag1 0.08677 -0.00751 -0.01379
Ag2 -0.00557 0.00550 -0.00484
In1 -0.00939 -0.01456 0.00752
In2 0.00094 -0.00009 0.00131
Sn1 0.00136 0.00135 -0.00125
Sn2 -0.00114 0.00082 -0.00053
Sn3 -0.00038 -0.00123 -0.00025
Sn4 0.00059 0.00564 0.00436

Ag1 moved by -0.00046 0.01499 0.00002
Li1 0.00046 0.00370 0.00073
Li2 0.00479 0.00066 -0.00260
Li3 -0.00045 0.00011 0.00079
O1 -0.00068 -0.00424 0.00016
O2 0.00173 -0.00993 -0.00002
O3 -0.00045 -0.00134 -0.00025
O4 0.00065 -0.00116 0.00267
O5 0.00411 -0.00092 -0.00135
O6 0.00033 -0.00394 0.00229
O7 0.00043 0.00140 0.00035
O8 -0.00083 0.00047 -0.00169
O9 -0.00219 -0.00254 -0.00203
O10 0.00221 0.01060 0.01256
O11 0.00034 -0.00024 0.00014
O12 0.00063 0.00300 -0.00090
Na1 -0.00191 -0.00181 -0.00653
Na2 0.00065 0.00166 0.00092
S1 -0.00014 0.00058 0.00095
S2 0.00272 0.00141 -0.00234
Cu1 0.00109 -0.00692 -0.00278
Cu2 0.00571 0.00716 0.00920
Cu3 -0.02983 0.05121 0.03155
Ag1 0.01464 -0.12002 -0.03515
Ag2 -0.01024 0.00764 -0.00984
In1 0.01626 0.02951 -0.01281
In2 -0.00115 -0.00556 0.00107
Sn1 -0.00284 0.01249 -0.00457
Sn2 0.00009 0.00299 -0.00026
Sn3 0.00410 0.00205 0.00515
Sn4 -0.01044 0.02198 0.01459

Ag1 moved by 0.00046 -0.01499 -0.00002
Li1 -0.00091 -0.00183 -0.00030
Li2 -0.00572 -0.00164 0.00401
Li3 -0.00015 -0.00184 -0.00164
O1 0.00274 0.00406 -0.00065
O2 -0.00260 0.00957 0.00287
O3 0.00028 0.00403 0.00162
O4 0.00059 -0.00048 -0.00123
O5 -0.00309 -0.00785 -0.00071
O6 -0.00262 -0.00077 -0.00180
O7 -0.00041 0.00405 0.00309
O8 -0.00037 0.00242 0.00183
O9 0.00055 0.00434 0.00252
O10 -0.00194 -0.01208 -0.01533
O11 0.00097 -0.00229 0.00174
O12 0.00038 -0.00423 -0.00126
Na1 0.00131 0.00219 0.00556
Na2 0.00051 -0.00130 -0.00031
S1 -0.00257 -0.00292 0.00020
S2 0.00310 0.00386 -0.00198
Cu1 -0.00151 0.00559 0.00063
Cu2 -0.00585 -0.00617 -0.00710
Cu3 0.02791 -0.05314 -0.03108
Ag1 -0.01259 0.12635 0.03230
Ag2 0.00631 -0.00745 0.01155
In1 -0.01713 -0.02908 0.01365
In2 0.00224 0.00557 -0.00086
Sn1 0.00574 -0.01159 0.00474
Sn2 -0.00177 -0.00228 -0.00104
Sn3 -0.00206 -0.00344 -0.00699
Sn4 0.00844 -0.02167 -0.01399

Ag1 moved by -0.00005 -0.00529 0.01404
Li1 -0.00039 0.00044 -0.00069
Li2 -0.00472 -0.00358 0.00047
Li3 -0.00059 -0.00017 0.00060
O1 0.00147 0.00189 -0.00123
O2 -0.00173 0.00300 0.00340
O3 0.00079 0.00160 0.00011
O4 0.00079 0.00000 -0.00280
O5 -0.00197 -0.00195 0.00236
O6 -0.00201 -0.00080 -0.00142
O7 0.00136 0.00104 0.00134
O8 -0.00139 0.00008 -0.00318
O9 -0.00050 -0.00131 0.00291
O10 -0.00099 0.00427 0.00791
O11 0.00063 -0.00058 -0.00148
O12 -0.00015 -0.00136 0.00167
Na1 0.00349 -0.00443 0.01118
Na2 0.00078 0.00081 0.00121
S1 -0.00196 -0.00177 0.00304
S2 0.00443 0.00082 0.00138
Cu1 -0.00505 0.00002 -0.00444
Cu2 -0.00003 0.00254 0.00255
Cu3 -0.00300 0.00760 -0.00222
Ag1 0.00857 0.01645 -0.04318
Ag2 0.00641 -0.00953 0.00855
In1 -0.01094 -0.01754 0.00617
In2 -0.00280 -0.00558 0.01000
Sn1 0.00366 -0.00522 0.00404
Sn2 -0.00063 -0.00081 0.00362
Sn3 0.00824 0.00531 0.00106
Sn4 -0.00201 0.00873 -0.01289

Ag1 moved by 0.00005 0.00529 -0.01404
Li1 -0.00006 0.00144 0.00112
Li2 0.00383 0.00259 0.00086
Li3 -0.00001 -0.00157 -0.00145
O1 0.00061 -0.00217 0.00072
O2 0.00084 -0.00338 -0.00054
O3 -0.00096 0.00109 0.00127
O4 0.00045 -0.00165 0.00427
O5 0.00302 -0.00583 -0.00477
O6 -0.00026 -0.00393 0.00194
O7 -0.00136 0.00442 0.00207
O8 0.00020 0.00283 0.00334
O9 -0.00114 0.00311 -0.00248
O10 0.00130 -0.00618 -0.01065
O11 0.00067 -0.00195 0.00338
O12 0.00117 0.00014 -0.00390
Na1 -0.00394 0.00458 -0.01179
Na2 0.00038 -0.00047 -0.00058
S1 -0.00077 -0.00054 -0.00195
S2 0.00130 0.00447 -0.00561
Cu1 0.00448 -0.00131 0.00228
Cu2 -0.00034 -0.00161 -0.00074
Cu3 0.00304 -0.01226 0.00057
Ag1 -0.00747 -0.00778 0.04192
Ag2 -0.01046 0.00996 -0.00678
In1 0.00958 0.01732 -0.00476
In2 0.00397 0.00565 -0.00997
Sn1 -0.00075 0.00622 -0.00395
Sn2 -0.00107 0.00153 -0.00495
Sn3 -0.00630 -0.00678 -0.00278
Sn4 -0.00016 -0.00796 0.01394

Ag2 moved by 0.01500 0.00000 0.00000
Li1 -0.00022 0.00018 0.00014
Li2 -0.00049 -0.00020 0.00064
Li3 -0.00028 -0.00066 -0.00065
O1 0.00144 0.00053 0.00051
O2 0.00025 -0.00083 0.00044
O3 -0.00048 0.00124 0.00040
O4 0.00101 0.00002 0.00165
O5 0.00060 -0.00385 -0.00110
O6 -0.00128 -0.00241 0.00023
O7 -0.00021 0.00204 0.00150
O8 -0.00047 0.00138 0.00018
O9 -0.00054 0.00098 0.00012
O10 0.00103 -0.00220 -0.00203
O11 -0.00018 -0.00176 0.00027
O12 0.00045 -0.00056 -0.00138
Na1 -0.00024 0.00016 -0.00125
Na2 0.00052 -0.00095 0.00136
S1 0.02246 0.00883 -0.02281
S2 0.00281 0.00142 0.00061
Cu1 0.00659 0.01407 -0.01270
Cu2 0.00104 0.00067 0.00104
Cu3 -0.00352 -0.00217 0.00096
Ag1 0.00436 -0.00402 0.00487
Ag2 -0.09766 -0.00192 0.03277
In1 0.05913 -0.00673 -0.00318
In2 0.00380 -0.00545 -0.00230
Sn1 0.00142 0.00049 0.00021
Sn2 -0.00129 0.00017 -0.00032
Sn3 0.00062 0.00042 -0.00086
Sn4 -0.00088 0.00108 0.00069

Ag2 moved by -0.01500 0.00000 0.00000
Li1 -0.00023 0.00171 0.00030
Li2 -0.00034 -0.00074 0.00073
Li3 -0.00032 -0.00108 -0.00020
O1 0.00064 -0.00084 -0.00104
O2 -0.00114 0.00050 0.00245
O3 0.00031 0.00143 0.00097
O4 0.00022 -0.00170 -0.00018
O5 0.00043 -0.00359 -0.00137
O6 -0.00098 -0.00234 0.00030
O7 0.00022 0.00342 0.00192
O8 -0.00072 0.00153 -0.00003
O9 -0.00114 0.00080 0.00031
O10 -0.00067 0.00078 0.00005
O11 0.00151 -0.00075 0.00165
O12 0.00055 -0.00061 -0.00081
Na1 -0.00037 0.00020 0.00023
Na2 0.00066 0.00130 -0.00076
S1 -0.02422 -0.01069 0.02260
S2 0.00293 0.00382 -0.00484
Cu1 -0.00702 -0.01577 0.01092
Cu2 -0.00150 0.00014 0.00076
Cu3 0.00328 -0.00219 -0.00232
Ag1 -0.00315 0.01232 -0.00702
Ag2 0.09495 0.00131 -0.03124
In1 -0.06259 0.00674 0.00598
In2 -0.00268 0.00546 0.00240
Sn1 0.00149 0.00054 -0.00012
Sn2 -0.00040 0.00055 -0.00101
Sn3 0.00139 -0.00189 -0.00090
Sn4 -0.00133 -0.00040 0.00029

Ag2 moved by -0.00046 0.01499 0.00002
Li1 -0.00246 0.00226 0.00221
Li2 -0.00033 -0.00070 0.00063
Li3 -0.00020 -0.00044 -0.00025
O1 0.00097 0.00118 0.00208
O2 -0.00341 0.00379 0.00360
O3 -0.00031 0.00031 0.00048
O4 0.00107 -0.00033 0.00100
O5 0.00002 -0.00325 -0.00144
O6 -0.00105 -0.00207 0.00049
O7 0.00001 0.00247 0.00182
O8 -0.00042 0.00079 0.00008
O9 -0.00081 -0.00120 -0.00005
O10 0.00004 -0.00015 0.00070
O11 -0.00064 -0.00210 0.00009
O12 0.00229 0.00293 -0.00161
Na1 -0.00058 -0.00010 -0.00123
Na2 -0.00128 0.00366 -0.00293
S1 0.00237 0.00175 -0.00567
S2 0.00461 0.00382 -0.00502
Cu1 0.00824 0.00778 -0.00909
Cu2 0.00009 0.00062 0.00041
Cu3 -0.00111 -0.00253 -0.00208
Ag1 -0.00477 0.01180 -0.00883
Ag2 -0.00029 -0.03623 0.01846
In1 -0.00099 0.00230 0.00561
In2 -0.00229 -0.00176 0.00263
Sn1 0.00141 0.00050 -0.00127
Sn2 -0.00108 0.00101 0.00014
Sn3 0.00087 0.00282 -0.00215
Sn4 -0.00016 0.00105 0.00122

Ag2 moved by 0.00046 -0.01499 -0.00002
Li1 0.00193 -0.00026 -0.00166
Li2 -0.00049 -0.00024 0.00073
Li3 -0.00039 -0.00130 -0.00060
O1 0.00112 -0.00148 -0.00260
O2 0.00247 -0.00409 -0.00071
O3 0.00015 0.00235 0.00090
O4 0.00017 -0.00134 0.00047
O5 0.00099 -0.00419 -0.00104
O6 -0.00121 -0.00268 0.00004
O7 0.00000 0.00300 0.00161
O8 -0.00077 0.00212 0.00009
O9 -0.00086 0.00292 0.00049
O10 0.00030 -0.00129 -0.00271
O11 0.00197 -0.00043 0.00182
O12 -0.00131 -0.00420 -0.00061
Na1 -0.00002 0.00047 0.00021
Na2 0.00238 -0.00326 0.00341
S1 -0.00500 -0.00417 0.00688
S2 0.00119 0.00145 0.00076
Cu1 -0.00913 -0.00949 0.00757
Cu2 -0.00054 0.00018 0.00136
Cu3 0.00092 -0.00181 0.00073
Ag1 0.00627 -0.00345 0.00682
Ag2 -0.00309 0.03687 -0.01722
In1 -0.00065 -0.00320 -0.00431
In2 0.00341 0.00193 -0.00248
Sn1 0.00150 0.00052 0.00136
Sn2 -0.00061 -0.00028 -0.00149
Sn3 0.00106 -0.00428 0.00036
Sn4 -0.00195 -0.00038 -0.00018

Ag2 moved by -0.00005 -0.00529 0.01404
Li1 -0.00011 0.00190 0.00057
Li2 -0.00053 -0.00090 0.00099
Li3 -0.00036 -0.00123 0.00002
O1 0.00145 0.00049 0.00117
O2 -0.00008 -0.00091 0.00185
O3 -0.00061 -0.00008 -0.00102
O4 0.00052 -0.00207 -0.00114
O5 0.00055 -0.00221 -0.00148
O6 -0.00129 -0.00272 -0.00056
O7 0.00005 0.00350 0.00260
O8 -0.00043 0.00123 -0.00041
O9 -0.00113 0.00101 0.00112
O10 -0.00018 -0.00143 -0.00009
O11 0.00117 -0.00322 0.00097
O12 -0.00025 -0.00059 0.00039
Na1 0.00000 -0.00015 0.00150
Na2 0.00192 -0.00536 0.00382
S1 -0.01175 -0.00852 0.01852
S2 0.00117 0.00091 0.00139
Cu1 -0.01402 -0.02027 0.01481
Cu2 0.00042 0.00111 0.00425
Cu3 0.00121 0.00059 0.01364
Ag1 0.00813 -0.00843 0.00562
Ag2 0.02870 0.03112 -0.06324
In1 -0.01429 0.00692 -0.00496
In2 -0.00059 0.00700 0.00027
Sn1 0.00130 0.00161 0.00183
Sn2 -0.00014 0.00209 0.00157
Sn3 0.00058 -0.00070 -0.00261
Sn4 -0.00162 -0.00069 -0.00137

Ag2 moved by 0.00005 0.00529 -0.01404
Li1 -0.00035 -0.00002 -0.00017
Li2 -0.00030 -0.00005 0.00038
Li3 -0.00024 -0.00050 -0.00085
O1 0.00063 -0.00080 -0.00171
O2 -0.00082 0.00053 0.00106
O3 0.00043 0.00271 0.00235
O4 0.00071 0.00038 0.00257
O5 0.00047 -0.00519 -0.00098
O6 -0.00098 -0.00204 0.00107
O7 -0.00003 0.00198 0.00083
O8 -0.00075 0.00168 0.00053
O9 -0.00053 0.00082 -0.00067
O10 0.00054 0.00004 -0.00184
O11 0.00015 0.00065 0.00089
O12 0.00123 -0.00056 -0.00255
Na1 -0.00060 0.00049 -0.00248
Na2 -0.00083 0.00586 -0.00331
S1 0.01009 0.00643 -0.01805
S2 0.00458 0.00433 -0.00562
Cu1 0.01268 0.01775 -0.01609
Cu2 -0.00087 -0.00029 -0.00243
Cu3 -0.00114 -0.00477 -0.01366
Ag1 -0.00650 0.01643 -0.00769
Ag2 -0.03296 -0.03012 0.06398
In1 0.01260 -0.00761 0.00592
In2 0.00169 -0.00686 -0.00005
Sn1 0.00161 -0.00055 -0.00171
Sn2 -0.00156 -0.00133 -0.00283
Sn3 0.00143 -0.00073 0.00082
Sn4 -0.00060 0.00136 0.00230

In1 moved by 0.01500 0.00000 0.00000
Li1 0.00692 0.00907 0.00160
Li2 -0.00001 -0.00084 0.00096
Li3 -0.00057 -0.00086 0.00014
O1 0.00159 -0.00233 -0.00261
O2 0.00628 -0.00123 0.00271
O3 -0.00015 0.00023 0.00091
O4 -0.00016 -0.00255 -0.00070
O5 0.00175 -0.00603 -0.00176
O6 -0.00084 -0.00295 0.00050
O7 0.00022 0.00336 0.00226
O8 -0.00086 0.00151 -0.00047
O9 -0.00191 0.00275 0.00018
O10 -0.00109 -0.00067 -0.00103
O11 0.00114 -0.00150 0.00205
O12 0.00192 0.00234 -0.00103
Na1 -0.00074 0.00010 0.00034
Na2 0.00114 -0.00008 0.00034
S1 0.00392 -0.00750 0.01945
S2 0.00601 0.00218 -0.00311
Cu1 0.00418 -0.02161 0.00814
Cu2 -0.00426 -0.00042 0.00292
Cu3 0.00115 -0.00086 0.00370
Ag1 0.00913 0.02107 -0.00569
Ag2 0.05996 0.00130 -0.01312
In1 -0.09360 0.00582 -0.01276
In2 -0.00122 0.00451 -0.00016
Sn1 0.00045 -0.00111 -0.00181
Sn2 0.00022 0.00108 -0.00012
Sn3 0.00245 -0.00231 -0.00151
Sn4 -0.00322 -0.00250 -0.00028

In1 moved by -0.01500 0.00000 0.00000
Li1 -0.00732 -0.00695 -0.00111
Li2 -0.00082 -0.00011 0.00039
Li3 -0.00002 -0.00087 -0.00097
O1 0.00048 0.00198 0.00208
O2 -0.00716 0.00023 0.00001
O3 -0.00002 0.00239 0.00047
O4 0.00139 0.00086 0.00215
O5 -0.00077 -0.00140 -0.00068
O6 -0.00141 -0.00179 0.00005
O7 -0.00020 0.00212 0.00113
O8 -0.00032 0.00139 0.00060
O9 0.00023 -0.00099 0.00025
O10 0.00143 -0.00070 -0.00094
O11 0.00019 -0.00100 -0.00015
O12 -0.00089 -0.00353 -0.00117
Na1 0.00012 0.00025 -0.00136
Na2 0.00002 0.00045 0.00026
S1 -0.00637 0.00515 -0.01869
S2 -0.00010 0.00307 -0.00110
Cu1 -0.00457 0.01979 -0.01011
Cu2 0.00374 0.00132 -0.00141
Cu3 -0.00159 -0.00349 -0.00478
Ag1 -0.00793 -0.01286 0.00340
Ag2 -0.06177 -0.00215 0.01391
In1 0.08983 -0.00453 0.01570
In2 0.00235 -0.00442 0.00037
Sn1 0.00257 0.00215 0.00180
Sn2 -0.00194 -0.00032 -0.00116
Sn3 -0.00048 0.00086 -0.00023
Sn4 0.00111 0.00308 0.00131

In1 moved by -0.00046 0.01499 0.00002
Li1 0.01115 0.00392 0.00215
Li2 0.00021 0.00428 0.00117
Li3 -0.00078 -0.00227 -0.00228
O1 0.00218 0.00779 -0.00115
O2 0.00373 0.07515 0.01414
O3 0.00079 0.01010 0.00000
O4 0.00059 -0.00095 -0.00054
O5 0.00633 -0.01769 -0.00373
O6 -0.00367 -0.00491 -0.00604
O7 -0.00124 -0.00228 0.00687
O8 -0.00114 0.00143 0.00166
O9 0.00239 -0.00284 0.00441
O10 0.00014 -0.00428 -0.00132
O11 0.00116 -0.00272 0.00083
O12 -0.00206 -0.00748 -0.00409
Na1 -0.00051 0.00343 -0.00074
Na2 0.00175 -0.00221 -0.00243
S1 -0.00282 0.00305 -0.00830
S2 0.00026 0.00502 -0.00166
Cu1 -0.01533 0.02537 -0.00645
Cu2 -0.00266 -0.00422 -0.01737
Cu3 0.00355 -0.00746 -0.00649
Ag1 0.01429 0.03293 -0.00817
Ag2 -0.01039 0.00255 0.01020
In1 0.00701 -0.17227 -0.00174
In2 0.00182 0.00655 0.00896
Sn1 -0.01012 0.00968 0.03032
Sn2 -0.00043 -0.00066 0.00297
Sn3 0.00343 0.00719 -0.00265
Sn4 -0.00987 0.03380 -0.00850

In1 moved by 0.00046 -0.01499 -0.00002
Li1 -0.01142 -0.00198 -0.00166
Li2 -0.00104 -0.00522 0.00021
Li3 0.00017 0.00052 0.00141
O1 -0.00007 -0.00806 0.00057
O2 -0.00463 -0.06824 -0.00900
O3 -0.00096 -0.00740 0.00133
O4 0.00064 -0.00075 0.00198
O5 -0.00534 0.01025 0.00125
O6 0.00139 0.00015 0.00653
O7 0.00124 0.00766 -0.00338
O8 -0.00006 0.00147 -0.00149
O9 -0.00402 0.00458 -0.00393
O10 0.00023 0.00282 -0.00065
O11 0.00016 0.00015 0.00106
O12 0.00307 0.00622 0.00189
Na1 -0.00010 -0.00305 -0.00026
Na2 -0.00058 0.00251 0.00303
S1 0.00014 -0.00546 0.00965
S2 0.00551 0.00025 -0.00259
Cu1 0.01600 -0.02804 0.00488
Cu2 0.00218 0.00513 0.01921
Cu3 -0.00371 0.00314 0.00521
Ag1 -0.01398 -0.02548 0.00628
Ag2 0.00684 -0.00243 -0.00801
In1 -0.00901 0.16592 -0.00084
In2 -0.00074 -0.00640 -0.00888
Sn1 0.01293 -0.00846 -0.02990
Sn2 -0.00126 0.00142 -0.00425
Sn3 -0.00140 -0.00853 0.00085
Sn4 0.00760 -0.03270 0.00950

In1 moved by -0.00005 -0.00529 0.01404
Li1 -0.00097 0.00231 -0.00271
Li2 -0.00065 -0.00225 0.00114
Li3 -0.00086 -0.00103 0.00200
O1 -0.00004 -0.00210 -0.00133
O2 0.00006 -0.01092 0.01128
O3 0.00111 -0.00309 0.00025
O4 -0.00031 -0.00562 -0.00540
O5 -0.00051 -0.00029 -0.00174
O6 -0.00063 -0.00313 0.00018
O7 0.00081 0.00686 0.00217
O8 -0.00028 0.00086 -0.00188
O9 -0.00223 0.00293 0.00129
O10 0.00049 -0.00126 0.00424
O11 0.00250 -0.00378 0.00041
O12 0.00030 0.00229 0.00301
Na1 -0.00103 -0.00148 0.00322
Na2 -0.00018 -0.00170 0.00270
S1 0.01217 -0.01326 0.04517
S2 0.00515 -0.00064 0.00218
Cu1 0.01291 -0.01839 0.00101
Cu2 0.00256 -0.00736 0.04315
Cu3 -0.00126 -0.00083 0.00065
Ag1 -0.01116 -0.01911 0.00207
Ag2 -0.00389 0.00354 -0.00557
In1 -0.01512 0.05968 -0.10755
In2 -0.00057 0.01470 0.00204
Sn1 0.00102 0.00851 0.00169
Sn2 0.00199 0.00501 0.00428
Sn3 0.00024 -0.00216 -0.00294
Sn4 -0.00184 -0.00828 -0.00499

In1 moved by 0.00005 0.00529 -0.01404
Li1 0.00043 -0.00050 0.00311
Li2 -0.00018 0.00130 0.00022
Li3 0.00024 -0.00070 -0.00282
O1 0.00211 0.00175 0.00084
O2 -0.00102 0.01012 -0.00843
O3 -0.00127 0.00568 0.00114
O4 0.00156 0.00395 0.00689
O5 0.00148 -0.00708 -0.00069
O6 -0.00163 -0.00163 0.00039
O7 -0.00080 -0.00145 0.00121
O8 -0.00091 0.00205 0.00200
O9 0.00057 -0.00112 -0.00089
O10 -0.00012 -0.00011 -0.00624
O11 -0.00120 0.00125 0.00147
O12 0.00070 -0.00344 -0.00521
Na1 0.00041 0.00183 -0.00425
Na2 0.00139 0.00206 -0.00210
S1 -0.01616 0.01103 -0.04687
S2 0.00061 0.00583 -0.00629
Cu1 -0.01285 0.01648 -0.00320
Cu2 -0.00270 0.00745 -0.03849
Cu3 0.00093 -0.00349 -0.00184
Ag1 0.01194 0.02714 -0.00455
Ag2 0.00031 -0.00369 0.00799
In1 0.01457 -0.05798 0.10852
In2 0.00168 -0.01471 -0.00183
Sn1 0.00191 -0.00739 -0.00181
Sn2 -0.00366 -0.00423 -0.00560
Sn3 0.00178 0.00072 0.00123
Sn4 -0.00033 0.00887 0.00612

In2 moved by 0.01500 0.00000 0.00000
Li1 0.00043 0.00081 0.00010
Li2 0.00146 -0.00034 0.00101
Li3 -0.00294 -0.00123 -0.00071
O1 -0.00197 -0.00342 -0.00281
O2 0.00105 -0.00009 0.00180
O3 0.00339 0.00333 0.00526
O4 0.02939 0.00097 0.04460
O5 0.00201 -0.00411 -0.00211
O6 0.00054 -0.00208 0.00862
O7 0.00421 0.00957 -0.00180
O8 -0.01249 0.00378 0.00167
O9 -0.00311 -0.00277 -0.00051
O10 0.02387 0.02369 -0.03048
O11 0.11853 -0.03922 -0.00998
O12 0.00181 0.00148 -0.00581
Na1 -0.00401 -0.00021 -0.00091
Na2 0.00025 0.00010 0.00046
S1 0.00383 -0.01945 0.00078
S2 0.00234 0.00258 -0.00247
Cu1 -0.00016 0.00024 -0.00154
Cu2 -0.00033 -0.00039 0.00030
Cu3 0.00040 -0.00157 -0.00026
Ag1 0.00017 0.00259 -0.00550
Ag2 0.00148 -0.00277 -0.00116
In1 -0.00267 0.00082 -0.00010
In2 -0.21580 0.03147 0.00161
Sn1 -0.01157 0.00477 0.00578
Sn2 0.03491 -0.00304 -0.01793
Sn3 0.03698 -0.01306 0.01125
Sn4 -0.01223 0.00753 0.00085

In2 moved by -0.01500 0.00000 0.00000
Li1 -0.00088 0.00109 0.00032
Li2 -0.00227 -0.00060 0.00035
Li3 0.00232 -0.00045 -0.00011
O1 0.00403 0.00304 0.00223
O2 -0.00191 -0.00031 0.00108
O3 -0.00352 -0.00065 -0.00386
O4 -0.02827 -0.00282 -0.04497
O5 -0.00097 -0.00333 -0.00035
O6 -0.00280 -0.00266 -0.00799
O7 -0.00412 -0.00404 0.00519
O8 0.01127 -0.00090 -0.00155
O9 0.00142 0.00450 0.00095
O10 -0.02352 -0.02607 0.02971
O11 -0.10573 0.03231 0.01062
O12 -0.00083 -0.00264 0.00358
Na1 0.00338 0.00051 -0.00006
Na2 0.00092 0.00026 0.00017
S1 -0.00634 0.01659 0.00037
S2 0.00343 0.00268 -0.00179
Cu1 -0.00021 -0.00153 -0.00066
Cu2 -0.00012 0.00120 0.00149
Cu3 -0.00057 -0.00276 -0.00100
Ag1 0.00098 0.00599 0.00302
Ag2 -0.00500 0.00272 0.00332
In1 0.00090 -0.00164 0.00139
In2 0.20492 -0.02473 0.00065
Sn1 0.01434 -0.00367 -0.00557
Sn2 -0.03630 0.00350 0.01615
Sn3 -0.03467 0.01114 -0.01274
Sn4 0.00990 -0.00674 0.00008

In2 moved by -0.00046 0.01499 0.00002
Li1 0.00008 0.00366 0.00009
Li2 -0.00042 -0.00234 -0.00094
Li3 -0.00044 0.01482 0.00575
O1 0.00123 -0.00284 -0.00359
O2 0.00050 -0.00779 -0.00032
O3 -0.00069 -0.00444 -0.00931
O4 0.00761 0.00891 0.00655
O5 0.00092 -0.00370 0.00177
O6 -0.00178 0.00146 -0.00175
O7 0.00300 -0.01111 0.00599
O8 -0.00689 -0.00674 -0.00587
O9 -0.00023 -0.00932 0.00245
O10 0.02735 0.04399 -0.04104
O11 -0.04901 0.02344 0.00211
O12 0.00155 0.00137 0.00795
Na1 -0.00066 0.00088 -0.01122
Na2 0.00000 0.00791 0.00073
S1 -0.01755 0.10439 -0.00166
S2 0.00231 0.00332 -0.00459
Cu1 -0.00074 -0.00632 -0.00266
Cu2 0.00088 0.00429 0.00463
Cu3 -0.00050 0.00022 0.00142
Ag1 0.00070 -0.00121 -0.00919
Ag2 -0.00735 -0.00199 0.00779
In1 0.00367 0.00621 0.01897
In2 0.03602 -0.21200 0.02304
Sn1 0.00045 0.00218 0.01063
Sn2 -0.00176 0.00053 0.02286
Sn3 0.00468 0.02011 -0.01259
Sn4 -0.00313 0.02211 -0.01800

In2 moved by 0.00046 -0.01499 -0.00002
Li1 -0.00052 -0.00177 0.00034
Li2 -0.00040 0.00138 0.00231
Li3 -0.00017 -0.01679 -0.00671
O1 0.00085 0.00246 0.00302
O2 -0.00138 0.00740 0.00316
O3 0.00051 0.00703 0.01075
O4 -0.00590 -0.01033 -0.00423
O5 0.00010 -0.00373 -0.00426
O6 -0.00048 -0.00621 0.00218
O7 -0.00308 0.01672 -0.00271
O8 0.00586 0.00960 0.00607
O9 -0.00146 0.01110 -0.00205
O10 -0.02863 -0.04654 0.04173
O11 0.05100 -0.02542 -0.00032
O12 -0.00062 -0.00258 -0.01017
Na1 0.00005 -0.00054 0.01007
Na2 0.00119 -0.00757 -0.00009
S1 0.01347 -0.09958 0.00370
S2 0.00346 0.00196 0.00032
Cu1 0.00039 0.00501 0.00049
Cu2 -0.00133 -0.00348 -0.00281
Cu3 0.00031 -0.00454 -0.00269
Ag1 0.00045 0.00979 0.00670
Ag2 0.00376 0.00187 -0.00561
In1 -0.00535 -0.00692 -0.01749
In2 -0.03307 0.20499 -0.02747
Sn1 0.00240 -0.00098 -0.01039
Sn2 0.00013 0.00056 -0.02417
Sn3 -0.00257 -0.02141 0.01103
Sn4 0.00081 -0.02149 0.01927

In2 moved by -0.00005 -0.00529 0.01404
Li1 -0.00035 0.00069 0.00409
Li2 -0.00046 -0.00334 0.00643
Li3 -0.00073 0.00067 -0.00565
O1 0.00058 -0.00962 -0.01102
O2 0.00001 -0.00058 -0.00396
O3 0.00297 -0.00889 -0.00123
O4 0.03735 -0.00137 0.08964
O5 0.00039 0.00307 -0.01697
O6 0.00154 -0.00526 -0.01100
O7 -0.00530 0.00879 0.00504
O8 -0.00108 -0.00369 0.01264
O9 -0.00033 0.01067 -0.00189
O10 -0.03922 -0.06375 0.07345
O11 0.00436 -0.00990 0.02311
O12 0.00013 0.00129 -0.00842
Na1 -0.00029 -0.01282 0.01172
Na2 0.00080 -0.00179 -0.00098
S1 0.00283 -0.02807 0.00798
S2 0.00360 0.00332 -0.00466
Cu1 -0.00089 0.00253 -0.00085
Cu2 0.00088 0.00361 0.00302
Cu3 -0.00147 0.00154 0.00068
Ag1 -0.00062 0.00713 0.01201
Ag2 -0.00205 0.00299 -0.00027
In1 -0.00266 0.00563 -0.00071
In2 -0.00345 0.10034 -0.21841
Sn1 -0.00276 0.01140 0.03732
Sn2 0.01283 0.02680 -0.00589
Sn3 -0.01060 -0.01523 -0.01642
Sn4 0.00379 -0.02619 0.02120

In2 moved by 0.00005 0.00529 -0.01404
Li1 -0.00009 0.00118 -0.00368
Li2 -0.00036 0.00241 -0.00509
Li3 0.00013 -0.00234 0.00483
O1 0.00149 0.00925 0.01044
O2 -0.00089 0.00019 0.00687
O3 -0.00316 0.01156 0.00254
O4 -0.03998 -0.00170 -0.09483
O5 0.00064 -0.01048 0.01456
O6 -0.00396 0.00063 0.01159
O7 0.00527 -0.00331 -0.00155
O8 -0.00007 0.00652 -0.01252
O9 -0.00134 -0.00891 0.00235
O10 0.03544 0.05697 -0.07003
O11 -0.00397 0.00777 -0.02121
O12 0.00078 -0.00245 0.00625
Na1 -0.00032 0.01342 -0.01300
Na2 0.00037 0.00213 0.00161
S1 -0.00552 0.02558 -0.00653
S2 0.00219 0.00192 0.00039
Cu1 0.00049 -0.00381 -0.00136
Cu2 -0.00133 -0.00278 -0.00121
Cu3 0.00127 -0.00585 -0.00195
Ag1 0.00173 0.00148 -0.01432
Ag2 -0.00148 -0.00309 0.00234
In1 0.00097 -0.00638 0.00198
In2 0.01398 -0.09371 0.21986
Sn1 0.00552 -0.01052 -0.03747
Sn2 -0.01451 -0.02617 0.00485
Sn3 0.01261 0.01382 0.01447
Sn4 -0.00611 0.02665 -0.02017

Sn1 moved by 0.01500 0.00000 0.00000
Li1 0.01983 -0.00052 0.00314
Li2 0.01472 0.00106 -0.00200
Li3 -0.00520 -0.00019 0.00120
O1 0.09150 0.04900 0.01895
O2 0.03189 -0.00674 -0.02362
O3 0.03086 -0.01938 0.02239
O4 0.03357 -0.01119 -0.02385
O5 0.03363 -0.02664 0.00751
O6 0.10298 0.06965 0.03073
O7 -0.00075 0.00151 0.00292
O8 -0.00550 -0.00188 0.00570
O9 -0.00144 -0.00031 -0.00289
O10 0.00017 -0.00034 -0.00127
O11 -0.00034 -0.00045 -0.00763
O12 0.00202 -0.00281 0.00002
Na1 -0.00818 0.00054 -0.00058
Na2 0.00144 0.00016 0.00080
S1 -0.00044 0.00249 0.00388
S2 0.00003 0.00082 -0.00065
Cu1 0.00066 -0.00053 -0.00132
Cu2 0.00105 -0.00916 -0.00459
Cu3 0.00010 0.01520 0.00294
Ag1 0.00065 0.00000 -0.00047
Ag2 -0.00181 -0.00009 0.00090
In1 -0.00192 -0.01191 -0.00413
In2 -0.01242 -0.00135 -0.00489
Sn1 -0.44570 -0.04076 -0.03055
Sn2 0.13344 -0.01881 0.00411
Sn3 0.00879 -0.00246 -0.00116
Sn4 -0.02382 0.01507 0.00442

Sn1 moved by -0.01500 0.00000 0.00000
Li1 -0.02034 0.00227 -0.00309
Li2 -0.01552 -0.00170 0.00330
Li3 0.00462 -0.00152 -0.00206
O1 -0.09872 -0.05526 -0.02096
O2 -0.03266 0.00609 0.02544
O3 -0.03078 0.02071 -0.02010
O4 -0.03273 0.01011 0.02691
O5 -0.03260 0.01999 -0.01041
O6 -0.09659 -0.06822 -0.02691
O7 0.00078 0.00397 0.00048
O8 0.00434 0.00479 -0.00560
O9 -0.00026 0.00207 0.00336
O10 0.00018 -0.00104 -0.00073
O11 0.00164 -0.00207 0.00946
O12 -0.00100 0.00160 -0.00216
Na1 0.00755 -0.00031 -0.00050
Na2 -0.00029 0.00018 -0.00017
S1 -0.00229 -0.00485 -0.00269
S2 0.00575 0.00443 -0.00360
Cu1 -0.00104 -0.00076 -0.00086
Cu2 -0.00153 0.01000 0.00642
Cu3 -0.00031 -0.01969 -0.00425
Ag1 0.00050 0.00858 -0.00195
Ag2 -0.00174 0.00000 0.00126
In1 0.00019 0.01119 0.00552
In2 0.01348 0.00139 0.00505
Sn1 0.44931 0.04263 0.02586
Sn2 -0.13499 0.01890 -0.00327
Sn3 -0.00679 0.00102 -0.00057
Sn4 0.02162 -0.01453 -0.00315

Sn1 moved by -0.00046 0.01499 0.00002
Li1 -0.00202 -0.00838 0.00357
Li2 -0.00424 0.00786 -0.00142
Li3 0.00234 0.00320 -0.01049
O1 0.05069 0.05126 0.01151
O2 -0.01295 0.03317 0.01442
O3 -0.02329 0.07576 -0.03427
O4 -0.01339 0.03511 0.02212
O5 -0.03009 0.07008 -0.01848
O6 0.05494 0.07434 0.01469
O7 0.00032 0.00580 0.00571
O8 0.00191 0.00579 0.01285
O9 0.00351 0.00820 0.00849
O10 0.00131 -0.00429 0.00340
O11 0.00100 0.00537 -0.00161
O12 -0.00367 -0.00553 0.00599
Na1 0.00028 0.03082 0.01214
Na2 0.00001 0.00133 -0.00091
S1 -0.00166 -0.00286 -0.00477
S2 0.00484 -0.00360 -0.00284
Cu1 -0.00062 0.00292 0.00046
Cu2 -0.00138 0.01819 0.00806
Cu3 0.00174 0.01222 0.00385
Ag1 -0.00025 0.01641 -0.00283
Ag2 -0.00180 -0.00007 0.00221
In1 -0.00243 0.00906 0.01267
In2 0.00516 0.00172 0.01258
Sn1 -0.02636 -0.34677 0.01463
Sn2 -0.01902 -0.06879 -0.02767
Sn3 -0.00041 -0.00756 -0.01381
Sn4 0.01530 -0.02077 -0.05024

Sn1 moved by 0.00046 -0.01499 -0.00002
Li1 0.00157 0.01029 -0.00306
Li2 0.00342 -0.00881 0.00273
Li3 -0.00290 -0.00493 0.00973
O1 -0.05118 -0.05195 -0.01235
O2 0.01204 -0.03321 -0.01156
O3 0.02653 -0.07800 0.03978
O4 0.01438 -0.03686 -0.02000
O5 0.02811 -0.07149 0.01203
O6 -0.05460 -0.07842 -0.01333
O7 -0.00030 -0.00033 -0.00232
O8 -0.00305 -0.00295 -0.01268
O9 -0.00519 -0.00638 -0.00805
O10 -0.00095 0.00295 -0.00535
O11 0.00031 -0.00789 0.00359
O12 0.00463 0.00439 -0.00808
Na1 -0.00089 -0.02981 -0.01283
Na2 0.00114 -0.00095 0.00155
S1 -0.00108 0.00052 0.00602
S2 0.00094 0.00880 -0.00142
Cu1 0.00026 -0.00422 -0.00267
Cu2 0.00093 -0.01748 -0.00625
Cu3 -0.00194 -0.01655 -0.00513
Ag1 0.00138 -0.00788 0.00039
Ag2 -0.00175 -0.00004 -0.00010
In1 0.00077 -0.00972 -0.01141
In2 -0.00408 -0.00178 -0.01254
Sn1 0.02892 0.34564 -0.01570
Sn2 0.01741 0.06980 0.02605
Sn3 0.00241 0.00612 0.01199
Sn4 -0.01744 0.02111 0.05097

Sn1 moved by -0.00005 -0.00529 0.01404
Li1 -0.00025 0.00860 0.00074
Li2 0.00376 -0.00480 -0.00731
Li3 -0.00031 -0.01170 0.01131
O1 -0.00927 -0.00935 0.02913
O2 -0.02266 -0.00659 0.07057
O3 0.02524 -0.05252 0.06007
O4 -0.02029 0.01184 0.05685
O5 0.02008 -0.04764 0.04113
O6 0.01037 -0.01279 0.03252
O7 0.00231 0.00697 -0.01365
O8 0.00201 0.01063 -0.01656
O9 -0.00717 0.00377 -0.01607
O10 -0.00032 0.00829 -0.01626
O11 0.00056 -0.00126 -0.01354
O12 0.00553 0.00820 -0.00897
Na1 -0.00052 0.00311 -0.00987
Na2 0.00033 -0.00068 0.00316
S1 -0.00130 -0.00656 -0.00560
S2 0.00030 0.00542 0.00259
Cu1 -0.00045 -0.00133 -0.00459
Cu2 -0.00039 -0.01659 -0.00674
Cu3 -0.00109 -0.00700 -0.00245
Ag1 0.00204 -0.00425 0.00173
Ag2 -0.00161 -0.00127 0.00198
In1 -0.00196 0.02456 0.00885
In2 0.00436 0.00950 0.03704
Sn1 -0.00934 0.13640 -0.36870
Sn2 0.00285 -0.00214 0.01473
Sn3 -0.00027 -0.01199 0.02809
Sn4 -0.00278 -0.03886 0.08981

Sn1 moved by 0.00005 0.00529 -0.01404
Li1 -0.00027 -0.00682 -0.00027
Li2 -0.00458 0.00388 0.00874
Li3 -0.00025 0.00976 -0.01204
O1 0.01235 0.00962 -0.02968
O2 0.02457 0.00439 -0.07348
O3 -0.02241 0.05017 -0.05594
O4 0.01923 -0.01161 -0.05164
O5 -0.02147 0.04539 -0.04625
O6 -0.01371 0.00749 -0.03253
O7 -0.00230 -0.00149 0.01705
O8 -0.00305 -0.00773 0.01672
O9 0.00558 -0.00202 0.01661
O10 0.00068 -0.00975 0.01425
O11 0.00070 -0.00132 0.01545
O12 -0.00458 -0.00950 0.00680
Na1 -0.00008 -0.00290 0.00880
Na2 0.00081 0.00099 -0.00256
S1 -0.00143 0.00422 0.00677
S2 0.00549 -0.00016 -0.00686
Cu1 0.00009 0.00007 0.00242
Cu2 -0.00006 0.01738 0.00854
Cu3 0.00093 0.00277 0.00120
Ag1 -0.00091 0.01284 -0.00412
Ag2 -0.00194 0.00118 0.00017
In1 0.00028 -0.02542 -0.00748
In2 -0.00334 -0.00922 -0.03660
Sn1 0.01104 -0.13638 0.37301
Sn2 -0.00446 0.00306 -0.01644
Sn3 0.00227 0.01064 -0.02984
Sn4 0.00063 0.04045 -0.09076

Sn2 moved by 0.01500 0.00000 0.00000
Li1 -0.00487 0.00235 -0.00042
Li2 -0.00597 -0.00081 0.00162
Li3 0.01642 -0.00197 -0.00321
O1 0.02778 -0.00590 -0.02860
O2 -0.00468 -0.00008 -0.00556
O3 0.04489 0.02642 0.00534
O4 0.05208 0.03785 0.00959
O5 -0.00472 -0.00659 0.00285
O6 0.03819 -0.04748 0.03032
O7 0.00150 0.00020 0.00345
O8 0.04630 -0.04504 0.03132
O9 -0.00167 0.00253 -0.00389
O10 -0.00103 -0.00219 -0.00690
O11 0.02422 -0.01352 -0.01116
O12 0.00011 -0.00119 -0.00051
Na1 0.00427 0.00212 -0.00232
Na2 -0.00119 -0.00130 -0.00009
S1 -0.00253 -0.00402 -0.00493
S2 0.00514 0.00346 -0.00282
Cu1 -0.00078 -0.00142 -0.00048
Cu2 -0.00097 0.01448 0.00897
Cu3 0.00039 -0.01242 -0.00369
Ag1 0.00087 0.00524 -0.00062
Ag2 -0.00222 -0.00029 0.00173
In1 0.00023 0.00004 0.00388
In2 0.03624 0.00033 0.01513
Sn1 0.13560 -0.01323 -0.00198
Sn2 -0.38775 0.05037 -0.04642
Sn3 -0.02292 0.01354 0.00722
Sn4 0.00685 -0.00151 0.00219

Sn2 moved by -0.01500 0.00000 0.00000
Li1 0.00442 -0.00047 0.00087
Li2 0.00512 -0.00016 -0.00025
Li3 -0.01706 -0.00005 0.00252
O1 -0.02523 0.00510 0.02636
O2 0.00381 -0.00033 0.00845
O3 -0.05090 -0.02778 -0.00570
O4 -0.04440 -0.03498 -0.00726
O5 0.00571 -0.00085 -0.00525
O6 -0.04117 0.04505 -0.03144
O7 -0.00153 0.00525 -0.00010
O8 -0.04751 0.04662 -0.03002
O9 0.00003 -0.00075 0.00436
O10 0.00141 0.00084 0.00491
O11 -0.02298 0.01127 0.01370
O12 0.00086 -0.00002 -0.00166
Na1 -0.00485 -0.00173 0.00128
Na2 0.00236 0.00166 0.00071
S1 -0.00023 0.00166 0.00610
S2 0.00062 0.00182 -0.00144
Cu1 0.00041 0.00013 -0.00171
Cu2 0.00048 -0.01379 -0.00721
Cu3 -0.00057 0.00810 0.00242
Ag1 0.00027 0.00337 -0.00181
Ag2 -0.00134 0.00021 0.00041
In1 -0.00193 -0.00084 -0.00251
In2 -0.03495 0.00004 -0.01443
Sn1 -0.13283 0.01493 -0.00011
Sn2 0.38588 -0.05165 0.04937
Sn3 0.02492 -0.01487 -0.00929
Sn4 -0.00906 0.00220 -0.00124

Sn2 moved by -0.00046 0.01499 0.00002
Li1 0.00238 -0.00326 -0.00144
Li2 0.00140 0.01010 -0.01011
Li3 -0.00385 0.00266 -0.00533
O1 -0.00935 0.03183 0.01837
O2 0.00281 0.00822 0.00576
O3 0.02370 0.05536 -0.00261
O4 0.03689 0.05219 0.00338
O5 0.00429 -0.00540 0.01358
O6 -0.04689 0.10828 -0.04563
O7 -0.00338 0.00610 0.01249
O8 -0.04938 0.10472 -0.04922
O9 0.00214 -0.00096 0.01095
O10 0.00459 0.00886 0.00039
O11 -0.01751 0.03813 0.01195
O12 0.00073 -0.00015 0.00047
Na1 -0.00149 0.00992 -0.00170
Na2 0.00130 0.00870 -0.00251
S1 -0.00146 -0.00483 -0.00558
S2 0.00244 -0.00412 -0.00397
Cu1 0.00018 0.00028 -0.00002
Cu2 0.00255 0.01174 0.00715
Cu3 -0.00172 0.00636 0.00585
Ag1 0.00012 0.00688 -0.00151
Ag2 -0.00196 0.00060 0.00312
In1 -0.00018 -0.00140 0.00515
In2 -0.00383 -0.00019 0.02787
Sn1 -0.02160 -0.06911 -0.02895
Sn2 0.06260 -0.34201 0.08847
Sn3 0.01664 -0.03223 -0.04136
Sn4 -0.00236 -0.00727 -0.01499

Sn2 moved by 0.00046 -0.01499 -0.00002
Li1 -0.00282 0.00514 0.00192
Li2 -0.00227 -0.01099 0.01128
Li3 0.00324 -0.00434 0.00455
O1 0.01157 -0.03184 -0.01924
O2 -0.00367 -0.00863 -0.00298
O3 -0.02583 -0.05353 0.00346
O4 -0.03336 -0.05284 -0.00158
O5 -0.00334 -0.00195 -0.01600
O6 0.04014 -0.10757 0.04154
O7 0.00343 -0.00070 -0.00915
O8 0.05186 -0.10667 0.05483
O9 -0.00379 0.00273 -0.01048
O10 -0.00420 -0.01024 -0.00231
O11 0.01861 -0.04067 -0.00953
O12 0.00026 -0.00103 -0.00260
Na1 0.00089 -0.00956 0.00065
Na2 -0.00013 -0.00840 0.00322
S1 -0.00130 0.00252 0.00676
S2 0.00334 0.00940 -0.00019
Cu1 -0.00056 -0.00159 -0.00219
Cu2 -0.00309 -0.01094 -0.00537
Cu3 0.00155 -0.01063 -0.00714
Ag1 0.00104 0.00169 -0.00095
Ag2 -0.00160 -0.00070 -0.00098
In1 -0.00151 0.00067 -0.00377
In2 0.00496 0.00006 -0.02767
Sn1 0.02436 0.06976 0.02928
Sn2 -0.06351 0.34185 -0.09085
Sn3 -0.01462 0.03104 0.03957
Sn4 0.00013 0.00796 0.01595

Sn2 moved by -0.00005 -0.00529 0.01404
Li1 -0.00081 0.00139 0.01734
Li2 -0.00102 -0.01366 0.01149
Li3 0.00414 -0.00685 -0.00660
O1 -0.01486 0.00199 0.06548
O2 -0.00084 -0.00253 -0.01718
O3 0.00499 -0.01727 0.03253
O4 -0.01196 -0.01495 0.04066
O5 0.00040 0.00766 -0.01752
O6 0.03351 -0.08261 0.06451
O7 0.00674 0.01019 -0.01352
O8 0.05094 -0.09696 0.09001
O9 -0.00406 0.00792 -0.01603
O10 -0.00292 -0.00433 -0.01726
O11 -0.00291 -0.00031 0.05704
O12 0.00247 -0.00029 -0.01580
Na1 0.00158 -0.00465 -0.00279
Na2 -0.00075 -0.00812 0.00129
S1 0.00035 -0.00208 -0.00078
S2 0.00362 0.00547 -0.00140
Cu1 -0.00031 0.00144 -0.00093
Cu2 0.00106 0.00203 0.00279
Cu3 -0.00160 0.01366 0.00304
Ag1 0.00062 0.00374 0.00330
Ag2 -0.00139 0.00050 0.00283
In1 -0.00062 0.00333 0.00528
In2 -0.01435 0.02168 -0.00729
Sn1 0.01108 0.00005 0.01668
Sn2 -0.06322 0.20448 -0.42743
Sn3 0.00080 -0.02331 0.09750
Sn4 -0.00089 -0.00759 0.03276

Sn2 moved by 0.00005 0.00529 -0.01404
Li1 0.00041 0.00041 -0.01716
Li2 0.00014 0.01297 -0.01022
Li3 -0.00477 0.00509 0.00569
O1 0.01968 -0.00413 -0.07058
O2 0.00008 0.00221 0.02004
O3 -0.00458 0.02025 -0.03098
O4 0.01265 0.01286 -0.03914
O5 0.00048 -0.01512 0.01506
O6 -0.03986 0.08362 -0.06691
O7 -0.00663 -0.00469 0.01681
O8 -0.04732 0.09210 -0.08436
O9 0.00238 -0.00611 0.01650
O10 0.00322 0.00287 0.01527
O11 0.00251 -0.00043 -0.05103
O12 -0.00147 -0.00098 0.01359
Na1 -0.00219 0.00501 0.00179
Na2 0.00192 0.00839 -0.00066
S1 -0.00309 -0.00021 0.00200
S2 0.00217 -0.00022 -0.00286
Cu1 -0.00006 -0.00271 -0.00124
Cu2 -0.00151 -0.00113 -0.00094
Cu3 0.00143 -0.01799 -0.00431
Ag1 0.00053 0.00488 -0.00572
Ag2 -0.00217 -0.00059 -0.00069
In1 -0.00109 -0.00417 -0.00393
In2 0.01546 -0.02147 0.00734
Sn1 -0.00827 0.00080 -0.01621
Sn2 0.05982 -0.20121 0.42182
Sn3 0.00126 0.02140 -0.09720
Sn4 -0.00134 0.00831 -0.03174

Sn3 moved by 0.01500 0.00000 0.00000
Li1 -0.00508 0.00129 0.00150
Li2 -0.00453 0.00054 -0.00127
Li3 0.01525 -0.00251 0.00214
O1 0.00047 -0.00062 0.00264
O2 -0.00467 -0.00471 0.00739
O3 0.00141 0.00035 -0.00188
O4 -0.00093 -0.00443 0.00324
O5 -0.00475 -0.00314 -0.00631
O6 -0.00239 -0.00224 -0.00197
O7 0.07809 0.05644 0.02615
O8 0.03927 -0.01595 -0.03676
O9 0.03468 -0.04082 0.02146
O10 0.05871 0.03552 0.01310
O11 0.02683 -0.02512 0.01005
O12 0.03442 -0.00377 -0.03411
Na1 0.00049 0.00025 -0.00048
Na2 -0.00825 0.00052 0.00051
S1 -0.00245 -0.00422 0.00137
S2 0.00396 0.00436 -0.00010
Cu1 -0.00168 -0.01003 -0.00545
Cu2 0.00065 0.00124 0.00152
Cu3 -0.00113 -0.00289 -0.00163
Ag1 0.00200 0.00744 0.00778
Ag2 -0.00217 -0.00015 0.00057
In1 0.00062 0.00206 0.00079
In2 0.03647 0.00506 -0.01053
Sn1 0.00924 -0.00066 -0.00170
Sn2 -0.02477 0.01520 0.00481
Sn3 -0.41887 0.00013 0.00865
Sn4 0.13889 -0.00917 -0.01146

Sn3 moved by -0.01500 0.00000 0.00000
Li1 0.00464 0.00062 -0.00109
Li2 0.00368 -0.00148 0.00261
Li3 -0.01589 0.00064 -0.00322
O1 0.00164 0.00032 -0.00319
O2 0.00381 0.00435 -0.00457
O3 -0.00161 0.00227 0.00328
O4 0.00218 0.00278 -0.00175
O5 0.00574 -0.00427 0.00383
O6 0.00010 -0.00251 0.00245
O7 -0.08588 -0.05685 -0.02475
O8 -0.04046 0.01847 0.03565
O9 -0.03588 0.04060 -0.01994
O10 -0.05151 -0.03269 -0.01315
O11 -0.02554 0.02329 -0.00868
O12 -0.03389 0.00303 0.03387
Na1 -0.00108 0.00010 -0.00055
Na2 0.00944 -0.00003 0.00017
S1 -0.00030 0.00187 -0.00019
S2 0.00181 0.00090 -0.00416
Cu1 0.00131 0.00871 0.00326
Cu2 -0.00110 -0.00042 0.00029
Cu3 0.00095 -0.00144 0.00036
Ag1 -0.00083 0.00121 -0.01012
Ag2 -0.00139 0.00006 0.00157
In1 -0.00232 -0.00286 0.00058
In2 -0.03519 -0.00443 0.01047
Sn1 -0.00634 0.00168 0.00182
Sn2 0.02306 -0.01455 -0.00580
Sn3 0.42184 0.00190 -0.01353
Sn4 -0.14122 0.00871 0.01451

Sn3 moved by -0.00046 0.01499 0.00002
Li1 0.00180 0.00944 -0.01097
Li2 0.00194 -0.00240 -0.00017
Li3 -0.00153 -0.00465 0.00791
O1 0.00132 -0.00016 0.00027
O2 0.00319 -0.00853 0.01400
O3 -0.00051 0.00670 0.00079
O4 0.00332 0.00461 0.00974
O5 0.00546 0.00507 0.00759
O6 0.00148 -0.00227 0.01049
O7 0.05022 0.06951 0.01939
O8 -0.01991 0.04520 0.01871
O9 -0.03545 0.09889 -0.02984
O10 0.03133 0.05106 -0.00098
O11 -0.02740 0.07803 -0.03048
O12 -0.00985 0.03396 0.02371
Na1 -0.00074 0.00136 -0.00117
Na2 0.00087 0.03074 0.01775
S1 0.00090 -0.00771 0.00022
S2 0.00293 0.00164 -0.00352
Cu1 -0.00079 0.00476 0.00167
Cu2 0.00025 0.00116 0.00212
Cu3 -0.00050 -0.00034 0.00108
Ag1 0.00104 0.00694 0.00600
Ag2 -0.00061 0.00355 0.00245
In1 -0.00251 0.00735 0.00209
In2 -0.01261 0.02025 -0.00755
Sn1 -0.00053 -0.00633 -0.01453
Sn2 0.01412 -0.03143 -0.03624
Sn3 0.01297 -0.35777 0.03052
Sn4 -0.02043 -0.05870 -0.04104

Sn3 moved by 0.00046 -0.01499 -0.00002
Li1 -0.00221 -0.00758 0.01154
Li2 -0.00278 0.00145 0.00147
Li3 0.00094 0.00300 -0.00874
O1 0.00077 -0.00018 -0.00087
O2 -0.00398 0.00804 -0.01118
O3 0.00029 -0.00408 0.00050
O4 -0.00209 -0.00622 -0.00827
O5 -0.00448 -0.01255 -0.01000
O6 -0.00375 -0.00248 -0.00999
O7 -0.05325 -0.06523 -0.01670
O8 0.01877 -0.04196 -0.01866
O9 0.03835 -0.10389 0.03451
O10 -0.02934 -0.05209 -0.00059
O11 0.02591 -0.07578 0.02819
O12 0.01088 -0.03560 -0.02585
Na1 0.00013 -0.00104 0.00013
Na2 0.00027 -0.03103 -0.01758
S1 -0.00365 0.00545 0.00098
S2 0.00284 0.00364 -0.00074
Cu1 0.00042 -0.00612 -0.00390
Cu2 -0.00070 -0.00032 -0.00029
Cu3 0.00032 -0.00397 -0.00231
Ag1 0.00013 0.00162 -0.00844
Ag2 -0.00294 -0.00361 -0.00031
In1 0.00076 -0.00812 -0.00069
In2 0.01377 -0.02022 0.00760
Sn1 0.00343 0.00738 0.01466
Sn2 -0.01580 0.03189 0.03500
Sn3 -0.01168 0.35962 -0.03134
Sn4 0.01843 0.05995 0.04188

Sn3 moved by -0.00005 -0.00529 0.01404
Li1 -0.00015 -0.01208 0.01205
Li2 -0.00054 0.00022 0.01477
Li3 -0.00529 0.00720 -0.00127
O1 0.00399 0.00142 -0.01506
O2 -0.00023 0.00986 -0.00837
O3 -0.00546 -0.00323 -0.01390
O4 0.00499 0.00747 -0.01126
O5 -0.00095 -0.00157 -0.02047
O6 -0.00403 0.00310 -0.01488
O7 -0.00587 -0.00657 0.03830
O8 -0.02988 0.01398 0.08641
O9 0.02752 -0.07235 0.05376
O10 0.00468 -0.01910 0.03383
O11 0.01287 -0.05464 0.05817
O12 -0.02871 0.00493 0.08188
Na1 -0.00006 -0.00157 0.00253
Na2 0.00142 0.00567 -0.00852
S1 -0.00405 0.00397 0.00522
S2 0.00307 -0.00044 -0.00724
Cu1 0.00126 0.01328 0.00765
Cu2 -0.00049 0.00458 0.00286
Cu3 -0.00024 0.00033 0.00074
Ag1 -0.00022 0.00899 0.00014
Ag2 -0.00217 -0.00248 -0.00157
In1 -0.00090 -0.00483 -0.00254
In2 0.01595 -0.01782 -0.01644
Sn1 0.00175 -0.00919 0.02962
Sn2 0.00193 -0.02619 0.09400
Sn3 0.01306 0.15486 -0.40867
Sn4 -0.00348 -0.00782 0.00828

Sn3 moved by 0.00005 0.00529 -0.01404
Li1 -0.00026 0.01371 -0.01151
Li2 -0.00032 -0.00108 -0.01324
Li3 0.00468 -0.00899 0.00046
O1 -0.00192 -0.00167 0.01453
O2 -0.00054 -0.01020 0.01130
O3 0.00533 0.00591 0.01535
O4 -0.00384 -0.00918 0.01271
O5 0.00181 -0.00590 0.01802
O6 0.00177 -0.00786 0.01536
O7 0.00686 0.01270 -0.03477
O8 0.03183 -0.01349 -0.09252
O9 -0.02616 0.06927 -0.05148
O10 -0.00504 0.01732 -0.03604
O11 -0.01433 0.05762 -0.05976
O12 0.02639 -0.00410 -0.07862
Na1 -0.00054 0.00194 -0.00355
Na2 -0.00027 -0.00518 0.00924
S1 0.00130 -0.00629 -0.00402
S2 0.00272 0.00571 0.00299
Cu1 -0.00164 -0.01455 -0.00981
Cu2 0.00003 -0.00380 -0.00107
Cu3 0.00008 -0.00469 -0.00201
Ag1 0.00138 -0.00037 -0.00262
Ag2 -0.00140 0.00239 0.00371
In1 -0.00081 0.00401 0.00388
In2 -0.01481 0.01797 0.01681
Sn1 0.00114 0.01018 -0.02956
Sn2 -0.00360 0.02743 -0.09736
Sn3 -0.01122 -0.15741 0.41141
Sn4 0.00120 0.00858 -0.00780

Sn4 moved by 0.01500 0.00000 0.00000
Li1 0.02028 0.00349 -0.00297
Li2 0.01107 -0.00247 0.00367
Li3 -0.00631 -0.00021 -0.00074
O1 0.00091 -0.00406 0.00049
O2 0.03139 -0.02314 0.01179
O3 -0.00072 0.00102 -0.00033
O4 0.00059 -0.00142 0.00187
O5 0.03606 -0.01373 -0.03237
O6 0.00074 -0.00341 -0.00218
O7 0.04375 -0.01097 -0.06003
O8 -0.00577 0.00373 -0.00825
O9 0.09931 0.05913 0.02484
O10 0.02359 -0.00561 0.00363
O11 -0.00081 -0.00603 0.00639
O12 0.03835 0.02080 0.01042
Na1 -0.00151 -0.00128 -0.00117
Na2 0.00579 0.00071 0.00281
S1 -0.00032 0.00156 0.00185
S2 0.00175 0.00183 -0.00423
Cu1 0.00118 0.01183 0.00511
Cu2 -0.00103 0.00029 0.00025
Cu3 0.00106 -0.00088 -0.00030
Ag1 -0.00116 -0.00521 -0.00579
Ag2 -0.00156 0.00086 0.00087
In1 -0.00301 -0.00916 -0.00344
In2 -0.01053 -0.00230 0.00448
Sn1 -0.02126 0.01623 0.00390
Sn2 0.00710 -0.00063 -0.00077
Sn3 0.14107 -0.01527 -0.00965
Sn4 -0.41022 -0.01572 0.04985

Sn4 moved by -0.01500 0.00000 0.00000
Li1 -0.02080 -0.00198 0.00355
Li2 -0.01185 0.00164 -0.00209
Li3 0.00574 -0.00152 -0.00006
O1 0.00114 0.00376 -0.00106
O2 -0.03224 0.02188 -0.00844
O3 0.00056 0.00164 0.00172
O4 0.00063 -0.00026 -0.00038
O5 -0.03506 0.00656 0.03097
O6 -0.00298 -0.00131 0.00266
O7 -0.04312 0.01585 0.06046
O8 0.00462 -0.00087 0.00848
O9 -0.11154 -0.06316 -0.02778
O10 -0.02354 0.00503 -0.00604
O11 0.00211 0.00348 -0.00447
O12 -0.03259 -0.01835 -0.01129
Na1 0.00090 0.00163 0.00014
Na2 -0.00467 -0.00040 -0.00223
S1 -0.00241 -0.00390 -0.00066
S2 0.00402 0.00343 -0.00004
Cu1 -0.00149 -0.01301 -0.00725
Cu2 0.00057 0.00052 0.00155
Cu3 -0.00123 -0.00346 -0.00098
Ag1 0.00237 0.01377 0.00335
Ag2 -0.00200 -0.00095 0.00128
In1 0.00132 0.00844 0.00482
In2 0.01160 0.00234 -0.00428
Sn1 0.02418 -0.01508 -0.00414
Sn2 -0.00881 0.00137 -0.00057
Sn3 -0.13904 0.01495 0.00579
Sn4 0.41340 0.01793 -0.04298

Sn4 moved by -0.00046 0.01499 0.00002
Li1 -0.00258 0.00406 -0.00495
Li2 -0.00052 -0.00355 0.00580
Li3 0.00120 -0.00384 0.00111
O1 -0.00007 -0.00077 0.00598
O2 -0.02671 0.05207 -0.01450
O3 0.00083 -0.00131 0.00580
O4 0.00101 0.00097 0.00468
O5 -0.01407 0.03090 0.02094
O6 -0.00025 0.00372 0.00515
O7 -0.01461 0.03643 0.02839
O8 0.00265 0.01002 -0.00054
O9 0.04463 0.06052 0.01007
O10 -0.01293 0.04410 -0.01372
O11 0.00167 0.00061 0.01092
O12 0.02330 0.03850 0.01126
Na1 -0.00003 0.00098 0.00154
Na2 0.00037 0.00316 0.00447
S1 -0.00075 -0.00768 0.00118
S2 0.00390 0.00047 -0.00275
Cu1 0.00027 0.01154 0.00199
Cu2 -0.00045 0.00180 0.00293
Cu3 -0.00211 0.00103 0.00118
Ag1 -0.00472 0.02637 0.01609
Ag2 -0.00105 0.00067 0.00027
In1 -0.00351 0.03290 0.00417
In2 0.00801 0.02215 -0.02002
Sn1 0.01694 -0.02028 -0.04990
Sn2 -0.00294 -0.00729 -0.01199
Sn3 -0.01238 -0.06018 -0.03179
Sn4 -0.00531 -0.27809 0.00626

Sn4 moved by 0.00046 -0.01499 -0.00002
Li1 0.00211 -0.00210 0.00541
Li2 -0.00029 0.00256 -0.00448
Li3 -0.00179 0.00212 -0.00187
O1 0.00217 0.00040 -0.00657
O2 0.02877 -0.05813 0.02106
O3 -0.00102 0.00393 -0.00447
O4 0.00024 -0.00263 -0.00315
O5 0.01514 -0.03881 -0.02345
O6 -0.00199 -0.00850 -0.00461
O7 0.01432 -0.03040 -0.02454
O8 -0.00381 -0.00706 0.00060
O9 -0.04784 -0.05872 -0.01005
O10 0.01089 -0.04100 0.00917
O11 -0.00039 -0.00305 -0.00902
O12 -0.02005 -0.03846 -0.01286
Na1 -0.00058 -0.00066 -0.00259
Na2 0.00079 -0.00276 -0.00384
S1 -0.00200 0.00544 0.00001
S2 0.00190 0.00482 -0.00153
Cu1 -0.00062 -0.01287 -0.00418
Cu2 0.00001 -0.00096 -0.00109
Cu3 0.00189 -0.00532 -0.00241
Ag1 0.00576 -0.01753 -0.01827
Ag2 -0.00251 -0.00075 0.00188
In1 0.00195 -0.03394 -0.00270
In2 -0.00694 -0.02203 0.02000
Sn1 -0.01410 0.02165 0.05016
Sn2 0.00125 0.00800 0.01071
Sn3 0.01416 0.05811 0.03019
Sn4 0.00237 0.27861 -0.00753

Sn4 moved by -0.00005 -0.00529 0.01404
Li1 0.00005 -0.00523 -0.00623
Li2 -0.00430 0.00617 0.00129
Li3 0.00038 0.00042 0.01841
O1 0.00535 0.00982 -0.01008
O2 0.02036 -0.03881 0.05054
O3 -0.00150 0.00730 -0.01174
O4 0.00223 0.00244 -0.01762
O5 -0.02876 0.00339 0.09149
O6 -0.00725 0.00130 -0.01497
O7 -0.04133 0.02057 0.11493
O8 -0.00143 0.00538 -0.01806
O9 0.01492 -0.00731 0.03625
O10 0.00395 -0.01777 0.02773
O11 0.00131 0.00987 -0.01108
O12 -0.00262 -0.00168 0.03476
Na1 0.00042 0.00352 0.00512
Na2 -0.00115 0.00635 0.00358
S1 -0.00122 0.00026 0.00361
S2 0.00399 0.00103 -0.00288
Cu1 0.00026 -0.00499 -0.00091
Cu2 -0.00109 0.00070 -0.00082
Cu3 0.00142 -0.00532 -0.00164
Ag1 -0.00115 0.00993 -0.01567
Ag2 -0.00185 0.00035 -0.00022
In1 -0.00059 -0.02053 -0.00921
In2 -0.00160 -0.02500 0.02118
Sn1 -0.00020 -0.04013 0.09108
Sn2 0.00138 -0.01141 0.03018
Sn3 -0.00841 -0.01891 0.00366
Sn4 0.04823 0.10826 -0.41265

Sn4 moved by 0.00005 0.00529 -0.01404
Li1 -0.00055 0.00707 0.00655
Li2 0.00350 -0.00704 0.00005
Li3 -0.00092 -0.00225 -0.01952
O1 -0.00323 -0.01004 0.00951
O2 -0.01895 0.03374 -0.04530
O3 0.00133 -0.00457 0.01316
O4 -0.00099 -0.00414 0.01905
O5 0.02664 -0.00868 -0.08721
O6 0.00492 -0.00600 0.01538
O7 0.04608 -0.01745 -0.11858
O8 0.00043 -0.00247 0.01820
O9 -0.01561 0.00949 -0.03533
O10 -0.00500 0.01929 -0.03101
O11 -0.00005 -0.01243 0.01290
O12 0.00307 0.00017 -0.03704
Na1 -0.00104 -0.00312 -0.00612
Na2 0.00230 -0.00603 -0.00294
S1 -0.00150 -0.00259 -0.00245
S2 0.00179 0.00425 -0.00136
Cu1 -0.00063 0.00362 -0.00131
Cu2 0.00063 0.00008 0.00262
Cu3 -0.00159 0.00093 0.00035
Ag1 0.00233 -0.00142 0.01318
Ag2 -0.00170 -0.00044 0.00237
In1 -0.00109 0.01968 0.01058
In2 0.00264 0.02542 -0.02104
Sn1 0.00306 0.04028 -0.08909
Sn2 -0.00307 0.01211 -0.03147
Sn3 0.01047 0.01735 -0.00490
Sn4 -0.05345 -0.10482 0.41079
```

### The modes' shifts

Each relaxed mode's eigenvector was applied to the two cells' dynamical matrices, which gives its frequency in each to first order and keeps the modes paired. The bulk modulus from the two cells is 1.8179/0.02400 = 75.7 GPa. For the highest mode the slope is (662.38 − 650.46)/1.8179 = 6.56 cm⁻¹ per GPa, and its Grüneisen parameter, the modulus times the slope over the frequency, is 75.7 × 6.56/656.4 = 0.76. An error bar is half the difference between the slopes from squeezing and from stretching, so it holds both the noise and the curvature.

| cm⁻¹ | Symmetry | Squeezed | Stretched | Slope (cm⁻¹ per GPa) | Grüneisen parameter | Kinetic energy and motion |
| --- | --- | --- | --- | --- | --- | --- |
| 38.07 | A | 38.48 | 37.78 | 0.38 ± 0.06 | 0.76 | Ag 48%, In 23% |
| 54.69 | A | 55.64 | 53.87 | 0.98 ± 0.05 | 1.35 | Ag 50%, Sn 21% |
| 56.46 | A | 57.44 | 55.61 | 1.00 ± 0.05 | 1.35 | Cu 54%, Ag 27% |
| 60.99 | A | 61.05 | 60.99 | 0.04 ± 0.04 | 0.05 | Cu 36%, Ag 30%, Sn 15% |
| 68.30 | A | 68.77 | 67.89 | 0.49 ± 0.02 | 0.54 | Ag 51%, Cu 21% |
| 77.02 | A | 78.25 | 75.93 | 1.28 ± 0.04 | 1.26 | Cu 33%, Ag 27%, In 19% |
| 80.11 | A | 81.89 | 78.51 | 1.86 ± 0.06 | 1.76 | Cu 58%, Ag 17% |
| 84.15 | A | 84.83 | 83.56 | 0.70 ± 0.03 | 0.63 | In 26%, Cu 24% |
| 89.24 | A | 90.69 | 87.88 | 1.54 ± 0.02 | 1.31 | Na 30%, Ag 20%, Cu 18% |
| 90.96 | A | 92.08 | 89.92 | 1.19 ± 0.02 | 0.99 | Cu 26%, Ag 21%, In 19% |
| 97.03 | A | 98.29 | 95.88 | 1.33 ± 0.03 | 1.03 | In 31%, Cu 19%, Ag 16% |
| 97.92 | A | 98.27 | 97.60 | 0.37 ± 0.01 | 0.29 | Sn 43%, Cu 16% |
| 101.50 | A | 103.17 | 99.94 | 1.78 ± 0.02 | 1.33 | Sn 27%, In 21% |
| 103.98 | A | 105.25 | 102.81 | 1.34 ± 0.02 | 0.98 | Sn 35%, In 21%, Na 19% |
| 109.01 | A | 112.27 | 105.95 | 3.48 ± 0.02 | 2.42 | Na 57% |
| 119.33 | A | 121.83 | 116.94 | 2.69 ± 0.01 | 1.71 | Cu 34%, Ag 21%, In 16% |
| 126.47 | A | 127.84 | 125.20 | 1.45 ± 0.02 | 0.87 | Cu 30%, Sn 26%, Ag 18% |
| 130.99 | A | 132.52 | 129.53 | 1.65 ± 0.01 | 0.95 | In 44%, Na 17%, Sn 16% |
| 131.68 | A | 132.86 | 130.57 | 1.26 ± 0.01 | 0.72 | Cu 28%, In 22%, Sn 19% |
| 135.08 | A | 136.45 | 133.80 | 1.46 ± 0.01 | 0.82 | Sn 35%, Cu 23% |
| 141.87 | A | 143.36 | 140.45 | 1.60 ± 0.01 | 0.85 | Cu 30%, Sn 29%, In 17% |
| 143.07 | A | 145.33 | 140.89 | 2.44 ± 0.02 | 1.29 | Na 40%, In 23%, Sn 20% |
| 147.58 | A | 149.77 | 145.48 | 2.36 ± 0.02 | 1.21 | Sn 28%, Na 23%, In 16% |
| 152.23 | A | 154.34 | 150.24 | 2.25 ± 0.01 | 1.12 | Cu 26%, In 20%, S 19% |
| 158.63 | A | 160.70 | 156.67 | 2.22 ± 0.01 | 1.06 | Cu 35%, Sn 17% |
| 165.02 | A | 167.33 | 162.79 | 2.49 ± 0.03 | 1.14 | Cu 29%, Sn 27%, S 17% |
| 172.18 | A | 174.65 | 169.79 | 2.67 ± 0.03 | 1.18 | Sn 32%, Cu 24% |
| 181.90 | A | 185.06 | 178.80 | 3.45 ± 0.07 | 1.44 | S 31%, Cu 25%, Ag 19% |
| 185.28 | A | 186.35 | 184.26 | 1.15 ± 0.01 | 0.47 | Li 31% |
| 189.35 | A | 193.56 | 185.30 | 4.54 ± 0.04 | 1.82 | Na 59% |
| 191.76 | A | 194.68 | 188.90 | 3.18 ± 0.07 | 1.26 | Cu 28%, Ag 21%, S 21% |
| 200.19 | A | 202.32 | 198.11 | 2.32 ± 0.03 | 0.88 | Sn 28%, Na 17%, Li 17% |
| 205.55 | A | 209.37 | 201.87 | 4.12 ± 0.04 | 1.52 | Na 53% |
| 206.33 | A | 208.78 | 203.90 | 2.68 ± 0.06 | 0.99 | Na 19%, Cu 19%, O 17% |
| 210.52 | A | 213.30 | 207.80 | 3.02 ± 0.05 | 1.09 | Na 39%, Sn 30% |
| 221.05 | A | 223.53 | 218.63 | 2.70 ± 0.04 | 0.92 | Sn 33%, O 28%, S 19% |
| 224.14 | A | 227.33 | 221.05 | 3.45 ± 0.04 | 1.17 | O 40%, Na 16% |
| 226.09 | A | 229.54 | 222.80 | 3.70 ± 0.02 | 1.24 | S 41%, O 28% |
| 235.91 | A | 238.85 | 233.04 | 3.20 ± 0.06 | 1.03 | Cu 32%, S 28%, O 17% |
| 244.75 | A | 247.10 | 242.42 | 2.57 ± 0.06 | 0.80 | Sn 31%, S 30%, O 21% |
| 247.52 | A | 250.55 | 244.54 | 3.31 ± 0.06 | 1.01 | S 29%, O 26%, Sn 26% |
| 252.61 | A | 254.21 | 251.02 | 1.75 ± 0.05 | 0.53 | Sn 69%, O 18% |
| 259.15 | A | 261.70 | 256.66 | 2.77 ± 0.04 | 0.81 | O 44%, Sn 31% |
| 268.70 | A | 270.63 | 266.86 | 2.07 ± 0.01 | 0.58 | O 58%, Sn 18% |
| 273.96 | A | 275.73 | 272.23 | 1.92 ± 0.03 | 0.53 | O 50%, Sn 24% |
| 281.61 | A | 283.41 | 279.91 | 1.93 ± 0.01 | 0.52 | Li 52%, S 19% |
| 291.44 | A | 293.50 | 289.41 | 2.25 ± 0.05 | 0.58 | O 57%, Sn 25% |
| 300.71 | A | 304.07 | 297.42 | 3.66 ± 0.06 | 0.92 | S 64%, Cu 20% |
| 307.71 | A | 310.62 | 304.88 | 3.16 ± 0.04 | 0.78 | O 54%, S 20% |
| 312.76 | A | 317.98 | 307.77 | 5.62 ± 0.03 | 1.36 | O 53%, Li 28% |
| 325.71 | A | 328.91 | 322.60 | 3.47 ± 0.05 | 0.81 | O 65% |
| 326.64 | A | 330.75 | 322.65 | 4.45 ± 0.06 | 1.03 | O 42%, S 19%, Li 19% |
| 334.76 | A | 339.95 | 329.77 | 5.60 ± 0.04 | 1.27 | O 61%, Li 28% |
| 344.26 | A | 347.73 | 340.84 | 3.79 ± 0.08 | 0.83 | O 76% |
| 357.32 | A | 360.33 | 354.38 | 3.27 ± 0.05 | 0.69 | O 64%, Sn 17% |
| 376.89 | A | 384.71 | 369.15 | 8.56 ± 0.19 | 1.72 | Li 64%, O 29%; stretches Li–O |
| 383.28 | A | 386.59 | 380.02 | 3.61 ± 0.07 | 0.71 | O 82% |
| 407.35 | A | 412.58 | 402.15 | 5.74 ± 0.14 | 1.07 | O 88% |
| 420.92 | A | 426.11 | 415.84 | 5.65 ± 0.10 | 1.02 | O 65%, Li 30% |
| 425.14 | A | 429.58 | 420.70 | 4.88 ± 0.14 | 0.87 | O 85% |
| 436.29 | A | 441.17 | 431.44 | 5.35 ± 0.13 | 0.93 | O 87% |
| 441.74 | A | 446.42 | 436.98 | 5.19 ± 0.19 | 0.89 | O 75%, Li 20% |
| 448.82 | A | 453.99 | 443.68 | 5.67 ± 0.14 | 0.96 | O 70%, Li 27% |
| 453.37 | A | 461.40 | 445.34 | 8.84 ± 0.25 | 1.48 | Li 56%, O 41%; stretches Li–O |
| 459.66 | A | 467.31 | 452.14 | 8.35 ± 0.16 | 1.38 | O 51%, Li 42% |
| 464.50 | A | 471.81 | 457.22 | 8.03 ± 0.20 | 1.31 | O 59%, Li 34% |
| 469.94 | A | 475.49 | 464.41 | 6.09 ± 0.16 | 0.98 | O 69%, Li 21% |
| 471.82 | A | 479.07 | 464.58 | 7.97 ± 0.21 | 1.28 | O 76%, Li 20% |
| 478.39 | A | 484.87 | 472.00 | 7.08 ± 0.15 | 1.12 | O 78%, Li 18% |
| 502.61 | A | 507.25 | 497.97 | 5.10 ± 0.14 | 0.77 | O 81% |
| 506.51 | A | 512.57 | 500.51 | 6.63 ± 0.16 | 0.99 | O 82% |
| 509.49 | A | 514.88 | 504.14 | 5.91 ± 0.14 | 0.88 | O 77%, Li 15% |
| 511.57 | A | 518.22 | 504.94 | 7.31 ± 0.20 | 1.08 | O 83% |
| 526.76 | A | 534.29 | 519.23 | 8.28 ± 0.23 | 1.19 | O 67%, Li 27%; stretches Li–O |
| 529.43 | A | 535.12 | 523.78 | 6.24 ± 0.15 | 0.89 | O 90% |
| 538.05 | A | 544.05 | 532.06 | 6.59 ± 0.17 | 0.93 | O 87% |
| 540.44 | A | 548.42 | 532.51 | 8.75 ± 0.21 | 1.23 | O 74%, Li 20% |
| 558.58 | A | 563.71 | 553.45 | 5.65 ± 0.16 | 0.77 | O 88% |
| 564.25 | A | 570.23 | 558.21 | 6.61 ± 0.21 | 0.89 | O 78% |
| 571.65 | A | 577.50 | 565.82 | 6.43 ± 0.17 | 0.85 | O 92% |
| 597.54 | A | 602.62 | 592.45 | 5.60 ± 0.16 | 0.71 | O 95% |
| 604.48 | A | 610.18 | 598.79 | 6.27 ± 0.16 | 0.79 | O 90% |
| 617.27 | A | 622.29 | 612.23 | 5.53 ± 0.16 | 0.68 | O 94% |
| 620.80 | A | 626.84 | 614.75 | 6.65 ± 0.19 | 0.81 | O 88% |
| 630.06 | A | 635.72 | 624.41 | 6.22 ± 0.17 | 0.75 | O 92% |
| 644.97 | A | 649.90 | 640.00 | 5.45 ± 0.17 | 0.64 | O 93% |
| 656.42 | A | 662.38 | 650.46 | 6.56 ± 0.18 | 0.76 | O 87% |

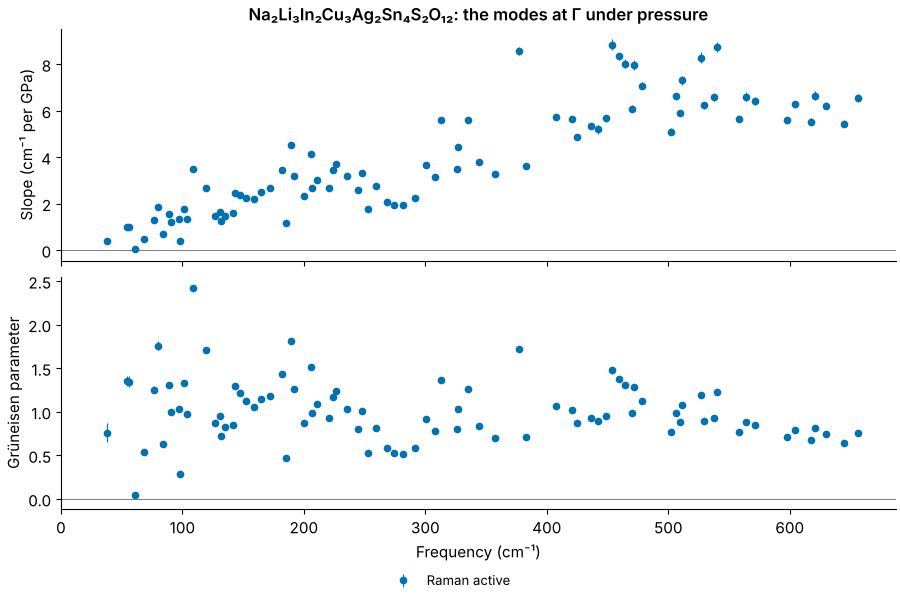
The slope with pressure (top) and the Grüneisen parameter (bottom) of each mode at Γ of polymorph F1 of Na2Li3In2Cu3Ag2Sn4S2O12. An error bar is half the difference between the slopes from squeezing and from stretching.

The error bars are numerical, and rounded up. They leave out the functional's own error, which is usually the larger, and all effects of temperature.


```
Our DFT code, r²SCAN+rVV10, the forces in the squeezed cell: 30 atoms (P1 at rest), 6×4×4 k-points, 500 eV, 7 s (median of 181 runs) on one NVIDIA GB200 GPU
Our DFT code, r²SCAN+rVV10, the forces in the stretched cell: 30 atoms (P1 at rest), 6×4×4 k-points, 500 eV, 7 s (median of 181 runs) on one NVIDIA GB200 GPU
```

## Optical properties of Na2Li3In2Cu3Ag2Sn4S2O12 in polymorph F1

Values are for ordering F1-1 (P1) alone. It stands for 100% of this polymorph's weight at 300 K, which includes any orderings that have no DFT of their own.

#### Set-up

The cell has 30 atoms, and these vectors in Å, which fix the axes x, y and z and all fractional coordinates: a₁ = (5.3657, -0.0098, -0.0038); a₂ = (-0.2631, 8.9763, -0.0197); a₃ = (-0.0319, -3.2883, 8.7853). The ground state is that of r²SCAN+rVV10 in VASP, at 600 eV on a 3×2×2 mesh, with 260 valence electrons.

```
       N       E                     dE             d eps       ncg     rms          rms(c)
DAV:   1    -0.358150243404E+03   -0.35815E+03   -0.12650E+01  4328   0.499E+01    0.158E+01
DAV:   2    -0.357508138220E+03    0.64211E+00   -0.12243E+01  4272   0.616E+01    0.969E+00
DAV:   3    -0.357026120482E+03    0.48202E+00   -0.28376E+00  4336   0.210E+01    0.275E+00
DAV:   4    -0.357023535392E+03    0.25851E-02   -0.53372E-01  4480   0.727E+00    0.276E+00
DAV:   5    -0.357043055307E+03   -0.19520E-01   -0.22724E-01  4944   0.309E+00    0.274E+00
DAV:   6    -0.357045774327E+03   -0.27190E-02   -0.20442E-02  5032   0.945E-01    0.302E+00
DAV:   7    -0.357045085085E+03    0.68924E-03   -0.39857E-02  4536   0.364E+00    0.111E+00
DAV:   8    -0.357043949839E+03    0.11352E-02   -0.22716E-02  4840   0.206E+00    0.592E-01
DAV:   9    -0.357042928862E+03    0.10210E-02   -0.79508E-03  4384   0.112E+00    0.497E-01
DAV:  10    -0.357041727681E+03    0.12012E-02   -0.35686E-03  4304   0.844E-01    0.271E-01
DAV:  11    -0.357041773406E+03   -0.45725E-04   -0.19888E-03  4456   0.336E-01    0.190E-01
DAV:  12    -0.357041828149E+03   -0.54743E-04   -0.49584E-04  3632   0.360E-01    0.195E-01
DAV:  13    -0.357041749250E+03    0.78900E-04   -0.20199E-04  3312   0.170E-01    0.994E-02
DAV:  14    -0.357041732510E+03    0.16740E-04   -0.64839E-05  2640   0.147E-01    0.521E-02
DAV:  15    -0.357041726830E+03    0.56798E-05   -0.72694E-05  3072   0.829E-02
   1 F= -.35704173E+03 E0= -.35704173E+03  d E =-.595467E-14
```

Its density was then held while many empty bands were found on other meshes. ε₂ is the sum of the squared dipoles of all the vertical transitions at each energy, integrated by tetrahedra, and ε₁ follows from it by the Kramers–Kronig relation. This treats electrons and holes as independent, so it has no excitons, no local fields and no transitions that need a phonon. These are the optical run's main settings.

```
ENCUT = 600
NBANDS = 260
ISMEAR = -5
SIGMA = 0.03
METAGGA = R2SCAN
LUSE_VDW = True
BPARAM = 11.95
CPARAM = 0.0093
ICHARG = 11
LOPTICS = True
OMEGAMAX = 120
NEDOS = 12001
CSHIFT = 1e-06
```

#### Convergence

On the 4×2×2 mesh VASP's real part begins with the static tensor:

```
  frequency dependent      REAL DIELECTRIC FUNCTION (independent particle, no local field effects) density-density
     E(ev)        X           Y           Z          XY          YZ          ZX
    0.000000    8.139554    5.258938    6.081882   -0.168481   -0.402222   -0.167896
```

On the 5×3×3 mesh VASP's real part begins with the static tensor:

```
  frequency dependent      REAL DIELECTRIC FUNCTION (independent particle, no local field effects) density-density
     E(ev)        X           Y           Z          XY          YZ          ZX
    0.000000    8.586738    5.274282    6.095282   -0.203573   -0.359515   -0.108852
```

| Mesh | Distinct points | Bands | Complete to (eV) | Least direct gap (eV) | ε₁(0) along x | Along y | Along z | Mean |
| --- | --- | --- | --- | --- | --- | --- | --- | --- |
| 4×2×2 | 12 | 264 | 24.28 | 0.763 | 8.140 | 5.259 | 6.082 | 6.494 |
| 5×3×3 | 23 | 272 | 25.09 | 0.788 | 8.587 | 5.274 | 6.095 | 6.652 |

A run is complete up to its top band's lowest level, measured from the valence top. VASP rounds the number of bands up to suit its processors, so two meshes can have unlike numbers. The finer mesh is the one used from here on. As a check, the static limit was also summed directly from the dipoles at the mesh's points, as ε = 1 + (8π e²/V) Σ w r²/ΔE, where r² is the squared dipole as a mean over x, y and z, with e² = 14.400 eV Å, V = 422.76 Å³ and w each point's weight with its spins. That gives 6.768, against 6.652 from VASP. Up to 22 eV, where both runs are complete, this sum is 6.536 on the coarser mesh and 6.651 on the finer. The table shows how this sum and the oscillator strengths build up with the transitions' energy.

| Up to (eV) | ε₁(0) so far | Electrons' worth of strength |
| --- | --- | --- |
| 1 | 1.111 | 0.03 |
| 2 | 2.588 | 1.19 |
| 3 | 3.325 | 2.59 |
| 4 | 3.835 | 4.56 |
| 5 | 4.343 | 7.70 |
| 6 | 4.762 | 11.57 |
| 7 | 5.095 | 15.88 |
| 8 | 5.380 | 20.76 |
| 10 | 5.847 | 32.29 |
| 12 | 6.145 | 43.14 |
| 14 | 6.325 | 52.42 |
| 16 | 6.462 | 61.81 |
| 18 | 6.551 | 69.69 |
| 20 | 6.608 | 75.95 |
| 22 | 6.651 | 81.76 |
| 24 | 6.682 | 86.66 |
| 26 | 6.703 | 90.80 |
| 28 | 6.719 | 94.28 |
| 30 | 6.729 | 97.01 |
| all | 6.768 | 115.47 |

A complete set of bands would give about the cell's 260 electrons, so 145 are missing, all in transitions above 25.09 eV. One electron's strength at the energy ΔE adds (4π e² ħ²/mV)/ΔE² = 3.26 eV²/ΔE² to the static permittivity. So the permittivity here is too low, by at most 145 × 3.26/25.09² = 0.75, and by less as far as those transitions lie higher.

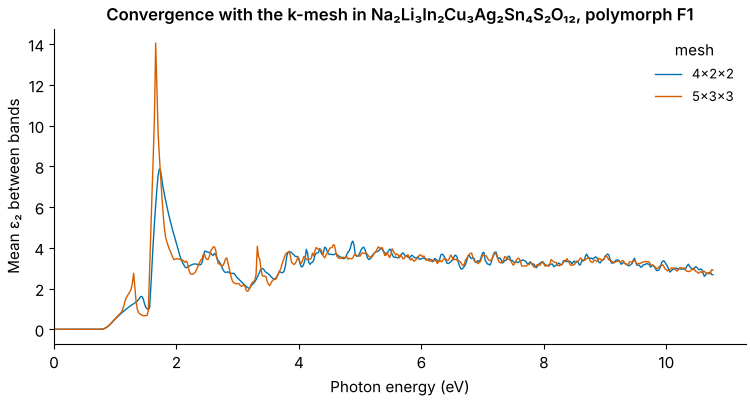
The mean ε₂ of transitions between bands on each k-mesh, as calculated, with no shift and no further smoothing.

#### The gap

The band edges were sought on the finer mesh and in a further run at the held density, at Γ and at the band edges' own points. These are VASP's levels in eV round the gap, where the edges and the least direct gap lie.

```
 k-point     2 :       0.0000    0.0000    0.0000
  band No.  band energies     occupation
    129       4.1389      2.00000
    130       4.6937      2.00000
    131       5.6189      0.00000
    132       6.2527      0.00000
 k-point     3 :       0.0000   -0.5000    0.0000
  band No.  band energies     occupation
    129       4.1555      2.00000
    130       4.6411      2.00000
    131       5.4042      0.00000
    132       6.2061      0.00000
```

So r²SCAN+rVV10 has the valence top at Γ and the conduction bottom at (0, -0.5, 0), and its gap is 5.4042 − 4.6937 = 0.711 eV. The least direct gap is 0.763 eV, at (0, -0.5, 0).

A semilocal functional tends to make gaps too narrow, so the levels were calculated again in the hybrid HSE06. A gap needs fewer k-points than a spectrum does. It was run at 500 eV on a 4×3×2 mesh, with the band edges' own points added at no weight where the mesh lacks them. r²SCAN was run first with the same settings and no rVV10, to give the starting orbitals and a gap to compare with.

```
 k-point     1 :       0.0000    0.0000    0.0000
  band No.  band energies     occupation
    129       4.1724      2.00000
    130       4.7343      2.00000
    131       5.6708      0.00000
    132       6.3002      0.00000
 k-point    15 :       0.0000   -0.5000    0.0000
  band No.  band energies     occupation
    129       4.1891      2.00000
    130       4.6819      2.00000
    131       5.4515      0.00000
    132       6.2531      0.00000
```

Its gap is 5.4515 − 4.7343 = 0.717 eV, and its least direct gap among these few points 0.770 eV. The hybrid then took these settings and cycles.

```
ENCUT = 500
NBANDS = 140
GGA = PE
LHFCALC = True
HFSCREEN = 0.20787
PRECFOCK = Fast
```

```
       N       E                     dE             d eps       ncg     rms          rms(c)
DAV:   1    -0.180410512345E+03   -0.18041E+03   -0.32355E+00  7552   0.231E+01    0.236E+00
DAV:   2    -0.180492960578E+03   -0.82448E-01   -0.16610E+00  7324   0.140E+01    0.306E+00
DAV:   3    -0.180519822169E+03   -0.26862E-01   -0.28819E-01  7384   0.447E+00    0.272E+00
DAV:   4    -0.180520786538E+03   -0.96437E-03   -0.71720E-02  6060   0.226E+00    0.160E+00
DAV:   5    -0.180520357777E+03    0.42876E-03   -0.18648E-02  6148   0.125E+00    0.136E+00
DAV:   6    -0.180520642823E+03   -0.28505E-03   -0.12627E-02  5772   0.824E-01    0.868E-01
DAV:   7    -0.180520450196E+03    0.19263E-03   -0.25239E-03  3596   0.613E-01
   1 F= -.18052045E+03 E0= -.18052045E+03  d E =-.132352E-12
```

These are its levels at every point that was run.

```
 k-point     1 :       0.0000    0.0000    0.0000
  band No.  band energies     occupation
    129       3.3638      2.00000
    130       4.4546      2.00000
    131       5.8341      0.00000
    132       6.3976      0.00000
 k-point     2 :       0.2500    0.0000    0.0000
  band No.  band energies     occupation
    129       3.3663      2.00000
    130       4.1567      2.00000
    131       6.4733      0.00000
    132       6.8627      0.00000
 k-point     3 :       0.5000    0.0000    0.0000
  band No.  band energies     occupation
    129       3.5055      2.00000
    130       3.9446      2.00000
    131       6.7287      0.00000
    132       7.2467      0.00000
 k-point     4 :       0.0000    0.3333    0.0000
  band No.  band energies     occupation
    129       3.3804      2.00000
    130       4.4086      2.00000
    131       5.6408      0.00000
    132       6.3581      0.00000
 k-point     5 :       0.2500    0.3333    0.0000
  band No.  band energies     occupation
    129       3.3431      2.00000
    130       4.1400      2.00000
    131       6.0872      0.00000
    132       6.7795      0.00000
 k-point     6 :       0.5000    0.3333    0.0000
  band No.  band energies     occupation
    129       3.4934      2.00000
    130       3.9541      2.00000
    131       6.6839      0.00000
    132       6.9270      0.00000
 k-point     7 :      -0.2500    0.3333    0.0000
  band No.  band energies     occupation
    129       3.3450      2.00000
    130       4.1532      2.00000
    131       6.1717      0.00000
    132       6.7741      0.00000
 k-point     8 :       0.0000    0.0000    0.5000
  band No.  band energies     occupation
    129       3.4410      2.00000
    130       4.2848      2.00000
    131       6.1516      0.00000
    132       6.4217      0.00000
 k-point     9 :       0.2500    0.0000    0.5000
  band No.  band energies     occupation
    129       3.3395      2.00000
    130       4.1512      2.00000
    131       6.2063      0.00000
    132       6.7266      0.00000
 k-point    10 :       0.5000    0.0000    0.5000
  band No.  band energies     occupation
    129       3.4139      2.00000
    130       3.7074      2.00000
    131       6.9344      0.00000
    132       7.2674      0.00000
 k-point    11 :       0.0000    0.3333    0.5000
  band No.  band energies     occupation
    129       3.4643      2.00000
    130       4.3173      2.00000
    131       6.0633      0.00000
    132       6.4111      0.00000
 k-point    12 :       0.2500    0.3333    0.5000
  band No.  band energies     occupation
    129       3.3055      2.00000
    130       4.1490      2.00000
    131       6.3145      0.00000
    132       6.4553      0.00000
 k-point    13 :       0.5000    0.3333    0.5000
  band No.  band energies     occupation
    129       3.3390      2.00000
    130       3.7337      2.00000
    131       7.0131      0.00000
    132       7.0416      0.00000
 k-point    14 :      -0.2500    0.3333    0.5000
  band No.  band energies     occupation
    129       3.2999      2.00000
    130       4.1598      2.00000
    131       6.2735      0.00000
    132       6.4621      0.00000
 k-point    15 :       0.0000   -0.5000    0.0000
  band No.  band energies     occupation
    129       3.3808      2.00000
    130       4.3931      2.00000
    131       5.5983      0.00000
    132       6.3555      0.00000
```

The valence top lies at Γ and the conduction bottom at (0, -0.5, 0), so the gap is 5.5983 − 4.4546 = 1.144 eV. Among these points the least direct gap is 1.205 eV, at (0, -0.5, 0). At the same settings the hybrid thus changes the gap by +0.426 eV. Those settings, with no rVV10, a lower cutoff and fewer points, take the gap from r²SCAN+rVV10's 0.711 to 0.717 eV, which no error bar here covers. Against the gap of the spectrum's own bands, HSE06's lies 1.1437 − 0.7105 = 0.4332 eV higher. Moving all their empty levels up by that puts their least direct gap at 0.763 + 0.433 = 1.20 eV.

For an error bar both were run again on a 3×2×2 mesh. First r²SCAN, then HSE06:

```
 k-point     1 :       0.0000    0.0000    0.0000
  band No.  band energies     occupation
    129       4.1736      2.00000
    130       4.7332      2.00000
    131       5.6702      0.00000
    132       6.2949      0.00000
 k-point     3 :       0.0000    0.5000    0.0000
  band No.  band energies     occupation
    129       4.1903      2.00000
    130       4.6810      2.00000
    131       5.4501      0.00000
    132       6.2479      0.00000
```

```
 k-point     1 :       0.0000    0.0000    0.0000
  band No.  band energies     occupation
    129       3.3608      2.00000
    130       4.4439      2.00000
    131       5.8333      0.00000
    132       6.4000      0.00000
 k-point     3 :       0.0000    0.5000    0.0000
  band No.  band energies     occupation
    129       3.3777      2.00000
    130       4.3819      2.00000
    131       5.5962      0.00000
    132       6.3591      0.00000
```

Here the gaps are 5.4501 − 4.7332 = 0.717 eV and 5.5962 − 4.4439 = 1.152 eV, so the hybrid's change is +0.435 eV. HSE06's gaps on the two meshes differ by |1.1437 − 1.1523| = 0.0086 eV.

Heavy atoms' orbitals make up part of the band edges, so r²SCAN was also run with spinors and spin–orbit coupling, self-consistently on a 2×2×2 mesh with the band edges' own points added. These are the edges without the coupling, and then with it, where each level holds one electron.

```
 k-point     1 :       0.0000    0.0000    0.0000
  band No.  band energies     occupation
    129       4.1821      2.00000
    130       4.7312      2.00000
    131       5.6688      0.00000
    132       6.2804      0.00000
 k-point     3 :       0.0000    0.5000    0.0000
  band No.  band energies     occupation
    129       4.1981      2.00000
    130       4.6792      2.00000
    131       5.4456      0.00000
    132       6.2340      0.00000
```

```
 k-point     1 :       0.0000    0.0000    0.0000
  band No.  band energies     occupation
    257       4.1885      1.00000
    258       4.1885      1.00000
    259       4.7313      1.00000
    260       4.7313      1.00000
    261       5.6685      0.00000
    262       5.6685      0.00000
    263       6.2772      0.00000
    264       6.2772      0.00000
 k-point     3 :       0.0000    0.5000    0.0000
  band No.  band energies     occupation
    257       4.2046      1.00000
    258       4.2046      1.00000
    259       4.6800      1.00000
    260       4.6800      1.00000
    261       5.4452      0.00000
    262       5.4452      0.00000
    263       6.2316      0.00000
    264       6.2316      0.00000
```

The gap goes from 5.4456 − 4.7312 = 0.714 eV to 5.4452 − 4.7313 = 0.714 eV, a change of -0.001 eV. Added to HSE06's gap, that gives 1.14 eV. The spectrum below leaves the coupling out.

#### Which transitions are allowed

A transition's oscillator strength along an axis is f = ΔE |r|² / (ħ²/2m), with r the dipole between its two states, read from VASP's file WAVEDER. It is added up over degenerate levels, for one spin. ħ²/2m is 3.810 eV Å². Here and below, physical constants are CODATA's. V1 is the highest filled band and C1 the lowest empty one. Here a transition counts as allowed if f reaches 0.05 along some axis, as forbidden if it stays under 0.001, and as weak in between. These are the lowest at the points of the further run, among those from at most the 11 highest filled bands to at most the 7 lowest empty ones, with r²SCAN+rVV10's own energies.

At (0, 0.333, 0):

| ΔE (eV) | From | To | r² along x, y, z (Å²) | f along x | f along y | f along z | Kind |
| --- | --- | --- | --- | --- | --- | --- | --- |
| 0.788 | V1 (Cu d 43%, In p 11% and Cu p 10%) | C1 (O p 19%, O s 17%, In s 16%, Sn s 12% and Cu d 10%) | 0.8231, 0.0047, 0.6275 | 0.1702 | 0.0010 | 0.1298 | allowed |
| 1.287 | V2 (Cu d 77%) | C1 (O p 19%, O s 17%, In s 16%, Sn s 12% and Cu d 10%) | 0.0414, 0.3171, 0.0901 | 0.0140 | 0.1072 | 0.0304 | allowed |
| 1.555 | V1 (Cu d 43%, In p 11% and Cu p 10%) | C2 (Cu p 16%, Cu d 15% and In s 11%) | 11.1102, 0.0197, 0.0868 | 4.5345 | 0.0080 | 0.0354 | allowed |
| 1.692 | V3 (Cu d 72%) | C1 (O p 19%, O s 17%, In s 16%, Sn s 12% and Cu d 10%) | 0.0076, 0.2794, 0.1223 | 0.0034 | 0.1241 | 0.0543 | allowed |
| 1.825 | V4 (Cu d 74%) | C1 (O p 19%, O s 17%, In s 16%, Sn s 12% and Cu d 10%) | 0.0209, 0.0254, 0.0371 | 0.0100 | 0.0122 | 0.0178 | weak |
| 1.856 | V5 (Cu d 77%) | C1 (O p 19%, O s 17%, In s 16%, Sn s 12% and Cu d 10%) | 0.0388, 0.0133, 0.0022 | 0.0189 | 0.0065 | 0.0011 | weak |
| 1.989 | V6 (Cu d 80%) | C1 (O p 19%, O s 17%, In s 16%, Sn s 12% and Cu d 10%) | 0.0099, 0.1231, 0.0174 | 0.0052 | 0.0643 | 0.0091 | allowed |
| 2.046 | V1 (Cu d 43%, In p 11% and Cu p 10%) | C3 (O p 15%, Cu p 13%, Cu d 11% and In p 11%) | 0.0490, 0.1607, 1.2586 | 0.0263 | 0.0863 | 0.6760 | allowed |
| 2.055 | V2 (Cu d 77%) | C2 (Cu p 16%, Cu d 15% and In s 11%) | 0.2000, 0.0085, 0.0063 | 0.1078 | 0.0046 | 0.0034 | allowed |
| 2.112 | V7 (Cu d 91%) | C1 (O p 19%, O s 17%, In s 16%, Sn s 12% and Cu d 10%) | 0.0024, 0.0061, 0.0003 | 0.0013 | 0.0034 | 0.0001 | weak |
| 2.396 | V8 (Cu d 86%) | C1 (O p 19%, O s 17%, In s 16%, Sn s 12% and Cu d 10%) | 0.0002, 0.0183, 0.0228 | 0.0002 | 0.0115 | 0.0143 | weak |
| 2.408 | V9 (Cu d 87%) | C1 (O p 19%, O s 17%, In s 16%, Sn s 12% and Cu d 10%) | 0.0004, 0.0015, 0.0459 | 0.0003 | 0.0010 | 0.0290 | weak |

At Γ:

| ΔE (eV) | From | To | r² along x, y, z (Å²) | f along x | f along y | f along z | Kind |
| --- | --- | --- | --- | --- | --- | --- | --- |
| 0.925 | V1 (Cu d 41%, Cu p 11% and In p 11%) | C1 (In s 26%, O s 17%, O p 17% and Sn s 13%) | 2.4883, 0.0652, 2.1189 | 0.6042 | 0.0158 | 0.5145 | allowed |
| 1.480 | V2 (Cu d 77%) | C1 (In s 26%, O s 17%, O p 17% and Sn s 13%) | 0.2185, 0.1014, 0.1083 | 0.0849 | 0.0394 | 0.0421 | allowed |
| 1.559 | V1 (Cu d 41%, Cu p 11% and In p 11%) | C2 (Cu p 16% and Cu d 15%) | 9.5871, 0.0275, 0.0201 | 3.9229 | 0.0112 | 0.0082 | allowed |
| 1.816 | V1 (Cu d 41%, Cu p 11% and In p 11%) | C3 (O p 28% and Cu d 15%) | 0.6208, 0.0019, 0.0902 | 0.2959 | 0.0009 | 0.0430 | allowed |
| 1.865 | V3 (Cu d 71%) | C1 (In s 26%, O s 17%, O p 17% and Sn s 13%) | 0.0157, 0.1270, 0.1207 | 0.0077 | 0.0622 | 0.0591 | allowed |
| 2.016 | V4 (Cu d 75%) | C1 (In s 26%, O s 17%, O p 17% and Sn s 13%) | 0.0184, 0.0243, 0.0047 | 0.0097 | 0.0129 | 0.0025 | weak |
| 2.048 | V5 (Cu d 77%) | C1 (In s 26%, O s 17%, O p 17% and Sn s 13%) | 0.0416, 0.0107, 0.0189 | 0.0223 | 0.0057 | 0.0102 | weak |
| 2.114 | V2 (Cu d 77%) | C2 (Cu p 16% and Cu d 15%) | 0.1754, 0.0117, 0.0002 | 0.0973 | 0.0065 | 0.0001 | allowed |
| 2.170 | V6 (Cu d 81%) | C1 (In s 26%, O s 17%, O p 17% and Sn s 13%) | 0.0105, 0.0052, 0.0004 | 0.0060 | 0.0030 | 0.0003 | weak |
| 2.210 | V1 (Cu d 41%, Cu p 11% and In p 11%) | C4 (In s 17%, O p 15%, Cu p 12% and Cu d 11%) | 0.0601, 0.1538, 0.8484 | 0.0348 | 0.0892 | 0.4921 | allowed |
| 2.295 | V7 (Cu d 92%) | C1 (In s 26%, O s 17%, O p 17% and Sn s 13%) | 0.0018, 0.0012, 0.0006 | 0.0011 | 0.0007 | 0.0003 | weak |
| 2.371 | V2 (Cu d 77%) | C3 (O p 28% and Cu d 15%) | 0.0300, 0.0009, 0.0112 | 0.0187 | 0.0006 | 0.0069 | weak |

At (0, -0.5, 0):

| ΔE (eV) | From | To | r² along x, y, z (Å²) | f along x | f along y | f along z | Kind |
| --- | --- | --- | --- | --- | --- | --- | --- |
| 0.763 | V1 (Cu d 44%, In p 11% and Cu p 10%) | C1 (O p 19%, O s 17%, In s 14%, Sn s 12% and Cu d 11%) | 0.7320, 0.0035, 0.0004 | 0.1466 | 0.0007 | 0.0001 | allowed |
| 1.249 | V2 (Cu d 77%) | C1 (O p 19%, O s 17%, In s 14%, Sn s 12% and Cu d 11%) | 0.0087, 0.3647, 0.0088 | 0.0028 | 0.1195 | 0.0029 | allowed |
| 1.565 | V1 (Cu d 44%, In p 11% and Cu p 10%) | C2 (Cu p 17%, Cu d 15% and In s 11%) | 11.1772, 0.0174, 0.1036 | 4.5912 | 0.0072 | 0.0426 | allowed |
| 1.658 | V3 (Cu d 72%) | C1 (O p 19%, O s 17%, In s 14%, Sn s 12% and Cu d 11%) | 0.0051, 0.3939, 0.1117 | 0.0022 | 0.1714 | 0.0486 | allowed |
| 1.786 | V4 (Cu d 73%) | C1 (O p 19%, O s 17%, In s 14%, Sn s 12% and Cu d 11%) | 0.0563, 0.0093, 0.0641 | 0.0264 | 0.0043 | 0.0301 | weak |
| 1.801 | V5 (Cu d 77%) | C1 (O p 19%, O s 17%, In s 14%, Sn s 12% and Cu d 11%) | 0.0094, 0.0428, 0.0004 | 0.0044 | 0.0202 | 0.0002 | weak |
| 1.955 | V6 (Cu d 80%) | C1 (O p 19%, O s 17%, In s 14%, Sn s 12% and Cu d 11%) | 0.0010, 0.0965, 0.0078 | 0.0005 | 0.0495 | 0.0040 | weak |
| 2.051 | V2 (Cu d 77%) | C2 (Cu p 17%, Cu d 15% and In s 11%) | 0.1471, 0.0057, 0.0039 | 0.0792 | 0.0031 | 0.0021 | allowed |
| 2.054 | V1 (Cu d 44%, In p 11% and Cu p 10%) | C3 (Cu p 14%, O p 12%, Cu d 11% and In p 11%) | 0.0013, 0.1854, 1.3516 | 0.0007 | 0.0999 | 0.7287 | allowed |
| 2.073 | V7 (Cu d 91%) | C1 (O p 19%, O s 17%, In s 14%, Sn s 12% and Cu d 11%) | 0.0012, 0.0084, 0.0005 | 0.0006 | 0.0046 | 0.0003 | weak |
| 2.365 | V8 (Cu d 86%) | C1 (O p 19%, O s 17%, In s 14%, Sn s 12% and Cu d 11%) | 0.0013, 0.0001, 0.0029 | 0.0008 | 0.0000 | 0.0018 | weak |
| 2.371 | V9 (Cu d 87%) | C1 (O p 19%, O s 17%, In s 14%, Sn s 12% and Cu d 11%) | 0.0000, 0.0071, 0.0698 | 0.0000 | 0.0044 | 0.0435 | weak |

The lowest transition, at (0, -0.5, 0), goes from Cu d 44%, In p 11% and Cu p 10% to O p 19%, O s 17%, In s 14%, Sn s 12% and Cu d 11%. It is allowed, with f = 0.147 along x.

#### The spectrum

These are rows of VASP's imaginary part, every 0.1 eV and then every 0.5, on the 5×3×3 mesh, from just under the gap, before any shift.

```
  frequency dependent IMAGINARY DIELECTRIC FUNCTION (independent particle, no local field effects) density-density
     E(ev)      X         Y         Z        XY        YZ        ZX
    0.500000    0.000000    0.000000    0.000000    0.000000    0.000000    0.000000
    0.600000    0.000000    0.000000    0.000000    0.000000    0.000000    0.000000
    0.700000    0.000000    0.000000    0.000000    0.000000    0.000000    0.000000
    0.800000    0.017085    0.003139    0.010752   -0.000472    0.000596   -0.007878
    0.900000    0.377549    0.038966    0.189022    0.001865   -0.003466   -0.175696
    1.000000    1.015873    0.089103    0.464955    0.009531   -0.015825   -0.461159
    1.100000    1.669052    0.148605    0.684644    0.010080   -0.016212   -0.702521
    1.200000    3.603006    0.455289    0.906204    0.117190    0.081146   -0.982698
    1.300000    7.159734    0.463173    0.890124    0.212630    0.102870   -1.323154
    1.400000    1.830562    0.245337    0.197074    0.118976    0.016359   -0.254430
    1.500000    1.474577    0.372657    0.169255    0.114970    0.027314   -0.114980
    1.600000   18.518784    0.836621    0.526586   -1.170293   -0.070013    0.099195
    1.700000   26.884703    1.010051    0.861654   -2.036254   -0.206049    0.877990
    1.800000   13.188394    0.986239    0.859339   -0.893956    0.021232    0.213280
    1.900000    8.632910    1.070981    1.718810   -0.457743    0.013033    0.046416
    2.000000    6.024306    1.377459    2.974704   -0.109372   -0.383135   -0.154171
    2.100000    5.522545    1.383321    3.226324   -0.170099   -0.581383   -0.059047
    2.200000    4.231196    1.336594    3.236302   -0.134054   -0.649715    0.015329
    2.300000    3.214744    1.333153    3.761934   -0.069863   -0.864575    0.045244
    2.400000    2.944048    1.796086    5.494505   -0.241132   -1.514035    0.736445
    2.500000    2.386626    1.847438    6.028271   -0.299834   -1.725071    1.145835
    2.600000    2.566020    2.102848    7.360348   -0.436206   -1.971856    1.933198
    2.700000    2.617834    1.862942    5.105426   -0.161878   -1.442035    1.226345
    2.800000    2.340485    2.918229    5.142211    0.164327   -1.467898    0.635315
    2.900000    1.869517    2.177222    3.373827    0.304613   -1.067062   -0.066726
    3.000000    1.771033    2.213183    2.768864    0.374087   -0.754171   -0.372311
    3.100000    1.902760    2.080297    2.647959    0.171150   -0.750953   -0.499598
    3.200000    1.991238    1.988443    2.056763   -0.194849   -0.208798   -0.330364
    3.300000    2.432287    2.211006    3.277557   -0.252002   -0.500051   -0.894223
    3.400000    2.140054    1.813281    3.881928   -0.015341   -0.566674   -0.968956
    3.500000    1.954585    2.202787    2.521368   -0.048852   -0.127118   -0.201467
    3.600000    2.353317    2.645979    2.498971   -0.132628   -0.155943    0.030023
    3.700000    2.984704    3.147729    2.623208   -0.073108   -0.081324    0.206179
    3.800000    3.050648    4.024356    4.119605    0.168450   -0.343732   -0.148869
    3.900000    2.630861    2.850863    4.207962   -0.489068   -0.688574    0.131871
    4.000000    3.022822    3.297942    4.105718   -0.368967   -0.310562    0.018258
    4.100000    3.008427    4.106226    3.535625   -0.095785    0.599696    0.112185
    4.200000    2.974760    3.933179    3.557486   -0.086393    0.092812    0.182008
    4.300000    3.331029    5.064256    3.545319    0.310975    0.109510    0.185409
    4.400000    3.060288    4.255601    3.434025    0.203424   -0.164284    0.051230
    4.500000    3.370222    4.290564    4.198832    0.053126   -0.351264    0.011169
    4.600000    2.897304    4.149737    4.332415    0.132084   -0.182005    0.020876
    4.700000    2.854871    3.609546    3.956283   -0.065304   -0.318810    0.041023
    4.800000    3.116473    3.426834    3.712952    0.019144   -0.430584   -0.275880
    4.900000    3.067786    3.738650    4.139014    0.028072   -0.117974   -0.227841
    5.000000    3.080666    3.972420    3.659993   -0.040081    0.256782   -0.112579
    5.100000    3.314391    4.164262    3.809782   -0.031817    0.241089   -0.069288
    5.200000    3.049839    4.077225    3.626543   -0.195055    0.374365   -0.245542
    5.300000    3.525436    4.234527    4.432247   -0.004782   -0.177750   -0.152898
    5.400000    3.137331    3.779614    3.902268    0.021843    0.017546   -0.430182
    5.500000    3.306544    4.024307    3.372144    0.098794    0.030829   -0.358608
    5.600000    3.258650    4.536283    3.304228   -0.145364    0.298227   -0.438699
    5.700000    3.129925    4.120108    3.132146    0.045919    0.247433   -0.331867
    5.800000    3.616583    3.810430    3.090516   -0.245454    0.177850   -0.317361
    5.900000    3.152800    3.774981    3.266733    0.022621    0.065012   -0.304081
    6.000000    3.257120    3.981360    3.639395    0.151506    0.085053   -0.275441
    6.100000    3.217873    3.770865    3.273202    0.085137   -0.212888   -0.083480
    6.200000    3.105227    3.898683    3.044822    0.136890    0.108208   -0.010627
    6.300000    3.200642    3.833555    3.081407    0.010556    0.137320   -0.006797
    6.400000    3.279896    3.827712    3.220691   -0.027630    0.097108   -0.046955
    6.500000    3.251681    4.071906    3.257226   -0.000860    0.145876    0.046512
    6.600000    3.086055    3.811868    3.263130   -0.016423    0.147570   -0.039039
    6.700000    2.922913    3.486001    3.140261    0.066159    0.099082    0.015775
    6.800000    3.409244    3.970335    3.734024    0.054189   -0.004800    0.176971
    6.900000    2.966430    3.523286    3.537575   -0.008655    0.262320    0.078561
    7.000000    3.276489    3.877081    3.723809   -0.088158    0.117688   -0.014267
    7.100000    3.210266    3.521395    3.418217   -0.138926   -0.007907    0.005360
    7.200000    3.703999    3.915251    3.678702   -0.192525   -0.222390    0.228755
    7.300000    3.035999    3.646688    3.015513   -0.098986   -0.068982    0.136791
    7.400000    3.172337    3.553170    3.540521    0.049666    0.076740    0.066336
    7.500000    2.841100    3.498692    3.105608    0.119858    0.254591    0.118132
    7.600000    2.995156    3.986313    3.452650   -0.068259    0.314740    0.082275
    7.700000    2.933031    3.407948    3.035249   -0.103280    0.164629    0.031367
    7.800000    3.075176    3.486143    3.068306   -0.296021    0.180633    0.071605
    7.900000    3.081384    3.332952    3.102823   -0.163102    0.185039    0.033903
    8.000000    3.163318    3.413108    3.085052   -0.119294    0.200505    0.023727
    8.100000    2.987433    3.552975    3.101199   -0.088900    0.176475    0.044069
    8.200000    3.104380    3.524469    3.290695    0.139542    0.017259   -0.069321
    8.300000    3.055331    3.453437    3.064639    0.031848    0.027754    0.112103
    8.400000    3.458591    3.290631    3.259520   -0.116045    0.045198    0.045731
    8.500000    3.028789    3.358419    3.067593    0.072313   -0.003249    0.012889
    8.600000    3.438012    3.708282    3.453016   -0.044324    0.139787    0.027665
    8.700000    3.506280    3.462437    3.419411   -0.103635    0.085331    0.138133
    8.800000    3.109458    3.117578    3.464496   -0.021292   -0.046761    0.008820
    8.900000    3.388161    3.395714    3.690711    0.052352   -0.111696    0.033262
    9.000000    3.648462    3.343820    3.753647    0.101165    0.150904    0.051818
    9.100000    3.384297    3.210108    3.564016    0.074885    0.202218    0.157727
    9.200000    3.339959    3.089598    3.575269    0.039607    0.068064    0.023309
    9.300000    3.392534    3.002726    3.656676   -0.039688   -0.019857    0.176930
    9.400000    3.375980    3.110584    3.540412   -0.023946   -0.023178   -0.088690
    9.500000    3.448551    2.924116    3.554748   -0.125267   -0.035472    0.097215
    9.600000    3.400986    2.860423    3.542872   -0.045433   -0.078362    0.062985
    9.700000    3.611405    2.862736    3.524386   -0.029129   -0.129641    0.096099
    9.800000    3.326445    2.696672    3.221074   -0.033578   -0.088570    0.044709
    9.900000    3.234016    2.892225    3.240275   -0.013188   -0.094177   -0.026221
   10.000000    2.998833    2.714997    3.071155    0.076920   -0.053049    0.120386
   10.100000    3.130104    2.837395    3.017066   -0.140150    0.031254    0.049126
   10.200000    3.151933    2.661921    3.004438   -0.003299   -0.017172    0.135443
   10.300000    3.298285    2.669632    3.105012    0.044607   -0.072842    0.047237
   10.400000    3.048683    2.806393    2.843731    0.046052    0.063707    0.047020
   10.500000    2.731977    2.913840    2.821846    0.016145   -0.102575   -0.146355
   10.600000    2.756832    2.953542    2.904469    0.117800   -0.106056   -0.037631
   10.700000    2.677011    2.907865    2.514651    0.019417    0.121758   -0.104582
   11.000000    2.338547    2.670620    2.461763    0.009031   -0.049805   -0.017303
   11.500000    2.256235    2.271526    2.163690   -0.095972   -0.053851    0.031102
   12.000000    2.051822    2.134420    2.061631   -0.060060   -0.022431   -0.108245
   12.500000    1.931191    1.920103    1.885774   -0.042371    0.074984   -0.027203
   13.000000    1.793191    1.679247    1.864175    0.067179    0.041768   -0.013210
   13.500000    1.744043    1.831163    1.613058    0.022831   -0.005337    0.048435
   14.000000    1.799451    1.674913    1.705584    0.116963   -0.039120   -0.034725
   14.500000    1.751608    1.657294    1.722662    0.100860   -0.112551   -0.042854
   15.000000    1.801486    1.708385    1.749494   -0.002401   -0.093035    0.026684
   15.500000    1.633517    1.345726    1.552495    0.041220   -0.112111    0.035832
   16.000000    1.516487    1.302421    1.456648    0.033758   -0.025275    0.010850
   16.500000    1.310064    1.277174    1.282846   -0.018441   -0.018699    0.024903
   17.000000    1.222145    1.194261    1.162770   -0.027291    0.019215   -0.009217
   17.500000    1.128422    1.112264    1.013255    0.003758    0.044438   -0.024652
   18.000000    1.021863    0.981194    0.905365    0.012390    0.022545    0.005527
   18.500000    0.898745    0.884992    0.868547    0.048224    0.014441    0.033660
   19.000000    0.813089    0.846027    0.859818   -0.004401    0.022788    0.038723
   19.500000    0.793648    0.778717    0.802496    0.013378    0.009832    0.026578
   20.000000    0.716849    0.740537    0.736207    0.004490    0.001891   -0.014905
   20.500000    0.797675    0.750853    0.720100   -0.024540    0.010381   -0.017148
   21.000000    0.745794    0.724147    0.723660    0.002265    0.000230    0.006747
   21.500000    0.663084    0.701829    0.669222   -0.014341   -0.014512   -0.022004
   22.000000    0.608663    0.702423    0.642045   -0.010498    0.023303    0.000060
   22.500000    0.565121    0.605414    0.550697   -0.005987    0.024516    0.022445
   23.000000    0.506882    0.561077    0.534075    0.009318    0.032510   -0.003994
   23.500000    0.472497    0.520412    0.489063   -0.007401    0.003432   -0.009786
   24.000000    0.443642    0.494141    0.463467    0.002712    0.014868   -0.001049
   24.500000    0.413342    0.437475    0.431595    0.000323    0.012864   -0.009089
```

Every transition under 30 eV was moved up by the 0.433 eV that brings the gap to HSE06's, with its dipole kept, and ε₁ was found again. That takes the mean static permittivity from 6.65 to 6.01, with principal values from 4.80 to 7.52.

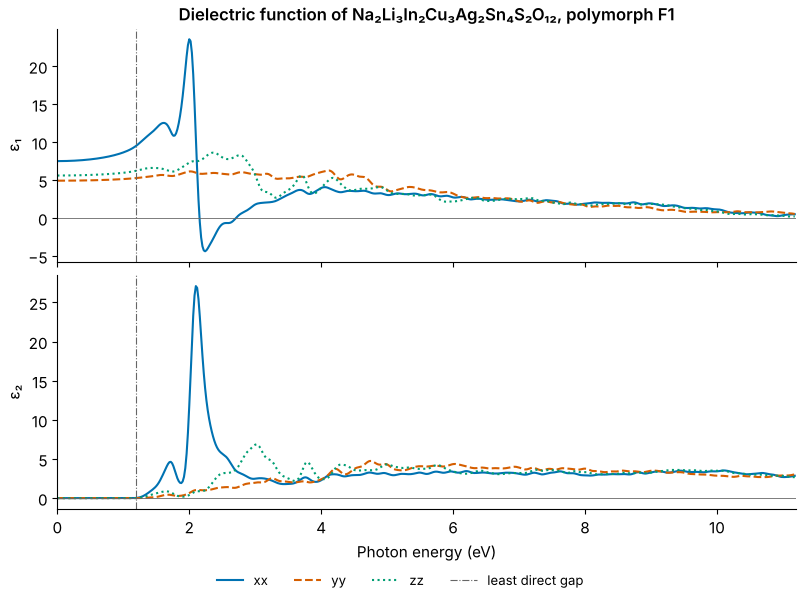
The real (top) and imaginary (bottom) diagonal parts of the dielectric tensor from independent transitions in r²SCAN+rVV10, moved up by 0.43 eV to HSE06's gap, smoothed by 0.05 eV.

The table gives the tensor that results, in the axes above, each value as a mean over 0.02 eV. The complex index is n + ik = √ε, the absorption coefficient is α = 4πk/λ, and the reflectance face on is |(√ε − 1)/(√ε + 1)|². In the table n, k and α are those of the mean of the tensor's diagonal, and R is the mean over its three principal polarisations.

| Energy (eV) | ε₁ xx | ε₁ yy | ε₁ zz | ε₁ xy | ε₁ xz | ε₁ yz | ε₂ xx | ε₂ yy | ε₂ zz | ε₂ xy | ε₂ xz | ε₂ yz | n | k | α (1/µm) | R (%) |
| --- | --- | --- | --- | --- | --- | --- | --- | --- | --- | --- | --- | --- | --- | --- | --- | --- |
| 0.0 | 7.50 | 4.93 | 5.61 | -0.17 | -0.07 | -0.31 | 0.00 | 0.00 | 0.00 | 0.00 | 0.00 | 0.00 | 2.452 | 0.000 | 0.00 | 17.5 |
| 0.2 | 7.54 | 4.93 | 5.62 | -0.17 | -0.08 | -0.31 | 0.00 | 0.00 | 0.00 | 0.00 | 0.00 | 0.00 | 2.455 | 0.000 | 0.00 | 17.5 |
| 0.3 | 7.58 | 4.94 | 5.63 | -0.17 | -0.08 | -0.31 | 0.00 | 0.00 | 0.00 | 0.00 | 0.00 | 0.00 | 2.460 | 0.000 | 0.00 | 17.6 |
| 0.4 | 7.64 | 4.96 | 5.65 | -0.17 | -0.08 | -0.31 | 0.00 | 0.00 | 0.00 | 0.00 | 0.00 | 0.00 | 2.467 | 0.000 | 0.00 | 17.7 |
| 0.5 | 7.73 | 4.97 | 5.68 | -0.17 | -0.09 | -0.32 | 0.00 | 0.00 | 0.00 | 0.00 | 0.00 | 0.00 | 2.475 | 0.000 | 0.00 | 17.8 |
| 0.6 | 7.84 | 4.99 | 5.72 | -0.18 | -0.09 | -0.32 | 0.00 | 0.00 | 0.00 | 0.00 | 0.00 | 0.00 | 2.486 | 0.000 | 0.00 | 17.9 |
| 0.7 | 7.97 | 5.02 | 5.76 | -0.18 | -0.10 | -0.32 | 0.00 | 0.00 | 0.00 | 0.00 | 0.00 | 0.00 | 2.500 | 0.000 | 0.00 | 18.1 |
| 0.8 | 8.15 | 5.05 | 5.81 | -0.19 | -0.11 | -0.33 | 0.00 | 0.00 | 0.00 | 0.00 | 0.00 | 0.00 | 2.517 | 0.000 | 0.00 | 18.3 |
| 0.9 | 8.36 | 5.09 | 5.88 | -0.19 | -0.13 | -0.34 | 0.00 | 0.00 | 0.00 | 0.00 | 0.00 | 0.00 | 2.539 | 0.000 | 0.00 | 18.6 |
| 1.0 | 8.64 | 5.14 | 5.96 | -0.20 | -0.15 | -0.35 | 0.00 | 0.00 | 0.00 | 0.00 | 0.00 | 0.00 | 2.565 | 0.000 | 0.00 | 18.9 |
| 1.1 | 9.00 | 5.19 | 6.07 | -0.21 | -0.19 | -0.36 | 0.00 | 0.00 | 0.00 | 0.00 | 0.00 | 0.00 | 2.599 | 0.000 | 0.00 | 19.3 |
| 1.2 | 9.51 | 5.27 | 6.23 | -0.22 | -0.27 | -0.37 | 0.00 | 0.00 | 0.00 | 0.00 | 0.00 | 0.00 | 2.646 | 0.000 | 0.00 | 19.9 |
| 1.3 | 10.30 | 5.37 | 6.47 | -0.23 | -0.43 | -0.38 | 0.22 | 0.03 | 0.11 | 0.00 | -0.10 | 0.00 | 2.717 | 0.022 | 0.29 | 20.7 |
| 1.4 | 11.05 | 5.47 | 6.61 | -0.25 | -0.48 | -0.39 | 0.80 | 0.07 | 0.38 | 0.01 | -0.37 | -0.01 | 2.778 | 0.075 | 1.07 | 21.5 |
| 1.5 | 11.77 | 5.59 | 6.61 | -0.26 | -0.37 | -0.39 | 1.44 | 0.13 | 0.62 | 0.01 | -0.63 | -0.02 | 2.829 | 0.129 | 1.96 | 22.1 |
| 1.6 | 12.72 | 5.73 | 6.51 | -0.26 | -0.14 | -0.37 | 3.07 | 0.39 | 0.86 | 0.09 | -0.92 | 0.06 | 2.895 | 0.248 | 4.02 | 22.9 |
| 1.7 | 12.59 | 5.54 | 6.21 | -0.38 | 0.32 | -0.48 | 4.88 | 0.47 | 0.88 | 0.18 | -1.06 | 0.09 | 2.872 | 0.362 | 6.23 | 22.9 |
| 1.8 | 10.39 | 5.60 | 6.18 | -0.66 | 0.96 | -0.56 | 2.27 | 0.23 | 0.27 | 0.14 | -0.37 | 0.02 | 2.724 | 0.169 | 3.09 | 20.9 |
| 1.9 | 15.05 | 5.89 | 6.73 | -0.92 | 0.75 | -0.59 | 1.52 | 0.32 | 0.16 | 0.11 | -0.14 | 0.02 | 3.039 | 0.110 | 2.11 | 23.9 |
| 2.0 | 27.87 | 6.22 | 7.37 | -1.96 | 0.91 | -0.73 | 9.64 | 0.60 | 0.32 | -0.41 | -0.15 | 0.00 | 3.747 | 0.470 | 9.53 | 29.1 |
| 2.1 | 9.44 | 5.92 | 7.45 | -0.44 | 0.67 | -0.67 | 37.53 | 1.25 | 1.13 | -3.41 | 1.31 | -0.35 | 3.386 | 1.965 | 41.82 | 33.2 |
| 2.2 | -5.42 | 5.81 | 7.70 | 0.86 | -0.14 | -0.57 | 17.11 | 0.99 | 0.82 | -1.20 | 0.38 | -0.04 | 2.186 | 1.442 | 32.16 | 32.7 |
| 2.3 | -3.56 | 5.90 | 8.54 | 0.74 | -0.03 | -0.85 | 9.86 | 1.03 | 1.33 | -0.59 | 0.09 | 0.05 | 2.130 | 0.956 | 22.28 | 31.1 |
| 2.4 | -2.06 | 5.99 | 8.70 | 0.60 | 0.01 | -1.17 | 6.45 | 1.27 | 2.55 | -0.20 | -0.04 | -0.23 | 2.195 | 0.780 | 18.97 | 29.1 |
| 2.5 | -0.61 | 5.82 | 7.91 | 0.27 | 0.34 | -1.06 | 5.68 | 1.36 | 3.25 | -0.14 | -0.11 | -0.57 | 2.228 | 0.770 | 19.51 | 26.0 |
| 2.6 | -0.79 | 5.75 | 7.73 | 0.27 | 0.42 | -1.03 | 5.13 | 1.57 | 3.23 | -0.21 | 0.04 | -0.68 | 2.191 | 0.756 | 19.92 | 25.9 |
| 2.7 | -0.04 | 5.91 | 8.12 | 0.18 | 0.59 | -1.14 | 3.42 | 1.24 | 3.46 | -0.06 | 0.00 | -0.77 | 2.242 | 0.604 | 16.52 | 23.2 |
| 2.8 | 0.69 | 6.11 | 8.46 | 0.03 | 1.05 | -1.31 | 3.19 | 1.64 | 4.80 | -0.17 | 0.34 | -1.21 | 2.356 | 0.682 | 19.34 | 22.5 |
| 2.9 | 1.06 | 5.80 | 6.92 | 0.15 | 0.63 | -0.65 | 2.62 | 1.94 | 6.22 | -0.33 | 1.15 | -1.83 | 2.283 | 0.787 | 23.12 | 20.7 |
| 3.0 | 1.92 | 5.87 | 6.01 | 0.22 | 0.36 | -0.32 | 2.45 | 2.00 | 7.19 | -0.41 | 1.75 | -1.92 | 2.304 | 0.842 | 25.59 | 20.2 |
| 3.1 | 1.98 | 5.59 | 3.07 | 0.51 | -1.12 | 0.42 | 2.44 | 1.92 | 5.89 | -0.19 | 1.48 | -1.60 | 2.059 | 0.830 | 26.07 | 20.0 |
| 3.2 | 2.07 | 6.07 | 3.70 | 0.57 | -1.28 | 0.37 | 2.36 | 2.29 | 4.87 | 0.00 | 0.77 | -1.46 | 2.122 | 0.748 | 24.25 | 19.2 |
| 3.3 | 2.14 | 5.06 | 2.29 | 0.32 | -1.43 | 0.79 | 2.06 | 2.45 | 4.19 | 0.32 | 0.16 | -1.27 | 1.931 | 0.751 | 25.13 | 17.9 |
| 3.4 | 2.66 | 5.29 | 3.16 | 0.11 | -1.09 | 0.76 | 1.78 | 2.11 | 2.84 | 0.37 | -0.31 | -0.81 | 2.005 | 0.559 | 19.27 | 14.9 |
| 3.5 | 3.11 | 5.21 | 3.76 | -0.20 | -0.77 | 0.72 | 1.81 | 2.05 | 2.50 | 0.23 | -0.45 | -0.78 | 2.071 | 0.512 | 18.15 | 14.9 |
| 3.6 | 3.55 | 5.36 | 4.44 | -0.29 | -0.74 | 0.80 | 1.79 | 1.92 | 1.94 | -0.08 | -0.24 | -0.32 | 2.154 | 0.437 | 15.93 | 15.0 |
| 3.7 | 3.72 | 5.47 | 5.91 | 0.12 | -1.09 | 0.16 | 2.34 | 2.07 | 2.70 | -0.33 | -0.60 | -0.27 | 2.302 | 0.515 | 19.31 | 17.4 |
| 3.8 | 2.88 | 5.33 | 3.44 | 0.04 | 0.62 | 0.68 | 2.65 | 1.88 | 5.28 | 0.05 | -1.80 | -0.71 | 2.117 | 0.772 | 29.74 | 19.4 |
| 3.9 | 3.41 | 5.80 | 2.96 | -0.03 | 0.82 | 0.88 | 2.04 | 2.16 | 3.32 | -0.01 | -0.55 | -0.49 | 2.101 | 0.597 | 23.61 | 17.2 |
| 4.0 | 3.99 | 6.13 | 4.07 | -0.02 | 0.52 | 0.49 | 2.27 | 2.43 | 2.44 | -0.09 | -0.08 | -0.12 | 2.239 | 0.531 | 21.54 | 16.9 |
| 4.1 | 4.13 | 6.37 | 4.87 | 0.05 | 0.23 | 0.47 | 3.11 | 2.76 | 2.38 | -0.29 | 0.34 | -0.18 | 2.339 | 0.588 | 24.42 | 18.7 |
| 4.2 | 3.63 | 5.90 | 5.48 | 0.05 | -0.04 | 0.13 | 3.07 | 3.95 | 3.71 | 0.17 | -0.09 | -0.17 | 2.362 | 0.757 | 32.24 | 20.4 |
| 4.3 | 3.21 | 4.76 | 4.21 | -0.32 | 0.23 | 0.32 | 2.89 | 3.16 | 4.41 | -0.36 | -0.01 | -0.66 | 2.170 | 0.803 | 35.02 | 18.9 |
| 4.4 | 3.75 | 5.72 | 3.84 | 0.16 | 0.01 | 0.86 | 2.86 | 3.07 | 4.31 | -0.42 | 0.15 | -0.49 | 2.240 | 0.762 | 33.98 | 19.7 |
| 4.5 | 3.58 | 5.90 | 3.77 | 0.36 | 0.06 | 0.96 | 2.96 | 3.86 | 3.55 | -0.19 | 0.08 | 0.36 | 2.239 | 0.772 | 35.21 | 19.2 |
| 4.6 | 3.58 | 5.35 | 3.92 | 0.30 | 0.03 | 0.08 | 2.92 | 3.90 | 3.54 | -0.10 | 0.14 | 0.31 | 2.212 | 0.781 | 36.42 | 19.0 |
| 4.7 | 3.59 | 5.46 | 3.88 | 0.45 | -0.06 | 0.22 | 3.35 | 4.78 | 3.57 | 0.14 | 0.19 | 0.04 | 2.250 | 0.866 | 41.27 | 20.3 |
| 4.8 | 3.14 | 4.10 | 3.90 | 0.00 | -0.20 | 0.02 | 3.19 | 4.77 | 3.60 | 0.39 | 0.19 | 0.01 | 2.129 | 0.905 | 44.02 | 19.6 |
| 4.9 | 3.42 | 4.22 | 4.23 | -0.01 | -0.22 | 0.08 | 3.10 | 4.22 | 3.96 | 0.08 | 0.00 | -0.25 | 2.169 | 0.867 | 43.05 | 19.6 |
| 5.0 | 2.93 | 3.75 | 3.63 | 0.01 | -0.17 | 0.27 | 3.16 | 4.76 | 4.50 | 0.18 | 0.04 | -0.09 | 2.099 | 0.986 | 49.96 | 20.5 |
| 5.1 | 3.15 | 3.66 | 3.24 | -0.08 | -0.23 | 0.27 | 2.83 | 3.62 | 3.99 | -0.07 | 0.02 | -0.37 | 2.023 | 0.861 | 44.51 | 18.1 |
| 5.2 | 3.27 | 3.81 | 3.14 | 0.08 | -0.35 | 0.34 | 3.20 | 3.55 | 3.89 | -0.01 | -0.20 | -0.32 | 2.040 | 0.869 | 45.80 | 18.5 |
| 5.3 | 3.12 | 4.11 | 3.28 | 0.01 | -0.17 | 0.73 | 3.02 | 3.54 | 3.85 | 0.00 | -0.20 | -0.25 | 2.053 | 0.845 | 45.39 | 18.4 |
| 5.4 | 3.23 | 4.07 | 2.90 | -0.07 | 0.03 | 0.73 | 3.05 | 3.93 | 3.78 | -0.06 | -0.18 | 0.10 | 2.042 | 0.878 | 48.06 | 18.7 |
| 5.5 | 3.04 | 3.79 | 3.03 | -0.10 | -0.16 | 0.39 | 3.39 | 4.10 | 3.68 | 0.05 | -0.03 | 0.28 | 2.032 | 0.916 | 51.08 | 19.0 |
| 5.6 | 3.06 | 3.68 | 2.95 | -0.04 | -0.31 | 0.26 | 2.92 | 3.95 | 3.73 | -0.16 | -0.11 | 0.31 | 2.002 | 0.883 | 50.11 | 18.1 |
| 5.7 | 3.19 | 3.60 | 3.23 | 0.16 | -0.13 | 0.00 | 3.39 | 4.14 | 4.09 | -0.11 | -0.24 | -0.10 | 2.056 | 0.942 | 54.39 | 19.5 |
| 5.8 | 2.76 | 3.27 | 2.30 | 0.06 | -0.29 | 0.35 | 3.35 | 4.20 | 4.30 | 0.07 | -0.30 | -0.07 | 1.950 | 1.012 | 59.50 | 19.9 |
| 5.9 | 3.03 | 3.38 | 2.03 | 0.03 | -0.07 | 0.34 | 3.17 | 3.98 | 3.65 | 0.10 | -0.41 | 0.05 | 1.920 | 0.937 | 56.05 | 18.5 |
| 6.0 | 2.59 | 3.24 | 2.10 | -0.07 | 0.05 | 0.43 | 3.33 | 4.36 | 3.42 | -0.11 | -0.47 | 0.15 | 1.897 | 0.977 | 59.40 | 18.8 |
| 6.1 | 2.76 | 2.82 | 2.31 | 0.06 | 0.14 | 0.23 | 3.24 | 4.33 | 3.27 | -0.04 | -0.39 | 0.25 | 1.884 | 0.959 | 59.26 | 18.3 |
| 6.2 | 2.67 | 2.65 | 2.54 | 0.02 | 0.15 | 0.05 | 3.67 | 4.15 | 3.09 | -0.24 | -0.32 | 0.28 | 1.884 | 0.965 | 60.63 | 18.5 |
| 6.3 | 2.46 | 2.63 | 2.64 | 0.23 | 0.21 | 0.06 | 3.10 | 3.82 | 3.22 | -0.05 | -0.32 | 0.07 | 1.847 | 0.915 | 58.43 | 17.4 |
| 6.4 | 2.56 | 2.85 | 2.56 | 0.19 | 0.31 | 0.09 | 3.27 | 3.91 | 3.69 | 0.13 | -0.31 | 0.10 | 1.890 | 0.959 | 62.19 | 18.5 |
| 6.5 | 2.38 | 2.50 | 2.22 | 0.02 | 0.34 | 0.02 | 3.29 | 3.78 | 3.31 | 0.15 | -0.13 | -0.14 | 1.811 | 0.955 | 62.93 | 17.9 |
| 6.6 | 2.44 | 2.70 | 2.25 | -0.03 | 0.34 | 0.37 | 3.16 | 3.86 | 3.20 | 0.15 | -0.07 | 0.03 | 1.826 | 0.933 | 62.41 | 17.6 |
| 6.7 | 2.49 | 2.57 | 2.41 | -0.11 | 0.23 | 0.19 | 3.09 | 3.70 | 2.97 | 0.08 | 0.03 | 0.13 | 1.815 | 0.896 | 60.82 | 16.8 |
| 6.8 | 2.42 | 2.64 | 2.56 | -0.02 | 0.22 | 0.13 | 3.34 | 3.86 | 3.17 | -0.09 | -0.02 | 0.13 | 1.848 | 0.935 | 64.41 | 17.7 |
| 6.9 | 2.36 | 2.60 | 2.56 | 0.00 | 0.20 | 0.17 | 3.32 | 4.07 | 3.27 | 0.05 | 0.11 | 0.18 | 1.852 | 0.960 | 67.11 | 18.1 |
| 7.0 | 2.20 | 2.15 | 2.53 | -0.02 | 0.17 | 0.12 | 3.11 | 3.95 | 3.20 | -0.02 | -0.09 | 0.14 | 1.790 | 0.956 | 67.79 | 17.7 |
| 7.1 | 2.29 | 2.18 | 2.51 | 0.05 | 0.22 | 0.06 | 2.88 | 3.49 | 3.15 | 0.00 | -0.01 | 0.12 | 1.769 | 0.897 | 64.53 | 16.5 |
| 7.2 | 2.47 | 2.30 | 2.75 | -0.06 | 0.23 | 0.05 | 3.25 | 4.09 | 3.51 | 0.09 | 0.11 | 0.00 | 1.858 | 0.973 | 71.02 | 18.5 |
| 7.3 | 2.04 | 1.94 | 2.21 | -0.08 | 0.05 | 0.19 | 3.02 | 3.49 | 3.57 | -0.02 | 0.14 | 0.22 | 1.733 | 0.970 | 71.75 | 17.5 |
| 7.4 | 2.47 | 2.34 | 2.43 | -0.17 | 0.05 | -0.06 | 3.06 | 3.61 | 3.45 | -0.04 | 0.03 | 0.15 | 1.812 | 0.930 | 69.79 | 17.4 |
| 7.5 | 2.23 | 1.93 | 1.95 | -0.02 | 0.15 | -0.13 | 3.28 | 3.76 | 3.66 | -0.21 | -0.06 | 0.11 | 1.752 | 1.017 | 77.32 | 18.6 |
| 7.6 | 2.34 | 2.30 | 2.07 | -0.02 | 0.22 | -0.01 | 3.46 | 3.68 | 3.56 | -0.09 | 0.14 | -0.14 | 1.796 | 0.993 | 76.47 | 18.4 |
| 7.7 | 1.77 | 1.81 | 1.76 | 0.09 | 0.11 | 0.21 | 3.13 | 3.76 | 3.09 | -0.12 | 0.09 | -0.12 | 1.666 | 0.999 | 77.93 | 17.8 |
| 7.8 | 1.94 | 1.74 | 2.19 | 0.14 | 0.02 | 0.29 | 3.30 | 3.88 | 3.49 | -0.05 | 0.10 | 0.03 | 1.734 | 1.026 | 81.09 | 18.7 |
| 7.9 | 1.68 | 1.78 | 1.67 | 0.03 | 0.10 | 0.21 | 3.00 | 3.61 | 3.33 | 0.13 | 0.05 | 0.29 | 1.649 | 1.006 | 80.54 | 17.8 |
| 8.0 | 1.96 | 1.72 | 1.89 | -0.11 | 0.02 | 0.15 | 2.97 | 3.96 | 3.44 | 0.00 | 0.09 | 0.23 | 1.700 | 1.016 | 82.42 | 18.3 |
| 8.1 | 2.04 | 1.50 | 1.62 | -0.13 | -0.02 | 0.02 | 2.81 | 3.37 | 3.13 | -0.03 | 0.11 | 0.18 | 1.623 | 0.956 | 78.48 | 16.8 |
| 8.2 | 2.08 | 1.54 | 1.87 | -0.13 | 0.03 | 0.05 | 3.10 | 3.48 | 3.05 | -0.22 | 0.04 | 0.18 | 1.662 | 0.966 | 80.26 | 17.1 |
| 8.3 | 2.08 | 1.61 | 1.89 | 0.10 | 0.00 | 0.06 | 2.95 | 3.18 | 3.08 | -0.21 | 0.02 | 0.16 | 1.651 | 0.930 | 78.22 | 16.4 |
| 8.4 | 2.02 | 1.61 | 1.90 | 0.14 | 0.00 | -0.06 | 3.11 | 3.57 | 3.12 | -0.13 | 0.02 | 0.29 | 1.673 | 0.977 | 83.15 | 17.4 |
| 8.5 | 1.94 | 1.69 | 1.93 | 0.21 | 0.04 | -0.10 | 2.99 | 3.32 | 3.02 | -0.15 | -0.01 | 0.19 | 1.655 | 0.941 | 81.05 | 16.6 |
| 8.6 | 1.88 | 1.41 | 1.83 | 0.20 | 0.01 | -0.13 | 3.12 | 3.48 | 3.31 | 0.11 | -0.03 | 0.02 | 1.647 | 1.002 | 87.35 | 17.8 |
| 8.7 | 2.07 | 1.49 | 1.82 | 0.02 | 0.12 | -0.10 | 2.94 | 3.37 | 3.11 | 0.04 | 0.10 | 0.10 | 1.645 | 0.954 | 84.14 | 16.9 |
| 8.8 | 2.02 | 1.29 | 1.85 | 0.03 | 0.00 | -0.12 | 3.50 | 3.43 | 3.32 | -0.08 | 0.07 | 0.12 | 1.665 | 1.026 | 91.50 | 18.4 |
| 8.9 | 1.85 | 1.49 | 1.72 | 0.14 | -0.01 | -0.03 | 3.01 | 3.26 | 3.18 | 0.01 | 0.03 | -0.03 | 1.622 | 0.971 | 87.63 | 17.1 |
| 9.0 | 1.98 | 1.41 | 1.94 | -0.02 | 0.06 | 0.02 | 3.31 | 3.49 | 3.29 | 0.01 | 0.04 | 0.10 | 1.670 | 1.006 | 91.80 | 18.0 |
| 9.1 | 1.82 | 1.13 | 1.83 | 0.03 | 0.06 | -0.09 | 3.42 | 3.45 | 3.36 | -0.07 | 0.16 | 0.09 | 1.637 | 1.042 | 96.09 | 18.7 |
| 9.2 | 1.47 | 0.95 | 1.74 | 0.11 | -0.04 | -0.13 | 3.24 | 3.28 | 3.45 | -0.03 | 0.02 | -0.04 | 1.579 | 1.052 | 98.06 | 18.8 |
| 9.3 | 1.67 | 1.17 | 1.59 | 0.14 | 0.02 | -0.02 | 3.15 | 3.24 | 3.62 | 0.00 | 0.05 | -0.12 | 1.600 | 1.042 | 98.22 | 18.5 |
| 9.4 | 1.67 | 1.04 | 1.53 | 0.05 | 0.02 | 0.15 | 3.43 | 3.27 | 3.51 | 0.14 | 0.09 | 0.06 | 1.597 | 1.066 | 101.60 | 19.1 |
| 9.5 | 1.29 | 0.80 | 1.27 | 0.00 | 0.06 | -0.03 | 3.46 | 3.26 | 3.47 | 0.04 | 0.10 | 0.21 | 1.532 | 1.109 | 106.76 | 19.8 |
| 9.6 | 1.38 | 0.87 | 1.29 | -0.03 | -0.04 | -0.15 | 3.27 | 3.03 | 3.59 | 0.08 | 0.08 | 0.08 | 1.530 | 1.077 | 104.84 | 19.1 |
| 9.7 | 1.31 | 0.82 | 1.19 | -0.04 | -0.04 | -0.15 | 3.38 | 3.04 | 3.55 | -0.02 | 0.18 | -0.02 | 1.518 | 1.095 | 107.63 | 19.5 |
| 9.8 | 1.33 | 0.86 | 1.10 | -0.03 | -0.14 | -0.14 | 3.20 | 3.02 | 3.31 | -0.01 | -0.03 | -0.06 | 1.493 | 1.064 | 105.68 | 18.8 |
| 9.9 | 1.26 | 0.76 | 1.02 | 0.01 | 0.05 | -0.02 | 3.52 | 2.98 | 3.60 | -0.13 | 0.00 | -0.12 | 1.504 | 1.118 | 112.21 | 20.0 |
| 10.0 | 1.14 | 0.83 | 0.91 | 0.03 | 0.04 | -0.12 | 3.38 | 2.86 | 3.44 | 0.00 | -0.02 | -0.02 | 1.470 | 1.096 | 111.13 | 19.5 |
| 10.1 | 1.02 | 0.77 | 0.71 | 0.08 | -0.05 | -0.08 | 3.62 | 2.85 | 3.49 | -0.08 | 0.19 | -0.11 | 1.459 | 1.138 | 116.49 | 20.5 |
| 10.2 | 0.73 | 0.77 | 0.50 | 0.07 | -0.04 | 0.02 | 3.34 | 2.77 | 3.31 | -0.05 | -0.01 | -0.14 | 1.393 | 1.128 | 116.64 | 20.4 |
| 10.3 | 0.68 | 1.00 | 0.66 | 0.06 | -0.05 | 0.04 | 3.21 | 2.69 | 3.15 | 0.00 | 0.00 | -0.09 | 1.396 | 1.081 | 112.86 | 19.2 |
| 10.4 | 0.57 | 0.68 | 0.40 | 0.08 | 0.09 | 0.07 | 3.07 | 2.89 | 3.15 | 0.02 | 0.02 | -0.05 | 1.349 | 1.126 | 118.71 | 20.5 |
| 10.5 | 0.82 | 0.85 | 0.54 | -0.01 | -0.06 | 0.07 | 3.08 | 2.82 | 2.97 | -0.09 | 0.09 | -0.01 | 1.375 | 1.075 | 114.39 | 19.1 |
| 10.6 | 0.68 | 0.72 | 0.48 | 0.13 | -0.02 | -0.02 | 3.02 | 2.61 | 2.99 | -0.04 | 0.10 | -0.02 | 1.335 | 1.076 | 115.59 | 19.2 |
| 10.7 | 0.52 | 0.77 | 0.47 | 0.12 | -0.12 | 0.03 | 3.27 | 2.69 | 3.01 | 0.05 | 0.07 | -0.07 | 1.347 | 1.109 | 120.29 | 20.0 |
| 10.8 | 0.41 | 0.91 | 0.37 | 0.07 | -0.09 | 0.09 | 2.99 | 2.71 | 2.82 | 0.03 | 0.01 | 0.08 | 1.314 | 1.080 | 118.19 | 19.5 |
| 10.9 | 0.15 | 0.79 | 0.30 | 0.05 | -0.22 | -0.04 | 2.96 | 2.88 | 2.87 | 0.04 | -0.03 | -0.06 | 1.293 | 1.122 | 123.91 | 20.8 |
| 11.0 | 0.41 | 0.73 | 0.32 | 0.06 | -0.02 | 0.10 | 2.65 | 2.90 | 2.87 | 0.11 | -0.08 | -0.12 | 1.291 | 1.088 | 121.27 | 19.8 |
| 11.1 | 0.47 | 0.66 | 0.15 | -0.05 | -0.03 | 0.17 | 2.72 | 2.80 | 2.70 | 0.06 | -0.12 | 0.06 | 1.266 | 1.083 | 121.88 | 19.9 |
| 11.5 | 0.36 | 0.36 | 0.22 | 0.08 | -0.06 | -0.01 | 2.80 | 2.86 | 2.67 | 0.05 | -0.02 | 0.02 | 1.246 | 1.114 | 129.83 | 20.7 |
| 12.0 | 0.12 | 0.07 | 0.33 | -0.03 | -0.06 | 0.02 | 2.20 | 2.06 | 2.07 | -0.06 | -0.01 | -0.02 | 1.070 | 0.986 | 119.91 | 18.6 |
| 12.5 | 0.28 | 0.20 | 0.20 | 0.06 | 0.03 | 0.06 | 2.00 | 1.90 | 1.76 | 0.04 | -0.07 | 0.01 | 1.032 | 0.914 | 115.85 | 16.9 |
| 13.0 | 0.25 | 0.22 | 0.37 | 0.08 | -0.01 | -0.04 | 1.83 | 1.88 | 1.94 | 0.05 | -0.07 | -0.01 | 1.045 | 0.902 | 118.79 | 16.4 |
| 13.5 | 0.38 | 0.37 | 0.28 | 0.07 | 0.06 | -0.04 | 1.83 | 1.78 | 1.92 | 0.08 | -0.02 | 0.01 | 1.053 | 0.875 | 119.79 | 15.5 |
| 14.0 | 0.44 | 0.18 | 0.41 | 0.12 | -0.01 | -0.08 | 1.80 | 1.74 | 1.67 | 0.03 | 0.06 | -0.01 | 1.029 | 0.845 | 119.88 | 14.9 |
| 14.5 | 0.33 | 0.26 | 0.35 | -0.05 | 0.03 | -0.06 | 1.78 | 1.59 | 1.63 | 0.12 | -0.02 | -0.05 | 1.004 | 0.831 | 122.16 | 14.7 |
| 15.0 | 0.28 | 0.24 | 0.32 | -0.01 | 0.02 | 0.04 | 1.72 | 1.62 | 1.75 | 0.11 | -0.05 | -0.05 | 1.001 | 0.848 | 128.93 | 15.2 |
| 15.5 | 0.25 | 0.17 | 0.20 | -0.03 | 0.01 | 0.02 | 1.64 | 1.54 | 1.58 | 0.04 | 0.02 | -0.05 | 0.950 | 0.835 | 131.10 | 15.5 |
| 16.0 | 0.14 | 0.23 | 0.10 | -0.07 | 0.00 | 0.09 | 1.63 | 1.42 | 1.51 | -0.02 | 0.00 | -0.06 | 0.918 | 0.827 | 134.08 | 15.8 |
| 16.5 | -0.03 | 0.15 | 0.04 | -0.05 | -0.03 | 0.09 | 1.45 | 1.23 | 1.40 | 0.02 | 0.01 | 0.01 | 0.840 | 0.809 | 135.27 | 16.8 |
| 17.0 | 0.04 | 0.22 | 0.10 | -0.05 | -0.04 | 0.05 | 1.29 | 1.27 | 1.34 | -0.02 | -0.01 | -0.07 | 0.844 | 0.770 | 132.65 | 15.5 |
| 17.5 | -0.05 | 0.10 | 0.01 | 0.02 | 0.01 | 0.02 | 1.23 | 1.21 | 1.24 | -0.01 | -0.01 | 0.04 | 0.789 | 0.777 | 137.85 | 17.1 |
| 18.0 | 0.00 | 0.14 | 0.05 | 0.03 | 0.01 | 0.03 | 1.11 | 1.13 | 1.00 | 0.01 | 0.00 | 0.04 | 0.756 | 0.714 | 130.27 | 15.9 |
| 18.5 | -0.04 | 0.13 | 0.10 | -0.01 | 0.03 | 0.04 | 0.95 | 0.99 | 0.90 | 0.02 | 0.00 | 0.03 | 0.711 | 0.666 | 124.82 | 15.7 |
| 19.0 | 0.08 | 0.17 | 0.19 | -0.04 | 0.02 | 0.01 | 0.82 | 0.90 | 0.85 | 0.02 | 0.02 | 0.03 | 0.713 | 0.601 | 115.79 | 13.6 |
| 19.5 | 0.21 | 0.21 | 0.20 | -0.03 | -0.01 | -0.03 | 0.82 | 0.84 | 0.89 | 0.00 | 0.05 | 0.01 | 0.736 | 0.577 | 114.01 | 12.0 |
| 20.0 | 0.23 | 0.26 | 0.23 | 0.02 | -0.02 | 0.00 | 0.81 | 0.81 | 0.80 | 0.01 | 0.01 | 0.01 | 0.736 | 0.548 | 111.17 | 11.2 |
| 20.5 | 0.25 | 0.26 | 0.23 | 0.01 | 0.02 | 0.01 | 0.74 | 0.74 | 0.76 | -0.01 | 0.01 | 0.02 | 0.720 | 0.520 | 108.01 | 10.8 |
| 21.0 | 0.17 | 0.27 | 0.23 | 0.02 | 0.00 | 0.00 | 0.75 | 0.76 | 0.73 | -0.01 | 0.02 | 0.00 | 0.707 | 0.527 | 112.16 | 11.4 |
| 21.5 | 0.18 | 0.29 | 0.21 | 0.00 | 0.00 | 0.01 | 0.72 | 0.74 | 0.70 | 0.00 | 0.00 | -0.01 | 0.702 | 0.512 | 111.61 | 11.2 |
| 22.0 | 0.22 | 0.31 | 0.24 | 0.00 | 0.01 | 0.03 | 0.64 | 0.68 | 0.63 | 0.00 | 0.00 | -0.01 | 0.691 | 0.471 | 104.94 | 10.3 |
| 22.5 | 0.24 | 0.25 | 0.24 | 0.00 | 0.01 | 0.03 | 0.60 | 0.68 | 0.61 | -0.01 | 0.00 | 0.02 | 0.677 | 0.465 | 106.02 | 10.6 |
| 23.0 | 0.23 | 0.26 | 0.29 | 0.01 | -0.02 | 0.02 | 0.55 | 0.61 | 0.56 | 0.00 | 0.03 | 0.02 | 0.668 | 0.429 | 100.06 | 10.0 |
| 23.5 | 0.26 | 0.25 | 0.27 | 0.00 | 0.00 | -0.01 | 0.54 | 0.56 | 0.53 | 0.01 | 0.02 | 0.03 | 0.657 | 0.412 | 98.02 | 9.8 |
| 24.0 | 0.29 | 0.26 | 0.29 | 0.02 | 0.00 | 0.01 | 0.49 | 0.53 | 0.49 | 0.00 | -0.02 | 0.02 | 0.655 | 0.385 | 93.56 | 9.2 |
| 24.5 | 0.32 | 0.28 | 0.31 | -0.01 | 0.00 | 0.00 | 0.46 | 0.50 | 0.47 | -0.01 | -0.01 | 0.02 | 0.658 | 0.360 | 89.50 | 8.6 |
| 25.0 | 0.33 | 0.32 | 0.33 | 0.00 | 0.00 | -0.01 | 0.44 | 0.45 | 0.46 | 0.00 | 0.00 | 0.01 | 0.664 | 0.339 | 85.81 | 7.9 |

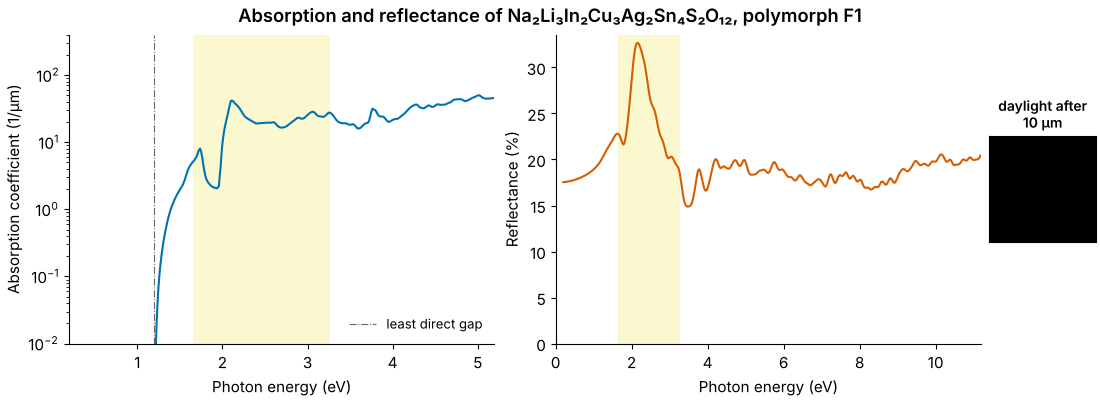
The absorption coefficient of the mean permittivity (left), and the reflectance face on as a mean over polarisations, smoothed by 0.05 eV (middle), moved up by 0.43 eV to HSE06's gap. Yellow marks the visible range. The square is the colour of daylight after 10 µm of the crystal, with no loss to reflection.

Daylight that has passed 10 µm of the crystal has the CIELAB coordinates L* 0, a* 0, b* 0, which is black. With no shift it has L* 0, a* 0, b* 0, which is black. Daylight and the eye are the CIE's standards, D65 and the observer of 1931.

These are the most prominent peaks of the mean ε₂ between bands below 11 eV, after smoothing by 0.1 eV. The shares are those of the transitions within 0.25 eV of each, by the shells on which they start and end.

| Energy (eV) | ε₂ | Largest shares |
| --- | --- | --- |
| 2.12 | 7.33 | many pairs of shells |
| 4.94 | 3.81 | Cu d → O p 9% |

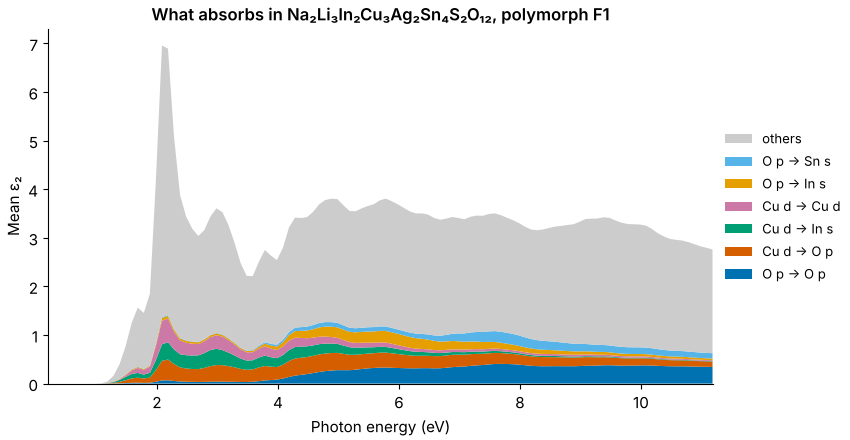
The mean ε₂, moved up by 0.43 eV to HSE06's gap, smoothed by 0.1 eV and split by the shells on which its transitions start and end. The shares are those at the coarser mesh's points, by the states' weights in the atoms' spheres.

#### Energy loss and films

A fast electron loses energy in proportion to −Im(1/ε), which peaks at a plasmon, where ε₁ passes through zero. A peak at which ε₁ stays far from zero comes from transitions between bands, and the main plasmon can lie above the range shown. Local fields, which are left out, move such peaks, and transitions above 30 eV count here only by their static part. The curve is highest near the end of its range, and isn't reliable there, since local fields can damp such a rise strongly and the calculated bands are running out.

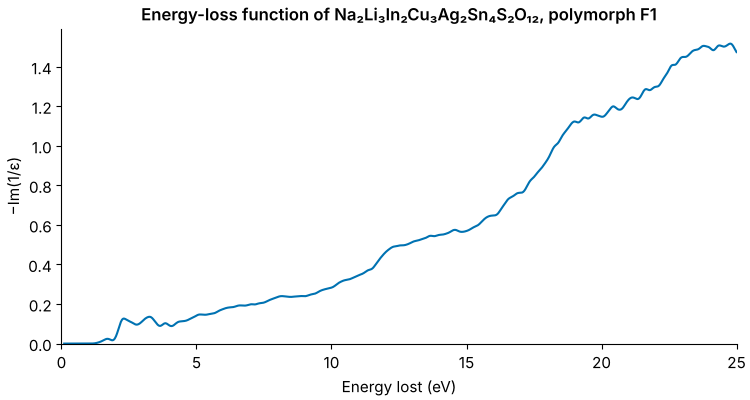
The loss function of the mean permittivity, as fast electrons would see it at small angles, moved up by 0.43 eV to HSE06's gap, smoothed by 0.1 eV.

A free-standing film of thickness d passes the share |(1 − r²) e^(iδ) / (1 − r² e^(2iδ))|² of the light, with r = (√ε − 1)/(√ε + 1) and δ = 2π √ε d/λ. The table gives it in %, for the mean permittivity.

| Wavelength (nm) | 50 nm | 200 nm | 1000 nm |
| --- | --- | --- | --- |
| 193 | 3.6 | 0.0 | 0.0 |
| 248 | 6.6 | 0.0 | 0.0 |
| 355 | 29.5 | 2.0 | 0.0 |
| 405 | 17.1 | 0.3 | 0.0 |
| 486 | 24.4 | 1.5 | 0.0 |
| 589 | 5.6 | 0.0 | 0.0 |
| 656 | 33.8 | 43.0 | 6.8 |
| 1064 | 61.8 | 99.8 | 95.5 |
| 1550 | 78.9 | 52.8 | 64.3 |
| 2500 | 90.9 | 51.0 | 99.6 |

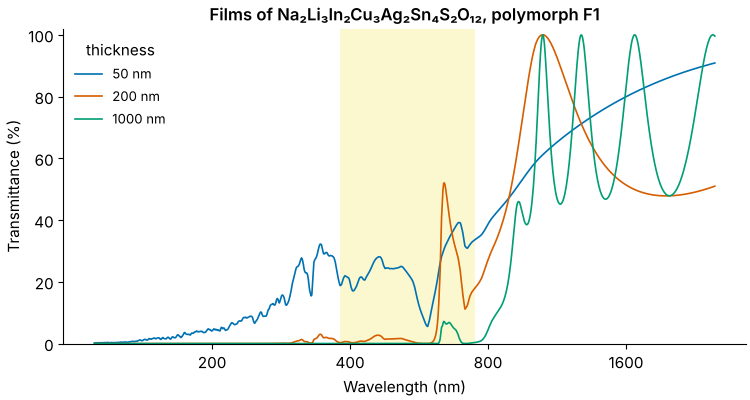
The transmittance of free-standing films of fine grains, with their interference fringes, moved up by 0.43 eV to HSE06's gap. Yellow marks the visible range.

#### Refractive index

Under the gap the principal indices are the roots of the tensor's eigenvalues, and the birefringence is the greatest less the least. The lattice's part, which lowers the index in the infrared, is left out.

| Wavelength (nm) | Least | Middle | Greatest | Mean | Birefringence |
| --- | --- | --- | --- | --- | --- |
| 1550 | 2.217 | 2.437 | 2.857 | 2.503 | 0.640 |
| 2500 | 2.200 | 2.408 | 2.782 | 2.463 | 0.582 |
| 5000 | 2.192 | 2.396 | 2.751 | 2.447 | 0.559 |

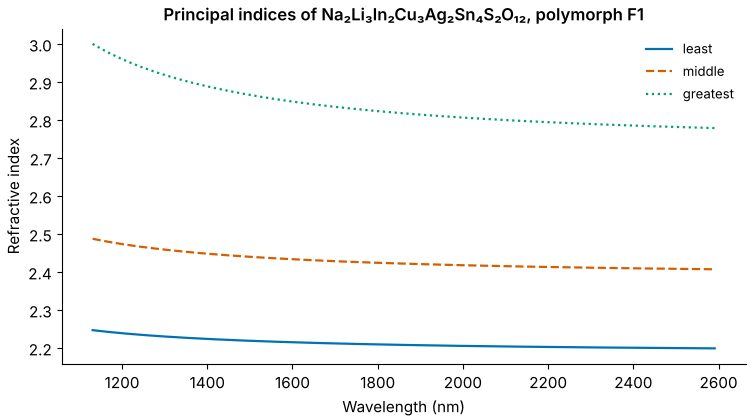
The three principal refractive indices where the crystal doesn't absorb by direct transitions, moved up by 0.43 eV to HSE06's gap. The lattice's part is left out.

Up to 0.90 eV the mean permittivity fits Sellmeier's form n² = 4.0934 + 1.9184 λ²/(λ² − 0.34874), with λ in µm, and misses by 1.4e-04 as a root mean square. From it come the group index, n − λ dn/dλ, and the dispersion of the group velocity, λ³/(2πc²) d²n/dλ². The lattice's part, which turns the dispersion negative in the infrared, is left out.

| Wavelength (nm) | Index | Group index | Dispersion (fs²/mm) |
| --- | --- | --- | --- |
| 1550 | 2.517 | 2.669 | 1504 |
| 2500 | 2.475 | 2.523 | 691 |

#### Excitons

The gap is indirect, so this is the exciton between the two band edges, and not the one that light makes directly. The band structure's run gave the edges' curvatures along x, y and z, as inverse masses in units of the free electron's: 1.102, 0.231, 0.588 for holes and 1.638, 0.903, 1.302 for electrons. Their means are 0.640 and 1.281, so the reduced mass is μ = 1/(0.640 + 1.281) = 0.520. With the electronic permittivity ε = 6.01, the hydrogen model binds an exciton by 13.606 eV × μ/ε² = 196 meV, at a radius of 0.529 Å × ε/μ = 6.1 Å. That radius is under 8 Å, the least at which the model is trusted here, so the number only says that the exciton is tightly bound.

#### As a solar absorber

A film of thickness d with a mirror behind it absorbs the share 1 − exp(−2αd) of each energy in the standard spectrum AM1.5G (ASTM G173, 1000 W/m²), which gives its short-circuit current J. Its dark current is taken as the emission of a perfect absorber with its gap of 1.1437 eV, without spin–orbit coupling, at 300 K: J₀ = 2πq (kT)³ (x² + 2x + 2) exp(−x)/(h³c²) = 3.43e-14 mA/cm², with q the electron's charge and x the gap over kT. So a weak edge lowers the current, and isn't allowed to raise the open-circuit voltage, V = kT ln(J/J₀ + 1)/q. The efficiency is the greatest power on the diode's curve, J × V × the fill factor, over the sunlight's. All the sunlight above the gap would give 42.7 mA/cm² and 33.5%, which is Shockley and Queisser's limit. Defects, reflection and transport are left out.

| Thickness (nm) | J (mA/cm²) | Share of the light above the gap (%) | V (V) | Fill factor | Efficiency (%) |
| --- | --- | --- | --- | --- | --- |
| 50 | 18.22 | 43 | 0.877 | 0.870 | 13.9 |
| 100 | 23.22 | 54 | 0.883 | 0.870 | 17.8 |
| 200 | 27.85 | 65 | 0.888 | 0.871 | 21.5 |
| 500 | 32.99 | 77 | 0.892 | 0.871 | 25.6 |
| 1000 | 35.31 | 83 | 0.894 | 0.872 | 27.5 |
| 2000 | 36.56 | 86 | 0.895 | 0.872 | 28.5 |
| 5000 | 37.61 | 88 | 0.895 | 0.872 | 29.3 |

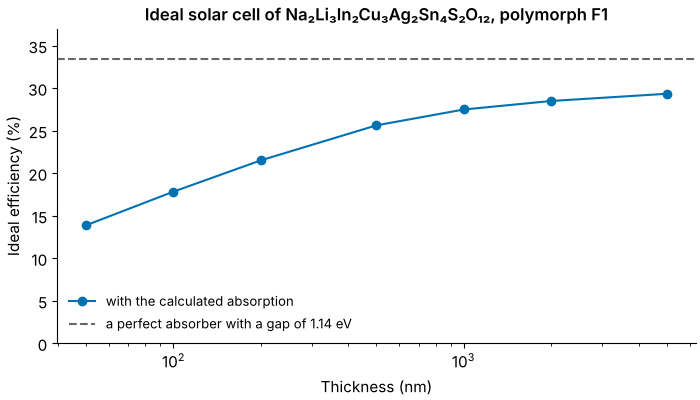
An ideal solar cell's efficiency against the film's thickness, with two passes of the light and a perfect absorber's dark current.

#### Error bars

Each value was found again from the coarser mesh's spectrum, and with the gap raised by its own error bar. Its error bar is the root of the sum of the two changes' squares. That covers the sampling of the Brillouin zone alone. The last column has each value with r²SCAN+rVV10's own gap, and so shows how much it hangs on the functional. Neither covers excitons, local fields or the lattice's motion.

|  | Finer mesh | Coarser mesh | Gap raised by its error bar | ± | With no shift |
| --- | --- | --- | --- | --- | --- |
| Mean electronic permittivity after the shift | 6.011 | 5.900 | 6.001 | 0.112 | 6.652 |
| Least principal permittivity | 4.796 | 4.772 | 4.790 | 0.025 | 5.124 |
| Greatest principal permittivity | 7.515 | 7.189 | 7.498 | 0.327 | 8.602 |
| Mean index at 1550 nm | 2.5033 | 2.4780 | 2.5005 | 0.0255 | – |
| Birefringence at 1550 nm without local fields | 0.6399 | 0.5752 | 0.6367 | 0.0647 | – |
| Energy at which absorption first reaches 1 per µm (eV) | 1.393 | 1.395 | 1.400 | 0.008 | 1.011 |
| Absorption 0.5 eV above the least direct gap (1/µm) | 6.11 | 3.63 | 6.12 | 2.49 | 4.43 |
| Absorption 1 eV above the least direct gap (1/µm) | 32.62 | 29.09 | 32.76 | 3.53 | 25.77 |
| Ideal solar efficiency of a 500 nm film (%) | 25.63 | 25.72 | 25.66 | 0.09 | 18.68 |
| Ideal solar efficiency of a 2 µm film (%) | 28.50 | 28.50 | 28.53 | 0.04 | 20.74 |
| Solar limit of a perfect absorber with the same gap (%) | 33.49 | 33.49 | 33.48 | 0.00 | 24.03 |
| Reflectance at 589 nm (%) | 33.14 | 28.99 | 33.15 | 4.15 | 25.51 |

The error bar of HSE06's gaps is the 0.0086 eV between its two meshes, and covers the mesh alone.

#### Limits

The least gap is 0.05 eV under the least direct one, and absorption between the two, which needs a phonon, is left out.

The shift rests on HSE06. Another hybrid can give another gap, which the error bars don't cover.

The exciton's radius is too small for the hydrogen model, so its binding is only a rough size.

Local fields differ between the axes, so they can change the birefringence by far more than its error bar here. A self-consistent response to a field includes them, and this spectrum doesn't.



Further known sources of error: the limited number of empty bands.

## Carrier masses, polarons and mobility of Na2Li3In2Cu3Ag2Sn4S2O12 (F1)

The bands are VASP's, in r²SCAN, with a Hubbard U where the polymorph has one.

The values are those of state F1-1, which stands for the polymorph.

### The bands

The cell, in Å, is the one relaxed in r²SCAN+rVV10, with 30 atoms. Tensors below are in its Cartesian frame, directions in square brackets are the nearest short multiples of its vectors, within 8°, and k-points are fractions of its reciprocal vectors.

```
    5.3657    -0.0098    -0.0038
   -0.2631     8.9763    -0.0197
   -0.0319    -3.2883     8.7853
```

The density was found in r²SCAN without spin–orbit coupling, in VASP, with plane waves to 500 eV on a 5×3×3 mesh. rVV10, which serves the forces, is left out.

VASP printed these iterations, with the energy, its change and the residuals:

```
       N       E                     dE             d eps       ncg     rms          rms(c)
DAV:   1    -0.366905235231E+03   -0.36691E+03   -0.20403E+01 13096   0.655E+01    0.219E+01
DAV:   2    -0.365275227566E+03    0.16300E+01   -0.19751E+01 12240   0.725E+01    0.112E+01
DAV:   3    -0.364727775357E+03    0.54745E+00   -0.40212E+00 13000   0.240E+01    0.347E+00
DAV:   4    -0.364668854542E+03    0.58921E-01   -0.75369E-01 12648   0.104E+01    0.306E+00
DAV:   5    -0.364679864533E+03   -0.11010E-01   -0.26021E-01 13608   0.348E+00    0.268E+00
DAV:   6    -0.364674104626E+03    0.57599E-02   -0.56205E-02 12432   0.392E+00    0.173E+00
DAV:   7    -0.364672072822E+03    0.20318E-02   -0.51192E-02 13624   0.388E+00    0.385E-01
DAV:   8    -0.364672831936E+03   -0.75911E-03   -0.26878E-02 12472   0.188E+00    0.342E-01
DAV:   9    -0.364673237966E+03   -0.40603E-03   -0.93159E-03 11032   0.781E-01    0.231E-01
DAV:  10    -0.364673391859E+03   -0.15389E-03   -0.26102E-03 10272   0.369E-01    0.236E-01
DAV:  11    -0.364673334639E+03    0.57220E-04   -0.73918E-04  8848   0.301E-01    0.122E-01
DAV:  12    -0.364673294178E+03    0.40461E-04   -0.22275E-04  6944   0.219E-01    0.904E-02
DAV:  13    -0.364673293654E+03    0.52368E-06   -0.10588E-04  5968   0.165E-01    0.611E-02
DAV:  14    -0.364673296295E+03   -0.26412E-05   -0.55332E-05  5456   0.144E-01
   1 F= -.36467330E+03 E0= -.36467330E+03  d E =-.280698E-66
```

Transport needs the bands' slopes within a few kT of each edge, which a uniform mesh smooths over where a valley is narrow. So the levels were found on an 8×6×6 mesh, and its spacing was then halved, up to three times, wherever a band bends sharply near an edge. That gave 352 distinct k-points, 148 of them on the uniform mesh. 5 valence and 3 conduction bands come within 1.2 eV of the edges, and BoltzTraP2 fitted each by a Fourier series that reaches 97 Å in real space.

These are the levels in eV that VASP returned at the 160 k-points that come nearest to either edge, with the nearest first. V1 is the highest valence level and C1 the lowest conduction level.

| k | V3 | V2 | V1 | C1 | C2 | C3 |
| --- | --- | --- | --- | --- | --- | --- |
| (0, 0.5, 0) | 3.7821 | 4.1875 | 4.6816 | 5.4518 | 6.2537 | 6.7594 |
| (0, 0, 0) | 3.7899 | 4.1708 | 4.7341 | 5.6711 | 6.3008 | 6.5578 |
| (0, 0.083, 0) | 3.7896 | 4.1730 | 4.7306 | 5.6486 | 6.2917 | 6.5995 |
| (0, 0.083, −0.083) | 3.7935 | 4.1746 | 4.7269 | 5.6901 | 6.3009 | 6.5439 |
| (0, 0, 0.083) | 3.7955 | 4.1733 | 4.7262 | 5.6905 | 6.3028 | 6.5664 |
| (0, 0.417, 0) | 3.7830 | 4.1875 | 4.6851 | 5.4615 | 6.2543 | 6.7615 |
| (0, 0.167, −0.083) | 3.7913 | 4.1796 | 4.7212 | 5.6441 | 6.2855 | 6.6046 |
| (0, 0.167, 0) | 3.7886 | 4.1781 | 4.7211 | 5.5957 | 6.2762 | 6.6856 |
| (0.062, −0.083, 0.083) | 3.8184 | 4.1547 | 4.7197 | 5.7201 | 6.3244 | 6.5592 |
| (0, 0.083, 0.083) | 3.7967 | 4.1755 | 4.7193 | 5.6502 | 6.2918 | 6.6547 |
| (0, 0.5, 0.083) | 3.7876 | 4.1887 | 4.6804 | 5.4694 | 6.2617 | 6.7412 |
| (0.062, 0.083, 0.083) | 3.8224 | 4.1482 | 4.7164 | 5.6748 | 6.3147 | 6.6505 |
| (0.062, 0, 0) | 3.8030 | 4.1559 | 4.7122 | 5.7243 | 6.3435 | 6.5675 |
| (0.062, 0.083, 0) | 3.8028 | 4.1539 | 4.7113 | 5.6957 | 6.3390 | 6.5975 |
| (0, 0.25, −0.083) | 3.7893 | 4.1857 | 4.7108 | 5.5780 | 6.2719 | 6.6927 |
| (0, 0.167, 0.083) | 3.7970 | 4.1794 | 4.7081 | 5.5950 | 6.2797 | 6.7295 |
| (0, 0.25, 0) | 3.7871 | 4.1833 | 4.7080 | 5.5375 | 6.2640 | 6.7469 |
| (0, 0.417, 0.083) | 3.7902 | 4.1866 | 4.6797 | 5.4784 | 6.2625 | 6.7388 |
| (0, 0.167, −0.167) | 3.8049 | 4.1849 | 4.7073 | 5.7377 | 6.3005 | 6.5147 |
| (0.062, −0.083, 0) | 3.8023 | 4.1615 | 4.7072 | 5.7025 | 6.3308 | 6.6268 |
| (0.062, 0.167, 0) | 3.8013 | 4.1552 | 4.7049 | 5.6344 | 6.3227 | 6.6841 |
| (0.062, −0.25, 0.25) | 3.8611 | 4.1670 | 4.7044 | 5.7752 | 6.2766 | 6.5210 |
| (0, 0.417, −0.083) | 3.7869 | 4.1905 | 4.6872 | 5.4819 | 6.2618 | 6.7478 |
| (0.062, −0.083, 0.25) | 3.8766 | 4.1562 | 4.7037 | 5.8278 | 6.3373 | 6.4661 |
| (0, 0, 0.167) | 3.8133 | 4.1799 | 4.7032 | 5.7444 | 6.3089 | 6.5843 |
| (0.062, −0.25, 0.083) | 3.8133 | 4.1677 | 4.7020 | 5.6152 | 6.2847 | 6.7478 |
| (0.062, 0.5, 0) | 3.7942 | 4.1692 | 4.6665 | 5.4849 | 6.2921 | 6.8209 |
| (0, 0.333, −0.083) | 3.7877 | 4.1898 | 4.6983 | 5.5191 | 6.2644 | 6.7421 |
| (0.062, −0.167, 0) | 3.8014 | 4.1685 | 4.6974 | 5.6469 | 6.3169 | 6.7349 |
| (0.062, 0.167, −0.083) | 3.7911 | 4.1638 | 4.6959 | 5.6966 | 6.3475 | 6.6036 |
| (0.062, 0.25, 0.083) | 3.8204 | 4.1503 | 4.6958 | 5.5677 | 6.2743 | 6.7818 |
| (0, 0.25, 0.083) | 3.7960 | 4.1827 | 4.6956 | 5.5440 | 6.2703 | 6.7492 |
| (0.062, 0, −0.083) | 3.7950 | 4.1657 | 4.6954 | 5.7596 | 6.3508 | 6.5897 |
| (0, 0.333, 0) | 3.7851 | 4.1865 | 4.6948 | 5.4906 | 6.2570 | 6.7631 |
| (0.062, 0.417, 0) | 3.7944 | 4.1652 | 4.6722 | 5.4910 | 6.2922 | 6.8114 |
| (0.125, −0.417, 0.417) | 3.9081 | 4.1366 | 4.6947 | 5.8194 | 6.1947 | 6.6540 |
| (0.062, 0.25, 0) | 3.7988 | 4.1583 | 4.6945 | 5.5694 | 6.3071 | 6.7607 |
| (0.125, −0.333, 0.417) | 3.9156 | 4.1374 | 4.6945 | 5.8664 | 6.1830 | 6.6192 |
| (0.125, 0.5, 0.5) | 3.8886 | 4.1430 | 4.6939 | 5.8351 | 6.1809 | 6.6754 |
| (0.125, −0.25, 0.333) | 3.9212 | 4.1285 | 4.6938 | 5.8661 | 6.2700 | 6.5477 |
| (0.125, 0.417, 0.5) | 3.8898 | 4.1405 | 4.6932 | 5.8659 | 6.1801 | 6.6723 |
| (0.125, 0.5, 0.417) | 3.9068 | 4.1340 | 4.6929 | 5.8062 | 6.1848 | 6.7066 |
| (0, 0.333, −0.167) | 3.8003 | 4.1949 | 4.6927 | 5.5909 | 6.2815 | 6.6875 |
| (0.062, −0.417, 0.25) | 3.8569 | 4.1683 | 4.6925 | 5.6484 | 6.2443 | 6.7436 |
| (0.125, −0.333, 0.333) | 3.9124 | 4.1294 | 4.6924 | 5.8184 | 6.2405 | 6.6168 |
| (0.125, −0.417, 0.5) | 3.8938 | 4.1450 | 4.6923 | 5.8578 | 6.1421 | 6.6902 |
| (0.125, −0.167, 0.333) | 3.9326 | 4.1260 | 4.6922 | 5.8796 | 6.3241 | 6.5224 |
| (0.062, 0.25, 0.167) | 3.8518 | 4.1446 | 4.6918 | 5.6079 | 6.2453 | 6.7630 |
| (0.125, −0.25, 0.417) | 3.9269 | 4.1367 | 4.6917 | 5.9055 | 6.1943 | 6.6023 |
| (0.062, 0.083, 0.25) | 3.8891 | 4.1473 | 4.6912 | 5.7464 | 6.2772 | 6.6922 |
| (0.125, 0.333, 0.5) | 3.8966 | 4.1384 | 4.6909 | 5.9441 | 6.1313 | 6.7011 |
| (0.125, 0.417, −0.417) | 3.8591 | 4.1457 | 4.6902 | 5.8631 | 6.2063 | 6.6657 |
| (0.125, 0.333, −0.417) | 3.8622 | 4.1439 | 4.6900 | 5.9448 | 6.2016 | 6.6187 |
| (0.125, 0.417, 0.417) | 3.9122 | 4.1306 | 4.6898 | 5.8374 | 6.1425 | 6.7681 |
| (0.125, −0.167, 0.25) | 3.9103 | 4.1221 | 4.6891 | 5.8631 | 6.3605 | 6.5103 |
| (0.125, −0.417, 0.333) | 3.9088 | 4.1279 | 4.6888 | 5.7748 | 6.2155 | 6.7122 |
| (0.125, −0.333, 0.5) | 3.9036 | 4.1459 | 4.6883 | 5.9190 | 6.0956 | 6.7014 |
| (0.125, −0.083, 0.333) | 3.9437 | 4.1231 | 4.6880 | 5.8574 | 6.3498 | 6.5845 |
| (0.125, 0.5, −0.417) | 3.8614 | 4.1482 | 4.6879 | 5.8348 | 6.1680 | 6.7345 |
| (0.125, −0.083, 0.25) | 3.9203 | 4.1186 | 4.6878 | 5.8557 | 6.3873 | 6.5365 |
| (0.125, 0.25, −0.417) | 3.8689 | 4.1437 | 4.6876 | 6.0563 | 6.1493 | 6.6317 |
| (0.125, 0.25, 0.5) | 3.9067 | 4.1379 | 4.6873 | 6.0245 | 6.0823 | 6.7680 |
| (0.125, −0.167, 0.417) | 3.9388 | 4.1349 | 4.6869 | 5.8976 | 6.2569 | 6.6096 |
| (0.125, −0.25, 0.25) | 3.9016 | 4.1250 | 4.6868 | 5.8264 | 6.3036 | 6.5879 |
| (0.062, −0.417, 0) | 3.7959 | 4.1733 | 4.6672 | 5.4996 | 6.2947 | 6.8324 |
| (0.125, 0.333, 0.417) | 3.9227 | 4.1277 | 4.6862 | 5.8984 | 6.0879 | 6.8230 |
| (0, 0.333, 0.083) | 3.7935 | 4.1848 | 4.6853 | 5.5043 | 6.2648 | 6.7440 |
| (0.062, 0.333, 0.167) | 3.8476 | 4.1468 | 4.6852 | 5.5775 | 6.2339 | 6.7633 |
| (0.062, −0.25, 0) | 3.8001 | 4.1739 | 4.6852 | 5.5851 | 6.3064 | 6.8206 |
| (0.062, 0.5, −0.083) | 3.7866 | 4.1776 | 4.6593 | 5.5009 | 6.3188 | 6.7997 |
| (0.062, 0.333, 0.083) | 3.8175 | 4.1528 | 4.6850 | 5.5300 | 6.2630 | 6.7957 |
| (0.062, −0.333, 0.333) | 3.8804 | 4.1778 | 4.6849 | 5.8031 | 6.2521 | 6.5338 |
| (0.062, 0.5, 0.167) | 3.8362 | 4.1594 | 4.6847 | 5.5518 | 6.2395 | 6.7843 |
| (0, 0.167, 0.167) | 3.8182 | 4.1826 | 4.6846 | 5.6367 | 6.2953 | 6.7235 |
| (0.062, −0.25, 0.333) | 3.8882 | 4.1751 | 4.6845 | 5.8798 | 6.2637 | 6.4450 |
| (0.125, 0.5, 0.333) | 3.9118 | 4.1241 | 4.6842 | 5.7622 | 6.1783 | 6.8134 |
| (0.125, 0.333, −0.333) | 3.8279 | 4.1446 | 4.6839 | 5.8926 | 6.2679 | 6.6336 |
| (0, 0.417, −0.167) | 3.8009 | 4.1956 | 4.6832 | 5.5404 | 6.2801 | 6.7129 |
| (0.125, 0, 0.25) | 3.9290 | 4.1151 | 4.6831 | 5.8209 | 6.3474 | 6.6688 |
| (0.125, −0.417, −0.417) | 3.8687 | 4.1503 | 4.6831 | 5.8608 | 6.1141 | 6.7874 |
| (0.062, 0.5, 0.083) | 3.8119 | 4.1625 | 4.6762 | 5.5029 | 6.2614 | 6.8154 |
| (0.125, 0.167, −0.417) | 3.8770 | 4.1455 | 4.6830 | 6.0432 | 6.2023 | 6.7072 |
| (0.125, 0, 0.333) | 3.9520 | 4.1200 | 4.6827 | 5.8285 | 6.3184 | 6.7092 |
| (0.062, 0.417, 0.167) | 3.8418 | 4.1521 | 4.6826 | 5.5568 | 6.2333 | 6.7686 |
| (0.125, 0.25, 0.417) | 3.9349 | 4.1265 | 4.6826 | 5.9244 | 6.0883 | 6.8587 |
| (0.125, 0.167, 0.5) | 3.9170 | 4.1391 | 4.6825 | 5.9657 | 6.1762 | 6.8698 |
| (0.062, 0.333, 0) | 3.7962 | 4.1617 | 4.6825 | 5.5194 | 6.2967 | 6.7976 |
| (0.062, −0.417, 0.333) | 3.8775 | 4.1769 | 4.6825 | 5.7388 | 6.2480 | 6.6404 |
| (0.062, 0.417, 0.25) | 3.8696 | 4.1538 | 4.6824 | 5.6309 | 6.2201 | 6.7299 |
| (0.125, −0.25, 0.5) | 3.9150 | 4.1459 | 4.6824 | 5.9495 | 6.1116 | 6.7090 |
| (0.125, −0.083, 0.417) | 3.9481 | 4.1329 | 4.6818 | 5.8686 | 6.3097 | 6.6629 |
| (0.062, 0.25, 0.25) | 3.8866 | 4.1437 | 4.6817 | 5.6811 | 6.2238 | 6.7299 |
| (0.125, −0.333, 0.25) | 3.8963 | 4.1257 | 4.6816 | 5.7678 | 6.2670 | 6.7023 |
| (0.062, −0.417, 0.083) | 3.8111 | 4.1680 | 4.6807 | 5.5189 | 6.2664 | 6.8291 |
| (0.062, −0.167, 0.333) | 3.8988 | 4.1703 | 4.6804 | 5.9168 | 6.3137 | 6.3963 |
| (0.125, 0.167, −0.333) | 3.8365 | 4.1462 | 4.6803 | 6.0747 | 6.2506 | 6.5924 |
| (0.125, 0.167, 0.417) | 3.9455 | 4.1271 | 4.6796 | 5.8874 | 6.1678 | 6.8659 |
| (0.125, 0.417, 0.333) | 3.9208 | 4.1192 | 4.6796 | 5.7831 | 6.1338 | 6.8649 |
| (0.062, 0.5, 0.333) | 3.8803 | 4.1718 | 4.6788 | 5.7108 | 6.2383 | 6.7224 |
| (0.062, 0.333, −0.083) | 3.7860 | 4.1716 | 4.6787 | 5.5512 | 6.3253 | 6.7639 |
| (0.125, 0, 0.167) | 3.8948 | 4.1161 | 4.6786 | 5.8250 | 6.3875 | 6.6304 |
| (0.125, −0.167, 0.167) | 3.8810 | 4.1241 | 4.6785 | 5.8368 | 6.3661 | 6.5841 |
| (0.125, 0, 0.417) | 3.9528 | 4.1309 | 4.6784 | 5.8501 | 6.3036 | 6.7547 |
| (0.062, 0.417, 0.083) | 3.8143 | 4.1569 | 4.6778 | 5.5077 | 6.2594 | 6.8034 |
| (0.125, 0.083, 0.333) | 3.9555 | 4.1170 | 4.6781 | 5.8137 | 6.2597 | 6.8109 |
| (0.125, 0.083, 0.417) | 3.9519 | 4.1288 | 4.6778 | 5.8559 | 6.2500 | 6.8321 |
| (0.125, 0.083, 0.5) | 3.9252 | 4.1411 | 4.6773 | 5.9104 | 6.2620 | 6.8681 |
| (0.062, −0.167, −0.083) | 3.7969 | 4.1777 | 4.6767 | 5.6513 | 6.3378 | 6.8060 |
| (0.125, −0.167, 0.5) | 3.9244 | 4.1453 | 4.6766 | 5.9183 | 6.2050 | 6.7226 |
| (0.125, −0.333, −0.417) | 3.8785 | 4.1518 | 4.6766 | 5.9189 | 6.0738 | 6.8174 |
| (0.125, 0.083, 0.25) | 3.9347 | 4.1118 | 4.6765 | 5.7854 | 6.2945 | 6.7933 |
| (0.125, 0.083, −0.417) | 3.8845 | 4.1484 | 4.6765 | 5.9708 | 6.2881 | 6.8303 |
| (0.125, 0.5, −0.333) | 3.8319 | 4.1493 | 4.6764 | 5.7826 | 6.2043 | 6.8337 |
| (0, 0.25, 0.167) | 3.8174 | 4.1837 | 4.6763 | 5.5909 | 6.2892 | 6.7145 |
| (0.125, 0.333, 0.333) | 3.9330 | 4.1152 | 4.6762 | 5.8163 | 6.1051 | 6.8661 |
| (0, 0.5, 0.167) | 3.8038 | 4.1926 | 4.6754 | 5.5210 | 6.2816 | 6.7025 |
| (0.125, 0.167, 0.333) | 3.9531 | 4.1145 | 4.6752 | 5.8178 | 6.1878 | 6.8572 |
| (0.125, −0.417, 0.25) | 3.8963 | 4.1232 | 4.6751 | 5.7216 | 6.2355 | 6.8296 |
| (0.062, 0.417, 0.333) | 3.8886 | 4.1640 | 4.6747 | 5.7188 | 6.2220 | 6.7068 |
| (0.125, 0.25, 0.333) | 3.9450 | 4.1136 | 4.6746 | 5.8279 | 6.1247 | 6.8665 |
| (0.062, 0.417, −0.083) | 3.7852 | 4.1749 | 4.6678 | 5.5116 | 6.3199 | 6.7905 |
| (0.062, −0.333, 0) | 3.7982 | 4.1755 | 4.6741 | 5.5338 | 6.2992 | 6.8407 |
| (0.062, −0.083, 0.333) | 3.9096 | 4.1647 | 4.6738 | 5.8952 | 6.3265 | 6.4707 |
| (0.125, 0, 0.5) | 3.9297 | 4.1430 | 4.6735 | 5.8845 | 6.3023 | 6.8136 |
| (0.188, 0.417, −0.417) | 3.8631 | 4.0955 | 4.6733 | 5.9394 | 6.2630 | 6.7933 |
| (0.125, −0.083, 0.5) | 3.9296 | 4.1444 | 4.6731 | 5.8895 | 6.2829 | 6.7571 |
| (0.188, 0.25, −0.417) | 3.8726 | 4.1071 | 4.6718 | 6.1012 | 6.2240 | 6.7718 |
| (0, 0.333, 0.167) | 3.8138 | 4.1853 | 4.6716 | 5.5542 | 6.2855 | 6.6982 |
| (0.062, −0.417, −0.083) | 3.7900 | 4.1802 | 4.6556 | 5.5145 | 6.3206 | 6.8090 |
| (0, 0.417, 0.167) | 3.8086 | 4.1884 | 4.6713 | 5.5286 | 6.2835 | 6.6933 |
| (0.188, −0.417, −0.417) | 3.8680 | 4.0963 | 4.6710 | 5.9529 | 6.1586 | 6.9270 |
| (0.062, 0.333, 0.333) | 3.9003 | 4.1563 | 4.6705 | 5.7477 | 6.2078 | 6.6979 |
| (0.125, −0.25, −0.417) | 3.8874 | 4.1528 | 4.6700 | 5.9381 | 6.1093 | 6.8329 |
| (0.125, 0.167, 0.25) | 3.9358 | 4.1087 | 4.6699 | 5.7615 | 6.2377 | 6.8613 |
| (0.125, 0, −0.417) | 3.8904 | 4.1512 | 4.6697 | 5.9230 | 6.3166 | 6.8774 |
| (0.188, 0.083, −0.417) | 3.8825 | 4.1215 | 4.6691 | 6.0107 | 6.3837 | 6.9463 |
| (0.125, 0.5, 0.25) | 3.9020 | 4.1179 | 4.6690 | 5.7036 | 6.2027 | 6.9114 |
| (0.125, 0.167, −0.167) | 3.8005 | 4.1370 | 4.6683 | 5.9069 | 6.4228 | 6.5872 |
| (0.188, −0.25, −0.417) | 3.8811 | 4.1076 | 4.6675 | 6.0090 | 6.1665 | 6.9935 |
| (0.062, 0, 0.333) | 3.9181 | 4.1590 | 4.6674 | 5.8541 | 6.2992 | 6.6030 |
| (0.125, 0, −0.333) | 3.8475 | 4.1536 | 4.6666 | 5.9498 | 6.3496 | 6.8603 |
| (0.062, 0.25, 0.333) | 3.9118 | 4.1515 | 4.6665 | 5.7769 | 6.2102 | 6.7076 |
| (0.188, −0.083, −0.417) | 3.8860 | 4.1211 | 4.6665 | 5.9530 | 6.3712 | 7.0162 |
| (0.188, −0.417, 0.5) | 3.8997 | 4.0924 | 4.6657 | 5.9286 | 6.2003 | 6.8281 |
| (0.125, −0.167, −0.417) | 3.8928 | 4.1532 | 4.6656 | 5.9167 | 6.2042 | 6.8440 |
| (0.125, −0.083, −0.417) | 3.8936 | 4.1528 | 4.6655 | 5.9063 | 6.2846 | 6.8598 |
| (0.188, −0.333, 0.5) | 3.9070 | 4.0960 | 4.6655 | 5.9778 | 6.1615 | 6.8548 |
| (0.062, −0.417, 0.417) | 3.8884 | 4.1895 | 4.6654 | 5.8188 | 6.2376 | 6.5656 |
| (0.125, −0.333, 0.167) | 3.8732 | 4.1274 | 4.6651 | 5.7127 | 6.3042 | 6.8260 |
| (0.125, 0.25, 0.25) | 3.9317 | 4.1070 | 4.6650 | 5.7463 | 6.1898 | 6.8839 |
| (0.188, 0.5, 0.5) | 3.8968 | 4.0912 | 4.6650 | 5.9076 | 6.2364 | 6.8034 |
| (0.062, 0.5, 0.417) | 3.8871 | 4.1862 | 4.6649 | 5.7890 | 6.2473 | 6.6263 |
| (0.125, 0.167, 0.167) | 3.9017 | 4.1103 | 4.6647 | 5.7253 | 6.3073 | 6.8562 |
| (0.125, 0.417, 0.25) | 3.9119 | 4.1120 | 4.6646 | 5.7112 | 6.1752 | 6.9036 |
| (0.188, −0.25, 0.5) | 3.9157 | 4.1016 | 4.6644 | 5.9853 | 6.1944 | 6.8761 |
| (0.125, 0, 0) | 3.8317 | 4.1290 | 4.6643 | 5.8655 | 6.4534 | 6.6023 |
| (0.062, 0.417, −0.167) | 3.7880 | 4.1847 | 4.6642 | 5.5697 | 6.3259 | 6.7618 |
| (0, 0.5, 0.25) | 3.8274 | 4.1998 | 4.6638 | 5.6017 | 6.3017 | 6.6759 |
| (0.062, 0.167, 0.333) | 3.9198 | 4.1509 | 4.6638 | 5.7981 | 6.2335 | 6.7168 |
| (0.062, 0.083, 0.333) | 3.9220 | 4.1539 | 4.6637 | 5.8205 | 6.2668 | 6.6911 |

BoltzTraP2 returned 4.7341 eV for the valence band's top and 5.4519 eV for the conduction band's bottom. Their difference is a gap of 0.718 eV, against 0.710 eV in the run that relaxed the cell, which had rVV10 and other settings. A semilocal gap is too narrow, and a hybrid functional widens it by mixing in exact exchange. In separate runs in our DFT code, the dielectric-dependent hybrid of r²SCAN made this state's gap 0.787 eV wider than r²SCAN did, so for transport the two sides were moved that much further apart. That matters only for carriers that heat excites across it, and leaves the masses as they are.

A series can swing between its points, so 36 further k-points beside the edges were calculated and kept out of the fit:

| k | V1 calculated | V1 fitted | C1 calculated | C1 fitted |
| --- | --- | --- | --- | --- |
| (0.004, −0.012, −0.007) | 4.7337 | 4.7337 | 5.6708 | 5.6708 |
| (−0.02, −0.009, 0.019) | 4.7302 | 4.7302 | 5.6795 | 5.6795 |
| (−0.012, 0.032, −0.047) | 4.7330 | 4.7329 | 5.6785 | 5.6787 |
| (−0.051, 0.059, 0.038) | 4.7083 | 4.7083 | 5.7002 | 5.7002 |
| (0.004, −0.012, 0.159) | 4.7083 | 4.7081 | 5.7422 | 5.7421 |
| (−0.02, −0.009, 0.185) | 4.6869 | 4.6882 | 5.7818 | 5.7842 |
| (−0.012, 0.032, 0.12) | 4.7100 | 4.7103 | 5.7027 | 5.7026 |
| (−0.051, 0.059, 0.205) | 4.6597 | 4.6624 | 5.7810 | 5.7850 |
| (0.004, 0.155, −0.007) | 4.7233 | 4.7233 | 5.6062 | 5.6063 |
| (−0.02, 0.158, 0.019) | 4.7157 | 4.7157 | 5.6049 | 5.6048 |
| (−0.012, 0.199, −0.047) | 4.7188 | 4.7188 | 5.5946 | 5.5947 |
| (−0.051, 0.226, 0.038) | 4.6863 | 4.6863 | 5.5861 | 5.5859 |
| (0.004, 0.155, −0.174) | 4.7043 | 4.7045 | 5.7577 | 5.7581 |
| (−0.02, 0.158, −0.148) | 4.7183 | 4.7175 | 5.7131 | 5.7125 |
| (−0.012, 0.199, −0.214) | 4.6983 | 4.6983 | 5.7756 | 5.7771 |
| (−0.051, 0.226, −0.129) | 4.7140 | 4.7133 | 5.6558 | 5.6560 |
| (0.004, 0.322, −0.007) | 4.6973 | 4.6973 | 5.4968 | 5.4968 |
| (−0.02, 0.325, 0.019) | 4.6898 | 4.6899 | 5.5002 | 5.5001 |
| (−0.012, 0.365, −0.047) | 4.6932 | 4.6931 | 5.4884 | 5.4883 |
| (−0.051, 0.392, 0.038) | 4.6677 | 4.6677 | 5.4981 | 5.4980 |
| (0.004, 0.322, 0.159) | 4.6750 | 4.6750 | 5.5529 | 5.5529 |
| (−0.02, 0.325, 0.185) | 4.6585 | 4.6587 | 5.5787 | 5.5787 |
| (−0.012, 0.365, 0.12) | 4.6731 | 4.6732 | 5.5131 | 5.5131 |
| (−0.051, 0.392, 0.205) | 4.6458 | 4.6459 | 5.5897 | 5.5896 |
| (0.004, 0.488, −0.007) | 4.6816 | 4.6816 | 5.4522 | 5.4522 |
| (−0.02, 0.491, 0.019) | 4.6789 | 4.6789 | 5.4562 | 5.4562 |
| (−0.012, −0.468, −0.047) | 4.6820 | 4.6819 | 5.4598 | 5.4598 |
| (−0.051, −0.441, 0.038) | 4.6721 | 4.6721 | 5.4806 | 5.4805 |
| (0.004, 0.488, 0.159) | 4.6765 | 4.6765 | 5.5151 | 5.5151 |
| (−0.02, 0.491, 0.185) | 4.6653 | 4.6654 | 5.5396 | 5.5397 |
| (−0.012, −0.468, 0.12) | 4.6777 | 4.6777 | 5.4914 | 5.4913 |
| (−0.051, −0.441, 0.205) | 4.6612 | 4.6614 | 5.5870 | 5.5873 |
| (0.129, 0.488, −0.007) | 4.6297 | 4.6297 | 5.5833 | 5.5832 |
| (0.105, 0.491, 0.019) | 4.6452 | 4.6453 | 5.5436 | 5.5437 |
| (0.113, −0.468, −0.047) | 4.6369 | 4.6369 | 5.5636 | 5.5636 |
| (0.074, −0.441, 0.038) | 4.6664 | 4.6665 | 5.5112 | 5.5112 |

Over all the bands, weighted by how near each level is to its edge, the root mean square miss is 0.4 meV. The series doesn't overshoot the calculated edges.

### Valleys and band edges

A valley is a minimum of a band's distance from the gap. Minima with a barrier of under 15 meV between them count as one valley, which is placed at a point of symmetry if it holds one, and its depth is that of its lowest point. These lie within 0.3 eV of their edge. Copies are those that symmetry makes, less any that are joined in that way, and more copies or bands hold more carriers at the same energy.

| Carriers | k | Depth (eV) | Copies | Bands |
| --- | --- | --- | --- | --- |
| holes | (0, 0, 0) | 0.000 | 1 | 1 |
| electrons | (0, 0.5, 0) | 0.000 | 1 | 1 |

The highest valence band is 0.48 eV wide among the calculated points, and the lowest conduction band 1.36 eV.

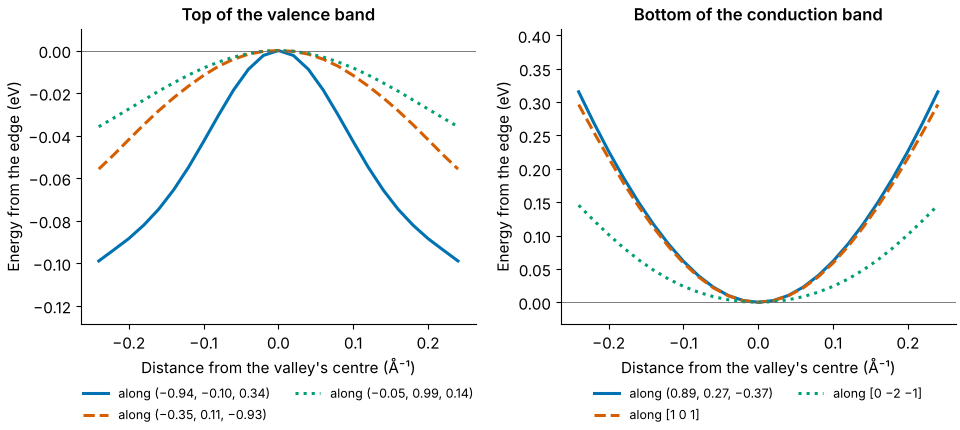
The interpolated bands of Na2Li3In2Cu3Ag2Sn4S2O12 (F1) near each edge, in r²SCAN, along the three principal axes of that side's conductivity. Thick lines are the band at the edge, and thin ones any of the next three that come into view. The two panels have their own scales.

The band at the holes' edge, in eV from that edge, through k = (0, 0, 0):

| Distance (Å⁻¹) | Along (−0.94, −0.10, 0.34) | Along (−0.35, 0.11, −0.93) | Along (−0.05, 0.99, 0.14) |
| --- | --- | --- | --- |
| −0.24 | −0.0989 | −0.0557 | −0.0358 |
| −0.22 | −0.0937 | −0.0490 | −0.0317 |
| −0.20 | −0.0884 | −0.0419 | −0.0275 |
| −0.18 | −0.0821 | −0.0349 | −0.0233 |
| −0.16 | −0.0746 | −0.0283 | −0.0191 |
| −0.14 | −0.0655 | −0.0222 | −0.0152 |
| −0.12 | −0.0548 | −0.0167 | −0.0115 |
| −0.10 | −0.0428 | −0.0117 | −0.0082 |
| −0.08 | −0.0304 | −0.0074 | −0.0054 |
| −0.06 | −0.0186 | −0.0041 | −0.0031 |
| −0.04 | −0.0088 | −0.0017 | −0.0014 |
| −0.02 | −0.0023 | −0.0004 | −0.0003 |
| 0.00 | 0.0000 | 0.0000 | 0.0000 |
| 0.02 | −0.0023 | −0.0004 | −0.0003 |
| 0.04 | −0.0088 | −0.0017 | −0.0014 |
| 0.06 | −0.0186 | −0.0041 | −0.0031 |
| 0.08 | −0.0304 | −0.0074 | −0.0054 |
| 0.10 | −0.0428 | −0.0117 | −0.0082 |
| 0.12 | −0.0548 | −0.0167 | −0.0115 |
| 0.14 | −0.0655 | −0.0222 | −0.0152 |
| 0.16 | −0.0746 | −0.0283 | −0.0191 |
| 0.18 | −0.0821 | −0.0349 | −0.0233 |
| 0.20 | −0.0884 | −0.0419 | −0.0275 |
| 0.22 | −0.0937 | −0.0490 | −0.0317 |
| 0.24 | −0.0989 | −0.0557 | −0.0358 |

Its rise is its mean move away from the gap at ±0.04 Å⁻¹, and a parabola has m/mₑ = 3.81 eV Å² × k² over that rise. These masses are the fitted series' at this one point, and the next section's average over all the warm carriers.

| Along | Rise (meV) | Mass (mₑ) |
| --- | --- | --- |
| (−0.94, −0.10, 0.34) | 8.80 | 0.69 |
| (−0.35, 0.11, −0.93) | 1.70 | 3.6 |
| (−0.05, 0.99, 0.14) | 1.40 | 4.4 |

The band at the electrons' edge, in eV from that edge, through k = (0, 0.5, 0):

| Distance (Å⁻¹) | Along (0.89, 0.27, −0.37) | Along [1 0 1] | Along [0 −2 −1] |
| --- | --- | --- | --- |
| −0.24 | 0.3155 | 0.2963 | 0.1454 |
| −0.22 | 0.2695 | 0.2554 | 0.1228 |
| −0.20 | 0.2264 | 0.2161 | 0.1014 |
| −0.18 | 0.1866 | 0.1787 | 0.0815 |
| −0.16 | 0.1500 | 0.1439 | 0.0637 |
| −0.14 | 0.1168 | 0.1121 | 0.0481 |
| −0.12 | 0.0873 | 0.0836 | 0.0348 |
| −0.10 | 0.0615 | 0.0588 | 0.0238 |
| −0.08 | 0.0398 | 0.0380 | 0.0150 |
| −0.06 | 0.0226 | 0.0215 | 0.0083 |
| −0.04 | 0.0100 | 0.0096 | 0.0036 |
| −0.02 | 0.0025 | 0.0023 | 0.0008 |
| 0.00 | −0.0001 | −0.0001 | −0.0001 |
| 0.02 | 0.0025 | 0.0023 | 0.0008 |
| 0.04 | 0.0100 | 0.0096 | 0.0036 |
| 0.06 | 0.0226 | 0.0215 | 0.0083 |
| 0.08 | 0.0398 | 0.0380 | 0.0150 |
| 0.10 | 0.0615 | 0.0588 | 0.0238 |
| 0.12 | 0.0873 | 0.0836 | 0.0348 |
| 0.14 | 0.1168 | 0.1121 | 0.0481 |
| 0.16 | 0.1500 | 0.1439 | 0.0637 |
| 0.18 | 0.1866 | 0.1787 | 0.0815 |
| 0.20 | 0.2264 | 0.2161 | 0.1014 |
| 0.22 | 0.2695 | 0.2554 | 0.1228 |
| 0.24 | 0.3155 | 0.2963 | 0.1454 |

Its rises and masses are found in the same way.

| Along | Rise (meV) | Mass (mₑ) |
| --- | --- | --- |
| (0.89, 0.27, −0.37) | 10.10 | 0.60 |
| [1 0 1] | 9.70 | 0.63 |
| [0 −2 −1] | 3.70 | 1.6 |

### Effective masses

The mass that counts for conduction averages over every valley and band that the carriers occupy. With one time τ between collisions, σ = ne²τ/m, so the calculated σ/τ and n give the tensor 1/m without any knowledge of τ.

For holes at 300 K, BoltzTraP2 returned these densities and conductivities, with σ/τ in 10¹⁶ S/(m s):

| Fermi level into the band (eV) | Holes per cm³ | xx | xy | xz | yy | yz | zz |
| --- | --- | --- | --- | --- | --- | --- | --- |
| −0.250 | 1.24×10¹⁶ | 0.0317 | 0.0030 | −0.0096 | 0.0020 | −0.0015 | 0.0083 |
| −0.230 | 2.69×10¹⁶ | 0.0687 | 0.0065 | −0.0209 | 0.0043 | −0.0032 | 0.0181 |
| −0.210 | 5.82×10¹⁶ | 0.1489 | 0.0141 | −0.0452 | 0.0093 | −0.0069 | 0.0392 |
| −0.190 | 1.26×10¹⁷ | 0.3227 | 0.0306 | −0.0980 | 0.0202 | −0.0150 | 0.0850 |
| −0.170 | 2.73×10¹⁷ | 0.6994 | 0.0664 | −0.2125 | 0.0438 | −0.0325 | 0.1841 |
| −0.150 | 5.93×10¹⁷ | 1.5154 | 0.1438 | −0.4603 | 0.0949 | −0.0705 | 0.3988 |
| −0.130 | 1.28×10¹⁸ | 3.2816 | 0.3114 | −0.9964 | 0.2055 | −0.1526 | 0.8632 |
| −0.110 | 2.78×10¹⁸ | 7.0987 | 0.6734 | −2.1538 | 0.4437 | −0.3300 | 1.8655 |
| −0.090 | 5.99×10¹⁸ | 15.3188 | 1.4521 | −4.6406 | 0.9541 | −0.7118 | 4.0177 |
| −0.070 | 1.29×10¹⁹ | 32.8910 | 3.1125 | −9.9311 | 2.0333 | −1.5270 | 8.5894 |
| −0.050 | 2.74×10¹⁹ | 69.8861 | 6.5901 | −20.9565 | 4.2539 | −3.2390 | 18.0883 |
| −0.030 | 5.74×10¹⁹ | 145.4650 | 13.6170 | −43.0170 | 8.5863 | −6.7194 | 36.9866 |

Between those rows, the 1.0×10¹⁷ holes per cm³ of a net doping of 10¹⁷ have this σ/τ, in the same unit:

```
    0.2558     0.0243    -0.0777
    0.0243     0.0160    -0.0119
   -0.0777    -0.0119     0.0673
```

Dividing by ne²/mₑ = 0.2818, also in that unit, gives 1/m in 1/mₑ:

```
    0.908     0.086    -0.276
    0.086     0.057    -0.042
   -0.276    -0.042     0.239
```

Its principal masses are 0.98 along (0.94, 0.10, −0.34), 7.1 along (0.35, −0.11, 0.93) and 22 along (−0.05, 0.99, 0.14). The conductivity mass of grains side by side is their harmonic mean, 2.49 mₑ. The Fermi level lies 0.196 eV from the edge, inside the gap, where one parabolic band of free electrons would hold 1.28×10¹⁶ per cm³. The density-of-states mass is therefore (1.00×10¹⁷/1.28×10¹⁶)^(2/3) = 3.94 mₑ.

With four different tenths of the k-points left out of the fit, though never the two at the edges, the conductivity mass is 2.512, 2.506, 2.503 and 2.501. Its largest change, 0.019 mₑ, is taken as the error from the sampling.

For electrons at 300 K, BoltzTraP2 returned these densities and conductivities, with σ/τ in 10¹⁶ S/(m s):

| Fermi level into the band (eV) | Electrons per cm³ | xx | xy | xz | yy | yz | zz |
| --- | --- | --- | --- | --- | --- | --- | --- |
| −0.195 | 1.06×10¹⁶ | 0.0475 | 0.0023 | −0.0006 | 0.0259 | −0.0107 | 0.0394 |
| −0.175 | 2.29×10¹⁶ | 0.1030 | 0.0051 | −0.0012 | 0.0561 | −0.0233 | 0.0854 |
| −0.155 | 4.97×10¹⁶ | 0.2232 | 0.0110 | −0.0026 | 0.1216 | −0.0505 | 0.1850 |
| −0.135 | 1.08×10¹⁷ | 0.4833 | 0.0238 | −0.0057 | 0.2634 | −0.1092 | 0.4007 |
| −0.115 | 2.33×10¹⁷ | 1.0453 | 0.0515 | −0.0123 | 0.5696 | −0.2362 | 0.8666 |
| −0.095 | 5.02×10¹⁷ | 2.2547 | 0.1111 | −0.0266 | 1.2286 | −0.5092 | 1.8694 |
| −0.075 | 1.08×10¹⁸ | 4.8366 | 0.2380 | −0.0576 | 2.6351 | −1.0911 | 4.0107 |
| −0.055 | 2.29×10¹⁸ | 10.2571 | 0.5036 | −0.1246 | 5.5863 | −2.3082 | 8.5078 |
| −0.035 | 4.74×10¹⁸ | 21.2687 | 1.0398 | −0.2681 | 11.5749 | −4.7624 | 17.6507 |
| −0.015 | 9.46×10¹⁸ | 42.3598 | 2.0543 | −0.5711 | 23.0201 | −9.3961 | 35.1874 |
| +0.005 | 1.77×10¹⁹ | 79.2559 | 3.7921 | −1.1886 | 42.9619 | −17.2999 | 65.9371 |
| +0.025 | 3.08×10¹⁹ | 136.8680 | 6.4221 | −2.3696 | 73.8928 | −29.1651 | 114.1030 |
| +0.045 | 4.91×10¹⁹ | 217.1980 | 9.9489 | −4.4447 | 116.5840 | −44.8469 | 181.4790 |
| +0.065 | 7.26×10¹⁹ | 319.3890 | 14.2549 | −7.7848 | 170.1100 | −63.5609 | 267.3530 |

Between those rows, the 1.0×10¹⁷ electrons per cm³ of a net doping of 10¹⁷ have this σ/τ, in the same unit:

```
    0.4489     0.0221    -0.0053
    0.0221     0.2447    -0.1015
   -0.0053    -0.1015     0.3722
```

Dividing by ne²/mₑ = 0.2818, also in that unit, gives 1/m in 1/mₑ:

```
    1.593     0.079    -0.019
    0.079     0.868    -0.360
   -0.019    -0.360     1.321
```

Its principal masses are 0.62 along (0.89, 0.27, −0.37), 0.67 along [1 0 1] and 1.5 along [0 2 1]. The conductivity mass of grains side by side is their harmonic mean, 0.793 mₑ. The Fermi level lies 0.137 eV from the edge, inside the gap, where one parabolic band of free electrons would hold 1.27×10¹⁷ per cm³. The density-of-states mass is therefore (1.00×10¹⁷/1.27×10¹⁷)^(2/3) = 0.855 mₑ.

With four different tenths of the k-points left out of the fit, though never the two at the edges, the conductivity mass is 0.7926, 0.7938, 0.7933 and 0.7938. Its largest change, 6.5×10⁻⁴ mₑ, is taken as the error from the sampling. BoltzTraP2's four fits and sums, for both carriers, took 9 s on 4 CPUs (AMD EPYC).

Hotter carriers reach further from the edge, where a band is no longer a parabola and other valleys begin:

| Carriers | T (K) | Lightest | Middle | Heaviest | Conductivity mass | Density-of-states mass |
| --- | --- | --- | --- | --- | --- | --- |
| holes | 300 | 0.984 | 7.09 | 21.6 | 2.49 | 3.94 |
| holes | 600 | 1.31 | 9.72 | over 30 | 3.39 | 4.09 |
| holes | 900 | 1.61 | 11.7 | over 30 | 4.17 | 3.76 |
| electrons | 300 | 0.615 | 0.670 | 1.50 | 0.793 | 0.855 |
| electrons | 600 | 0.634 | 0.730 | 1.55 | 0.835 | 0.869 |
| electrons | 900 | 0.656 | 0.823 | 1.71 | 0.903 | 0.894 |

### Polarons

A carrier in a polar crystal polarises the ions round it, and drags that cloud along. The coupling comes from the gap between the electronic permittivity ε∞ and the static one ε₀, which were calculated with the infrared response:

```
    9.168    -0.143    -0.214
   -0.143     4.788    -0.053
   -0.214    -0.053     5.210
```

```
   17.119    -0.450    -0.378
   -0.450    12.767     0.595
   -0.378     0.595    11.309
```

For long waves along x, y and z the longitudinal modes are the zeros of ε(ω), and each contributes a part of 1/ε∞ − 1/ε₀, here divided by three for the mean over the directions. The strongest are:

| Wave along | Energy (meV) | Frequency (THz) | Part of 1/ε∞ − 1/ε₀ |
| --- | --- | --- | --- |
| y | 79.0 | 19.11 | 0.0087 |
| y | 80.5 | 19.46 | 0.0061 |
| z | 72.9 | 17.62 | 0.0053 |
| z | 75.3 | 18.21 | 0.0052 |
| y | 76.1 | 18.41 | 0.0029 |
| z | 45.5 | 11.01 | 0.0026 |
| x | 68.2 | 16.50 | 0.0023 |
| z | 77.3 | 18.68 | 0.0020 |
| y | 29.3 | 7.08 | 0.0018 |
| y | 60.1 | 14.54 | 0.0016 |
| y | 39.4 | 9.52 | 0.0014 |
| y | 7.0 | 1.68 | 0.0013 |
| z | 81.7 | 19.76 | 0.0013 |
| x | 23.2 | 5.60 | 0.0013 |
| y | 24.1 | 5.82 | 0.0013 |
| y | 74.7 | 18.05 | 0.0012 |
| y | 36.5 | 8.82 | 0.0012 |
| y | 29.2 | 7.07 | 0.0011 |
| z | 39.6 | 9.58 | 0.0011 |
| z | 28.5 | 6.89 | 0.0011 |
| x | 43.5 | 10.51 | 0.0011 |
| y | 4.8 | 1.17 | 0.0010 |
| y | 25.9 | 6.26 | 0.0010 |
| x | 71.2 | 17.22 | 0.0010 |
| z | 68.4 | 16.54 | 0.0010 |
| z | 74.9 | 18.10 | 0.0010 |
| x | 19.4 | 4.70 | 0.0010 |
| y | 35.5 | 8.58 | 0.0010 |
| y | 67.3 | 16.28 | 0.0009 |
| z | 32.4 | 7.83 | 0.0008 |

All of them add up to 0.0949. They are replaced by the one phonon that a slow carrier would absorb as often, which is 37.9 meV at 300 K.

For holes, with their conductivity mass at 300 K, Fröhlich's coupling is α = (1/ε∞ − 1/ε₀) √(m Ry/ħω) = 0.0949 × √(2.49 × 13.606/0.0379) = 2.84. Feynman's model ties the carrier by a spring to a second particle that stands for the cloud, and chooses its two frequencies v and w, in units of ω, to make the energy least. At 0 K they are 3.39 and 2.59, which binds the polaron by 112 meV. At 300 K the free energy is least for 6.04 and 4.14. The length √(ħ/mω) is 9.0 Å, so the radius is 9.0 × √(3v/(2(v² − w²))) = 6.1 Å. That is only a few atoms, so the continuum is marginal. The mass rises by a factor of about (v/w)² = 2.13, and Hellwarth and Biaggio's formula gives a mobility of 2.9 cm²/(V s).

For electrons, with their conductivity mass at 300 K, Fröhlich's coupling is α = (1/ε∞ − 1/ε₀) √(m Ry/ħω) = 0.0949 × √(0.793 × 13.606/0.0379) = 1.60. Feynman's model ties the carrier by a spring to a second particle that stands for the cloud, and chooses its two frequencies v and w, in units of ω, to make the energy least. At 0 K they are 3.19 and 2.79, which binds the polaron by 62.0 meV. At 300 K the free energy is least for 5.45 and 4.48. The length √(ħ/mω) is 15.9 Å, so the radius is 15.9 × √(3v/(2(v² − w²))) = 15 Å. That spans many atoms, so the continuum applies. The mass rises by a factor of about (v/w)² = 1.48, and Hellwarth and Biaggio's formula gives a mobility of 21 cm²/(V s).

| Carriers | T (K) | Phonon (meV) | α | v | w | Radius (Å) | Mobility (cm²/(V s)) |
| --- | --- | --- | --- | --- | --- | --- | --- |
| holes | 300 | 37.9 | 2.84 | 6.04 | 4.14 | 6.1 | 2.9 |
| holes | 600 | 39.8 | 2.77 | 10.14 | 7.71 | 5.2 | 1.8 |
| holes | 900 | 40.0 | 2.76 | 14.49 | 11.59 | 4.7 | none |
| electrons | 300 | 37.9 | 1.60 | 5.45 | 4.48 | 15 | 21 |
| electrons | 600 | 39.8 | 1.56 | 9.42 | 8.14 | 12 | 12 |
| electrons | 900 | 40.0 | 1.56 | 13.65 | 12.11 | 11 | 9.8 |

The model takes one round, parabolic band, with its mass at 300 K in every row, and one phonon, and leaves out the short-range pull of the lattice, which can trap a carrier even where the radius is large. Unlike the Boltzmann solver below, it allows for a collision that only deflects a carrier slightly, and doesn't follow hot carriers into other parts of the bands.

### Deformation potentials

A sound wave scatters a carrier by moving its level. So the cell was stretched and sheared by 1% in each of the six ways, which takes 6 distinct runs, and every level was followed on a 4×3×3 mesh, without spin–orbit coupling. The atoms shift with each strain, as they would in a sound wave, by the linear response of the potential PET-MAD, at most 0.038 Å here. Without rVV10 the cell isn't quite at rest, so a strain can lower the energy. A periodic cell has no vacuum to measure from, so levels are measured from the mean electrostatic potential at the atoms' cores. The table has the highest valence and lowest conduction levels on that mesh.

For the unstrained cell VASP printed:

```
       N       E                     dE             d eps       ncg     rms          rms(c)
DAV:   1    -0.368768999987E+03   -0.36877E+03   -0.27947E+01  8344   0.683E+01    0.289E+01
DAV:   2    -0.369745624857E+03   -0.97662E+00   -0.58871E+01  9198   0.896E+01    0.325E+01
DAV:   3    -0.365518500591E+03    0.42271E+01   -0.10545E+01  9816   0.309E+01    0.726E+00
DAV:   4    -0.364591044303E+03    0.92746E+00   -0.26132E+00 10220   0.270E+01    0.715E+00
DAV:   5    -0.364731227743E+03   -0.14018E+00   -0.12413E+00 10616   0.910E+00    0.384E+00
DAV:   6    -0.364717212524E+03    0.14015E-01   -0.37784E-01 10032   0.489E+00    0.368E+00
DAV:   7    -0.364724626517E+03   -0.74140E-02   -0.13137E-01 10472   0.194E+00    0.331E+00
DAV:   8    -0.364710557252E+03    0.14069E-01   -0.27437E-02  7220   0.204E+00    0.346E+00
DAV:   9    -0.364685320194E+03    0.25237E-01   -0.94116E-02 11560   0.571E+00    0.388E+00
DAV:  10    -0.364680004624E+03    0.53156E-02   -0.94207E-02 11498   0.373E+00    0.297E+00
DAV:  11    -0.364677459980E+03    0.25446E-02   -0.42141E-02 10296   0.303E+00    0.113E+00
DAV:  12    -0.364677080711E+03    0.37927E-03   -0.15480E-02 10072   0.114E+00    0.313E-01
DAV:  13    -0.364677962312E+03   -0.88160E-03   -0.68644E-03  6872   0.908E-01    0.477E-01
DAV:  14    -0.364677683272E+03    0.27904E-03   -0.13353E-03  7528   0.402E-01    0.288E-01
DAV:  15    -0.364677662058E+03    0.21215E-04   -0.11214E-03  8368   0.330E-01    0.211E-01
DAV:  16    -0.364677565661E+03    0.96397E-04   -0.67724E-04  6504   0.271E-01    0.179E-01
DAV:  17    -0.364677591372E+03   -0.25711E-04   -0.30993E-04  5680   0.173E-01    0.207E-01
DAV:  18    -0.364677587486E+03    0.38856E-05   -0.89907E-05  4616   0.161E-01    0.156E-01
DAV:  19    -0.364677569680E+03    0.17806E-04   -0.40068E-05  4016   0.145E-01    0.779E-02
DAV:  20    -0.364677567864E+03    0.18158E-05   -0.36024E-05  3856   0.115E-01
   1 F= -.36467757E+03 E0= -.36467757E+03  d E =-.123702E-31
```

Its potentials at the cores, in eV, are Li −39.9791, Li −39.8320, Li −39.8381, O −119.8731, O −120.0539, O −119.7545, O −119.8418, O −119.3951, O −119.2164, O −119.1670, O −119.1399, O −119.0876, O −120.2010, O −119.9636, O −119.6924, Na −49.3104, Na −49.1409, S −140.0400, S −139.4744, Cu −59.6272, Cu −59.5319, Cu −59.3489, Ag −94.8131, Ag −94.9721, In −79.3449, In −79.7677, Sn −81.6860, Sn −81.6315, Sn −81.5210 and Sn −81.6609. A shift in the table is the change in a level less the change in their mean.

| Strain | Energy change (meV) | Core potential (eV) | Valence top (eV) | Conduction bottom (eV) | Top's shift (meV) | Bottom's shift (meV) |
| --- | --- | --- | --- | --- | --- | --- |
| none | 0.0 | −92.8969 | 4.7344 | 5.4903 | 0.0 | 0.0 |
| +xx | −9.1 | −92.9882 | 4.6133 | 5.3812 | −29.8 | −17.8 |
| +yy | −17.1 | −92.9844 | 4.6392 | 5.3628 | −7.6 | −40.0 |
| +zz | −11.3 | −92.9877 | 4.6533 | 5.3792 | +9.7 | −20.3 |
| +yz | 2.4 | −92.8966 | 4.7264 | 5.4916 | −8.2 | +1.1 |
| +xz | 5.4 | −92.8966 | 4.7254 | 5.4920 | −9.3 | +1.4 |
| +xy | 3.2 | −92.8969 | 4.7243 | 5.4906 | −10.0 | +0.4 |

A deformation potential is the size of a level's shift over the strain. AMSET takes each level's own. To sum them up, each level counts by exp(−ΔE/30 meV), where ΔE is its distance from the edge. These levels have 99% of the weight at the holes' edge, with their potentials in eV:

| Level | k | ΔE (meV) | Weight | xx | yy | zz | yz | xz | xy |
| --- | --- | --- | --- | --- | --- | --- | --- | --- | --- |
| V1 | (0, 0, 0) | 0 | 0.522 | 2.98 | 0.76 | 0.97 | 0.82 | 0.93 | 1.00 |
| V1 | (0, 0.333, 0) | 39 | 0.142 | 2.96 | 0.63 | 1.13 | 0.73 | 0.78 | 0.58 |
| V1 | (0, −0.333, 0) | 39 | 0.142 | 2.96 | 0.63 | 1.13 | 0.73 | 0.78 | 0.58 |
| V1 | (0, 0.333, −0.333) | 82 | 0.034 | 2.49 | 0.73 | 1.01 | 0.99 | 0.89 | 0.45 |
| V1 | (0, −0.333, 0.333) | 82 | 0.034 | 2.49 | 0.73 | 1.01 | 0.99 | 0.89 | 0.45 |
| V1 | (0, 0.333, 0.333) | 100 | 0.018 | 2.26 | 0.67 | 1.08 | 0.88 | 0.81 | 0.39 |
| V1 | (0, −0.333, −0.333) | 100 | 0.018 | 2.26 | 0.67 | 1.08 | 0.88 | 0.81 | 0.39 |
| V1 | (0, 0, 0.333) | 108 | 0.014 | 2.08 | 0.56 | 0.88 | 0.82 | 0.87 | 0.67 |
| V1 | (0, 0, −0.333) | 108 | 0.014 | 2.08 | 0.56 | 0.88 | 0.82 | 0.87 | 0.67 |
| V1 | (0.25, 0, −0.333) | 125 | 0.008 | 1.60 | 0.20 | 1.15 | 0.98 | 0.83 | 0.11 |
| V1 | (−0.25, 0, 0.333) | 125 | 0.008 | 1.60 | 0.20 | 1.15 | 0.98 | 0.83 | 0.11 |
| V1 | (0.25, 0.333, −0.333) | 125 | 0.008 | 1.70 | 0.23 | 1.25 | 1.06 | 1.04 | 0.24 |
| V1 | (−0.25, −0.333, 0.333) | 125 | 0.008 | 1.70 | 0.23 | 1.25 | 1.06 | 1.04 | 0.24 |
| V1 | (0.25, −0.333, −0.333) | 126 | 0.008 | 1.70 | 0.22 | 1.09 | 0.97 | 1.01 | 0.28 |
| V1 | (−0.25, 0.333, 0.333) | 126 | 0.008 | 1.70 | 0.22 | 1.09 | 0.97 | 1.01 | 0.28 |

The mean over all the levels is:

```
    2.81     0.77     0.87
    0.77     0.68     0.82
    0.87     0.82     1.03
```

These levels have 100% of the weight at the electrons' edge, with their potentials in eV:

| Level | k | ΔE (meV) | Weight | xx | yy | zz | yz | xz | xy |
| --- | --- | --- | --- | --- | --- | --- | --- | --- | --- |
| C1 | (0, 0.333, 0) | 0 | 0.499 | 1.78 | 4.00 | 2.03 | 0.11 | 0.14 | 0.04 |
| C1 | (0, −0.333, 0) | 0 | 0.499 | 1.78 | 4.00 | 2.03 | 0.11 | 0.14 | 0.04 |

The mean over all the levels is:

```
    1.78     0.04     0.14
    0.04     3.99     0.11
    0.14     0.11     2.03
```

### Mobility from the Boltzmann equation

AMSET 0.6.0 sums each state's rate of scattering into all the others, weighted by the overlaps of their orbitals (from the strained runs' mesh, without spin–orbit coupling), and then solves the Boltzmann equation with each state's own time. It counts polar optical phonons, from the permittivities and the one effective phonon above; sound waves, from the deformation potentials and the elastic constants; their piezoelectric fields; and ionised dopants, screened by the carriers. The carriers aren't allowed to screen the phonons' fields. To shorten its table of energies, AMSET is given a gap of 25 kT at most, which shows in the Fermi levels that it prints and lets heat excite too many carriers. That can spoil the conductivity and the Seebeck coefficient of the lightest doping, of which only the mobility is used. The elastic constants from the calculation of the elasticity, in GPa, were:

```
  163.3    42.9    62.6   -11.3    -4.3    -4.5
   42.9   105.1    50.7     8.0    -3.2    -0.2
   62.6    50.7   148.0   -17.1     0.9     0.3
  -11.3     8.0   -17.1    37.0    -1.2    -2.9
   -4.3    -3.2     0.9    -1.2    41.1    -7.5
   -4.5    -0.2     0.3    -2.9    -7.5    26.5
```

The piezoelectric constants from the calculation of the infrared response, in C/m², with rows for x, y and z and columns for the strains xx, yy, zz, yz, xz and xy, were:

```
    0.244     0.108     0.196    -0.072    -0.074    -0.031
    0.069     0.161    -0.067     0.063    -0.036    -0.110
   -0.021     0.050    -0.013     0.071     0.068    -0.023
```

For holes at 300 K the rates were summed on a 29×19×17 mesh. Its first doping is so light that it stands for the pure crystal, and a negative one means electrons. AMSET printed:

```
DOS parameters:
  ├── emin: -0.56 eV
  ├── emax: 1.15 eV
  ├── dos weight: 2
  └── n points: 396
Generating tetrahedral DOS:
  └── time: 0.4127 s
Intrinsic DOS Fermi level: 0.3231 eV
Calculated Fermi levels:
  conc [cm⁻³]    temp [K]    E_fermi [eV]
-------------  ----------  --------------
     1.00e+15         300          0.3131
     3.00e+17         300          0.1668
     1.00e+18         300          0.1356
     3.00e+18         300          0.1072
     1.00e+19         300          0.0758
     3.00e+19         300          0.0468
     1.00e+20         300          0.0136
     3.00e+20         300         -0.0205
     1.00e+21         300         -0.0729
Calculated Fermi–Dirac cut-offs:
  ├── min: -0.335 eV
  └── max: 0.832 eV
Scattering mechanisms to be calculated: ADP, IMP, PIE, POP
Initializing deformation potential interpolator
Inverse screening length (β) and impurity concentration (Nᵢᵢ):
  conc [cm⁻³]    temp [K]    β² [a₀⁻²]    Nᵢᵢ [cm⁻³]
-------------  ----------  -----------  ------------
     1.00e+15         300     1.56e-07      1.00e+15
     3.00e+17         300     4.28e-05      3.00e+17
     1.00e+18         300     1.43e-04      1.00e+18
     3.00e+18         300     4.27e-04      3.00e+18
     1.00e+19         300     1.41e-03      1.00e+19
     3.00e+19         300     4.14e-03      3.00e+19
     1.00e+20         300     1.28e-02      1.00e+20
     3.00e+20         300     3.22e-02      3.00e+20
     1.00e+21         300     6.15e-02      1.00e+21
Initializing POP scattering
  ├── average N_po: 0.3001
  ├── ω_po: 57.58 2π THz
  └── ħω: 0.0379 eV
Forking 16 processes to calculate scattering
  └── time: 0.5533 s
Scattering information:
  └── # ir k-points: 4684
Calculating rates for spin-up band 1
  ├── # k-points within Fermi–Dirac cut-offs: 0
  └── time: 0.0023 s
Calculating rates for spin-up band 2
  ├── # k-points within Fermi–Dirac cut-offs: 8521
  └── time: 590.1844 s
Calculating rates for spin-up band 3
  ├── # k-points within Fermi–Dirac cut-offs: 907
  └── time: 33.5781 s
Interpolating missing scattering rates
  └── time: 0.1043 s
Filling scattering rates [s⁻¹] outside FD cutoffs with:
  conc [cm⁻³]    temp [K]       ADP       IMP       PIE       POP
-------------  ----------  --------  --------  --------  --------
     1.00e+15         300  1.39e+13  9.90e+10  3.96e+11  3.33e+14
     3.00e+17         300  1.39e+13  1.98e+12  3.96e+11  3.33e+14
     1.00e+18         300  1.39e+13  3.87e+12  3.96e+11  3.33e+14
     3.00e+18         300  1.39e+13  7.12e+12  3.96e+11  3.33e+14
     1.00e+19         300  1.39e+13  1.29e+13  3.96e+11  3.33e+14
     3.00e+19         300  1.39e+13  1.99e+13  3.96e+11  3.32e+14
     1.00e+20         300  1.39e+13  2.77e+13  3.96e+11  3.29e+14
     3.00e+20         300  1.39e+13  3.47e+13  3.96e+11  3.23e+14
     1.00e+21         300  1.39e+13  5.66e+13  3.96e+11  3.17e+14
Calculating conductivity, Seebeck, and electronic thermal conductivity
  └── time: 0.3107 s
Calculating overall mobility
  └── time: 0.1816 s
Average conductivity (σ), Seebeck (S) and mobility (μ) results:
  conc [cm⁻³]    temp [K]    σ [S/m]    S [µV/K]    μ [cm²/Vs]
-------------  ----------  ---------  ----------  ------------
     1.00e+15         300   6.06e-02    1.02e+02           2.6
     3.00e+17         300   1.20e+01    7.21e+02           2.5
     1.00e+18         300   3.85e+01    6.19e+02           2.4
     3.00e+18         300   1.10e+02    5.26e+02           2.3
     1.00e+19         300   3.39e+02    4.24e+02           2.1
     3.00e+19         300   9.46e+02    3.31e+02           2.0
     1.00e+20         300   2.89e+03    2.30e+02           1.8
     3.00e+20         300   7.59e+03    1.44e+02           1.6
     1.00e+21         300   1.90e+04    5.50e+01           1.2
```

Without the dopants' scattering, the mobility that it returned for the pure crystal is, in cm²/(V s):

```
    5.83     0.56    -1.85
    0.56     0.41    -0.26
   -1.85    -0.26     1.60
```

Its mean is 2.61, and a coarser mesh of 23×15×13 gives 2.68. Single entries are less sure, and any that symmetry forbids come from the mesh. By how much the mobility falls as each cause's rates rise, the scattering is 91% by polar optical phonons, 9% by sound waves' deformation of the bands and 1% by sound waves' piezoelectric fields. With a mass of 2.49 mₑ the time between collisions is τ = μm/e = 3.7 fs. The thermal speed √(3kT/m) is 0.74 Å/fs, so the free path is 2.7 Å. That is no more than an atomic spacing, so the Boltzmann equation has failed here, and the value shows only that the mobility is low. AMSET's two meshes together took 835 s on 16 CPUs (AMD EPYC).

| Holes per cm³ | Fermi level into the band (eV) | μ xx | μ yy | μ zz | Mean μ | Mean without the dopants' scattering |
| --- | --- | --- | --- | --- | --- | --- |
| 3×10¹⁷ | −0.167 | 5.56 | 0.384 | 1.51 | 2.49 | 2.61 |
| 10¹⁸ | −0.136 | 5.38 | 0.367 | 1.46 | 2.40 | 2.61 |
| 3×10¹⁸ | −0.107 | 5.12 | 0.347 | 1.38 | 2.28 | 2.61 |
| 10¹⁹ | −0.076 | 4.76 | 0.321 | 1.27 | 2.12 | 2.59 |
| 3×10¹⁹ | −0.047 | 4.44 | 0.295 | 1.17 | 1.97 | 2.54 |
| 10²⁰ | −0.014 | 4.14 | 0.251 | 1.02 | 1.80 | 2.40 |
| 3×10²⁰ | +0.021 | 3.75 | 0.180 | 0.804 | 1.58 | 2.13 |
| 10²¹ | +0.073 | 3.01 | 0.0870 | 0.457 | 1.18 | 1.60 |

For holes at 600 K the rates were summed on a 21×13×13 mesh. Its first doping is so light that it stands for the pure crystal, and a negative one means electrons. AMSET printed:

```
Average conductivity (σ), Seebeck (S) and mobility (μ) results:
  conc [cm⁻³]    temp [K]    σ [S/m]    S [µV/K]    μ [cm²/Vs]
-------------  ----------  ---------  ----------  ------------
     1.00e+15         600   5.73e-02   -6.93e+02           0.8
     3.00e+17         600   3.95e+00    7.84e+02           0.8
     1.00e+18         600   1.30e+01    6.81e+02           0.8
     3.00e+18         600   3.82e+01    5.87e+02           0.8
     1.00e+19         600   1.23e+02    4.85e+02           0.8
     3.00e+19         600   3.50e+02    3.91e+02           0.7
     1.00e+20         600   1.10e+03    2.88e+02           0.7
     3.00e+20         600   3.08e+03    1.94e+02           0.6
     1.00e+21         600   8.76e+03    8.77e+01           0.5
```

Without the dopants' scattering, the mobility that it returned for the pure crystal is, in cm²/(V s):

```
    2.05     0.15    -0.45
    0.15     0.08    -0.08
   -0.45    -0.08     0.38
```

Its mean is 0.837, and a coarser mesh of 17×11×11 gives 0.837. By how much the mobility falls as each cause's rates rise, the scattering is 93% by polar optical phonons, 7% by sound waves' deformation of the bands and under 1% by sound waves' piezoelectric fields. With a mass of 3.39 mₑ the time between collisions is τ = μm/e = 1.6 fs. The thermal speed √(3kT/m) is 0.90 Å/fs, so the free path is 1.4 Å. That is no more than an atomic spacing, so the Boltzmann equation has failed here, and the value shows only that the mobility is low. AMSET's two meshes together took 329 s on 16 CPUs (AMD EPYC).

| Holes per cm³ | Fermi level into the band (eV) | μ xx | μ yy | μ zz | Mean μ | Mean without the dopants' scattering |
| --- | --- | --- | --- | --- | --- | --- |
| 3×10¹⁷ | −0.390 | 2.01 | 0.0794 | 0.372 | 0.822 | 0.837 |
| 10¹⁸ | −0.327 | 1.99 | 0.0777 | 0.366 | 0.811 | 0.837 |
| 3×10¹⁸ | −0.271 | 1.95 | 0.0754 | 0.357 | 0.794 | 0.836 |
| 10¹⁹ | −0.208 | 1.88 | 0.0719 | 0.342 | 0.765 | 0.835 |
| 3×10¹⁹ | −0.151 | 1.80 | 0.0677 | 0.323 | 0.729 | 0.830 |
| 10²⁰ | −0.086 | 1.70 | 0.0617 | 0.298 | 0.686 | 0.813 |
| 3×10²⁰ | −0.023 | 1.60 | 0.0530 | 0.264 | 0.640 | 0.771 |
| 10²¹ | +0.064 | 1.41 | 0.0357 | 0.196 | 0.547 | 0.655 |

For holes at 900 K the rates were summed on a 21×13×13 mesh. Its first doping is so light that it stands for the pure crystal, and a negative one means electrons. AMSET printed:

```
Average conductivity (σ), Seebeck (S) and mobility (μ) results:
  conc [cm⁻³]    temp [K]    σ [S/m]    S [µV/K]    μ [cm²/Vs]
-------------  ----------  ---------  ----------  ------------
     1.00e+15         900   1.40e+00   -7.93e+02           0.4
     3.00e+17         900   2.17e+00    5.39e+02           0.4
     1.00e+18         900   6.92e+00    6.76e+02           0.4
     3.00e+18         900   2.04e+01    6.10e+02           0.4
     1.00e+19         900   6.65e+01    5.10e+02           0.4
     3.00e+19         900   1.93e+02    4.17e+02           0.4
     1.00e+20         900   6.12e+02    3.13e+02           0.4
     3.00e+20         900   1.73e+03    2.18e+02           0.4
     1.00e+21         900   5.06e+03    1.09e+02           0.3
```

Without the dopants' scattering, the mobility that it returned for the pure crystal is, in cm²/(V s):

```
    1.09     0.07    -0.20
    0.07     0.04    -0.05
   -0.20    -0.05     0.18
```

Its mean is 0.438, and a coarser mesh of 17×11×11 gives 0.432. By how much the mobility falls as each cause's rates rise, the scattering is 94% by polar optical phonons, 6% by sound waves' deformation of the bands and under 1% by sound waves' piezoelectric fields. With a mass of 4.17 mₑ the time between collisions is τ = μm/e = 1.0 fs. The thermal speed √(3kT/m) is 0.99 Å/fs, so the free path is 1.0 Å. That is no more than an atomic spacing, so the Boltzmann equation has failed here, and the value shows only that the mobility is low. AMSET's two meshes together took 700 s on 16 CPUs (Intel Xeon).

| Holes per cm³ | Fermi level into the band (eV) | μ xx | μ yy | μ zz | Mean μ | Mean without the dopants' scattering |
| --- | --- | --- | --- | --- | --- | --- |
| 3×10¹⁷ | −0.624 | 1.08 | 0.0360 | 0.182 | 0.434 | 0.438 |
| 10¹⁸ | −0.530 | 1.08 | 0.0354 | 0.180 | 0.430 | 0.438 |
| 3×10¹⁸ | −0.445 | 1.06 | 0.0347 | 0.177 | 0.425 | 0.438 |
| 10¹⁹ | −0.351 | 1.04 | 0.0336 | 0.172 | 0.415 | 0.437 |
| 3×10¹⁹ | −0.266 | 1.01 | 0.0321 | 0.165 | 0.401 | 0.436 |
| 10²⁰ | −0.170 | 0.962 | 0.0299 | 0.155 | 0.382 | 0.430 |
| 3×10²⁰ | −0.078 | 0.913 | 0.0269 | 0.143 | 0.361 | 0.414 |
| 10²¹ | +0.043 | 0.809 | 0.0210 | 0.118 | 0.316 | 0.365 |

For electrons at 300 K the rates were summed on a 35×23×23 mesh. Its first doping is so light that it stands for the pure crystal, and a negative one means electrons. AMSET printed:

```
DOS parameters:
  ├── emin: -0.47 eV
  ├── emax: 1.33 eV
  ├── dos weight: 2
  └── n points: 418
Generating tetrahedral DOS:
  └── time: 0.8600 s
Intrinsic DOS Fermi level: 0.3231 eV
Calculated Fermi levels:
  conc [cm⁻³]    temp [K]    E_fermi [eV]
-------------  ----------  --------------
    -1.00e+15         300          0.3934
    -3.00e+17         300          0.5398
    -1.00e+18         300          0.5713
    -3.00e+18         300          0.6006
    -1.00e+19         300          0.6349
    -3.00e+19         300          0.6722
    -1.00e+20         300          0.7323
    -3.00e+20         300          0.8286
Calculated Fermi–Dirac cut-offs:
  ├── min: -0.114 eV
  └── max: 1.103 eV
Scattering mechanisms to be calculated: ADP, IMP, PIE, POP
Initializing deformation potential interpolator
Inverse screening length (β) and impurity concentration (Nᵢᵢ):
  conc [cm⁻³]    temp [K]    β² [a₀⁻²]    Nᵢᵢ [cm⁻³]
-------------  ----------  -----------  ------------
    -1.00e+15         300     1.56e-07      1.00e+15
    -3.00e+17         300     4.26e-05      3.00e+17
    -1.00e+18         300     1.40e-04      1.00e+18
    -3.00e+18         300     4.07e-04      3.00e+18
    -1.00e+19         300     1.21e-03      1.00e+19
    -3.00e+19         300     2.84e-03      3.00e+19
    -1.00e+20         300     5.68e-03      1.00e+20
    -3.00e+20         300     9.68e-03      3.00e+20
Initializing POP scattering
  ├── average N_po: 0.3001
  ├── ω_po: 57.58 2π THz
  └── ħω: 0.0379 eV
Forking 16 processes to calculate scattering
  └── time: 0.7185 s
Scattering information:
  └── # ir k-points: 9258
Calculating rates for spin-up band 1
  ├── # k-points within Fermi–Dirac cut-offs: 0
  └── time: 0.0238 s
Calculating rates for spin-up band 2
  ├── # k-points within Fermi–Dirac cut-offs: 6983
  └── time: 1127.7224 s
Calculating rates for spin-up band 3
  ├── # k-points within Fermi–Dirac cut-offs: 0
  └── time: 0.0046 s
Interpolating missing scattering rates
  └── time: 0.0571 s
Filling scattering rates [s⁻¹] outside FD cutoffs with:
  conc [cm⁻³]    temp [K]       ADP       IMP       PIE       POP
-------------  ----------  --------  --------  --------  --------
    -1.00e+15         300  6.31e+12  2.70e+10  1.67e+11  1.91e+14
    -3.00e+17         300  6.31e+12  6.09e+11  1.67e+11  1.91e+14
    -1.00e+18         300  6.31e+12  1.30e+12  1.67e+11  1.91e+14
    -3.00e+18         300  6.31e+12  2.64e+12  1.67e+11  1.91e+14
    -1.00e+19         300  6.31e+12  5.60e+12  1.67e+11  1.90e+14
    -3.00e+19         300  6.31e+12  1.09e+13  1.67e+11  1.90e+14
    -1.00e+20         300  6.31e+12  2.36e+13  1.67e+11  1.88e+14
    -3.00e+20         300  6.31e+12  4.75e+13  1.67e+11  1.84e+14
Calculating conductivity, Seebeck, and electronic thermal conductivity
  └── time: 0.6238 s
Calculating overall mobility
  └── time: 0.4252 s
Average conductivity (σ), Seebeck (S) and mobility (μ) results:
  conc [cm⁻³]    temp [K]    σ [S/m]    S [µV/K]    μ [cm²/Vs]
-------------  ----------  ---------  ----------  ------------
    -1.00e+15         300   3.99e-01   -9.89e+02          23.6
    -3.00e+17         300   1.05e+02   -5.22e+02          21.8
    -1.00e+18         300   3.29e+02   -4.23e+02          20.5
    -3.00e+18         300   9.07e+02   -3.35e+02          18.9
    -1.00e+19         300   2.67e+03   -2.42e+02          16.7
    -3.00e+19         300   6.96e+03   -1.66e+02          14.5
    -1.00e+20         300   2.01e+04   -9.92e+01          12.5
    -3.00e+20         300   5.10e+04   -5.05e+01          10.6
```

Without the dopants' scattering, the mobility that it returned for the pure crystal is, in cm²/(V s):

```
   31.30     0.85     0.48
    0.85    16.20    -6.79
    0.48    -6.79    23.69
```

Its mean is 23.7, and a coarser mesh of 27×19×17 gives 23.8. By how much the mobility falls as each cause's rates rise, the scattering is 97% by polar optical phonons, 3% by sound waves' deformation of the bands and 1% by sound waves' piezoelectric fields. With a mass of 0.793 mₑ the time between collisions is τ = μm/e = 11 fs. The thermal speed √(3kT/m) is 1.3 Å/fs, so the free path is 14 Å. AMSET's two meshes together took 1489 s on 16 CPUs (AMD EPYC).

| Electrons per cm³ | Fermi level into the band (eV) | μ xx | μ yy | μ zz | Mean μ | Mean without the dopants' scattering |
| --- | --- | --- | --- | --- | --- | --- |
| 3×10¹⁷ | −0.106 | 28.8 | 14.8 | 21.8 | 21.8 | 23.6 |
| 10¹⁸ | −0.075 | 27.1 | 13.9 | 20.5 | 20.5 | 23.3 |
| 3×10¹⁸ | −0.046 | 25.0 | 12.8 | 18.8 | 18.9 | 22.6 |
| 10¹⁹ | −0.011 | 22.0 | 11.3 | 16.7 | 16.7 | 20.6 |
| 3×10¹⁹ | +0.026 | 18.9 | 9.79 | 14.7 | 14.5 | 17.5 |
| 10²⁰ | +0.086 | 16.2 | 8.33 | 13.0 | 12.5 | 15.2 |
| 3×10²⁰ | +0.182 | 14.1 | 6.49 | 11.2 | 10.6 | 13.8 |

For electrons at 600 K the rates were summed on a 29×19×19 mesh. Its first doping is so light that it stands for the pure crystal, and a negative one means electrons. AMSET printed:

```
Average conductivity (σ), Seebeck (S) and mobility (μ) results:
  conc [cm⁻³]    temp [K]    σ [S/m]    S [µV/K]    μ [cm²/Vs]
-------------  ----------  ---------  ----------  ------------
    -1.00e+15         600   1.68e-01   -1.01e+03           7.5
    -3.00e+17         600   3.54e+01   -6.39e+02           7.4
    -1.00e+18         600   1.16e+02   -5.37e+02           7.3
    -3.00e+18         600   3.42e+02   -4.44e+02           7.1
    -1.00e+19         600   1.09e+03   -3.45e+02           6.8
    -3.00e+19         600   3.11e+03   -2.57e+02           6.5
    -1.00e+20         600   9.47e+03   -1.67e+02           5.9
    -3.00e+20         600   2.46e+04   -9.50e+01           5.1
```

Without the dopants' scattering, the mobility that it returned for the pure crystal is, in cm²/(V s):

```
    9.83     0.30    -0.16
    0.30     4.89    -1.86
   -0.16    -1.86     7.78
```

Its mean is 7.50, and a coarser mesh of 23×15×15 gives 7.68. By how much the mobility falls as each cause's rates rise, the scattering is 97% by polar optical phonons, 3% by sound waves' deformation of the bands and under 1% by sound waves' piezoelectric fields. With a mass of 0.835 mₑ the time between collisions is τ = μm/e = 3.6 fs. The thermal speed √(3kT/m) is 1.8 Å/fs, so the free path is 6.4 Å. That is only a few atomic spacings, so band transport is doubtful here. AMSET's two meshes together took 807 s on 16 CPUs (AMD EPYC).

| Electrons per cm³ | Fermi level into the band (eV) | μ xx | μ yy | μ zz | Mean μ | Mean without the dopants' scattering |
| --- | --- | --- | --- | --- | --- | --- |
| 3×10¹⁷ | −0.270 | 9.67 | 4.80 | 7.64 | 7.37 | 7.49 |
| 10¹⁸ | −0.207 | 9.54 | 4.72 | 7.53 | 7.27 | 7.48 |
| 3×10¹⁸ | −0.150 | 9.34 | 4.61 | 7.36 | 7.11 | 7.44 |
| 10¹⁹ | −0.085 | 9.00 | 4.42 | 7.06 | 6.83 | 7.31 |
| 3×10¹⁹ | −0.022 | 8.54 | 4.17 | 6.68 | 6.46 | 7.03 |
| 10²⁰ | +0.060 | 7.87 | 3.75 | 6.11 | 5.91 | 6.52 |
| 3×10²⁰ | +0.168 | 7.09 | 3.06 | 5.21 | 5.12 | 5.84 |

For electrons at 900 K the rates were summed on a 23×15×15 mesh. Its first doping is so light that it stands for the pure crystal, and a negative one means electrons. AMSET printed:

```
Average conductivity (σ), Seebeck (S) and mobility (μ) results:
  conc [cm⁻³]    temp [K]    σ [S/m]    S [µV/K]    μ [cm²/Vs]
-------------  ----------  ---------  ----------  ------------
    -1.00e+15         900   1.46e+00   -8.04e+02           4.2
    -3.00e+17         900   2.03e+01   -6.97e+02           4.2
    -1.00e+18         900   6.69e+01   -5.95e+02           4.2
    -3.00e+18         900   1.98e+02   -5.01e+02           4.1
    -1.00e+19         900   6.48e+02   -3.99e+02           4.0
    -3.00e+19         900   1.88e+03   -3.08e+02           3.9
    -1.00e+20         900   5.86e+03   -2.11e+02           3.7
    -3.00e+20         900   1.55e+04   -1.29e+02           3.2
    -1.00e+21         900   3.68e+04   -5.40e+01           2.3
```

Without the dopants' scattering, the mobility that it returned for the pure crystal is, in cm²/(V s):

```
    5.80     0.19    -0.23
    0.19     2.65    -0.94
   -0.23    -0.94     4.25
```

Its mean is 4.23, and a coarser mesh of 19×11×11 gives 4.42. By how much the mobility falls as each cause's rates rise, the scattering is 97% by polar optical phonons, 3% by sound waves' deformation of the bands and under 1% by sound waves' piezoelectric fields. With a mass of 0.903 mₑ the time between collisions is τ = μm/e = 2.2 fs. The thermal speed √(3kT/m) is 2.1 Å/fs, so the free path is 4.6 Å. That is only a few atomic spacings, so band transport is doubtful here. AMSET's two meshes together took 1280 s on 16 CPUs (AMD EPYC).

| Electrons per cm³ | Fermi level into the band (eV) | μ xx | μ yy | μ zz | Mean μ | Mean without the dopants' scattering |
| --- | --- | --- | --- | --- | --- | --- |
| 3×10¹⁷ | −0.455 | 5.76 | 2.63 | 4.21 | 4.20 | 4.23 |
| 10¹⁸ | −0.361 | 5.72 | 2.61 | 4.19 | 4.17 | 4.23 |
| 3×10¹⁸ | −0.276 | 5.67 | 2.58 | 4.14 | 4.13 | 4.22 |
| 10¹⁹ | −0.181 | 5.56 | 2.51 | 4.05 | 4.04 | 4.19 |
| 3×10¹⁹ | −0.091 | 5.40 | 2.42 | 3.91 | 3.91 | 4.12 |
| 10²⁰ | +0.018 | 5.12 | 2.22 | 3.63 | 3.66 | 3.92 |
| 3×10²⁰ | +0.143 | 4.72 | 1.87 | 3.06 | 3.22 | 3.53 |
| 10²¹ | +0.352 | 4.11 | 1.17 | 1.61 | 2.30 | 2.66 |

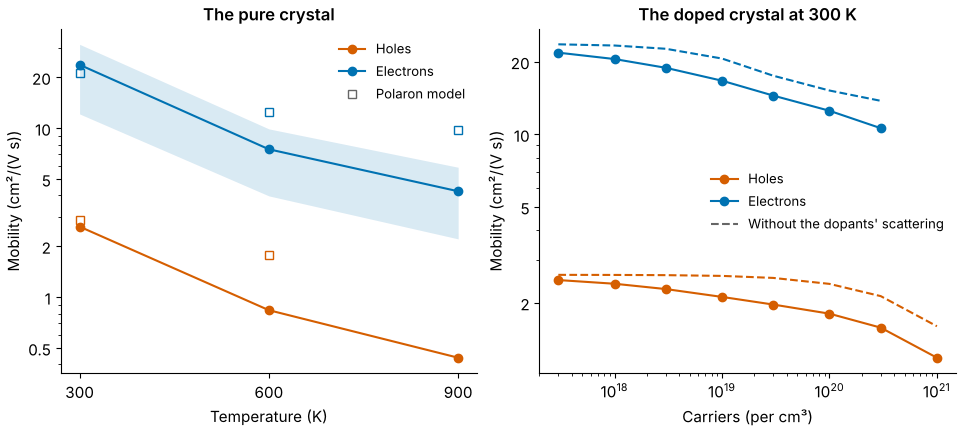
The mobility of holes and electrons in Na2Li3In2Cu3Ag2Sn4S2O12 (F1), from the Boltzmann equation with calculated scattering rates. Lines are means over the three directions, and the shading on the left runs from the worst direction to the best. The holes have no shading, as their mass is over 3 along two axes. Open squares are the polaron model's values, which count polar phonons alone and keep the mass at 300 K. On the right each carrier comes from one singly charged dopant. The free path is too short for the Boltzmann equation for holes at 300, 600 and 900 K.

### Rates of scattering

A carrier can emit a polar phonon only once it has that much energy, so that rate steps up there. Dopants scatter slow carriers most.

At 300 K AMSET returned these rates for holes, per ps, averaged over the states in each range of energy. The dopants' are for 10¹⁹ per cm³.

| Energy from the edge (eV) | States | Deformation | Dopants | Piezoelectric | Polar phonons |
| --- | --- | --- | --- | --- | --- |
| 0.006 | 33 | 4.74 | 101 | 1.71 | 151 |
| 0.015 | 64 | 7.88 | 62.4 | 1.09 | 193 |
| 0.025 | 102 | 10.3 | 48.3 | 0.995 | 181 |
| 0.035 | 148 | 13.7 | 50.4 | 1.08 | 155 |
| 0.044 | 332 | 24.8 | 85.0 | 1.95 | 198 |
| 0.054 | 558 | 37.6 | 113 | 2.71 | 224 |
| 0.063 | 474 | 34.3 | 73.7 | 1.99 | 242 |
| 0.073 | 448 | 30.8 | 43.5 | 1.44 | 312 |
| 0.082 | 486 | 25.5 | 37.2 | 1.18 | 459 |
| 0.092 | 404 | 23.3 | 43.6 | 1.15 | 741 |
| 0.102 | 284 | 17.8 | 30.5 | 0.829 | 723 |
| 0.111 | 338 | 11.5 | 18.9 | 0.528 | 594 |
| 0.121 | 266 | 8.23 | 13.9 | 0.352 | 554 |
| 0.130 | 166 | 5.92 | 10.5 | 0.253 | 517 |
| 0.141 | 184 | 5.52 | 12.5 | 0.257 | 449 |
| 0.150 | 250 | 4.24 | 5.10 | 0.127 | 381 |
| 0.161 | 144 | 3.60 | 3.21 | 0.0864 | 364 |
| 0.169 | 122 | 3.84 | 2.67 | 0.0842 | 351 |
| 0.180 | 162 | 5.75 | 2.91 | 0.0761 | 327 |
| 0.189 | 182 | 5.55 | 2.51 | 0.0770 | 330 |
| 0.198 | 164 | 6.61 | 2.95 | 0.103 | 329 |
| 0.209 | 128 | 6.87 | 2.58 | 0.0973 | 325 |
| 0.217 | 188 | 10.1 | 3.02 | 0.107 | 323 |
| 0.228 | 134 | 10.9 | 3.62 | 0.131 | 332 |

At 300 K AMSET returned these rates for electrons, per ps, averaged over the states in each range of energy. The dopants' are for 10¹⁹ per cm³.

| Energy from the edge (eV) | States | Deformation | Dopants | Piezoelectric | Polar phonons |
| --- | --- | --- | --- | --- | --- |
| 0.005 | 12 | 0.754 | 60.5 | 0.881 | 52.8 |
| 0.014 | 28 | 1.30 | 43.5 | 0.528 | 50.6 |
| 0.025 | 30 | 1.75 | 31.0 | 0.386 | 49.0 |
| 0.034 | 40 | 2.13 | 23.4 | 0.309 | 48.2 |
| 0.044 | 38 | 2.37 | 18.9 | 0.280 | 111 |
| 0.053 | 54 | 2.64 | 15.5 | 0.236 | 150 |
| 0.064 | 44 | 2.87 | 13.2 | 0.222 | 165 |
| 0.073 | 62 | 3.02 | 11.5 | 0.200 | 174 |
| 0.082 | 54 | 3.27 | 9.79 | 0.189 | 182 |
| 0.091 | 62 | 3.55 | 9.51 | 0.182 | 182 |
| 0.102 | 66 | 3.73 | 7.97 | 0.169 | 184 |
| 0.111 | 64 | 3.71 | 7.24 | 0.159 | 181 |
| 0.121 | 86 | 4.05 | 6.92 | 0.159 | 185 |
| 0.131 | 86 | 4.21 | 6.42 | 0.152 | 184 |
| 0.140 | 74 | 4.38 | 5.57 | 0.145 | 185 |
| 0.150 | 64 | 4.74 | 5.80 | 0.148 | 186 |
| 0.160 | 102 | 4.71 | 5.43 | 0.142 | 184 |
| 0.169 | 102 | 4.83 | 4.89 | 0.139 | 183 |
| 0.180 | 94 | 5.05 | 4.58 | 0.134 | 184 |
| 0.189 | 102 | 5.34 | 4.96 | 0.146 | 186 |
| 0.198 | 90 | 5.45 | 5.20 | 0.145 | 186 |
| 0.209 | 124 | 5.69 | 5.79 | 0.154 | 185 |
| 0.218 | 123 | 5.98 | 7.04 | 0.169 | 184 |
| 0.228 | 112 | 6.22 | 9.72 | 0.207 | 183 |

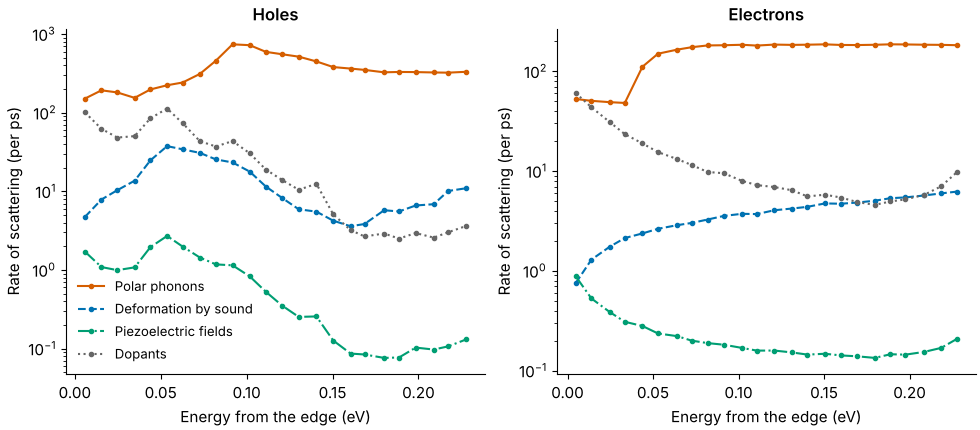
The rates at which holes and electrons in Na2Li3In2Cu3Ag2Sn4S2O12 (F1) are scattered at 300 K, by cause, averaged over the states at each energy. The dopants' rate is for the doping that the table gives.

### The undoped crystal, and its dopants

A band holds carriers as N = 2(m kT/2πħ²)^(3/2) levels at its edge would, with m the density-of-states mass above. Heat then excites nᵢ = √(N_c N_v) exp(−E_g/2kT) of each kind. The gap is 0.718 + 0.787 = 1.505 eV, with the correction from the dielectric-dependent hybrid of r²SCAN, and is kept at its value for atoms at rest. The conductivity is nᵢe times the sum of the two mobilities. Hybrids differ in how much exact exchange they mix in, and so in the gap. In the calculation of this polymorph's optics, HSE06 widens it by 1.144 − 0.711 = 0.433 eV. That would multiply nᵢ at 300 K by exp((0.787 − 0.433) eV/2kT), which is about 940, and shows how uncertain nᵢ is.

| T (K) | N_c (per cm³) | N_v (per cm³) | E_g/2kT | nᵢ (per cm³) | Fermi level above the valence top (eV) | Conductivity (S/cm) |
| --- | --- | --- | --- | --- | --- | --- |
| 300 | 1.98×10¹⁹ | 1.96×10²⁰ | 29.10 | 1.43×10⁷ | 0.782 | 6.04×10⁻¹¹ |
| 600 | 5.75×10¹⁹ | 5.86×10²⁰ | 14.55 | 8.79×10¹³ | 0.812 | 1.17×10⁻⁴ |
| 900 | 1.10×10²⁰ | 9.52×10²⁰ | 9.70 | 1.98×10¹⁶ | 0.836 | 0.0148 |

A singly charged acceptor that kept the band's shape would hold one of its holes as a hydrogen atom does. With the mean static permittivity of 13.73, it is bound by 13.606 eV × 2.49/13.73² = 180 meV, at a radius of 0.529 Å × 13.73/2.49 = 2.9 Å. That is under 5 Å, too small for this picture, so the real level depends on the dopant and is likely to be deep.

A singly charged donor that kept the band's shape would hold one of its electrons as a hydrogen atom does. With the mean static permittivity of 13.73, it is bound by 13.606 eV × 0.793/13.73² = 57.2 meV, at a radius of 0.529 Å × 13.73/0.793 = 9.2 Å.

Doping fills the band, which moves the absorption edge up once the Fermi level is inside it, and the free carriers reflect light below their plasma energy ħ√((σ/τ)/(ε_vac ε∞)), where ε_vac is the vacuum's permittivity. Carriers with a mass over 3 are left out. With a mean ε∞ of 6.39, at 300 K:

| Carriers | Per cm³ | Fermi level into the band (eV) | Mean σ/τ (10¹⁶ S/(m s)) | Plasma energy (eV) |
| --- | --- | --- | --- | --- |
| holes | 10¹⁸ | −0.136 | 1.13 | 0.00930 |
| holes | 10¹⁹ | −0.077 | 11.3 | 0.0294 |
| holes | 10²⁰ | −0.014 | 109 | 0.0916 |
| holes | 10²¹ | +0.073 | 839 | 0.253 |
| electrons | 10¹⁸ | −0.077 | 3.55 | 0.0165 |
| electrons | 10¹⁹ | −0.013 | 35.4 | 0.0521 |
| electrons | 10²⁰ | +0.084 | 344 | 0.162 |
| electrons | 10²¹ | +0.370 | 2390 | 0.428 |

### The Hall effect

With one kind of carrier alone, a Hall measurement gives n/r in place of the carriers' density n. With one time between collisions, the factor r is 1 for a single parabolic band, and departs from it where bands are warped or where light and heavy carriers conduct together. The sums were taken on a mesh of 99×63×55. For each carrier, S is the sum of v²(−∂f/∂E) along an axis, in 1/mₑ, and A is that of the slopes times the band's curvature in the plane of two axes, in 1/mₑ². For a field along axis 3, r₃ = A₁₂/(S₁S₂), and likewise for the others. None is given where the carriers would have to move along an axis with a mass over 3, since they would hop. A time that changes with energy would raise r.

For electrons, axes 1, 2 and 3 lie along (0.89, 0.27, −0.37), [1 0 1] and [0 −2 −1].

| T (K) | Per cm³ | S₁ | S₂ | S₃ | A₂₃ | A₁₃ | A₁₂ | r₁ | r₂ | r₃ |
| --- | --- | --- | --- | --- | --- | --- | --- | --- | --- | --- |
| 300 | 10¹⁷ | 1.625 | 1.492 | 0.6651 | 0.9811 | 1.059 | 2.426 | 0.99 | 0.98 | 1.00 |
| 300 | 10¹⁹ | 1.620 | 1.483 | 0.6682 | 0.9785 | 1.058 | 2.404 | 0.99 | 0.98 | 1.00 |
| 300 | 10²⁰ | 1.582 | 1.405 | 0.6766 | 0.9272 | 1.014 | 2.224 | 0.98 | 0.95 | 1.00 |
| 600 | 10¹⁷ | 1.575 | 1.369 | 0.6468 | 0.8588 | 0.9308 | 2.163 | 0.97 | 0.91 | 1.00 |
| 600 | 10¹⁹ | 1.572 | 1.362 | 0.6456 | 0.8515 | 0.9230 | 2.148 | 0.97 | 0.91 | 1.00 |
| 600 | 10²⁰ | 1.548 | 1.297 | 0.6285 | 0.7766 | 0.8413 | 2.014 | 0.95 | 0.87 | 1.00 |
| 900 | 10¹⁷ | 1.516 | 1.218 | 0.5898 | 0.6785 | 0.7354 | 1.860 | 0.95 | 0.83 | 1.01 |
| 900 | 10¹⁹ | 1.514 | 1.211 | 0.5876 | 0.6709 | 0.7271 | 1.847 | 0.94 | 0.82 | 1.01 |
| 900 | 10²⁰ | 1.491 | 1.153 | 0.5655 | 0.6004 | 0.6502 | 1.731 | 0.92 | 0.78 | 1.01 |

### Limits

A mass's error bar is its largest change when a tenth of the k-points is left out of the fit. An error bar on a value with calculated scattering is its change on a coarser mesh. That covers the sampling alone, and not the functional or the model. The holes' coupling to polar phonons is α = 2.8, and AMSET's rates are only of the first order in it, so their mobility from the Boltzmann equation is rough. The electrons' coupling to polar phonons is α = 1.6, and AMSET's rates are only of the first order in it, so their mobility from the Boltzmann equation is rough. Along (0.35, −0.11, 0.93) and (−0.05, 0.99, 0.14) the holes' mass is over 3, so their motion that way would be by hopping, and band transport's values along it aren't to be believed. At 300, 600 and 900 K the holes' free path is no more than an atomic spacing, so the Boltzmann equation fails there, with all that rests on it. Spin–orbit coupling is left out of F1-1, though heavy elements make up much of a band edge in the run that relaxed the cell, so that side's mass is uncertain. Scattering by optical phonons' short-range forces, by other defects and by grain boundaries is left out, which makes a mobility too high. AMSET counts each collision with a polar phonon in full, though most only deflect a carrier slightly, which makes it too low. These mobilities are of carriers that stay in their bands. One that traps itself on a site hops in every direction, and its band's mobility then doesn't apply. AMSET can't tell whether that happens. Whether the crystal can be doped is a question for its defects.

Further known sources of error: the electrons' incomplete convergence; a numerical error that none of the above covers.

## The gap against temperature of Na2Li3In2Cu3Ag2Sn4S2O12 in polymorph F1

Structure: F1-1 (P1), 30 atoms; these results are for that ordering alone

Atoms move even at 0 K, and that moves the band edges. The shift is found here by freezing the motion. In a supercell every phonon is given its root mean square amplitude at a temperature, with a random sign, and DFT gives the levels of that one arrangement. Each pattern of signs is calculated forward and reversed, which cancels every term that is odd in the displacements, and several patterns show how much is left of the cross terms between modes. The same signs serve at every temperature. Freezing the atoms is sound between levels that lie far more than a phonon's energy apart, and is rough for closer ones.

The levels are from VASP with r²SCAN+rVV10 at a cutoff of 500 eV. The density is summed at the one wave vector (¼, ¼, ¼) of the supercell, which can split degenerate levels a little, and the wave vectors of the band edges are added with no weight. The weighted point alone sets the Fermi level, so the occupations that VASP prints at the others mean nothing, and the edges are found by counting bands. Only differences from the same supercell at rest are used. A single edge's shift is measured from the cell's mean electrostatic potential, and only the gap's is free of that reference.

### The supercells and their phonons

A displaced supercell samples only the phonons whose waves fit it, so it should be wide in every direction. Among the multiples of the cell of its size, the roundest was taken, and a smaller one to show how much the size matters.

| Supercell | Atoms | Rows, in the cell's vectors | Lengths (Å) | Volume (Å³) |
| --- | --- | --- | --- | --- |
| Main | 150 | 1 −1 −1; 2 1 0; 2 0 1 | 11.89, 13.78, 14.23 | 2114 |
| Small | 60 | 1 1 0; 0 1 1; 1 −1 0 | 10.32, 10.45, 10.60 | 846 |

The phonons come from PET-MAD, a potential learned from r²SCAN, which is the one meant here unless another is named, by displacements of 0.02 Å at DFT's lattice. Its atoms were first relaxed, and moved by at most 0.172 Å. The modes are then laid on DFT's own positions. The main supercell has 447 modes besides the translations, all real. Their frequencies in THz are:

```
1.15 1.15 1.23 1.26 1.26 1.28 1.28 1.39 1.39 1.40 1.40 1.41 1.52 1.52 1.63 1.63
1.65 1.68 1.68 1.75 1.75 1.76 1.86 1.86 1.92 1.94 1.94 1.95 1.95 2.02 2.03 2.03
2.26 2.26 2.26 2.26 2.33 2.33 2.41 2.44 2.44 2.44 2.44 2.57 2.57 2.58 2.58 2.58
2.60 2.60 2.61 2.61 2.65 2.69 2.69 2.74 2.78 2.78 2.79 2.79 2.92 2.93 2.95 2.95
2.95 2.95 2.98 2.98 3.03 3.03 3.04 3.13 3.13 3.14 3.15 3.19 3.19 3.24 3.24 3.26
3.26 3.35 3.35 3.38 3.38 3.41 3.41 3.51 3.54 3.54 3.58 3.58 3.66 3.66 3.68 3.68
3.72 3.72 3.79 3.79 3.79 3.84 3.86 3.86 3.89 3.89 3.89 3.96 3.96 3.97 3.97 4.04
4.10 4.10 4.14 4.21 4.21 4.23 4.23 4.27 4.32 4.32 4.34 4.34 4.35 4.39 4.39 4.43
4.44 4.44 4.46 4.46 4.61 4.61 4.63 4.63 4.74 4.74 4.74 4.78 4.78 4.85 4.85 4.95
5.01 5.01 5.08 5.28 5.28 5.34 5.37 5.37 5.39 5.39 5.42 5.42 5.50 5.50 5.56 5.62
5.62 5.66 5.66 5.67 5.72 5.72 5.74 5.80 5.80 5.88 5.88 5.90 5.90 5.90 5.99 5.99
6.03 6.05 6.05 6.14 6.14 6.19 6.20 6.20 6.25 6.25 6.28 6.28 6.36 6.41 6.41 6.50
6.50 6.51 6.57 6.57 6.58 6.72 6.72 6.78 6.78 6.78 6.78 6.87 6.94 6.94 6.94 6.94
7.03 7.03 7.06 7.23 7.23 7.28 7.28 7.31 7.46 7.46 7.49 7.61 7.61 7.63 7.78 7.78
7.78 7.78 7.82 7.91 7.91 8.03 8.05 8.05 8.06 8.06 8.16 8.27 8.27 8.29 8.29 8.34
8.46 8.46 8.52 8.52 8.59 8.59 8.76 9.19 9.21 9.21 9.31 9.31 9.43 9.43 9.46 9.47
9.47 9.52 9.54 9.54 9.64 9.64 9.69 9.69 9.82 9.82 9.82 9.88 9.88 9.93 9.95 9.95
10.30 10.30 10.30 10.30 10.33 10.48 10.51 10.51 10.57 10.57 10.93 11.02 11.02 11.05 11.05 11.41
11.43 11.43 11.48 11.58 11.58 11.63 11.63 11.73 11.73 12.10 12.27 12.27 12.33 12.33 12.47 12.51
12.51 12.59 12.59 12.63 12.70 12.70 12.79 12.79 13.13 13.13 13.13 13.18 13.18 13.22 13.22 13.26
13.51 13.51 13.52 13.58 13.58 13.59 13.59 13.65 13.75 13.75 13.75 13.80 13.80 13.85 13.91 13.91
13.91 13.91 14.03 14.03 14.07 14.07 14.14 14.14 14.22 14.22 14.23 14.23 14.23 14.24 14.39 14.39
14.45 14.52 14.52 14.63 14.68 14.68 14.73 14.73 14.81 14.81 14.92 14.92 14.94 14.94 15.03 15.30
15.34 15.34 15.35 15.35 15.45 15.47 15.47 15.47 15.47 15.63 15.63 15.72 15.78 15.78 15.88 15.95
15.95 15.98 15.98 16.09 16.11 16.11 16.14 16.14 16.20 16.37 16.37 16.49 16.49 16.56 16.56 16.71
16.77 16.77 16.83 17.06 17.06 17.19 17.22 17.22 17.32 17.32 17.45 17.45 17.69 17.69 17.74 17.74
17.80 17.87 17.87 17.98 17.98 18.14 18.40 18.42 18.42 18.44 18.44 18.48 18.61 18.61 18.68 18.68
18.78 18.98 18.98 19.09 19.09 19.15 19.39 19.39 19.48 19.48 19.52 19.63 19.63 19.72 19.72
```

A mode of angular frequency ω has the mean square amplitude σ² = (ħ/2ω) coth(ħω/2kT), in coordinates weighted by the square root of the mass. Summed over the modes, that gives each element's root mean square displacement along one axis, in pm:

| T (K) | Li | O | Na | S | Cu | Ag | In | Sn |
| --- | --- | --- | --- | --- | --- | --- | --- | --- |
| 0 | 8.5 | 5.5 | 7.5 | 5.5 | 5.1 | 4.4 | 3.7 | 3.1 |
| 75 | 8.8 | 5.7 | 8.7 | 6.2 | 6.5 | 6.1 | 4.6 | 3.5 |
| 150 | 9.6 | 6.4 | 11.1 | 7.5 | 8.6 | 8.2 | 6.0 | 4.5 |
| 300 | 11.7 | 7.9 | 15.1 | 10.1 | 11.9 | 11.4 | 8.4 | 6.0 |
| 600 | 15.7 | 10.6 | 21.2 | 14.1 | 16.7 | 16.1 | 11.8 | 8.5 |

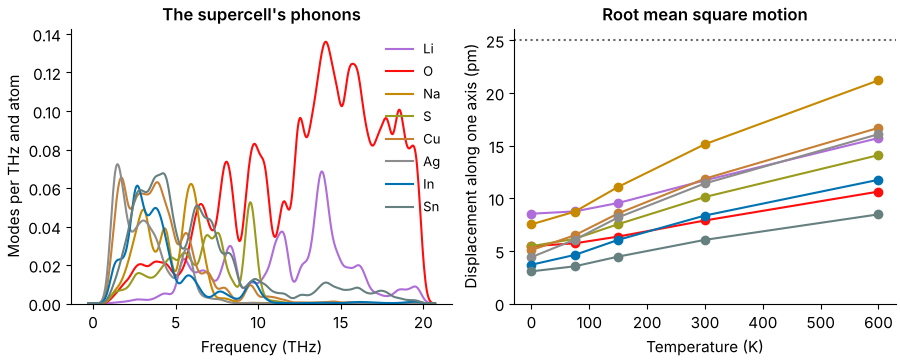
The phonons from which the supercell of 150 atoms is displaced, divided among the elements by their shares of each mode's kinetic energy (left), and each element's harmonic motion (right). Temperatures at which any element passes the dotted line aren't used.

Harmonic motion is taken as a guide only up to 25 pm, and the supercells are displaced as at 0, 300 and 600 K.

### The main supercell, of 150 atoms

At rest its 1300 electrons fill 650 bands. VASP's settings, its cycles and its levels round the gap were:

```
ENCUT = 500
EDIFF = 4.4999999999999996e-05
NBANDS = 785
ISMEAR = 0
SIGMA = 0.02
METAGGA = R2SCAN
LUSE_VDW = True
BPARAM = 11.95
CPARAM = 0.0093
ISYM = -1
```

```
       N       E                     dE             d eps       ncg     rms          rms(c)
DAV:   1    -0.178611704000E+04   -0.17861E+04   -0.29860E+01  8175   0.285E+01    0.144E+01
DAV:   2    -0.178547633073E+04    0.64071E+00   -0.11607E+01  8235   0.268E+01    0.899E+00
DAV:   3    -0.178505103388E+04    0.42530E+00   -0.29453E+00  8415   0.115E+01    0.423E+00
DAV:   4    -0.178505181936E+04   -0.78548E-03   -0.10302E+00  8790   0.583E+00    0.307E+00
DAV:   5    -0.178508067791E+04   -0.28859E-01   -0.45928E-01  7950   0.334E+00    0.209E+00
DAV:   6    -0.178508437257E+04   -0.36947E-02   -0.14454E-01  8715   0.196E+00    0.142E+00
DAV:   7    -0.178508797633E+04   -0.36038E-02   -0.62189E-02  8850   0.105E+00    0.533E-01
DAV:   8    -0.178508848585E+04   -0.50952E-03   -0.23914E-02  7650   0.749E-01    0.324E-01
DAV:   9    -0.178508885744E+04   -0.37159E-03   -0.10535E-02  6855   0.387E-01    0.263E-01
DAV:  10    -0.178508931007E+04   -0.45264E-03   -0.71315E-03  7290   0.222E-01    0.127E-01
DAV:  11    -0.178508930042E+04    0.96541E-05   -0.13028E-03  5475   0.144E-01    0.934E-02
DAV:  12    -0.178508935123E+04   -0.50806E-04   -0.55246E-04  4905   0.966E-02    0.564E-02
DAV:  13    -0.178508933854E+04    0.12683E-04   -0.18583E-04  4335   0.763E-02
   1 F= -.17850893E+04 E0= -.17850893E+04  d E =-.130666E-49
```

```
 k-point     2 :       0.0000    0.0000    0.0000
  band No.  band energies     occupation
    645       4.1411      2.00000
    646       4.3461      2.00000
    647       4.3463      2.00000
    648       4.6269      2.00000
    649       4.6270      2.00000
    650       4.6956      2.00000
    651       5.6201      0.00000
    652       5.9436      0.00000
    653       5.9436      0.00000
    654       6.1202      0.00000
    655       6.1202      0.00000
    656       6.2577      0.00000
 k-point     3 :      -0.5000   -0.5000    0.0000
  band No.  band energies     occupation
    645       4.1579      2.00000
    646       4.3665      2.00000
    647       4.3667      2.00000
    648       4.6269      2.00000
    649       4.6269      2.00000
    650       4.6428      2.00000
    651       5.4063      0.00000
    652       6.0089      0.00000
    653       6.0089      0.00000
    654       6.2107      0.00000
    655       6.3588      0.00000
    656       6.3588      0.00000
```

In the supercell's zone the valence edge lies at Γ, and the conduction edge at (−0.5, −0.5, 0). The gap at rest is 5.4063 − 4.6956 = 0.7107 eV, the energy is −1785.0893 eV, and the root mean square force 0.018 eV/Å.

Vibrations mix levels that are closer than a phonon's energy, which here reaches 82 meV. So each edge is followed as the mean of a group of levels, cut off at the widest spacing that starts within 82 meV of the edge and ends beyond 35 meV. That is the mean of 3 levels within 0.069 eV for the valence edge, at 4.6498 eV, and one level for the conduction edge, at 5.4063 eV. Their separation at rest is 0.7565 eV, and its change is taken as the gap's shift.

#### Main supercell at 0 K

Pattern 1, forward: 13 cycles, energy −1781.0090 eV, root mean square force 0.518 eV/Å.

```
 k-point     2 :       0.0000    0.0000    0.0000
  band No.  band energies     occupation
    645       4.2639      2.00000
    646       4.2944      2.00000
    647       4.4315      2.00000
    648       4.6398      2.00000
    649       4.6820      2.00000
    650       4.7319      2.00000
    651       5.5677      0.00000
    652       5.8364      0.00000
    653       5.9247      0.00000
    654       6.0668      0.00000
    655       6.1174      0.00000
    656       6.2305      0.00000
 k-point     3 :      -0.5000   -0.5000    0.0000
  band No.  band energies     occupation
    645       4.2662      2.00000
    646       4.3207      2.00000
    647       4.4450      2.00000
    648       4.6128      2.00000
    649       4.6758      2.00000
    650       4.7183      2.00000
    651       5.3640      0.00000
    652       5.9370      0.00000
    653       5.9821      0.00000
    654       6.1850      0.00000
    655       6.2868      0.00000
    656       6.3398      0.00000
```

Pattern 1, reversed: 15 cycles, energy −1780.7045 eV, root mean square force 0.587 eV/Å.

```
 k-point     2 :       0.0000    0.0000    0.0000
  band No.  band energies     occupation
    645       4.2215      2.00000
    646       4.2389      2.00000
    647       4.3779      2.00000
    648       4.5837      2.00000
    649       4.6535      2.00000
    650       4.7305      2.00000
    651       5.5812      0.00000
    652       5.8580      0.00000
    653       5.9160      0.00000
    654       6.0141      0.00000
    655       6.0487      0.00000
    656       6.2636      0.00000
 k-point     3 :      -0.5000   -0.5000    0.0000
  band No.  band energies     occupation
    645       4.2368      2.00000
    646       4.2518      2.00000
    647       4.3884      2.00000
    648       4.5803      2.00000
    649       4.6413      2.00000
    650       4.6970      2.00000
    651       5.3703      0.00000
    652       5.8851      0.00000
    653       5.9609      0.00000
    654       6.1476      0.00000
    655       6.3124      0.00000
    656       6.3579      0.00000
```

Pattern 2, forward: 13 cycles, energy −1780.7755 eV, root mean square force 0.552 eV/Å.

```
 k-point     2 :       0.0000    0.0000    0.0000
  band No.  band energies     occupation
    645       4.2271      2.00000
    646       4.3494      2.00000
    647       4.4301      2.00000
    648       4.6238      2.00000
    649       4.6794      2.00000
    650       4.6933      2.00000
    651       5.5778      0.00000
    652       5.9277      0.00000
    653       5.9473      0.00000
    654       6.1143      0.00000
    655       6.1639      0.00000
    656       6.3074      0.00000
 k-point     3 :      -0.5000   -0.5000    0.0000
  band No.  band energies     occupation
    645       4.2259      2.00000
    646       4.3619      2.00000
    647       4.4486      2.00000
    648       4.6199      2.00000
    649       4.6543      2.00000
    650       4.6788      2.00000
    651       5.3985      0.00000
    652       6.0121      0.00000
    653       6.0228      0.00000
    654       6.2361      0.00000
    655       6.3232      0.00000
    656       6.3919      0.00000
```

Pattern 2, reversed: 13 cycles, energy −1781.0132 eV, root mean square force 0.524 eV/Å.

```
 k-point     2 :       0.0000    0.0000    0.0000
  band No.  band energies     occupation
    645       4.1575      2.00000
    646       4.2567      2.00000
    647       4.3396      2.00000
    648       4.5672      2.00000
    649       4.6323      2.00000
    650       4.7193      1.99997
    651       5.5758      0.00000
    652       5.8670      0.00000
    653       5.9078      0.00000
    654       6.0384      0.00000
    655       6.0769      0.00000
    656       6.1934      0.00000
 k-point     3 :      -0.5000   -0.5000    0.0000
  band No.  band energies     occupation
    645       4.1452      2.00000
    646       4.2780      2.00000
    647       4.3613      2.00000
    648       4.5705      2.00000
    649       4.6190      2.00000
    650       4.6731      2.00000
    651       5.3612      0.00000
    652       5.9314      0.00000
    653       5.9574      0.00000
    654       6.1353      0.00000
    655       6.2805      0.00000
    656       6.3225      0.00000
```

Pattern 3, forward: 13 cycles, energy −1780.8557 eV, root mean square force 0.553 eV/Å.

```
 k-point     2 :       0.0000    0.0000    0.0000
  band No.  band energies     occupation
    645       4.2338      2.00000
    646       4.3675      2.00000
    647       4.4249      2.00000
    648       4.6110      2.00000
    649       4.6636      2.00000
    650       4.7686      2.00000
    651       5.5613      0.00000
    652       5.8977      0.00000
    653       5.9226      0.00000
    654       6.0981      0.00000
    655       6.1400      0.00000
    656       6.2632      0.00000
 k-point     3 :      -0.5000   -0.5000    0.0000
  band No.  band energies     occupation
    645       4.2351      2.00000
    646       4.3762      2.00000
    647       4.4480      2.00000
    648       4.6137      2.00000
    649       4.6310      2.00000
    650       4.7542      2.00000
    651       5.3837      0.00000
    652       5.9540      0.00000
    653       6.0125      0.00000
    654       6.2393      0.00000
    655       6.2843      0.00000
    656       6.3251      0.00000
```

Pattern 3, reversed: 13 cycles, energy −1780.9082 eV, root mean square force 0.555 eV/Å.

```
 k-point     2 :       0.0000    0.0000    0.0000
  band No.  band energies     occupation
    645       4.2057      2.00000
    646       4.2779      2.00000
    647       4.3189      2.00000
    648       4.5274      2.00000
    649       4.6624      2.00000
    650       4.7150      2.00000
    651       5.5964      0.00000
    652       5.8791      0.00000
    653       5.9069      0.00000
    654       6.0907      0.00000
    655       6.1050      0.00000
    656       6.2206      0.00000
 k-point     3 :      -0.5000   -0.5000    0.0000
  band No.  band energies     occupation
    645       4.2109      2.00000
    646       4.2920      2.00000
    647       4.3451      2.00000
    648       4.5241      2.00000
    649       4.6456      2.00000
    650       4.6796      2.00000
    651       5.3633      0.00000
    652       5.9398      0.00000
    653       6.0211      0.00000
    654       6.1626      0.00000
    655       6.2726      0.00000
    656       6.3380      0.00000
```

| Pattern | Separation, forward (eV) | Reversed (eV) | Their mean (eV) | Less that at rest (meV) | Valence edge's shift (meV) | Conduction edge's shift (meV) |
| --- | --- | --- | --- | --- | --- | --- |
| 1 | 0.6794 | 0.7144 | 0.6969 | −59.6 | +20.4 | −39.1 |
| 2 | 0.7330 | 0.7216 | 0.7273 | −29.2 | +2.7 | −26.4 |
| 3 | 0.7026 | 0.7284 | 0.7155 | −41.0 | +8.2 | −32.8 |

The mean shift of the gap is −43.2 meV, with a standard error of 8.8 meV over the 3 patterns.

#### Main supercell at 300 K

Pattern 1, forward: 13 cycles, energy −1777.8280 eV, root mean square force 0.618 eV/Å.

```
 k-point     2 :       0.0000    0.0000    0.0000
  band No.  band energies     occupation
    645       4.2471      2.00000
    646       4.3326      2.00000
    647       4.4713      2.00000
    648       4.6505      2.00000
    649       4.7729      2.00000
    650       4.8008      2.00000
    651       5.5252      0.00000
    652       5.7536      0.00000
    653       5.8374      0.00000
    654       5.9912      0.00000
    655       6.1051      0.00000
    656       6.1378      0.00000
 k-point     3 :      -0.5000   -0.5000    0.0000
  band No.  band energies     occupation
    645       4.2691      2.00000
    646       4.3339      2.00000
    647       4.4789      2.00000
    648       4.6308      2.00000
    649       4.7460      2.00000
    650       4.8036      2.00000
    651       5.3223      0.00000
    652       5.8392      0.00000
    653       5.9264      0.00000
    654       6.0938      0.00000
    655       6.2276      0.00000
    656       6.2749      0.00000
```

Pattern 1, reversed: 13 cycles, energy −1777.5066 eV, root mean square force 0.699 eV/Å.

```
 k-point     2 :       0.0000    0.0000    0.0000
  band No.  band energies     occupation
    645       4.2325      2.00000
    646       4.2842      2.00000
    647       4.3774      2.00000
    648       4.5651      2.00000
    649       4.7185      2.00000
    650       4.7583      2.00000
    651       5.5406      0.00000
    652       5.7222      0.00000
    653       5.7941      0.00000
    654       5.9444      0.00000
    655       5.9750      0.00000
    656       6.1962      0.00000
 k-point     3 :      -0.5000   -0.5000    0.0000
  band No.  band energies     occupation
    645       4.2454      2.00000
    646       4.2792      2.00000
    647       4.3813      2.00000
    648       4.5656      2.00000
    649       4.6896      2.00000
    650       4.7435      2.00000
    651       5.3302      0.00000
    652       5.7020      0.00000
    653       5.8741      0.00000
    654       6.0873      0.00000
    655       6.2639      0.00000
    656       6.3790      0.00000
```

Pattern 2, forward: 13 cycles, energy −1777.3262 eV, root mean square force 0.701 eV/Å.

```
 k-point     2 :       0.0000    0.0000    0.0000
  band No.  band energies     occupation
    645       4.2843      2.00000
    646       4.3535      2.00000
    647       4.4583      2.00000
    648       4.6150      2.00000
    649       4.7081      2.00000
    650       4.7414      2.00000
    651       5.5336      0.00000
    652       5.8898      0.00000
    653       5.9365      0.00000
    654       6.0691      0.00000
    655       6.1897      0.00000
    656       6.3133      0.00000
 k-point     3 :      -0.5000   -0.5000    0.0000
  band No.  band energies     occupation
    645       4.2944      2.00000
    646       4.3500      2.00000
    647       4.4822      2.00000
    648       4.6095      2.00000
    649       4.6885      2.00000
    650       4.7313      2.00000
    651       5.3772      0.00000
    652       5.9884      0.00000
    653       6.0251      0.00000
    654       6.2124      0.00000
    655       6.2898      0.00000
    656       6.3805      0.00000
```

Pattern 2, reversed: 13 cycles, energy −1777.9384 eV, root mean square force 0.612 eV/Å.

```
 k-point     2 :       0.0000    0.0000    0.0000
  band No.  band energies     occupation
    645       4.0971      2.00000
    646       4.2064      2.00000
    647       4.3364      2.00000
    648       4.4982      2.00000
    649       4.6755      2.00000
    650       4.7332      2.00000
    651       5.5701      0.00000
    652       5.8268      0.00000
    653       5.8866      0.00000
    654       5.9677      0.00000
    655       6.0130      0.00000
    656       6.1463      0.00000
 k-point     3 :      -0.5000   -0.5000    0.0000
  band No.  band energies     occupation
    645       4.0950      2.00000
    646       4.2296      2.00000
    647       4.3487      2.00000
    648       4.5068      2.00000
    649       4.6524      2.00000
    650       4.6955      2.00000
    651       5.3518      0.00000
    652       5.8807      0.00000
    653       5.9073      0.00000
    654       6.0813      0.00000
    655       6.2235      0.00000
    656       6.2569      0.00000
```

Pattern 3, forward: 13 cycles, energy −1777.6475 eV, root mean square force 0.656 eV/Å.

```
 k-point     2 :       0.0000    0.0000    0.0000
  band No.  band energies     occupation
    645       4.2720      2.00000
    646       4.3425      2.00000
    647       4.4627      2.00000
    648       4.6230      2.00000
    649       4.6527      2.00000
    650       4.8508      1.71701
    651       5.5132      0.00000
    652       5.8322      0.00000
    653       5.9131      0.00000
    654       6.0415      0.00000
    655       6.1361      0.00000
    656       6.2451      0.00000
 k-point     3 :      -0.5000   -0.5000    0.0000
  band No.  band energies     occupation
    645       4.2753      2.00000
    646       4.3379      2.00000
    647       4.4831      2.00000
    648       4.6146      2.00000
    649       4.6432      2.00000
    650       4.8352      1.97033
    651       5.3549      0.00000
    652       5.9056      0.00000
    653       5.9850      0.00000
    654       6.1957      0.00000
    655       6.2523      0.00000
    656       6.2844      0.00000
```

Pattern 3, reversed: 13 cycles, energy −1777.5443 eV, root mean square force 0.651 eV/Å.

```
 k-point     2 :       0.0000    0.0000    0.0000
  band No.  band energies     occupation
    645       4.2267      2.00000
    646       4.3017      2.00000
    647       4.3448      2.00000
    648       4.4866      2.00000
    649       4.6807      2.00000
    650       4.7685      2.00000
    651       5.5846      0.00000
    652       5.8446      0.00000
    653       5.8574      0.00000
    654       6.0399      0.00000
    655       6.1245      0.00000
    656       6.2101      0.00000
 k-point     3 :      -0.5000   -0.5000    0.0000
  band No.  band energies     occupation
    645       4.2382      2.00000
    646       4.3192      2.00000
    647       4.3569      2.00000
    648       4.4918      2.00000
    649       4.6561      2.00000
    650       4.7441      2.00000
    651       5.3390      0.00000
    652       5.9018      0.00000
    653       6.0313      0.00000
    654       6.1331      0.00000
    655       6.2535      0.00000
    656       6.3030      0.00000
```

| Pattern | Separation, forward (eV) | Reversed (eV) | Their mean (eV) | Less that at rest (meV) | Valence edge's shift (meV) | Conduction edge's shift (meV) |
| --- | --- | --- | --- | --- | --- | --- |
| 1 | 0.5809 | 0.6496 | 0.6152 | −141.2 | +61.2 | −80.0 |
| 2 | 0.6890 | 0.7162 | 0.7026 | −53.9 | +12.1 | −41.8 |
| 3 | 0.6461 | 0.6937 | 0.6699 | −86.6 | +27.2 | −59.4 |

The mean shift of the gap is −93.9 meV, with a standard error of 25.5 meV over the 3 patterns.

#### Main supercell at 600 K

Pattern 1, forward: 13 cycles, energy −1771.9445 eV, root mean square force 0.830 eV/Å.

```
 k-point     2 :       0.0000    0.0000    0.0000
  band No.  band energies     occupation
    645       4.2178      2.00000
    646       4.3780      2.00000
    647       4.4889      2.00000
    648       4.6613      2.00000
    649       4.8393      2.00000
    650       4.8849      2.00000
    651       5.4619      0.00000
    652       5.6573      0.00000
    653       5.7569      0.00000
    654       5.9195      0.00000
    655       6.0404      0.00000
    656       6.0712      0.00000
 k-point     3 :      -0.5000   -0.5000    0.0000
  band No.  band energies     occupation
    645       4.2307      2.00000
    646       4.3809      2.00000
    647       4.4938      2.00000
    648       4.6378      2.00000
    649       4.8103      2.00000
    650       4.8908      2.00000
    651       5.2685      0.00000
    652       5.7582      0.00000
    653       5.8438      0.00000
    654       5.9943      0.00000
    655       6.1462      0.00000
    656       6.2135      0.00000
```

Pattern 1, reversed: 13 cycles, energy −1771.5726 eV, root mean square force 0.946 eV/Å.

```
 k-point     2 :       0.0000    0.0000    0.0000
  band No.  band energies     occupation
    645       4.2503      2.00000
    646       4.3136      2.00000
    647       4.3723      2.00000
    648       4.5394      2.00000
    649       4.7688      2.00000
    650       4.8029      2.00000
    651       5.4804      0.00000
    652       5.5411      0.00000
    653       5.6945      0.00000
    654       5.8570      0.00000
    655       5.9248      0.00000
    656       6.1106      0.00000
 k-point     3 :      -0.5000   -0.5000    0.0000
  band No.  band energies     occupation
    645       4.2534      2.00000
    646       4.3107      2.00000
    647       4.3681      2.00000
    648       4.5460      2.00000
    649       4.7281      2.00000
    650       4.7991      2.00000
    651       5.2659      0.00000
    652       5.5304      0.00000
    653       5.7845      0.00000
    654       6.0110      0.00000
    655       6.1943      0.00000
    656       6.3009      0.00000
```

Pattern 2, forward: 13 cycles, energy −1770.8282 eV, root mean square force 1.026 eV/Å.

```
 k-point     2 :       0.0000    0.0000    0.0000
  band No.  band energies     occupation
    645       4.3224      2.00000
    646       4.3690      2.00000
    647       4.4718      2.00000
    648       4.6245      2.00000
    649       4.7355      2.00000
    650       4.7843      1.99705
    651       5.4782      0.00000
    652       5.8343      0.00000
    653       5.9120      0.00000
    654       6.0151      0.00000
    655       6.1852      0.00000
    656       6.2825      0.00000
 k-point     3 :      -0.5000   -0.5000    0.0000
  band No.  band energies     occupation
    645       4.3418      2.00000
    646       4.3537      2.00000
    647       4.4983      2.00000
    648       4.6144      2.00000
    649       4.7249      2.00000
    650       4.7717      1.99989
    651       5.3476      0.00000
    652       5.9470      0.00000
    653       6.0030      0.00000
    654       6.1658      0.00000
    655       6.2404      0.00000
    656       6.3392      0.00000
```

Pattern 2, reversed: 13 cycles, energy −1772.3320 eV, root mean square force 0.805 eV/Å.

```
 k-point     2 :       0.0000    0.0000    0.0000
  band No.  band energies     occupation
    645       4.0823      2.00000
    646       4.1677      2.00000
    647       4.3170      2.00000
    648       4.4488      2.00000
    649       4.6766      2.00000
    650       4.7464      2.00000
    651       5.5307      0.00000
    652       5.7603      0.00000
    653       5.8361      0.00000
    654       5.8868      0.00000
    655       5.9364      0.00000
    656       6.0813      0.00000
 k-point     3 :      -0.5000   -0.5000    0.0000
  band No.  band energies     occupation
    645       4.0820      2.00000
    646       4.1935      2.00000
    647       4.3256      2.00000
    648       4.4616      2.00000
    649       4.6615      2.00000
    650       4.6998      2.00000
    651       5.3173      0.00000
    652       5.8090      0.00000
    653       5.8358      0.00000
    654       6.0184      0.00000
    655       6.1277      0.00000
    656       6.1894      0.00000
```

Pattern 3, forward: 13 cycles, energy −1771.7611 eV, root mean square force 0.871 eV/Å.

```
 k-point     2 :       0.0000    0.0000    0.0000
  band No.  band energies     occupation
    645       4.3231      2.00000
    646       4.3265      2.00000
    647       4.4827      2.00000
    648       4.6213      2.00000
    649       4.6617      2.00000
    650       4.9191      2.00000
    651       5.4495      0.00000
    652       5.7553      0.00000
    653       5.8814      0.00000
    654       5.9947      0.00000
    655       6.0920      0.00000
    656       6.1914      0.00000
 k-point     3 :      -0.5000   -0.5000    0.0000
  band No.  band energies     occupation
    645       4.3063      2.00000
    646       4.3312      2.00000
    647       4.4961      2.00000
    648       4.6106      2.00000
    649       4.6671      2.00000
    650       4.8998      2.00000
    651       5.3133      0.00000
    652       5.8422      0.00000
    653       5.9466      0.00000
    654       6.1272      0.00000
    655       6.1729      0.00000
    656       6.2569      0.00000
```

Pattern 3, reversed: 13 cycles, energy −1771.3326 eV, root mean square force 0.880 eV/Å.

```
 k-point     2 :       0.0000    0.0000    0.0000
  band No.  band energies     occupation
    645       4.2433      2.00000
    646       4.3103      2.00000
    647       4.4024      2.00000
    648       4.4769      2.00000
    649       4.6823      2.00000
    650       4.8206      2.00000
    651       5.5475      0.00000
    652       5.7712      0.00000
    653       5.7988      0.00000
    654       5.9933      0.00000
    655       6.1124      0.00000
    656       6.1606      0.00000
 k-point     3 :      -0.5000   -0.5000    0.0000
  band No.  band energies     occupation
    645       4.2466      2.00000
    646       4.3298      2.00000
    647       4.4077      2.00000
    648       4.4893      2.00000
    649       4.6555      2.00000
    650       4.7985      2.00000
    651       5.2942      0.00000
    652       5.8505      0.00000
    653       6.0202      0.00000
    654       6.0965      0.00000
    655       6.1974      0.00000
    656       6.2523      0.00000
```

| Pattern | Separation, forward (eV) | Reversed (eV) | Their mean (eV) | Less that at rest (meV) | Valence edge's shift (meV) | Conduction edge's shift (meV) |
| --- | --- | --- | --- | --- | --- | --- |
| 1 | 0.4733 | 0.5622 | 0.5178 | −238.7 | +99.6 | −139.1 |
| 2 | 0.6328 | 0.6934 | 0.6631 | −93.4 | +19.5 | −73.9 |
| 3 | 0.5793 | 0.6343 | 0.6068 | −149.7 | +47.2 | −102.5 |

The mean shift of the gap is −160.6 meV, with a standard error of 42.3 meV over the 3 patterns.

### The small supercell, of 60 atoms

At rest its 520 electrons fill 260 bands. VASP's settings, its cycles and its levels round the gap were:

```
ENCUT = 500
EDIFF = 1.8e-05
NBANDS = 314
ISMEAR = 0
SIGMA = 0.02
METAGGA = R2SCAN
LUSE_VDW = True
BPARAM = 11.95
CPARAM = 0.0093
ISYM = -1
```

```
       N       E                     dE             d eps       ncg     rms          rms(c)
DAV:   1    -0.733187040144E+03   -0.73319E+03   -0.95948E+01  2700   0.845E+01    0.784E+01
DAV:   2    -0.845837461340E+03   -0.11265E+03   -0.28690E+03  3225   0.151E+02    0.445E+02
DAV:   3    -0.836227830268E+03    0.96096E+01   -0.20338E+02  3735   0.464E+01    0.246E+02
DAV:   4    -0.793703507339E+03    0.42524E+02   -0.20370E+02  2910   0.866E+01    0.113E+02
DAV:   5    -0.737119006759E+03    0.56585E+02   -0.48612E+01  3360   0.383E+01    0.467E+01
DAV:   6    -0.723567183622E+03    0.13552E+02   -0.12672E+01  3300   0.327E+01    0.230E+01
DAV:   7    -0.719789969525E+03    0.37772E+01   -0.74282E+00  3375   0.174E+01    0.154E+01
DAV:   8    -0.719408179974E+03    0.38179E+00   -0.31568E+00  3780   0.707E+00    0.137E+01
DAV:   9    -0.717382964366E+03    0.20252E+01   -0.11032E+00  3255   0.693E+00    0.124E+01
DAV:  10    -0.715082578035E+03    0.23004E+01   -0.21789E+00  3540   0.132E+01    0.118E+01
DAV:  11    -0.714402041507E+03    0.68054E+00   -0.13812E+00  3345   0.934E+00    0.120E+01
DAV:  12    -0.714289986822E+03    0.11205E+00   -0.12069E+00  3675   0.514E+00    0.985E+00
DAV:  13    -0.714023803831E+03    0.26618E+00   -0.20692E-01  3510   0.690E+00    0.649E+00
DAV:  14    -0.713932333056E+03    0.91471E-01   -0.56261E-01  3300   0.811E+00    0.644E+00
DAV:  15    -0.713994076887E+03   -0.61744E-01   -0.68431E-01  3645   0.272E+00    0.530E+00
DAV:  16    -0.714005929564E+03   -0.11853E-01   -0.10783E-01  3780   0.973E-01    0.601E+00
DAV:  17    -0.713997633372E+03    0.82962E-02   -0.22987E-02  2655   0.665E-01    0.542E+00
DAV:  18    -0.713979990385E+03    0.17643E-01   -0.58684E-02  2835   0.200E+00    0.384E+00
DAV:  19    -0.713979459340E+03    0.53104E-03   -0.14464E-02  3075   0.826E-01    0.326E+00
DAV:  20    -0.713985844846E+03   -0.63855E-02   -0.55321E-02  2760   0.201E+00    0.228E+00
DAV:  21    -0.713987235868E+03   -0.13910E-02   -0.27514E-02  3210   0.430E-01    0.220E+00
DAV:  22    -0.713990797896E+03   -0.35620E-02   -0.48127E-03  2355   0.435E-01    0.214E+00
DAV:  23    -0.713990669890E+03    0.12801E-03   -0.20800E-03  2520   0.140E-01    0.216E+00
DAV:  24    -0.713992272284E+03   -0.16024E-02   -0.71628E-04  1845   0.187E-01    0.209E+00
DAV:  25    -0.713979070451E+03    0.13202E-01   -0.10001E-02  2460   0.113E+00    0.176E+00
DAV:  26    -0.713972884209E+03    0.61862E-02   -0.22069E-02  3090   0.131E+00    0.137E+00
DAV:  27    -0.713973717342E+03   -0.83313E-03   -0.12245E-02  2595   0.586E-01    0.114E+00
DAV:  28    -0.713974039749E+03   -0.32241E-03   -0.45899E-03  2610   0.278E-01    0.118E+00
DAV:  29    -0.713974146285E+03   -0.10654E-03   -0.36010E-04  1905   0.122E-01    0.117E+00
DAV:  30    -0.713974112662E+03    0.33623E-04   -0.13320E-04  1815   0.569E-02    0.119E+00
DAV:  31    -0.713974650259E+03   -0.53760E-03   -0.27408E-04  1935   0.173E-01    0.115E+00
DAV:  32    -0.713977597777E+03   -0.29475E-02   -0.43154E-03  2400   0.665E-01    0.105E+00
DAV:  33    -0.713976984899E+03    0.61288E-03   -0.33349E-03  2790   0.301E-01    0.817E-01
DAV:  34    -0.713975969701E+03    0.10152E-02   -0.66049E-04  2415   0.232E-01    0.745E-01
DAV:  35    -0.713975635191E+03    0.33451E-03   -0.64222E-04  2550   0.107E-01    0.699E-01
DAV:  36    -0.713975362083E+03    0.27311E-03   -0.14038E-04  1770   0.921E-02    0.672E-01
DAV:  37    -0.713974457885E+03    0.90420E-03   -0.15282E-04  1875   0.137E-01    0.620E-01
DAV:  38    -0.713973474127E+03    0.98376E-03   -0.62457E-04  2370   0.262E-01    0.509E-01
DAV:  39    -0.713973086463E+03    0.38766E-03   -0.82737E-04  2715   0.133E-01    0.477E-01
DAV:  40    -0.713972951339E+03    0.13512E-03   -0.19054E-04  2130   0.769E-02    0.459E-01
DAV:  41    -0.713972969061E+03   -0.17722E-04   -0.45279E-05  1545   0.640E-02
   1 F= -.71397297E+03 E0= -.71397297E+03  d E =-.183780-152
```

```
 k-point     2 :       0.0000    0.0000    0.0000
  band No.  band energies     occupation
    255       3.7585      2.00000
    256       3.8019      2.00000
    257       4.0862      2.00000
    258       4.1248      2.00000
    259       4.2534      2.00000
    260       4.6936      2.00000
    261       5.6220      0.00000
    262       6.2792      0.00000
    263       6.5187      0.00000
    264       6.7190      0.00000
    265       6.8025      0.00000
    266       6.9023      0.00000
 k-point     3 :      -0.5000   -0.5000   -0.5000
  band No.  band energies     occupation
    255       3.7503      2.00000
    256       3.8411      2.00000
    257       4.1415      2.00000
    258       4.1672      2.00000
    259       4.2318      2.00000
    260       4.6400      2.00000
    261       5.4123      0.00000
    262       6.2303      0.00000
    263       6.6905      0.00000
    264       6.6943      0.00000
    265       7.0004      0.00000
    266       7.1967      0.00000
```

In the supercell's zone the valence edge lies at Γ, and the conduction edge at (−0.5, −0.5, −0.5). The gap at rest is 5.4123 − 4.6936 = 0.7187 eV, the energy is −713.9730 eV, and the root mean square force 0.069 eV/Å.

Vibrations mix levels that are closer than a phonon's energy, which here reaches 82 meV. So each edge is followed as the mean of a group of levels, cut off at the widest spacing that starts within 82 meV of the edge and ends beyond 35 meV. That is one level for the valence edge, at 4.6936 eV, and one level for the conduction edge, at 5.4123 eV. Their separation at rest is 0.7187 eV, and its change is taken as the gap's shift.

#### Small supercell at 300 K

Pattern 1, forward: 19 cycles, energy −711.1588 eV, root mean square force 0.627 eV/Å.

```
 k-point     2 :       0.0000    0.0000    0.0000
  band No.  band energies     occupation
    255       3.7168      2.00000
    256       3.8213      2.00000
    257       3.9342      2.00000
    258       4.0824      2.00000
    259       4.2581      2.00000
    260       4.8002      0.00000
    261       5.5960      0.00000
    262       6.1367      0.00000
    263       6.4323      0.00000
    264       6.6695      0.00000
    265       6.7891      0.00000
    266       7.0900      0.00000
 k-point     3 :      -0.5000   -0.5000   -0.5000
  band No.  band energies     occupation
    255       3.7181      2.00000
    256       3.8676      2.00000
    257       3.9467      2.00000
    258       4.1229      2.00000
    259       4.2592      2.00000
    260       4.7173      0.01244
    261       5.3500      0.00000
    262       6.0650      0.00000
    263       6.7168      0.00000
    264       6.9536      0.00000
    265       7.0465      0.00000
    266       7.1645      0.00000
```

Pattern 1, reversed: 15 cycles, energy −710.5345 eV, root mean square force 0.743 eV/Å.

```
 k-point     2 :       0.0000    0.0000    0.0000
  band No.  band energies     occupation
    255       3.6891      2.00000
    256       3.9562      2.00000
    257       4.0982      2.00000
    258       4.2116      2.00000
    259       4.4606      2.00000
    260       4.6798      2.00000
    261       5.4933      0.00000
    262       6.4032      0.00000
    263       6.4676      0.00000
    264       6.5578      0.00000
    265       6.6394      0.00000
    266       6.8202      0.00000
 k-point     3 :      -0.5000   -0.5000   -0.5000
  band No.  band energies     occupation
    255       3.6733      2.00000
    256       3.9546      2.00000
    257       4.0833      2.00000
    258       4.3052      2.00000
    259       4.4101      2.00000
    260       4.6690      2.00000
    261       5.3658      0.00000
    262       6.3134      0.00000
    263       6.4584      0.00000
    264       6.5982      0.00000
    265       6.8493      0.00000
    266       7.0111      0.00000
```

Pattern 2, forward: 13 cycles, energy −710.9870 eV, root mean square force 0.652 eV/Å.

```
 k-point     2 :       0.0000    0.0000    0.0000
  band No.  band energies     occupation
    255       3.8263      2.00000
    256       3.9386      2.00000
    257       4.0338      2.00000
    258       4.3322      2.00000
    259       4.3964      2.00000
    260       4.7404      2.00000
    261       5.5814      0.00000
    262       6.4260      0.00000
    263       6.4848      0.00000
    264       6.6597      0.00000
    265       6.7223      0.00000
    266       6.8340      0.00000
 k-point     3 :      -0.5000   -0.5000   -0.5000
  band No.  band energies     occupation
    255       3.8010      2.00000
    256       3.9434      2.00000
    257       4.0526      2.00000
    258       4.3663      2.00000
    259       4.3880      2.00000
    260       4.7115      2.00000
    261       5.4091      0.00000
    262       6.4673      0.00000
    263       6.5314      0.00000
    264       6.6242      0.00000
    265       6.7947      0.00000
    266       7.2141      0.00000
```

Pattern 2, reversed: 14 cycles, energy −711.0821 eV, root mean square force 0.648 eV/Å.

```
 k-point     2 :       0.0000    0.0000    0.0000
  band No.  band energies     occupation
    255       3.6521      2.00000
    256       3.8054      2.00000
    257       3.9222      2.00000
    258       4.1117      2.00000
    259       4.1561      2.00000
    260       4.7518      0.08681
    261       5.5439      0.00000
    262       5.9914      0.00000
    263       6.3501      0.00000
    264       6.6432      0.00000
    265       6.8064      0.00000
    266       6.9981      0.00000
 k-point     3 :      -0.5000   -0.5000   -0.5000
  band No.  band energies     occupation
    255       3.6573      2.00000
    256       3.8518      2.00000
    257       3.9329      2.00000
    258       4.1039      2.00000
    259       4.2064      2.00000
    260       4.6907      1.99084
    261       5.3225      0.00000
    262       5.9699      0.00000
    263       6.6011      0.00000
    264       6.7881      0.00000
    265       6.9959      0.00000
    266       7.0745      0.00000
```

| Pattern | Separation, forward (eV) | Reversed (eV) | Their mean (eV) | Less that at rest (meV) | Valence edge's shift (meV) | Conduction edge's shift (meV) |
| --- | --- | --- | --- | --- | --- | --- |
| 1 | 0.5498 | 0.6860 | 0.6179 | −100.8 | +46.4 | −54.4 |
| 2 | 0.6687 | 0.5707 | 0.6197 | −99.0 | +52.5 | −46.5 |

The mean shift of the gap is −99.9 meV, with a standard error of 0.9 meV over the 2 patterns.

### Wider groups of levels

Displacements also make the edge's levels repel those a little further out. That narrows the gap in the real crystal too, but a supercell holds only a few of those levels, and one that happens to lie close can push far too hard. In a flat band the outermost level is also just that of the site which the displacements favour most. The mean of a wider group, cut off at the widest spacing between 0.15 and 0.35 eV from the edge, has none of these effects among its own levels, real or not, though it keeps those with deeper ones, and may take in other bands that move differently. Its difference from the edge's own shift is counted as an error. In the main supercell the wide groups have 3 and 1 of the valence and conduction levels, whose means lie 0.7565 eV apart at rest. In the small supercell the wide groups have 1 and 1 of the valence and conduction levels, whose means lie 0.7187 eV apart at rest.

| Supercell | T (K) | Pattern | Separation, forward (eV) | Reversed (eV) | Their mean less that at rest (meV) |
| --- | --- | --- | --- | --- | --- |
| Main | 0 | 1 | 0.6794 | 0.7144 | −59.6 |
| Main | 0 | 2 | 0.7330 | 0.7216 | −29.2 |
| Main | 0 | 3 | 0.7026 | 0.7284 | −41.0 |
| Main | 300 | 1 | 0.5809 | 0.6496 | −141.2 |
| Main | 300 | 2 | 0.6890 | 0.7162 | −53.9 |
| Main | 300 | 3 | 0.6461 | 0.6937 | −86.6 |
| Main | 600 | 1 | 0.4733 | 0.5622 | −238.7 |
| Main | 600 | 2 | 0.6328 | 0.6934 | −93.4 |
| Main | 600 | 3 | 0.5793 | 0.6343 | −149.7 |
| Small | 300 | 1 | 0.5498 | 0.6860 | −100.8 |
| Small | 300 | 2 | 0.6687 | 0.5707 | −99.0 |

### The amplitudes against DFT's forces

The displaced supercells also test the amplitudes. DFT's forces F do the work W = −F·u against the displacements u, which for harmonic motion is twice the energy E above rest. So 2E − W/2 is the quadratic part of DFT's energy, which should equal the potential's harmonic energy, and W/2 − E is the quartic part.

| T (K) | Pattern | Potential's harmonic energy (eV) | E, mean of the pair (eV) | W, mean of the pair (eV) | Quadratic part (eV) | Quartic part (eV) |
| --- | --- | --- | --- | --- | --- | --- |
| 0 | 1 | 4.132 | 4.233 | 8.583 | 4.174 | 0.059 |
| 0 | 2 | 4.132 | 4.195 | 8.483 | 4.149 | 0.046 |
| 0 | 3 | 4.132 | 4.207 | 8.470 | 4.180 | 0.027 |
| 300 | 1 | 7.018 | 7.422 | 15.279 | 7.205 | 0.217 |
| 300 | 2 | 7.018 | 7.457 | 15.450 | 7.189 | 0.268 |
| 300 | 3 | 7.018 | 7.493 | 15.430 | 7.272 | 0.222 |
| 600 | 1 | 12.215 | 13.331 | 28.299 | 12.512 | 0.819 |
| 600 | 2 | 12.215 | 13.509 | 28.938 | 12.550 | 0.960 |
| 600 | 3 | 12.215 | 13.543 | 28.769 | 12.700 | 0.842 |

The mean work over twice the potential's mean harmonic energy is r = 1.030 at 0 K, r = 1.096 at 300 K and r = 1.173 at 600 K. A ratio above 1, from either part, means that DFT's own amplitudes would be smaller. Their squares, and with them the shift, go as 1/√r at 0 K and nearer to 1/r when warm.

### Polar waves longer than the supercell

A periodic supercell holds no wave longer than itself, and so misses the long-range field of those longitudinal optical phonons, which binds a free electron and a free hole. That part is added by Fröhlich's model, to lowest order, over a sphere of wave vectors with the volume of the supercell's zone. Its radius is q = (6π²/2114)^(1/3) = 0.3037 Å⁻¹. A phonon of energy ħω and strength s moves an edge of mass m into the gap by s (e²k/π) [(n + 1) arctan(q/k) + (n/2) ln|(q − k)/(q + k)|], where k = √(2mω/ħ), n is its Bose occupation and e² = 14.400 eV Å. The second term, for absorption, works against the first, so this part need not grow on warming. Its singularity at q = k is rounded off over a tenth of k.

The phonons and strengths are the poles of the inverse of the direction-averaged permittivity, from this structure's Born charges, modes at Γ and electronic permittivity, ε∞ = 6.389. Those three are taken from the calculation of the permittivity and Born charges, by perturbation theory and finite displacements. The strengths add up to 0.0829, which is 1/ε∞ less the inverse of the static permittivity. The bands' curvatures are second differences of VASP's r²SCAN levels in the relaxed structure, at each edge and 0.05 Å⁻¹ to either side of it:

| Inverse mass (1/mₑ) | Along x | Along y | Along z |
| --- | --- | --- | --- |
| Holes | 1.102 | 0.231 | 0.588 |
| Electrons | 1.638 | 0.903 | 1.302 |

The masses are the inverses of these. The formula is averaged over 400 directions d, along each of which the inverse mass is the sum of d²/m over x, y and z.

| Phonon (meV) | Strength s | Hole at 0 K (meV) | Electron at 0 K (meV) | Hole at 300 K (meV) | Electron at 300 K (meV) | Hole at 600 K (meV) | Electron at 600 K (meV) |
| --- | --- | --- | --- | --- | --- | --- | --- |
| 4.78 | 0.0018 | 0.6 | 0.4 | 3.0 | 2.2 | 5.6 | 4.1 |
| 6.84 | 0.0013 | 0.5 | 0.3 | 1.7 | 1.3 | 3.2 | 2.4 |
| 8.51 | 0.0007 | 0.3 | 0.2 | 0.9 | 0.7 | 1.6 | 1.2 |
| 10.00 | 0.0009 | 0.4 | 0.3 | 1.0 | 0.8 | 1.8 | 1.4 |
| 10.48 | 0.0007 | 0.3 | 0.2 | 0.8 | 0.6 | 1.4 | 1.1 |
| 11.32 | 0.0005 | 0.2 | 0.2 | 0.6 | 0.4 | 1.0 | 0.8 |
| 12.04 | 0.0001 | 0.1 | 0.0 | 0.2 | 0.1 | 0.3 | 0.2 |
| 12.15 | 0.0002 | 0.1 | 0.1 | 0.2 | 0.1 | 0.3 | 0.2 |
| 12.65 | 0.0007 | 0.3 | 0.2 | 0.8 | 0.6 | 1.3 | 1.0 |
| 12.92 | 0.0004 | 0.2 | 0.1 | 0.4 | 0.3 | 0.7 | 0.5 |
| 13.53 | 0.0002 | 0.1 | 0.1 | 0.2 | 0.1 | 0.3 | 0.2 |
| 16.36 | 0.0003 | 0.1 | 0.1 | 0.3 | 0.2 | 0.4 | 0.3 |
| 16.77 | 0.0001 | 0.1 | 0.1 | 0.1 | 0.1 | 0.2 | 0.2 |
| 17.63 | 0.0001 | 0.1 | 0.0 | 0.1 | 0.1 | 0.2 | 0.1 |
| 17.84 | 0.0006 | 0.3 | 0.2 | 0.6 | 0.5 | 1.0 | 0.8 |
| 18.36 | 0.0004 | 0.2 | 0.2 | 0.4 | 0.3 | 0.6 | 0.5 |
| 19.16 | 0.0021 | 1.2 | 0.8 | 1.9 | 1.5 | 3.0 | 2.4 |
| 19.69 | 0.0002 | 0.1 | 0.1 | 0.2 | 0.1 | 0.3 | 0.2 |
| 20.57 | 0.0008 | 0.5 | 0.3 | 0.7 | 0.6 | 1.2 | 0.9 |
| 21.38 | 0.0002 | 0.1 | 0.1 | 0.2 | 0.1 | 0.3 | 0.2 |
| 22.67 | 0.0004 | 0.2 | 0.1 | 0.3 | 0.2 | 0.5 | 0.4 |
| 23.25 | 0.0011 | 0.7 | 0.5 | 1.0 | 0.8 | 1.5 | 1.2 |
| 23.66 | 0.0015 | 0.9 | 0.6 | 1.3 | 1.0 | 1.9 | 1.5 |
| 23.83 | 0.0010 | 0.6 | 0.4 | 0.9 | 0.7 | 1.3 | 1.1 |
| 24.89 | 0.0005 | 0.3 | 0.2 | 0.4 | 0.3 | 0.6 | 0.5 |
| 25.54 | 0.0002 | 0.1 | 0.1 | 0.1 | 0.1 | 0.2 | 0.2 |
| 25.63 | 0.0005 | 0.3 | 0.2 | 0.4 | 0.3 | 0.6 | 0.5 |
| 26.15 | 0.0003 | 0.2 | 0.1 | 0.3 | 0.2 | 0.4 | 0.3 |
| 27.45 | 0.0001 | 0.1 | 0.1 | 0.1 | 0.1 | 0.1 | 0.1 |
| 27.88 | 0.0001 | 0.1 | 0.1 | 0.1 | 0.1 | 0.2 | 0.1 |
| 28.51 | 0.0027 | 1.7 | 1.3 | 2.3 | 1.8 | 3.3 | 2.7 |
| 29.41 | 0.0012 | 0.8 | 0.6 | 1.0 | 0.8 | 1.5 | 1.2 |
| 30.48 | 0.0006 | 0.4 | 0.3 | 0.5 | 0.4 | 0.7 | 0.6 |
| 30.82 | 0.0011 | 0.7 | 0.6 | 0.9 | 0.7 | 1.3 | 1.1 |
| 31.39 | 0.0005 | 0.4 | 0.3 | 0.4 | 0.3 | 0.6 | 0.5 |
| 32.24 | 0.0007 | 0.5 | 0.3 | 0.6 | 0.5 | 0.8 | 0.7 |
| 33.36 | 0.0002 | 0.1 | 0.1 | 0.2 | 0.1 | 0.2 | 0.2 |
| 34.16 | 0.0009 | 0.6 | 0.4 | 0.7 | 0.6 | 1.0 | 0.8 |
| 35.22 | 0.0017 | 1.2 | 0.9 | 1.4 | 1.1 | 1.9 | 1.6 |
| 36.23 | 0.0006 | 0.4 | 0.3 | 0.5 | 0.4 | 0.7 | 0.5 |
| 37.31 | 0.0001 | 0.1 | 0.1 | 0.1 | 0.1 | 0.1 | 0.1 |
| 38.33 | 0.0005 | 0.3 | 0.3 | 0.4 | 0.3 | 0.5 | 0.4 |
| 39.25 | 0.0025 | 1.7 | 1.3 | 2.0 | 1.6 | 2.6 | 2.2 |
| 40.60 | 0.0006 | 0.4 | 0.3 | 0.5 | 0.4 | 0.6 | 0.5 |
| 41.73 | 0.0009 | 0.7 | 0.5 | 0.8 | 0.6 | 1.0 | 0.8 |
| 43.21 | 0.0024 | 1.8 | 1.3 | 2.0 | 1.6 | 2.5 | 2.1 |
| 44.87 | 0.0041 | 3.0 | 2.3 | 3.4 | 2.7 | 4.2 | 3.5 |
| 46.76 | 0.0002 | 0.1 | 0.1 | 0.2 | 0.1 | 0.2 | 0.2 |
| 50.63 | 0.0004 | 0.3 | 0.3 | 0.4 | 0.3 | 0.4 | 0.4 |
| 52.26 | 0.0002 | 0.1 | 0.1 | 0.2 | 0.1 | 0.2 | 0.2 |
| 52.87 | 0.0006 | 0.4 | 0.3 | 0.5 | 0.4 | 0.5 | 0.5 |
| 54.18 | 0.0002 | 0.2 | 0.1 | 0.2 | 0.1 | 0.2 | 0.2 |
| 55.01 | 0.0007 | 0.5 | 0.4 | 0.6 | 0.4 | 0.6 | 0.6 |
| 55.70 | 0.0002 | 0.1 | 0.1 | 0.1 | 0.1 | 0.1 | 0.1 |
| 56.27 | 0.0001 | 0.1 | 0.1 | 0.1 | 0.1 | 0.1 | 0.1 |
| 57.15 | 0.0002 | 0.2 | 0.1 | 0.2 | 0.2 | 0.2 | 0.2 |
| 57.91 | 0.0005 | 0.4 | 0.3 | 0.4 | 0.3 | 0.5 | 0.4 |
| 58.37 | 0.0001 | 0.1 | 0.1 | 0.1 | 0.1 | 0.1 | 0.1 |
| 58.92 | 0.0011 | 0.9 | 0.7 | 0.9 | 0.7 | 1.1 | 0.9 |
| 59.72 | 0.0023 | 1.8 | 1.4 | 1.9 | 1.5 | 2.1 | 1.8 |
| 62.98 | 0.0001 | 0.1 | 0.1 | 0.1 | 0.1 | 0.1 | 0.1 |
| 63.96 | 0.0017 | 1.4 | 1.1 | 1.5 | 1.2 | 1.6 | 1.4 |
| 66.36 | 0.0013 | 1.1 | 0.8 | 1.1 | 0.9 | 1.2 | 1.1 |
| 66.78 | 0.0002 | 0.1 | 0.1 | 0.1 | 0.1 | 0.2 | 0.1 |
| 68.00 | 0.0039 | 3.2 | 2.5 | 3.3 | 2.7 | 3.6 | 3.1 |
| 69.45 | 0.0004 | 0.3 | 0.3 | 0.3 | 0.3 | 0.4 | 0.3 |
| 70.73 | 0.0005 | 0.4 | 0.3 | 0.4 | 0.3 | 0.4 | 0.4 |
| 73.01 | 0.0154 | 13.1 | 10.3 | 13.3 | 10.7 | 14.2 | 12.4 |
| 74.38 | 0.0045 | 3.9 | 3.0 | 3.9 | 3.2 | 4.2 | 3.6 |
| 75.10 | 0.0029 | 2.5 | 2.0 | 2.5 | 2.0 | 2.7 | 2.3 |
| 76.60 | 0.0005 | 0.5 | 0.4 | 0.5 | 0.4 | 0.5 | 0.4 |
| 77.22 | 0.0032 | 2.7 | 2.1 | 2.8 | 2.2 | 2.9 | 2.5 |
| 78.13 | 0.0002 | 0.2 | 0.1 | 0.2 | 0.1 | 0.2 | 0.1 |
| 80.05 | 0.0007 | 0.6 | 0.5 | 0.6 | 0.5 | 0.7 | 0.6 |
| 81.47 | 0.0007 | 0.6 | 0.5 | 0.6 | 0.5 | 0.7 | 0.6 |
| Sum | 0.0829 | 60.0 | 46.1 | 73.7 | 58.2 | 95.2 | 79.2 |

Both edges move into the gap, so its shift is minus their sum. A band isn't parabolic over the whole sphere, so the sum is repeated with every mass halved and doubled, and the larger change is its error bar.

| T (K) | Shift of the gap (meV) | With the masses halved | Doubled | Error bar |
| --- | --- | --- | --- | --- |
| 0 | −106.1 | −82.3 | −132.0 | 25.9 |
| 300 | −131.9 | −104.2 | −158.2 | 27.7 |
| 600 | −174.4 | −142.3 | −195.3 | 32.1 |

Fröhlich's coupling constant, the sum of s e²k/2ħω averaged over directions, is 2.11 for holes and 1.43 for electrons with these masses. The carriers' calculation uses its own bands' thermally averaged masses and one effective phonon, so its constants differ.

### Thermal expansion

The supercells keep the static lattice. In the calculation of compression and biaxial strain, VASP's relaxations under pressure changed this polymorph's gap by dE/d ln V = −1.60 eV. The calculation of thermal expansion and heat capacity works to first order in the phonons' Grüneisen tensors, in the structure search's learned potential, which isn't PET-MAD. It gave the volume's expansion coefficient, in 10⁻⁶/K, as 18.1 at 100 K, 28.7 at 200 K, 33.9 at 300 K, 36.4 at 400 K and 38.6 at 600 K. That is joined by straight lines from zero at 0 K and integrated. This leaves out the expansion by zero-point motion, and takes the cell to swell in the shape in which it shrinks under pressure.

| T (K) | ΔV/V | Shift of the gap (meV) |
| --- | --- | --- |
| 300 | 0.00637 | −1.60 eV × 0.00637 = −10.2 |
| 600 | 0.01739 | −1.60 eV × 0.01739 = −27.8 |

### Error bars and the sum

The sampling error is the standard error over the patterns. The error from the choice of levels is the difference from the wide groups' mean shifts, of −43.2 meV at 0 K, −93.9 meV at 300 K and −160.6 meV at 600 K. The error from the size is the difference between the two supercells' wide groups at 300 K, |−93.9 − (−99.9)| = 6.0 meV, or that difference's standard error of 25.5 meV if it is more. It includes the smaller supercell's sampling noise and its coarser sum over the electrons' wave vectors, and tests no direction in which the two are equally long. At another temperature it is multiplied by the ratio of the wide groups' shifts, capped at 2. The error from the amplitudes is the shift times |1/√r − 1| at 0 K, and times |1/r − 1| above.

| T (K) | Sampling (meV) | Choice of levels (meV) | Supercell's size, by the wider groups (meV) | Amplitudes (meV) | In quadrature (meV) | DFT's restoring work over the harmonic one |
| --- | --- | --- | --- | --- | --- | --- |
| 0 | 8.8 | 0.0 | 11.7 | 0.6 | 14.7 | 1.03 |
| 300 | 25.5 | 0.0 | 25.5 | 8.2 | 37.0 | 1.10 |
| 600 | 42.3 | 0.0 | 43.6 | 23.7 | 65.2 | 1.17 |

The parts add up as follows, and their bars in quadrature.

| T (K) | In the supercell (meV) | By longer polar waves (meV) | By expansion (meV) | In all (meV) |
| --- | --- | --- | --- | --- |
| 0 | −43 ± 15 | −106 ± 26 | 0 | −149 ± 30 |
| 300 | −94 ± 37 | −132 ± 28 | −10 | −236 ± 46 |
| 600 | −161 ± 65 | −174 ± 32 | −28 | −363 ± 73 |

Between 300 and 600 K the slope is (−363 − (−236))/300 = −0.423 meV/K. The patterns' own slopes in the supercell are −0.325, −0.132 and −0.210 meV/K, with a standard error of 0.056. The errors from the levels, the size and the amplitudes change between those temperatures by 0.000, 0.060 and 0.052 meV/K, and all four in quadrature give ±0.097 meV/K.

If one phonon of energy E did it all, the supercell's shift would be A coth(E/2kT). A least-squares fit to the three temperatures gives A = −44.9 meV and E = 29.2 meV, and misses by at most 6.0 meV. Fitted one at a time, the patterns give 27.1, 33.9 and 29.6 meV, a standard error of 2.0. Fitted in the same way, the wider groups of levels give 29.2. The supercell's mean phonon has 37.0 meV.

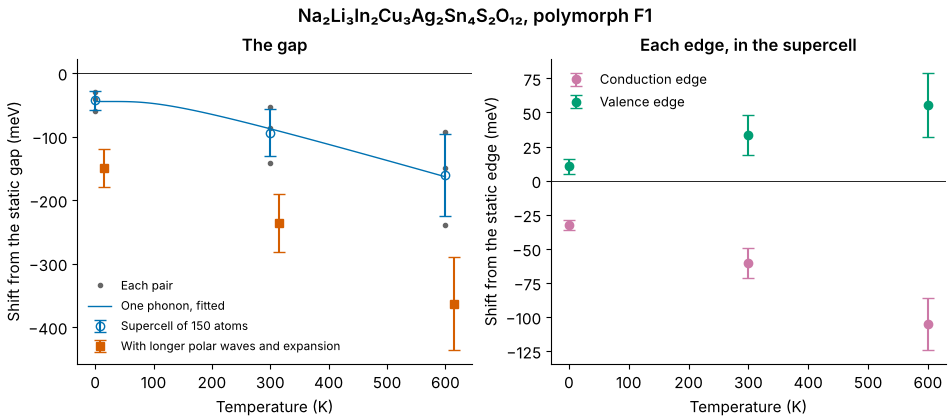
The gap's shift from its value with the atoms at rest, with its error bars (left), and each edge's shift in the main supercell, with its standard error (right). Points of one temperature are set a little apart.

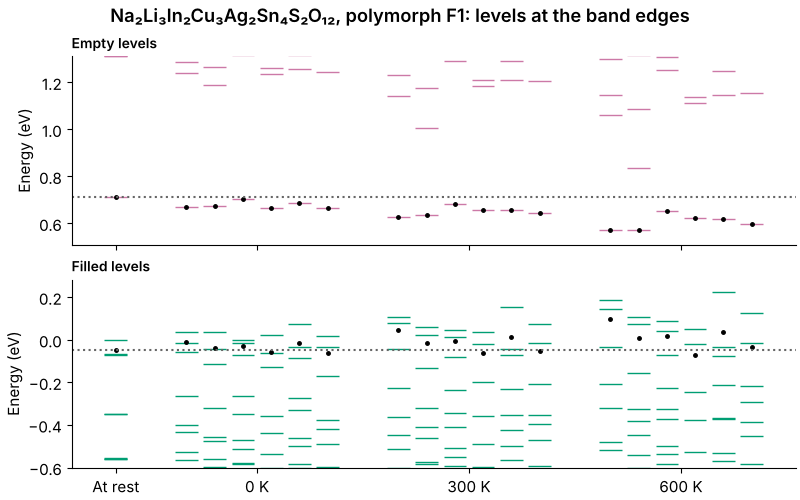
The levels at each band edge's wave vector in the main supercell, at rest and in each displaced arrangement that is used, measured from the highest filled level at rest. Black dots are the means that stand for the edges, and the dotted lines are those at rest.

### Limits

No bar covers the functional's error in the coupling, or the error of the expansion's part. Self-trapping and spin–orbit coupling are left out. Each edge is followed at one wave vector, and another may pass it.

The phonons are those of the potential's own structure, whose atoms lie up to 0.17 Å from DFT's.

The longer polar waves' part is for a free electron and a free hole, and would be smaller for a bound pair. Its bar is from halving and doubling the masses.

The expansion by zero-point motion is left out.

### Wall time and hardware

Phonons by finite displacements in PET-MAD, supercells of 150 and 60 atoms: 108 s of wall time on 16 virtual x86-64 CPUs (AMD EPYC), loading included

## Molecular dynamics of Na2Li3In2Cu3Ag2Sn4S2O12, polymorph F1

Classical molecular dynamics in a learned interatomic potential, by velocity Verlet with stochastic rescaling of the velocities and of the cell, which sample the constant-temperature, constant-pressure ensemble. It asks whether the structure survives heat, where it melts, and how its atoms move. The nuclei are classical, which overstates the heat capacity and the expansion of light or stiffly bound atoms near room temperature, and understates their motion. The potential has no explicit electrons. The runs last tens of picoseconds in small boxes, so surviving them shows that nothing happens quickly, and says nothing of slow decomposition.

Polymorph F1 has several orderings. Only F1-1 was run, and it stands for orderings that have 100% of the weight at 300 K. No run is long enough for the orderings to come to equilibrium, so each keeps the one that it began with unless atoms are seen to move.

### The box

Relaxed again in the learned potential, the cell has 30 atoms, with a = 5.352, b = 8.995 and c = 9.339 Å, α = 110.5°, β = 90.2° and γ = 91.6°. Its volume is 14.026 Å³ per atom, 0.5% less than in r²SCAN+rVV10. This is the smallest cell with its shortest edges, and all directions below refer to it.

| Atom | Element | x | y | z |
| --- | --- | --- | --- | --- |
| 1 | Li | 0.8492 | 0.0772 | 0.5350 |
| 2 | Li | 0.8471 | 0.3992 | 0.6730 |
| 3 | Li | 0.3209 | 0.0601 | 0.0448 |
| 4 | O | 0.0034 | 0.0818 | 0.7237 |
| 5 | O | 0.4788 | 0.0709 | 0.5370 |
| 6 | O | 0.5028 | 0.0738 | 0.8693 |
| 7 | O | 0.1655 | 0.3493 | 0.9479 |
| 8 | O | 0.2062 | 0.3429 | 0.6338 |
| 9 | O | 0.6522 | 0.3386 | 0.8142 |
| 10 | O | 0.5183 | 0.1013 | 0.2255 |
| 11 | O | 0.9773 | 0.1072 | 0.0595 |
| 12 | O | 0.0085 | 0.0976 | 0.3627 |
| 13 | O | 0.1742 | 0.3725 | 0.3231 |
| 14 | O | 0.7021 | 0.3686 | 0.1379 |
| 15 | O | 0.6654 | 0.3650 | 0.4684 |
| 16 | Na | 0.3568 | 0.5607 | 0.8613 |
| 17 | Na | 0.8194 | 0.8874 | 0.1246 |
| 18 | S | 0.2903 | 0.7265 | 0.1885 |
| 19 | S | 0.8341 | 0.6994 | 0.8106 |
| 20 | Cu | 0.6951 | 0.6055 | 0.5523 |
| 21 | Cu | 0.5217 | 0.8414 | 0.7573 |
| 22 | Cu | 0.0213 | 0.8526 | 0.6833 |
| 23 | Ag | 0.2069 | 0.5894 | 0.5623 |
| 24 | Ag | 0.9339 | 0.7254 | 0.3686 |
| 25 | In | 0.4638 | 0.8148 | 0.4677 |
| 26 | In | 0.3430 | 0.4490 | 0.1594 |
| 27 | Sn | 0.3379 | 0.2017 | 0.7506 |
| 28 | Sn | 0.8320 | 0.2158 | 0.9252 |
| 29 | Sn | 0.8369 | 0.2407 | 0.2671 |
| 30 | Sn | 0.3415 | 0.2148 | 0.4216 |

It was repeated 3×2×2 times, which gives 360 atoms and a box 16.0 Å wide at its narrowest. The time step was 2 fs, set by the lightest atom.

### Heating until it flows

Three independent runs began at 100 K and were heated at 20 K/ps at zero pressure, with the cell free to change size and shape. The first run's table has every element. Each row is a mean over 2 ps. An element's order is the projection of its 20 strongest Bragg amplitudes on those of the crystal at rest, Re Σ F(hkl) F₀(hkl)* / Σ |F₀(hkl)|². Vibration lowers it gently, and melting takes it to 0. Its move is the mean squared shift, in Å², of its atoms' mean positions since two rows before. The order counts as lost from where its mean over the atoms stays under 0.25, which sliding layers or turning groups can bring about too. The box flows from where every element's move stays over 1.5 Å².

| T (K) | Enthalpy (meV/atom) | V (Å³/atom) | Li order | O order | Na order | S order | Cu order | Ag order | In order | Sn order | Mean order | Li move | O move | Na move | S move | Cu move | Ag move | In move | Sn move |
| --- | --- | --- | --- | --- | --- | --- | --- | --- | --- | --- | --- | --- | --- | --- | --- | --- | --- | --- | --- |
| 120 | 0.0 | 14.085 | 0.99 | 0.99 | 0.99 | 0.99 | 0.98 | 0.99 | 0.99 | 1.00 | 0.99 | 0.00 | 0.00 | 0.00 | 0.00 | 0.00 | 0.00 | 0.00 | 0.00 |
| 160 | 10.8 | 14.126 | 0.98 | 0.99 | 0.98 | 0.99 | 0.98 | 0.99 | 0.99 | 0.99 | 0.99 | 0.00 | 0.00 | 0.00 | 0.00 | 0.00 | 0.00 | 0.00 | 0.00 |
| 200 | 20.6 | 14.148 | 0.98 | 0.98 | 0.98 | 0.99 | 0.97 | 0.99 | 0.99 | 0.99 | 0.98 | 0.00 | 0.00 | 0.00 | 0.00 | 0.00 | 0.00 | 0.00 | 0.00 |
| 240 | 33.4 | 14.141 | 0.97 | 0.98 | 0.97 | 0.99 | 0.97 | 0.98 | 0.99 | 0.99 | 0.98 | 0.00 | 0.00 | 0.00 | 0.00 | 0.00 | 0.00 | 0.00 | 0.00 |
| 280 | 41.6 | 14.169 | 0.97 | 0.98 | 0.97 | 0.98 | 0.96 | 0.98 | 0.99 | 0.99 | 0.98 | 0.00 | 0.00 | 0.00 | 0.00 | 0.00 | 0.00 | 0.00 | 0.00 |
| 320 | 52.1 | 14.175 | 0.96 | 0.97 | 0.96 | 0.98 | 0.95 | 0.97 | 0.98 | 0.98 | 0.97 | 0.00 | 0.00 | 0.00 | 0.00 | 0.00 | 0.00 | 0.00 | 0.00 |
| 360 | 62.2 | 14.208 | 0.96 | 0.97 | 0.95 | 0.98 | 0.94 | 0.96 | 0.98 | 0.99 | 0.97 | 0.00 | 0.00 | 0.00 | 0.00 | 0.00 | 0.00 | 0.00 | 0.00 |
| 400 | 74.0 | 14.217 | 0.95 | 0.96 | 0.95 | 0.98 | 0.94 | 0.96 | 0.98 | 0.98 | 0.96 | 0.00 | 0.00 | 0.00 | 0.00 | 0.00 | 0.00 | 0.00 | 0.00 |
| 440 | 84.7 | 14.296 | 0.95 | 0.96 | 0.95 | 0.97 | 0.94 | 0.96 | 0.98 | 0.98 | 0.96 | 0.00 | 0.00 | 0.00 | 0.00 | 0.00 | 0.00 | 0.00 | 0.00 |
| 480 | 97.9 | 14.319 | 0.94 | 0.96 | 0.94 | 0.97 | 0.92 | 0.95 | 0.98 | 0.98 | 0.96 | 0.00 | 0.00 | 0.00 | 0.00 | 0.01 | 0.00 | 0.00 | 0.00 |
| 520 | 111.9 | 14.334 | 0.93 | 0.96 | 0.92 | 0.96 | 0.91 | 0.95 | 0.97 | 0.98 | 0.95 | 0.00 | 0.00 | 0.00 | 0.00 | 0.01 | 0.01 | 0.00 | 0.00 |
| 560 | 118.1 | 14.377 | 0.92 | 0.94 | 0.92 | 0.96 | 0.90 | 0.94 | 0.96 | 0.97 | 0.94 | 0.00 | 0.00 | 0.01 | 0.00 | 0.01 | 0.00 | 0.00 | 0.00 |
| 600 | 130.7 | 14.447 | 0.93 | 0.95 | 0.92 | 0.95 | 0.89 | 0.92 | 0.97 | 0.97 | 0.94 | 0.00 | 0.00 | 0.00 | 0.00 | 0.01 | 0.01 | 0.00 | 0.00 |
| 640 | 138.7 | 14.453 | 0.92 | 0.94 | 0.92 | 0.96 | 0.91 | 0.93 | 0.97 | 0.97 | 0.94 | 0.01 | 0.00 | 0.01 | 0.00 | 0.01 | 0.01 | 0.00 | 0.00 |
| 680 | 153.7 | 14.489 | 0.91 | 0.94 | 0.90 | 0.95 | 0.90 | 0.92 | 0.97 | 0.97 | 0.94 | 0.00 | 0.00 | 0.02 | 0.00 | 0.01 | 0.01 | 0.00 | 0.00 |
| 720 | 160.2 | 14.465 | 0.90 | 0.94 | 0.89 | 0.95 | 0.87 | 0.91 | 0.96 | 0.97 | 0.93 | 0.01 | 0.00 | 0.04 | 0.01 | 0.02 | 0.02 | 0.00 | 0.00 |
| 760 | 172.6 | 14.515 | 0.90 | 0.92 | 0.90 | 0.95 | 0.86 | 0.90 | 0.96 | 0.96 | 0.92 | 0.01 | 0.00 | 0.01 | 0.01 | 0.02 | 0.02 | 0.00 | 0.00 |
| 800 | 181.4 | 14.507 | 0.90 | 0.93 | 0.90 | 0.94 | 0.87 | 0.92 | 0.96 | 0.97 | 0.93 | 0.01 | 0.00 | 0.04 | 0.00 | 0.02 | 0.01 | 0.00 | 0.00 |
| 840 | 197.9 | 14.546 | 0.85 | 0.92 | 0.89 | 0.95 | 0.88 | 0.90 | 0.95 | 0.96 | 0.92 | 0.01 | 0.00 | 0.01 | 0.01 | 0.02 | 0.02 | 0.01 | 0.00 |
| 880 | 204.0 | 14.580 | 0.87 | 0.92 | 0.89 | 0.95 | 0.85 | 0.92 | 0.96 | 0.96 | 0.92 | 0.01 | 0.00 | 0.01 | 0.00 | 0.02 | 0.01 | 0.00 | 0.00 |
| 920 | 217.4 | 14.698 | 0.84 | 0.91 | 0.87 | 0.92 | 0.83 | 0.87 | 0.94 | 0.96 | 0.90 | 0.02 | 0.00 | 0.02 | 0.01 | 0.03 | 0.04 | 0.01 | 0.00 |
| 960 | 228.3 | 14.708 | 0.83 | 0.89 | 0.87 | 0.93 | 0.83 | 0.87 | 0.94 | 0.94 | 0.89 | 0.02 | 0.00 | 0.04 | 0.01 | 0.03 | 0.02 | 0.01 | 0.00 |
| 1000 | 242.5 | 14.732 | 0.79 | 0.90 | 0.82 | 0.92 | 0.82 | 0.86 | 0.93 | 0.94 | 0.88 | 0.08 | 0.00 | 0.31 | 0.01 | 0.05 | 0.08 | 0.01 | 0.00 |
| 1040 | 259.0 | 14.760 | 0.83 | 0.90 | 0.82 | 0.91 | 0.80 | 0.85 | 0.93 | 0.95 | 0.88 | 0.02 | 0.00 | 0.04 | 0.01 | 0.03 | 0.04 | 0.01 | 0.00 |
| 1080 | 265.8 | 14.790 | 0.78 | 0.89 | 0.78 | 0.91 | 0.78 | 0.83 | 0.94 | 0.95 | 0.87 | 0.12 | 0.01 | 0.68 | 0.02 | 0.06 | 0.16 | 0.01 | 0.00 |
| 1120 | 279.5 | 14.691 | 0.75 | 0.89 | 0.73 | 0.91 | 0.79 | 0.83 | 0.93 | 0.95 | 0.86 | 0.07 | 0.00 | 0.55 | 0.01 | 0.05 | 0.18 | 0.01 | 0.00 |
| 1160 | 297.0 | 14.894 | 0.68 | 0.87 | 0.63 | 0.88 | 0.73 | 0.79 | 0.91 | 0.94 | 0.83 | 0.44 | 0.01 | 1.55 | 0.05 | 0.10 | 0.17 | 0.03 | 0.01 |
| 1200 | 315.9 | 15.053 | 0.63 | 0.87 | 0.65 | 0.87 | 0.73 | 0.80 | 0.90 | 0.93 | 0.82 | 1.56 | 0.01 | 1.06 | 0.04 | 0.17 | 0.21 | 0.02 | 0.01 |
| 1240 | 320.3 | 14.903 | 0.67 | 0.86 | 0.66 | 0.87 | 0.71 | 0.78 | 0.89 | 0.93 | 0.82 | 0.43 | 0.01 | 0.55 | 0.04 | 0.19 | 0.23 | 0.04 | 0.01 |
| 1280 | 329.7 | 15.016 | 0.71 | 0.86 | 0.62 | 0.87 | 0.72 | 0.79 | 0.90 | 0.93 | 0.82 | 0.49 | 0.01 | 1.31 | 0.03 | 0.35 | 0.10 | 0.04 | 0.01 |
| 1320 | 362.0 | 15.103 | 0.61 | 0.84 | 0.53 | 0.84 | 0.59 | 0.65 | 0.85 | 0.93 | 0.77 | 0.66 | 0.01 | 2.03 | 0.08 | 0.79 | 0.62 | 0.18 | 0.01 |
| 1360 | 375.1 | 15.197 | 0.53 | 0.83 | 0.41 | 0.77 | 0.52 | 0.58 | 0.72 | 0.91 | 0.72 | 1.53 | 0.03 | 2.31 | 0.25 | 1.64 | 1.16 | 0.75 | 0.02 |
| 1400 | 397.1 | 15.123 | 0.44 | 0.75 | 0.30 | 0.62 | 0.37 | 0.40 | 0.55 | 0.86 | 0.62 | 3.69 | 0.07 | 2.41 | 0.62 | 3.07 | 1.82 | 1.56 | 0.05 |
| 1440 | 400.2 | 15.488 | 0.39 | 0.74 | 0.16 | 0.41 | 0.25 | 0.27 | 0.46 | 0.86 | 0.56 | 2.05 | 0.08 | 3.49 | 0.89 | 4.58 | 3.79 | 1.45 | 0.07 |
| 1480 | 426.0 | 15.718 | 0.31 | 0.71 | 0.10 | 0.34 | 0.20 | 0.23 | 0.25 | 0.83 | 0.51 | 3.09 | 0.24 | 3.92 | 1.20 | 4.05 | 5.17 | 2.56 | 0.22 |
| 1520 | 439.4 | 16.064 | 0.32 | 0.67 | 0.07 | 0.28 | 0.13 | 0.16 | 0.18 | 0.79 | 0.46 | 3.38 | 0.10 | 4.67 | 1.36 | 4.77 | 5.94 | 3.16 | 0.09 |
| 1560 | 438.0 | 16.172 | 0.25 | 0.60 | 0.06 | 0.24 | 0.11 | 0.11 | 0.14 | 0.74 | 0.41 | 3.05 | 0.14 | 3.03 | 1.79 | 6.73 | 6.99 | 1.54 | 0.11 |
| 1600 | 467.1 | 16.512 | 0.31 | 0.51 | 0.07 | 0.23 | 0.08 | 0.11 | 0.11 | 0.67 | 0.37 | 4.50 | 0.44 | 6.93 | 2.70 | 8.30 | 9.42 | 2.63 | 0.42 |
| 1640 | 474.0 | 16.579 | 0.32 | 0.68 | 0.04 | 0.25 | 0.06 | 0.09 | 0.15 | 0.82 | 0.46 | 6.37 | 0.51 | 12.89 | 6.23 | 9.03 | 15.58 | 3.89 | 0.51 |
| 1680 | 504.6 | 16.473 | 0.20 | 0.53 | 0.09 | 0.19 | 0.08 | 0.09 | 0.05 | 0.69 | 0.36 | 5.23 | 0.16 | 10.73 | 5.67 | 8.48 | 18.76 | 6.18 | 0.14 |
| 1720 | 509.6 | 16.337 | 0.22 | 0.61 | 0.08 | 0.18 | 0.04 | 0.13 | 0.07 | 0.77 | 0.40 | 6.19 | 0.09 | 12.21 | 5.05 | 8.34 | 14.20 | 5.96 | 0.08 |
| 1760 | 531.4 | 16.352 | 0.12 | 0.23 | 0.03 | 0.13 | 0.01 | 0.05 | 0.03 | 0.35 | 0.17 | 6.23 | 0.46 | 15.57 | 4.93 | 9.71 | 11.45 | 6.51 | 0.46 |
| 1800 | 546.2 | 16.500 | 0.08 | 0.19 | 0.06 | 0.15 | 0.03 | 0.02 | 0.01 | 0.26 | 0.14 | 5.55 | 1.01 | 13.68 | 5.64 | 11.27 | 9.53 | 6.54 | 1.00 |
| 1840 | 555.7 | 16.721 | 0.15 | 0.29 | 0.08 | 0.19 | 0.07 | 0.06 | 0.07 | 0.43 | 0.22 | 9.05 | 0.20 | 12.60 | 7.71 | 13.33 | 19.15 | 8.67 | 0.18 |
| 1880 | 561.3 | 16.894 | 0.24 | 0.49 | 0.09 | 0.18 | 0.04 | 0.07 | 0.10 | 0.67 | 0.34 | 10.25 | 0.79 | 13.72 | 7.63 | 8.81 | 17.71 | 6.46 | 0.78 |
| 1920 | 583.7 | 16.608 | 0.15 | 0.31 | 0.02 | 0.12 | 0.03 | 0.03 | 0.05 | 0.46 | 0.22 | 6.82 | 1.13 | 15.76 | 3.97 | 11.70 | 12.43 | 7.89 | 1.09 |
| 1960 | 599.3 | 16.809 | 0.08 | 0.17 | 0.04 | 0.10 | 0.03 | 0.03 | -0.01 | 0.27 | 0.12 | 6.98 | 0.56 | 13.22 | 3.59 | 13.83 | 14.82 | 5.03 | 0.59 |
| 2000 | 603.6 | 16.909 | 0.06 | 0.13 | 0.00 | 0.12 | 0.02 | 0.02 | 0.07 | 0.19 | 0.10 | 10.81 | 1.61 | 20.68 | 7.03 | 16.27 | 18.99 | 7.61 | 1.49 |
| 2040 | 619.0 | 16.736 | 0.08 | 0.23 | 0.02 | 0.13 | 0.02 | 0.03 | 0.05 | 0.34 | 0.16 | 11.45 | 1.05 | 18.24 | 10.60 | 18.68 | 18.39 | 9.01 | 0.73 |
| 2080 | 637.0 | 16.920 | 0.04 | 0.09 | 0.02 | 0.13 | 0.01 | 0.04 | 0.01 | 0.17 | 0.07 | 15.35 | 1.26 | 14.73 | 3.75 | 19.12 | 15.75 | 8.44 | 1.29 |
| 2120 | 688.5 | 17.110 | 0.08 | 0.18 | 0.03 | 0.12 | 0.00 | 0.04 | 0.03 | 0.31 | 0.14 | 14.81 | 1.91 | 15.06 | 6.22 | 17.83 | 16.06 | 9.17 | 1.71 |
| 2160 | 719.4 | 17.441 | 0.00 | 0.08 | 0.00 | 0.15 | -0.01 | 0.02 | -0.03 | 0.15 | 0.06 | 19.41 | 3.36 | 17.48 | 10.22 | 16.22 | 29.66 | 12.17 | 2.47 |
| 2200 | 772.7 | 17.579 | -0.01 | 0.07 | 0.01 | 0.07 | 0.01 | 0.01 | -0.03 | 0.15 | 0.05 | 30.96 | 3.90 | 19.91 | 12.63 | 17.41 | 28.43 | 13.07 | 1.85 |
| 2240 | 821.1 | 18.086 | -0.02 | 0.02 | 0.01 | 0.05 | 0.02 | -0.03 | -0.04 | 0.09 | 0.02 | 27.91 | 8.94 | 22.77 | 15.77 | 21.60 | 28.76 | 12.70 | 6.72 |
| 2280 | 845.9 | 17.952 | -0.03 | 0.02 | 0.00 | 0.02 | 0.00 | -0.01 | 0.01 | 0.03 | 0.01 | 32.24 | 12.91 | 19.79 | 16.89 | 21.83 | 27.31 | 12.61 | 9.90 |
| 2320 | 842.0 | 18.286 | 0.01 | -0.01 | 0.01 | 0.00 | 0.02 | -0.01 | 0.04 | 0.00 | 0.00 | 38.03 | 17.39 | 33.69 | 18.30 | 21.30 | 33.54 | 12.03 | 15.01 |

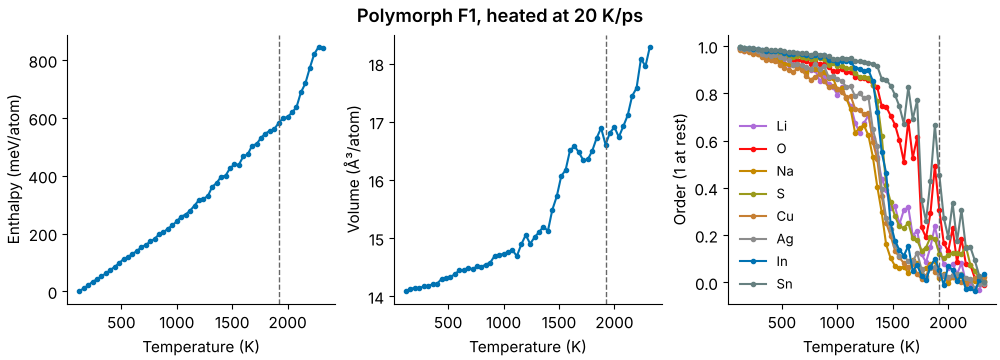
The enthalpy (from the first point), volume and each element's order as polymorph F1 is heated at 20 K/ps in the learned potential. The dashed line, at 1920 K, is where the order's mean over the atoms falls under 0.25 for good.

Heated at 20 K/ps, the crystal lost its order at about 1920 K, and all its atoms flowed from about 2120 K. A perfect crystal with no surface superheats at this rate, so it would melt below where it flowed.

Another run, with the order's mean over the atoms, and the least move among the elements:

| T (K) | Enthalpy (meV/atom) | V (Å³/atom) | Mean order | Move |
| --- | --- | --- | --- | --- |
| 120 | 0.0 | 14.081 | 0.99 | 0.00 |
| 160 | 9.0 | 14.103 | 0.99 | 0.00 |
| 200 | 18.0 | 14.127 | 0.98 | 0.00 |
| 240 | 29.7 | 14.171 | 0.98 | 0.00 |
| 280 | 41.9 | 14.198 | 0.98 | 0.00 |
| 320 | 50.8 | 14.194 | 0.97 | 0.00 |
| 360 | 61.2 | 14.199 | 0.97 | 0.00 |
| 400 | 71.4 | 14.303 | 0.97 | 0.00 |
| 440 | 81.9 | 14.322 | 0.96 | 0.00 |
| 480 | 92.1 | 14.288 | 0.96 | 0.00 |
| 520 | 105.5 | 14.379 | 0.95 | 0.00 |
| 560 | 112.5 | 14.354 | 0.95 | 0.00 |
| 600 | 124.3 | 14.304 | 0.94 | 0.00 |
| 640 | 142.9 | 14.474 | 0.94 | 0.00 |
| 680 | 150.4 | 14.473 | 0.94 | 0.00 |
| 720 | 159.9 | 14.448 | 0.93 | 0.00 |
| 760 | 171.7 | 14.469 | 0.93 | 0.00 |
| 800 | 181.3 | 14.530 | 0.92 | 0.00 |
| 840 | 195.3 | 14.537 | 0.92 | 0.00 |
| 880 | 208.7 | 14.702 | 0.90 | 0.00 |
| 920 | 219.5 | 14.660 | 0.89 | 0.00 |
| 960 | 231.1 | 14.724 | 0.88 | 0.00 |
| 1000 | 254.6 | 14.769 | 0.85 | 0.01 |
| 1040 | 258.9 | 14.725 | 0.84 | 0.01 |
| 1080 | 260.7 | 14.749 | 0.85 | 0.01 |
| 1120 | 277.1 | 14.843 | 0.83 | 0.01 |
| 1160 | 292.2 | 14.861 | 0.83 | 0.01 |
| 1200 | 306.3 | 14.975 | 0.82 | 0.00 |
| 1240 | 315.5 | 14.804 | 0.81 | 0.01 |
| 1280 | 342.3 | 14.987 | 0.80 | 0.01 |
| 1320 | 355.7 | 14.994 | 0.76 | 0.02 |
| 1360 | 378.9 | 15.216 | 0.69 | 0.03 |
| 1400 | 398.7 | 15.430 | 0.60 | 0.05 |
| 1440 | 422.7 | 15.623 | 0.53 | 0.07 |
| 1480 | 429.9 | 15.860 | 0.47 | 0.06 |
| 1520 | 445.0 | 15.986 | 0.29 | 0.39 |
| 1560 | 462.8 | 16.242 | 0.36 | 0.14 |
| 1600 | 478.5 | 16.506 | 0.43 | 0.47 |
| 1640 | 503.5 | 16.237 | 0.14 | 0.84 |
| 1680 | 493.7 | 16.178 | 0.21 | 0.46 |
| 1720 | 513.5 | 16.456 | 0.01 | 0.50 |
| 1760 | 533.6 | 16.399 | 0.10 | 0.21 |
| 1800 | 534.2 | 16.766 | 0.11 | 0.48 |
| 1840 | 545.7 | 16.970 | 0.09 | 0.28 |
| 1880 | 559.6 | 16.925 | 0.06 | 0.15 |
| 1920 | 588.3 | 17.088 | 0.07 | 0.56 |
| 1960 | 593.7 | 17.203 | 0.09 | 1.22 |
| 2000 | 617.1 | 16.801 | 0.05 | 1.04 |
| 2040 | 661.7 | 16.971 | -0.03 | 0.90 |
| 2080 | 674.7 | 17.014 | 0.02 | 1.33 |
| 2120 | 719.3 | 17.310 | 0.03 | 2.06 |
| 2160 | 764.7 | 17.587 | 0.04 | 4.57 |
| 2200 | 799.2 | 17.782 | 0.02 | 6.31 |
| 2240 | 846.2 | 17.932 | 0.01 | 7.50 |
| 2280 | 841.5 | 18.097 | 0.00 | 8.82 |

Another run, with the order's mean over the atoms, and the least move among the elements:

| T (K) | Enthalpy (meV/atom) | V (Å³/atom) | Mean order | Move |
| --- | --- | --- | --- | --- |
| 120 | 0.0 | 14.116 | 0.99 | 0.00 |
| 160 | 9.9 | 14.119 | 0.99 | 0.00 |
| 200 | 20.8 | 14.130 | 0.98 | 0.00 |
| 240 | 31.1 | 14.127 | 0.98 | 0.00 |
| 280 | 42.2 | 14.169 | 0.98 | 0.00 |
| 320 | 52.3 | 14.192 | 0.97 | 0.00 |
| 360 | 63.3 | 14.241 | 0.97 | 0.00 |
| 400 | 72.7 | 14.245 | 0.97 | 0.00 |
| 440 | 87.1 | 14.241 | 0.96 | 0.00 |
| 480 | 94.8 | 14.254 | 0.95 | 0.00 |
| 520 | 103.8 | 14.343 | 0.95 | 0.00 |
| 560 | 116.7 | 14.363 | 0.95 | 0.00 |
| 600 | 130.1 | 14.375 | 0.94 | 0.00 |
| 640 | 135.3 | 14.394 | 0.94 | 0.00 |
| 680 | 150.3 | 14.395 | 0.94 | 0.00 |
| 720 | 163.4 | 14.470 | 0.93 | 0.00 |
| 760 | 170.3 | 14.532 | 0.93 | 0.00 |
| 800 | 187.5 | 14.506 | 0.92 | 0.00 |
| 840 | 192.1 | 14.576 | 0.92 | 0.00 |
| 880 | 206.9 | 14.703 | 0.90 | 0.00 |
| 920 | 220.7 | 14.684 | 0.90 | 0.00 |
| 960 | 230.8 | 14.694 | 0.89 | 0.00 |
| 1000 | 250.3 | 14.715 | 0.88 | 0.00 |
| 1040 | 254.3 | 14.668 | 0.87 | 0.00 |
| 1080 | 264.6 | 14.708 | 0.86 | 0.00 |
| 1120 | 272.3 | 14.725 | 0.86 | 0.00 |
| 1160 | 289.8 | 14.715 | 0.86 | 0.01 |
| 1200 | 303.8 | 14.867 | 0.84 | 0.00 |
| 1240 | 327.9 | 15.043 | 0.81 | 0.01 |
| 1280 | 348.9 | 15.080 | 0.75 | 0.02 |
| 1320 | 351.6 | 15.197 | 0.70 | 0.04 |
| 1360 | 375.2 | 15.271 | 0.68 | 0.02 |
| 1400 | 402.0 | 15.566 | 0.59 | 0.04 |
| 1440 | 413.2 | 15.875 | 0.39 | 0.21 |
| 1480 | 430.9 | 16.337 | 0.21 | 0.43 |
| 1520 | 421.6 | 16.420 | 0.24 | 0.17 |
| 1560 | 437.8 | 16.408 | 0.16 | 0.19 |
| 1600 | 453.1 | 16.349 | 0.15 | 0.18 |
| 1640 | 471.5 | 16.579 | 0.01 | 0.40 |
| 1680 | 490.7 | 16.766 | -0.03 | 0.81 |
| 1720 | 498.9 | 16.618 | -0.03 | 0.19 |
| 1760 | 520.3 | 16.797 | 0.02 | 0.37 |
| 1800 | 531.7 | 16.601 | 0.22 | 1.27 |
| 1840 | 539.5 | 16.430 | 0.28 | 1.44 |
| 1880 | 580.9 | 16.907 | 0.24 | 0.15 |
| 1920 | 592.8 | 16.880 | 0.17 | 1.96 |
| 1960 | 591.8 | 17.028 | 0.20 | 3.39 |
| 2000 | 615.9 | 17.160 | 0.21 | 0.31 |
| 2040 | 642.8 | 17.021 | 0.11 | 0.76 |
| 2080 | 636.2 | 16.892 | 0.04 | 0.87 |
| 2120 | 669.0 | 17.039 | 0.18 | 1.27 |
| 2160 | 707.1 | 17.041 | 0.11 | 3.74 |
| 2200 | 768.1 | 17.397 | 0.07 | 2.92 |
| 2240 | 810.7 | 17.706 | 0.02 | 6.58 |
| 2280 | 815.8 | 17.865 | 0.01 | 9.84 |
| 2320 | 859.4 | 18.337 | 0.00 | 8.14 |

Read in the same way, the runs give:

| Run | Order lost (K) | Flows (K) |
| --- | --- | --- |
| 1 | 1920 | 2120 |
| 2 | 1640 | 2120 |
| 3 | 1880 | 2160 |

Over 3 independent heating runs the order was lost at 1813 ± 87 K. That error is the runs' scatter, and leaves out the potential's own. It is the standard error of the mean, or half the step between rows if that is larger.

The crystal was to be compared with its melt at 1520 K, but by itself it had lost most of its order at 1325 K, so those runs are set aside. So there is no melting point, and the heating gives only an upper bound on where this structure survives.

### Runs at fixed temperatures

Independent runs began from the crystal at rest. Each settled for 10 ps and was measured for 20 ps at zero pressure, and then ran for 20 ps in its mean cell with a weak thermostat, so that the vibrations are undisturbed. The temperatures were chosen from the runs above. The enthalpy is measured from the crystal at rest, and errors are from five blocks.

| T set (K) | T found (K) | Enthalpy (meV/atom) | V (Å³/atom) | a (Å) | b (Å) | c (Å) | α (°) | β (°) | γ (°) |
| --- | --- | --- | --- | --- | --- | --- | --- | --- | --- |
| 300 | 297 | 77.8 ± 0.5 | 14.190 ± 0.006 | 5.376 ± 0.002 | 9.033 ± 0.002 | 9.362 ± 0.004 | 110.46 ± 0.06 | 90.08 ± 0.03 | 91.68 ± 0.10 |
| 650 | 655 | 175.0 ± 1.4 | 14.448 ± 0.014 | 5.399 ± 0.003 | 9.108 ± 0.013 | 9.416 ± 0.006 | 110.52 ± 0.05 | 90.06 ± 0.05 | 91.58 ± 0.13 |
| 1000 | 994 | 272.9 ± 1.8 | 14.710 ± 0.023 | 5.433 ± 0.009 | 9.179 ± 0.012 | 9.454 ± 0.009 | 110.52 ± 0.17 | 89.99 ± 0.13 | 91.49 ± 0.14 |
| 1325 | 1311 | 401.2 ± 8.9 | 15.508 ± 0.196 | 5.446 ± 0.010 | 9.738 ± 0.167 | 9.481 ± 0.009 | 111.53 ± 0.24 | 89.82 ± 0.13 | 95.25 ± 0.55 |
| 1675 | 1675 | 527.0 ± 4.4 | 16.547 ± 0.106 | 5.484 ± 0.009 | 10.560 ± 0.089 | 9.486 ± 0.018 | 115.03 ± 0.48 | 89.98 ± 0.15 | 93.25 ± 0.58 |

A run that is still changing shows a drift. These are successive tenths of each measured stretch, as the enthalpy in meV per atom and V in Å³ per atom.

| Tenth | 300 K | 650 K | 1000 K | 1325 K | 1675 K |
| --- | --- | --- | --- | --- | --- |
| 1 | 77.2, 14.162 | 176.5, 14.516 | 273.9, 14.618 | 384.7, 14.941 | 530.8, 16.467 |
| 2 | 76.0, 14.182 | 173.9, 14.455 | 277.1, 14.691 | 376.8, 15.048 | 512.6, 16.382 |
| 3 | 76.2, 14.210 | 175.1, 14.419 | 282.2, 14.795 | 373.3, 15.117 | 515.6, 16.412 |
| 4 | 76.6, 14.189 | 175.2, 14.452 | 273.6, 14.784 | 386.4, 15.222 | 529.7, 16.062 |
| 5 | 79.0, 14.180 | 179.6, 14.453 | 263.5, 14.763 | 404.3, 15.245 | 522.0, 16.312 |
| 6 | 79.0, 14.219 | 178.0, 14.502 | 272.5, 14.689 | 422.7, 15.795 | 515.2, 16.724 |
| 7 | 78.7, 14.192 | 176.2, 14.419 | 276.5, 14.727 | 417.9, 15.758 | 526.4, 16.621 |
| 8 | 78.4, 14.167 | 175.2, 14.441 | 270.2, 14.641 | 429.4, 15.822 | 530.2, 16.850 |
| 9 | 77.7, 14.206 | 174.4, 14.419 | 265.9, 14.657 | 411.2, 15.968 | 537.5, 16.756 |
| 10 | 79.3, 14.192 | 166.2, 14.401 | 273.5, 14.734 | 405.4, 16.166 | 549.6, 16.889 |

Straight lines were put through the runs at 300, 650 and 1000 K. They take the two coldest runs, and further ones for as long as the framework stands, no element diffuses and the relaxed frame stays within 3 meV per atom of the coldest's (below). A line's slope is Σ (T − T̄) y / Σ (T − T̄)², where T is the temperature found and Σ (T − T̄)² = 242965 K². With y = ln V, the volume's expansion is 12.544/242965 = 52 ± 2 × 10⁻⁶/K. The same for a, b and c gives 15 ± 2, 23 ± 2 and 14 ± 1 × 10⁻⁶/K. With y the enthalpy in meV, the heat capacity is 67972/242965 = 0.2798 meV/K per atom, or 3.25 ± 0.06 k. The errors are from the blocks' errors, or from the points' scatter about the line where that is larger. These are means over that range with classical nuclei, and a classical harmonic crystal has exactly 3 k.

### Whether it survives

The last frame of each run was relaxed at 0 K, cell and all. A crystal that only vibrated returns to its starting energy, one that gathered defects ends above it, and an end below it is a lower structure or distortion that this box can hold. The framework counts as standing if the order's mean over the atoms is over 0.2 and some element's is over 0.3.

| T (K) | Li order | O order | Na order | S order | Cu order | Ag order | In order | Sn order | Mean order | Relaxed energy (meV/atom) | Relaxed V (Å³/atom) | Atoms off their sites |
| --- | --- | --- | --- | --- | --- | --- | --- | --- | --- | --- | --- | --- |
| 300 | 0.97 | 0.97 | 0.96 | 0.98 | 0.95 | 0.97 | 0.98 | 0.98 | 0.97 | 0.0 | 14.025 | 0 |
| 650 | 0.91 | 0.94 | 0.91 | 0.95 | 0.89 | 0.93 | 0.97 | 0.97 | 0.94 | 0.0 | 14.027 | 0 |
| 1000 | 0.82 | 0.90 | 0.84 | 0.92 | 0.79 | 0.82 | 0.94 | 0.95 | 0.88 | 2.1 | 14.034 | 1 Cu, 1 Ag |
| 1325 | 0.06 | 0.09 | 0.01 | 0.18 | 0.03 | 0.03 | 0.04 | 0.14 | 0.08 | 36.1 | 14.786 | 36 Li, 125 O, 23 Na, 21 S, 35 Cu, 23 Ag, 22 In, 46 Sn |
| 1675 | 0.03 | 0.28 | 0.07 | 0.17 | 0.02 | 0.03 | -0.01 | 0.42 | 0.19 | 50.5 | 15.358 | 36 Li, 66 O, 24 Na, 23 S, 36 Cu, 23 Ag, 21 In, 24 Sn |

The framework stood for 50 ps at 300, 650 and 1000 K. It lost most or all of its order at 1325 and 1675 K, whether by melting, by groups that turn or slide, or by a change of structure. Relaxed at 0 K, the last frame from 300 and 650 K returned to the starting structure. That from 1675 K ended 50.5 meV per atom above the starting structure, with 253 atoms more than 0.7 Å from any starting site of their element, and 1000 and 1325 K gave a higher state too. No element's own diffusion was resolved while the framework stood.

Lost order needn't be melting: an element whose atoms stay, or that keeps a reflection well above chance (2/√atoms), is still ordered, as when groups turn or layers or chains slide. Its size is the Bragg amplitude per atom, at most 1, over three frames from the last fifth of the run, and only reflections over chance or 0.5 at rest are searched.

| T (K) | element | atoms | beyond 2 Å | beyond 6 Å | its strongest reflection | at rest | at the end | chance can give |
| --- | --- | --- | --- | --- | --- | --- | --- | --- |
| 1325 | Li | 36 | 23 | 7 | 1 2 -3 | 0.68 | 0.50 | 0.33 |
| 1325 | O | 144 | 0 | 0 | 1 2 -3 | 0.95 | 0.78 | 0.17 |
| 1325 | Na | 24 | 24 | 13 | 0 3 0 | 1.00 | 0.59 | 0.41 |
| 1325 | S | 24 | 18 | 8 | 0 1 0 | 1.00 | 0.98 | 0.41 |
| 1325 | Cu | 36 | 33 | 20 | 0 1 0 | 0.76 | 0.62 | 0.33 |
| 1325 | Ag | 24 | 21 | 12 | 0 1 0 | 0.91 | 0.80 | 0.41 |
| 1325 | In | 24 | 18 | 5 | 0 2 0 | 0.67 | 0.51 | 0.41 |
| 1325 | Sn | 48 | 0 | 0 | 0 1 0 | 1.00 | 0.98 | 0.29 |
| 1675 | Li | 36 | 34 | 25 | 0 1 0 | 0.58 | 0.48 | 0.33 |
| 1675 | O | 144 | 72 | 0 | 0 1 0 | 0.67 | 0.70 | 0.17 |
| 1675 | Na | 24 | 24 | 20 | 0 2 0 | 0.46 | 0.57 | 0.41 |
| 1675 | S | 24 | 24 | 20 | 0 1 0 | 1.00 | 0.95 | 0.41 |
| 1675 | Cu | 36 | 35 | 28 | 0 1 0 | 0.76 | 0.55 | 0.33 |
| 1675 | Ag | 24 | 24 | 15 | 0 1 0 | 0.91 | 0.80 | 0.41 |
| 1675 | In | 24 | 22 | 12 | 0 2 0 | 0.67 | 0.54 | 0.41 |
| 1675 | Sn | 48 | 24 | 0 | 0 1 0 | 1.00 | 0.97 | 0.29 |

### Thermal motion

The atoms' paths were followed over the last 40 ps of each run.

The mean squared displacement of Li, in Å²:

| Time (ps) | 300 K | 650 K | 1000 K | 1325 K | 1675 K |
| --- | --- | --- | --- | --- | --- |
| 0.05 | 0.089 | 0.210 | 0.354 | 0.515 | 0.695 |
| 0.10 | 0.085 | 0.215 | 0.396 | 0.671 | 1.007 |
| 0.15 | 0.067 | 0.191 | 0.403 | 0.777 | 1.229 |
| 0.25 | 0.088 | 0.224 | 0.465 | 1.011 | 1.643 |
| 0.45 | 0.082 | 0.223 | 0.495 | 1.337 | 2.354 |
| 0.75 | 0.078 | 0.216 | 0.521 | 1.765 | 3.321 |
| 1.35 | 0.079 | 0.220 | 0.533 | 2.422 | 5.127 |
| 2.30 | 0.074 | 0.218 | 0.537 | 3.310 | 7.714 |
| 4.00 | 0.077 | 0.230 | 0.556 | 4.745 | 12.494 |
| 6.00 | 0.079 | 0.217 | 0.588 | 6.399 | 18.002 |
| 8.00 | 0.075 | 0.236 | 0.595 | 8.373 | 23.238 |
| 10.00 | 0.078 | 0.221 | 0.653 | 10.221 | 28.367 |
| 12.00 | 0.081 | 0.218 | 0.586 | 12.516 | 32.160 |
| 14.00 | 0.075 | 0.217 | 0.619 | 14.003 | 35.982 |
| 16.00 | 0.077 | 0.222 | 0.610 | 15.483 | 40.127 |

The mean squared displacement of O, in Å²:

| Time (ps) | 300 K | 650 K | 1000 K | 1325 K | 1675 K |
| --- | --- | --- | --- | --- | --- |
| 0.05 | 0.028 | 0.065 | 0.107 | 0.157 | 0.219 |
| 0.10 | 0.033 | 0.079 | 0.132 | 0.199 | 0.285 |
| 0.15 | 0.036 | 0.085 | 0.142 | 0.219 | 0.317 |
| 0.25 | 0.039 | 0.091 | 0.158 | 0.267 | 0.395 |
| 0.45 | 0.040 | 0.086 | 0.150 | 0.296 | 0.461 |
| 0.75 | 0.036 | 0.082 | 0.146 | 0.344 | 0.555 |
| 1.35 | 0.037 | 0.083 | 0.142 | 0.396 | 0.723 |
| 2.30 | 0.034 | 0.080 | 0.140 | 0.457 | 0.922 |
| 4.00 | 0.037 | 0.083 | 0.145 | 0.498 | 1.255 |
| 6.00 | 0.035 | 0.084 | 0.146 | 0.590 | 1.675 |
| 8.00 | 0.035 | 0.086 | 0.141 | 0.612 | 2.049 |
| 10.00 | 0.035 | 0.083 | 0.143 | 0.630 | 2.298 |
| 12.00 | 0.037 | 0.081 | 0.146 | 0.740 | 2.662 |
| 14.00 | 0.033 | 0.079 | 0.143 | 0.749 | 3.360 |
| 16.00 | 0.034 | 0.084 | 0.145 | 0.664 | 3.883 |

The mean squared displacement of Na, in Å²:

| Time (ps) | 300 K | 650 K | 1000 K | 1325 K | 1675 K |
| --- | --- | --- | --- | --- | --- |
| 0.05 | 0.065 | 0.145 | 0.223 | 0.290 | 0.392 |
| 0.10 | 0.152 | 0.342 | 0.531 | 0.714 | 1.001 |
| 0.15 | 0.166 | 0.386 | 0.639 | 0.976 | 1.453 |
| 0.25 | 0.138 | 0.344 | 0.647 | 1.300 | 2.102 |
| 0.45 | 0.140 | 0.328 | 0.646 | 1.768 | 3.226 |
| 0.75 | 0.120 | 0.287 | 0.673 | 2.345 | 4.745 |
| 1.35 | 0.120 | 0.309 | 0.776 | 3.373 | 7.532 |
| 2.30 | 0.120 | 0.301 | 0.880 | 4.920 | 11.819 |
| 4.00 | 0.121 | 0.313 | 1.143 | 7.243 | 18.574 |
| 6.00 | 0.123 | 0.308 | 1.410 | 10.212 | 25.633 |
| 8.00 | 0.119 | 0.294 | 1.541 | 13.572 | 29.952 |
| 10.00 | 0.121 | 0.282 | 1.794 | 17.095 | 35.466 |
| 12.00 | 0.128 | 0.301 | 2.009 | 20.687 | 40.633 |
| 14.00 | 0.125 | 0.314 | 2.330 | 24.384 | 44.478 |
| 16.00 | 0.124 | 0.301 | 2.624 | 28.336 | 48.323 |

The mean squared displacement of S, in Å²:

| Time (ps) | 300 K | 650 K | 1000 K | 1325 K | 1675 K |
| --- | --- | --- | --- | --- | --- |
| 0.05 | 0.039 | 0.085 | 0.136 | 0.177 | 0.246 |
| 0.10 | 0.060 | 0.141 | 0.240 | 0.363 | 0.528 |
| 0.15 | 0.063 | 0.152 | 0.272 | 0.505 | 0.768 |
| 0.25 | 0.072 | 0.167 | 0.291 | 0.687 | 1.103 |
| 0.45 | 0.066 | 0.155 | 0.284 | 0.931 | 1.653 |
| 0.75 | 0.055 | 0.134 | 0.261 | 1.143 | 2.285 |
| 1.35 | 0.059 | 0.148 | 0.274 | 1.490 | 3.351 |
| 2.30 | 0.059 | 0.143 | 0.272 | 2.003 | 5.092 |
| 4.00 | 0.058 | 0.147 | 0.282 | 2.774 | 8.092 |
| 6.00 | 0.061 | 0.139 | 0.271 | 3.716 | 11.617 |
| 8.00 | 0.061 | 0.144 | 0.278 | 4.600 | 15.090 |
| 10.00 | 0.063 | 0.148 | 0.280 | 5.788 | 18.487 |
| 12.00 | 0.060 | 0.140 | 0.281 | 6.968 | 20.964 |
| 14.00 | 0.059 | 0.133 | 0.284 | 8.467 | 23.834 |
| 16.00 | 0.057 | 0.138 | 0.280 | 9.754 | 26.719 |

The mean squared displacement of Cu, in Å²:

| Time (ps) | 300 K | 650 K | 1000 K | 1325 K | 1675 K |
| --- | --- | --- | --- | --- | --- |
| 0.05 | 0.025 | 0.055 | 0.085 | 0.115 | 0.155 |
| 0.10 | 0.068 | 0.153 | 0.242 | 0.346 | 0.468 |
| 0.15 | 0.097 | 0.227 | 0.370 | 0.588 | 0.818 |
| 0.25 | 0.116 | 0.285 | 0.490 | 0.968 | 1.424 |
| 0.45 | 0.098 | 0.266 | 0.519 | 1.437 | 2.309 |
| 0.75 | 0.081 | 0.219 | 0.453 | 1.924 | 3.444 |
| 1.35 | 0.089 | 0.244 | 0.502 | 2.831 | 5.477 |
| 2.30 | 0.088 | 0.231 | 0.518 | 4.229 | 8.405 |
| 4.00 | 0.088 | 0.233 | 0.569 | 6.560 | 12.913 |
| 6.00 | 0.094 | 0.238 | 0.615 | 9.027 | 18.089 |
| 8.00 | 0.090 | 0.237 | 0.636 | 11.452 | 23.389 |
| 10.00 | 0.088 | 0.251 | 0.647 | 13.577 | 28.213 |
| 12.00 | 0.087 | 0.228 | 0.684 | 16.392 | 32.970 |
| 14.00 | 0.083 | 0.225 | 0.802 | 18.381 | 37.461 |
| 16.00 | 0.085 | 0.222 | 0.863 | 20.429 | 40.883 |

The mean squared displacement of Ag, in Å²:

| Time (ps) | 300 K | 650 K | 1000 K | 1325 K | 1675 K |
| --- | --- | --- | --- | --- | --- |
| 0.05 | 0.015 | 0.035 | 0.054 | 0.077 | 0.102 |
| 0.10 | 0.048 | 0.111 | 0.176 | 0.255 | 0.328 |
| 0.15 | 0.080 | 0.190 | 0.308 | 0.471 | 0.615 |
| 0.25 | 0.121 | 0.305 | 0.516 | 0.913 | 1.244 |
| 0.45 | 0.115 | 0.333 | 0.647 | 1.637 | 2.465 |
| 0.75 | 0.068 | 0.198 | 0.500 | 2.325 | 3.985 |
| 1.35 | 0.091 | 0.257 | 0.562 | 3.421 | 6.594 |
| 2.30 | 0.084 | 0.242 | 0.556 | 5.037 | 10.511 |
| 4.00 | 0.084 | 0.247 | 0.612 | 7.645 | 16.972 |
| 6.00 | 0.088 | 0.237 | 0.601 | 10.537 | 23.048 |
| 8.00 | 0.089 | 0.248 | 0.639 | 13.225 | 30.179 |
| 10.00 | 0.086 | 0.259 | 0.619 | 16.098 | 37.019 |
| 12.00 | 0.084 | 0.232 | 0.631 | 19.116 | 41.828 |
| 14.00 | 0.083 | 0.245 | 0.653 | 22.162 | 48.634 |
| 16.00 | 0.078 | 0.238 | 0.698 | 25.093 | 55.763 |

The mean squared displacement of In, in Å²:

| Time (ps) | 300 K | 650 K | 1000 K | 1325 K | 1675 K |
| --- | --- | --- | --- | --- | --- |
| 0.05 | 0.013 | 0.030 | 0.047 | 0.066 | 0.093 |
| 0.10 | 0.036 | 0.084 | 0.136 | 0.200 | 0.277 |
| 0.15 | 0.051 | 0.122 | 0.204 | 0.332 | 0.472 |
| 0.25 | 0.051 | 0.128 | 0.233 | 0.523 | 0.816 |
| 0.45 | 0.050 | 0.120 | 0.220 | 0.778 | 1.363 |
| 0.75 | 0.038 | 0.100 | 0.200 | 1.071 | 2.044 |
| 1.35 | 0.044 | 0.111 | 0.201 | 1.499 | 3.267 |
| 2.30 | 0.041 | 0.106 | 0.201 | 2.120 | 5.077 |
| 4.00 | 0.042 | 0.104 | 0.198 | 2.966 | 8.312 |
| 6.00 | 0.043 | 0.106 | 0.200 | 4.100 | 11.246 |
| 8.00 | 0.043 | 0.108 | 0.208 | 5.050 | 14.752 |
| 10.00 | 0.041 | 0.112 | 0.210 | 6.297 | 18.833 |
| 12.00 | 0.046 | 0.104 | 0.197 | 7.249 | 22.059 |
| 14.00 | 0.039 | 0.107 | 0.217 | 8.470 | 25.408 |
| 16.00 | 0.040 | 0.103 | 0.198 | 9.616 | 29.273 |

The mean squared displacement of Sn, in Å²:

| Time (ps) | 300 K | 650 K | 1000 K | 1325 K | 1675 K |
| --- | --- | --- | --- | --- | --- |
| 0.05 | 0.011 | 0.025 | 0.038 | 0.053 | 0.075 |
| 0.10 | 0.024 | 0.055 | 0.086 | 0.122 | 0.171 |
| 0.15 | 0.029 | 0.067 | 0.107 | 0.160 | 0.230 |
| 0.25 | 0.027 | 0.063 | 0.109 | 0.189 | 0.287 |
| 0.45 | 0.029 | 0.061 | 0.103 | 0.216 | 0.347 |
| 0.75 | 0.026 | 0.057 | 0.101 | 0.266 | 0.439 |
| 1.35 | 0.026 | 0.058 | 0.096 | 0.316 | 0.606 |
| 2.30 | 0.024 | 0.054 | 0.095 | 0.376 | 0.799 |
| 4.00 | 0.026 | 0.056 | 0.098 | 0.420 | 1.125 |
| 6.00 | 0.024 | 0.058 | 0.099 | 0.506 | 1.550 |
| 8.00 | 0.024 | 0.058 | 0.096 | 0.523 | 1.908 |
| 10.00 | 0.023 | 0.058 | 0.102 | 0.562 | 2.170 |
| 12.00 | 0.025 | 0.055 | 0.097 | 0.660 | 2.532 |
| 14.00 | 0.022 | 0.054 | 0.103 | 0.667 | 3.243 |
| 16.00 | 0.022 | 0.055 | 0.100 | 0.580 | 3.759 |

U is the variance of an atom's position along one direction, for the atoms that kept to one site, with their mean position over each picosecond within 1 Å of it, and B = 8π²U is the thermal factor that diffraction would measure. Their errors are from the scatter among copies of one site, and from how far the run was off its temperature, and are doubled, since the copies don't move independently. The counts and the furthest move compare an atom's mean position in the last picosecond with that in the first, so they leave out vibration and fast turning. D is a sixth of the slope of the mean squared displacement, between a tenth and four tenths of the run. It is resolved if it's over three times its error, from resampling the atoms, and ten atoms went beyond 2 Å, or if it's over twice its error and five went beyond 6 Å. The element then diffuses if two went beyond 6 Å, and otherwise D is an upper limit. Short of that, it changes place if any atom went beyond 2 Å, and strays if over a quarter of its atoms didn't keep to one site. Otherwise it vibrates, off its site if half its atoms ended over 0.5 Å from any. The box counts as shifted if a fifth of every element went beyond 2 Å, or lay off its sites once relaxed (half, if that changed the energy by over 1.5 meV per atom). U and B are then upper limits, and only an element that went half as far again as any other gets a D. A run that lost its order gets no D, which would not be this crystal's.

| T (K) | Element | Atoms | Kept one site | Median from a site (Å) | U (Å²) | B (Å²) | Over 2 Å | Over 6 Å | Furthest (Å) | D (cm²/s) | Verdict |
| --- | --- | --- | --- | --- | --- | --- | --- | --- | --- | --- | --- |
| 300 | Li | 36 | 36 | 0.03 | 0.0131 ± 0.0004 | 1.03 ± 0.03 | 0 | 0 | 0.1 | not resolved | vibrates |
| 300 | O | 144 | 144 | 0.02 | 0.0060 ± 0.0001 | 0.47 ± 0.01 | 0 | 0 | 0.1 | not resolved | vibrates |
| 300 | Na | 24 | 24 | 0.03 | 0.0205 ± 0.0008 | 1.62 ± 0.06 | 0 | 0 | 0.1 | not resolved | vibrates |
| 300 | S | 24 | 24 | 0.02 | 0.0099 ± 0.0003 | 0.78 ± 0.02 | 0 | 0 | 0.1 | not resolved | vibrates |
| 300 | Cu | 36 | 36 | 0.03 | 0.0149 ± 0.0005 | 1.18 ± 0.04 | 0 | 0 | 0.1 | not resolved | vibrates |
| 300 | Ag | 24 | 24 | 0.04 | 0.0146 ± 0.0007 | 1.15 ± 0.06 | 0 | 0 | 0.1 | not resolved | vibrates |
| 300 | In | 24 | 24 | 0.02 | 0.0072 ± 0.0003 | 0.56 ± 0.02 | 0 | 0 | 0.1 | not resolved | vibrates |
| 300 | Sn | 48 | 48 | 0.01 | 0.0042 ± 0.0001 | 0.33 ± 0.01 | 0 | 0 | 0.0 | not resolved | vibrates |
| 650 | Li | 36 | 35 | 0.07 | 0.0361 ± 0.0012 | 2.85 ± 0.09 | 0 | 0 | 0.3 | not resolved | vibrates |
| 650 | O | 144 | 144 | 0.04 | 0.0136 ± 0.0002 | 1.07 ± 0.02 | 0 | 0 | 0.1 | not resolved | vibrates |
| 650 | Na | 24 | 24 | 0.06 | 0.0507 ± 0.0016 | 4.01 ± 0.12 | 0 | 0 | 0.2 | not resolved | vibrates |
| 650 | S | 24 | 24 | 0.05 | 0.0240 ± 0.0006 | 1.89 ± 0.05 | 0 | 0 | 0.1 | not resolved | vibrates |
| 650 | Cu | 36 | 36 | 0.08 | 0.0396 ± 0.0013 | 3.12 ± 0.10 | 0 | 0 | 0.3 | not resolved | vibrates |
| 650 | Ag | 24 | 24 | 0.09 | 0.0408 ± 0.0020 | 3.22 ± 0.15 | 0 | 0 | 0.4 | not resolved | vibrates |
| 650 | In | 24 | 24 | 0.05 | 0.0178 ± 0.0005 | 1.41 ± 0.04 | 0 | 0 | 0.1 | not resolved | vibrates |
| 650 | Sn | 48 | 48 | 0.03 | 0.0093 ± 0.0002 | 0.73 ± 0.01 | 0 | 0 | 0.1 | not resolved | vibrates |
| 1000 | Li | 36 | 25 | 0.11 | 0.0719 ± 0.0031 | 5.68 ± 0.25 | 0 | 0 | 1.0 | not resolved | strays |
| 1000 | O | 144 | 144 | 0.07 | 0.0241 ± 0.0003 | 1.90 ± 0.03 | 0 | 0 | 0.2 | not resolved | vibrates |
| 1000 | Na | 24 | 16 | 0.16 | 0.0962 ± 0.0070 | 7.59 ± 0.55 | 3 | 0 | 5.7 | not resolved | changes place |
| 1000 | S | 24 | 24 | 0.09 | 0.0461 ± 0.0019 | 3.64 ± 0.15 | 0 | 0 | 0.3 | not resolved | vibrates |
| 1000 | Cu | 36 | 32 | 0.15 | 0.0761 ± 0.0031 | 6.01 ± 0.24 | 2 | 0 | 4.4 | not resolved | changes place |
| 1000 | Ag | 24 | 18 | 0.17 | 0.0872 ± 0.0048 | 6.88 ± 0.38 | 0 | 0 | 1.8 | not resolved | vibrates |
| 1000 | In | 24 | 24 | 0.08 | 0.0341 ± 0.0010 | 2.69 ± 0.08 | 0 | 0 | 0.2 | not resolved | vibrates |
| 1000 | Sn | 48 | 48 | 0.05 | 0.0164 ± 0.0003 | 1.29 ± 0.03 | 0 | 0 | 0.2 | not resolved | vibrates |
| 1325 | Li | 36 | 0 | 1.56 | none | none | 23 | 7 | 14.7 | not given | order lost |
| 1325 | O | 144 | 2 | 0.86 | none | none | 0 | 0 | 1.3 | not given | order lost |
| 1325 | Na | 24 | 0 | 3.11 | none | none | 24 | 13 | 13.9 | not given | order lost |
| 1325 | S | 24 | 0 | 1.76 | none | none | 18 | 8 | 8.6 | not given | order lost |
| 1325 | Cu | 36 | 0 | 2.77 | none | none | 33 | 20 | 16.2 | not given | order lost |
| 1325 | Ag | 24 | 0 | 2.22 | none | none | 21 | 12 | 21.0 | not given | order lost |
| 1325 | In | 24 | 1 | 2.54 | none | none | 18 | 5 | 8.7 | not given | order lost |
| 1325 | Sn | 48 | 0 | 0.85 | none | none | 0 | 0 | 1.2 | not given | order lost |
| 1675 | Li | 36 | 0 | 2.67 | none | none | 34 | 25 | 15.9 | not given | order lost |
| 1675 | O | 144 | 0 | 0.58 | none | none | 72 | 0 | 4.1 | not given | order lost |
| 1675 | Na | 24 | 0 | 2.39 | none | none | 24 | 20 | 22.5 | not given | order lost |
| 1675 | S | 24 | 0 | 2.18 | none | none | 24 | 20 | 14.9 | not given | order lost |
| 1675 | Cu | 36 | 0 | 2.70 | none | none | 35 | 28 | 19.8 | not given | order lost |
| 1675 | Ag | 24 | 0 | 2.42 | none | none | 24 | 15 | 22.1 | not given | order lost |
| 1675 | In | 24 | 0 | 3.42 | none | none | 22 | 12 | 14.0 | not given | order lost |
| 1675 | Sn | 48 | 0 | 0.60 | none | none | 24 | 0 | 3.9 | not given | order lost |

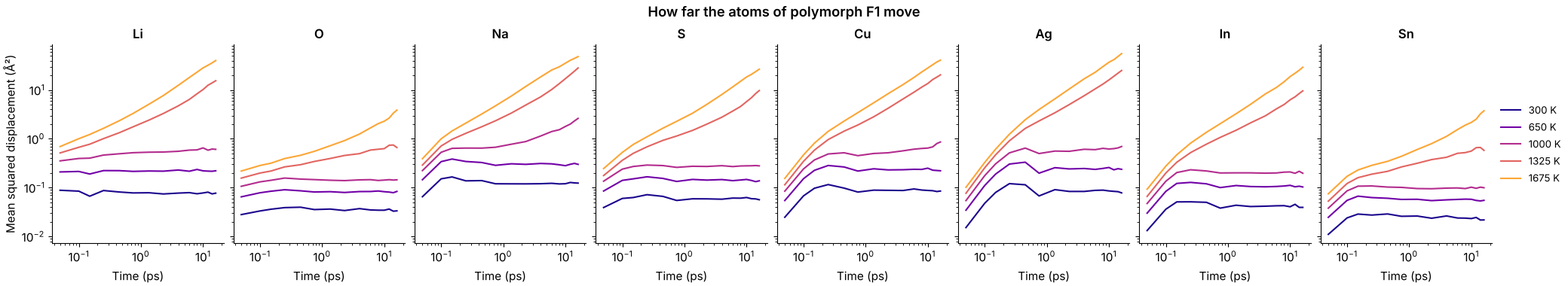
Each element's mean squared displacement against time in polymorph F1, with no defects put in. A level line is bounded motion, such as vibration or a group's turning, and one that keeps rising is hopping, diffusion or the sliding of layers or chains, or, in a run that lost its order, flow.

### Radial distributions

g(r) is the density of one element's atoms at a distance r from another's, over their mean density. It was gathered in the mean cell in steps of 0.05 Å, and is printed in steps of 0.1 Å from the first that isn't empty.

At 300 K:

| r (Å) | Li–Li | Li–O | Li–Na | Li–S | Li–Cu | Li–Ag | Li–In | Li–Sn | O–O | O–Na | O–S | O–Cu | O–Ag | O–In | O–Sn | Na–Na | Na–S | Na–Cu | Na–Ag | Na–In | Na–Sn | S–S | S–Cu | S–Ag | S–In | S–Sn | Cu–Cu | Cu–Ag | Cu–In | Cu–Sn | Ag–Ag | Ag–In | Ag–Sn | In–In | In–Sn | Sn–Sn |
| --- | --- | --- | --- | --- | --- | --- | --- | --- | --- | --- | --- | --- | --- | --- | --- | --- | --- | --- | --- | --- | --- | --- | --- | --- | --- | --- | --- | --- | --- | --- | --- | --- | --- | --- | --- | --- |
| 1.65 | 0 | 0.01 | 0 | 0 | 0 | 0 | 0 | 0 | 0 | 0 | 0 | 0 | 0 | 0 | 0 | 0 | 0 | 0 | 0 | 0 | 0 | 0 | 0 | 0 | 0 | 0 | 0 | 0 | 0 | 0 | 0 | 0 | 0 | 0 | 0 | 0 |
| 1.75 | 0 | 1.03 | 0 | 0 | 0 | 0 | 0 | 0 | 0 | 0 | 0 | 0 | 0 | 0 | 0 | 0 | 0 | 0 | 0 | 0 | 0 | 0 | 0 | 0 | 0 | 0 | 0 | 0 | 0 | 0 | 0 | 0 | 0 | 0 | 0 | 0 |
| 1.85 | 0 | 6.20 | 0 | 0 | 0 | 0 | 0 | 0 | 0 | 0 | 0 | 0.47 | 0 | 0 | 0.01 | 0 | 0 | 0 | 0 | 0 | 0 | 0 | 0 | 0 | 0 | 0 | 0 | 0 | 0 | 0 | 0 | 0 | 0 | 0 | 0 | 0 |
| 1.95 | 0 | 8.51 | 0 | 0 | 0 | 0 | 0 | 0 | 0 | 0 | 0 | 3.46 | 0 | 0.49 | 5.04 | 0 | 0 | 0 | 0 | 0 | 0 | 0 | 0 | 0 | 0 | 0 | 0 | 0 | 0 | 0 | 0 | 0 | 0 | 0 | 0 | 0 |
| 2.05 | 0 | 4.40 | 0 | 0 | 0 | 0 | 0 | 0 | 0 | 0 | 0 | 2.65 | 0 | 6.65 | 22.94 | 0 | 0 | 0 | 0 | 0 | 0 | 0 | 0 | 0 | 0 | 0 | 0 | 0 | 0 | 0 | 0 | 0 | 0 | 0 | 0 | 0 |
| 2.15 | 0 | 1.41 | 0 | 0 | 0 | 0 | 0 | 0 | 0 | 0.11 | 0 | 0.46 | 0.03 | 4.67 | 10.50 | 0 | 0 | 0 | 0 | 0 | 0 | 0 | 2.15 | 0 | 0 | 0 | 0 | 0 | 0 | 0 | 0 | 0 | 0 | 0 | 0 | 0 |
| 2.25 | 0 | 0.43 | 0 | 0.16 | 0 | 0 | 0 | 0 | 0 | 0.90 | 0 | 0.03 | 0.35 | 0.91 | 1.00 | 0 | 0 | 0 | 0 | 0 | 0 | 0 | 10.04 | 0 | 0 | 0 | 0.05 | 0.02 | 0 | 0 | 0 | 0 | 0 | 0 | 0 | 0 |
| 2.35 | 0.20 | 0.12 | 0 | 0.83 | 0.05 | 0 | 0 | 0 | 0 | 2.73 | 0 | 0 | 0.94 | 0.08 | 0.03 | 0 | 0 | 0 | 0 | 0 | 0 | 0 | 11.40 | 0.18 | 2.54 | 0 | 0.99 | 0.74 | 0 | 0 | 0 | 0 | 0 | 0 | 0 | 0 |
| 2.45 | 0.62 | 0.04 | 0 | 2.36 | 0.51 | 0 | 0 | 0 | 0 | 3.81 | 0 | 0 | 1.25 | 0 | 0 | 0 | 0 | 0 | 0 | 0 | 0 | 0 | 5.61 | 3.49 | 10.37 | 0 | 4.56 | 4.86 | 0.74 | 0 | 0 | 0 | 0 | 0 | 0 | 0 |
| 2.55 | 1.73 | 0.11 | 0 | 2.58 | 1.38 | 0 | 0 | 0 | 0.09 | 3.03 | 0 | 0 | 1.03 | 0 | 0 | 0 | 0.23 | 0 | 0 | 0 | 0 | 0 | 1.44 | 6.05 | 7.18 | 0 | 8.07 | 9.10 | 4.16 | 0 | 0 | 0.53 | 0 | 0 | 0 | 0 |
| 2.65 | 2.86 | 0.22 | 0 | 1.78 | 2.05 | 0.09 | 0.01 | 0 | 1.35 | 1.77 | 0 | 0 | 0.60 | 0 | 0 | 0 | 1.82 | 0 | 0.02 | 0 | 0.01 | 0 | 0.34 | 2.87 | 4.92 | 0 | 8.34 | 10.79 | 5.99 | 0 | 0.36 | 4.68 | 0 | 0 | 0 | 0 |
| 2.75 | 2.72 | 0.33 | 0.04 | 0.66 | 1.78 | 0.63 | 0.23 | 0 | 2.50 | 0.75 | 0 | 0 | 0.28 | 0 | 0 | 0 | 6.25 | 0.01 | 0.50 | 0 | 0.04 | 0 | 0.04 | 1.16 | 1.38 | 0 | 8.08 | 9.39 | 3.99 | 0 | 2.93 | 9.15 | 0 | 0 | 0 | 0 |
| 2.85 | 1.41 | 0.57 | 0.18 | 0.22 | 2.05 | 1.92 | 0.99 | 0 | 3.56 | 0.32 | 0 | 0.01 | 0.10 | 0 | 0 | 0 | 10.08 | 0.22 | 1.30 | 0 | 0.67 | 0 | 0 | 2.10 | 0.17 | 0 | 5.43 | 5.79 | 1.93 | 0 | 5.54 | 7.34 | 0 | 0 | 0 | 0 |
| 2.95 | 0.55 | 0.95 | 0.76 | 0.08 | 2.31 | 3.07 | 1.88 | 0.06 | 6.63 | 0.10 | 0 | 0.03 | 0.19 | 0 | 0 | 0 | 10.09 | 0.60 | 3.38 | 0 | 2.77 | 0 | 0 | 2.67 | 0 | 0 | 3.10 | 3.01 | 1.29 | 0 | 5.77 | 4.34 | 0 | 0 | 0 | 0.33 |
| 3.05 | 0.19 | 1.42 | 2.00 | 0.01 | 1.96 | 2.79 | 2.37 | 0.72 | 5.84 | 0.04 | 0 | 0.12 | 0.38 | 0 | 0 | 0 | 7.99 | 1.29 | 4.53 | 0.24 | 3.56 | 0 | 0 | 2.20 | 0 | 0 | 1.37 | 1.30 | 1.31 | 0.03 | 3.07 | 2.85 | 0.09 | 0 | 0 | 9.93 |
| 3.15 | 0.04 | 1.88 | 3.46 | 0.02 | 1.16 | 1.90 | 1.88 | 3.19 | 2.77 | 0 | 0.08 | 0.25 | 0.81 | 0.04 | 0 | 0 | 6.68 | 1.81 | 3.79 | 1.43 | 1.80 | 0 | 0 | 1.37 | 0 | 0 | 0.70 | 0.74 | 1.14 | 0.16 | 1.51 | 1.68 | 0.59 | 0 | 0 | 14.08 |
| 3.25 | 0.01 | 2.18 | 4.56 | 0.02 | 0.64 | 0.95 | 1.96 | 7.78 | 1.71 | 0 | 0.43 | 0.57 | 1.15 | 0.24 | 0 | 0 | 5.07 | 1.46 | 2.67 | 2.79 | 0.33 | 0 | 0 | 0.35 | 0 | 0 | 0.29 | 0.34 | 1.11 | 0.81 | 0.43 | 1.39 | 1.48 | 0.05 | 0 | 1.78 |
| 3.35 | 0 | 2.46 | 4.76 | 0.08 | 0.39 | 0.55 | 1.33 | 12.12 | 1.80 | 0 | 1.08 | 1.05 | 1.40 | 0.86 | 0 | 0.05 | 3.44 | 1.33 | 1.12 | 2.17 | 0.03 | 0 | 0 | 0.11 | 0 | 0 | 0.14 | 0.19 | 0.97 | 2.45 | 0.10 | 2.34 | 1.27 | 0.25 | 0.03 | 0.03 |
| 3.45 | 0 | 2.15 | 3.64 | 0.28 | 0.52 | 0.18 | 0.63 | 10.51 | 1.12 | 0.03 | 1.69 | 1.30 | 1.27 | 1.57 | 0.01 | 0.07 | 1.95 | 1.60 | 0.37 | 0.98 | 0.01 | 0 | 0.02 | 0.17 | 0 | 0 | 0.03 | 0.06 | 0.98 | 3.82 | 0 | 3.63 | 0.43 | 1.81 | 0.81 | 0 |
| 3.55 | 0 | 1.62 | 2.45 | 0.59 | 0.74 | 0.10 | 0.22 | 6.06 | 0.36 | 0.12 | 1.73 | 1.59 | 0.80 | 2.15 | 0.12 | 0.27 | 0.99 | 1.81 | 0.04 | 0.24 | 0 | 0 | 0.02 | 0.35 | 0 | 0 | 0.02 | 0.04 | 0.93 | 3.11 | 0 | 3.42 | 0.08 | 5.05 | 5.28 | 0 |
| 3.65 | 0 | 1.07 | 1.48 | 0.94 | 0.83 | 0.03 | 0.03 | 2.67 | 0.04 | 0.23 | 2.20 | 1.66 | 0.60 | 2.04 | 0.99 | 0.80 | 0.46 | 1.93 | 0 | 0.38 | 0 | 0 | 0.13 | 1.12 | 0 | 0 | 0 | 0 | 1.18 | 1.62 | 0 | 2.18 | 0.10 | 4.25 | 9.28 | 0 |
| 3.75 | 0 | 0.47 | 0.92 | 1.13 | 0.99 | 0.03 | 0.11 | 0.70 | 0 | 0.45 | 2.29 | 1.47 | 0.61 | 1.53 | 3.13 | 1.64 | 0.13 | 1.75 | 0 | 0.64 | 0.10 | 0 | 0.35 | 1.49 | 0 | 0 | 0 | 0.04 | 1.04 | 1.10 | 0 | 1.64 | 0.63 | 1.39 | 6.16 | 0 |
| 3.85 | 0 | 0.17 | 0.64 | 0.95 | 0.97 | 0.08 | 0.37 | 0.24 | 0.01 | 0.71 | 1.94 | 0.96 | 0.80 | 1.19 | 4.31 | 2.46 | 0.04 | 1.53 | 0 | 1.25 | 0.35 | 0.06 | 0.60 | 2.66 | 0 | 0 | 0.03 | 0.16 | 1.37 | 0.53 | 0 | 1.13 | 0.95 | 0.23 | 2.52 | 0 |
| 3.95 | 0 | 0.20 | 0.39 | 0.93 | 0.81 | 0.20 | 0.69 | 0.02 | 0.23 | 0.88 | 0.98 | 0.81 | 0.82 | 1.32 | 2.48 | 3.06 | 0 | 1.39 | 0 | 1.18 | 1.06 | 0.31 | 0.78 | 3.39 | 0.06 | 0.06 | 0.18 | 0.55 | 1.21 | 0.11 | 0 | 1.17 | 1.02 | 0.07 | 0.76 | 0 |
| 4.05 | 0 | 0.51 | 0.52 | 1.07 | 1.22 | 0.54 | 0.85 | 0.01 | 1.06 | 1.00 | 0.40 | 0.73 | 0.61 | 1.24 | 0.46 | 3.22 | 0 | 1.28 | 0 | 0.99 | 2.01 | 0.94 | 0.73 | 3.55 | 0.43 | 0.40 | 0.43 | 0.92 | 0.54 | 0.01 | 0 | 1.12 | 0.88 | 0 | 0.16 | 0 |
| 4.15 | 0 | 0.90 | 0.71 | 1.24 | 1.45 | 0.82 | 0.66 | 0 | 1.32 | 0.90 | 0.32 | 0.82 | 0.58 | 1.01 | 0.02 | 2.44 | 0 | 1.15 | 0 | 0.61 | 3.06 | 2.16 | 0.51 | 2.93 | 1.54 | 0.91 | 0.77 | 0.97 | 0.19 | 0 | 0 | 0.82 | 0.69 | 0 | 0 | 0 |
| 4.25 | 0 | 1.06 | 0.64 | 1.65 | 1.50 | 0.84 | 0.43 | 0 | 0.72 | 0.90 | 0.53 | 1.27 | 0.81 | 0.70 | 0 | 2.14 | 0 | 0.95 | 0 | 0.24 | 3.04 | 3.12 | 0.50 | 2.57 | 1.55 | 1.00 | 0.90 | 1.10 | 0.03 | 0 | 0.05 | 0.55 | 0.58 | 0 | 0 | 0 |
| 4.35 | 0 | 1.09 | 0.53 | 1.73 | 0.98 | 0.48 | 0.18 | 0 | 0.39 | 1.22 | 0.82 | 1.52 | 0.98 | 0.56 | 0 | 1.70 | 0 | 0.76 | 0 | 0.13 | 2.47 | 3.43 | 0.92 | 1.70 | 0.90 | 0.93 | 0.90 | 1.12 | 0.01 | 0.01 | 0.18 | 0.19 | 0.57 | 0 | 0 | 0 |
| 4.45 | 0 | 1.05 | 0.36 | 1.54 | 0.75 | 0.30 | 0.07 | 0 | 0.40 | 1.48 | 0.93 | 1.43 | 1.13 | 0.73 | 0 | 1.21 | 0 | 0.60 | 0 | 0.19 | 1.45 | 2.54 | 1.49 | 0.71 | 0.25 | 0.79 | 0.54 | 1.21 | 0.12 | 0.03 | 0.98 | 0.17 | 0.79 | 0 | 0 | 0 |
| 4.55 | 0 | 1.44 | 0.21 | 1.34 | 0.55 | 0.35 | 0.01 | 0 | 0.35 | 1.47 | 0.81 | 1.42 | 1.29 | 1.12 | 0.15 | 0.75 | 0 | 0.58 | 0.03 | 0.48 | 0.48 | 2.66 | 1.97 | 0.11 | 0.01 | 0.41 | 0.28 | 1.43 | 0.50 | 0.10 | 2.17 | 0.52 | 0.92 | 0 | 0.02 | 0 |
| 4.65 | 0 | 1.83 | 0.31 | 1.14 | 0.59 | 0.84 | 0.01 | 0 | 0.18 | 1.19 | 0.68 | 1.21 | 1.34 | 1.30 | 1.17 | 0.47 | 0 | 0.70 | 0.18 | 1.16 | 0.20 | 1.50 | 1.86 | 0.03 | 0.04 | 0.31 | 0.21 | 1.58 | 0.78 | 0.35 | 2.48 | 0.98 | 1.12 | 0 | 0.03 | 0 |
| 4.75 | 0.01 | 1.71 | 0.59 | 0.88 | 0.85 | 1.60 | 0.02 | 0 | 0.05 | 1.35 | 0.65 | 0.99 | 1.33 | 1.58 | 2.82 | 0.19 | 0 | 0.88 | 0.37 | 1.65 | 0.03 | 0.70 | 1.63 | 0.02 | 0.17 | 0.65 | 0.24 | 1.65 | 0.96 | 0.81 | 1.44 | 1.11 | 1.22 | 0 | 0.25 | 0 |
| 4.85 | 0.03 | 1.34 | 0.89 | 0.94 | 1.23 | 1.96 | 0.20 | 0 | 0.02 | 1.56 | 0.67 | 0.70 | 1.15 | 1.59 | 3.25 | 0.24 | 0 | 1.07 | 0.63 | 2.58 | 0 | 0.22 | 1.49 | 0.12 | 0.62 | 1.25 | 0.68 | 1.39 | 1.01 | 1.44 | 0.53 | 0.76 | 1.72 | 0 | 0.57 | 0 |
| 4.95 | 0.18 | 0.80 | 1.28 | 1.06 | 1.67 | 1.84 | 0.66 | 0 | 0.14 | 1.71 | 0.78 | 0.46 | 0.92 | 0.93 | 3.05 | 0.34 | 0 | 1.48 | 0.87 | 2.79 | 0 | 0.16 | 1.48 | 0.36 | 1.60 | 2.07 | 0.83 | 0.90 | 0.84 | 1.74 | 0.16 | 0.29 | 1.78 | 0.01 | 0.66 | 0 |
| 5.05 | 0.60 | 0.61 | 1.25 | 1.08 | 2.22 | 1.57 | 1.89 | 0 | 0.54 | 1.63 | 1.05 | 0.29 | 0.85 | 0.45 | 2.38 | 0.90 | 0 | 1.75 | 1.05 | 2.63 | 0 | 0.53 | 1.75 | 0.69 | 2.18 | 3.05 | 1.03 | 0.46 | 0.58 | 1.42 | 0.27 | 0.05 | 1.72 | 0.12 | 0.63 | 0 |
| 5.15 | 1.64 | 0.82 | 1.22 | 1.24 | 2.28 | 1.10 | 3.23 | 0 | 1.51 | 1.42 | 1.39 | 0.29 | 1.14 | 0.34 | 1.07 | 1.42 | 0 | 1.74 | 1.17 | 2.06 | 0 | 1.08 | 1.98 | 0.91 | 2.61 | 3.92 | 1.18 | 0.19 | 0.45 | 1.07 | 0.84 | 0 | 1.72 | 0.56 | 0.92 | 0.08 |
| 5.25 | 3.16 | 1.27 | 1.16 | 1.06 | 1.75 | 0.95 | 3.25 | 0 | 2.81 | 1.35 | 1.46 | 0.52 | 1.37 | 0.31 | 0.21 | 1.81 | 0.03 | 1.55 | 1.48 | 1.32 | 0.01 | 2.18 | 1.59 | 0.75 | 2.16 | 4.60 | 1.62 | 0.06 | 0.58 | 1.01 | 2.35 | 0.01 | 1.61 | 2.64 | 1.42 | 1.67 |
| 5.35 | 4.25 | 1.51 | 1.09 | 0.90 | 1.21 | 0.88 | 2.24 | 0 | 3.33 | 1.31 | 1.24 | 0.88 | 1.55 | 0.50 | 0.02 | 1.79 | 0.08 | 1.43 | 1.85 | 1.28 | 0.03 | 2.74 | 1.06 | 0.61 | 2.05 | 3.89 | 1.64 | 0.10 | 0.86 | 1.57 | 3.13 | 0 | 1.40 | 3.63 | 1.25 | 7.67 |
| 5.45 | 3.77 | 1.13 | 0.88 | 0.87 | 0.92 | 1.43 | 1.13 | 0 | 2.39 | 1.05 | 1.21 | 1.32 | 1.32 | 0.86 | 0 | 2.02 | 0.15 | 1.31 | 2.19 | 1.23 | 0.09 | 2.56 | 0.74 | 0.63 | 1.55 | 2.94 | 1.64 | 0.20 | 1.27 | 2.21 | 2.90 | 0.06 | 1.62 | 3.12 | 0.51 | 6.67 |
| 5.55 | 2.60 | 0.60 | 0.72 | 1.11 | 0.80 | 1.86 | 1.08 | 0 | 0.95 | 0.92 | 1.41 | 1.60 | 1.19 | 1.33 | 0 | 1.20 | 0.40 | 1.15 | 2.19 | 1.45 | 0.30 | 1.55 | 0.49 | 0.71 | 1.10 | 2.23 | 1.05 | 0.30 | 1.64 | 2.00 | 1.55 | 0.15 | 1.89 | 1.26 | 0.25 | 1.32 |
| 5.65 | 1.43 | 0.22 | 0.54 | 1.30 | 0.68 | 1.93 | 1.60 | 0 | 0.24 | 0.78 | 1.72 | 1.51 | 1.17 | 1.61 | 0 | 0.89 | 0.55 | 0.84 | 2.12 | 1.51 | 0.69 | 0.67 | 0.43 | 0.52 | 0.76 | 1.42 | 0.44 | 0.39 | 1.49 | 1.83 | 0.51 | 0.49 | 1.56 | 0.39 | 0.67 | 0.05 |
| 5.75 | 1.01 | 0.07 | 0.28 | 1.15 | 0.62 | 1.76 | 1.48 | 0 | 0.09 | 0.67 | 1.99 | 1.38 | 1.32 | 1.69 | 0 | 0.49 | 0.74 | 0.59 | 2.07 | 1.21 | 1.19 | 0.22 | 0.41 | 0.44 | 0.41 | 0.77 | 0.19 | 0.32 | 1.17 | 1.86 | 0.08 | 0.64 | 1.36 | 0.31 | 1.36 | 0 |
| 5.85 | 1.48 | 0.08 | 0.17 | 0.89 | 0.69 | 1.70 | 1.46 | 0 | 0.28 | 0.70 | 1.79 | 1.40 | 1.36 | 1.59 | 0 | 0.33 | 1.03 | 0.47 | 1.81 | 0.60 | 1.75 | 0.04 | 0.62 | 0.13 | 0.17 | 0.39 | 0.11 | 0.22 | 1.06 | 1.76 | 0.02 | 0.67 | 1.29 | 0.98 | 1.66 | 0 |
| 5.95 | 2.41 | 0.19 | 0.05 | 0.66 | 0.64 | 1.46 | 1.66 | 0.04 | 0.50 | 0.77 | 1.55 | 1.49 | 1.35 | 1.24 | 0 | 0.13 | 1.09 | 0.43 | 1.85 | 0.49 | 2.29 | 0.01 | 0.83 | 0.06 | 0.26 | 0.07 | 0.04 | 0.15 | 1.11 | 1.51 | 0.01 | 0.51 | 1.19 | 1.36 | 1.42 | 0.01 |

At 650 K:

| r (Å) | Li–Li | Li–O | Li–Na | Li–S | Li–Cu | Li–Ag | Li–In | Li–Sn | O–O | O–Na | O–S | O–Cu | O–Ag | O–In | O–Sn | Na–Na | Na–S | Na–Cu | Na–Ag | Na–In | Na–Sn | S–S | S–Cu | S–Ag | S–In | S–Sn | Cu–Cu | Cu–Ag | Cu–In | Cu–Sn | Ag–Ag | Ag–In | Ag–Sn | In–In | In–Sn | Sn–Sn |
| --- | --- | --- | --- | --- | --- | --- | --- | --- | --- | --- | --- | --- | --- | --- | --- | --- | --- | --- | --- | --- | --- | --- | --- | --- | --- | --- | --- | --- | --- | --- | --- | --- | --- | --- | --- | --- |
| 1.55 | 0 | 0.01 | 0 | 0 | 0 | 0 | 0 | 0 | 0 | 0 | 0 | 0 | 0 | 0 | 0 | 0 | 0 | 0 | 0 | 0 | 0 | 0 | 0 | 0 | 0 | 0 | 0 | 0 | 0 | 0 | 0 | 0 | 0 | 0 | 0 | 0 |
| 1.65 | 0 | 0.18 | 0 | 0 | 0 | 0 | 0 | 0 | 0 | 0 | 0 | 0 | 0 | 0 | 0 | 0 | 0 | 0 | 0 | 0 | 0 | 0 | 0 | 0 | 0 | 0 | 0 | 0 | 0 | 0 | 0 | 0 | 0 | 0 | 0 | 0 |
| 1.75 | 0 | 2.36 | 0 | 0 | 0 | 0 | 0 | 0 | 0 | 0 | 0 | 0.08 | 0 | 0 | 0 | 0 | 0 | 0 | 0 | 0 | 0 | 0 | 0 | 0 | 0 | 0 | 0 | 0 | 0 | 0 | 0 | 0 | 0 | 0 | 0 | 0 |
| 1.85 | 0 | 5.44 | 0 | 0 | 0 | 0 | 0 | 0 | 0 | 0 | 0 | 1.08 | 0 | 0.01 | 0.18 | 0 | 0 | 0 | 0 | 0 | 0 | 0 | 0 | 0 | 0 | 0 | 0 | 0 | 0 | 0 | 0 | 0 | 0 | 0 | 0 | 0 |
| 1.95 | 0 | 6.02 | 0 | 0 | 0 | 0 | 0 | 0 | 0 | 0.01 | 0 | 2.80 | 0 | 1.08 | 7.20 | 0 | 0 | 0 | 0 | 0 | 0 | 0 | 0.02 | 0 | 0 | 0 | 0 | 0 | 0 | 0 | 0 | 0 | 0 | 0 | 0 | 0 |
| 2.05 | 0 | 4.24 | 0 | 0 | 0 | 0 | 0 | 0 | 0 | 0.10 | 0 | 2.02 | 0.01 | 5.49 | 18.33 | 0 | 0 | 0 | 0 | 0 | 0 | 0 | 0.77 | 0 | 0 | 0 | 0 | 0 | 0 | 0 | 0 | 0 | 0 | 0 | 0 | 0 |
| 2.15 | 0.11 | 2.21 | 0 | 0.10 | 0.01 | 0 | 0 | 0 | 0 | 0.52 | 0 | 0.78 | 0.18 | 4.64 | 10.99 | 0 | 0 | 0 | 0 | 0 | 0 | 0 | 4.72 | 0 | 0 | 0 | 0.03 | 0 | 0 | 0 | 0 | 0 | 0 | 0 | 0 | 0 |
| 2.25 | 0.53 | 1.01 | 0 | 0.54 | 0.08 | 0 | 0 | 0 | 0 | 1.48 | 0 | 0.28 | 0.44 | 1.36 | 2.66 | 0 | 0 | 0 | 0 | 0 | 0 | 0 | 8.50 | 0.06 | 0.28 | 0 | 0.42 | 0.09 | 0 | 0 | 0 | 0 | 0 | 0 | 0 | 0 |
| 2.35 | 0.81 | 0.54 | 0.02 | 1.13 | 0.24 | 0 | 0 | 0 | 0 | 2.32 | 0 | 0.07 | 0.69 | 0.28 | 0.49 | 0 | 0 | 0 | 0 | 0 | 0 | 0 | 8.12 | 0.67 | 3.43 | 0 | 2.59 | 1.44 | 0.14 | 0 | 0 | 0 | 0 | 0 | 0 | 0 |
| 2.45 | 1.36 | 0.32 | 0.03 | 1.81 | 0.55 | 0.06 | 0 | 0 | 0.02 | 2.39 | 0 | 0.03 | 0.79 | 0.07 | 0.08 | 0 | 0.36 | 0 | 0 | 0 | 0 | 0 | 5.03 | 3.23 | 8.52 | 0 | 5.43 | 5.24 | 1.31 | 0 | 0.05 | 0.05 | 0 | 0 | 0 | 0 |
| 2.55 | 1.82 | 0.36 | 0.03 | 1.89 | 1.21 | 0.13 | 0.01 | 0 | 0.32 | 2.30 | 0 | 0.01 | 0.91 | 0 | 0.01 | 0 | 1.71 | 0 | 0.11 | 0 | 0 | 0 | 2.48 | 4.36 | 6.31 | 0 | 6.71 | 8.76 | 3.47 | 0 | 0.31 | 1.56 | 0 | 0 | 0 | 0 |
| 2.65 | 1.69 | 0.39 | 0.15 | 1.38 | 1.63 | 0.35 | 0.11 | 0 | 1.47 | 1.75 | 0 | 0.01 | 0.60 | 0.01 | 0 | 0 | 3.47 | 0.04 | 0.39 | 0 | 0.04 | 0 | 0.97 | 2.99 | 4.29 | 0 | 6.85 | 9.35 | 4.63 | 0 | 1.71 | 5.53 | 0 | 0 | 0 | 0 |
| 2.75 | 1.60 | 0.58 | 0.43 | 0.76 | 2.01 | 0.85 | 0.49 | 0.04 | 2.66 | 1.06 | 0 | 0.01 | 0.49 | 0 | 0 | 0 | 6.55 | 0.14 | 0.98 | 0 | 0.19 | 0 | 0.51 | 2.87 | 2.35 | 0 | 6.47 | 7.78 | 3.70 | 0 | 2.72 | 6.34 | 0 | 0 | 0 | 0 |
| 2.85 | 1.23 | 0.72 | 0.87 | 0.52 | 1.98 | 1.61 | 0.80 | 0.23 | 3.83 | 0.72 | 0 | 0.06 | 0.43 | 0 | 0 | 0 | 8.31 | 0.39 | 1.83 | 0.02 | 1.15 | 0 | 0.21 | 2.34 | 1.21 | 0 | 4.73 | 5.09 | 2.63 | 0.02 | 5.63 | 6.17 | 0.01 | 0 | 0 | 0.03 |
| 2.95 | 0.84 | 0.95 | 1.46 | 0.29 | 1.83 | 1.79 | 1.51 | 0.66 | 5.23 | 0.41 | 0 | 0.09 | 0.44 | 0.03 | 0 | 0 | 8.63 | 0.72 | 2.48 | 0.13 | 1.70 | 0 | 0.06 | 1.82 | 0.15 | 0 | 2.93 | 3.47 | 1.93 | 0.06 | 3.27 | 5.03 | 0.02 | 0 | 0 | 1.09 |
| 3.05 | 0.52 | 1.29 | 2.29 | 0.16 | 1.47 | 1.96 | 2.05 | 1.93 | 5.11 | 0.19 | 0.02 | 0.20 | 0.54 | 0.05 | 0 | 0 | 6.91 | 1.33 | 3.09 | 0.54 | 2.36 | 0 | 0.02 | 1.70 | 0.11 | 0 | 1.95 | 1.94 | 1.68 | 0.11 | 2.82 | 3.34 | 0.21 | 0 | 0 | 7.81 |
| 3.15 | 0.17 | 1.58 | 2.93 | 0.14 | 1.41 | 1.75 | 2.12 | 4.39 | 3.54 | 0.13 | 0.14 | 0.36 | 0.80 | 0.21 | 0 | 0 | 6.02 | 1.47 | 2.85 | 1.26 | 2.07 | 0 | 0.01 | 1.41 | 0 | 0 | 1.29 | 1.23 | 1.04 | 0.43 | 1.68 | 2.37 | 0.50 | 0 | 0.01 | 12.00 |
| 3.25 | 0.07 | 1.83 | 3.06 | 0.14 | 0.89 | 1.25 | 1.73 | 7.04 | 2.17 | 0.06 | 0.43 | 0.62 | 0.83 | 0.48 | 0 | 0.03 | 4.19 | 1.75 | 2.55 | 1.81 | 0.99 | 0 | 0.02 | 0.89 | 0 | 0 | 0.75 | 0.68 | 0.97 | 1.18 | 1.12 | 2.17 | 0.87 | 0.27 | 0.03 | 4.79 |
| 3.35 | 0.03 | 1.97 | 3.35 | 0.18 | 0.80 | 0.85 | 1.25 | 9.22 | 1.61 | 0.08 | 0.90 | 0.89 | 0.92 | 0.84 | 0.01 | 0.15 | 3.30 | 1.74 | 1.57 | 1.66 | 0.42 | 0 | 0.03 | 0.42 | 0 | 0 | 0.40 | 0.46 | 1.00 | 2.15 | 0.36 | 2.19 | 1.09 | 0.43 | 0.36 | 0.60 |
| 3.45 | 0 | 1.88 | 2.97 | 0.28 | 0.56 | 0.53 | 0.82 | 8.24 | 1.13 | 0.12 | 1.27 | 1.19 | 1.03 | 1.23 | 0.06 | 0.58 | 2.20 | 1.53 | 1.11 | 1.47 | 0.18 | 0 | 0.06 | 0.50 | 0 | 0 | 0.34 | 0.34 | 1.08 | 2.80 | 0.31 | 3.04 | 0.74 | 1.68 | 1.70 | 0 |
| 3.55 | 0 | 1.63 | 2.41 | 0.42 | 0.68 | 0.27 | 0.47 | 6.43 | 0.62 | 0.18 | 1.74 | 1.38 | 0.88 | 1.71 | 0.34 | 0.82 | 1.63 | 1.72 | 0.48 | 0.95 | 0.05 | 0.05 | 0.12 | 0.69 | 0 | 0 | 0.18 | 0.21 | 0.91 | 2.87 | 0.02 | 2.85 | 0.46 | 3.03 | 4.63 | 0 |
| 3.65 | 0 | 1.22 | 1.82 | 0.79 | 0.72 | 0.20 | 0.27 | 3.37 | 0.23 | 0.31 | 1.96 | 1.49 | 0.83 | 1.85 | 1.16 | 1.25 | 1.08 | 1.50 | 0.18 | 0.78 | 0.11 | 0 | 0.19 | 1.28 | 0 | 0 | 0.17 | 0.13 | 1.01 | 2.04 | 0.02 | 2.42 | 0.37 | 2.85 | 6.85 | 0 |
| 3.75 | 0 | 0.80 | 1.43 | 0.76 | 0.78 | 0.22 | 0.27 | 1.68 | 0.09 | 0.46 | 2.20 | 1.23 | 0.83 | 1.70 | 2.51 | 1.47 | 0.67 | 1.58 | 0.10 | 0.80 | 0.33 | 0.06 | 0.30 | 1.52 | 0 | 0 | 0.12 | 0.19 | 1.06 | 1.10 | 0.02 | 1.72 | 0.49 | 2.84 | 6.03 | 0 |
| 3.85 | 0 | 0.53 | 0.97 | 1.00 | 0.86 | 0.22 | 0.31 | 0.75 | 0.06 | 0.62 | 1.93 | 1.13 | 0.74 | 1.33 | 3.35 | 1.92 | 0.34 | 1.41 | 0.02 | 0.69 | 0.69 | 0.19 | 0.45 | 2.34 | 0.06 | 0.01 | 0.15 | 0.30 | 1.03 | 0.66 | 0 | 1.49 | 0.77 | 1.21 | 3.47 | 0 |
| 3.95 | 0 | 0.49 | 0.84 | 1.00 | 0.95 | 0.31 | 0.48 | 0.33 | 0.38 | 0.74 | 1.39 | 0.94 | 0.75 | 1.27 | 2.59 | 2.12 | 0.17 | 1.22 | 0 | 1.00 | 1.14 | 0.61 | 0.58 | 2.78 | 0.17 | 0.12 | 0.25 | 0.41 | 0.90 | 0.30 | 0 | 1.13 | 0.82 | 0.46 | 1.57 | 0 |
| 4.05 | 0 | 0.58 | 0.65 | 1.23 | 1.30 | 0.40 | 0.62 | 0.13 | 0.91 | 0.81 | 0.74 | 0.91 | 0.71 | 1.19 | 1.20 | 2.38 | 0.11 | 1.18 | 0 | 0.76 | 1.86 | 1.24 | 0.69 | 2.79 | 0.55 | 0.26 | 0.47 | 0.70 | 0.72 | 0.12 | 0.02 | 0.88 | 0.75 | 0.18 | 0.47 | 0 |
| 4.15 | 0 | 0.78 | 0.69 | 1.13 | 1.19 | 0.50 | 0.52 | 0.09 | 1.11 | 0.87 | 0.45 | 0.91 | 0.70 | 1.02 | 0.36 | 2.34 | 0.08 | 0.98 | 0.03 | 0.53 | 2.26 | 1.85 | 0.63 | 2.64 | 1.04 | 0.66 | 0.54 | 1.02 | 0.48 | 0.05 | 0.10 | 0.81 | 0.75 | 0.03 | 0.10 | 0 |
| 4.25 | 0 | 0.87 | 0.64 | 1.39 | 1.30 | 0.56 | 0.40 | 0.03 | 0.82 | 0.99 | 0.48 | 1.12 | 0.87 | 0.78 | 0.04 | 2.09 | 0.03 | 0.95 | 0 | 0.52 | 2.37 | 2.62 | 0.77 | 2.56 | 1.22 | 0.91 | 0.69 | 1.12 | 0.27 | 0.05 | 0.29 | 0.58 | 0.69 | 0 | 0.02 | 0 |
| 4.35 | 0 | 1.08 | 0.61 | 1.47 | 1.17 | 0.71 | 0.35 | 0.03 | 0.47 | 1.17 | 0.65 | 1.34 | 0.97 | 0.69 | 0 | 1.64 | 0.01 | 0.88 | 0.03 | 0.41 | 1.91 | 2.95 | 1.08 | 1.67 | 1.04 | 0.96 | 0.61 | 1.30 | 0.19 | 0.07 | 0.56 | 0.50 | 0.71 | 0 | 0 | 0 |
| 4.45 | 0 | 1.13 | 0.55 | 1.40 | 0.82 | 0.69 | 0.24 | 0.01 | 0.33 | 1.36 | 0.72 | 1.43 | 1.06 | 0.88 | 0.05 | 1.36 | 0 | 0.83 | 0.10 | 0.35 | 1.42 | 2.55 | 1.46 | 1.13 | 0.47 | 0.73 | 0.58 | 1.25 | 0.25 | 0.11 | 0.97 | 0.57 | 0.70 | 0 | 0.01 | 0 |
| 4.55 | 0.01 | 1.34 | 0.55 | 1.23 | 0.86 | 0.76 | 0.18 | 0 | 0.29 | 1.40 | 0.84 | 1.32 | 1.16 | 1.15 | 0.33 | 1.08 | 0 | 0.80 | 0.11 | 0.74 | 1.06 | 2.07 | 1.41 | 0.58 | 0.22 | 0.67 | 0.42 | 1.35 | 0.35 | 0.27 | 1.39 | 0.64 | 0.92 | 0 | 0.02 | 0 |
| 4.65 | 0.01 | 1.61 | 0.61 | 1.18 | 0.85 | 0.89 | 0.16 | 0.01 | 0.21 | 1.37 | 0.76 | 1.21 | 1.14 | 1.37 | 1.22 | 0.82 | 0 | 0.80 | 0.25 | 1.12 | 0.59 | 1.64 | 1.64 | 0.34 | 0.17 | 0.45 | 0.48 | 1.36 | 0.49 | 0.42 | 1.53 | 0.91 | 1.15 | 0.01 | 0.13 | 0 |
| 4.75 | 0.03 | 1.54 | 0.69 | 1.21 | 1.03 | 1.09 | 0.24 | 0.01 | 0.13 | 1.35 | 0.71 | 1.01 | 1.22 | 1.40 | 2.39 | 0.89 | 0.02 | 1.09 | 0.39 | 1.76 | 0.29 | 1.16 | 1.59 | 0.21 | 0.46 | 0.71 | 0.52 | 1.23 | 0.72 | 0.84 | 1.39 | 0.81 | 1.31 | 0.01 | 0.26 | 0 |
| 4.85 | 0.15 | 1.35 | 0.88 | 1.28 | 1.23 | 1.39 | 0.52 | 0.01 | 0.13 | 1.47 | 0.76 | 0.78 | 1.14 | 1.31 | 2.97 | 1.05 | 0.01 | 1.34 | 0.64 | 1.74 | 0.18 | 0.86 | 1.49 | 0.28 | 0.73 | 1.16 | 0.62 | 1.16 | 0.92 | 1.13 | 1.00 | 0.59 | 1.58 | 0.11 | 0.54 | 0 |
| 4.95 | 0.49 | 1.08 | 0.96 | 1.21 | 1.55 | 1.53 | 0.89 | 0 | 0.27 | 1.48 | 0.85 | 0.61 | 1.19 | 1.01 | 2.73 | 0.80 | 0.02 | 1.37 | 0.95 | 2.22 | 0.05 | 0.61 | 1.59 | 0.38 | 1.34 | 1.79 | 0.70 | 0.93 | 0.91 | 1.40 | 0.66 | 0.35 | 1.50 | 0.17 | 0.60 | 0 |
| 5.05 | 1.06 | 0.90 | 1.09 | 1.15 | 1.76 | 1.49 | 1.46 | 0 | 0.69 | 1.51 | 1.03 | 0.46 | 1.05 | 0.61 | 2.18 | 0.91 | 0.02 | 1.58 | 1.10 | 2.35 | 0.05 | 1.08 | 1.80 | 0.56 | 1.67 | 2.82 | 0.85 | 0.67 | 0.71 | 1.38 | 0.78 | 0.24 | 1.64 | 0.45 | 0.68 | 0.02 |
| 5.15 | 1.53 | 0.95 | 1.00 | 1.18 | 1.75 | 1.37 | 2.07 | 0 | 1.44 | 1.50 | 1.11 | 0.48 | 1.11 | 0.43 | 1.43 | 1.05 | 0.10 | 1.46 | 1.24 | 2.17 | 0.03 | 1.11 | 1.51 | 0.58 | 2.05 | 3.49 | 1.26 | 0.42 | 0.77 | 1.29 | 1.26 | 0.10 | 1.64 | 1.01 | 0.81 | 0.37 |
| 5.25 | 2.51 | 1.11 | 1.03 | 1.03 | 1.55 | 1.31 | 2.30 | 0 | 2.26 | 1.33 | 1.32 | 0.61 | 1.21 | 0.40 | 0.67 | 1.11 | 0.15 | 1.42 | 1.40 | 1.60 | 0.04 | 1.77 | 1.50 | 0.75 | 1.87 | 3.96 | 1.36 | 0.30 | 0.83 | 1.25 | 1.89 | 0.04 | 1.69 | 1.86 | 1.02 | 1.98 |
| 5.35 | 3.06 | 1.16 | 0.91 | 1.03 | 1.38 | 1.26 | 2.24 | 0.01 | 2.63 | 1.29 | 1.23 | 0.83 | 1.30 | 0.55 | 0.22 | 1.23 | 0.18 | 1.38 | 1.81 | 1.65 | 0.09 | 1.63 | 1.23 | 0.71 | 1.96 | 3.86 | 1.44 | 0.28 | 0.80 | 1.40 | 1.99 | 0.05 | 1.57 | 2.38 | 1.06 | 5.18 |
| 5.45 | 3.18 | 0.96 | 0.88 | 1.11 | 1.19 | 1.41 | 1.93 | 0.01 | 2.28 | 1.13 | 1.31 | 1.10 | 1.32 | 0.86 | 0.05 | 1.00 | 0.26 | 1.22 | 1.92 | 1.39 | 0.22 | 1.86 | 0.94 | 0.61 | 1.70 | 3.37 | 1.28 | 0.26 | 1.15 | 1.69 | 2.19 | 0.16 | 1.56 | 2.66 | 0.86 | 5.97 |
| 5.55 | 2.76 | 0.72 | 0.60 | 1.10 | 1.02 | 1.63 | 1.54 | 0.01 | 1.44 | 0.97 | 1.49 | 1.34 | 1.29 | 1.21 | 0.01 | 1.13 | 0.42 | 0.87 | 2.00 | 1.46 | 0.43 | 1.40 | 0.73 | 0.55 | 1.33 | 2.62 | 1.05 | 0.29 | 1.33 | 1.88 | 1.87 | 0.22 | 1.57 | 1.81 | 0.68 | 3.14 |
| 5.65 | 2.40 | 0.43 | 0.57 | 1.10 | 0.84 | 1.73 | 1.35 | 0.01 | 0.71 | 0.87 | 1.59 | 1.36 | 1.21 | 1.42 | 0 | 1.03 | 0.52 | 0.91 | 1.81 | 1.25 | 0.76 | 1.21 | 0.67 | 0.52 | 0.95 | 1.63 | 0.70 | 0.25 | 1.34 | 1.78 | 1.15 | 0.30 | 1.54 | 1.02 | 0.76 | 0.84 |
| 5.75 | 1.98 | 0.24 | 0.41 | 1.02 | 0.76 | 1.75 | 1.48 | 0.03 | 0.33 | 0.82 | 1.81 | 1.49 | 1.30 | 1.51 | 0 | 0.67 | 0.69 | 0.71 | 1.86 | 1.25 | 1.22 | 0.57 | 0.67 | 0.40 | 0.65 | 1.10 | 0.39 | 0.21 | 1.23 | 1.82 | 0.46 | 0.47 | 1.47 | 0.95 | 0.96 | 0.11 |
| 5.85 | 1.97 | 0.20 | 0.35 | 0.83 | 0.63 | 1.62 | 1.67 | 0.06 | 0.30 | 0.86 | 1.76 | 1.44 | 1.32 | 1.40 | 0 | 0.50 | 0.79 | 0.66 | 1.82 | 1.00 | 1.60 | 0.37 | 0.65 | 0.27 | 0.59 | 0.57 | 0.27 | 0.27 | 1.09 | 1.79 | 0.15 | 0.51 | 1.41 | 0.90 | 1.29 | 0 |
| 5.95 | 2.20 | 0.22 | 0.27 | 0.67 | 0.59 | 1.49 | 1.82 | 0.22 | 0.42 | 0.92 | 1.55 | 1.43 | 1.23 | 1.15 | 0 | 0.32 | 0.85 | 0.54 | 1.75 | 0.93 | 2.17 | 0.21 | 0.76 | 0.29 | 0.76 | 0.27 | 0.17 | 0.24 | 1.13 | 1.58 | 0.09 | 0.43 | 1.24 | 0.97 | 1.17 | 0.09 |

At 1000 K:

| r (Å) | Li–Li | Li–O | Li–Na | Li–S | Li–Cu | Li–Ag | Li–In | Li–Sn | O–O | O–Na | O–S | O–Cu | O–Ag | O–In | O–Sn | Na–Na | Na–S | Na–Cu | Na–Ag | Na–In | Na–Sn | S–S | S–Cu | S–Ag | S–In | S–Sn | Cu–Cu | Cu–Ag | Cu–In | Cu–Sn | Ag–Ag | Ag–In | Ag–Sn | In–In | In–Sn | Sn–Sn |
| --- | --- | --- | --- | --- | --- | --- | --- | --- | --- | --- | --- | --- | --- | --- | --- | --- | --- | --- | --- | --- | --- | --- | --- | --- | --- | --- | --- | --- | --- | --- | --- | --- | --- | --- | --- | --- |
| 1.55 | 0 | 0.07 | 0 | 0 | 0 | 0 | 0 | 0 | 0 | 0 | 0 | 0 | 0 | 0 | 0 | 0 | 0 | 0 | 0 | 0 | 0 | 0 | 0 | 0 | 0 | 0 | 0 | 0 | 0 | 0 | 0 | 0 | 0 | 0 | 0 | 0 |
| 1.65 | 0 | 0.68 | 0 | 0 | 0 | 0 | 0 | 0 | 0 | 0 | 0 | 0.01 | 0 | 0 | 0 | 0 | 0 | 0 | 0 | 0 | 0 | 0 | 0 | 0 | 0 | 0 | 0 | 0 | 0 | 0 | 0 | 0 | 0 | 0 | 0 | 0 |
| 1.75 | 0 | 2.78 | 0 | 0 | 0 | 0 | 0 | 0 | 0 | 0 | 0 | 0.24 | 0 | 0 | 0 | 0 | 0 | 0 | 0 | 0 | 0 | 0 | 0 | 0 | 0 | 0 | 0 | 0 | 0 | 0 | 0 | 0 | 0 | 0 | 0 | 0 |
| 1.85 | 0 | 4.52 | 0 | 0 | 0 | 0 | 0 | 0 | 0 | 0.01 | 0 | 1.50 | 0 | 0.07 | 0.76 | 0 | 0 | 0 | 0 | 0 | 0 | 0 | 0.03 | 0 | 0 | 0 | 0 | 0 | 0 | 0 | 0 | 0 | 0 | 0 | 0 | 0 |
| 1.95 | 0 | 4.85 | 0 | 0 | 0 | 0 | 0 | 0 | 0 | 0.09 | 0 | 2.28 | 0.01 | 1.73 | 7.99 | 0 | 0 | 0 | 0 | 0 | 0 | 0 | 0.18 | 0 | 0 | 0 | 0 | 0 | 0 | 0 | 0 | 0 | 0 | 0 | 0 | 0 |
| 2.05 | 0.12 | 3.86 | 0 | 0.02 | 0 | 0 | 0 | 0 | 0 | 0.34 | 0 | 1.74 | 0.02 | 4.41 | 15.75 | 0 | 0 | 0 | 0 | 0 | 0 | 0 | 1.97 | 0 | 0 | 0 | 0.03 | 0 | 0 | 0 | 0 | 0 | 0 | 0 | 0 | 0 |
| 2.15 | 0.42 | 2.41 | 0 | 0.25 | 0.03 | 0 | 0 | 0 | 0 | 1.05 | 0 | 0.85 | 0.14 | 4.04 | 10.45 | 0 | 0 | 0 | 0 | 0 | 0 | 0 | 6.07 | 0 | 0.03 | 0 | 0.03 | 0 | 0.02 | 0 | 0 | 0 | 0 | 0 | 0 | 0 |
| 2.25 | 0.59 | 1.54 | 0 | 0.84 | 0.19 | 0.06 | 0 | 0 | 0 | 1.77 | 0 | 0.34 | 0.48 | 1.91 | 3.90 | 0 | 0.06 | 0 | 0 | 0 | 0 | 0 | 7.28 | 0.46 | 0.71 | 0 | 0.95 | 0.27 | 0.06 | 0 | 0 | 0 | 0 | 0 | 0 | 0 |
| 2.35 | 0.73 | 0.95 | 0.02 | 1.05 | 0.48 | 0.02 | 0 | 0 | 0.01 | 2.06 | 0 | 0.16 | 0.69 | 0.63 | 1.10 | 0 | 0.47 | 0 | 0 | 0 | 0 | 0 | 6.78 | 1.37 | 4.00 | 0 | 2.60 | 1.98 | 0.40 | 0 | 0.05 | 0.05 | 0 | 0 | 0 | 0 |
| 2.45 | 1.30 | 0.70 | 0.13 | 1.25 | 0.70 | 0.13 | 0.02 | 0 | 0.09 | 1.99 | 0 | 0.08 | 0.66 | 0.18 | 0.26 | 0 | 1.48 | 0.05 | 0.07 | 0 | 0 | 0 | 3.82 | 3.45 | 6.43 | 0 | 4.68 | 5.15 | 1.39 | 0 | 0 | 0.29 | 0 | 0 | 0 | 0 |
| 2.55 | 1.26 | 0.55 | 0.25 | 1.38 | 1.20 | 0.34 | 0.18 | 0.02 | 0.58 | 1.72 | 0 | 0.05 | 0.63 | 0.06 | 0.07 | 0.04 | 2.53 | 0.09 | 0.20 | 0 | 0.01 | 0 | 2.74 | 3.20 | 6.17 | 0 | 5.98 | 7.32 | 3.17 | 0 | 1.03 | 2.26 | 0 | 0 | 0 | 0 |
| 2.65 | 1.60 | 0.58 | 0.53 | 1.25 | 1.50 | 0.54 | 0.28 | 0.15 | 1.64 | 1.43 | 0 | 0.07 | 0.57 | 0.02 | 0.02 | 0 | 4.53 | 0.15 | 0.48 | 0 | 0.11 | 0 | 1.66 | 3.63 | 4.01 | 0 | 5.44 | 7.94 | 3.50 | 0.01 | 1.78 | 4.46 | 0 | 0 | 0 | 0 |
| 2.75 | 1.51 | 0.67 | 0.84 | 0.70 | 1.57 | 0.89 | 0.51 | 0.35 | 2.76 | 1.04 | 0 | 0.08 | 0.49 | 0.05 | 0 | 0.08 | 5.84 | 0.48 | 1.14 | 0.08 | 0.41 | 0 | 0.75 | 2.83 | 2.55 | 0 | 4.34 | 6.80 | 3.57 | 0.01 | 3.52 | 6.08 | 0 | 0 | 0 | 0 |
| 2.85 | 1.06 | 0.83 | 1.16 | 0.56 | 1.66 | 0.91 | 1.02 | 0.66 | 3.78 | 0.75 | 0.01 | 0.12 | 0.56 | 0.05 | 0 | 0.11 | 7.26 | 0.72 | 1.80 | 0.13 | 0.98 | 0 | 0.53 | 2.11 | 1.52 | 0 | 4.18 | 4.87 | 2.82 | 0.10 | 3.07 | 5.07 | 0 | 0 | 0 | 0.10 |
| 2.95 | 0.85 | 1.00 | 1.69 | 0.46 | 1.60 | 1.35 | 1.63 | 1.58 | 4.55 | 0.56 | 0.04 | 0.22 | 0.57 | 0.11 | 0 | 0.34 | 6.94 | 1.15 | 2.07 | 0.33 | 1.55 | 0 | 0.30 | 1.93 | 0.66 | 0 | 3.01 | 3.27 | 2.05 | 0.12 | 2.48 | 4.37 | 0.05 | 0 | 0 | 1.62 |
| 3.05 | 0.49 | 1.20 | 1.86 | 0.38 | 1.42 | 1.45 | 1.78 | 2.50 | 4.46 | 0.32 | 0.09 | 0.38 | 0.61 | 0.21 | 0 | 0.50 | 5.76 | 1.09 | 2.20 | 0.82 | 1.80 | 0 | 0.21 | 1.46 | 0.24 | 0 | 2.31 | 2.22 | 1.62 | 0.40 | 2.21 | 3.65 | 0.19 | 0.03 | 0 | 6.32 |
| 3.15 | 0.31 | 1.46 | 2.43 | 0.25 | 1.33 | 1.19 | 1.51 | 4.68 | 3.52 | 0.33 | 0.27 | 0.48 | 0.63 | 0.29 | 0 | 0.44 | 4.92 | 1.41 | 2.24 | 1.22 | 1.81 | 0 | 0.13 | 1.40 | 0.16 | 0 | 1.69 | 1.74 | 1.28 | 0.79 | 1.71 | 2.75 | 0.33 | 0.09 | 0.02 | 10.57 |
| 3.25 | 0.18 | 1.56 | 2.29 | 0.35 | 1.14 | 1.21 | 1.60 | 6.36 | 2.50 | 0.20 | 0.45 | 0.67 | 0.73 | 0.51 | 0.01 | 0.61 | 4.16 | 1.53 | 2.11 | 1.56 | 1.29 | 0 | 0.09 | 1.13 | 0.07 | 0 | 1.27 | 0.83 | 1.00 | 1.30 | 1.27 | 2.49 | 0.56 | 0.36 | 0.19 | 6.00 |
| 3.35 | 0.10 | 1.58 | 2.82 | 0.31 | 0.91 | 0.99 | 1.18 | 7.46 | 1.75 | 0.24 | 0.75 | 0.85 | 0.85 | 0.96 | 0.02 | 0.62 | 3.16 | 1.48 | 1.43 | 1.51 | 0.67 | 0 | 0.10 | 0.86 | 0.08 | 0 | 0.76 | 0.76 | 1.04 | 1.88 | 0.63 | 2.84 | 0.84 | 0.55 | 0.77 | 1.57 |
| 3.45 | 0.11 | 1.66 | 2.39 | 0.44 | 0.83 | 0.88 | 1.06 | 6.75 | 1.15 | 0.21 | 1.13 | 0.97 | 0.79 | 1.18 | 0.14 | 0.93 | 2.41 | 1.54 | 1.38 | 1.47 | 0.47 | 0.02 | 0.08 | 1.01 | 0.02 | 0 | 0.58 | 0.67 | 0.86 | 2.34 | 0.42 | 2.79 | 0.64 | 1.40 | 2.19 | 0.32 |
| 3.55 | 0.06 | 1.41 | 2.30 | 0.49 | 0.84 | 0.56 | 0.55 | 5.40 | 0.77 | 0.25 | 1.48 | 1.14 | 0.82 | 1.51 | 0.49 | 1.09 | 1.83 | 1.20 | 0.85 | 1.22 | 0.23 | 0.09 | 0.14 | 1.11 | 0.02 | 0.01 | 0.49 | 0.47 | 0.87 | 2.19 | 0.26 | 2.81 | 0.66 | 1.69 | 4.08 | 0.01 |
| 3.65 | 0.04 | 1.22 | 1.80 | 0.59 | 0.76 | 0.65 | 0.51 | 3.95 | 0.42 | 0.32 | 1.74 | 1.22 | 0.93 | 1.45 | 1.13 | 1.40 | 1.47 | 1.31 | 0.61 | 1.01 | 0.39 | 0.13 | 0.22 | 1.38 | 0.02 | 0 | 0.27 | 0.45 | 0.90 | 1.89 | 0.44 | 1.79 | 0.58 | 2.59 | 5.53 | 0 |
| 3.75 | 0.02 | 1.01 | 1.39 | 0.84 | 0.67 | 0.60 | 0.49 | 2.22 | 0.24 | 0.43 | 1.91 | 1.20 | 0.81 | 1.50 | 2.15 | 1.83 | 1.02 | 1.23 | 0.48 | 0.90 | 0.64 | 0.35 | 0.30 | 1.36 | 0.09 | 0.04 | 0.30 | 0.39 | 0.91 | 1.44 | 0.19 | 1.54 | 0.73 | 2.27 | 5.30 | 0 |
| 3.85 | 0.03 | 0.82 | 1.16 | 0.93 | 0.79 | 0.44 | 0.42 | 1.25 | 0.18 | 0.54 | 1.80 | 1.12 | 0.87 | 1.36 | 2.69 | 1.57 | 0.73 | 1.13 | 0.40 | 0.82 | 0.90 | 0.51 | 0.34 | 1.96 | 0.15 | 0.08 | 0.26 | 0.58 | 0.93 | 0.83 | 0.08 | 1.47 | 0.73 | 1.74 | 3.71 | 0 |
| 3.95 | 0.01 | 0.68 | 1.01 | 1.04 | 0.91 | 0.39 | 0.45 | 0.66 | 0.46 | 0.64 | 1.44 | 0.97 | 0.82 | 1.21 | 2.40 | 1.31 | 0.54 | 1.16 | 0.23 | 0.75 | 1.20 | 0.90 | 0.54 | 1.96 | 0.37 | 0.14 | 0.42 | 0.55 | 0.89 | 0.42 | 0.09 | 1.22 | 0.80 | 1.09 | 2.10 | 0 |
| 4.05 | 0.02 | 0.74 | 0.86 | 1.15 | 1.05 | 0.39 | 0.58 | 0.33 | 0.88 | 0.77 | 1.06 | 0.97 | 0.82 | 1.12 | 1.59 | 2.07 | 0.32 | 1.21 | 0.25 | 0.78 | 1.58 | 1.30 | 0.70 | 2.15 | 0.51 | 0.31 | 0.43 | 0.77 | 0.73 | 0.26 | 0.23 | 1.00 | 0.88 | 0.57 | 0.99 | 0 |
| 4.15 | 0.02 | 0.86 | 0.67 | 1.12 | 1.03 | 0.46 | 0.38 | 0.23 | 0.97 | 0.87 | 0.80 | 1.00 | 0.84 | 1.02 | 0.75 | 1.24 | 0.20 | 1.12 | 0.11 | 0.63 | 1.86 | 1.92 | 0.68 | 2.26 | 0.82 | 0.45 | 0.51 | 0.81 | 0.60 | 0.14 | 0.36 | 0.97 | 0.63 | 0.20 | 0.40 | 0 |
| 4.25 | 0.04 | 0.87 | 0.63 | 1.25 | 1.07 | 0.55 | 0.44 | 0.13 | 0.80 | 1.04 | 0.64 | 1.08 | 0.95 | 0.89 | 0.25 | 1.67 | 0.13 | 0.95 | 0.16 | 0.72 | 1.68 | 2.09 | 0.79 | 1.98 | 0.89 | 0.69 | 0.53 | 0.98 | 0.56 | 0.15 | 0.39 | 0.83 | 0.69 | 0.13 | 0.18 | 0 |
| 4.35 | 0.01 | 1.05 | 0.71 | 1.25 | 1.06 | 0.61 | 0.34 | 0.12 | 0.50 | 1.09 | 0.65 | 1.25 | 0.95 | 0.92 | 0.08 | 1.52 | 0.08 | 0.90 | 0.25 | 0.57 | 1.65 | 2.13 | 1.07 | 1.65 | 0.84 | 0.79 | 0.52 | 1.24 | 0.44 | 0.17 | 0.56 | 0.80 | 0.76 | 0.05 | 0.05 | 0 |
| 4.45 | 0.07 | 1.15 | 0.59 | 1.25 | 1.15 | 0.71 | 0.29 | 0.04 | 0.33 | 1.31 | 0.69 | 1.32 | 0.99 | 1.04 | 0.13 | 1.62 | 0.09 | 1.02 | 0.31 | 0.69 | 1.27 | 2.06 | 1.30 | 1.37 | 0.57 | 0.78 | 0.54 | 1.29 | 0.38 | 0.25 | 0.80 | 0.73 | 0.85 | 0.07 | 0.08 | 0 |
| 4.55 | 0.09 | 1.25 | 0.71 | 1.23 | 0.97 | 0.83 | 0.37 | 0.05 | 0.27 | 1.34 | 0.73 | 1.25 | 1.13 | 1.18 | 0.49 | 1.17 | 0.05 | 1.07 | 0.35 | 0.90 | 1.05 | 1.93 | 1.48 | 1.07 | 0.47 | 0.73 | 0.58 | 1.07 | 0.40 | 0.39 | 1.02 | 0.57 | 0.91 | 0 | 0.09 | 0 |
| 4.65 | 0.17 | 1.38 | 0.70 | 1.28 | 1.09 | 0.93 | 0.36 | 0.05 | 0.22 | 1.41 | 0.73 | 1.15 | 1.14 | 1.32 | 1.21 | 1.12 | 0.04 | 0.91 | 0.49 | 1.06 | 0.75 | 1.75 | 1.51 | 0.82 | 0.41 | 0.75 | 0.57 | 1.19 | 0.47 | 0.53 | 1.02 | 0.70 | 1.06 | 0.04 | 0.16 | 0 |
| 4.75 | 0.25 | 1.41 | 0.85 | 1.27 | 1.19 | 1.12 | 0.39 | 0.05 | 0.20 | 1.33 | 0.76 | 1.06 | 1.05 | 1.33 | 2.06 | 1.00 | 0.06 | 1.25 | 0.65 | 1.48 | 0.57 | 1.44 | 1.61 | 0.65 | 0.54 | 0.86 | 0.70 | 1.08 | 0.67 | 0.83 | 1.17 | 0.79 | 1.14 | 0.03 | 0.30 | 0 |
| 4.85 | 0.38 | 1.34 | 0.85 | 1.25 | 1.19 | 1.07 | 0.68 | 0.04 | 0.25 | 1.39 | 0.83 | 0.87 | 1.12 | 1.18 | 2.59 | 0.83 | 0.07 | 1.34 | 0.68 | 1.60 | 0.34 | 1.34 | 1.49 | 0.54 | 0.88 | 1.28 | 0.77 | 1.02 | 0.62 | 1.04 | 1.18 | 0.54 | 1.33 | 0.16 | 0.38 | 0 |
| 4.95 | 0.72 | 1.20 | 0.91 | 1.22 | 1.31 | 1.19 | 0.91 | 0.05 | 0.41 | 1.46 | 0.86 | 0.77 | 1.15 | 0.98 | 2.51 | 0.92 | 0.10 | 1.42 | 0.85 | 1.67 | 0.22 | 1.21 | 1.54 | 0.48 | 1.20 | 1.84 | 0.78 | 0.83 | 0.76 | 1.15 | 1.04 | 0.44 | 1.37 | 0.39 | 0.54 | 0.01 |
| 5.05 | 1.04 | 1.12 | 0.96 | 1.17 | 1.37 | 1.29 | 1.18 | 0.02 | 0.77 | 1.45 | 0.98 | 0.69 | 1.13 | 0.74 | 2.09 | 0.84 | 0.08 | 1.32 | 1.11 | 1.87 | 0.19 | 1.11 | 1.47 | 0.65 | 1.24 | 2.43 | 0.92 | 0.80 | 0.93 | 1.21 | 1.17 | 0.35 | 1.45 | 0.55 | 0.71 | 0.08 |
| 5.15 | 1.51 | 1.03 | 0.99 | 1.22 | 1.41 | 1.36 | 1.61 | 0.02 | 1.28 | 1.45 | 1.03 | 0.66 | 1.17 | 0.59 | 1.54 | 0.95 | 0.22 | 1.29 | 1.13 | 1.82 | 0.13 | 1.26 | 1.31 | 0.65 | 1.47 | 2.93 | 1.01 | 0.60 | 0.90 | 1.35 | 1.18 | 0.22 | 1.44 | 0.93 | 0.69 | 0.51 |
| 5.25 | 1.97 | 1.05 | 0.96 | 1.12 | 1.49 | 1.43 | 1.84 | 0.02 | 1.87 | 1.33 | 1.19 | 0.73 | 1.20 | 0.51 | 0.94 | 0.97 | 0.16 | 1.27 | 1.43 | 1.78 | 0.16 | 1.38 | 1.34 | 0.54 | 1.90 | 3.38 | 1.02 | 0.54 | 0.97 | 1.29 | 1.96 | 0.18 | 1.68 | 1.62 | 0.84 | 1.82 |
| 5.35 | 2.50 | 0.99 | 0.90 | 1.11 | 1.35 | 1.48 | 1.95 | 0.03 | 2.20 | 1.23 | 1.29 | 0.88 | 1.25 | 0.59 | 0.51 | 0.99 | 0.20 | 1.17 | 1.42 | 1.68 | 0.25 | 1.23 | 1.18 | 0.58 | 1.73 | 3.46 | 1.11 | 0.43 | 1.10 | 1.38 | 1.55 | 0.14 | 1.77 | 1.82 | 0.97 | 3.87 |
| 5.45 | 2.70 | 0.88 | 0.85 | 1.10 | 1.30 | 1.32 | 1.72 | 0.06 | 2.08 | 1.14 | 1.35 | 0.95 | 1.20 | 0.84 | 0.19 | 0.90 | 0.29 | 1.12 | 1.61 | 1.53 | 0.35 | 1.34 | 1.02 | 0.57 | 1.53 | 3.21 | 1.02 | 0.40 | 1.10 | 1.48 | 1.47 | 0.17 | 1.62 | 2.15 | 0.93 | 5.30 |
| 5.55 | 2.78 | 0.69 | 0.73 | 1.06 | 1.12 | 1.59 | 1.79 | 0.06 | 1.62 | 1.06 | 1.38 | 1.12 | 1.24 | 1.08 | 0.07 | 0.71 | 0.36 | 1.06 | 1.77 | 1.60 | 0.61 | 1.25 | 0.97 | 0.55 | 1.38 | 2.76 | 0.80 | 0.33 | 1.09 | 1.67 | 1.35 | 0.23 | 1.61 | 1.85 | 0.85 | 3.88 |
| 5.65 | 2.57 | 0.52 | 0.64 | 1.05 | 1.07 | 1.60 | 1.69 | 0.05 | 1.07 | 0.98 | 1.56 | 1.26 | 1.26 | 1.29 | 0.02 | 0.81 | 0.50 | 0.84 | 1.69 | 1.40 | 0.78 | 0.94 | 0.95 | 0.47 | 1.29 | 2.10 | 0.82 | 0.38 | 1.20 | 1.68 | 1.01 | 0.34 | 1.51 | 1.36 | 0.84 | 1.63 |
| 5.75 | 2.31 | 0.38 | 0.56 | 0.92 | 0.92 | 1.70 | 1.46 | 0.10 | 0.63 | 1.00 | 1.66 | 1.35 | 1.24 | 1.31 | 0.01 | 0.53 | 0.60 | 0.90 | 1.78 | 1.42 | 1.19 | 0.82 | 0.78 | 0.37 | 0.95 | 1.45 | 0.59 | 0.32 | 1.26 | 1.63 | 0.87 | 0.38 | 1.55 | 1.26 | 1.02 | 0.53 |
| 5.85 | 2.11 | 0.28 | 0.62 | 0.74 | 0.88 | 1.53 | 1.81 | 0.18 | 0.43 | 0.91 | 1.64 | 1.38 | 1.21 | 1.31 | 0.01 | 0.63 | 0.72 | 0.76 | 1.66 | 1.27 | 1.53 | 0.62 | 0.78 | 0.38 | 0.95 | 0.97 | 0.56 | 0.32 | 1.18 | 1.76 | 0.61 | 0.39 | 1.45 | 1.00 | 0.95 | 0.11 |
| 5.95 | 2.15 | 0.28 | 0.51 | 0.76 | 0.83 | 1.41 | 1.83 | 0.34 | 0.42 | 0.97 | 1.55 | 1.43 | 1.20 | 1.15 | 0.01 | 0.45 | 0.69 | 0.78 | 1.76 | 1.10 | 1.95 | 0.48 | 0.73 | 0.31 | 0.97 | 0.58 | 0.39 | 0.34 | 0.98 | 1.55 | 0.43 | 0.39 | 1.36 | 0.93 | 0.99 | 0.12 |

At 1325 K:

| r (Å) | Li–Li | Li–O | Li–Na | Li–S | Li–Cu | Li–Ag | Li–In | Li–Sn | O–O | O–Na | O–S | O–Cu | O–Ag | O–In | O–Sn | Na–Na | Na–S | Na–Cu | Na–Ag | Na–In | Na–Sn | S–S | S–Cu | S–Ag | S–In | S–Sn | Cu–Cu | Cu–Ag | Cu–In | Cu–Sn | Ag–Ag | Ag–In | Ag–Sn | In–In | In–Sn | Sn–Sn |
| --- | --- | --- | --- | --- | --- | --- | --- | --- | --- | --- | --- | --- | --- | --- | --- | --- | --- | --- | --- | --- | --- | --- | --- | --- | --- | --- | --- | --- | --- | --- | --- | --- | --- | --- | --- | --- |
| 1.45 | 0 | 0.01 | 0 | 0 | 0 | 0 | 0 | 0 | 0 | 0 | 0 | 0 | 0 | 0 | 0 | 0 | 0 | 0 | 0 | 0 | 0 | 0 | 0 | 0 | 0 | 0 | 0 | 0 | 0 | 0 | 0 | 0 | 0 | 0 | 0 | 0 |
| 1.55 | 0 | 0.12 | 0 | 0 | 0 | 0 | 0 | 0 | 0 | 0 | 0 | 0.01 | 0 | 0 | 0 | 0 | 0 | 0 | 0 | 0 | 0 | 0 | 0 | 0 | 0 | 0 | 0 | 0 | 0 | 0 | 0 | 0 | 0 | 0 | 0 | 0 |
| 1.65 | 0 | 0.81 | 0 | 0 | 0 | 0 | 0 | 0 | 0 | 0 | 0 | 0.07 | 0 | 0 | 0 | 0 | 0 | 0 | 0 | 0 | 0 | 0 | 0 | 0 | 0 | 0 | 0 | 0 | 0 | 0 | 0 | 0 | 0 | 0 | 0 | 0 |
| 1.75 | 0 | 2.29 | 0 | 0 | 0 | 0 | 0 | 0 | 0 | 0.01 | 0 | 0.50 | 0 | 0 | 0.01 | 0 | 0 | 0 | 0 | 0 | 0 | 0 | 0 | 0 | 0 | 0 | 0 | 0 | 0 | 0 | 0 | 0 | 0 | 0 | 0 | 0 |
| 1.85 | 0.04 | 3.64 | 0 | 0.03 | 0 | 0 | 0 | 0 | 0 | 0.05 | 0 | 1.41 | 0 | 0.10 | 1.56 | 0 | 0 | 0 | 0 | 0 | 0 | 0 | 0.06 | 0 | 0 | 0 | 0 | 0 | 0 | 0 | 0 | 0 | 0 | 0 | 0 | 0 |
| 1.95 | 0.11 | 4.08 | 0 | 0.05 | 0 | 0 | 0 | 0 | 0 | 0.30 | 0 | 1.68 | 0.02 | 1.04 | 8.91 | 0 | 0 | 0 | 0 | 0 | 0 | 0 | 1.31 | 0 | 0 | 0 | 0 | 0 | 0 | 0 | 0 | 0 | 0 | 0 | 0 | 0 |
| 2.05 | 0.10 | 3.62 | 0 | 0.39 | 0.08 | 0 | 0 | 0 | 0 | 0.96 | 0 | 1.03 | 0.23 | 3.17 | 14.39 | 0 | 0 | 0 | 0 | 0 | 0 | 0 | 7.21 | 0 | 0 | 0 | 0.10 | 0.02 | 0 | 0 | 0 | 0 | 0 | 0 | 0 | 0 |
| 2.15 | 0.39 | 3.12 | 0.07 | 0.97 | 0.07 | 0.02 | 0 | 0 | 0 | 1.82 | 0 | 0.81 | 0.37 | 4.27 | 9.98 | 0.07 | 0 | 0 | 0 | 0 | 0 | 0 | 12.07 | 0.23 | 0.07 | 0 | 0.32 | 0.04 | 0 | 0 | 0 | 0 | 0 | 0 | 0 | 0 |
| 2.25 | 0.73 | 2.21 | 0.12 | 1.91 | 0.13 | 0.02 | 0 | 0 | 0.01 | 2.31 | 0 | 0.54 | 0.50 | 3.01 | 4.63 | 0 | 0.18 | 0.02 | 0 | 0 | 0 | 0 | 9.88 | 1.51 | 0.39 | 0 | 0.89 | 0.04 | 0.06 | 0 | 0.06 | 0 | 0 | 0 | 0 | 0 |
| 2.35 | 0.85 | 1.71 | 0.28 | 1.95 | 0.44 | 0.17 | 0.04 | 0.07 | 0.04 | 2.10 | 0 | 0.43 | 0.61 | 1.84 | 1.67 | 0.06 | 0.56 | 0.07 | 0 | 0 | 0 | 0 | 6.15 | 3.34 | 1.56 | 0 | 2.03 | 1.02 | 0.65 | 0 | 0.17 | 0.11 | 0 | 0 | 0 | 0 |
| 2.45 | 1.23 | 1.32 | 0.39 | 1.97 | 0.69 | 0.29 | 0.09 | 0.13 | 0.24 | 1.64 | 0 | 0.37 | 0.51 | 1.22 | 0.64 | 0.10 | 1.77 | 0.29 | 0.18 | 0 | 0.01 | 0 | 3.18 | 3.75 | 2.13 | 0 | 2.65 | 2.17 | 1.25 | 0.01 | 1.06 | 0.82 | 0 | 0 | 0 | 0 |
| 2.55 | 0.82 | 1.19 | 0.79 | 1.66 | 0.93 | 0.28 | 0.22 | 0.38 | 0.84 | 1.36 | 0 | 0.34 | 0.46 | 0.61 | 0.22 | 0.19 | 3.30 | 0.59 | 0.09 | 0 | 0.02 | 0 | 1.61 | 4.57 | 1.99 | 0 | 2.95 | 3.46 | 1.61 | 0.04 | 3.12 | 3.05 | 0 | 0 | 0 | 0 |
| 2.65 | 1.29 | 0.92 | 0.85 | 1.83 | 1.15 | 0.50 | 0.54 | 0.82 | 1.94 | 1.04 | 0.01 | 0.38 | 0.39 | 0.51 | 0.11 | 0.22 | 3.90 | 1.03 | 0.44 | 0.09 | 0.08 | 0 | 1.13 | 3.36 | 1.64 | 0 | 2.68 | 3.70 | 1.86 | 0.07 | 4.69 | 4.49 | 0 | 0 | 0 | 0 |
| 2.75 | 1.24 | 0.74 | 1.22 | 1.53 | 1.27 | 0.89 | 0.72 | 1.64 | 3.05 | 0.82 | 0.03 | 0.37 | 0.38 | 0.32 | 0.03 | 0.16 | 4.94 | 1.29 | 0.59 | 0.25 | 0.23 | 0 | 0.57 | 2.40 | 1.23 | 0 | 2.56 | 3.63 | 1.79 | 0.17 | 4.77 | 4.86 | 0 | 0.08 | 0.03 | 0.02 |
| 2.85 | 1.18 | 0.73 | 1.40 | 1.13 | 1.29 | 0.86 | 1.02 | 2.91 | 3.92 | 0.69 | 0.06 | 0.47 | 0.32 | 0.36 | 0.02 | 0.53 | 4.59 | 1.56 | 0.78 | 0.48 | 0.56 | 0 | 0.44 | 2.09 | 0.89 | 0.01 | 2.03 | 2.97 | 1.75 | 0.45 | 4.67 | 3.99 | 0.04 | 0.45 | 0.10 | 0.38 |
| 2.95 | 0.90 | 0.73 | 1.29 | 1.03 | 1.05 | 0.86 | 1.37 | 3.40 | 4.16 | 0.56 | 0.10 | 0.51 | 0.42 | 0.33 | 0.01 | 1.17 | 4.03 | 1.68 | 1.10 | 0.55 | 0.73 | 0.03 | 0.59 | 1.60 | 0.83 | 0 | 1.99 | 2.60 | 1.64 | 0.71 | 3.76 | 3.70 | 0.11 | 0.50 | 0.41 | 2.14 |
| 3.05 | 0.89 | 0.72 | 1.30 | 0.72 | 1.21 | 0.84 | 1.47 | 4.35 | 4.09 | 0.50 | 0.19 | 0.49 | 0.47 | 0.31 | 0 | 1.40 | 2.99 | 1.92 | 1.24 | 0.68 | 1.41 | 0.10 | 0.41 | 1.31 | 0.88 | 0 | 1.59 | 2.36 | 1.39 | 0.91 | 3.13 | 3.03 | 0.07 | 0.50 | 0.91 | 6.29 |
| 3.15 | 0.79 | 0.82 | 1.47 | 0.61 | 1.10 | 1.17 | 1.34 | 5.07 | 3.53 | 0.48 | 0.35 | 0.56 | 0.47 | 0.42 | 0.02 | 1.15 | 2.99 | 2.05 | 1.38 | 0.85 | 1.80 | 0.12 | 0.38 | 0.85 | 0.83 | 0 | 1.38 | 1.86 | 1.23 | 1.08 | 2.52 | 2.22 | 0.30 | 0.62 | 1.67 | 8.44 |
| 3.25 | 0.55 | 0.92 | 1.28 | 0.55 | 1.18 | 0.94 | 1.62 | 4.84 | 2.61 | 0.48 | 0.46 | 0.63 | 0.54 | 0.45 | 0.04 | 1.31 | 2.07 | 1.83 | 1.45 | 1.23 | 1.94 | 0.44 | 0.37 | 1.11 | 0.57 | 0.01 | 1.17 | 1.52 | 1.12 | 1.26 | 1.90 | 2.00 | 0.39 | 0.67 | 1.89 | 6.31 |
| 3.35 | 0.59 | 0.97 | 1.22 | 0.45 | 1.18 | 1.05 | 1.34 | 4.56 | 1.87 | 0.48 | 0.62 | 0.69 | 0.60 | 0.67 | 0.11 | 1.95 | 1.83 | 1.52 | 1.11 | 1.42 | 1.58 | 0.36 | 0.33 | 0.94 | 0.80 | 0.01 | 1.22 | 1.26 | 1.24 | 1.28 | 1.57 | 1.86 | 0.56 | 0.83 | 2.20 | 2.97 |
| 3.45 | 0.47 | 1.25 | 1.18 | 0.42 | 0.91 | 0.86 | 1.31 | 3.71 | 1.26 | 0.48 | 0.71 | 0.79 | 0.64 | 0.78 | 0.32 | 1.53 | 1.45 | 1.72 | 1.04 | 1.18 | 1.66 | 0.75 | 0.50 | 0.99 | 0.75 | 0.03 | 1.08 | 1.21 | 0.94 | 1.29 | 1.38 | 1.81 | 0.51 | 0.83 | 2.10 | 0.83 |
| 3.55 | 0.63 | 1.34 | 1.05 | 0.50 | 1.02 | 1.05 | 1.19 | 2.74 | 0.84 | 0.58 | 0.92 | 0.83 | 0.73 | 0.86 | 0.66 | 1.74 | 1.51 | 1.39 | 1.05 | 1.36 | 1.38 | 0.88 | 0.41 | 0.97 | 0.67 | 0.02 | 1.01 | 1.01 | 0.80 | 1.24 | 1.13 | 1.36 | 0.67 | 0.74 | 2.44 | 0.24 |
| 3.65 | 0.46 | 1.31 | 1.10 | 0.50 | 0.83 | 0.85 | 1.19 | 2.11 | 0.53 | 0.63 | 1.05 | 0.87 | 0.73 | 1.03 | 1.28 | 1.62 | 1.23 | 1.54 | 1.27 | 1.37 | 1.54 | 1.11 | 0.55 | 0.74 | 0.77 | 0.03 | 1.05 | 0.83 | 0.77 | 1.24 | 0.74 | 1.19 | 0.71 | 0.99 | 2.70 | 0.04 |
| 3.75 | 0.40 | 1.22 | 0.99 | 0.52 | 0.87 | 1.04 | 1.05 | 1.43 | 0.40 | 0.75 | 1.15 | 0.87 | 0.80 | 1.03 | 1.85 | 1.12 | 1.11 | 1.38 | 1.12 | 1.47 | 1.44 | 1.54 | 0.67 | 0.75 | 0.90 | 0.08 | 1.07 | 0.90 | 0.78 | 1.04 | 0.92 | 1.14 | 0.82 | 0.84 | 2.84 | 0.01 |
| 3.85 | 0.58 | 1.11 | 0.86 | 0.69 | 0.77 | 0.72 | 1.00 | 1.14 | 0.39 | 0.72 | 1.27 | 0.96 | 0.80 | 1.08 | 2.27 | 1.58 | 0.86 | 1.23 | 0.99 | 1.23 | 1.28 | 1.58 | 0.60 | 0.96 | 1.01 | 0.06 | 1.04 | 0.84 | 0.76 | 0.88 | 0.83 | 0.83 | 0.80 | 1.02 | 2.93 | 0 |
| 3.95 | 0.50 | 1.00 | 0.86 | 0.55 | 0.89 | 0.90 | 0.95 | 0.85 | 0.59 | 0.77 | 1.33 | 0.94 | 0.87 | 1.02 | 2.14 | 1.15 | 1.00 | 1.21 | 1.18 | 0.91 | 1.48 | 1.86 | 0.88 | 0.96 | 1.04 | 0.13 | 1.01 | 0.90 | 0.79 | 0.69 | 0.71 | 0.99 | 0.86 | 0.85 | 2.35 | 0 |
| 4.05 | 0.38 | 0.93 | 0.86 | 0.75 | 0.87 | 0.76 | 0.79 | 0.77 | 0.91 | 0.77 | 1.18 | 0.99 | 0.92 | 0.93 | 1.63 | 1.13 | 0.78 | 1.10 | 0.95 | 1.26 | 1.30 | 1.98 | 0.94 | 1.02 | 0.99 | 0.14 | 0.97 | 0.92 | 0.92 | 0.72 | 0.53 | 1.00 | 0.77 | 0.74 | 1.80 | 0 |
| 4.15 | 0.41 | 0.85 | 0.80 | 0.72 | 0.86 | 0.75 | 0.61 | 0.57 | 0.95 | 0.86 | 1.12 | 0.98 | 0.99 | 0.81 | 1.06 | 0.97 | 0.89 | 1.07 | 0.96 | 1.04 | 1.20 | 2.38 | 0.86 | 0.87 | 1.18 | 0.33 | 0.86 | 0.82 | 0.96 | 0.61 | 0.64 | 1.02 | 0.73 | 1.02 | 1.42 | 0 |
| 4.25 | 0.52 | 0.85 | 0.81 | 0.72 | 0.89 | 0.76 | 0.70 | 0.43 | 0.79 | 0.83 | 1.01 | 1.03 | 0.99 | 0.85 | 0.53 | 1.06 | 0.83 | 1.02 | 0.99 | 1.06 | 1.07 | 2.94 | 1.06 | 1.07 | 1.08 | 0.35 | 0.80 | 0.84 | 0.83 | 0.60 | 0.56 | 0.93 | 0.70 | 0.65 | 0.94 | 0 |
| 4.35 | 0.42 | 0.99 | 0.75 | 0.89 | 0.97 | 0.86 | 0.69 | 0.39 | 0.55 | 0.97 | 0.93 | 1.07 | 0.95 | 0.84 | 0.34 | 0.70 | 0.64 | 1.13 | 0.82 | 0.98 | 1.13 | 2.63 | 1.11 | 0.93 | 1.17 | 0.57 | 0.75 | 0.86 | 0.80 | 0.64 | 0.65 | 0.79 | 0.73 | 0.72 | 0.82 | 0 |
| 4.45 | 0.54 | 1.08 | 0.78 | 0.72 | 0.87 | 0.74 | 0.60 | 0.30 | 0.37 | 1.04 | 0.90 | 1.07 | 1.06 | 0.94 | 0.39 | 0.75 | 0.67 | 1.12 | 0.79 | 0.92 | 1.05 | 2.27 | 0.98 | 1.03 | 1.39 | 0.81 | 0.78 | 1.02 | 0.84 | 0.68 | 0.59 | 0.70 | 0.66 | 0.76 | 0.60 | 0 |
| 4.55 | 0.56 | 1.21 | 0.83 | 0.88 | 0.89 | 0.89 | 0.65 | 0.30 | 0.26 | 1.16 | 0.85 | 1.04 | 1.13 | 1.18 | 0.73 | 0.84 | 0.86 | 1.13 | 0.85 | 0.80 | 0.82 | 1.67 | 1.11 | 0.98 | 1.07 | 0.79 | 0.77 | 0.89 | 0.88 | 0.71 | 0.65 | 0.85 | 0.77 | 0.78 | 0.49 | 0 |
| 4.65 | 0.49 | 1.41 | 0.72 | 0.98 | 0.88 | 0.88 | 0.56 | 0.26 | 0.25 | 1.23 | 0.87 | 1.05 | 1.08 | 1.45 | 1.33 | 1.00 | 0.71 | 0.98 | 0.96 | 0.89 | 0.77 | 1.63 | 1.26 | 1.20 | 1.03 | 1.04 | 0.78 | 0.91 | 0.96 | 0.80 | 0.93 | 0.84 | 0.77 | 0.90 | 0.42 | 0 |
| 4.75 | 0.73 | 1.53 | 0.84 | 0.96 | 0.94 | 0.83 | 0.76 | 0.31 | 0.31 | 1.35 | 0.93 | 1.04 | 1.15 | 1.51 | 2.00 | 0.72 | 0.86 | 1.03 | 0.91 | 0.81 | 0.71 | 1.28 | 1.16 | 1.09 | 1.19 | 1.37 | 0.74 | 0.95 | 0.91 | 0.92 | 0.79 | 0.86 | 0.79 | 1.01 | 0.39 | 0 |
| 4.85 | 0.70 | 1.54 | 1.05 | 1.16 | 0.97 | 0.94 | 0.81 | 0.26 | 0.38 | 1.39 | 0.93 | 0.97 | 1.13 | 1.56 | 2.35 | 0.71 | 0.77 | 1.20 | 0.84 | 0.85 | 0.67 | 1.43 | 1.16 | 1.06 | 1.38 | 1.59 | 0.71 | 1.04 | 0.90 | 0.98 | 0.94 | 0.84 | 0.99 | 0.84 | 0.35 | 0.01 |
| 4.95 | 1.06 | 1.48 | 0.94 | 1.03 | 0.97 | 1.06 | 0.86 | 0.31 | 0.60 | 1.46 | 0.87 | 1.07 | 1.14 | 1.57 | 2.29 | 0.81 | 0.73 | 1.13 | 0.93 | 0.76 | 0.57 | 1.15 | 1.16 | 1.04 | 0.96 | 1.79 | 0.78 | 0.99 | 1.03 | 1.03 | 0.82 | 0.90 | 1.09 | 1.06 | 0.44 | 0.07 |
| 5.05 | 1.06 | 1.27 | 1.07 | 1.01 | 1.09 | 1.00 | 0.88 | 0.30 | 0.94 | 1.41 | 0.84 | 1.05 | 1.14 | 1.27 | 1.98 | 0.76 | 0.73 | 1.05 | 0.87 | 0.83 | 0.64 | 1.09 | 1.07 | 1.16 | 1.18 | 2.05 | 0.86 | 0.90 | 1.02 | 1.07 | 1.04 | 0.87 | 1.10 | 0.96 | 0.48 | 0.25 |
| 5.15 | 1.46 | 1.21 | 1.00 | 1.24 | 1.04 | 1.12 | 1.15 | 0.37 | 1.30 | 1.32 | 0.96 | 1.02 | 1.13 | 1.10 | 1.45 | 0.79 | 0.70 | 0.97 | 1.04 | 0.92 | 0.69 | 0.76 | 0.98 | 1.11 | 1.07 | 2.02 | 0.89 | 0.94 | 0.90 | 1.09 | 0.81 | 0.90 | 1.17 | 1.00 | 0.44 | 0.86 |
| 5.25 | 1.62 | 0.96 | 1.08 | 1.23 | 1.18 | 1.21 | 1.30 | 0.39 | 1.67 | 1.18 | 1.00 | 1.07 | 1.08 | 0.96 | 1.00 | 0.95 | 0.69 | 0.84 | 1.08 | 0.94 | 0.68 | 0.78 | 0.96 | 0.95 | 1.03 | 1.91 | 0.79 | 0.87 | 1.04 | 1.14 | 0.79 | 1.04 | 1.33 | 0.90 | 0.59 | 2.06 |
| 5.35 | 1.64 | 0.77 | 1.09 | 1.11 | 1.13 | 1.15 | 1.36 | 0.36 | 1.90 | 1.16 | 1.06 | 1.07 | 1.10 | 0.81 | 0.66 | 0.69 | 0.73 | 0.98 | 1.00 | 0.95 | 0.73 | 0.72 | 0.97 | 0.78 | 1.00 | 1.86 | 0.85 | 0.92 | 1.05 | 1.14 | 0.81 | 0.71 | 1.43 | 1.00 | 0.61 | 3.19 |
| 5.45 | 1.82 | 0.69 | 1.19 | 1.12 | 1.18 | 1.25 | 1.69 | 0.38 | 1.78 | 1.09 | 1.16 | 1.08 | 1.08 | 0.82 | 0.42 | 0.86 | 0.87 | 0.99 | 0.98 | 0.98 | 0.84 | 0.63 | 0.92 | 0.94 | 1.01 | 2.01 | 0.93 | 0.85 | 1.01 | 1.29 | 0.90 | 0.79 | 1.57 | 1.21 | 0.67 | 4.17 |
| 5.55 | 1.69 | 0.58 | 1.31 | 1.13 | 1.11 | 1.40 | 1.76 | 0.37 | 1.59 | 0.98 | 1.16 | 1.10 | 1.20 | 0.84 | 0.24 | 0.88 | 0.72 | 0.97 | 0.95 | 0.96 | 0.90 | 0.44 | 0.93 | 0.80 | 0.95 | 1.94 | 0.87 | 0.83 | 1.07 | 1.29 | 0.80 | 0.89 | 1.48 | 1.12 | 0.67 | 3.75 |
| 5.65 | 1.76 | 0.48 | 1.36 | 1.14 | 1.15 | 1.30 | 1.70 | 0.40 | 1.26 | 0.98 | 1.28 | 1.14 | 1.13 | 0.90 | 0.11 | 1.07 | 0.90 | 0.85 | 0.99 | 1.10 | 0.85 | 0.42 | 0.92 | 0.73 | 0.94 | 1.76 | 0.83 | 0.88 | 0.99 | 1.27 | 0.87 | 0.74 | 1.54 | 1.20 | 0.69 | 2.54 |
| 5.75 | 1.81 | 0.43 | 1.25 | 1.06 | 1.18 | 1.47 | 1.85 | 0.40 | 0.91 | 0.93 | 1.25 | 1.12 | 1.13 | 0.91 | 0.07 | 0.92 | 0.78 | 0.95 | 0.95 | 1.20 | 0.88 | 0.49 | 0.80 | 0.85 | 1.04 | 1.67 | 0.90 | 0.85 | 1.01 | 1.25 | 0.80 | 0.88 | 1.64 | 1.09 | 0.77 | 1.14 |
| 5.85 | 1.54 | 0.45 | 1.21 | 1.04 | 1.19 | 1.28 | 1.70 | 0.55 | 0.67 | 0.88 | 1.35 | 1.16 | 1.22 | 0.89 | 0.05 | 0.94 | 0.85 | 1.00 | 1.06 | 1.10 | 0.93 | 0.33 | 0.83 | 0.76 | 0.94 | 1.56 | 0.94 | 0.75 | 1.02 | 1.31 | 0.82 | 0.91 | 1.60 | 1.06 | 0.76 | 0.47 |
| 5.95 | 1.40 | 0.45 | 1.29 | 1.06 | 1.17 | 1.25 | 1.62 | 0.74 | 0.58 | 0.93 | 1.37 | 1.20 | 1.20 | 0.89 | 0.06 | 0.89 | 0.76 | 0.96 | 0.92 | 1.11 | 1.03 | 0.42 | 0.78 | 0.79 | 0.92 | 1.44 | 0.90 | 0.79 | 0.97 | 1.24 | 0.71 | 0.85 | 1.61 | 1.16 | 0.74 | 0.43 |

At 1675 K:

| r (Å) | Li–Li | Li–O | Li–Na | Li–S | Li–Cu | Li–Ag | Li–In | Li–Sn | O–O | O–Na | O–S | O–Cu | O–Ag | O–In | O–Sn | Na–Na | Na–S | Na–Cu | Na–Ag | Na–In | Na–Sn | S–S | S–Cu | S–Ag | S–In | S–Sn | Cu–Cu | Cu–Ag | Cu–In | Cu–Sn | Ag–Ag | Ag–In | Ag–Sn | In–In | In–Sn | Sn–Sn |
| --- | --- | --- | --- | --- | --- | --- | --- | --- | --- | --- | --- | --- | --- | --- | --- | --- | --- | --- | --- | --- | --- | --- | --- | --- | --- | --- | --- | --- | --- | --- | --- | --- | --- | --- | --- | --- |
| 1.45 | 0 | 0.01 | 0 | 0 | 0 | 0 | 0 | 0 | 0 | 0 | 0 | 0 | 0 | 0 | 0 | 0 | 0 | 0 | 0 | 0 | 0 | 0 | 0 | 0 | 0 | 0 | 0 | 0 | 0 | 0 | 0 | 0 | 0 | 0 | 0 | 0 |
| 1.55 | 0 | 0.19 | 0 | 0 | 0 | 0 | 0 | 0 | 0 | 0 | 0 | 0 | 0 | 0 | 0 | 0 | 0 | 0 | 0 | 0 | 0 | 0 | 0 | 0 | 0 | 0 | 0 | 0 | 0 | 0 | 0 | 0 | 0 | 0 | 0 | 0 |
| 1.65 | 0 | 1.19 | 0 | 0 | 0 | 0 | 0 | 0 | 0 | 0 | 0 | 0.06 | 0 | 0 | 0 | 0 | 0 | 0 | 0 | 0 | 0 | 0 | 0 | 0 | 0 | 0 | 0 | 0 | 0 | 0 | 0 | 0 | 0 | 0 | 0 | 0 |
| 1.75 | 0 | 2.51 | 0 | 0 | 0 | 0 | 0 | 0 | 0 | 0 | 0 | 0.55 | 0 | 0 | 0.13 | 0 | 0 | 0 | 0 | 0 | 0 | 0 | 0 | 0 | 0 | 0 | 0 | 0 | 0 | 0 | 0 | 0 | 0 | 0 | 0 | 0 |
| 1.85 | 0.13 | 3.60 | 0 | 0 | 0 | 0 | 0 | 0 | 0 | 0.11 | 0 | 1.45 | 0.01 | 0.23 | 2.11 | 0 | 0 | 0 | 0 | 0 | 0 | 0 | 0.19 | 0 | 0 | 0 | 0 | 0 | 0 | 0 | 0 | 0 | 0 | 0 | 0 | 0 |
| 1.95 | 0.11 | 3.95 | 0 | 0.06 | 0 | 0 | 0 | 0 | 0 | 0.38 | 0 | 1.40 | 0.09 | 1.32 | 9.27 | 0 | 0 | 0 | 0 | 0 | 0 | 0 | 2.22 | 0 | 0 | 0 | 0 | 0 | 0 | 0 | 0 | 0 | 0 | 0 | 0 | 0 |
| 2.05 | 0.24 | 3.62 | 0 | 0.34 | 0.05 | 0 | 0 | 0 | 0 | 1.17 | 0 | 1.19 | 0.23 | 3.07 | 13.80 | 0 | 0.04 | 0 | 0 | 0 | 0 | 0 | 7.31 | 0.08 | 0 | 0 | 0 | 0 | 0 | 0 | 0 | 0 | 0 | 0 | 0 | 0 |
| 2.15 | 0.28 | 2.95 | 0.07 | 0.59 | 0.11 | 0 | 0 | 0.01 | 0 | 1.70 | 0 | 0.96 | 0.34 | 3.97 | 9.71 | 0 | 0.03 | 0.05 | 0 | 0 | 0 | 0 | 10.95 | 0.67 | 0 | 0 | 0.63 | 0.07 | 0.02 | 0 | 0 | 0 | 0 | 0 | 0 | 0 |
| 2.25 | 0.72 | 2.29 | 0.21 | 1.19 | 0.23 | 0.06 | 0 | 0.02 | 0.01 | 1.92 | 0 | 0.68 | 0.49 | 3.02 | 5.24 | 0 | 0.26 | 0.08 | 0.03 | 0 | 0 | 0 | 9.10 | 2.07 | 0.42 | 0 | 1.24 | 0.32 | 0.13 | 0 | 0.13 | 0 | 0 | 0 | 0 | 0 |
| 2.35 | 0.82 | 1.94 | 0.28 | 1.47 | 0.34 | 0.12 | 0.04 | 0.08 | 0.09 | 1.82 | 0 | 0.44 | 0.46 | 2.10 | 2.35 | 0.06 | 0.85 | 0.08 | 0 | 0 | 0 | 0 | 6.57 | 3.84 | 0.90 | 0 | 2.33 | 1.41 | 0.31 | 0 | 0.12 | 0.27 | 0 | 0 | 0 | 0 |
| 2.45 | 1.16 | 1.46 | 0.47 | 1.22 | 0.64 | 0.11 | 0.07 | 0.20 | 0.35 | 1.71 | 0 | 0.38 | 0.50 | 1.37 | 0.91 | 0.05 | 1.96 | 0.29 | 0.19 | 0 | 0 | 0 | 3.81 | 5.10 | 1.51 | 0 | 3.10 | 2.35 | 0.97 | 0.01 | 0.87 | 1.17 | 0 | 0 | 0 | 0 |
| 2.55 | 1.60 | 1.23 | 0.52 | 1.21 | 0.82 | 0.39 | 0.40 | 0.42 | 1.07 | 1.40 | 0 | 0.37 | 0.38 | 0.96 | 0.45 | 0.30 | 2.91 | 0.44 | 0.28 | 0.05 | 0.05 | 0 | 2.15 | 5.38 | 1.55 | 0 | 3.10 | 3.66 | 1.23 | 0.06 | 3.03 | 2.40 | 0.01 | 0 | 0 | 0 |
| 2.65 | 1.69 | 1.11 | 0.72 | 1.27 | 0.98 | 0.55 | 0.42 | 1.19 | 2.01 | 1.00 | 0.01 | 0.36 | 0.36 | 0.57 | 0.23 | 0.51 | 3.66 | 0.95 | 0.45 | 0.12 | 0.07 | 0 | 1.30 | 3.61 | 1.20 | 0 | 2.81 | 3.78 | 1.50 | 0.13 | 5.05 | 4.04 | 0 | 0.10 | 0.01 | 0.01 |
| 2.75 | 1.59 | 0.94 | 1.13 | 1.18 | 1.03 | 0.55 | 0.62 | 1.75 | 3.10 | 0.93 | 0.02 | 0.45 | 0.37 | 0.44 | 0.11 | 0.35 | 3.71 | 1.02 | 0.43 | 0.19 | 0.21 | 0.09 | 0.71 | 3.29 | 1.18 | 0 | 2.22 | 3.72 | 1.90 | 0.22 | 5.31 | 3.74 | 0.01 | 0.26 | 0.01 | 0.08 |
| 2.85 | 1.21 | 0.88 | 1.09 | 1.00 | 1.26 | 0.74 | 0.85 | 2.80 | 3.79 | 0.82 | 0.03 | 0.45 | 0.38 | 0.41 | 0.07 | 0.53 | 4.28 | 1.28 | 0.71 | 0.38 | 0.54 | 0.04 | 0.62 | 2.43 | 0.79 | 0 | 2.16 | 2.95 | 1.66 | 0.39 | 4.99 | 3.09 | 0.08 | 0.37 | 0.16 | 0.47 |
| 2.95 | 1.14 | 0.81 | 1.50 | 0.90 | 1.17 | 0.62 | 1.09 | 3.96 | 4.18 | 0.66 | 0.05 | 0.41 | 0.35 | 0.47 | 0.03 | 0.61 | 3.18 | 1.36 | 0.89 | 0.59 | 0.78 | 0.07 | 0.61 | 1.93 | 0.89 | 0.01 | 1.77 | 2.51 | 1.70 | 0.75 | 4.24 | 2.77 | 0.08 | 0.57 | 0.51 | 2.71 |
| 3.05 | 1.03 | 0.79 | 1.34 | 0.85 | 1.12 | 0.72 | 1.09 | 4.69 | 3.99 | 0.57 | 0.13 | 0.54 | 0.43 | 0.35 | 0.03 | 0.81 | 2.99 | 1.50 | 0.87 | 0.83 | 1.31 | 0.10 | 0.46 | 1.43 | 0.60 | 0 | 1.73 | 2.43 | 1.37 | 0.97 | 3.57 | 2.51 | 0.20 | 0.29 | 1.15 | 5.90 |
| 3.15 | 0.96 | 0.91 | 1.32 | 0.63 | 1.00 | 1.02 | 0.97 | 4.94 | 3.54 | 0.56 | 0.18 | 0.57 | 0.45 | 0.46 | 0.04 | 1.36 | 2.48 | 1.53 | 0.97 | 0.93 | 1.50 | 0.20 | 0.39 | 1.45 | 0.92 | 0 | 1.27 | 1.95 | 1.35 | 1.17 | 2.92 | 1.81 | 0.26 | 1.06 | 2.15 | 7.68 |
| 3.25 | 0.91 | 0.95 | 1.24 | 0.64 | 1.07 | 0.64 | 1.27 | 4.70 | 2.76 | 0.49 | 0.29 | 0.64 | 0.43 | 0.50 | 0.08 | 1.06 | 2.54 | 1.45 | 1.15 | 1.14 | 1.66 | 0.43 | 0.39 | 1.06 | 0.90 | 0.02 | 1.27 | 1.55 | 1.26 | 1.20 | 2.68 | 1.81 | 0.34 | 1.00 | 2.52 | 6.47 |
| 3.35 | 0.98 | 1.02 | 1.23 | 0.69 | 0.96 | 0.69 | 1.05 | 4.52 | 2.15 | 0.58 | 0.37 | 0.61 | 0.45 | 0.64 | 0.19 | 1.32 | 1.73 | 1.43 | 1.12 | 1.29 | 1.73 | 0.67 | 0.53 | 0.96 | 0.78 | 0 | 1.07 | 1.47 | 1.11 | 1.22 | 1.71 | 1.57 | 0.43 | 1.05 | 2.33 | 3.50 |
| 3.45 | 0.74 | 1.14 | 1.10 | 0.61 | 0.93 | 1.00 | 1.18 | 3.73 | 1.44 | 0.60 | 0.43 | 0.65 | 0.55 | 0.72 | 0.41 | 1.83 | 1.51 | 1.32 | 0.95 | 1.44 | 1.60 | 0.55 | 0.54 | 1.02 | 0.86 | 0 | 1.19 | 1.51 | 1.20 | 1.27 | 1.83 | 1.34 | 0.48 | 1.35 | 2.39 | 1.66 |
| 3.55 | 0.70 | 1.19 | 1.31 | 0.50 | 1.06 | 0.71 | 0.90 | 2.89 | 0.99 | 0.67 | 0.62 | 0.76 | 0.60 | 0.86 | 0.76 | 1.23 | 1.44 | 1.18 | 0.93 | 1.16 | 1.67 | 0.89 | 0.66 | 0.88 | 1.06 | 0.01 | 0.98 | 1.26 | 0.94 | 1.16 | 1.60 | 1.67 | 0.52 | 1.07 | 2.12 | 0.56 |
| 3.65 | 0.57 | 1.31 | 1.12 | 0.49 | 0.80 | 0.74 | 0.90 | 2.25 | 0.70 | 0.65 | 0.75 | 0.78 | 0.63 | 0.94 | 1.24 | 1.61 | 1.28 | 1.17 | 1.25 | 1.10 | 1.72 | 1.23 | 0.66 | 0.86 | 0.81 | 0.01 | 1.10 | 1.22 | 1.09 | 1.08 | 1.48 | 1.38 | 0.66 | 0.69 | 2.36 | 0.16 |
| 3.75 | 0.51 | 1.27 | 0.91 | 0.63 | 0.91 | 0.81 | 0.88 | 1.66 | 0.52 | 0.71 | 0.85 | 0.81 | 0.67 | 1.02 | 1.76 | 1.24 | 1.11 | 1.20 | 1.03 | 1.26 | 1.52 | 1.43 | 0.60 | 0.85 | 0.88 | 0.02 | 1.00 | 1.10 | 1.02 | 0.87 | 1.38 | 1.45 | 0.58 | 0.91 | 2.15 | 0.05 |
| 3.85 | 0.60 | 1.25 | 0.99 | 0.58 | 0.83 | 0.75 | 0.85 | 1.34 | 0.52 | 0.69 | 1.04 | 0.83 | 0.66 | 0.97 | 1.98 | 1.62 | 1.13 | 1.06 | 0.82 | 1.14 | 1.51 | 1.66 | 0.78 | 0.92 | 0.82 | 0.07 | 1.17 | 1.31 | 1.06 | 0.80 | 0.91 | 1.05 | 0.69 | 0.96 | 2.32 | 0.02 |
| 3.95 | 0.66 | 1.10 | 0.91 | 0.68 | 0.79 | 0.78 | 0.66 | 1.00 | 0.70 | 0.78 | 1.11 | 0.92 | 0.75 | 1.02 | 2.00 | 1.31 | 1.06 | 1.12 | 0.96 | 1.15 | 1.47 | 1.94 | 0.79 | 0.80 | 1.13 | 0.07 | 0.91 | 0.99 | 0.99 | 0.72 | 1.10 | 1.21 | 0.64 | 1.04 | 2.04 | 0 |
| 4.05 | 0.56 | 1.05 | 0.79 | 0.73 | 0.86 | 0.66 | 0.70 | 0.85 | 0.87 | 0.86 | 1.10 | 0.89 | 0.81 | 0.94 | 1.69 | 1.65 | 0.76 | 0.93 | 0.91 | 0.97 | 1.36 | 2.05 | 0.82 | 0.83 | 1.14 | 0.11 | 0.80 | 1.14 | 0.88 | 0.72 | 1.04 | 1.05 | 0.64 | 0.94 | 1.99 | 0 |
| 4.15 | 0.57 | 1.00 | 0.84 | 0.80 | 0.77 | 0.80 | 0.71 | 0.63 | 0.92 | 0.87 | 1.09 | 0.94 | 0.93 | 0.87 | 1.25 | 1.21 | 1.00 | 1.12 | 0.86 | 0.98 | 1.21 | 2.12 | 1.15 | 0.86 | 1.03 | 0.15 | 0.94 | 1.07 | 0.96 | 0.67 | 0.90 | 1.06 | 0.63 | 0.90 | 1.63 | 0 |
| 4.25 | 0.45 | 1.00 | 0.89 | 0.87 | 0.83 | 0.67 | 0.70 | 0.58 | 0.80 | 0.81 | 1.08 | 0.99 | 0.90 | 0.91 | 0.83 | 1.06 | 0.93 | 1.06 | 0.75 | 0.79 | 1.19 | 2.64 | 1.05 | 1.04 | 1.06 | 0.22 | 0.90 | 1.06 | 0.87 | 0.63 | 1.06 | 1.05 | 0.60 | 0.95 | 1.21 | 0 |
| 4.35 | 0.49 | 1.02 | 0.90 | 0.79 | 0.83 | 0.67 | 0.58 | 0.43 | 0.62 | 0.96 | 1.07 | 1.04 | 0.86 | 0.83 | 0.60 | 0.94 | 0.91 | 1.02 | 0.89 | 1.00 | 1.15 | 2.46 | 1.02 | 1.10 | 1.11 | 0.29 | 0.98 | 1.03 | 1.00 | 0.70 | 1.11 | 0.87 | 0.61 | 1.01 | 0.94 | 0 |
| 4.45 | 0.43 | 1.15 | 0.78 | 0.78 | 0.85 | 0.84 | 0.59 | 0.37 | 0.44 | 1.00 | 0.90 | 1.03 | 0.99 | 0.96 | 0.62 | 1.31 | 0.81 | 0.97 | 0.62 | 0.94 | 1.02 | 2.26 | 1.13 | 1.04 | 1.09 | 0.44 | 0.69 | 1.14 | 0.96 | 0.62 | 1.36 | 0.98 | 0.64 | 0.91 | 0.74 | 0 |
| 4.55 | 0.54 | 1.28 | 0.93 | 0.85 | 0.84 | 0.86 | 0.60 | 0.33 | 0.34 | 1.12 | 0.95 | 1.04 | 1.06 | 1.08 | 0.88 | 1.02 | 0.82 | 0.95 | 0.82 | 0.98 | 0.85 | 1.68 | 1.09 | 1.12 | 1.25 | 0.61 | 0.69 | 0.97 | 0.82 | 0.69 | 1.05 | 0.90 | 0.70 | 0.75 | 0.59 | 0 |
| 4.65 | 0.75 | 1.41 | 0.82 | 0.95 | 0.87 | 0.84 | 0.65 | 0.38 | 0.33 | 1.14 | 0.91 | 1.11 | 1.01 | 1.33 | 1.39 | 1.27 | 0.90 | 1.04 | 0.75 | 0.81 | 0.72 | 1.62 | 1.23 | 1.03 | 1.23 | 0.86 | 0.96 | 1.13 | 0.89 | 0.71 | 1.28 | 0.99 | 0.73 | 0.95 | 0.47 | 0.01 |
| 4.75 | 0.79 | 1.49 | 0.79 | 0.97 | 0.91 | 0.91 | 0.73 | 0.31 | 0.36 | 1.26 | 0.93 | 1.06 | 1.05 | 1.48 | 1.86 | 1.14 | 0.80 | 1.11 | 0.72 | 0.77 | 0.79 | 1.58 | 1.22 | 1.09 | 1.12 | 0.99 | 0.79 | 1.04 | 1.03 | 0.81 | 1.27 | 1.11 | 0.79 | 1.08 | 0.56 | 0.01 |
| 4.85 | 0.90 | 1.51 | 0.86 | 1.10 | 0.99 | 0.88 | 0.87 | 0.29 | 0.46 | 1.25 | 0.92 | 1.02 | 1.05 | 1.51 | 2.23 | 1.11 | 0.89 | 0.91 | 0.79 | 0.86 | 0.68 | 1.40 | 1.19 | 1.01 | 1.20 | 1.18 | 0.65 | 1.00 | 1.06 | 0.90 | 0.90 | 1.04 | 0.84 | 0.87 | 0.46 | 0.02 |
| 4.95 | 1.01 | 1.51 | 0.98 | 0.94 | 1.02 | 1.03 | 0.84 | 0.31 | 0.68 | 1.23 | 0.91 | 1.04 | 1.06 | 1.54 | 2.21 | 1.18 | 0.77 | 1.00 | 0.75 | 0.93 | 0.64 | 1.08 | 1.17 | 1.06 | 1.22 | 1.39 | 0.90 | 1.04 | 0.96 | 0.98 | 1.29 | 1.01 | 0.84 | 1.01 | 0.54 | 0.15 |
| 5.05 | 1.21 | 1.30 | 1.02 | 1.11 | 1.10 | 0.91 | 0.90 | 0.38 | 0.97 | 1.29 | 0.92 | 0.98 | 1.10 | 1.28 | 1.94 | 1.18 | 0.87 | 0.96 | 0.84 | 0.94 | 0.62 | 1.20 | 1.03 | 1.06 | 1.11 | 1.47 | 0.84 | 1.06 | 0.99 | 1.05 | 1.17 | 1.01 | 1.00 | 0.90 | 0.50 | 0.43 |
| 5.15 | 1.59 | 1.19 | 1.14 | 1.10 | 1.06 | 1.01 | 1.12 | 0.34 | 1.27 | 1.32 | 0.94 | 1.00 | 1.09 | 1.23 | 1.58 | 1.00 | 0.92 | 0.94 | 0.89 | 1.03 | 0.72 | 0.93 | 1.11 | 0.88 | 1.12 | 1.70 | 0.75 | 1.21 | 0.98 | 1.13 | 1.13 | 0.86 | 1.12 | 1.03 | 0.56 | 1.11 |
| 5.25 | 1.74 | 1.01 | 1.15 | 1.10 | 1.11 | 1.08 | 1.19 | 0.42 | 1.61 | 1.11 | 0.93 | 1.01 | 1.04 | 0.99 | 1.13 | 0.84 | 0.93 | 0.98 | 0.82 | 0.93 | 0.68 | 0.75 | 0.96 | 0.96 | 1.02 | 1.75 | 0.84 | 1.06 | 1.10 | 1.14 | 1.11 | 1.05 | 1.29 | 0.98 | 0.55 | 1.94 |
| 5.35 | 1.91 | 0.87 | 1.07 | 1.19 | 1.12 | 1.10 | 1.42 | 0.42 | 1.74 | 1.17 | 0.99 | 0.99 | 1.07 | 0.87 | 0.83 | 0.95 | 0.76 | 0.89 | 0.78 | 0.90 | 0.73 | 0.84 | 0.95 | 0.97 | 1.06 | 1.75 | 0.78 | 0.98 | 1.04 | 1.14 | 1.23 | 0.95 | 1.24 | 1.02 | 0.58 | 3.04 |
| 5.45 | 1.83 | 0.71 | 1.11 | 1.12 | 1.07 | 1.10 | 1.50 | 0.41 | 1.74 | 1.06 | 1.04 | 1.01 | 1.09 | 0.83 | 0.57 | 0.97 | 0.92 | 0.94 | 0.79 | 0.94 | 0.78 | 0.79 | 0.95 | 0.90 | 0.93 | 1.80 | 0.82 | 1.08 | 1.06 | 1.24 | 1.18 | 1.03 | 1.32 | 0.95 | 0.63 | 3.60 |
| 5.55 | 2.07 | 0.62 | 1.24 | 1.12 | 1.13 | 1.12 | 1.64 | 0.40 | 1.61 | 0.98 | 1.03 | 1.05 | 1.05 | 0.83 | 0.36 | 0.91 | 0.86 | 0.93 | 0.88 | 1.01 | 0.82 | 0.49 | 0.83 | 0.79 | 0.96 | 1.70 | 0.79 | 0.93 | 1.12 | 1.23 | 1.06 | 1.19 | 1.48 | 1.11 | 0.64 | 3.43 |
| 5.65 | 2.05 | 0.55 | 1.30 | 1.15 | 1.12 | 1.16 | 1.64 | 0.41 | 1.33 | 1.02 | 1.08 | 1.08 | 1.11 | 0.80 | 0.22 | 0.95 | 0.92 | 0.90 | 0.83 | 1.06 | 0.83 | 0.72 | 0.83 | 0.83 | 0.83 | 1.73 | 0.85 | 0.90 | 1.20 | 1.17 | 0.97 | 0.85 | 1.32 | 0.89 | 0.67 | 2.85 |
| 5.75 | 1.74 | 0.50 | 1.24 | 1.14 | 1.19 | 1.21 | 1.54 | 0.46 | 1.13 | 0.93 | 1.16 | 1.07 | 1.13 | 0.80 | 0.13 | 0.89 | 0.98 | 0.86 | 0.86 | 1.08 | 0.96 | 0.70 | 0.80 | 0.81 | 0.93 | 1.66 | 0.81 | 0.92 | 1.03 | 1.17 | 0.87 | 0.89 | 1.38 | 1.11 | 0.68 | 1.63 |
| 5.85 | 1.46 | 0.45 | 1.29 | 1.14 | 1.18 | 1.14 | 1.44 | 0.61 | 0.85 | 0.97 | 1.20 | 1.07 | 1.13 | 0.80 | 0.10 | 0.98 | 0.76 | 0.93 | 0.84 | 1.15 | 0.91 | 0.56 | 0.81 | 0.73 | 0.88 | 1.67 | 0.85 | 0.92 | 1.18 | 1.18 | 0.88 | 0.95 | 1.43 | 1.23 | 0.69 | 1.11 |
| 5.95 | 1.46 | 0.45 | 1.16 | 1.13 | 1.13 | 1.19 | 1.40 | 0.77 | 0.70 | 0.93 | 1.28 | 1.11 | 1.19 | 0.85 | 0.13 | 1.03 | 0.88 | 1.05 | 0.70 | 1.05 | 0.93 | 0.60 | 0.84 | 0.79 | 0.94 | 1.61 | 0.90 | 0.91 | 0.97 | 1.18 | 0.92 | 0.99 | 1.48 | 1.15 | 0.70 | 0.68 |

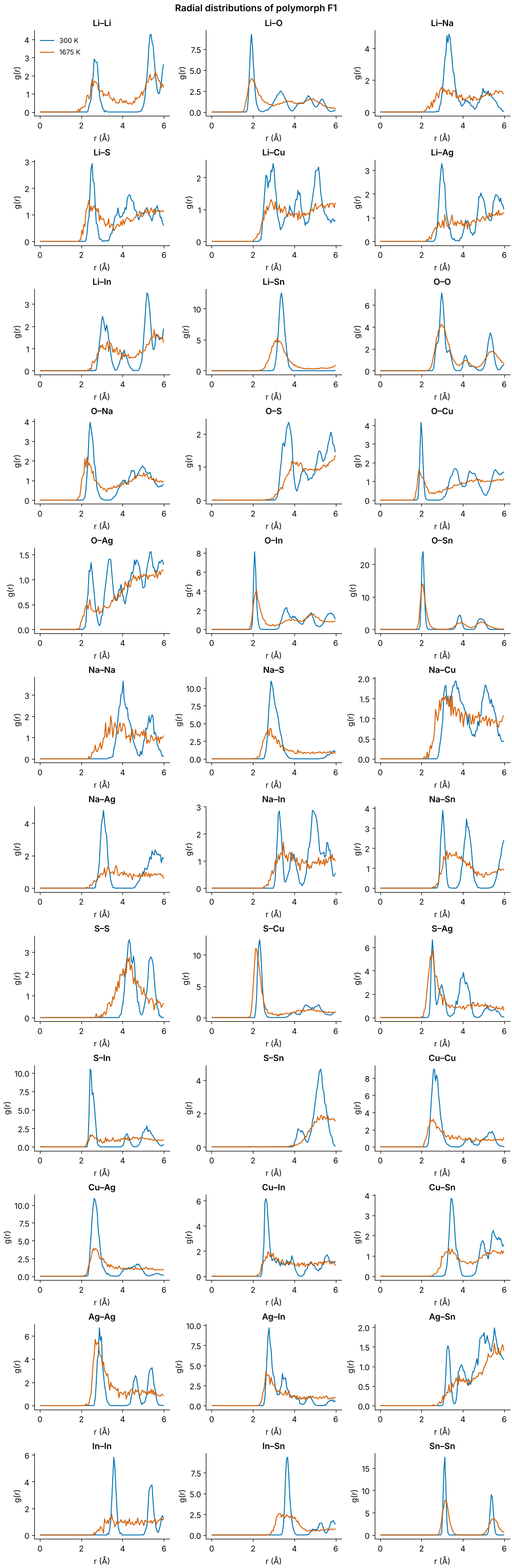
The radial distribution of each pair of elements in polymorph F1, at 300 and 1675 K.

The number of neighbours is the integral of 4πr²ρ g(r) out to the minimum after the first peak, on the finer steps. A peak under 0.8 doesn't count, and a pair is left out unless g(r), smoothed, then falls to under 1 and under 0.6 of the peak within the range gathered.

| T (K) | Pair | Peak (Å) | Height | Minimum (Å) | Of the second round the first | Of the first round the second |
| --- | --- | --- | --- | --- | --- | --- |
| 300 | Li–Li | 2.62 | 2.9 | 3.40 | 0.67 | 0.67 |
| 650 | Li–Li | 2.58 | 2.1 | 3.50 | 0.67 | 0.67 |
| 1000 | Li–Li | 2.62 | 2.0 | 4.00 | 0.67 | 0.67 |
| 1325 | Li–Li | 2.68 | 1.5 | 4.10 | 1.10 | 1.10 |
| 1675 | Li–Li | 2.53 | 1.8 | 4.40 | 1.52 | 1.52 |
| 300 | Li–O | 1.93 | 9.3 | 2.50 | 3.01 | 0.75 |
| 650 | Li–O | 1.88 | 6.3 | 2.55 | 3.08 | 0.77 |
| 1000 | Li–O | 1.98 | 5.0 | 2.65 | 3.23 | 0.81 |
| 1325 | Li–O | 1.93 | 4.1 | 2.95 | 4.02 | 1.01 |
| 1675 | Li–O | 1.93 | 4.0 | 3.05 | 4.23 | 1.06 |
| 300 | Li–Na | 3.33 | 4.9 | 4.60 | 2.00 | 3.00 |
| 650 | Li–Na | 3.38 | 3.6 | 4.50 | 1.97 | 2.95 |
| 1000 | Li–Na | 3.38 | 2.9 | 4.45 | 1.84 | 2.76 |
| 1325 | Li–Na | 3.12 | 1.6 | 4.45 | 1.34 | 2.01 |
| 1675 | Li–Na | 2.98 | 1.6 | 4.10 | 0.99 | 1.49 |
| 300 | Li–S | 2.53 | 2.9 | 3.15 | 0.33 | 0.50 |
| 650 | Li–S | 2.53 | 2.1 | 3.25 | 0.34 | 0.51 |
| 1000 | Li–S | 2.62 | 1.4 | 3.15 | 0.31 | 0.47 |
| 1325 | Li–S | 2.38 | 2.2 | 3.45 | 0.64 | 0.96 |
| 1675 | Li–S | 2.38 | 1.6 | 3.65 | 0.57 | 0.86 |
| 300 | Li–Cu | 2.98 | 2.4 | 3.40 | 1.04 | 1.04 |
| 650 | Li–Cu | 2.78 | 2.3 | 3.50 | 1.08 | 1.08 |
| 1000 | Li–Cu | 2.88 | 2.0 | 3.75 | 1.28 | 1.28 |
| 300 | Li–Ag | 2.98 | 3.3 | 3.75 | 0.67 | 1.00 |
| 650 | Li–Ag | 3.03 | 2.0 | 3.75 | 0.64 | 0.97 |
| 1000 | Li–Ag | 3.03 | 1.6 | 4.00 | 0.74 | 1.11 |
| 300 | Li–In | 3.03 | 2.4 | 3.70 | 0.67 | 1.00 |
| 650 | Li–In | 3.12 | 2.2 | 3.75 | 0.68 | 1.03 |
| 1000 | Li–In | 3.03 | 1.8 | 4.45 | 0.97 | 1.46 |
| 1325 | Li–In | 3.23 | 1.8 | 4.65 | 1.42 | 2.12 |
| 1675 | Li–In | 3.28 | 1.3 | 4.45 | 1.00 | 1.51 |
| 300 | Li–Sn | 3.38 | 12.5 | 4.35 | 6.00 | 4.50 |
| 650 | Li–Sn | 3.38 | 9.4 | 5.15 | 6.00 | 4.50 |
| 1000 | Li–Sn | 3.33 | 7.5 | 5.25 | 5.99 | 4.50 |
| 1325 | Li–Sn | 3.18 | 5.2 | 4.65 | 5.16 | 3.87 |
| 1675 | Li–Sn | 3.18 | 5.3 | 4.90 | 5.32 | 3.99 |
| 300 | O–O | 2.98 | 7.1 | 3.80 | 9.00 | 9.00 |
| 650 | O–O | 3.03 | 5.5 | 3.80 | 8.99 | 8.99 |
| 1000 | O–O | 2.98 | 4.6 | 3.85 | 8.99 | 8.99 |
| 1325 | O–O | 3.03 | 4.3 | 3.85 | 8.89 | 8.89 |
| 1675 | O–O | 2.98 | 4.2 | 4.65 | 11.55 | 11.55 |
| 300 | O–Na | 2.43 | 4.0 | 3.30 | 0.50 | 3.00 |
| 650 | O–Na | 2.53 | 2.5 | 3.30 | 0.50 | 2.99 |
| 1000 | O–Na | 2.43 | 2.1 | 3.45 | 0.52 | 3.10 |
| 1325 | O–Na | 2.23 | 2.4 | 3.25 | 0.49 | 2.97 |
| 1675 | O–Na | 2.27 | 2.2 | 3.25 | 0.47 | 2.83 |
| 300 | O–S | 3.73 | 2.3 | 4.15 | 1.03 | 6.16 |
| 650 | O–S | 3.78 | 2.2 | 4.20 | 1.05 | 6.27 |
| 1000 | O–S | 3.78 | 1.9 | 4.35 | 1.12 | 6.73 |
| 300 | O–Cu | 1.98 | 4.2 | 2.50 | 0.25 | 1.00 |
| 650 | O–Cu | 1.98 | 3.0 | 2.70 | 0.25 | 1.00 |
| 1000 | O–Cu | 1.93 | 2.3 | 2.55 | 0.25 | 0.99 |
| 1325 | O–Cu | 1.93 | 1.8 | 2.55 | 0.24 | 0.95 |
| 1675 | O–Cu | 1.88 | 1.6 | 2.55 | 0.23 | 0.93 |
| 300 | O–Ag | 2.48 | 1.3 | 2.90 | 0.17 | 1.01 |
| 650 | O–Ag | 2.53 | 0.9 | 2.95 | 0.18 | 1.07 |
| 300 | O–In | 2.08 | 8.1 | 2.55 | 0.33 | 2.00 |
| 650 | O–In | 2.08 | 6.1 | 2.80 | 0.33 | 2.00 |
| 1000 | O–In | 2.12 | 4.8 | 2.70 | 0.33 | 2.01 |
| 1325 | O–In | 2.12 | 4.5 | 3.00 | 0.46 | 2.78 |
| 1675 | O–In | 2.18 | 4.1 | 3.10 | 0.49 | 2.93 |
| 300 | O–Sn | 2.08 | 23.9 | 2.55 | 2.00 | 6.00 |
| 650 | O–Sn | 2.08 | 18.9 | 2.75 | 2.00 | 6.00 |
| 1000 | O–Sn | 2.02 | 15.8 | 3.00 | 2.00 | 6.00 |
| 1325 | O–Sn | 2.02 | 14.5 | 3.05 | 2.00 | 6.00 |
| 1675 | O–Sn | 2.02 | 14.0 | 3.10 | 2.00 | 5.99 |
| 300 | Na–Na | 4.03 | 3.7 | 4.85 | 2.03 | 2.03 |
| 650 | Na–Na | 4.12 | 2.5 | 4.70 | 1.93 | 1.93 |
| 1325 | Na–Na | 3.38 | 2.1 | 4.85 | 1.85 | 1.85 |
| 1675 | Na–Na | 3.43 | 2.0 | 5.30 | 2.56 | 2.56 |
| 300 | Na–S | 2.88 | 11.0 | 4.05 | 3.00 | 3.00 |
| 650 | Na–S | 2.93 | 9.2 | 4.50 | 3.00 | 3.00 |
| 1000 | Na–S | 2.88 | 7.5 | 4.70 | 3.00 | 3.00 |
| 1325 | Na–S | 2.78 | 5.0 | 4.40 | 2.29 | 2.29 |
| 1675 | Na–S | 2.83 | 4.3 | 5.00 | 2.67 | 2.67 |
| 650 | Na–Cu | 3.28 | 1.9 | 4.55 | 2.53 | 1.69 |
| 1325 | Na–Cu | 3.18 | 2.1 | 5.30 | 4.36 | 2.91 |
| 300 | Na–Ag | 3.08 | 4.8 | 3.75 | 1.00 | 1.00 |
| 650 | Na–Ag | 3.08 | 3.2 | 4.00 | 1.00 | 1.00 |
| 1000 | Na–Ag | 3.18 | 2.6 | 4.20 | 1.05 | 1.05 |
| 1325 | Na–Ag | 3.18 | 1.5 | 4.50 | 1.35 | 1.35 |
| 300 | Na–In | 3.28 | 2.8 | 3.60 | 0.50 | 0.50 |
| 650 | Na–In | 3.28 | 1.9 | 4.40 | 1.00 | 1.00 |
| 1000 | Na–In | 3.28 | 1.7 | 4.40 | 1.07 | 1.07 |
| 1325 | Na–In | 3.73 | 1.7 | 4.75 | 1.59 | 1.59 |
| 1675 | Na–In | 3.48 | 1.7 | 4.75 | 1.43 | 1.43 |
| 300 | Na–Sn | 3.03 | 3.9 | 3.60 | 1.00 | 0.50 |
| 650 | Na–Sn | 3.08 | 2.6 | 3.60 | 1.00 | 0.50 |
| 1000 | Na–Sn | 3.12 | 2.0 | 3.60 | 1.02 | 0.51 |
| 1325 | Na–Sn | 3.28 | 2.0 | 5.00 | 4.16 | 2.08 |
| 1675 | Na–Sn | 3.68 | 1.8 | 5.00 | 4.01 | 2.01 |
| 300 | S–S | 4.33 | 3.6 | 4.95 | 2.01 | 2.01 |
| 650 | S–S | 4.33 | 3.0 | 4.95 | 2.05 | 2.05 |
| 300 | S–Cu | 2.33 | 12.4 | 2.95 | 1.50 | 1.00 |
| 650 | S–Cu | 2.33 | 9.1 | 3.15 | 1.50 | 1.00 |
| 1000 | S–Cu | 2.23 | 7.3 | 3.45 | 1.55 | 1.04 |
| 1325 | S–Cu | 2.18 | 12.8 | 3.30 | 1.92 | 1.28 |
| 1675 | S–Cu | 2.12 | 11.0 | 3.20 | 1.84 | 1.23 |
| 650 | S–Ag | 2.53 | 4.5 | 3.45 | 1.02 | 1.02 |
| 1000 | S–Ag | 2.62 | 3.9 | 3.40 | 1.03 | 1.03 |
| 1325 | S–Ag | 2.53 | 5.0 | 3.70 | 1.23 | 1.23 |
| 1675 | S–Ag | 2.53 | 5.7 | 4.10 | 1.64 | 1.64 |
| 300 | S–In | 2.43 | 10.5 | 3.05 | 1.00 | 1.00 |
| 650 | S–In | 2.43 | 8.6 | 3.25 | 1.00 | 1.00 |
| 1000 | S–In | 2.48 | 6.6 | 3.60 | 1.00 | 1.00 |
| 1325 | S–In | 2.48 | 2.3 | 3.30 | 0.51 | 0.51 |
| 1675 | S–In | 2.53 | 1.7 | 3.05 | 0.30 | 0.30 |
| 300 | S–Sn | 4.17 | 1.1 | 4.65 | 1.01 | 0.51 |
| 650 | S–Sn | 4.38 | 1.0 | 4.65 | 0.98 | 0.49 |
| 300 | Cu–Cu | 2.62 | 9.0 | 3.75 | 2.67 | 2.67 |
| 650 | Cu–Cu | 2.62 | 7.3 | 3.85 | 2.68 | 2.68 |
| 1000 | Cu–Cu | 2.58 | 6.2 | 3.80 | 2.55 | 2.55 |
| 1325 | Cu–Cu | 2.58 | 3.2 | 4.55 | 2.82 | 2.82 |
| 1675 | Cu–Cu | 2.43 | 3.2 | 4.50 | 2.65 | 2.65 |
| 300 | Cu–Ag | 2.62 | 10.9 | 3.65 | 2.00 | 3.00 |
| 650 | Cu–Ag | 2.62 | 9.7 | 3.70 | 1.99 | 2.99 |
| 1000 | Cu–Ag | 2.68 | 8.3 | 3.75 | 1.96 | 2.94 |
| 1325 | Cu–Ag | 2.68 | 3.9 | 4.30 | 1.80 | 2.71 |
| 300 | Cu–In | 2.62 | 6.2 | 4.35 | 1.67 | 2.50 |
| 650 | Cu–In | 2.62 | 4.7 | 4.40 | 1.67 | 2.50 |
| 1000 | Cu–In | 2.73 | 3.9 | 4.55 | 1.71 | 2.56 |
| 1325 | Cu–In | 2.78 | 1.9 | 3.85 | 0.94 | 1.42 |
| 1675 | Cu–In | 2.73 | 2.0 | 4.55 | 1.52 | 2.28 |
| 300 | Cu–Sn | 3.43 | 3.8 | 4.20 | 2.00 | 1.50 |
| 650 | Cu–Sn | 3.53 | 2.9 | 4.25 | 2.00 | 1.50 |
| 1000 | Cu–Sn | 3.48 | 2.5 | 4.25 | 2.01 | 1.50 |
| 1325 | Cu–Sn | 3.53 | 1.4 | 4.25 | 1.86 | 1.40 |
| 1675 | Cu–Sn | 3.33 | 1.4 | 4.25 | 1.70 | 1.27 |
| 300 | Ag–Ag | 2.88 | 6.7 | 3.55 | 1.00 | 1.00 |
| 650 | Ag–Ag | 2.83 | 6.1 | 3.90 | 1.00 | 1.00 |
| 1000 | Ag–Ag | 2.78 | 3.8 | 3.90 | 0.96 | 0.96 |
| 1325 | Ag–Ag | 2.68 | 5.3 | 4.05 | 1.83 | 1.83 |
| 1675 | Ag–Ag | 2.68 | 5.7 | 4.20 | 2.19 | 2.19 |
| 1000 | Ag–In | 2.73 | 6.4 | 5.00 | 3.38 | 3.38 |
| 1325 | Ag–In | 2.68 | 5.1 | 4.45 | 2.27 | 2.27 |
| 1675 | Ag–In | 2.62 | 4.3 | 4.45 | 2.01 | 2.01 |
| 300 | Ag–Sn | 3.28 | 1.5 | 3.60 | 0.50 | 0.25 |
| 650 | Ag–Sn | 3.28 | 1.1 | 3.65 | 0.52 | 0.26 |
| 300 | In–In | 3.58 | 5.8 | 4.10 | 1.00 | 1.00 |
| 650 | In–In | 3.58 | 3.4 | 4.35 | 1.00 | 1.00 |
| 1000 | In–In | 3.68 | 2.9 | 4.60 | 1.00 | 1.00 |
| 300 | In–Sn | 3.68 | 9.4 | 4.25 | 4.00 | 2.00 |
| 650 | In–Sn | 3.62 | 7.0 | 4.40 | 4.00 | 2.00 |
| 1000 | In–Sn | 3.68 | 5.7 | 4.40 | 4.01 | 2.00 |
| 1325 | In–Sn | 3.83 | 3.1 | 4.80 | 4.45 | 2.23 |
| 1675 | In–Sn | 3.28 | 2.6 | 4.70 | 4.16 | 2.08 |
| 300 | Sn–Sn | 3.12 | 17.4 | 3.50 | 3.00 | 3.00 |
| 650 | Sn–Sn | 3.12 | 12.8 | 3.55 | 3.00 | 3.00 |
| 1000 | Sn–Sn | 3.18 | 10.6 | 3.70 | 3.00 | 3.00 |
| 1325 | Sn–Sn | 3.12 | 8.5 | 3.95 | 3.00 | 3.00 |
| 1675 | Sn–Sn | 3.12 | 7.8 | 4.05 | 3.00 | 3.00 |

### Vibrational spectra

Each element's spectrum is the power of the Fourier transform of its velocities, in overlapping windows of 4 ps, with the frequencies corrected for the time step. For comparison the 1080 harmonic modes of the same box were found at 0 K by finite displacements, up to 20.4 THz, and none is imaginary beyond 0.3i THz. The difference between the two is from expansion and anharmonic motion.

The spectrum of Li in 1/THz, smoothed by a Gaussian of σ = 0.30 THz, up to 23.2 THz and without the empty rows:

| THz | Harmonic | 300 K | 650 K | 1000 K | 1325 K | 1675 K |
| --- | --- | --- | --- | --- | --- | --- |
| 0.25 | 0.000 | 0.000 | 0.000 | 0.001 | 0.008 | 0.012 |
| 0.75 | 0.001 | 0.001 | 0.002 | 0.004 | 0.014 | 0.016 |
| 1.25 | 0.002 | 0.002 | 0.004 | 0.007 | 0.017 | 0.020 |
| 1.75 | 0.002 | 0.003 | 0.007 | 0.011 | 0.020 | 0.025 |
| 2.25 | 0.004 | 0.005 | 0.010 | 0.015 | 0.024 | 0.029 |
| 2.75 | 0.006 | 0.007 | 0.012 | 0.017 | 0.027 | 0.033 |
| 3.25 | 0.006 | 0.008 | 0.013 | 0.019 | 0.031 | 0.038 |
| 3.75 | 0.007 | 0.010 | 0.017 | 0.025 | 0.036 | 0.044 |
| 4.25 | 0.010 | 0.015 | 0.022 | 0.033 | 0.045 | 0.051 |
| 4.75 | 0.011 | 0.022 | 0.032 | 0.042 | 0.053 | 0.058 |
| 5.25 | 0.023 | 0.041 | 0.045 | 0.049 | 0.058 | 0.064 |
| 5.75 | 0.059 | 0.061 | 0.055 | 0.055 | 0.063 | 0.066 |
| 6.25 | 0.073 | 0.063 | 0.060 | 0.062 | 0.067 | 0.069 |
| 6.75 | 0.068 | 0.062 | 0.064 | 0.067 | 0.069 | 0.072 |
| 7.25 | 0.055 | 0.060 | 0.064 | 0.073 | 0.070 | 0.072 |
| 7.75 | 0.050 | 0.064 | 0.077 | 0.078 | 0.069 | 0.074 |
| 8.25 | 0.073 | 0.084 | 0.088 | 0.076 | 0.073 | 0.073 |
| 8.75 | 0.083 | 0.082 | 0.072 | 0.068 | 0.075 | 0.075 |
| 9.25 | 0.064 | 0.066 | 0.060 | 0.065 | 0.079 | 0.075 |
| 9.75 | 0.079 | 0.058 | 0.057 | 0.069 | 0.080 | 0.077 |
| 10.25 | 0.061 | 0.054 | 0.064 | 0.077 | 0.085 | 0.079 |
| 10.75 | 0.066 | 0.069 | 0.070 | 0.087 | 0.090 | 0.084 |
| 11.25 | 0.084 | 0.074 | 0.076 | 0.098 | 0.089 | 0.085 |
| 11.75 | 0.080 | 0.060 | 0.093 | 0.112 | 0.088 | 0.082 |
| 12.25 | 0.023 | 0.065 | 0.121 | 0.114 | 0.084 | 0.077 |
| 12.75 | 0.056 | 0.116 | 0.138 | 0.108 | 0.076 | 0.069 |
| 13.25 | 0.111 | 0.164 | 0.134 | 0.098 | 0.066 | 0.060 |
| 13.75 | 0.223 | 0.161 | 0.120 | 0.082 | 0.059 | 0.052 |
| 14.25 | 0.181 | 0.126 | 0.087 | 0.065 | 0.053 | 0.046 |
| 14.75 | 0.098 | 0.079 | 0.059 | 0.049 | 0.046 | 0.039 |
| 15.25 | 0.060 | 0.062 | 0.047 | 0.037 | 0.037 | 0.034 |
| 15.75 | 0.061 | 0.057 | 0.037 | 0.030 | 0.031 | 0.030 |
| 16.25 | 0.058 | 0.043 | 0.027 | 0.025 | 0.026 | 0.024 |
| 16.75 | 0.042 | 0.026 | 0.019 | 0.019 | 0.022 | 0.021 |
| 17.25 | 0.021 | 0.016 | 0.015 | 0.016 | 0.020 | 0.019 |
| 17.75 | 0.013 | 0.012 | 0.013 | 0.015 | 0.018 | 0.018 |
| 18.25 | 0.011 | 0.011 | 0.014 | 0.015 | 0.017 | 0.015 |
| 18.75 | 0.011 | 0.014 | 0.016 | 0.015 | 0.015 | 0.014 |
| 19.25 | 0.020 | 0.018 | 0.016 | 0.014 | 0.013 | 0.012 |
| 19.75 | 0.020 | 0.017 | 0.014 | 0.011 | 0.011 | 0.010 |
| 20.25 | 0.018 | 0.011 | 0.009 | 0.009 | 0.009 | 0.008 |
| 20.75 | 0.005 | 0.005 | 0.006 | 0.007 | 0.008 | 0.007 |
| 21.25 | 0.000 | 0.003 | 0.005 | 0.006 | 0.007 | 0.006 |
| 21.75 | 0.000 | 0.002 | 0.004 | 0.005 | 0.006 | 0.006 |
| 22.25 | 0.000 | 0.002 | 0.003 | 0.005 | 0.005 | 0.005 |
| 22.75 | 0.000 | 0.002 | 0.003 | 0.004 | 0.004 | 0.005 |
| 23.25 | 0.000 | 0.001 | 0.002 | 0.004 | 0.004 | 0.004 |

The spectrum of O in 1/THz, smoothed by a Gaussian of σ = 0.30 THz, up to 23.2 THz and without the empty rows:

| THz | Harmonic | 300 K | 650 K | 1000 K | 1325 K | 1675 K |
| --- | --- | --- | --- | --- | --- | --- |
| 0.25 | 0.001 | 0.000 | 0.000 | 0.000 | 0.002 | 0.003 |
| 0.75 | 0.002 | 0.002 | 0.002 | 0.003 | 0.005 | 0.006 |
| 1.25 | 0.004 | 0.005 | 0.005 | 0.005 | 0.008 | 0.009 |
| 1.75 | 0.006 | 0.007 | 0.009 | 0.009 | 0.012 | 0.013 |
| 2.25 | 0.011 | 0.011 | 0.013 | 0.015 | 0.015 | 0.016 |
| 2.75 | 0.014 | 0.014 | 0.016 | 0.017 | 0.016 | 0.018 |
| 3.25 | 0.015 | 0.017 | 0.019 | 0.018 | 0.018 | 0.020 |
| 3.75 | 0.016 | 0.017 | 0.019 | 0.019 | 0.020 | 0.023 |
| 4.25 | 0.017 | 0.017 | 0.018 | 0.018 | 0.024 | 0.027 |
| 4.75 | 0.014 | 0.015 | 0.016 | 0.020 | 0.027 | 0.031 |
| 5.25 | 0.012 | 0.014 | 0.019 | 0.025 | 0.033 | 0.037 |
| 5.75 | 0.016 | 0.021 | 0.027 | 0.034 | 0.041 | 0.044 |
| 6.25 | 0.026 | 0.033 | 0.038 | 0.041 | 0.047 | 0.051 |
| 6.75 | 0.042 | 0.042 | 0.043 | 0.044 | 0.051 | 0.054 |
| 7.25 | 0.040 | 0.044 | 0.044 | 0.046 | 0.052 | 0.054 |
| 7.75 | 0.046 | 0.050 | 0.047 | 0.048 | 0.051 | 0.054 |
| 8.25 | 0.061 | 0.049 | 0.048 | 0.050 | 0.054 | 0.054 |
| 8.75 | 0.037 | 0.040 | 0.047 | 0.054 | 0.055 | 0.054 |
| 9.25 | 0.038 | 0.052 | 0.055 | 0.056 | 0.054 | 0.056 |
| 9.75 | 0.065 | 0.066 | 0.058 | 0.053 | 0.053 | 0.056 |
| 10.25 | 0.062 | 0.054 | 0.052 | 0.049 | 0.053 | 0.057 |
| 10.75 | 0.052 | 0.041 | 0.042 | 0.048 | 0.056 | 0.060 |
| 11.25 | 0.026 | 0.031 | 0.043 | 0.053 | 0.060 | 0.065 |
| 11.75 | 0.035 | 0.040 | 0.053 | 0.062 | 0.065 | 0.069 |
| 12.25 | 0.034 | 0.053 | 0.066 | 0.069 | 0.071 | 0.070 |
| 12.75 | 0.067 | 0.074 | 0.079 | 0.076 | 0.075 | 0.073 |
| 13.25 | 0.083 | 0.085 | 0.085 | 0.081 | 0.076 | 0.073 |
| 13.75 | 0.101 | 0.094 | 0.086 | 0.082 | 0.077 | 0.074 |
| 14.25 | 0.102 | 0.089 | 0.084 | 0.084 | 0.078 | 0.075 |
| 14.75 | 0.079 | 0.082 | 0.088 | 0.088 | 0.077 | 0.073 |
| 15.25 | 0.079 | 0.098 | 0.095 | 0.085 | 0.076 | 0.072 |
| 15.75 | 0.110 | 0.106 | 0.088 | 0.078 | 0.072 | 0.069 |
| 16.25 | 0.104 | 0.092 | 0.074 | 0.071 | 0.069 | 0.066 |
| 16.75 | 0.083 | 0.070 | 0.066 | 0.066 | 0.068 | 0.062 |
| 17.25 | 0.066 | 0.059 | 0.064 | 0.065 | 0.065 | 0.058 |
| 17.75 | 0.063 | 0.066 | 0.068 | 0.068 | 0.061 | 0.053 |
| 18.25 | 0.077 | 0.071 | 0.070 | 0.067 | 0.053 | 0.047 |
| 18.75 | 0.066 | 0.072 | 0.072 | 0.061 | 0.045 | 0.037 |
| 19.25 | 0.080 | 0.073 | 0.064 | 0.047 | 0.034 | 0.029 |
| 19.75 | 0.067 | 0.063 | 0.043 | 0.030 | 0.024 | 0.022 |
| 20.25 | 0.064 | 0.036 | 0.021 | 0.018 | 0.018 | 0.017 |
| 20.75 | 0.017 | 0.010 | 0.010 | 0.012 | 0.014 | 0.013 |
| 21.25 | 0.000 | 0.004 | 0.006 | 0.009 | 0.011 | 0.011 |
| 21.75 | 0.000 | 0.003 | 0.005 | 0.007 | 0.008 | 0.009 |
| 22.25 | 0.000 | 0.002 | 0.004 | 0.005 | 0.007 | 0.007 |
| 22.75 | 0.000 | 0.002 | 0.003 | 0.005 | 0.006 | 0.006 |
| 23.25 | 0.000 | 0.001 | 0.003 | 0.004 | 0.005 | 0.005 |

The spectrum of Na in 1/THz, smoothed by a Gaussian of σ = 0.30 THz, up to 23.2 THz and without the empty rows:

| THz | Harmonic | 300 K | 650 K | 1000 K | 1325 K | 1675 K |
| --- | --- | --- | --- | --- | --- | --- |
| 0.25 | 0.001 | 0.001 | 0.001 | 0.007 | 0.035 | 0.055 |
| 0.75 | 0.003 | 0.005 | 0.008 | 0.019 | 0.056 | 0.078 |
| 1.25 | 0.017 | 0.018 | 0.026 | 0.039 | 0.078 | 0.096 |
| 1.75 | 0.031 | 0.039 | 0.054 | 0.073 | 0.103 | 0.117 |
| 2.25 | 0.072 | 0.095 | 0.115 | 0.127 | 0.124 | 0.135 |
| 2.75 | 0.227 | 0.217 | 0.204 | 0.181 | 0.139 | 0.147 |
| 3.25 | 0.292 | 0.251 | 0.218 | 0.192 | 0.146 | 0.154 |
| 3.75 | 0.160 | 0.181 | 0.179 | 0.174 | 0.153 | 0.155 |
| 4.25 | 0.185 | 0.171 | 0.167 | 0.162 | 0.152 | 0.146 |
| 4.75 | 0.129 | 0.135 | 0.155 | 0.166 | 0.147 | 0.131 |
| 5.25 | 0.160 | 0.175 | 0.197 | 0.177 | 0.140 | 0.121 |
| 5.75 | 0.243 | 0.244 | 0.228 | 0.166 | 0.125 | 0.113 |
| 6.25 | 0.265 | 0.219 | 0.181 | 0.138 | 0.111 | 0.095 |
| 6.75 | 0.129 | 0.116 | 0.096 | 0.101 | 0.092 | 0.081 |
| 7.25 | 0.041 | 0.048 | 0.049 | 0.071 | 0.078 | 0.065 |
| 7.75 | 0.012 | 0.022 | 0.030 | 0.052 | 0.063 | 0.053 |
| 8.25 | 0.010 | 0.016 | 0.022 | 0.038 | 0.052 | 0.045 |
| 8.75 | 0.005 | 0.011 | 0.015 | 0.024 | 0.040 | 0.037 |
| 9.25 | 0.002 | 0.007 | 0.011 | 0.018 | 0.029 | 0.029 |
| 9.75 | 0.002 | 0.005 | 0.008 | 0.014 | 0.023 | 0.022 |
| 10.25 | 0.002 | 0.004 | 0.006 | 0.011 | 0.018 | 0.018 |
| 10.75 | 0.001 | 0.003 | 0.005 | 0.009 | 0.015 | 0.015 |
| 11.25 | 0.001 | 0.002 | 0.004 | 0.007 | 0.012 | 0.012 |
| 11.75 | 0.001 | 0.002 | 0.004 | 0.006 | 0.009 | 0.010 |
| 12.25 | 0.000 | 0.002 | 0.003 | 0.005 | 0.007 | 0.008 |
| 12.75 | 0.000 | 0.001 | 0.003 | 0.004 | 0.006 | 0.006 |
| 13.25 | 0.000 | 0.001 | 0.002 | 0.003 | 0.005 | 0.005 |
| 13.75 | 0.001 | 0.001 | 0.002 | 0.003 | 0.004 | 0.004 |
| 14.25 | 0.001 | 0.001 | 0.001 | 0.002 | 0.004 | 0.003 |
| 14.75 | 0.000 | 0.001 | 0.001 | 0.002 | 0.003 | 0.003 |
| 15.25 | 0.000 | 0.001 | 0.001 | 0.001 | 0.002 | 0.003 |
| 15.75 | 0.000 | 0.001 | 0.001 | 0.001 | 0.002 | 0.002 |
| 16.25 | 0.000 | 0.001 | 0.001 | 0.001 | 0.002 | 0.002 |
| 16.75 | 0.000 | 0.000 | 0.001 | 0.001 | 0.002 | 0.002 |
| 17.25 | 0.000 | 0.000 | 0.000 | 0.001 | 0.002 | 0.002 |
| 17.75 | 0.000 | 0.000 | 0.000 | 0.001 | 0.001 | 0.001 |
| 18.25 | 0.000 | 0.000 | 0.000 | 0.001 | 0.001 | 0.001 |
| 18.75 | 0.000 | 0.000 | 0.000 | 0.001 | 0.001 | 0.001 |
| 19.25 | 0.000 | 0.000 | 0.000 | 0.001 | 0.001 | 0.001 |
| 19.75 | 0.000 | 0.000 | 0.000 | 0.000 | 0.001 | 0.001 |
| 20.25 | 0.000 | 0.000 | 0.000 | 0.000 | 0.001 | 0.001 |
| 20.75 | 0.000 | 0.000 | 0.000 | 0.000 | 0.001 | 0.001 |
| 21.25 | 0.000 | 0.000 | 0.000 | 0.000 | 0.000 | 0.001 |

The spectrum of S in 1/THz, smoothed by a Gaussian of σ = 0.30 THz, up to 23.2 THz and without the empty rows:

| THz | Harmonic | 300 K | 650 K | 1000 K | 1325 K | 1675 K |
| --- | --- | --- | --- | --- | --- | --- |
| 0.25 | 0.002 | 0.001 | 0.001 | 0.002 | 0.023 | 0.035 |
| 0.75 | 0.005 | 0.007 | 0.008 | 0.011 | 0.047 | 0.057 |
| 1.25 | 0.025 | 0.022 | 0.025 | 0.028 | 0.066 | 0.071 |
| 1.75 | 0.032 | 0.033 | 0.041 | 0.043 | 0.077 | 0.086 |
| 2.25 | 0.051 | 0.049 | 0.057 | 0.063 | 0.086 | 0.096 |
| 2.75 | 0.067 | 0.066 | 0.073 | 0.082 | 0.093 | 0.106 |
| 3.25 | 0.061 | 0.073 | 0.083 | 0.089 | 0.101 | 0.110 |
| 3.75 | 0.057 | 0.071 | 0.086 | 0.103 | 0.110 | 0.107 |
| 4.25 | 0.070 | 0.082 | 0.094 | 0.119 | 0.110 | 0.100 |
| 4.75 | 0.087 | 0.103 | 0.117 | 0.126 | 0.102 | 0.093 |
| 5.25 | 0.092 | 0.137 | 0.145 | 0.125 | 0.092 | 0.089 |
| 5.75 | 0.178 | 0.163 | 0.142 | 0.122 | 0.085 | 0.086 |
| 6.25 | 0.162 | 0.141 | 0.138 | 0.124 | 0.082 | 0.084 |
| 6.75 | 0.182 | 0.150 | 0.147 | 0.133 | 0.083 | 0.083 |
| 7.25 | 0.154 | 0.169 | 0.148 | 0.126 | 0.083 | 0.083 |
| 7.75 | 0.162 | 0.144 | 0.123 | 0.111 | 0.084 | 0.082 |
| 8.25 | 0.092 | 0.105 | 0.100 | 0.105 | 0.083 | 0.080 |
| 8.75 | 0.146 | 0.110 | 0.109 | 0.119 | 0.082 | 0.078 |
| 9.25 | 0.165 | 0.149 | 0.136 | 0.112 | 0.079 | 0.077 |
| 9.75 | 0.133 | 0.124 | 0.092 | 0.074 | 0.080 | 0.073 |
| 10.25 | 0.051 | 0.043 | 0.042 | 0.046 | 0.071 | 0.064 |
| 10.75 | 0.008 | 0.016 | 0.024 | 0.031 | 0.061 | 0.052 |
| 11.25 | 0.002 | 0.009 | 0.015 | 0.024 | 0.051 | 0.041 |
| 11.75 | 0.001 | 0.006 | 0.010 | 0.017 | 0.039 | 0.032 |
| 12.25 | 0.000 | 0.004 | 0.008 | 0.012 | 0.029 | 0.025 |
| 12.75 | 0.001 | 0.003 | 0.006 | 0.009 | 0.021 | 0.018 |
| 13.25 | 0.001 | 0.003 | 0.005 | 0.008 | 0.014 | 0.014 |
| 13.75 | 0.001 | 0.002 | 0.004 | 0.006 | 0.011 | 0.010 |
| 14.25 | 0.001 | 0.002 | 0.003 | 0.005 | 0.009 | 0.008 |
| 14.75 | 0.001 | 0.002 | 0.003 | 0.004 | 0.007 | 0.007 |
| 15.25 | 0.001 | 0.002 | 0.002 | 0.003 | 0.006 | 0.006 |
| 15.75 | 0.001 | 0.002 | 0.002 | 0.003 | 0.005 | 0.005 |
| 16.25 | 0.001 | 0.001 | 0.002 | 0.003 | 0.004 | 0.004 |
| 16.75 | 0.001 | 0.001 | 0.002 | 0.002 | 0.003 | 0.003 |
| 17.25 | 0.001 | 0.001 | 0.001 | 0.002 | 0.003 | 0.003 |
| 17.75 | 0.000 | 0.001 | 0.001 | 0.002 | 0.002 | 0.003 |
| 18.25 | 0.000 | 0.001 | 0.001 | 0.001 | 0.002 | 0.002 |
| 18.75 | 0.000 | 0.001 | 0.001 | 0.001 | 0.002 | 0.002 |
| 19.25 | 0.000 | 0.001 | 0.001 | 0.001 | 0.001 | 0.002 |
| 19.75 | 0.000 | 0.000 | 0.000 | 0.001 | 0.001 | 0.002 |
| 20.25 | 0.000 | 0.000 | 0.000 | 0.000 | 0.001 | 0.001 |
| 20.75 | 0.000 | 0.000 | 0.000 | 0.000 | 0.001 | 0.001 |
| 21.25 | 0.000 | 0.000 | 0.000 | 0.000 | 0.001 | 0.001 |
| 21.75 | 0.000 | 0.000 | 0.000 | 0.000 | 0.001 | 0.001 |
| 22.25 | 0.000 | 0.000 | 0.000 | 0.000 | 0.001 | 0.001 |
| 22.75 | 0.000 | 0.000 | 0.000 | 0.000 | 0.000 | 0.001 |

The spectrum of Cu in 1/THz, smoothed by a Gaussian of σ = 0.30 THz, up to 23.2 THz and without the empty rows:

| THz | Harmonic | 300 K | 650 K | 1000 K | 1325 K | 1675 K |
| --- | --- | --- | --- | --- | --- | --- |
| 0.25 | 0.004 | 0.003 | 0.007 | 0.015 | 0.091 | 0.119 |
| 0.75 | 0.017 | 0.031 | 0.044 | 0.065 | 0.157 | 0.172 |
| 1.25 | 0.110 | 0.111 | 0.134 | 0.145 | 0.209 | 0.208 |
| 1.75 | 0.170 | 0.177 | 0.194 | 0.190 | 0.224 | 0.224 |
| 2.25 | 0.224 | 0.207 | 0.207 | 0.209 | 0.213 | 0.212 |
| 2.75 | 0.235 | 0.207 | 0.212 | 0.217 | 0.188 | 0.179 |
| 3.25 | 0.185 | 0.216 | 0.216 | 0.205 | 0.158 | 0.143 |
| 3.75 | 0.178 | 0.187 | 0.189 | 0.185 | 0.132 | 0.118 |
| 4.25 | 0.162 | 0.161 | 0.157 | 0.151 | 0.105 | 0.098 |
| 4.75 | 0.154 | 0.157 | 0.133 | 0.119 | 0.082 | 0.073 |
| 5.25 | 0.116 | 0.127 | 0.107 | 0.095 | 0.060 | 0.057 |
| 5.75 | 0.111 | 0.100 | 0.084 | 0.076 | 0.044 | 0.046 |
| 6.25 | 0.072 | 0.069 | 0.067 | 0.060 | 0.037 | 0.038 |
| 6.75 | 0.066 | 0.055 | 0.049 | 0.046 | 0.032 | 0.031 |
| 7.25 | 0.044 | 0.037 | 0.034 | 0.035 | 0.026 | 0.026 |
| 7.75 | 0.022 | 0.028 | 0.028 | 0.030 | 0.023 | 0.023 |
| 8.25 | 0.022 | 0.024 | 0.023 | 0.023 | 0.021 | 0.021 |
| 8.75 | 0.026 | 0.020 | 0.019 | 0.020 | 0.020 | 0.020 |
| 9.25 | 0.024 | 0.017 | 0.017 | 0.018 | 0.019 | 0.019 |
| 9.75 | 0.008 | 0.012 | 0.014 | 0.015 | 0.018 | 0.019 |
| 10.25 | 0.007 | 0.010 | 0.013 | 0.013 | 0.017 | 0.019 |
| 10.75 | 0.012 | 0.010 | 0.011 | 0.011 | 0.016 | 0.017 |
| 11.25 | 0.006 | 0.006 | 0.007 | 0.009 | 0.015 | 0.014 |
| 11.75 | 0.003 | 0.004 | 0.005 | 0.007 | 0.012 | 0.011 |
| 12.25 | 0.001 | 0.003 | 0.004 | 0.005 | 0.009 | 0.008 |
| 12.75 | 0.001 | 0.002 | 0.003 | 0.004 | 0.007 | 0.006 |
| 13.25 | 0.001 | 0.002 | 0.002 | 0.003 | 0.005 | 0.005 |
| 13.75 | 0.002 | 0.002 | 0.002 | 0.003 | 0.004 | 0.004 |
| 14.25 | 0.002 | 0.002 | 0.002 | 0.003 | 0.003 | 0.003 |
| 14.75 | 0.001 | 0.002 | 0.002 | 0.002 | 0.003 | 0.003 |
| 15.25 | 0.001 | 0.002 | 0.002 | 0.002 | 0.002 | 0.003 |
| 15.75 | 0.002 | 0.002 | 0.002 | 0.002 | 0.002 | 0.002 |
| 16.25 | 0.001 | 0.001 | 0.001 | 0.001 | 0.002 | 0.002 |
| 16.75 | 0.000 | 0.001 | 0.001 | 0.001 | 0.002 | 0.002 |
| 17.25 | 0.000 | 0.000 | 0.001 | 0.001 | 0.002 | 0.002 |
| 17.75 | 0.000 | 0.001 | 0.001 | 0.001 | 0.002 | 0.002 |
| 18.25 | 0.000 | 0.001 | 0.001 | 0.001 | 0.001 | 0.002 |
| 18.75 | 0.000 | 0.001 | 0.001 | 0.001 | 0.001 | 0.001 |
| 19.25 | 0.001 | 0.001 | 0.001 | 0.001 | 0.001 | 0.001 |
| 19.75 | 0.001 | 0.001 | 0.001 | 0.001 | 0.001 | 0.001 |
| 20.25 | 0.001 | 0.001 | 0.000 | 0.001 | 0.001 | 0.001 |
| 20.75 | 0.000 | 0.000 | 0.000 | 0.000 | 0.001 | 0.001 |
| 21.25 | 0.000 | 0.000 | 0.000 | 0.000 | 0.001 | 0.001 |
| 21.75 | 0.000 | 0.000 | 0.000 | 0.000 | 0.001 | 0.001 |

The spectrum of Ag in 1/THz, smoothed by a Gaussian of σ = 0.30 THz, up to 23.2 THz and without the empty rows:

| THz | Harmonic | 300 K | 650 K | 1000 K | 1325 K | 1675 K |
| --- | --- | --- | --- | --- | --- | --- |
| 0.25 | 0.008 | 0.007 | 0.015 | 0.036 | 0.185 | 0.241 |
| 0.75 | 0.061 | 0.087 | 0.123 | 0.176 | 0.299 | 0.308 |
| 1.25 | 0.280 | 0.272 | 0.319 | 0.335 | 0.301 | 0.278 |
| 1.75 | 0.326 | 0.310 | 0.313 | 0.291 | 0.243 | 0.222 |
| 2.25 | 0.279 | 0.268 | 0.264 | 0.253 | 0.191 | 0.182 |
| 2.75 | 0.251 | 0.241 | 0.236 | 0.215 | 0.153 | 0.144 |
| 3.25 | 0.209 | 0.206 | 0.177 | 0.156 | 0.126 | 0.114 |
| 3.75 | 0.136 | 0.131 | 0.113 | 0.116 | 0.108 | 0.092 |
| 4.25 | 0.078 | 0.094 | 0.090 | 0.095 | 0.086 | 0.071 |
| 4.75 | 0.063 | 0.083 | 0.081 | 0.079 | 0.064 | 0.057 |
| 5.25 | 0.060 | 0.085 | 0.077 | 0.067 | 0.046 | 0.045 |
| 5.75 | 0.104 | 0.087 | 0.066 | 0.053 | 0.037 | 0.035 |
| 6.25 | 0.068 | 0.051 | 0.045 | 0.037 | 0.028 | 0.027 |
| 6.75 | 0.026 | 0.028 | 0.027 | 0.025 | 0.020 | 0.022 |
| 7.25 | 0.017 | 0.019 | 0.017 | 0.017 | 0.014 | 0.018 |
| 7.75 | 0.013 | 0.012 | 0.011 | 0.011 | 0.011 | 0.014 |
| 8.25 | 0.006 | 0.006 | 0.006 | 0.008 | 0.008 | 0.010 |
| 8.75 | 0.002 | 0.003 | 0.004 | 0.006 | 0.006 | 0.008 |
| 9.25 | 0.001 | 0.002 | 0.003 | 0.004 | 0.005 | 0.006 |
| 9.75 | 0.001 | 0.002 | 0.003 | 0.003 | 0.004 | 0.005 |
| 10.25 | 0.001 | 0.001 | 0.002 | 0.002 | 0.003 | 0.004 |
| 10.75 | 0.001 | 0.001 | 0.002 | 0.002 | 0.002 | 0.003 |
| 11.25 | 0.000 | 0.001 | 0.001 | 0.001 | 0.002 | 0.002 |
| 11.75 | 0.000 | 0.001 | 0.001 | 0.001 | 0.001 | 0.002 |
| 12.25 | 0.000 | 0.001 | 0.001 | 0.001 | 0.001 | 0.001 |
| 12.75 | 0.000 | 0.000 | 0.001 | 0.001 | 0.001 | 0.001 |
| 13.25 | 0.000 | 0.000 | 0.000 | 0.001 | 0.001 | 0.001 |
| 13.75 | 0.000 | 0.000 | 0.000 | 0.000 | 0.001 | 0.001 |
| 14.25 | 0.000 | 0.000 | 0.000 | 0.000 | 0.000 | 0.001 |
| 14.75 | 0.000 | 0.000 | 0.000 | 0.000 | 0.000 | 0.001 |

The spectrum of In in 1/THz, smoothed by a Gaussian of σ = 0.30 THz, up to 23.2 THz and without the empty rows:

| THz | Harmonic | 300 K | 650 K | 1000 K | 1325 K | 1675 K |
| --- | --- | --- | --- | --- | --- | --- |
| 0.25 | 0.008 | 0.003 | 0.004 | 0.008 | 0.089 | 0.131 |
| 0.75 | 0.026 | 0.031 | 0.031 | 0.045 | 0.150 | 0.189 |
| 1.25 | 0.089 | 0.082 | 0.086 | 0.107 | 0.184 | 0.227 |
| 1.75 | 0.100 | 0.118 | 0.145 | 0.171 | 0.215 | 0.217 |
| 2.25 | 0.181 | 0.186 | 0.219 | 0.245 | 0.228 | 0.191 |
| 2.75 | 0.254 | 0.252 | 0.264 | 0.261 | 0.206 | 0.174 |
| 3.25 | 0.253 | 0.266 | 0.267 | 0.237 | 0.172 | 0.159 |
| 3.75 | 0.238 | 0.248 | 0.249 | 0.212 | 0.147 | 0.136 |
| 4.25 | 0.251 | 0.221 | 0.192 | 0.163 | 0.124 | 0.114 |
| 4.75 | 0.146 | 0.140 | 0.116 | 0.111 | 0.099 | 0.090 |
| 5.25 | 0.069 | 0.081 | 0.078 | 0.076 | 0.074 | 0.067 |
| 5.75 | 0.067 | 0.060 | 0.053 | 0.052 | 0.056 | 0.049 |
| 6.25 | 0.044 | 0.038 | 0.036 | 0.037 | 0.042 | 0.036 |
| 6.75 | 0.021 | 0.026 | 0.028 | 0.032 | 0.032 | 0.030 |
| 7.25 | 0.020 | 0.029 | 0.026 | 0.030 | 0.027 | 0.026 |
| 7.75 | 0.031 | 0.027 | 0.023 | 0.027 | 0.021 | 0.019 |
| 8.25 | 0.022 | 0.020 | 0.022 | 0.027 | 0.016 | 0.014 |
| 8.75 | 0.014 | 0.020 | 0.026 | 0.031 | 0.013 | 0.011 |
| 9.25 | 0.024 | 0.037 | 0.037 | 0.031 | 0.010 | 0.009 |
| 9.75 | 0.054 | 0.044 | 0.028 | 0.020 | 0.009 | 0.008 |
| 10.25 | 0.032 | 0.019 | 0.012 | 0.012 | 0.008 | 0.007 |
| 10.75 | 0.008 | 0.006 | 0.006 | 0.008 | 0.007 | 0.006 |
| 11.25 | 0.002 | 0.003 | 0.004 | 0.006 | 0.006 | 0.005 |
| 11.75 | 0.002 | 0.003 | 0.003 | 0.005 | 0.005 | 0.005 |
| 12.25 | 0.001 | 0.002 | 0.003 | 0.004 | 0.004 | 0.004 |
| 12.75 | 0.001 | 0.002 | 0.003 | 0.003 | 0.004 | 0.004 |
| 13.25 | 0.002 | 0.002 | 0.003 | 0.003 | 0.003 | 0.003 |
| 13.75 | 0.002 | 0.002 | 0.003 | 0.003 | 0.003 | 0.003 |
| 14.25 | 0.002 | 0.002 | 0.002 | 0.003 | 0.002 | 0.002 |
| 14.75 | 0.002 | 0.002 | 0.003 | 0.003 | 0.002 | 0.002 |
| 15.25 | 0.002 | 0.002 | 0.003 | 0.003 | 0.002 | 0.002 |
| 15.75 | 0.003 | 0.003 | 0.003 | 0.002 | 0.002 | 0.002 |
| 16.25 | 0.004 | 0.003 | 0.002 | 0.002 | 0.002 | 0.002 |
| 16.75 | 0.003 | 0.002 | 0.002 | 0.002 | 0.001 | 0.001 |
| 17.25 | 0.002 | 0.002 | 0.002 | 0.002 | 0.001 | 0.001 |
| 17.75 | 0.002 | 0.001 | 0.002 | 0.002 | 0.001 | 0.001 |
| 18.25 | 0.001 | 0.001 | 0.002 | 0.002 | 0.001 | 0.001 |
| 18.75 | 0.001 | 0.002 | 0.002 | 0.003 | 0.001 | 0.001 |
| 19.25 | 0.002 | 0.003 | 0.003 | 0.003 | 0.001 | 0.001 |
| 19.75 | 0.003 | 0.004 | 0.003 | 0.002 | 0.001 | 0.001 |
| 20.25 | 0.005 | 0.003 | 0.001 | 0.001 | 0.001 | 0.001 |
| 20.75 | 0.002 | 0.001 | 0.001 | 0.001 | 0.001 | 0.001 |
| 21.25 | 0.000 | 0.000 | 0.000 | 0.001 | 0.000 | 0.000 |

The spectrum of Sn in 1/THz, smoothed by a Gaussian of σ = 0.30 THz, up to 23.2 THz and without the empty rows:

| THz | Harmonic | 300 K | 650 K | 1000 K | 1325 K | 1675 K |
| --- | --- | --- | --- | --- | --- | --- |
| 0.25 | 0.007 | 0.002 | 0.002 | 0.004 | 0.018 | 0.021 |
| 0.75 | 0.011 | 0.018 | 0.012 | 0.019 | 0.035 | 0.039 |
| 1.25 | 0.031 | 0.036 | 0.034 | 0.039 | 0.058 | 0.066 |
| 1.75 | 0.052 | 0.057 | 0.066 | 0.072 | 0.092 | 0.099 |
| 2.25 | 0.095 | 0.093 | 0.108 | 0.119 | 0.120 | 0.126 |
| 2.75 | 0.128 | 0.130 | 0.145 | 0.146 | 0.136 | 0.147 |
| 3.25 | 0.154 | 0.162 | 0.183 | 0.163 | 0.149 | 0.152 |
| 3.75 | 0.161 | 0.167 | 0.173 | 0.162 | 0.155 | 0.146 |
| 4.25 | 0.172 | 0.159 | 0.156 | 0.143 | 0.144 | 0.134 |
| 4.75 | 0.135 | 0.129 | 0.120 | 0.119 | 0.113 | 0.115 |
| 5.25 | 0.086 | 0.085 | 0.090 | 0.097 | 0.096 | 0.102 |
| 5.75 | 0.073 | 0.084 | 0.088 | 0.102 | 0.101 | 0.101 |
| 6.25 | 0.106 | 0.108 | 0.104 | 0.112 | 0.111 | 0.104 |
| 6.75 | 0.113 | 0.121 | 0.118 | 0.117 | 0.106 | 0.102 |
| 7.25 | 0.118 | 0.121 | 0.110 | 0.102 | 0.091 | 0.085 |
| 7.75 | 0.093 | 0.087 | 0.079 | 0.073 | 0.068 | 0.061 |
| 8.25 | 0.063 | 0.060 | 0.056 | 0.049 | 0.045 | 0.043 |
| 8.75 | 0.046 | 0.041 | 0.034 | 0.032 | 0.033 | 0.032 |
| 9.25 | 0.026 | 0.027 | 0.024 | 0.026 | 0.027 | 0.026 |
| 9.75 | 0.026 | 0.027 | 0.024 | 0.023 | 0.023 | 0.022 |
| 10.25 | 0.026 | 0.024 | 0.023 | 0.020 | 0.019 | 0.019 |
| 10.75 | 0.027 | 0.020 | 0.016 | 0.016 | 0.017 | 0.018 |
| 11.25 | 0.013 | 0.011 | 0.011 | 0.015 | 0.016 | 0.017 |
| 11.75 | 0.008 | 0.009 | 0.011 | 0.015 | 0.016 | 0.017 |
| 12.25 | 0.005 | 0.009 | 0.013 | 0.015 | 0.017 | 0.017 |
| 12.75 | 0.009 | 0.012 | 0.016 | 0.016 | 0.017 | 0.017 |
| 13.25 | 0.013 | 0.016 | 0.017 | 0.017 | 0.016 | 0.016 |
| 13.75 | 0.020 | 0.020 | 0.018 | 0.017 | 0.016 | 0.016 |
| 14.25 | 0.024 | 0.020 | 0.016 | 0.016 | 0.016 | 0.015 |
| 14.75 | 0.018 | 0.017 | 0.015 | 0.016 | 0.016 | 0.014 |
| 15.25 | 0.015 | 0.018 | 0.016 | 0.016 | 0.015 | 0.014 |
| 15.75 | 0.018 | 0.019 | 0.016 | 0.015 | 0.014 | 0.013 |
| 16.25 | 0.019 | 0.017 | 0.014 | 0.014 | 0.012 | 0.012 |
| 16.75 | 0.016 | 0.013 | 0.012 | 0.012 | 0.011 | 0.011 |
| 17.25 | 0.012 | 0.012 | 0.012 | 0.011 | 0.010 | 0.009 |
| 17.75 | 0.014 | 0.014 | 0.011 | 0.010 | 0.009 | 0.008 |
| 18.25 | 0.016 | 0.012 | 0.008 | 0.008 | 0.007 | 0.007 |
| 18.75 | 0.008 | 0.008 | 0.007 | 0.007 | 0.005 | 0.005 |
| 19.25 | 0.006 | 0.006 | 0.006 | 0.005 | 0.004 | 0.004 |
| 19.75 | 0.005 | 0.005 | 0.004 | 0.003 | 0.003 | 0.003 |
| 20.25 | 0.004 | 0.002 | 0.002 | 0.002 | 0.002 | 0.002 |
| 20.75 | 0.001 | 0.001 | 0.001 | 0.001 | 0.002 | 0.002 |
| 21.25 | 0.000 | 0.000 | 0.001 | 0.001 | 0.001 | 0.002 |
| 21.75 | 0.000 | 0.000 | 0.001 | 0.001 | 0.001 | 0.001 |
| 22.25 | 0.000 | 0.000 | 0.000 | 0.001 | 0.001 | 0.001 |
| 22.75 | 0.000 | 0.000 | 0.000 | 0.001 | 0.001 | 0.001 |
| 23.25 | 0.000 | 0.000 | 0.000 | 0.001 | 0.001 | 0.001 |

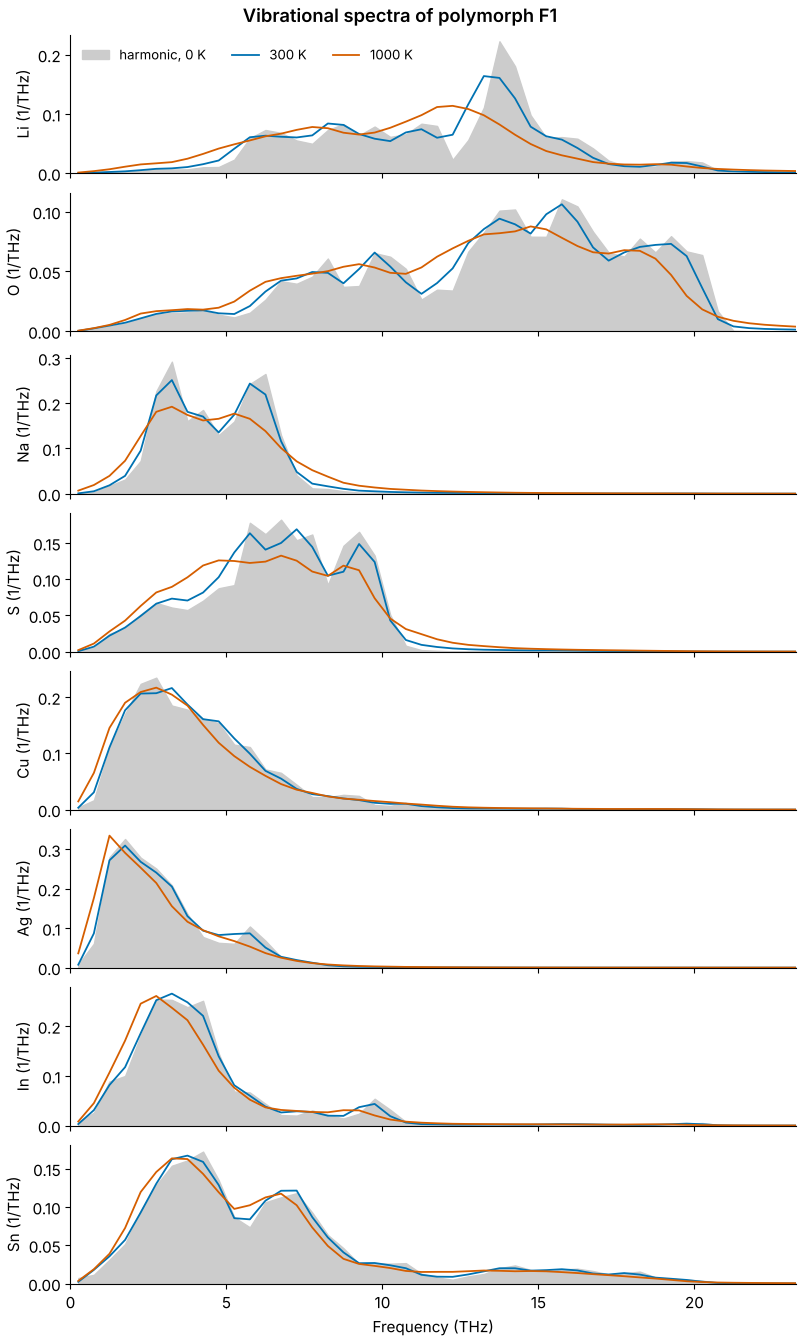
Each element's vibrational spectrum in polymorph F1, from its velocities at 300 and 1000 K, over the harmonic spectrum of the same box at 0 K (grey). Each curve has an area of 1.

Each element's mean frequency is the first moment of its spectrum before smoothing, from 0.2 THz to a quarter above the highest harmonic mode. Broad tails count in it, so it can rise while the peaks fall. The table has it in THz, with the error from the scatter between parts of the run, and its change from the harmonic one.

| Element | Harmonic | 300 K | 650 K | 1000 K | 1325 K | 1675 K |
| --- | --- | --- | --- | --- | --- | --- |
| Li | 11.79 | 11.50 ± 0.05 (−2.5%) | 11.11 ± 0.07 (−5.8%) | 10.71 ± 0.05 (−9.2%) | 10.10 ± 0.03 (−14.3%) | 9.77 ± 0.05 (−17.2%) |
| O | 13.54 | 13.31 ± 0.06 (−1.7%) | 13.04 ± 0.06 (−3.7%) | 12.79 ± 0.02 (−5.5%) | 12.38 ± 0.03 (−8.6%) | 12.08 ± 0.02 (−10.8%) |
| Na | 4.64 | 4.70 ± 0.04 (+1.2%) | 4.72 ± 0.04 (+1.7%) | 4.83 ± 0.01 (+4.0%) | 4.94 ± 0.04 (+6.3%) | 4.69 ± 0.03 (+1.1%) |
| S | 6.66 | 6.61 ± 0.03 (−0.8%) | 6.49 ± 0.02 (−2.5%) | 6.48 ± 0.05 (−2.7%) | 6.42 ± 0.04 (−3.5%) | 6.19 ± 0.13 (−7.0%) |
| Cu | 4.10 | 4.10 ± 0.05 (−0.1%) | 4.02 ± 0.04 (−2.1%) | 4.00 ± 0.02 (−2.5%) | 3.65 ± 0.02 (−11.0%) | 3.59 ± 0.05 (−12.5%) |
| Ag | 2.99 | 3.02 ± 0.06 (+1.1%) | 2.88 ± 0.03 (−3.6%) | 2.78 ± 0.03 (−7.1%) | 2.44 ± 0.04 (−18.5%) | 2.43 ± 0.02 (−18.7%) |
| In | 4.30 | 4.28 ± 0.05 (−0.5%) | 4.14 ± 0.03 (−3.9%) | 4.07 ± 0.04 (−5.5%) | 3.42 ± 0.07 (−20.6%) | 3.21 ± 0.05 (−25.3%) |
| Sn | 6.40 | 6.34 ± 0.09 (−0.9%) | 6.13 ± 0.04 (−4.1%) | 6.10 ± 0.03 (−4.7%) | 5.93 ± 0.03 (−7.2%) | 5.83 ± 0.03 (−8.9%) |

## The melt of Na2Li3In2Cu3Ag2Sn4S2O12

Classical molecular dynamics of the melt in a learned interatomic potential, with diffusion from mean squared displacements and viscosity from the Green–Kubo relation. A melt has no memory of a polymorph, so this holds for the composition. The box holds 360 atoms for 82 ps, so the melt cannot part into two liquids or lose a gas as a real one might, and diffusion in so small a box is somewhat too slow. The nuclei are classical, and the potential has no explicit electrons.

A box of 360 atoms was melted at 2280 K and drawn out into a cube. Copies were run at 1.05, 1.2 and 1.35 times 1810 K, a working value that was set from the runs on polymorph F1 and is not a melting point. Each settled for 12 ps and was measured for 20 ps at zero pressure, and then ran for 50 ps at its mean volume with a weak thermostat. The time step was 2 fs.

A run is left out if it swelled to over 2.5 times the volume of the crystal at rest, as when something boils off, or if its volume drifted steadily by over 6% from the first three tenths of the measured stretch to the last three. So is any run hotter than one that swelled.

| T (K) | Volume over the crystal's | Drift (%) | Kept |
| --- | --- | --- | --- |
| 1900 | 1.25 ± 0.01 | -0.6 | yes |
| 2170 | 1.32 ± 0.01 | -1.0 | yes |
| 2440 | 1.37 ± 0.01 | -0.6 | yes |

### Density and heat capacity

The enthalpy is measured from the crystal at rest, whose volume is 14.03 Å³ per atom. Errors are from five blocks, and are doubled, since a melt's blocks are correlated. The density is 1.66054 × 47.792/V, where 47.792 is the mean atomic mass.

| T set (K) | T found (K) | Enthalpy (meV/atom) | V (Å³/atom) | Density (g/cm³) |
| --- | --- | --- | --- | --- |
| 1900 | 1887 | 727.6 ± 5.0 | 17.50 ± 0.15 | 4.535 ± 0.039 |
| 2170 | 2192 | 851.1 ± 13.9 | 18.49 ± 0.19 | 4.292 ± 0.045 |
| 2440 | 2422 | 952.2 ± 13.7 | 19.22 ± 0.21 | 4.129 ± 0.045 |

A melt that is still settling, or boiling, shows a drift. These are successive tenths of each measured stretch, as the enthalpy and V.

| Tenth | 1900 K | 2170 K | 2440 K |
| --- | --- | --- | --- |
| 1 | 728.6, 17.73 | 861.7, 18.90 | 933.7, 18.69 |
| 2 | 731.8, 17.45 | 856.0, 18.59 | 929.6, 19.19 |
| 3 | 723.0, 17.33 | 850.6, 18.29 | 972.0, 19.99 |
| 4 | 717.0, 17.23 | 863.4, 18.17 | 973.5, 19.17 |
| 5 | 732.7, 17.54 | 837.9, 18.38 | 950.2, 19.30 |
| 6 | 737.5, 17.78 | 881.3, 18.88 | 958.0, 18.95 |
| 7 | 719.6, 17.71 | 877.9, 18.49 | 965.2, 19.36 |
| 8 | 731.2, 17.50 | 835.3, 18.59 | 951.0, 19.12 |
| 9 | 720.1, 17.27 | 831.0, 18.13 | 964.8, 19.35 |
| 10 | 734.1, 17.45 | 816.0, 18.50 | 923.9, 19.06 |

A straight line's slope is Σ (T − T̄) y / Σ (T − T̄)², with the temperatures found, and its error is from the points' errors or their scatter, whichever is larger. With y = ln V the expansion is 25.27/144050 = 175 ± 26 × 10⁻⁶/K, and with y the enthalpy the heat capacity is 60371/144050 = 0.4191 meV/K per atom, or 4.86 ± 0.31 k.

### Structure

g(r) is the density of one element's atoms at a distance r from another's, over their mean density. It was gathered in steps of 0.05 Å, and is printed in steps of 0.1 Å from the first that isn't empty.

At 1900 K:

| r (Å) | Li–Li | Li–O | Li–Na | Li–S | Li–Cu | Li–Ag | Li–In | Li–Sn | O–O | O–Na | O–S | O–Cu | O–Ag | O–In | O–Sn | Na–Na | Na–S | Na–Cu | Na–Ag | Na–In | Na–Sn | S–S | S–Cu | S–Ag | S–In | S–Sn | Cu–Cu | Cu–Ag | Cu–In | Cu–Sn | Ag–Ag | Ag–In | Ag–Sn | In–In | In–Sn | Sn–Sn |
| --- | --- | --- | --- | --- | --- | --- | --- | --- | --- | --- | --- | --- | --- | --- | --- | --- | --- | --- | --- | --- | --- | --- | --- | --- | --- | --- | --- | --- | --- | --- | --- | --- | --- | --- | --- | --- |
| 1.45 | 0 | 0.04 | 0 | 0 | 0 | 0 | 0 | 0 | 0 | 0 | 0 | 0 | 0 | 0 | 0 | 0 | 0 | 0 | 0 | 0 | 0 | 0 | 0 | 0 | 0 | 0 | 0 | 0 | 0 | 0 | 0 | 0 | 0 | 0 | 0 | 0 |
| 1.55 | 0 | 0.55 | 0 | 0 | 0 | 0 | 0 | 0 | 0 | 0 | 0 | 0.02 | 0 | 0 | 0 | 0 | 0 | 0 | 0 | 0 | 0 | 0 | 0 | 0 | 0 | 0 | 0 | 0 | 0 | 0 | 0 | 0 | 0 | 0 | 0 | 0 |
| 1.65 | 0 | 1.77 | 0 | 0 | 0 | 0 | 0 | 0 | 0 | 0 | 0 | 0.37 | 0 | 0 | 0 | 0 | 0 | 0 | 0 | 0 | 0 | 0 | 0 | 0 | 0 | 0 | 0 | 0 | 0 | 0 | 0 | 0 | 0 | 0 | 0 | 0 |
| 1.75 | 0.06 | 3.17 | 0 | 0 | 0.01 | 0 | 0 | 0 | 0 | 0.01 | 0 | 1.68 | 0 | 0.05 | 0.34 | 0 | 0 | 0 | 0 | 0 | 0 | 0 | 0 | 0 | 0 | 0 | 0 | 0 | 0 | 0 | 0 | 0 | 0 | 0 | 0 | 0 |
| 1.85 | 0.04 | 3.89 | 0 | 0 | 0.01 | 0.01 | 0 | 0 | 0 | 0.13 | 0 | 2.52 | 0.03 | 1.04 | 3.46 | 0 | 0 | 0 | 0 | 0 | 0 | 0 | 0.24 | 0 | 0 | 0 | 0 | 0 | 0 | 0 | 0 | 0 | 0 | 0 | 0 | 0 |
| 1.95 | 0.18 | 3.66 | 0 | 0.10 | 0.03 | 0 | 0 | 0 | 0 | 0.55 | 0 | 2.22 | 0.24 | 4.38 | 8.33 | 0 | 0 | 0 | 0 | 0 | 0 | 0 | 1.61 | 0 | 0 | 0 | 0 | 0 | 0 | 0 | 0 | 0 | 0 | 0 | 0 | 0 |
| 2.05 | 0.32 | 3.04 | 0.02 | 0.23 | 0.08 | 0.02 | 0 | 0 | 0 | 1.38 | 0 | 1.53 | 0.53 | 7.45 | 8.40 | 0 | 0.02 | 0.01 | 0 | 0 | 0 | 0.07 | 6.06 | 0.08 | 0 | 0 | 0.12 | 0 | 0 | 0 | 0 | 0 | 0 | 0 | 0 | 0 |
| 2.15 | 0.59 | 2.41 | 0.05 | 0.62 | 0.22 | 0.02 | 0.02 | 0.01 | 0.01 | 2.18 | 0 | 0.95 | 0.85 | 6.50 | 5.22 | 0 | 0.03 | 0 | 0 | 0 | 0 | 0.03 | 8.97 | 0.94 | 0.10 | 0.04 | 0.40 | 0.04 | 0 | 0.03 | 0 | 0 | 0 | 0 | 0 | 0 |
| 2.25 | 0.81 | 1.80 | 0.15 | 0.97 | 0.41 | 0.17 | 0.04 | 0.04 | 0.03 | 2.26 | 0 | 0.60 | 1.04 | 4.05 | 2.89 | 0.06 | 0.10 | 0.06 | 0.03 | 0 | 0 | 0.06 | 9.01 | 3.06 | 0.75 | 0.33 | 1.08 | 0.33 | 0.06 | 0.08 | 0.03 | 0.01 | 0.01 | 0 | 0 | 0 |
| 2.35 | 1.16 | 1.34 | 0.23 | 1.32 | 0.52 | 0.33 | 0.18 | 0.14 | 0.13 | 2.42 | 0.01 | 0.47 | 0.87 | 2.40 | 1.47 | 0.08 | 0.46 | 0.29 | 0.03 | 0.01 | 0 | 0.05 | 6.02 | 5.24 | 1.81 | 0.55 | 1.59 | 0.93 | 0.22 | 0.20 | 0.28 | 0.06 | 0.09 | 0 | 0 | 0 |
| 2.45 | 1.23 | 1.09 | 0.51 | 1.17 | 0.75 | 0.37 | 0.38 | 0.30 | 0.39 | 2.08 | 0.01 | 0.42 | 0.74 | 1.34 | 0.83 | 0.07 | 1.04 | 0.26 | 0.15 | 0.01 | 0.01 | 0 | 3.97 | 6.00 | 2.41 | 0.74 | 2.59 | 1.95 | 0.47 | 0.28 | 0.85 | 0.24 | 0.32 | 0 | 0 | 0 |
| 2.55 | 1.55 | 0.89 | 0.65 | 1.34 | 1.08 | 0.66 | 0.50 | 0.60 | 0.83 | 1.77 | 0.03 | 0.34 | 0.68 | 0.85 | 0.51 | 0.40 | 1.56 | 0.49 | 0.18 | 0.01 | 0.04 | 0 | 2.56 | 6.00 | 2.14 | 0.67 | 2.65 | 2.59 | 0.66 | 0.50 | 2.05 | 0.61 | 0.63 | 0.04 | 0.01 | 0.01 |
| 2.65 | 1.59 | 0.81 | 0.85 | 1.19 | 0.99 | 0.74 | 1.07 | 1.07 | 1.34 | 1.39 | 0.05 | 0.39 | 0.61 | 0.56 | 0.42 | 0.49 | 2.11 | 0.90 | 0.37 | 0.21 | 0.20 | 0.02 | 1.83 | 4.73 | 1.64 | 0.59 | 2.71 | 2.86 | 0.92 | 0.72 | 2.97 | 0.90 | 0.75 | 0.02 | 0.05 | 0.01 |
| 2.75 | 1.86 | 0.74 | 1.06 | 0.95 | 1.09 | 0.65 | 1.43 | 1.55 | 1.86 | 1.24 | 0.10 | 0.38 | 0.54 | 0.48 | 0.35 | 0.59 | 2.11 | 0.93 | 0.50 | 0.35 | 0.45 | 0 | 1.32 | 3.98 | 1.16 | 0.48 | 2.49 | 3.05 | 1.05 | 0.79 | 3.68 | 0.99 | 0.95 | 0.07 | 0.09 | 0.02 |
| 2.85 | 1.65 | 0.70 | 1.27 | 0.90 | 1.04 | 0.75 | 1.61 | 2.17 | 2.21 | 1.03 | 0.20 | 0.39 | 0.51 | 0.45 | 0.32 | 0.75 | 1.95 | 1.02 | 0.70 | 0.58 | 0.74 | 0.03 | 1.13 | 3.05 | 0.85 | 0.39 | 2.04 | 2.81 | 1.10 | 0.89 | 3.40 | 0.67 | 1.05 | 0.29 | 0.29 | 0.23 |
| 2.95 | 1.96 | 0.67 | 1.22 | 0.87 | 1.04 | 0.88 | 2.22 | 2.26 | 2.37 | 1.01 | 0.28 | 0.43 | 0.49 | 0.40 | 0.31 | 0.83 | 2.07 | 1.30 | 0.76 | 0.88 | 1.00 | 0.16 | 0.89 | 2.42 | 0.72 | 0.31 | 2.21 | 2.44 | 1.31 | 1.10 | 3.39 | 0.93 | 0.97 | 0.69 | 0.74 | 0.62 |
| 3.05 | 1.54 | 0.69 | 1.42 | 0.68 | 1.03 | 0.91 | 2.05 | 2.47 | 2.35 | 0.87 | 0.41 | 0.44 | 0.51 | 0.36 | 0.32 | 1.15 | 1.69 | 1.47 | 0.91 | 1.17 | 1.48 | 0.21 | 0.86 | 2.01 | 0.38 | 0.31 | 1.90 | 2.29 | 1.46 | 1.10 | 2.93 | 0.96 | 1.04 | 1.32 | 1.44 | 1.12 |
| 3.15 | 1.44 | 0.70 | 1.29 | 0.66 | 1.17 | 0.95 | 2.10 | 2.52 | 2.29 | 0.84 | 0.63 | 0.47 | 0.54 | 0.39 | 0.34 | 1.29 | 1.50 | 1.28 | 0.91 | 1.52 | 1.74 | 0.65 | 0.74 | 1.68 | 0.50 | 0.35 | 1.83 | 1.91 | 1.38 | 1.12 | 2.79 | 1.00 | 1.06 | 1.61 | 1.90 | 1.64 |
| 3.25 | 1.23 | 0.74 | 1.15 | 0.63 | 1.01 | 0.85 | 2.10 | 2.42 | 2.13 | 0.72 | 0.67 | 0.52 | 0.51 | 0.44 | 0.40 | 1.34 | 1.17 | 1.45 | 1.11 | 1.80 | 1.83 | 0.75 | 0.82 | 1.50 | 0.33 | 0.33 | 1.60 | 1.77 | 1.40 | 1.16 | 2.11 | 1.04 | 1.05 | 1.86 | 2.47 | 1.82 |
| 3.35 | 1.55 | 0.77 | 1.38 | 0.54 | 0.95 | 0.88 | 1.89 | 2.39 | 1.90 | 0.79 | 0.82 | 0.58 | 0.58 | 0.44 | 0.45 | 1.45 | 1.22 | 1.41 | 1.09 | 1.74 | 1.97 | 0.93 | 0.84 | 1.40 | 0.46 | 0.40 | 1.42 | 1.69 | 1.34 | 1.25 | 1.90 | 0.95 | 1.03 | 2.03 | 2.65 | 2.06 |
| 3.45 | 1.38 | 0.89 | 1.17 | 0.49 | 0.89 | 0.82 | 1.82 | 2.10 | 1.65 | 0.70 | 0.93 | 0.64 | 0.60 | 0.50 | 0.51 | 1.36 | 1.09 | 1.28 | 1.18 | 1.68 | 2.13 | 0.89 | 0.85 | 1.26 | 0.36 | 0.37 | 1.47 | 1.60 | 1.23 | 1.15 | 1.66 | 0.98 | 1.07 | 2.06 | 2.67 | 2.10 |
| 3.55 | 1.11 | 0.87 | 1.20 | 0.51 | 0.94 | 0.80 | 1.84 | 2.02 | 1.48 | 0.74 | 0.98 | 0.65 | 0.61 | 0.58 | 0.56 | 1.40 | 1.07 | 1.27 | 1.08 | 1.77 | 2.09 | 1.25 | 0.90 | 1.17 | 0.38 | 0.46 | 1.25 | 1.49 | 1.17 | 1.08 | 1.49 | 1.07 | 1.02 | 2.03 | 2.59 | 2.03 |
| 3.65 | 1.21 | 0.96 | 1.18 | 0.59 | 0.78 | 0.87 | 1.49 | 1.76 | 1.28 | 0.76 | 1.06 | 0.72 | 0.65 | 0.64 | 0.67 | 1.41 | 1.00 | 1.19 | 1.00 | 1.74 | 1.91 | 1.73 | 0.86 | 1.29 | 0.41 | 0.48 | 1.17 | 1.36 | 1.13 | 0.91 | 1.64 | 0.90 | 1.08 | 1.96 | 2.32 | 1.89 |
| 3.75 | 0.98 | 1.01 | 1.03 | 0.55 | 0.82 | 0.79 | 1.32 | 1.54 | 1.16 | 0.79 | 1.08 | 0.74 | 0.67 | 0.76 | 0.76 | 1.34 | 0.79 | 1.09 | 0.98 | 1.72 | 1.89 | 2.21 | 1.04 | 1.06 | 0.46 | 0.45 | 1.09 | 1.21 | 1.08 | 0.84 | 1.29 | 0.90 | 1.00 | 1.72 | 2.12 | 1.79 |
| 3.85 | 0.98 | 1.08 | 1.02 | 0.54 | 0.69 | 0.67 | 1.19 | 1.45 | 1.07 | 0.82 | 1.11 | 0.77 | 0.71 | 0.86 | 0.87 | 1.04 | 0.73 | 1.13 | 0.99 | 1.54 | 1.84 | 2.12 | 1.06 | 1.35 | 0.47 | 0.56 | 1.23 | 1.41 | 0.82 | 0.81 | 1.49 | 0.95 | 0.83 | 1.50 | 1.79 | 1.52 |
| 3.95 | 0.98 | 1.17 | 0.91 | 0.62 | 0.72 | 0.77 | 1.14 | 1.18 | 0.95 | 0.87 | 1.13 | 0.84 | 0.78 | 0.92 | 0.96 | 1.03 | 0.83 | 1.10 | 0.92 | 1.55 | 1.54 | 2.33 | 1.07 | 1.32 | 0.57 | 0.54 | 1.16 | 1.27 | 0.90 | 0.68 | 1.29 | 0.95 | 0.85 | 1.57 | 1.47 | 1.28 |
| 4.05 | 0.81 | 1.24 | 0.94 | 0.57 | 0.72 | 0.73 | 0.92 | 1.09 | 0.93 | 0.91 | 1.07 | 0.87 | 0.81 | 0.96 | 1.04 | 1.19 | 0.77 | 1.04 | 0.97 | 1.28 | 1.41 | 2.76 | 1.19 | 1.24 | 0.52 | 0.58 | 1.20 | 1.22 | 0.81 | 0.66 | 1.41 | 0.92 | 0.76 | 1.10 | 1.28 | 1.06 |
| 4.15 | 0.92 | 1.26 | 0.94 | 0.67 | 0.72 | 0.68 | 0.84 | 0.88 | 0.84 | 0.91 | 0.98 | 0.91 | 0.77 | 1.13 | 1.19 | 1.11 | 0.73 | 1.01 | 0.97 | 1.31 | 1.22 | 2.94 | 1.31 | 1.24 | 0.65 | 0.69 | 1.03 | 1.18 | 0.77 | 0.68 | 1.17 | 0.78 | 0.79 | 0.93 | 1.07 | 0.84 |
| 4.25 | 0.77 | 1.32 | 0.91 | 0.67 | 0.64 | 0.73 | 0.89 | 0.94 | 0.81 | 0.97 | 0.87 | 0.95 | 0.81 | 1.17 | 1.25 | 0.96 | 0.82 | 1.00 | 0.79 | 1.15 | 1.18 | 3.02 | 1.50 | 1.28 | 0.67 | 0.76 | 1.11 | 1.24 | 0.70 | 0.66 | 1.06 | 0.78 | 0.75 | 0.73 | 0.85 | 0.78 |
| 4.35 | 0.77 | 1.36 | 0.82 | 0.71 | 0.69 | 0.72 | 0.81 | 0.85 | 0.76 | 1.03 | 0.90 | 0.98 | 0.87 | 1.24 | 1.36 | 0.80 | 0.74 | 0.99 | 0.87 | 1.11 | 1.02 | 2.79 | 1.49 | 1.25 | 0.75 | 0.68 | 1.04 | 1.30 | 0.80 | 0.66 | 1.28 | 0.82 | 0.72 | 0.68 | 0.67 | 0.63 |
| 4.45 | 0.81 | 1.45 | 0.83 | 0.71 | 0.73 | 0.79 | 0.69 | 0.85 | 0.74 | 1.09 | 0.81 | 0.98 | 0.88 | 1.30 | 1.40 | 0.89 | 0.70 | 0.91 | 0.88 | 1.09 | 0.89 | 2.67 | 1.41 | 1.31 | 0.70 | 0.86 | 0.93 | 1.18 | 0.64 | 0.62 | 1.08 | 0.79 | 0.75 | 0.51 | 0.70 | 0.63 |
| 4.55 | 0.81 | 1.43 | 0.84 | 0.79 | 0.75 | 0.71 | 0.74 | 0.71 | 0.74 | 1.13 | 0.74 | 1.03 | 0.92 | 1.44 | 1.51 | 0.80 | 0.81 | 0.93 | 0.88 | 0.98 | 0.83 | 2.39 | 1.50 | 1.30 | 0.84 | 0.92 | 0.97 | 1.20 | 0.67 | 0.71 | 1.21 | 0.76 | 0.71 | 0.61 | 0.63 | 0.59 |
| 4.65 | 0.87 | 1.39 | 0.85 | 0.74 | 0.74 | 0.79 | 0.70 | 0.75 | 0.74 | 1.17 | 0.72 | 1.00 | 0.90 | 1.50 | 1.48 | 0.86 | 0.75 | 1.00 | 0.93 | 0.84 | 0.82 | 2.26 | 1.39 | 1.42 | 0.91 | 1.01 | 0.98 | 1.17 | 0.72 | 0.72 | 1.15 | 0.86 | 0.73 | 0.43 | 0.61 | 0.61 |
| 4.75 | 0.89 | 1.37 | 0.86 | 0.88 | 0.79 | 0.82 | 0.75 | 0.75 | 0.77 | 1.20 | 0.72 | 0.96 | 0.95 | 1.51 | 1.51 | 0.90 | 0.93 | 0.91 | 0.84 | 0.88 | 0.77 | 1.96 | 1.48 | 1.28 | 0.88 | 1.07 | 1.04 | 1.20 | 0.74 | 0.73 | 1.30 | 0.81 | 0.65 | 0.48 | 0.71 | 0.57 |
| 4.85 | 0.89 | 1.32 | 0.88 | 0.82 | 0.83 | 0.82 | 0.76 | 0.77 | 0.80 | 1.29 | 0.72 | 0.97 | 0.94 | 1.47 | 1.46 | 0.75 | 0.87 | 0.91 | 0.83 | 0.80 | 0.74 | 1.86 | 1.45 | 1.36 | 1.01 | 1.07 | 1.08 | 1.14 | 0.73 | 0.74 | 1.31 | 0.77 | 0.78 | 0.50 | 0.68 | 0.65 |
| 4.95 | 0.94 | 1.27 | 0.80 | 0.84 | 0.80 | 0.79 | 0.79 | 0.83 | 0.85 | 1.30 | 0.69 | 1.00 | 0.93 | 1.39 | 1.38 | 0.68 | 0.87 | 1.00 | 0.90 | 0.82 | 0.73 | 1.62 | 1.43 | 1.40 | 1.05 | 1.18 | 0.95 | 1.22 | 0.76 | 0.77 | 1.10 | 0.82 | 0.78 | 0.53 | 0.60 | 0.69 |
| 5.05 | 0.97 | 1.16 | 0.81 | 0.83 | 0.83 | 0.86 | 0.78 | 0.90 | 0.88 | 1.23 | 0.68 | 0.93 | 0.93 | 1.34 | 1.29 | 0.79 | 0.91 | 0.98 | 0.89 | 0.83 | 0.73 | 1.37 | 1.43 | 1.22 | 0.96 | 1.13 | 1.16 | 1.29 | 0.86 | 0.78 | 1.16 | 0.75 | 0.75 | 0.58 | 0.69 | 0.70 |
| 5.15 | 0.98 | 1.12 | 0.86 | 0.89 | 0.89 | 0.86 | 0.86 | 0.92 | 0.97 | 1.21 | 0.70 | 0.92 | 0.91 | 1.20 | 1.25 | 0.76 | 0.88 | 0.93 | 0.90 | 0.80 | 0.77 | 1.19 | 1.46 | 1.28 | 1.08 | 1.22 | 1.10 | 1.13 | 0.86 | 0.84 | 1.24 | 0.79 | 0.78 | 0.73 | 0.76 | 0.79 |
| 5.25 | 1.04 | 1.05 | 0.83 | 0.83 | 0.91 | 0.91 | 0.91 | 0.93 | 1.02 | 1.21 | 0.71 | 0.88 | 0.91 | 1.18 | 1.09 | 0.82 | 0.92 | 1.01 | 1.07 | 0.77 | 0.73 | 1.04 | 1.28 | 1.18 | 1.16 | 1.22 | 1.10 | 1.17 | 0.92 | 0.90 | 1.20 | 0.87 | 0.82 | 0.61 | 0.79 | 0.81 |
| 5.35 | 1.09 | 0.99 | 0.94 | 0.88 | 0.85 | 0.96 | 0.92 | 0.98 | 1.12 | 1.14 | 0.76 | 0.88 | 0.94 | 1.09 | 1.06 | 0.93 | 1.00 | 0.96 | 1.01 | 0.86 | 0.76 | 1.17 | 1.30 | 1.17 | 1.16 | 1.13 | 1.09 | 1.09 | 0.93 | 0.95 | 1.28 | 0.89 | 0.87 | 0.75 | 0.90 | 0.91 |
| 5.45 | 1.17 | 0.96 | 0.96 | 0.88 | 0.93 | 0.93 | 1.03 | 1.07 | 1.13 | 1.10 | 0.74 | 0.88 | 0.89 | 0.99 | 0.97 | 0.84 | 1.01 | 1.00 | 0.94 | 0.80 | 0.82 | 0.97 | 1.28 | 1.23 | 1.23 | 1.05 | 1.15 | 1.21 | 1.03 | 0.96 | 1.29 | 0.92 | 0.90 | 0.83 | 0.98 | 0.96 |
| 5.55 | 1.16 | 0.94 | 0.97 | 0.86 | 0.94 | 0.98 | 1.04 | 1.12 | 1.19 | 1.00 | 0.81 | 0.85 | 0.92 | 0.98 | 0.95 | 0.85 | 1.00 | 1.00 | 0.91 | 0.96 | 0.86 | 1.05 | 1.18 | 1.24 | 1.03 | 1.05 | 1.00 | 1.20 | 1.01 | 0.97 | 1.08 | 0.96 | 0.89 | 0.85 | 1.05 | 1.09 |
| 5.65 | 1.20 | 0.94 | 1.01 | 0.90 | 1.01 | 0.95 | 1.16 | 1.10 | 1.22 | 1.04 | 0.84 | 0.88 | 0.90 | 0.90 | 0.87 | 0.77 | 0.98 | 1.04 | 0.94 | 0.95 | 0.86 | 0.98 | 1.19 | 1.22 | 1.10 | 1.05 | 1.13 | 1.17 | 0.99 | 1.00 | 1.20 | 0.99 | 0.94 | 0.85 | 1.02 | 1.09 |
| 5.75 | 1.17 | 0.89 | 1.10 | 0.87 | 1.00 | 0.95 | 1.11 | 1.21 | 1.21 | 0.96 | 0.88 | 0.86 | 0.89 | 0.86 | 0.86 | 0.94 | 1.00 | 1.03 | 0.90 | 1.03 | 0.94 | 0.96 | 1.20 | 1.17 | 0.99 | 0.97 | 1.02 | 1.11 | 1.03 | 1.02 | 1.08 | 0.97 | 1.01 | 1.05 | 1.10 | 1.16 |
| 5.85 | 1.26 | 0.88 | 1.14 | 0.87 | 0.98 | 0.96 | 1.15 | 1.19 | 1.21 | 0.98 | 0.94 | 0.87 | 0.88 | 0.84 | 0.83 | 1.03 | 1.02 | 1.05 | 1.10 | 0.98 | 0.98 | 0.89 | 1.18 | 1.13 | 0.95 | 0.93 | 1.10 | 1.13 | 1.08 | 1.02 | 1.15 | 1.06 | 1.01 | 1.06 | 1.18 | 1.27 |
| 5.95 | 1.18 | 0.89 | 1.06 | 0.85 | 1.00 | 0.96 | 1.18 | 1.24 | 1.21 | 0.94 | 0.93 | 0.89 | 0.89 | 0.85 | 0.83 | 0.94 | 1.00 | 1.09 | 0.97 | 1.05 | 0.95 | 1.02 | 1.15 | 1.13 | 1.02 | 0.97 | 1.09 | 1.06 | 1.04 | 1.08 | 1.06 | 1.04 | 1.02 | 1.01 | 1.25 | 1.27 |

At 2170 K:

| r (Å) | Li–Li | Li–O | Li–Na | Li–S | Li–Cu | Li–Ag | Li–In | Li–Sn | O–O | O–Na | O–S | O–Cu | O–Ag | O–In | O–Sn | Na–Na | Na–S | Na–Cu | Na–Ag | Na–In | Na–Sn | S–S | S–Cu | S–Ag | S–In | S–Sn | Cu–Cu | Cu–Ag | Cu–In | Cu–Sn | Ag–Ag | Ag–In | Ag–Sn | In–In | In–Sn | Sn–Sn |
| --- | --- | --- | --- | --- | --- | --- | --- | --- | --- | --- | --- | --- | --- | --- | --- | --- | --- | --- | --- | --- | --- | --- | --- | --- | --- | --- | --- | --- | --- | --- | --- | --- | --- | --- | --- | --- |
| 1.35 | 0 | 0 | 0 | 0 | 0 | 0 | 0 | 0 | 0 | 0 | 0.01 | 0 | 0 | 0 | 0 | 0 | 0 | 0 | 0 | 0 | 0 | 0 | 0 | 0 | 0 | 0 | 0 | 0 | 0 | 0 | 0 | 0 | 0 | 0 | 0 | 0 |
| 1.45 | 0 | 0.07 | 0 | 0 | 0 | 0 | 0 | 0 | 0 | 0 | 0.25 | 0 | 0 | 0 | 0 | 0 | 0 | 0 | 0 | 0 | 0 | 0 | 0 | 0 | 0 | 0 | 0 | 0 | 0 | 0 | 0 | 0 | 0 | 0 | 0 | 0 |
| 1.55 | 0.03 | 0.61 | 0 | 0 | 0 | 0 | 0 | 0 | 0 | 0 | 0.43 | 0.02 | 0 | 0 | 0 | 0 | 0 | 0 | 0 | 0 | 0 | 0 | 0 | 0 | 0 | 0 | 0 | 0 | 0 | 0 | 0 | 0 | 0 | 0 | 0 | 0 |
| 1.65 | 0.02 | 2.04 | 0 | 0 | 0 | 0 | 0 | 0 | 0 | 0 | 0.25 | 0.51 | 0 | 0 | 0.01 | 0 | 0 | 0 | 0 | 0 | 0 | 0 | 0 | 0 | 0 | 0 | 0 | 0 | 0 | 0 | 0 | 0 | 0 | 0 | 0 | 0 |
| 1.75 | 0 | 3.24 | 0 | 0 | 0 | 0 | 0 | 0 | 0 | 0.03 | 0.12 | 1.97 | 0 | 0.09 | 0.50 | 0 | 0 | 0 | 0 | 0 | 0 | 0 | 0 | 0 | 0 | 0 | 0 | 0 | 0 | 0 | 0 | 0 | 0 | 0 | 0 | 0 |
| 1.85 | 0.12 | 3.79 | 0 | 0.01 | 0.01 | 0 | 0 | 0 | 0 | 0.16 | 0.06 | 2.97 | 0.09 | 1.44 | 3.76 | 0 | 0 | 0 | 0 | 0 | 0 | 0 | 0.37 | 0 | 0 | 0 | 0 | 0 | 0 | 0 | 0 | 0 | 0 | 0 | 0 | 0 |
| 1.95 | 0.22 | 3.69 | 0.04 | 0.17 | 0.05 | 0.01 | 0 | 0 | 0 | 0.67 | 0.01 | 2.74 | 0.29 | 4.94 | 7.80 | 0 | 0 | 0 | 0 | 0 | 0 | 0 | 1.76 | 0 | 0 | 0 | 0 | 0 | 0 | 0 | 0 | 0 | 0 | 0 | 0 | 0 |
| 2.05 | 0.25 | 2.85 | 0.04 | 0.42 | 0.08 | 0.03 | 0 | 0.01 | 0 | 1.32 | 0.01 | 1.84 | 0.76 | 7.07 | 7.69 | 0.03 | 0 | 0.02 | 0 | 0 | 0 | 0.14 | 5.19 | 0.09 | 0 | 0 | 0.12 | 0 | 0 | 0 | 0 | 0 | 0 | 0 | 0 | 0 |
| 2.15 | 0.47 | 2.18 | 0.13 | 0.84 | 0.28 | 0.05 | 0.01 | 0.01 | 0.02 | 2.17 | 0 | 1.19 | 1.17 | 6.28 | 4.85 | 0.09 | 0.03 | 0.01 | 0.02 | 0 | 0 | 0.09 | 7.65 | 1.39 | 0.27 | 0.09 | 0.48 | 0.03 | 0 | 0.02 | 0 | 0 | 0 | 0 | 0 | 0 |
| 2.25 | 0.54 | 1.75 | 0.17 | 1.33 | 0.48 | 0.19 | 0.03 | 0.04 | 0.06 | 2.26 | 0 | 0.83 | 1.23 | 3.96 | 2.72 | 0.06 | 0.14 | 0.12 | 0.04 | 0 | 0 | 0.09 | 7.15 | 3.01 | 0.95 | 0.34 | 1.15 | 0.27 | 0.07 | 0.10 | 0.06 | 0.01 | 0 | 0 | 0 | 0 |
| 2.35 | 0.99 | 1.39 | 0.34 | 1.53 | 0.70 | 0.34 | 0.21 | 0.13 | 0.19 | 2.36 | 0 | 0.67 | 1.23 | 2.48 | 1.52 | 0.08 | 0.46 | 0.19 | 0.09 | 0 | 0.01 | 0.03 | 5.03 | 5.53 | 2.21 | 0.86 | 1.54 | 0.96 | 0.18 | 0.35 | 0.21 | 0.12 | 0.09 | 0 | 0 | 0 |
| 2.45 | 1.31 | 1.03 | 0.57 | 1.56 | 0.80 | 0.53 | 0.38 | 0.39 | 0.38 | 1.89 | 0.02 | 0.52 | 0.99 | 1.50 | 0.88 | 0.29 | 1.25 | 0.37 | 0.10 | 0.07 | 0.02 | 0 | 3.57 | 5.37 | 2.67 | 0.87 | 2.32 | 1.68 | 0.43 | 0.45 | 0.68 | 0.23 | 0.29 | 0.02 | 0 | 0 |
| 2.55 | 1.42 | 0.95 | 0.60 | 1.36 | 1.05 | 0.59 | 0.71 | 0.67 | 0.76 | 1.72 | 0.04 | 0.41 | 0.88 | 0.85 | 0.56 | 0.20 | 1.57 | 0.57 | 0.27 | 0.06 | 0.08 | 0.02 | 2.33 | 5.01 | 2.30 | 1.03 | 2.29 | 2.29 | 0.51 | 0.75 | 1.39 | 0.32 | 0.71 | 0.02 | 0.01 | 0 |
| 2.65 | 1.43 | 0.82 | 0.86 | 1.35 | 1.11 | 0.81 | 1.06 | 1.09 | 1.13 | 1.32 | 0.07 | 0.40 | 0.78 | 0.62 | 0.39 | 0.33 | 2.25 | 0.84 | 0.66 | 0.27 | 0.17 | 0.06 | 1.60 | 4.25 | 1.80 | 0.66 | 2.29 | 2.26 | 0.82 | 0.95 | 1.88 | 0.64 | 1.01 | 0.19 | 0.07 | 0.03 |
| 2.75 | 1.51 | 0.74 | 1.00 | 1.20 | 1.40 | 0.82 | 1.59 | 1.50 | 1.60 | 1.19 | 0.15 | 0.41 | 0.72 | 0.51 | 0.35 | 0.60 | 1.85 | 1.07 | 0.87 | 0.38 | 0.35 | 0.08 | 1.10 | 3.36 | 1.24 | 0.60 | 1.97 | 2.43 | 0.87 | 1.07 | 2.08 | 0.65 | 1.02 | 0.25 | 0.17 | 0.13 |
| 2.85 | 1.61 | 0.73 | 1.18 | 1.14 | 1.19 | 0.97 | 1.80 | 1.70 | 1.81 | 1.06 | 0.27 | 0.44 | 0.61 | 0.45 | 0.34 | 0.67 | 1.99 | 1.08 | 1.01 | 0.70 | 0.56 | 0.11 | 0.99 | 2.67 | 0.80 | 0.52 | 1.91 | 2.35 | 0.93 | 1.23 | 2.21 | 0.82 | 1.05 | 0.47 | 0.38 | 0.26 |
| 2.95 | 1.41 | 0.68 | 1.37 | 0.95 | 1.24 | 1.01 | 2.03 | 1.97 | 2.10 | 0.91 | 0.34 | 0.47 | 0.64 | 0.42 | 0.30 | 0.70 | 1.97 | 1.38 | 1.06 | 0.89 | 0.99 | 0.14 | 0.80 | 2.24 | 0.64 | 0.46 | 1.91 | 2.34 | 1.15 | 1.38 | 2.27 | 0.96 | 1.10 | 1.08 | 0.74 | 0.53 |
| 3.05 | 1.50 | 0.64 | 1.40 | 0.94 | 1.12 | 1.03 | 2.21 | 2.23 | 2.15 | 0.85 | 0.49 | 0.48 | 0.65 | 0.37 | 0.33 | 0.92 | 1.79 | 1.25 | 1.10 | 1.36 | 1.28 | 0.30 | 0.81 | 1.60 | 0.54 | 0.44 | 1.72 | 2.08 | 1.29 | 1.30 | 2.33 | 0.90 | 1.33 | 1.64 | 1.35 | 0.86 |
| 3.15 | 1.32 | 0.67 | 1.25 | 0.67 | 1.11 | 0.96 | 2.10 | 2.18 | 2.08 | 0.82 | 0.71 | 0.55 | 0.63 | 0.45 | 0.38 | 1.04 | 1.62 | 1.37 | 1.14 | 1.33 | 1.53 | 0.31 | 0.75 | 1.26 | 0.40 | 0.45 | 1.55 | 1.90 | 1.24 | 1.54 | 1.75 | 1.02 | 1.10 | 2.10 | 1.79 | 1.23 |
| 3.25 | 1.27 | 0.73 | 1.54 | 0.88 | 1.19 | 1.02 | 2.07 | 2.21 | 2.00 | 0.78 | 0.83 | 0.53 | 0.66 | 0.43 | 0.41 | 0.97 | 1.31 | 1.27 | 1.24 | 1.58 | 1.72 | 0.44 | 0.72 | 1.23 | 0.37 | 0.47 | 1.26 | 1.57 | 1.29 | 1.51 | 1.88 | 1.11 | 1.25 | 2.51 | 1.98 | 1.53 |
| 3.35 | 1.38 | 0.75 | 1.26 | 0.66 | 1.13 | 1.04 | 2.02 | 2.08 | 1.87 | 0.72 | 0.94 | 0.67 | 0.64 | 0.47 | 0.41 | 1.06 | 1.19 | 1.25 | 1.31 | 1.91 | 1.88 | 0.76 | 0.62 | 1.25 | 0.30 | 0.41 | 1.25 | 1.54 | 1.21 | 1.48 | 1.46 | 1.02 | 1.20 | 2.38 | 2.25 | 1.76 |
| 3.45 | 1.30 | 0.78 | 1.31 | 0.80 | 1.06 | 0.98 | 1.79 | 2.00 | 1.67 | 0.75 | 1.09 | 0.70 | 0.66 | 0.54 | 0.48 | 1.48 | 1.24 | 1.16 | 1.12 | 1.83 | 1.80 | 0.69 | 0.74 | 1.06 | 0.35 | 0.53 | 1.20 | 1.36 | 1.24 | 1.38 | 1.44 | 1.14 | 1.25 | 2.41 | 2.27 | 1.83 |
| 3.55 | 1.08 | 0.84 | 1.26 | 0.63 | 0.91 | 0.85 | 1.75 | 1.81 | 1.50 | 0.75 | 1.14 | 0.77 | 0.73 | 0.56 | 0.54 | 0.98 | 1.06 | 1.27 | 1.11 | 1.90 | 1.77 | 1.07 | 0.79 | 1.04 | 0.39 | 0.57 | 1.18 | 1.39 | 1.05 | 1.30 | 1.38 | 1.07 | 1.32 | 2.41 | 2.18 | 1.94 |
| 3.65 | 1.03 | 0.87 | 1.16 | 0.75 | 0.98 | 0.90 | 1.60 | 1.66 | 1.31 | 0.74 | 1.27 | 0.76 | 0.76 | 0.70 | 0.63 | 0.99 | 1.15 | 1.17 | 1.13 | 1.87 | 1.77 | 1.36 | 0.84 | 1.06 | 0.40 | 0.54 | 1.06 | 1.21 | 1.02 | 1.12 | 1.30 | 0.94 | 1.30 | 2.42 | 2.11 | 1.77 |
| 3.75 | 1.06 | 0.97 | 1.13 | 0.65 | 0.88 | 0.92 | 1.52 | 1.41 | 1.19 | 0.74 | 1.28 | 0.84 | 0.81 | 0.68 | 0.71 | 1.14 | 0.98 | 1.08 | 1.13 | 1.67 | 1.81 | 1.44 | 0.95 | 0.96 | 0.51 | 0.62 | 1.16 | 1.23 | 1.00 | 1.10 | 1.09 | 1.09 | 1.06 | 2.04 | 1.96 | 1.66 |
| 3.85 | 1.00 | 1.03 | 1.19 | 0.66 | 0.87 | 0.86 | 1.34 | 1.25 | 1.07 | 0.83 | 1.34 | 0.90 | 0.79 | 0.79 | 0.80 | 1.28 | 0.96 | 1.02 | 1.06 | 1.67 | 1.58 | 1.88 | 0.94 | 1.08 | 0.50 | 0.59 | 1.03 | 1.27 | 0.77 | 1.05 | 0.95 | 1.04 | 1.08 | 1.62 | 1.71 | 1.55 |
| 3.95 | 1.03 | 1.10 | 1.06 | 0.73 | 0.80 | 0.96 | 1.13 | 1.18 | 1.00 | 0.85 | 1.25 | 0.91 | 0.81 | 0.86 | 0.88 | 0.98 | 0.84 | 1.10 | 1.03 | 1.53 | 1.60 | 1.67 | 0.95 | 0.98 | 0.60 | 0.62 | 1.14 | 1.14 | 0.84 | 0.86 | 1.08 | 1.00 | 1.03 | 1.43 | 1.54 | 1.35 |
| 4.05 | 0.95 | 1.11 | 1.05 | 0.75 | 0.82 | 0.83 | 1.14 | 0.89 | 0.89 | 0.92 | 1.18 | 1.00 | 0.85 | 0.95 | 0.95 | 0.94 | 0.81 | 0.93 | 0.97 | 1.40 | 1.37 | 1.87 | 1.09 | 1.01 | 0.57 | 0.75 | 0.96 | 1.15 | 0.74 | 0.77 | 0.99 | 0.79 | 1.03 | 1.40 | 1.11 | 1.19 |
| 4.15 | 0.89 | 1.22 | 0.93 | 0.75 | 0.75 | 0.79 | 0.95 | 0.92 | 0.82 | 0.88 | 1.18 | 0.98 | 0.89 | 1.09 | 1.04 | 0.89 | 0.76 | 0.92 | 0.99 | 1.28 | 1.24 | 1.91 | 0.99 | 1.01 | 0.64 | 0.78 | 1.15 | 1.10 | 0.78 | 0.74 | 1.12 | 0.75 | 0.87 | 1.07 | 1.07 | 0.93 |
| 4.25 | 0.88 | 1.22 | 0.99 | 0.80 | 0.78 | 0.75 | 0.93 | 0.82 | 0.79 | 0.91 | 1.10 | 1.07 | 0.91 | 1.12 | 1.13 | 0.96 | 0.77 | 0.94 | 0.92 | 1.12 | 1.20 | 2.23 | 1.03 | 1.01 | 0.66 | 0.81 | 1.00 | 1.14 | 0.63 | 0.73 | 0.99 | 0.89 | 0.85 | 0.95 | 0.81 | 0.81 |
| 4.35 | 0.82 | 1.29 | 0.86 | 0.89 | 0.77 | 0.81 | 0.82 | 0.83 | 0.76 | 0.97 | 1.01 | 1.09 | 0.98 | 1.22 | 1.18 | 0.88 | 0.78 | 0.99 | 1.12 | 1.09 | 0.96 | 1.94 | 1.14 | 0.97 | 0.63 | 0.97 | 0.87 | 1.14 | 0.64 | 0.73 | 0.93 | 0.84 | 0.87 | 0.84 | 0.75 | 0.77 |
| 4.45 | 0.83 | 1.31 | 0.80 | 0.91 | 0.80 | 0.82 | 0.79 | 0.71 | 0.74 | 1.05 | 0.94 | 1.06 | 0.99 | 1.35 | 1.32 | 0.86 | 0.90 | 0.89 | 0.97 | 1.04 | 0.99 | 1.99 | 1.10 | 0.95 | 0.78 | 0.94 | 0.99 | 1.01 | 0.75 | 0.72 | 0.93 | 0.77 | 0.88 | 0.72 | 0.70 | 0.63 |
| 4.55 | 0.85 | 1.33 | 0.88 | 0.91 | 0.82 | 0.83 | 0.77 | 0.70 | 0.74 | 1.07 | 0.90 | 1.10 | 1.03 | 1.41 | 1.36 | 0.96 | 0.89 | 0.93 | 0.93 | 1.01 | 0.86 | 1.81 | 1.19 | 0.99 | 0.92 | 1.04 | 0.91 | 1.11 | 0.64 | 0.80 | 0.90 | 0.79 | 0.84 | 0.58 | 0.65 | 0.60 |
| 4.65 | 0.90 | 1.32 | 0.93 | 1.02 | 0.75 | 0.79 | 0.78 | 0.72 | 0.73 | 1.16 | 0.87 | 1.13 | 1.01 | 1.46 | 1.34 | 0.65 | 0.83 | 0.88 | 0.90 | 0.87 | 0.79 | 1.72 | 1.24 | 0.96 | 0.85 | 1.12 | 0.96 | 1.05 | 0.72 | 0.82 | 1.09 | 0.83 | 0.83 | 0.61 | 0.65 | 0.68 |
| 4.75 | 0.98 | 1.31 | 0.75 | 1.01 | 0.82 | 0.85 | 0.84 | 0.69 | 0.75 | 1.20 | 0.84 | 1.09 | 1.02 | 1.43 | 1.40 | 0.90 | 0.90 | 0.89 | 0.87 | 0.73 | 0.86 | 1.47 | 1.13 | 1.01 | 1.01 | 1.09 | 1.04 | 1.06 | 0.75 | 0.79 | 0.92 | 0.79 | 0.87 | 0.71 | 0.64 | 0.65 |
| 4.85 | 0.88 | 1.27 | 0.89 | 1.03 | 0.78 | 0.85 | 0.70 | 0.71 | 0.76 | 1.21 | 0.82 | 1.08 | 1.03 | 1.42 | 1.38 | 0.96 | 0.96 | 0.95 | 1.04 | 0.78 | 0.76 | 1.45 | 1.10 | 1.02 | 1.06 | 1.23 | 0.98 | 1.10 | 0.75 | 0.87 | 1.18 | 0.75 | 0.87 | 0.58 | 0.59 | 0.67 |
| 4.95 | 0.92 | 1.20 | 0.89 | 1.05 | 0.86 | 0.88 | 0.85 | 0.80 | 0.82 | 1.23 | 0.78 | 1.05 | 1.05 | 1.41 | 1.30 | 0.83 | 0.83 | 0.87 | 0.89 | 0.87 | 0.77 | 1.35 | 1.23 | 1.02 | 1.05 | 1.22 | 1.05 | 1.12 | 0.78 | 0.88 | 1.10 | 0.78 | 0.84 | 0.70 | 0.66 | 0.70 |
| 5.05 | 0.90 | 1.15 | 0.87 | 1.10 | 0.90 | 0.95 | 0.85 | 0.75 | 0.88 | 1.20 | 0.83 | 1.02 | 1.02 | 1.38 | 1.21 | 0.89 | 1.06 | 0.98 | 0.90 | 0.84 | 0.78 | 1.11 | 1.20 | 1.12 | 1.09 | 1.24 | 0.99 | 1.00 | 0.75 | 0.89 | 0.98 | 0.78 | 0.87 | 0.63 | 0.70 | 0.69 |
| 5.15 | 1.02 | 1.10 | 0.88 | 0.97 | 0.92 | 0.96 | 0.87 | 0.80 | 0.91 | 1.18 | 0.83 | 1.00 | 1.06 | 1.27 | 1.16 | 0.86 | 0.99 | 0.89 | 1.01 | 0.84 | 0.75 | 1.06 | 1.14 | 1.03 | 1.22 | 1.24 | 1.06 | 1.08 | 0.81 | 0.90 | 0.98 | 0.81 | 0.91 | 0.72 | 0.71 | 0.76 |
| 5.25 | 1.07 | 1.05 | 0.94 | 1.03 | 0.90 | 0.90 | 0.90 | 0.88 | 0.96 | 1.15 | 0.82 | 0.95 | 1.03 | 1.17 | 1.09 | 0.89 | 0.92 | 0.93 | 0.95 | 0.96 | 0.86 | 0.93 | 1.20 | 1.14 | 1.11 | 1.26 | 0.98 | 1.06 | 0.93 | 0.97 | 0.95 | 0.87 | 0.89 | 0.80 | 0.74 | 0.81 |
| 5.35 | 1.00 | 1.00 | 0.90 | 0.98 | 0.92 | 0.90 | 1.00 | 0.97 | 1.02 | 1.17 | 0.77 | 0.96 | 0.97 | 1.10 | 1.03 | 0.80 | 0.91 | 0.92 | 0.94 | 0.81 | 0.84 | 0.97 | 1.13 | 1.01 | 1.20 | 1.28 | 1.03 | 1.07 | 0.87 | 1.00 | 0.95 | 0.93 | 0.92 | 0.82 | 0.85 | 0.87 |
| 5.45 | 1.07 | 0.96 | 0.98 | 1.04 | 0.94 | 1.02 | 1.07 | 0.96 | 1.04 | 1.10 | 0.85 | 0.91 | 1.02 | 1.06 | 0.99 | 0.82 | 1.05 | 0.99 | 0.88 | 0.89 | 0.86 | 0.84 | 1.09 | 1.13 | 1.22 | 1.23 | 1.12 | 1.00 | 0.96 | 1.10 | 0.95 | 0.86 | 0.98 | 0.94 | 0.91 | 1.00 |
| 5.55 | 1.13 | 0.96 | 0.99 | 1.09 | 1.05 | 1.01 | 1.16 | 0.99 | 1.09 | 1.12 | 0.88 | 0.90 | 0.98 | 0.98 | 0.91 | 0.87 | 1.10 | 0.97 | 1.01 | 0.88 | 0.85 | 0.89 | 1.13 | 0.96 | 1.18 | 1.20 | 1.03 | 1.05 | 1.00 | 1.07 | 1.00 | 0.96 | 1.01 | 0.82 | 0.92 | 1.00 |
| 5.65 | 1.20 | 0.88 | 1.02 | 1.02 | 1.02 | 1.05 | 1.07 | 1.01 | 1.12 | 1.01 | 0.94 | 0.94 | 1.00 | 0.92 | 0.89 | 0.95 | 0.97 | 1.02 | 0.99 | 0.94 | 0.92 | 0.72 | 0.99 | 1.08 | 1.13 | 1.27 | 1.09 | 1.04 | 1.02 | 1.12 | 0.98 | 0.99 | 1.01 | 1.07 | 1.02 | 1.03 |
| 5.75 | 1.27 | 0.91 | 1.08 | 0.90 | 1.06 | 1.00 | 1.12 | 1.06 | 1.14 | 0.97 | 0.93 | 0.91 | 0.95 | 0.90 | 0.86 | 0.98 | 1.11 | 0.99 | 1.05 | 0.95 | 0.91 | 0.80 | 0.99 | 1.08 | 1.09 | 1.09 | 1.12 | 1.06 | 1.02 | 1.15 | 0.89 | 0.94 | 1.07 | 1.00 | 1.05 | 1.08 |
| 5.85 | 1.14 | 0.89 | 1.07 | 1.02 | 1.01 | 0.99 | 1.18 | 1.10 | 1.15 | 0.99 | 0.95 | 0.88 | 0.96 | 0.84 | 0.85 | 0.90 | 1.03 | 1.08 | 1.01 | 0.95 | 0.96 | 0.77 | 1.03 | 0.99 | 0.99 | 1.02 | 1.08 | 1.02 | 1.00 | 1.14 | 1.11 | 0.97 | 1.06 | 1.07 | 1.14 | 1.14 |
| 5.95 | 1.10 | 0.89 | 1.10 | 0.97 | 1.07 | 1.07 | 1.22 | 1.12 | 1.14 | 0.94 | 1.03 | 0.91 | 0.94 | 0.84 | 0.84 | 1.01 | 1.00 | 1.05 | 1.07 | 1.03 | 1.06 | 0.81 | 1.00 | 0.98 | 0.97 | 1.07 | 1.11 | 0.96 | 1.08 | 1.12 | 1.01 | 1.01 | 1.06 | 1.17 | 1.18 | 1.19 |

At 2440 K:

| r (Å) | Li–Li | Li–O | Li–Na | Li–S | Li–Cu | Li–Ag | Li–In | Li–Sn | O–O | O–Na | O–S | O–Cu | O–Ag | O–In | O–Sn | Na–Na | Na–S | Na–Cu | Na–Ag | Na–In | Na–Sn | S–S | S–Cu | S–Ag | S–In | S–Sn | Cu–Cu | Cu–Ag | Cu–In | Cu–Sn | Ag–Ag | Ag–In | Ag–Sn | In–In | In–Sn | Sn–Sn |
| --- | --- | --- | --- | --- | --- | --- | --- | --- | --- | --- | --- | --- | --- | --- | --- | --- | --- | --- | --- | --- | --- | --- | --- | --- | --- | --- | --- | --- | --- | --- | --- | --- | --- | --- | --- | --- |
| 1.35 | 0 | 0 | 0 | 0 | 0 | 0 | 0 | 0 | 0 | 0 | 0.16 | 0 | 0 | 0 | 0 | 0 | 0 | 0 | 0 | 0 | 0 | 0 | 0 | 0 | 0 | 0 | 0 | 0 | 0 | 0 | 0 | 0 | 0 | 0 | 0 | 0 |
| 1.45 | 0 | 0.13 | 0 | 0 | 0 | 0 | 0 | 0 | 0 | 0 | 1.48 | 0 | 0 | 0 | 0 | 0 | 0 | 0 | 0 | 0 | 0 | 0 | 0 | 0 | 0 | 0 | 0 | 0 | 0 | 0 | 0 | 0 | 0 | 0 | 0 | 0 |
| 1.55 | 0 | 0.83 | 0 | 0 | 0 | 0 | 0 | 0 | 0 | 0 | 1.78 | 0.05 | 0 | 0 | 0 | 0 | 0 | 0 | 0 | 0 | 0 | 0 | 0 | 0 | 0 | 0 | 0 | 0 | 0 | 0 | 0 | 0 | 0 | 0 | 0 | 0 |
| 1.65 | 0 | 2.07 | 0 | 0 | 0 | 0 | 0 | 0 | 0 | 0 | 0.94 | 0.62 | 0 | 0 | 0.01 | 0 | 0 | 0 | 0 | 0 | 0 | 0 | 0 | 0 | 0 | 0 | 0 | 0 | 0 | 0 | 0 | 0 | 0 | 0 | 0 | 0 |
| 1.75 | 0 | 3.15 | 0 | 0 | 0 | 0 | 0 | 0 | 0 | 0.03 | 0.28 | 2.29 | 0 | 0.12 | 0.60 | 0 | 0 | 0 | 0 | 0 | 0 | 0 | 0.03 | 0 | 0 | 0 | 0 | 0 | 0 | 0 | 0 | 0 | 0 | 0 | 0 | 0 |
| 1.85 | 0.02 | 3.58 | 0 | 0 | 0 | 0 | 0 | 0 | 0 | 0.22 | 0.12 | 3.14 | 0.11 | 1.41 | 3.68 | 0 | 0 | 0 | 0 | 0 | 0 | 0.04 | 0.37 | 0 | 0 | 0 | 0 | 0 | 0 | 0 | 0 | 0 | 0 | 0 | 0 | 0 |
| 1.95 | 0.21 | 3.39 | 0.07 | 0.16 | 0.08 | 0 | 0 | 0 | 0 | 0.82 | 0.04 | 3.01 | 0.39 | 4.43 | 7.39 | 0 | 0 | 0 | 0 | 0 | 0 | 0 | 1.73 | 0.02 | 0 | 0 | 0.02 | 0 | 0 | 0 | 0 | 0 | 0 | 0 | 0 | 0 |
| 2.05 | 0.26 | 2.65 | 0.05 | 0.43 | 0.24 | 0.06 | 0.01 | 0 | 0.01 | 1.55 | 0.02 | 2.09 | 1.13 | 6.25 | 7.20 | 0 | 0 | 0.02 | 0 | 0 | 0 | 0.18 | 4.16 | 0.16 | 0.02 | 0 | 0.11 | 0 | 0 | 0.01 | 0 | 0 | 0 | 0 | 0 | 0 |
| 2.15 | 0.47 | 2.24 | 0.15 | 0.96 | 0.35 | 0.15 | 0.03 | 0.01 | 0.02 | 1.96 | 0 | 1.43 | 1.33 | 5.45 | 4.63 | 0.06 | 0.02 | 0.04 | 0 | 0 | 0 | 0.30 | 6.05 | 1.13 | 0.28 | 0.20 | 0.54 | 0.11 | 0.02 | 0.02 | 0 | 0 | 0 | 0 | 0 | 0 |
| 2.25 | 0.55 | 1.70 | 0.25 | 1.32 | 0.56 | 0.26 | 0.05 | 0.07 | 0.12 | 2.23 | 0.01 | 0.94 | 1.43 | 3.58 | 2.77 | 0.09 | 0.15 | 0.15 | 0.10 | 0 | 0 | 0.15 | 5.52 | 3.09 | 1.12 | 0.43 | 0.66 | 0.32 | 0.13 | 0.16 | 0.03 | 0.03 | 0 | 0 | 0 | 0 |
| 2.35 | 0.85 | 1.32 | 0.31 | 1.53 | 0.76 | 0.46 | 0.16 | 0.22 | 0.27 | 2.16 | 0.01 | 0.71 | 1.24 | 2.19 | 1.56 | 0.11 | 0.62 | 0.22 | 0.14 | 0 | 0 | 0.14 | 4.29 | 4.44 | 2.22 | 0.83 | 1.66 | 0.86 | 0.34 | 0.25 | 0.44 | 0.21 | 0.10 | 0 | 0 | 0 |
| 2.45 | 1.20 | 1.10 | 0.56 | 1.45 | 1.10 | 0.47 | 0.31 | 0.32 | 0.47 | 1.96 | 0.03 | 0.63 | 1.09 | 1.52 | 0.93 | 0.23 | 0.94 | 0.50 | 0.14 | 0.01 | 0.03 | 0.08 | 2.84 | 4.85 | 2.57 | 1.05 | 1.89 | 1.41 | 0.61 | 0.66 | 0.90 | 0.47 | 0.37 | 0.05 | 0.01 | 0.01 |
| 2.55 | 1.48 | 0.92 | 0.87 | 1.61 | 1.24 | 0.76 | 0.68 | 0.66 | 0.78 | 1.69 | 0.06 | 0.56 | 0.92 | 0.95 | 0.63 | 0.23 | 1.43 | 0.55 | 0.42 | 0.12 | 0.06 | 0.05 | 2.18 | 4.28 | 2.51 | 0.93 | 1.91 | 1.77 | 0.99 | 0.88 | 1.78 | 0.69 | 0.69 | 0.05 | 0.02 | 0.01 |
| 2.65 | 1.42 | 0.82 | 0.86 | 1.56 | 1.19 | 0.83 | 0.85 | 1.05 | 1.13 | 1.48 | 0.11 | 0.50 | 0.91 | 0.74 | 0.49 | 0.39 | 1.90 | 0.86 | 0.44 | 0.24 | 0.25 | 0.09 | 1.52 | 3.64 | 2.15 | 0.79 | 1.93 | 2.11 | 1.05 | 1.15 | 2.22 | 1.13 | 0.87 | 0.09 | 0.13 | 0.03 |
| 2.75 | 1.21 | 0.75 | 1.04 | 1.31 | 1.41 | 0.90 | 1.14 | 1.44 | 1.36 | 1.27 | 0.17 | 0.53 | 0.78 | 0.56 | 0.39 | 0.52 | 1.97 | 1.00 | 0.86 | 0.40 | 0.40 | 0.06 | 1.17 | 2.65 | 1.59 | 0.71 | 1.94 | 2.13 | 1.35 | 1.27 | 2.37 | 1.20 | 1.17 | 0.38 | 0.25 | 0.15 |
| 2.85 | 1.40 | 0.79 | 1.06 | 1.30 | 1.36 | 1.01 | 1.61 | 1.67 | 1.66 | 1.02 | 0.31 | 0.52 | 0.72 | 0.46 | 0.35 | 0.66 | 2.07 | 1.19 | 0.70 | 0.57 | 0.70 | 0.15 | 1.04 | 2.08 | 1.33 | 0.61 | 1.64 | 2.01 | 1.40 | 1.40 | 2.55 | 1.25 | 1.11 | 0.79 | 0.39 | 0.34 |
| 2.95 | 1.38 | 0.66 | 1.23 | 0.96 | 1.39 | 1.10 | 1.73 | 1.91 | 1.85 | 0.94 | 0.42 | 0.50 | 0.76 | 0.42 | 0.35 | 0.98 | 2.03 | 1.31 | 1.11 | 0.82 | 0.96 | 0.21 | 0.89 | 1.70 | 0.93 | 0.52 | 1.51 | 1.81 | 1.51 | 1.51 | 2.25 | 1.48 | 1.17 | 1.07 | 0.77 | 0.51 |
| 3.05 | 1.50 | 0.71 | 1.42 | 1.15 | 1.43 | 1.05 | 1.85 | 1.98 | 1.88 | 0.81 | 0.58 | 0.57 | 0.70 | 0.44 | 0.37 | 0.94 | 1.81 | 1.33 | 1.07 | 1.04 | 1.25 | 0.36 | 0.66 | 1.65 | 0.72 | 0.45 | 1.28 | 1.88 | 1.64 | 1.47 | 2.30 | 1.40 | 1.29 | 1.21 | 1.20 | 0.89 |
| 3.15 | 1.34 | 0.65 | 1.23 | 1.03 | 1.18 | 0.99 | 1.83 | 2.01 | 1.91 | 0.87 | 0.76 | 0.65 | 0.68 | 0.41 | 0.39 | 1.03 | 1.70 | 1.22 | 0.99 | 1.30 | 1.43 | 0.31 | 0.71 | 1.46 | 0.75 | 0.55 | 1.31 | 1.55 | 1.34 | 1.52 | 1.90 | 1.50 | 1.32 | 1.40 | 1.59 | 1.22 |
| 3.25 | 1.38 | 0.72 | 1.31 | 0.76 | 1.26 | 1.03 | 1.92 | 2.12 | 1.81 | 0.86 | 0.90 | 0.65 | 0.69 | 0.43 | 0.45 | 1.00 | 1.41 | 1.34 | 1.02 | 1.50 | 1.68 | 0.45 | 0.76 | 1.25 | 0.60 | 0.48 | 1.43 | 1.53 | 1.52 | 1.59 | 1.52 | 1.34 | 1.32 | 2.07 | 1.74 | 1.48 |
| 3.35 | 1.21 | 0.77 | 1.23 | 0.98 | 1.04 | 0.90 | 1.77 | 1.93 | 1.71 | 0.74 | 1.01 | 0.70 | 0.74 | 0.50 | 0.46 | 1.13 | 1.39 | 1.22 | 1.01 | 1.58 | 1.72 | 0.66 | 0.73 | 1.21 | 0.57 | 0.48 | 1.19 | 1.37 | 1.46 | 1.44 | 1.53 | 1.40 | 1.38 | 1.85 | 1.89 | 1.74 |
| 3.45 | 1.33 | 0.77 | 1.19 | 0.80 | 1.08 | 0.95 | 1.69 | 1.98 | 1.60 | 0.81 | 1.10 | 0.76 | 0.74 | 0.48 | 0.49 | 1.13 | 1.28 | 1.20 | 0.96 | 1.39 | 1.97 | 0.81 | 0.68 | 1.07 | 0.57 | 0.57 | 1.07 | 1.30 | 1.35 | 1.34 | 1.27 | 1.47 | 1.31 | 2.02 | 2.01 | 1.76 |
| 3.55 | 1.14 | 0.80 | 1.20 | 0.77 | 1.09 | 1.02 | 1.47 | 1.69 | 1.46 | 0.80 | 1.20 | 0.77 | 0.78 | 0.56 | 0.54 | 1.18 | 1.04 | 1.30 | 1.15 | 1.59 | 1.78 | 0.85 | 0.77 | 0.83 | 0.56 | 0.58 | 1.16 | 1.21 | 1.29 | 1.38 | 1.33 | 1.38 | 1.39 | 1.89 | 1.90 | 1.78 |
| 3.65 | 1.00 | 0.83 | 1.26 | 0.79 | 1.14 | 0.94 | 1.48 | 1.58 | 1.32 | 0.81 | 1.27 | 0.81 | 0.80 | 0.62 | 0.61 | 1.06 | 1.11 | 1.09 | 0.89 | 1.67 | 1.73 | 0.83 | 0.78 | 0.86 | 0.64 | 0.60 | 1.04 | 1.13 | 1.31 | 1.29 | 1.08 | 1.48 | 1.31 | 1.79 | 1.86 | 1.84 |
| 3.75 | 1.07 | 0.91 | 1.05 | 0.77 | 0.99 | 0.92 | 1.53 | 1.36 | 1.19 | 0.81 | 1.30 | 0.86 | 0.81 | 0.69 | 0.68 | 1.13 | 0.92 | 1.04 | 1.16 | 1.55 | 1.70 | 1.11 | 0.76 | 1.01 | 0.60 | 0.64 | 0.92 | 1.15 | 1.15 | 1.13 | 1.21 | 1.27 | 1.15 | 1.67 | 1.84 | 1.63 |
| 3.85 | 1.00 | 0.99 | 1.16 | 0.72 | 0.99 | 0.88 | 1.18 | 1.32 | 1.06 | 0.79 | 1.33 | 0.92 | 0.84 | 0.75 | 0.76 | 1.11 | 1.02 | 1.02 | 1.05 | 1.41 | 1.66 | 1.41 | 0.76 | 0.84 | 0.71 | 0.69 | 0.98 | 1.09 | 0.98 | 1.07 | 1.07 | 1.27 | 1.14 | 1.63 | 1.47 | 1.36 |
| 3.95 | 0.84 | 1.02 | 0.98 | 0.76 | 0.86 | 0.86 | 1.08 | 1.09 | 0.98 | 0.86 | 1.36 | 1.00 | 0.93 | 0.83 | 0.81 | 1.05 | 0.90 | 1.06 | 0.97 | 1.14 | 1.50 | 1.36 | 0.90 | 0.95 | 0.72 | 0.72 | 0.81 | 1.14 | 1.03 | 0.98 | 1.03 | 1.20 | 1.14 | 1.40 | 1.33 | 1.38 |
| 4.05 | 0.85 | 1.05 | 1.11 | 0.78 | 0.84 | 0.81 | 1.08 | 0.99 | 0.91 | 0.91 | 1.27 | 1.03 | 0.87 | 0.88 | 0.89 | 1.08 | 0.86 | 0.91 | 0.91 | 1.27 | 1.35 | 1.61 | 0.76 | 0.94 | 0.64 | 0.83 | 0.89 | 0.95 | 0.90 | 0.89 | 0.94 | 1.13 | 0.97 | 1.13 | 1.27 | 1.17 |
| 4.15 | 0.86 | 1.11 | 1.06 | 0.83 | 0.89 | 0.91 | 0.93 | 0.98 | 0.86 | 0.91 | 1.26 | 1.08 | 0.95 | 0.96 | 0.97 | 1.08 | 0.88 | 0.89 | 0.89 | 1.09 | 1.36 | 1.64 | 0.94 | 0.97 | 0.67 | 0.86 | 0.97 | 0.99 | 0.89 | 0.83 | 1.00 | 1.14 | 1.05 | 1.03 | 0.94 | 0.94 |
| 4.25 | 0.82 | 1.19 | 0.94 | 0.85 | 0.78 | 0.82 | 0.88 | 0.76 | 0.79 | 0.98 | 1.15 | 1.06 | 0.99 | 1.02 | 1.05 | 1.14 | 0.78 | 0.98 | 0.92 | 1.11 | 1.14 | 1.42 | 0.93 | 0.92 | 0.74 | 0.80 | 0.96 | 1.09 | 0.88 | 0.80 | 1.09 | 0.94 | 0.91 | 0.91 | 0.97 | 0.98 |
| 4.35 | 0.87 | 1.24 | 0.95 | 0.92 | 0.77 | 0.80 | 0.82 | 0.80 | 0.76 | 1.00 | 1.11 | 1.11 | 1.01 | 1.10 | 1.14 | 0.96 | 0.72 | 0.92 | 1.00 | 1.14 | 1.11 | 1.61 | 1.00 | 1.01 | 0.87 | 0.93 | 0.81 | 0.96 | 0.85 | 0.81 | 0.95 | 1.07 | 0.85 | 0.91 | 0.72 | 0.78 |
| 4.45 | 0.88 | 1.25 | 0.87 | 0.92 | 0.82 | 0.80 | 0.73 | 0.76 | 0.76 | 1.05 | 1.06 | 1.18 | 1.08 | 1.23 | 1.24 | 1.07 | 0.92 | 0.91 | 0.89 | 1.08 | 1.08 | 1.48 | 1.04 | 0.96 | 0.85 | 1.08 | 0.90 | 1.01 | 0.79 | 0.79 | 0.93 | 1.03 | 0.86 | 0.82 | 0.74 | 0.65 |
| 4.55 | 0.84 | 1.23 | 0.84 | 0.88 | 0.90 | 0.88 | 0.75 | 0.71 | 0.75 | 1.08 | 0.99 | 1.17 | 1.00 | 1.25 | 1.26 | 0.94 | 0.78 | 0.80 | 0.83 | 0.87 | 0.99 | 1.54 | 1.01 | 1.02 | 1.02 | 1.03 | 0.94 | 0.95 | 0.86 | 0.74 | 0.92 | 0.96 | 0.85 | 0.66 | 0.66 | 0.75 |
| 4.65 | 0.94 | 1.24 | 0.95 | 1.04 | 0.89 | 0.81 | 0.79 | 0.73 | 0.74 | 1.13 | 0.99 | 1.16 | 1.05 | 1.25 | 1.29 | 0.86 | 0.98 | 0.89 | 0.85 | 0.88 | 0.86 | 1.41 | 1.03 | 1.05 | 0.99 | 1.08 | 0.88 | 1.10 | 0.85 | 0.74 | 0.90 | 0.91 | 0.80 | 0.61 | 0.65 | 0.66 |
| 4.75 | 0.83 | 1.23 | 0.95 | 0.99 | 0.89 | 0.79 | 0.78 | 0.76 | 0.74 | 1.14 | 0.96 | 1.13 | 1.09 | 1.31 | 1.27 | 0.86 | 0.82 | 0.86 | 0.86 | 0.81 | 0.86 | 1.16 | 1.04 | 1.02 | 0.99 | 1.23 | 0.95 | 0.96 | 0.86 | 0.81 | 0.91 | 0.96 | 0.81 | 0.80 | 0.63 | 0.68 |
| 4.85 | 0.83 | 1.21 | 0.89 | 0.98 | 0.94 | 0.83 | 0.85 | 0.80 | 0.78 | 1.19 | 0.89 | 1.13 | 1.12 | 1.31 | 1.29 | 0.98 | 0.99 | 0.89 | 0.88 | 0.80 | 0.80 | 1.13 | 1.23 | 1.09 | 1.13 | 1.23 | 0.96 | 1.01 | 0.83 | 0.81 | 1.07 | 0.86 | 0.88 | 0.71 | 0.65 | 0.77 |
| 4.95 | 0.79 | 1.15 | 0.95 | 1.08 | 0.94 | 0.97 | 0.79 | 0.79 | 0.80 | 1.18 | 0.86 | 1.07 | 1.12 | 1.29 | 1.27 | 1.02 | 0.87 | 0.88 | 0.93 | 0.80 | 0.88 | 1.26 | 1.04 | 0.97 | 1.17 | 1.24 | 0.96 | 0.99 | 0.90 | 0.86 | 0.93 | 0.95 | 0.83 | 0.67 | 0.67 | 0.75 |
| 5.05 | 0.96 | 1.11 | 0.94 | 1.05 | 0.93 | 0.91 | 0.85 | 0.78 | 0.82 | 1.19 | 0.85 | 1.04 | 1.09 | 1.22 | 1.19 | 0.89 | 1.06 | 0.96 | 0.82 | 0.83 | 0.85 | 1.06 | 1.15 | 1.08 | 1.24 | 1.21 | 0.89 | 1.03 | 0.82 | 0.86 | 1.03 | 0.93 | 0.90 | 0.72 | 0.72 | 0.81 |
| 5.15 | 1.02 | 1.08 | 0.95 | 1.07 | 0.92 | 0.86 | 0.85 | 0.81 | 0.89 | 1.21 | 0.89 | 1.05 | 1.02 | 1.16 | 1.16 | 0.88 | 0.86 | 0.99 | 0.95 | 0.86 | 0.79 | 1.03 | 1.03 | 1.02 | 1.27 | 1.31 | 0.98 | 1.02 | 0.97 | 0.96 | 1.06 | 0.88 | 0.93 | 0.72 | 0.76 | 0.81 |
| 5.25 | 0.90 | 1.02 | 0.94 | 1.09 | 0.97 | 0.95 | 0.87 | 0.87 | 0.94 | 1.14 | 0.90 | 1.00 | 1.05 | 1.10 | 1.10 | 0.87 | 0.93 | 0.90 | 0.93 | 0.87 | 0.79 | 0.98 | 1.07 | 0.96 | 1.16 | 1.31 | 0.90 | 1.08 | 0.97 | 1.02 | 1.08 | 0.95 | 0.89 | 0.78 | 0.77 | 0.92 |
| 5.35 | 1.12 | 0.99 | 0.97 | 1.10 | 1.00 | 0.99 | 0.95 | 0.84 | 0.98 | 1.13 | 0.88 | 0.94 | 1.03 | 1.10 | 1.01 | 0.81 | 1.00 | 0.95 | 0.89 | 0.81 | 0.79 | 0.87 | 1.06 | 0.99 | 1.29 | 1.29 | 1.02 | 1.01 | 1.01 | 0.90 | 0.98 | 0.97 | 0.94 | 0.77 | 0.81 | 0.91 |
| 5.45 | 1.05 | 0.96 | 0.98 | 1.02 | 1.05 | 0.96 | 0.96 | 0.96 | 1.01 | 1.06 | 0.94 | 0.95 | 1.03 | 0.99 | 0.98 | 0.86 | 0.92 | 0.98 | 0.99 | 0.88 | 0.87 | 0.80 | 1.14 | 1.03 | 1.11 | 1.20 | 1.10 | 0.98 | 1.05 | 1.00 | 0.95 | 1.06 | 1.05 | 0.84 | 0.87 | 0.97 |
| 5.55 | 1.09 | 0.97 | 0.98 | 1.00 | 1.00 | 0.98 | 1.00 | 0.97 | 1.05 | 1.08 | 0.95 | 0.92 | 0.97 | 1.01 | 0.95 | 0.76 | 0.93 | 0.90 | 0.96 | 0.93 | 0.84 | 0.86 | 1.03 | 1.10 | 1.26 | 1.22 | 1.09 | 1.08 | 1.04 | 1.09 | 1.02 | 1.03 | 0.97 | 1.01 | 0.89 | 0.99 |
| 5.65 | 1.01 | 0.90 | 1.04 | 1.08 | 1.02 | 0.99 | 1.09 | 1.03 | 1.06 | 1.02 | 0.92 | 0.92 | 0.97 | 0.94 | 0.93 | 0.89 | 1.01 | 0.97 | 1.01 | 0.87 | 0.88 | 0.94 | 1.11 | 1.00 | 1.19 | 1.19 | 1.09 | 1.09 | 1.15 | 1.08 | 1.02 | 0.99 | 1.00 | 0.98 | 0.92 | 1.02 |
| 5.75 | 1.07 | 0.90 | 1.07 | 1.04 | 1.04 | 0.98 | 1.08 | 1.03 | 1.10 | 0.98 | 0.94 | 0.93 | 1.00 | 0.92 | 0.90 | 0.99 | 0.96 | 0.94 | 0.95 | 0.95 | 0.91 | 0.81 | 1.06 | 0.99 | 1.17 | 1.12 | 1.04 | 1.11 | 1.05 | 1.13 | 0.89 | 1.03 | 1.01 | 1.07 | 0.95 | 1.06 |
| 5.85 | 1.01 | 0.88 | 1.13 | 0.96 | 1.07 | 0.99 | 1.07 | 1.08 | 1.10 | 0.98 | 1.02 | 0.91 | 0.98 | 0.87 | 0.89 | 0.94 | 0.96 | 1.01 | 1.00 | 1.02 | 0.92 | 0.85 | 0.94 | 1.02 | 1.22 | 1.13 | 1.08 | 1.03 | 1.12 | 1.06 | 0.88 | 1.06 | 1.00 | 1.05 | 1.07 | 1.04 |
| 5.95 | 1.19 | 0.90 | 1.10 | 0.99 | 1.06 | 1.08 | 1.04 | 1.04 | 1.09 | 0.96 | 1.02 | 0.92 | 0.94 | 0.86 | 0.87 | 1.02 | 1.03 | 1.03 | 0.95 | 1.00 | 0.93 | 0.89 | 0.99 | 0.96 | 1.06 | 1.03 | 1.04 | 1.00 | 1.17 | 1.11 | 1.14 | 1.17 | 1.05 | 1.08 | 1.09 | 1.09 |

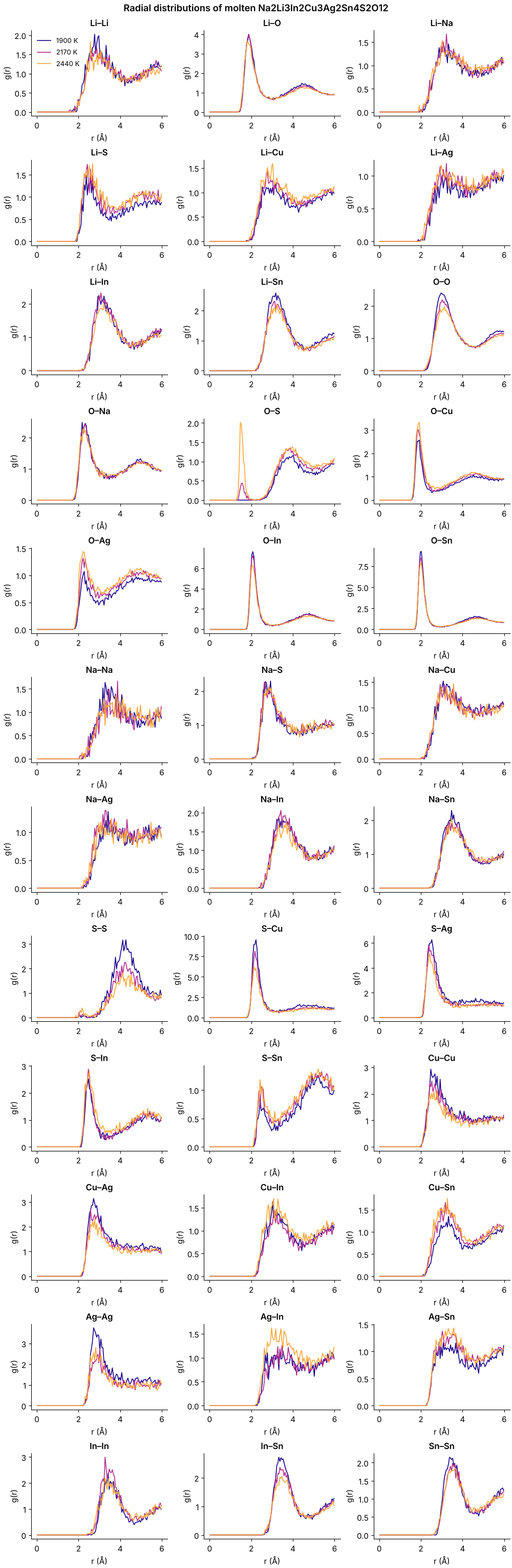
The radial distribution of each pair of elements in molten Na2Li3In2Cu3Ag2Sn4S2O12, at 1900, 2170 and 2440 K.

The number of neighbours is the integral of 4πr²ρ g(r) out to the minimum after the first peak, on the finer steps. A peak under 0.8 doesn't count, and a pair is left out unless g(r), smoothed, then falls to under 1 and under 0.6 of the peak within the range gathered.

| T (K) | Pair | Peak (Å) | Height | Minimum (Å) | Of the second round the first | Of the first round the second |
| --- | --- | --- | --- | --- | --- | --- |
| 1900 | Li–Li | 2.98 | 2.0 | 4.45 | 2.18 | 2.18 |
| 2170 | Li–Li | 2.88 | 1.7 | 4.35 | 1.87 | 1.87 |
| 2440 | Li–Li | 2.58 | 1.8 | 4.30 | 1.68 | 1.68 |
| 1900 | Li–O | 1.88 | 4.0 | 3.00 | 3.41 | 0.85 |
| 2170 | Li–O | 1.88 | 4.0 | 3.10 | 3.37 | 0.84 |
| 2440 | Li–O | 1.83 | 3.7 | 3.15 | 3.29 | 0.82 |
| 1900 | Li–Na | 3.08 | 1.4 | 5.05 | 1.78 | 2.67 |
| 2170 | Li–Na | 3.23 | 1.7 | 4.80 | 1.53 | 2.29 |
| 1900 | Li–S | 2.58 | 1.5 | 3.50 | 0.45 | 0.68 |
| 2170 | Li–S | 2.43 | 1.7 | 3.85 | 0.68 | 1.02 |
| 2440 | Li–S | 2.68 | 1.8 | 3.85 | 0.73 | 1.09 |
| 2170 | Li–Cu | 2.78 | 1.4 | 4.40 | 1.60 | 1.60 |
| 2440 | Li–Cu | 3.03 | 1.6 | 4.35 | 1.64 | 1.64 |
| 1900 | Li–In | 2.98 | 2.2 | 4.50 | 1.60 | 2.40 |
| 2170 | Li–In | 3.08 | 2.3 | 4.55 | 1.63 | 2.44 |
| 2440 | Li–In | 3.23 | 2.0 | 4.50 | 1.39 | 2.09 |
| 1900 | Li–Sn | 3.18 | 2.6 | 4.60 | 3.80 | 2.85 |
| 2170 | Li–Sn | 3.12 | 2.3 | 4.80 | 3.56 | 2.67 |
| 2440 | Li–Sn | 3.23 | 2.2 | 4.55 | 3.00 | 2.25 |
| 1900 | O–O | 2.98 | 2.4 | 4.60 | 10.05 | 10.05 |
| 2170 | O–O | 3.03 | 2.2 | 4.65 | 9.34 | 9.34 |
| 2440 | O–O | 3.12 | 2.0 | 4.70 | 8.91 | 8.91 |
| 1900 | O–Na | 2.18 | 2.5 | 3.50 | 0.69 | 4.16 |
| 2170 | O–Na | 2.33 | 2.4 | 3.40 | 0.60 | 3.61 |
| 2440 | O–Na | 2.23 | 2.3 | 3.40 | 0.59 | 3.55 |
| 2440 | O–S | 1.48 | 2.0 | 2.15 | 0.05 | 0.31 |
| 1900 | O–Cu | 1.93 | 2.6 | 2.60 | 0.32 | 1.28 |
| 2170 | O–Cu | 1.88 | 3.0 | 2.70 | 0.39 | 1.57 |
| 2440 | O–Cu | 1.93 | 3.3 | 2.90 | 0.49 | 1.95 |
| 1900 | O–Ag | 2.27 | 1.1 | 3.00 | 0.21 | 1.23 |
| 2170 | O–Ag | 2.23 | 1.3 | 3.00 | 0.25 | 1.53 |
| 2440 | O–Ag | 2.23 | 1.4 | 3.15 | 0.32 | 1.93 |
| 1900 | O–In | 2.08 | 7.6 | 3.05 | 0.70 | 4.17 |
| 2170 | O–In | 2.08 | 7.2 | 3.05 | 0.67 | 4.03 |
| 2440 | O–In | 2.08 | 6.3 | 3.15 | 0.62 | 3.71 |
| 1900 | O–Sn | 2.02 | 9.2 | 3.05 | 1.41 | 4.23 |
| 2170 | O–Sn | 2.02 | 8.4 | 3.00 | 1.27 | 3.82 |
| 2440 | O–Sn | 1.98 | 7.9 | 2.95 | 1.20 | 3.59 |
| 1900 | Na–Na | 3.28 | 1.6 | 4.95 | 1.69 | 1.69 |
| 1900 | Na–S | 2.68 | 2.3 | 4.40 | 1.29 | 1.29 |
| 2170 | Na–S | 2.62 | 2.3 | 4.20 | 1.16 | 1.16 |
| 2440 | Na–S | 2.83 | 2.1 | 4.35 | 1.22 | 1.22 |
| 1900 | Na–In | 3.33 | 1.9 | 5.25 | 2.27 | 2.27 |
| 2170 | Na–In | 3.43 | 2.1 | 4.85 | 1.80 | 1.80 |
| 2440 | Na–In | 3.68 | 1.8 | 4.90 | 1.61 | 1.61 |
| 1900 | Na–Sn | 3.48 | 2.3 | 5.00 | 4.19 | 2.09 |
| 2170 | Na–Sn | 3.38 | 1.9 | 4.95 | 3.71 | 1.86 |
| 2440 | Na–Sn | 3.48 | 2.0 | 5.30 | 4.31 | 2.16 |
| 1900 | S–S | 4.28 | 3.2 | 5.85 | 4.44 | 4.44 |
| 2170 | S–S | 4.23 | 2.3 | 5.75 | 3.13 | 3.13 |
| 2440 | S–S | 4.12 | 1.8 | 5.50 | 2.32 | 2.32 |
| 1900 | S–Cu | 2.23 | 9.5 | 3.20 | 1.78 | 1.19 |
| 2170 | S–Cu | 2.18 | 8.1 | 3.35 | 1.53 | 1.02 |
| 2440 | S–Cu | 2.12 | 6.3 | 3.15 | 1.19 | 0.79 |
| 2170 | S–Ag | 2.38 | 5.9 | 3.75 | 1.43 | 1.43 |
| 2440 | S–Ag | 2.43 | 5.2 | 3.90 | 1.30 | 1.30 |
| 1900 | S–In | 2.48 | 2.5 | 3.55 | 0.48 | 0.48 |
| 2170 | S–In | 2.48 | 2.9 | 3.35 | 0.44 | 0.44 |
| 2440 | S–In | 2.53 | 2.8 | 3.40 | 0.54 | 0.54 |
| 2170 | S–Sn | 2.48 | 1.1 | 3.10 | 0.37 | 0.18 |
| 2440 | S–Sn | 2.43 | 1.2 | 3.30 | 0.48 | 0.24 |
| 1900 | Cu–Cu | 2.48 | 2.9 | 4.50 | 2.79 | 2.79 |
| 2170 | Cu–Cu | 2.53 | 2.5 | 4.40 | 2.25 | 2.25 |
| 2440 | Cu–Cu | 2.62 | 2.1 | 4.35 | 1.86 | 1.86 |
| 2440 | Cu–Ag | 2.78 | 2.3 | 4.10 | 1.16 | 1.74 |
| 1900 | Cu–In | 3.03 | 1.6 | 4.55 | 1.25 | 1.87 |
| 2170 | Cu–In | 3.23 | 1.4 | 4.35 | 0.96 | 1.44 |
| 2440 | Cu–In | 3.08 | 1.7 | 4.40 | 1.20 | 1.79 |
| 1900 | Cu–Sn | 3.33 | 1.4 | 4.40 | 1.94 | 1.46 |
| 2170 | Cu–Sn | 3.18 | 1.7 | 4.40 | 2.28 | 1.71 |
| 2440 | Cu–Sn | 3.28 | 1.8 | 4.60 | 2.64 | 1.98 |
| 2170 | Ag–Ag | 3.03 | 2.8 | 4.45 | 1.51 | 1.51 |
| 2440 | Ag–Ag | 2.83 | 2.8 | 4.70 | 1.70 | 1.70 |
| 2440 | Ag–Sn | 3.33 | 1.4 | 4.65 | 2.67 | 1.34 |
| 1900 | In–In | 3.43 | 2.4 | 4.75 | 1.55 | 1.55 |
| 2170 | In–In | 3.28 | 3.0 | 4.60 | 1.69 | 1.69 |
| 2440 | In–In | 3.28 | 2.2 | 4.65 | 1.46 | 1.46 |
| 1900 | In–Sn | 3.33 | 2.7 | 4.60 | 3.52 | 1.76 |
| 2170 | In–Sn | 3.38 | 2.4 | 4.85 | 3.40 | 1.70 |
| 2440 | In–Sn | 3.48 | 2.0 | 4.80 | 3.01 | 1.50 |
| 1900 | Sn–Sn | 3.38 | 2.2 | 4.75 | 3.09 | 3.09 |
| 2170 | Sn–Sn | 3.53 | 2.0 | 4.55 | 2.58 | 2.58 |
| 2440 | Sn–Sn | 3.68 | 1.9 | 4.70 | 2.68 | 2.68 |

The same integral, out to about a covalent bond's length, shows bonds between elements that were given negative nominal charges, which those charges don't allow for. The crystal's are counted for as many atoms. All runs began from one melt, so any beyond the crystal's may have formed while that was made.

| T (K) | Pair | Within (Å) | Bonds in the box |
| --- | --- | --- | --- |
| crystal at rest | O–S | 1.95 | 0.0 |
| 2170 | O–S | 1.95 | 1.8 |
| 2440 | O–S | 1.95 | 7.3 |

### Diffusion

The mean squared displacement of Li, in Å²:

| Time (ps) | 1900 K | 2170 K | 2440 K |
| --- | --- | --- | --- |
| 0.1 | 1.32 | 1.63 | 1.98 |
| 0.2 | 2.11 | 2.73 | 3.47 |
| 0.3 | 2.84 | 3.78 | 4.90 |
| 0.4 | 3.55 | 4.79 | 6.36 |
| 0.7 | 5.57 | 7.68 | 10.65 |
| 1.2 | 8.65 | 12.45 | 17.86 |
| 1.9 | 12.92 | 19.09 | 27.83 |
| 3.1 | 19.69 | 30.56 | 45.05 |
| 5.0 | 31.00 | 48.62 | 72.54 |
| 7.5 | 46.42 | 72.84 | 111.70 |
| 10.0 | 62.51 | 96.39 | 149.29 |
| 12.5 | 78.67 | 120.32 | 189.01 |
| 15.0 | 94.19 | 147.05 | 225.99 |
| 17.5 | 109.03 | 168.81 | 268.98 |
| 20.0 | 125.35 | 192.13 | 302.85 |

The mean squared displacement of O, in Å²:

| Time (ps) | 1900 K | 2170 K | 2440 K |
| --- | --- | --- | --- |
| 0.1 | 0.55 | 0.70 | 0.88 |
| 0.2 | 0.92 | 1.23 | 1.64 |
| 0.3 | 1.25 | 1.73 | 2.37 |
| 0.4 | 1.54 | 2.20 | 3.07 |
| 0.7 | 2.33 | 3.52 | 5.07 |
| 1.2 | 3.53 | 5.53 | 8.20 |
| 1.9 | 5.12 | 8.28 | 12.41 |
| 3.1 | 7.76 | 12.85 | 19.66 |
| 5.0 | 12.02 | 19.93 | 31.13 |
| 7.5 | 17.68 | 28.90 | 45.99 |
| 10.0 | 23.00 | 37.36 | 60.11 |
| 12.5 | 28.35 | 46.00 | 74.29 |
| 15.0 | 33.66 | 54.47 | 88.72 |
| 17.5 | 38.93 | 63.27 | 103.39 |
| 20.0 | 43.50 | 70.43 | 116.84 |

The mean squared displacement of Na, in Å²:

| Time (ps) | 1900 K | 2170 K | 2440 K |
| --- | --- | --- | --- |
| 0.1 | 1.05 | 1.24 | 1.50 |
| 0.2 | 1.93 | 2.46 | 3.07 |
| 0.3 | 2.61 | 3.44 | 4.43 |
| 0.4 | 3.24 | 4.36 | 5.75 |
| 0.7 | 4.98 | 6.97 | 9.64 |
| 1.2 | 7.74 | 11.28 | 15.82 |
| 1.9 | 11.53 | 17.12 | 24.34 |
| 3.1 | 18.28 | 27.16 | 39.08 |
| 5.0 | 28.87 | 42.71 | 61.56 |
| 7.5 | 43.98 | 64.29 | 92.46 |
| 10.0 | 58.35 | 84.13 | 123.32 |
| 12.5 | 73.83 | 103.74 | 153.57 |
| 15.0 | 89.90 | 123.86 | 188.01 |
| 17.5 | 105.84 | 143.80 | 216.30 |
| 20.0 | 125.18 | 158.43 | 238.73 |

The mean squared displacement of S, in Å²:

| Time (ps) | 1900 K | 2170 K | 2440 K |
| --- | --- | --- | --- |
| 0.1 | 0.55 | 0.67 | 0.79 |
| 0.2 | 1.06 | 1.34 | 1.68 |
| 0.3 | 1.49 | 1.91 | 2.46 |
| 0.4 | 1.85 | 2.44 | 3.16 |
| 0.7 | 2.80 | 3.86 | 5.09 |
| 1.2 | 4.23 | 6.02 | 8.12 |
| 1.9 | 6.11 | 8.89 | 12.20 |
| 3.1 | 9.45 | 13.50 | 18.93 |
| 5.0 | 14.92 | 20.92 | 29.58 |
| 7.5 | 21.77 | 30.20 | 44.08 |
| 10.0 | 28.59 | 39.41 | 58.75 |
| 12.5 | 35.30 | 48.00 | 73.62 |
| 15.0 | 39.68 | 57.90 | 91.45 |
| 17.5 | 46.52 | 66.18 | 108.17 |
| 20.0 | 51.12 | 74.41 | 125.98 |

The mean squared displacement of Cu, in Å²:

| Time (ps) | 1900 K | 2170 K | 2440 K |
| --- | --- | --- | --- |
| 0.1 | 0.51 | 0.59 | 0.67 |
| 0.2 | 1.27 | 1.50 | 1.75 |
| 0.3 | 1.92 | 2.31 | 2.75 |
| 0.4 | 2.49 | 3.06 | 3.70 |
| 0.7 | 4.05 | 5.16 | 6.42 |
| 1.2 | 6.55 | 8.43 | 10.80 |
| 1.9 | 9.77 | 12.72 | 17.02 |
| 3.1 | 15.21 | 19.80 | 27.71 |
| 5.0 | 23.60 | 31.03 | 44.47 |
| 7.5 | 33.61 | 46.20 | 67.28 |
| 10.0 | 42.75 | 61.90 | 90.09 |
| 12.5 | 51.67 | 78.80 | 112.64 |
| 15.0 | 59.87 | 90.37 | 132.99 |
| 17.5 | 67.81 | 106.17 | 153.23 |
| 20.0 | 73.65 | 116.51 | 167.85 |

The mean squared displacement of Ag, in Å²:

| Time (ps) | 1900 K | 2170 K | 2440 K |
| --- | --- | --- | --- |
| 0.1 | 0.36 | 0.41 | 0.46 |
| 0.2 | 1.07 | 1.27 | 1.41 |
| 0.3 | 1.85 | 2.25 | 2.52 |
| 0.4 | 2.62 | 3.24 | 3.66 |
| 0.7 | 4.69 | 6.07 | 7.12 |
| 1.2 | 7.73 | 10.42 | 12.55 |
| 1.9 | 11.79 | 16.22 | 19.81 |
| 3.1 | 18.39 | 25.30 | 32.51 |
| 5.0 | 28.51 | 39.10 | 50.76 |
| 7.5 | 40.55 | 56.86 | 73.48 |
| 10.0 | 53.34 | 74.81 | 96.97 |
| 12.5 | 66.00 | 94.51 | 121.09 |
| 15.0 | 77.56 | 112.90 | 147.16 |
| 17.5 | 88.92 | 129.67 | 169.83 |
| 20.0 | 101.38 | 148.76 | 196.03 |

The mean squared displacement of In, in Å²:

| Time (ps) | 1900 K | 2170 K | 2440 K |
| --- | --- | --- | --- |
| 0.1 | 0.26 | 0.31 | 0.36 |
| 0.2 | 0.59 | 0.74 | 0.93 |
| 0.3 | 0.86 | 1.12 | 1.51 |
| 0.4 | 1.10 | 1.48 | 2.08 |
| 0.7 | 1.71 | 2.47 | 3.73 |
| 1.2 | 2.68 | 3.96 | 6.37 |
| 1.9 | 3.96 | 6.07 | 10.08 |
| 3.1 | 6.12 | 9.62 | 16.56 |
| 5.0 | 9.66 | 14.56 | 27.20 |
| 7.5 | 14.39 | 20.44 | 41.24 |
| 10.0 | 19.07 | 26.08 | 56.07 |
| 12.5 | 23.96 | 31.85 | 70.52 |
| 15.0 | 29.13 | 36.45 | 86.24 |
| 17.5 | 34.15 | 42.76 | 103.95 |
| 20.0 | 39.48 | 47.71 | 123.28 |

The mean squared displacement of Sn, in Å²:

| Time (ps) | 1900 K | 2170 K | 2440 K |
| --- | --- | --- | --- |
| 0.1 | 0.24 | 0.28 | 0.34 |
| 0.2 | 0.53 | 0.69 | 0.86 |
| 0.3 | 0.79 | 1.06 | 1.39 |
| 0.4 | 1.00 | 1.42 | 1.90 |
| 0.7 | 1.58 | 2.41 | 3.37 |
| 1.2 | 2.46 | 3.95 | 5.76 |
| 1.9 | 3.65 | 6.04 | 9.00 |
| 3.1 | 5.65 | 9.61 | 14.80 |
| 5.0 | 9.10 | 15.05 | 24.24 |
| 7.5 | 13.53 | 22.26 | 36.36 |
| 10.0 | 18.12 | 28.93 | 48.09 |
| 12.5 | 22.88 | 35.68 | 60.26 |
| 15.0 | 27.63 | 41.38 | 71.44 |
| 17.5 | 32.30 | 47.41 | 83.13 |
| 20.0 | 35.48 | 52.55 | 94.63 |

D is a sixth of the slope between a tenth and four tenths of the run, with an error from resampling the atoms. The table has it in 10⁻⁵ cm²/s, which is a tenth of an Å²/ps.

| Element | 1900 K | 2170 K | 2440 K |
| --- | --- | --- | --- |
| Li | 10.47 ± 1.27 | 16.03 ± 1.55 | 25.77 ± 2.58 |
| O | 3.51 ± 0.18 | 5.65 ± 0.33 | 9.54 ± 0.38 |
| Na | 10.58 ± 1.24 | 13.00 ± 1.50 | 20.09 ± 2.40 |
| S | 4.03 ± 0.49 | 5.97 ± 0.85 | 10.72 ± 1.08 |
| Cu | 5.61 ± 0.61 | 9.64 ± 0.88 | 13.93 ± 0.97 |
| Ag | 8.08 ± 1.23 | 12.21 ± 1.07 | 16.16 ± 1.70 |
| In | 3.31 ± 0.43 | 3.68 ± 0.61 | 10.57 ± 1.56 |
| Sn | 3.00 ± 0.26 | 4.17 ± 0.38 | 7.81 ± 0.70 |

### Viscosity

The viscosity is V/kT times the integral of a shear stress's correlation with itself. Five independent shear stresses were followed, each in two halves of the run, and the error is the standard error of those ten. The table has the integral in mPa s against its upper limit.

| Limit (ps) | 1900 K | 2170 K | 2440 K |
| --- | --- | --- | --- |
| 0.2 | 1.70 ± 0.05 | 1.42 ± 0.09 | 1.21 ± 0.08 |
| 0.4 | 2.13 ± 0.12 | 1.70 ± 0.15 | 1.40 ± 0.11 |
| 0.6 | 2.37 ± 0.19 | 1.84 ± 0.22 | 1.50 ± 0.15 |
| 0.8 | 2.50 ± 0.23 | 1.92 ± 0.28 | 1.57 ± 0.14 |
| 1.0 | 2.69 ± 0.26 | 2.00 ± 0.34 | 1.73 ± 0.16 |
| 1.2 | 2.81 ± 0.25 | 1.99 ± 0.42 | 1.76 ± 0.19 |
| 1.4 | 2.91 ± 0.24 | 2.14 ± 0.45 | 1.81 ± 0.23 |
| 1.6 | 2.96 ± 0.22 | 2.12 ± 0.46 | 1.92 ± 0.23 |
| 1.8 | 3.00 ± 0.22 | 2.18 ± 0.45 | 1.88 ± 0.23 |
| 2.0 | 2.91 ± 0.24 | 2.15 ± 0.44 | 1.78 ± 0.24 |
| 2.2 | 2.83 ± 0.25 | 2.10 ± 0.45 | 1.79 ± 0.25 |
| 2.4 | 2.74 ± 0.28 | 2.03 ± 0.49 | 1.79 ± 0.25 |
| 2.6 | 2.73 ± 0.33 | 1.94 ± 0.50 | 1.80 ± 0.23 |
| 2.8 | 2.78 ± 0.38 | 1.84 ± 0.57 | 1.76 ± 0.23 |
| 3.0 | 2.78 ± 0.45 | 1.81 ± 0.56 | 1.73 ± 0.23 |
| 3.2 | 2.81 ± 0.50 | 1.81 ± 0.55 | 1.74 ± 0.23 |
| 3.4 | 2.86 ± 0.54 | 1.79 ± 0.55 | 1.75 ± 0.24 |
| 3.6 | 2.88 ± 0.57 | 1.73 ± 0.57 | 1.76 ± 0.24 |
| 3.8 | 2.91 ± 0.58 | 1.80 ± 0.58 | 1.80 ± 0.27 |
| 4.0 | 2.93 ± 0.58 | 1.77 ± 0.53 | 1.80 ± 0.29 |

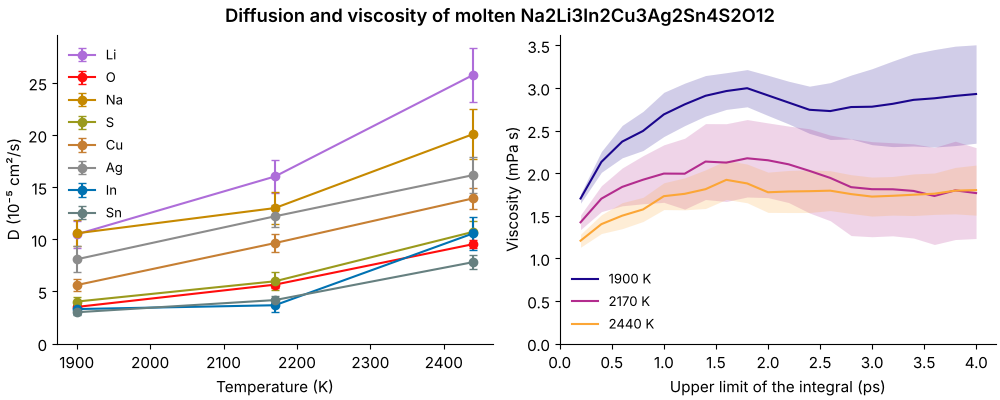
Each element's diffusion coefficient in molten Na2Li3In2Cu3Ag2Sn4S2O12 against temperature (left), and the Green–Kubo integral of its shear stress with its standard error (right). Its noise grows with the limit, so a viscosity is read from the first stretch that rises by under 15%, if there is one, and leaves out any later drift.

Noise grows with the limit, so the value taken is the mean over the first stretch, from 0.6, 1, 1.4 or 2 ps to twice that, in which the integral rises by under 15%. Half that stretch's change is added to its error in quadrature. Failing such a stretch the last is used, and gives only a lower limit if the rise is larger than the error. At 1900 K it is 2.88 ± 0.26 mPa s, from 1 to 2 ps. At 2170 K it is 1.94 ± 0.32 mPa s, from 0.6 to 1.2 ps. At 2440 K it is 1.81 ± 0.21 mPa s, from 1 to 2 ps.

